# Simulated properties of Al2ZnW3O13, polymorph F2 (part 1 of 2)

The nominal charges in Al2ZnW3O13 are Al +3, Zn +2, W +6 and O -2. A structure search gave the polymorphs and their orderings their names. “The learned potential” is the interatomic potential of that search. PET-MAD and PET-OMat are open learned potentials, and are named wherever they're used. Our DFT code, like VASP, is a plane-wave DFT code. These logs supplement a report on the compound, whose other calculations supply the inputs that aren't derived here.

F2-1, one ordering of polymorph F2, as relaxed in r²SCAN+rVV10 with no U, in fractional coordinates:
P1; a 7.277, b 7.387, c 9.361, α 81.3, β 81.3, γ 61.0
Al 0.270 0.891 0.014
Al 0.917 0.508 0.511
Al 0.824 0.172 0.017
Al 0.705 0.613 0.013
Zn 0.654 0.256 0.505
Zn 0.184 0.994 0.539
W 0.076 0.290 0.235
W 0.488 0.502 0.770
W 0.580 0.944 0.265
W 0.385 0.469 0.255
W 0.161 0.329 0.782
W 0.972 0.823 0.771
O 0.229 0.698 0.145
O 0.311 0.090 0.881
O 0.768 0.799 0.888
O 0.476 0.676 0.905
O 0.058 0.111 0.122
O 0.766 0.984 0.134
O 0.413 0.340 0.668
O 0.288 0.020 0.348
O 0.552 0.166 0.364
O 0.987 0.616 0.650
O 0.263 0.760 0.676
O 0.138 0.456 0.363
O 0.639 0.399 0.125
O 0.914 0.526 0.134
O 0.505 0.830 0.122
O 0.034 0.955 0.906
O 0.632 0.270 0.884
O 0.909 0.388 0.900
O 0.450 0.553 0.396
O 0.731 0.742 0.395
O 0.864 0.028 0.629
O 0.103 0.251 0.623
O 0.892 0.314 0.402
O 0.687 0.507 0.635
O 0.189 0.537 0.871
O 0.342 0.259 0.152
Al has 6 O at 1.81–2.09 Å; Zn has 3 or 5 O at 1.85–2.17 Å (uncounted ones from 2.26); W has 5 or 6 O at 1.75–2.17 Å, not counting any longer bonds.
By those neighbours, the Al polyhedra share edges with one another and form isolated groups and chains; no two Zn share an anion; the W polyhedra share corners and edges with one another and form isolated groups. All the bonds between cations and anions together form a three-dimensional network.

A calculation below may use another cell or other axes, or relax the structure again.

## Charges and bonding of Al2ZnW3O13 in polymorph F2

Values are for ordering F2-1 (P1) alone. It stands for 100% of this polymorph's weight at 300 K, which includes any orderings that have no DFT of their own.

Bader's analysis divides space at the surfaces across which the electron density has no gradient, so that each nucleus has a basin. The basins were found in the density of all electrons, rebuilt from the projector-augmented waves, with the weights of Yu and Trinkle in critic2. The smooth valence density was then added up in them, since a grid can't resolve the cusps at the nuclei.

The cell has 38 atoms, and these vectors in Å, which fix the axes x, y and z and all fractional coordinates: a₁ = (7.2772, -0.0052, -0.0030); a₂ = (3.5904, 6.4553, -0.0008); a₃ = (1.4222, 0.8243, 9.2155). The density is that of r²SCAN+rVV10 in VASP at 600 eV, on a 3×3×2 mesh of k-points, and is tabulated on a grid of 128×128×160 points.

```
       N       E                     dE             d eps       ncg     rms          rms(c)
DAV:   1    -0.607901854179E+03   -0.60790E+03   -0.98262E+00  5872   0.318E+01    0.104E+02
DAV:   2    -0.607723621630E+03    0.17823E+00   -0.10266E+00  6064   0.261E+01    0.646E+01
DAV:   3    -0.607787308398E+03   -0.63687E-01   -0.22776E-01  6368   0.802E+00    0.228E+00
DAV:   4    -0.607717841539E+03    0.69467E-01   -0.91479E-02  6288   0.468E+00    0.457E-01
DAV:   5    -0.607721831171E+03   -0.39896E-02   -0.28994E-02  5928   0.684E-01    0.161E+00
DAV:   6    -0.607721724272E+03    0.10690E-03   -0.16213E-03  6344   0.281E-01    0.103E+00
DAV:   7    -0.607721860846E+03   -0.13657E-03   -0.15494E-03  6320   0.265E-01    0.346E-01
DAV:   8    -0.607721926300E+03   -0.65454E-04   -0.18438E-04  5080   0.203E-01    0.332E-01
DAV:   9    -0.607721887894E+03    0.38405E-04   -0.10451E-04  5032   0.698E-02    0.252E-02
DAV:  10    -0.607721878201E+03    0.96935E-05   -0.12660E-05  2520   0.319E-02
   1 F= -.60772188E+03 E0= -.60772188E+03  d E =-.395038E-23
```

This is critic2's table, with the atoms in order of atomic number. Volumes are in bohr³, each of 0.14818 Å³. The last column has the valence electrons in each basin, and the columns cp, ncp and mult, which label the sites, aren't used. Nor are Pop and Lap, the sums of the whole density and its Laplacian, which the cusps spoil.

```
* Integrated atomic properties
# Integrable properties 1 to 4
# Id   cp   ncp   Name  Z   mult     Volume            Pop             Lap          electrons
  1    1    1      O    8   --   9.72836519E+01  9.12672474E+00  2.80239418E-01  7.12604598E+00
  2    2    2      O    8   --   9.82484665E+01  9.11440098E+00  1.93580099E-01  7.09496022E+00
  3    3    3      O    8   --   9.40227234E+01  9.11511990E+00  3.79760653E-02  7.10351687E+00
  4    4    4      O    8   --   8.49904565E+01  9.38136347E+00 -1.25324226E-01  7.36159542E+00
  5    5    5      O    8   --   8.71293196E+01  9.33431109E+00  3.30662047E-02  7.33665684E+00
  6    6    6      O    8   --   9.26403412E+01  9.15090480E+00 -3.05131716E-01  7.13712545E+00
  7    7    7      O    8   --   8.63671527E+01  9.16358235E+00 -1.30766598E+00  7.15956919E+00
  8    8    8      O    8   --   8.54932739E+01  9.19633181E+00  5.85262498E-01  7.20230165E+00
  9    9    9      O    8   --   9.16791287E+01  9.20330901E+00  7.03432970E-02  7.19054025E+00
  10   10   10     O    8   --   9.57840598E+01  9.36333122E+00 -1.84110012E-03  7.32312496E+00
  11   11   11     O    8   --   8.57061188E+01  9.21423750E+00  1.85757937E-01  7.19596636E+00
  12   12   12     O    8   --   8.64625777E+01  9.30927793E+00 -1.01238022E-01  7.29130048E+00
  13   13   13     O    8   --   8.18606863E+01  9.47434820E+00 -2.44182444E-02  7.38197172E+00
  14   14   14     O    8   --   8.58763282E+01  9.13036126E+00  6.65545006E-01  7.13033475E+00
  15   15   15     O    8   --   8.44754395E+01  9.40001556E+00 -4.64003343E-01  7.39495349E+00
  16   16   16     O    8   --   8.46774298E+01  9.39672303E+00 -4.59811233E-01  7.37394353E+00
  17   17   17     O    8   --   8.90351523E+01  9.15770620E+00  2.43598133E-02  7.16264509E+00
  18   18   18     O    8   --   7.91925443E+01  9.34073374E+00 -2.36150481E-01  7.30680726E+00
  19   19   19     O    8   --   9.71967484E+01  8.95644604E+00  4.35377128E-01  6.96724071E+00
  20   20   20     O    8   --   1.12035653E+02  9.15843287E+00  1.10871372E-02  7.13961219E+00
  21   21   21     O    8   --   1.01936028E+02  9.07560015E+00 -1.70976017E-01  7.09014170E+00
  22   22   22     O    8   --   8.64084734E+01  9.21902517E+00  1.71041693E-01  7.20611859E+00
  23   23   23     O    8   --   8.38008242E+01  9.24092435E+00  1.11642745E-01  7.24054048E+00
  24   24   24     O    8   --   9.15269945E+01  9.15455388E+00 -1.91149436E-01  7.15062297E+00
  25   25   25     O    8   --   7.77697161E+01  9.17788101E+00  1.06350865E+00  7.16706299E+00
  26   26   26     O    8   --   7.97626562E+01  9.15570353E+00 -9.53930370E-01  7.13582930E+00
  27   27   27     Al   13  --   2.21731798E+01  1.03384622E+01 -6.59893432E-02  4.66244351E-01
  28   28   28     Al   13  --   2.28588777E+01  1.03689257E+01  2.56665146E-02  4.60466730E-01
  29   29   29     Al   13  --   2.21131406E+01  1.03425222E+01  2.69399682E-01  4.72511208E-01
  30   30   30     Al   13  --   2.18675556E+01  1.04011276E+01 -7.34259504E-02  4.72788362E-01
  31   31   31     Zn   30  --   6.43112406E+01  2.78253251E+01 -2.02038503E-01  1.05752339E+01
  32   32   32     Zn   30  --   8.03677853E+01  2.77738301E+01  1.92616823E-01  1.06224550E+01
  33   33   33     W    74  --   6.03117071E+01  6.82595274E+01  9.92759766E-01  1.09268589E+01
  34   34   34     W    74  --   6.00223386E+01  6.87236562E+01  3.89732823E-01  1.09061810E+01
  35   35   35     W    74  --   6.32276545E+01  6.82732694E+01 -3.78418123E-01  1.09215712E+01
  36   36   36     W    74  --   6.18354336E+01  6.93203450E+01  5.66490115E-02  1.09534033E+01
  37   37   37     W    74  --   6.11687970E+01  7.02779491E+01 -8.89647477E-01  1.09338752E+01
  38   38   38     W    74  --   6.11251132E+01  6.73598984E+01  1.55547256E-01  1.09178818E+01
------------------------------------------------------------------------------------------------
  Sum                            2.92274477E+03  7.48976188E+02 -6.20137275E-12  2.75999999E+02
```

critic2 took 7.6 s, reading the grids included, with 16 threads (Intel(R) Xeon(R) Processor).

The basins hold 276.000 of the cell's 276 valence electrons, and fill 433.11 of its 433.11 Å³. An atom's charge is the valence count that the calculation gives it, less the electrons N in its basin. Its radius is that of a sphere of the basin's volume.

| Site | Atoms | Fractional position | Valence | N | Charge (e) | Volume (Å³) | Radius (Å) |
| --- | --- | --- | --- | --- | --- | --- | --- |
| Al1 | 1 | 0.270 0.891 0.014 | 3 | 0.466 | +2.534 | 3.29 | 0.92 |
| Al2 | 1 | 0.917 0.508 0.511 | 3 | 0.461 | +2.539 | 3.39 | 0.93 |
| Al3 | 1 | 0.824 0.172 0.017 | 3 | 0.472 | +2.527 | 3.28 | 0.92 |
| Al4 | 1 | 0.705 0.613 0.013 | 3 | 0.473 | +2.527 | 3.24 | 0.92 |
| Zn1 | 1 | 0.654 0.256 0.505 | 12 | 10.575 | +1.425 | 9.53 | 1.32 |
| Zn2 | 1 | 0.184 0.994 0.539 | 12 | 10.623 | +1.377 | 11.91 | 1.42 |
| W1 | 1 | 0.076 0.290 0.235 | 14 | 10.927 | +3.073 | 8.94 | 1.29 |
| W2 | 1 | 0.488 0.502 0.770 | 14 | 10.906 | +3.094 | 8.89 | 1.29 |
| W3 | 1 | 0.580 0.944 0.265 | 14 | 10.922 | +3.078 | 9.37 | 1.31 |
| W4 | 1 | 0.385 0.469 0.255 | 14 | 10.953 | +3.047 | 9.16 | 1.30 |
| W5 | 1 | 0.161 0.329 0.782 | 14 | 10.934 | +3.066 | 9.06 | 1.29 |
| W6 | 1 | 0.972 0.823 0.771 | 14 | 10.918 | +3.082 | 9.06 | 1.29 |
| O1 | 1 | 0.229 0.698 0.145 | 6 | 7.126 | -1.126 | 14.42 | 1.51 |
| O2 | 1 | 0.311 0.090 0.881 | 6 | 7.095 | -1.095 | 14.56 | 1.51 |
| O3 | 1 | 0.768 0.799 0.888 | 6 | 7.104 | -1.104 | 13.93 | 1.49 |
| O4 | 1 | 0.476 0.676 0.905 | 6 | 7.362 | -1.362 | 12.59 | 1.44 |
| O5 | 1 | 0.058 0.111 0.122 | 6 | 7.337 | -1.337 | 12.91 | 1.46 |
| O6 | 1 | 0.766 0.984 0.134 | 6 | 7.137 | -1.137 | 13.73 | 1.49 |
| O7 | 1 | 0.413 0.340 0.668 | 6 | 7.160 | -1.160 | 12.80 | 1.45 |
| O8 | 1 | 0.288 0.020 0.348 | 6 | 7.202 | -1.202 | 12.67 | 1.45 |
| O9 | 1 | 0.552 0.166 0.364 | 6 | 7.191 | -1.191 | 13.59 | 1.48 |
| O10 | 1 | 0.987 0.616 0.650 | 6 | 7.323 | -1.323 | 14.19 | 1.50 |
| O11 | 1 | 0.263 0.760 0.676 | 6 | 7.196 | -1.196 | 12.70 | 1.45 |
| O12 | 1 | 0.138 0.456 0.363 | 6 | 7.291 | -1.291 | 12.81 | 1.45 |
| O13 | 1 | 0.639 0.399 0.125 | 6 | 7.382 | -1.382 | 12.13 | 1.43 |
| O14 | 1 | 0.914 0.526 0.134 | 6 | 7.130 | -1.130 | 12.73 | 1.45 |
| O15 | 1 | 0.505 0.830 0.122 | 6 | 7.395 | -1.395 | 12.52 | 1.44 |
| O16 | 1 | 0.034 0.955 0.906 | 6 | 7.374 | -1.374 | 12.55 | 1.44 |
| O17 | 1 | 0.632 0.270 0.884 | 6 | 7.163 | -1.163 | 13.19 | 1.47 |
| O18 | 1 | 0.909 0.388 0.900 | 6 | 7.307 | -1.307 | 11.74 | 1.41 |
| O19 | 1 | 0.450 0.552 0.396 | 6 | 6.967 | -0.967 | 14.40 | 1.51 |
| O20 | 1 | 0.731 0.742 0.395 | 6 | 7.140 | -1.140 | 16.60 | 1.58 |
| O21 | 1 | 0.864 0.028 0.629 | 6 | 7.090 | -1.090 | 15.11 | 1.53 |
| O22 | 1 | 0.103 0.251 0.623 | 6 | 7.206 | -1.206 | 12.80 | 1.45 |
| O23 | 1 | 0.892 0.314 0.402 | 6 | 7.240 | -1.240 | 12.42 | 1.44 |
| O24 | 1 | 0.687 0.507 0.635 | 6 | 7.151 | -1.151 | 13.56 | 1.48 |
| O25 | 1 | 0.189 0.537 0.871 | 6 | 7.167 | -1.167 | 11.52 | 1.40 |
| O26 | 1 | 0.342 0.259 0.152 | 6 | 7.136 | -1.136 | 11.82 | 1.41 |

For an error bar the charges were found again in r²SCAN with lighter settings: 500 eV, a 2×2×1 mesh, a grid of 100×108×144 points and no rVV10.

```
* Integrated atomic properties
# Integrable properties 1 to 4
# Id   cp   ncp   Name  Z   mult     Volume            Pop             Lap          electrons
  1    1    1      O    8   --   9.70780258E+01  9.16947717E+00 -1.14140055E+00  7.12384770E+00
  2    2    2      O    8   --   9.81122612E+01  9.13351822E+00  1.43475190E+00  7.09256933E+00
  3    3    3      O    8   --   9.35386948E+01  9.17367074E+00 -4.72044046E-02  7.09938625E+00
  4    4    4      O    8   --   8.49282095E+01  9.35668686E+00 -9.88337612E-01  7.36196971E+00
  5    5    5      O    8   --   8.68903229E+01  9.35161673E+00 -2.21659696E+00  7.33594171E+00
  6    6    6      O    8   --   9.22339556E+01  9.13066248E+00  1.44287319E+00  7.13339260E+00
  7    7    7      O    8   --   8.63473967E+01  9.18448934E+00  2.84994429E+00  7.15953398E+00
  8    8    8      O    8   --   8.55333191E+01  9.26962260E+00  4.23737370E+00  7.20250690E+00
  9    9    9      O    8   --   9.19650118E+01  9.20044095E+00 -2.19853643E+00  7.19229416E+00
  10   10   10     O    8   --   9.61901722E+01  9.30547228E+00  2.84511637E+00  7.32542045E+00
  11   11   11     O    8   --   8.55868326E+01  9.18117623E+00  2.35929420E+00  7.19581649E+00
  12   12   12     O    8   --   8.62949844E+01  9.30728637E+00  8.21079317E-02  7.29048365E+00
  13   13   13     O    8   --   8.16780001E+01  9.60209244E+00 -3.42504000E-01  7.38017230E+00
  14   14   14     O    8   --   8.59247444E+01  9.12216867E+00  8.89980434E-02  7.12813420E+00
  15   15   15     O    8   --   8.44240508E+01  9.37645675E+00  4.91845189E+00  7.39470988E+00
  16   16   16     O    8   --   8.46746039E+01  9.35594096E+00  3.50108159E+00  7.37401425E+00
  17   17   17     O    8   --   8.90672387E+01  9.17145226E+00  2.54814001E-01  7.16067371E+00
  18   18   18     O    8   --   7.90194981E+01  9.32170236E+00 -1.04588940E+00  7.30453238E+00
  19   19   19     O    8   --   9.76327511E+01  8.99814995E+00 -2.17521510E+00  6.96664029E+00
  20   20   20     O    8   --   1.11807795E+02  9.20703761E+00  8.76343119E-01  7.13653165E+00
  21   21   21     O    8   --   1.01612686E+02  9.06022343E+00 -8.86715805E-02  7.08738861E+00
  22   22   22     O    8   --   8.66382923E+01  9.20287607E+00 -2.53647214E+00  7.20622044E+00
  23   23   23     O    8   --   8.35415681E+01  9.31468584E+00 -7.78974718E-02  7.23782356E+00
  24   24   24     O    8   --   9.12979248E+01  9.12373765E+00 -5.53600272E-02  7.14624259E+00
  25   25   25     O    8   --   7.77599901E+01  9.19118713E+00 -4.29456331E+00  7.16820910E+00
  26   26   26     O    8   --   7.97021971E+01  9.20295837E+00 -6.41274435E-01  7.13544759E+00
  27   27   27     Al   13  --   2.22653739E+01  1.09567809E+01 -1.13734878E+00  4.67878444E-01
  28   28   28     Al   13  --   2.31114462E+01  1.02384873E+01  2.48219294E-01  4.64145226E-01
  29   29   29     Al   13  --   2.22368092E+01  1.02150111E+01 -6.71036983E-01  4.74674845E-01
  30   30   30     Al   13  --   2.19591661E+01  1.03109177E+01  1.36279094E-01  4.74431750E-01
  31   31   31     Zn   30  --   6.43804971E+01  2.75985268E+01  4.79783082E-01  1.05739441E+01
  32   32   32     Zn   30  --   8.06381616E+01  2.72531749E+01 -1.54150709E-01  1.06237085E+01
  33   33   33     W    74  --   6.05359255E+01  6.81888894E+01  2.85310025E+00  1.09304664E+01
  34   34   34     W    74  --   6.00998160E+01  7.74589401E+01  2.52566570E+00  1.09085288E+01
  35   35   35     W    74  --   6.33704548E+01  8.95937260E+01 -3.55841294E+00  1.09257662E+01
  36   36   36     W    74  --   6.19813961E+01  6.62126290E+01 -1.41442746E+00  1.09573990E+01
  37   37   37     W    74  --   6.13074156E+01  6.64743411E+01 -6.73538867E-01  1.09376222E+01
  38   38   38     W    74  --   6.13777787E+01  8.31858909E+01 -5.67535851E+00  1.09215327E+01
------------------------------------------------------------------------------------------------
  Sum                            2.92274477E+03  7.87702105E+02 -2.35420572E-11  2.76000002E+02
```

critic2 took 7.2 s, reading the grids included, with 16 threads (AMD EPYC).

Then they were found with those settings in the hybrid HSE06.

```
       N       E                     dE             d eps       ncg     rms          rms(c)
DAV:   1    -0.389734010784E+03   -0.38973E+03   -0.62850E+00  2260   0.439E+01    0.139E+02
DAV:   2    -0.389769807949E+03   -0.35797E-01   -0.94173E-01  2360   0.755E+00    0.140E+02
DAV:   3    -0.389721513097E+03    0.48295E-01   -0.10335E-01  2396   0.348E+00    0.119E+02
DAV:   4    -0.389710359364E+03    0.11154E-01   -0.39434E-02  2344   0.121E+00    0.921E+01
DAV:   5    -0.389705706813E+03    0.46526E-02   -0.10692E-02  2184   0.574E-01    0.686E+01
DAV:   6    -0.389704064206E+03    0.16426E-02   -0.29087E-03   900   0.331E-01    0.514E+01
DAV:   7    -0.389703451128E+03    0.61308E-03   -0.16698E-03   824   0.290E-01    0.385E+01
DAV:   8    -0.389703198159E+03    0.25297E-03   -0.12881E-03   696   0.335E-01    0.289E+01
DAV:   9    -0.389703136922E+03    0.61237E-04   -0.12273E-03   740   0.321E-01    0.217E+01
DAV:  10    -0.389703159269E+03   -0.22347E-04   -0.10142E-03   696   0.389E-01    0.164E+01
DAV:  11    -0.389703223609E+03   -0.64340E-04   -0.94401E-04   688   0.267E-01    0.123E+01
DAV:  12    -0.389703283093E+03   -0.59484E-04   -0.70286E-04   688   0.378E-01    0.927E+00
DAV:  13    -0.389703338560E+03   -0.55467E-04   -0.56867E-04   688   0.210E-01    0.699E+00
DAV:  14    -0.389703382559E+03   -0.43999E-04   -0.43450E-04   680   0.289E-01
   1 F= -.38970338E+03 E0= -.38970338E+03  d E =-.852792E-31
```

```
* Integrated atomic properties
# Integrable properties 1 to 4
# Id   cp   ncp   Name  Z   mult     Volume            Pop             Lap          electrons
  1    1    1      O    8   --   9.72844329E+01  9.18165322E+00 -1.11348655E+00  7.13590127E+00
  2    2    2      O    8   --   9.83690198E+01  9.14406400E+00  1.43262040E+00  7.10315492E+00
  3    3    3      O    8   --   9.36457181E+01  9.18372085E+00 -2.29663945E-01  7.10944491E+00
  4    4    4      O    8   --   8.49125029E+01  9.36509419E+00 -1.17252310E+00  7.37038134E+00
  5    5    5      O    8   --   8.69709531E+01  9.36016170E+00 -2.37988536E+00  7.34446783E+00
  6    6    6      O    8   --   9.22714978E+01  9.14055076E+00  1.74910005E+00  7.14323303E+00
  7    7    7      O    8   --   8.65850378E+01  9.20359183E+00  2.86740221E+00  7.17856500E+00
  8    8    8      O    8   --   8.58249634E+01  9.28755972E+00  3.76223776E+00  7.22049618E+00
  9    9    9      O    8   --   9.22315609E+01  9.21861264E+00 -1.79675024E+00  7.21045182E+00
  10   10   10     O    8   --   9.61502093E+01  9.31856864E+00  2.69462490E+00  7.33858947E+00
  11   11   11     O    8   --   8.58604100E+01  9.19941324E+00  2.88844219E+00  7.21408711E+00
  12   12   12     O    8   --   8.62686142E+01  9.32049894E+00  1.30602794E-02  7.30364686E+00
  13   13   13     O    8   --   8.16723637E+01  9.61167030E+00 -5.11527586E-01  7.38972733E+00
  14   14   14     O    8   --   8.59921143E+01  9.13283911E+00  1.23222429E-01  7.13865797E+00
  15   15   15     O    8   --   8.44193063E+01  9.38510433E+00  5.00107777E+00  7.40332022E+00
  16   16   16     O    8   --   8.47030440E+01  9.36540631E+00  3.38164182E+00  7.38343973E+00
  17   17   17     O    8   --   8.91318677E+01  9.18259428E+00  2.92149146E-01  7.17175073E+00
  18   18   18     O    8   --   7.90254044E+01  9.33172448E+00 -1.07135482E+00  7.31442073E+00
  19   19   19     O    8   --   9.80144474E+01  9.01255360E+00 -2.28725781E+00  6.98092902E+00
  20   20   20     O    8   --   1.12229588E+02  9.21848592E+00  9.08169570E-01  7.14820168E+00
  21   21   21     O    8   --   1.02223269E+02  9.07539256E+00 -1.40946732E-01  7.10270051E+00
  22   22   22     O    8   --   8.68295896E+01  9.21403027E+00 -2.51096987E+00  7.21743454E+00
  23   23   23     O    8   --   8.37943658E+01  9.32811388E+00 -9.78415485E-02  7.25129591E+00
  24   24   24     O    8   --   9.15012558E+01  9.13529719E+00 -8.40794868E-02  7.15784439E+00
  25   25   25     O    8   --   7.78307372E+01  9.21051814E+00 -4.12733152E+00  7.18733182E+00
  26   26   26     O    8   --   7.97977710E+01  9.22212883E+00 -5.23061402E-01  7.15435435E+00
  27   27   27     Al   13  --   2.23792551E+01  1.09676988E+01 -1.06043080E+00  4.78282495E-01
  28   28   28     Al   13  --   2.32304619E+01  1.02493396E+01  2.50297983E-01  4.74570466E-01
  29   29   29     Al   13  --   2.23479490E+01  1.02260798E+01 -6.46909407E-01  4.85248080E-01
  30   30   30     Al   13  --   2.20682325E+01  1.03222067E+01  1.26903132E-01  4.85202434E-01
  31   31   31     Zn   30  --   6.35375232E+01  2.75915119E+01  4.75106315E-01  1.05673034E+01
  32   32   32     Zn   30  --   7.90237850E+01  2.72396484E+01 -1.18272616E-01  1.06107503E+01
  33   33   33     W    74  --   6.01747073E+01  6.81269580E+01  2.81840295E+00  1.08687224E+01
  34   34   34     W    74  --   5.97870436E+01  7.73991650E+01  2.59894318E+00  1.08488897E+01
  35   35   35     W    74  --   6.29860678E+01  8.95338028E+01 -3.64694648E+00  1.08660404E+01
  36   36   36     W    74  --   6.16851640E+01  6.61567846E+01 -1.47357705E+00  1.09017572E+01
  37   37   37     W    74  --   6.09487007E+01  6.64132019E+01 -6.99198101E-01  1.08767424E+01
  38   38   38     W    74  --   6.10358339E+01  8.31267492E+01 -5.69138768E+00  1.08626639E+01
------------------------------------------------------------------------------------------------
  Sum                            2.92274477E+03  7.87702496E+02 -3.07442960E-11  2.76000002E+02
```

The error bar is the root of the sum of the squares of the two changes in each element's mean. It covers the settings and the choice between these two functionals, and not the choice of how to divide space.

| Element | First run (e) | Lighter settings (e) | HSE06 (e) | ± |
| --- | --- | --- | --- | --- |
| Al | +2.532 | +2.530 | +2.519 | 0.011 |
| Zn | +1.401 | +1.401 | +1.411 | 0.010 |
| W | +3.073 | +3.070 | +3.129 | 0.060 |
| O | -1.207 | -1.205 | -1.218 | 0.013 |

Hirshfeld's rule divides space otherwise. It shares the density at each point among the atoms in proportion to their free, neutral densities, and usually gives smaller charges. Here it was applied to the smooth valence density of the first run.

```
* Integrated atomic properties
# Integrable properties 1 to 4
# Id   cp   ncp   Name  Z   mult     Volume            Pop             Lap          electrons
  1    1    1      O    8   --   6.10077596E+01  8.24940140E+00 -2.22321576E+00  6.23211529E+00
  2    2    2      O    8   --   6.17563617E+01  8.25259746E+00 -2.19414834E+00  6.21742921E+00
  3    3    3      O    8   --   5.93432418E+01  8.24674522E+00 -2.22745481E+00  6.21855420E+00
  4    4    4      O    8   --   5.07648118E+01  8.28687399E+00 -2.77137495E+00  6.25128809E+00
  5    5    5      O    8   --   5.15251301E+01  8.25005556E+00 -2.75400415E+00  6.23688971E+00
  6    6    6      O    8   --   5.85368518E+01  8.26936362E+00 -2.24742314E+00  6.23849496E+00
  7    7    7      O    8   --   5.52503080E+01  8.29324308E+00 -2.28717670E+00  6.28048067E+00
  8    8    8      O    8   --   5.32708881E+01  8.29902721E+00 -2.28693310E+00  6.29749685E+00
  9    9    9      O    8   --   5.51463826E+01  8.31995714E+00 -2.28926831E+00  6.29889526E+00
  10   10   10     O    8   --   5.57153055E+01  8.34989170E+00 -2.62873079E+00  6.29865545E+00
  11   11   11     O    8   --   5.35572428E+01  8.32111654E+00 -2.28796705E+00  6.29495366E+00
  12   12   12     O    8   --   5.28830003E+01  8.30601035E+00 -2.62228374E+00  6.27581170E+00
  13   13   13     O    8   --   4.96270362E+01  8.37710693E+00 -2.81824551E+00  6.27172864E+00
  14   14   14     O    8   --   5.59472765E+01  8.23974177E+00 -2.27740422E+00  6.22291242E+00
  15   15   15     O    8   --   5.06927765E+01  8.29563334E+00 -2.79665354E+00  6.27732521E+00
  16   16   16     O    8   --   5.08483883E+01  8.30537762E+00 -2.78630058E+00  6.26941999E+00
  17   17   17     O    8   --   5.72157685E+01  8.25858226E+00 -2.28884658E+00  6.24696750E+00
  18   18   18     O    8   --   4.91272402E+01  8.29550569E+00 -2.73392821E+00  6.24911491E+00
  19   19   19     O    8   --   6.50808928E+01  8.25018841E+00 -1.77197288E+00  6.24929815E+00
  20   20   20     O    8   --   6.45809869E+01  8.27439168E+00 -2.25402571E+00  6.24077596E+00
  21   21   21     O    8   --   6.06599738E+01  8.25903076E+00 -2.05324525E+00  6.26348771E+00
  22   22   22     O    8   --   5.29567223E+01  8.28147657E+00 -2.35625763E+00  6.25658746E+00
  23   23   23     O    8   --   5.18918776E+01  8.29003460E+00 -2.43610821E+00  6.27875484E+00
  24   24   24     O    8   --   5.67954866E+01  8.25202839E+00 -2.31367788E+00  6.23286279E+00
  25   25   25     O    8   --   5.21282488E+01  8.27773521E+00 -2.43904567E+00  6.25841528E+00
  26   26   26     O    8   --   5.34344058E+01  8.28345897E+00 -2.36302845E+00  6.25460636E+00
  27   27   27     Al   13  --   9.72958380E+01  1.25048176E+01  5.82459513E+00  2.66475949E+00
  28   28   28     Al   13  --   1.13051163E+02  1.25350560E+01  5.90656629E+00  2.66043606E+00
  29   29   29     Al   13  --   9.47649085E+01  1.25155451E+01  5.76767930E+00  2.67951411E+00
  30   30   30     Al   13  --   9.14606878E+01  1.25813879E+01  5.77591564E+00  2.68687392E+00
  31   31   31     Zn   30  --   1.11894311E+02  2.87731114E+01  2.35297252E+00  1.15265753E+01
  32   32   32     Zn   30  --   1.26430615E+02  2.86459034E+01  1.98623034E+00  1.14972664E+01
  33   33   33     W    74  --   1.32389275E+02  7.05613414E+01  5.76022119E+00  1.32585212E+01
  34   34   34     W    74  --   1.37049088E+02  7.10476820E+01  5.90445171E+00  1.32626999E+01
  35   35   35     W    74  --   1.51607671E+02  7.05628604E+01  5.82563425E+00  1.32437373E+01
  36   36   36     W    74  --   1.42927428E+02  7.16167244E+01  5.78929789E+00  1.32826787E+01
  37   37   37     W    74  --   1.39377425E+02  7.25725517E+01  5.74171252E+00  1.32589300E+01
  38   38   38     W    74  --   1.44751994E+02  6.96746315E+01  5.87344437E+00  1.32646847E+01
------------------------------------------------------------------------------------------------
  Sum                            2.92274477E+03  7.48976188E+02  1.70826020E-10  2.75999999E+02
```

critic2 took 21.7 s, reading the grids included, with 16 threads (Intel(R) Xeon(R) Processor).

| Element | Valence | Mean N | Hirshfeld charge (e) | Bader charge (e) |
| --- | --- | --- | --- | --- |
| Al | 3 | 2.673 | +0.327 | +2.532 |
| Zn | 12 | 11.512 | +0.488 | +1.401 |
| W | 14 | 13.262 | +0.738 | +3.073 |
| O | 6 | 6.258 | -0.258 | -1.207 |

The nominal charges are oxidation states that were assumed with the composition, and not calculated, so they need not be this structure's. Against them the mean Bader charges are Al +2.53 for +3 (84%), Zn +1.40 for +2 (70%), W +3.07 for +6 (51%) and O -1.21 for -2 (60%).

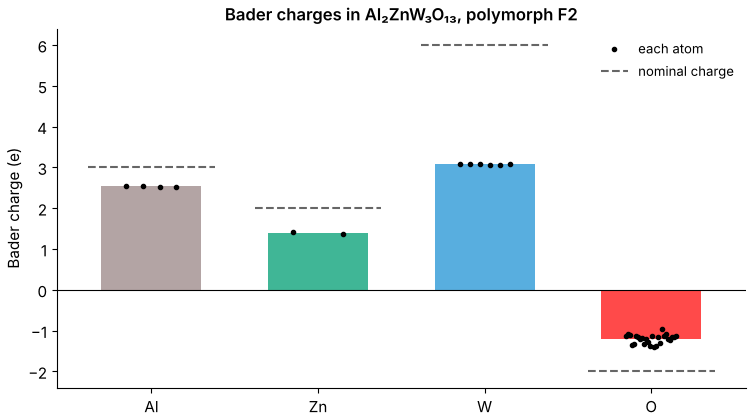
The Bader charge of each atom (dots) and each element's mean (bars), with the assumed nominal charges (dashed).

Neighbours are pairs with no third atom in the sphere that they span, and within 1.2 times either atom's nearest distance, with each distance scaled by the two covalent radii. A contact with under a fifth of the density of the densest one between the same elements is left out, as is one whose line dips twice. Along each pair's straight line the density of all electrons was interpolated, and its least value found. That lies close to the bond critical point of an unbent bond. It is low where closed shells touch, and higher where electrons are shared. Its place divides the distance into two radii.

| Pair | Distance (Å) | In the cell | Least density (e/Å³) | First radius (Å) | Second radius (Å) |
| --- | --- | --- | --- | --- | --- |
| W4–O19 | 1.747 | 1 | 1.678 | 0.93 | 0.82 |
| W5–O2 | 1.765 | 1 | 1.558 | 0.94 | 0.83 |
| W6–O3 | 1.770 | 1 | 1.540 | 0.94 | 0.83 |
| W4–O1 | 1.775 | 1 | 1.519 | 0.94 | 0.83 |
| W1–O14 | 1.777 | 1 | 1.511 | 0.94 | 0.84 |
| W3–O20 | 1.780 | 1 | 1.481 | 0.94 | 0.84 |
| W2–O24 | 1.782 | 1 | 1.471 | 0.94 | 0.84 |
| W3–O6 | 1.784 | 1 | 1.490 | 0.95 | 0.84 |
| W2–O17 | 1.795 | 1 | 1.442 | 0.95 | 0.84 |
| W6–O21 | 1.801 | 1 | 1.423 | 0.95 | 0.85 |
| W5–O22 | 1.841 | 1 | 1.314 | 0.98 | 0.87 |
| W1–O23 | 1.868 | 1 | 1.232 | 0.99 | 0.88 |
| W1–O5 | 1.871 | 1 | 1.199 | 0.99 | 0.88 |
| W5–O18 | 1.878 | 1 | 1.177 | 1.00 | 0.88 |
| W1–O26 | 1.890 | 1 | 1.192 | 1.00 | 0.89 |
| W2–O4 | 1.899 | 1 | 1.120 | 1.01 | 0.89 |
| W3–O9 | 1.915 | 1 | 1.099 | 1.01 | 0.90 |
| W6–O16 | 1.928 | 1 | 1.049 | 1.02 | 0.91 |
| W4–O13 | 1.932 | 1 | 1.033 | 1.02 | 0.91 |
| W3–O15 | 1.950 | 1 | 0.998 | 1.03 | 0.92 |
| W2–O7 | 1.952 | 1 | 1.015 | 1.03 | 0.92 |
| W5–O25 | 1.960 | 1 | 1.004 | 1.04 | 0.92 |
| W4–O12 | 1.968 | 1 | 0.948 | 1.04 | 0.92 |
| W3–O8 | 1.979 | 1 | 0.935 | 1.05 | 0.93 |
| W6–O10 | 1.983 | 1 | 0.920 | 1.05 | 0.93 |
| W2–O11 | 2.001 | 1 | 0.866 | 1.06 | 0.94 |
| W5–O7 | 2.009 | 1 | 0.853 | 1.04 | 0.96 |
| W6–O11 | 2.023 | 1 | 0.848 | 1.05 | 0.97 |
| W1–O12 | 2.075 | 1 | 0.748 | 1.08 | 1.00 |
| W1–O8 | 2.088 | 1 | 0.711 | 1.09 | 1.00 |
| W6–O25 | 2.104 | 1 | 0.696 | 1.09 | 1.01 |
| W4–O26 | 2.112 | 1 | 0.674 | 1.10 | 1.01 |
| W4–O9 | 2.139 | 1 | 0.629 | 1.11 | 1.03 |
| W2–O25 | 2.148 | 1 | 0.625 | 1.12 | 1.03 |
| W5–O10 | 2.169 | 1 | 0.596 | 1.13 | 1.04 |
| Zn2–O8 | 1.855 | 1 | 0.776 | 0.91 | 0.95 |
| Zn2–O11 | 1.881 | 1 | 0.725 | 0.92 | 0.96 |
| Zn1–O9 | 1.945 | 1 | 0.613 | 0.95 | 0.99 |
| Zn2–O22 | 1.949 | 1 | 0.608 | 0.96 | 0.99 |
| Zn1–O21 | 1.988 | 1 | 0.548 | 0.97 | 1.01 |
| Zn1–O7 | 2.050 | 1 | 0.478 | 1.00 | 1.05 |
| Zn1–O23 | 2.054 | 1 | 0.468 | 1.01 | 1.05 |
| Zn1–O19 | 2.166 | 1 | 0.370 | 1.06 | 1.10 |
| Al3–O6 | 1.814 | 1 | 0.559 | 0.76 | 1.05 |
| Al3–O17 | 1.817 | 1 | 0.552 | 0.76 | 1.05 |
| Al4–O14 | 1.835 | 1 | 0.521 | 0.77 | 1.06 |
| Al1–O1 | 1.842 | 1 | 0.515 | 0.77 | 1.07 |
| Al4–O3 | 1.849 | 1 | 0.507 | 0.78 | 1.07 |
| Al1–O4 | 1.874 | 1 | 0.483 | 0.79 | 1.09 |
| Al2–O10 | 1.874 | 1 | 0.484 | 0.79 | 1.09 |
| Al4–O15 | 1.876 | 1 | 0.492 | 0.79 | 1.09 |
| Al2–O12 | 1.877 | 1 | 0.477 | 0.79 | 1.09 |
| Al3–O13 | 1.885 | 1 | 0.476 | 0.79 | 1.09 |
| Al1–O2 | 1.890 | 1 | 0.451 | 0.79 | 1.10 |
| Al2–O24 | 1.891 | 1 | 0.445 | 0.79 | 1.10 |
| Al2–O20 | 1.902 | 1 | 0.435 | 0.80 | 1.10 |
| Al4–O4 | 1.902 | 1 | 0.452 | 0.80 | 1.10 |
| Al1–O5 | 1.905 | 1 | 0.441 | 0.80 | 1.10 |
| Al3–O16 | 1.905 | 1 | 0.453 | 0.80 | 1.10 |
| Al3–O5 | 1.923 | 1 | 0.423 | 0.81 | 1.12 |
| Al4–O18 | 1.930 | 1 | 0.418 | 0.79 | 1.14 |
| Al1–O15 | 1.948 | 1 | 0.406 | 0.80 | 1.15 |
| Al1–O16 | 1.950 | 1 | 0.402 | 0.80 | 1.15 |
| Al2–O22 | 1.966 | 1 | 0.382 | 0.81 | 1.16 |
| Al2–O23 | 1.968 | 1 | 0.385 | 0.81 | 1.16 |
| Al4–O13 | 1.982 | 1 | 0.373 | 0.81 | 1.17 |
| Al3–O18 | 2.086 | 1 | 0.281 | 0.86 | 1.23 |

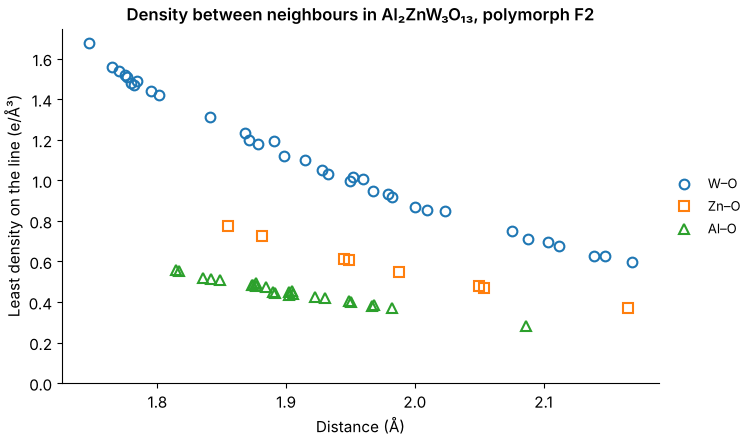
The least electron density on the straight line between each pair of neighbours, against their distance.

This is the density in e/Å³ along the densest contact of each pair of elements, against the share of the way from the first atom to the second.

| Share | W–O, 1.75 Å | Zn–O, 1.85 Å | Al–O, 1.81 Å |
| --- | --- | --- | --- |
| 0.15 | 150 | 48.1 | 24.9 |
| 0.20 | 47.4 | 24.5 | 10.2 |
| 0.25 | 18.2 | 10.8 | 4 |
| 0.30 | 9.38 | 4.71 | 1.64 |
| 0.35 | 5.44 | 2.21 | 0.811 |
| 0.40 | 3.33 | 1.21 | 0.576 |
| 0.45 | 2.23 | 0.846 | 0.581 |
| 0.50 | 1.76 | 0.779 | 0.709 |
| 0.55 | 1.69 | 0.897 | 0.943 |
| 0.60 | 1.94 | 1.18 | 1.32 |
| 0.65 | 2.43 | 1.67 | 1.88 |
| 0.70 | 3.21 | 2.43 | 2.71 |
| 0.75 | 4.34 | 3.54 | 3.88 |
| 0.80 | 5.75 | 5.02 | 5.41 |
| 0.85 | 7.72 | 6.91 | 7.36 |

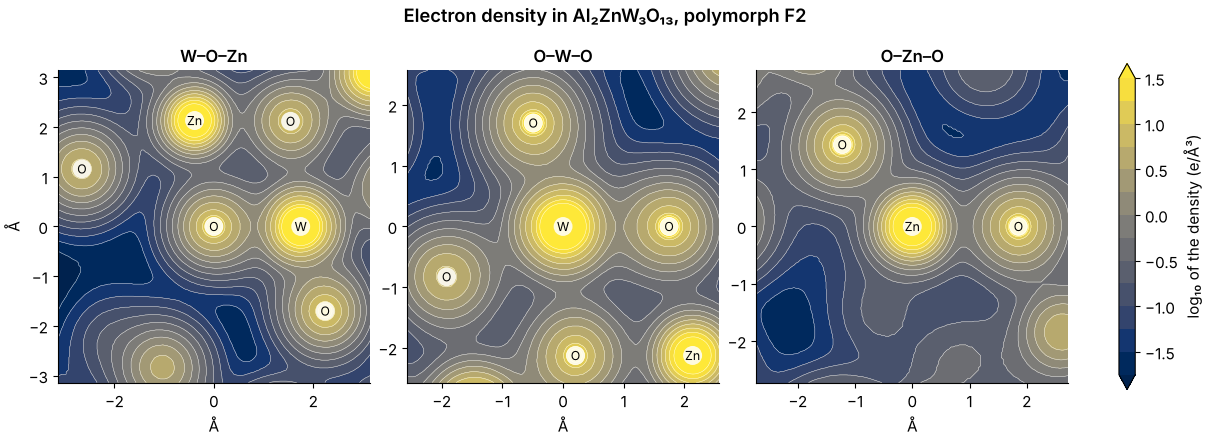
The density of all electrons in planes through W–O–Zn, O–W–O and O–Zn–O, with contours a quarter of a decade apart. Atoms within 0.35 Å of a plane are labelled.

The electron localisation function, ELF, is near 1 where electrons pair, 0.5 in a uniform gas, and near 0 between closed shells. It was found from the smooth valence orbitals on a grid of 48×48×56 points, so it is only qualitative near a nucleus, and means nothing inside the cores. These are its values along the same lines.

| Share | W–O | Zn–O | Al–O |
| --- | --- | --- | --- |
| 0.25 | 0.84 | 0.02 | 0.15 |
| 0.30 | 0.80 | 0.06 | 0.34 |
| 0.35 | 0.70 | 0.12 | 0.56 |
| 0.40 | 0.53 | 0.17 | 0.71 |
| 0.45 | 0.37 | 0.20 | 0.78 |
| 0.50 | 0.33 | 0.29 | 0.83 |
| 0.55 | 0.43 | 0.48 | 0.86 |
| 0.60 | 0.61 | 0.69 | 0.88 |
| 0.65 | 0.75 | 0.81 | 0.88 |
| 0.70 | 0.79 | 0.83 | 0.87 |
| 0.75 | 0.76 | 0.81 | 0.83 |

| Pair | Mean ELF where the density is least |
| --- | --- |
| W–O | 0.31 |
| Zn–O | 0.18 |
| Al–O | 0.68 |

Only the outer shell of Al counts in this ELF, which raises it beside that element even where a bond is ionic. A high value there doesn't show covalent bonding.

Its maxima above 0.6 that lie over 0.45 Å from every nucleus mark bonding pairs, lone pairs, or the closed outer shell of an anion or a cation. One this close to a heavy atom can lie inside its core. In a void with almost no density the function is unreliable. Those over 0.5 Å beyond the nearest atom's covalent radius aren't listed. This is the highest beside each site.

| Nearest site | ELF | Fractional position | Distance (Å) | Next nearest | Its distance (Å) |
| --- | --- | --- | --- | --- | --- |
| O19 | 0.88 | 0.458 0.583 0.446 | 0.58 | Zn1 | 2.16 |
| O3 | 0.88 | 0.729 0.750 0.929 | 0.62 | Al4 | 1.25 |
| O2 | 0.88 | 0.312 0.021 0.929 | 0.62 | Al1 | 1.28 |
| O24 | 0.88 | 0.771 0.500 0.589 | 0.67 | Al2 | 1.22 |
| O6 | 0.88 | 0.792 0.042 0.089 | 0.63 | Al3 | 1.19 |
| O1 | 0.88 | 0.229 0.771 0.089 | 0.69 | Al1 | 1.17 |
| O14 | 0.88 | 0.833 0.583 0.089 | 0.69 | Al4 | 1.18 |
| O22 | 0.88 | 0.042 0.333 0.589 | 0.63 | Al2 | 1.34 |
| O20 | 0.88 | 0.792 0.667 0.446 | 0.70 | Al2 | 1.22 |
| W3 | 0.88 | 0.542 0.000 0.232 | 0.47 | O6 | 1.70 |
| O17 | 0.88 | 0.708 0.229 0.929 | 0.67 | Al3 | 1.15 |
| O25 | 0.88 | 0.167 0.521 0.929 | 0.55 | W5 | 2.13 |
| O4 | 0.87 | 0.396 0.750 0.946 | 0.69 | Al1 | 1.19 |
| W5 | 0.87 | 0.125 0.292 0.786 | 0.46 | O22 | 1.64 |
| W1 | 0.87 | 0.062 0.354 0.250 | 0.48 | O14 | 1.60 |
| O26 | 0.87 | 0.354 0.271 0.089 | 0.58 | W1 | 2.22 |
| O12 | 0.87 | 0.083 0.479 0.429 | 0.67 | Al2 | 1.27 |
| W2 | 0.87 | 0.438 0.500 0.804 | 0.45 | O25 | 1.72 |
| O13 | 0.87 | 0.708 0.312 0.089 | 0.69 | Al3 | 1.20 |
| O18 | 0.87 | 0.833 0.479 0.929 | 0.69 | Al4 | 1.26 |
| O16 | 0.87 | 0.125 0.917 0.929 | 0.64 | Al1 | 1.34 |
| O15 | 0.87 | 0.417 0.875 0.089 | 0.67 | Al1 | 1.31 |
| O5 | 0.87 | 0.125 0.021 0.107 | 0.63 | Al1 | 1.33 |
| O23 | 0.87 | 0.896 0.375 0.446 | 0.67 | Al2 | 1.31 |
| W4 | 0.87 | 0.354 0.458 0.214 | 0.50 | O1 | 1.63 |
| W6 | 0.86 | 0.938 0.792 0.750 | 0.49 | O10 | 1.58 |
| O10 | 0.86 | 0.958 0.604 0.589 | 0.67 | Al2 | 1.25 |
| O8 | 0.86 | 0.271 0.958 0.321 | 0.62 | Zn2 | 2.06 |
| O9 | 0.86 | 0.479 0.188 0.411 | 0.61 | Zn1 | 1.94 |
| O7 | 0.86 | 0.354 0.396 0.625 | 0.59 | W5 | 2.05 |
| O21 | 0.85 | 0.792 0.104 0.607 | 0.59 | Zn1 | 1.43 |
| O11 | 0.85 | 0.312 0.688 0.643 | 0.58 | W2 | 1.79 |

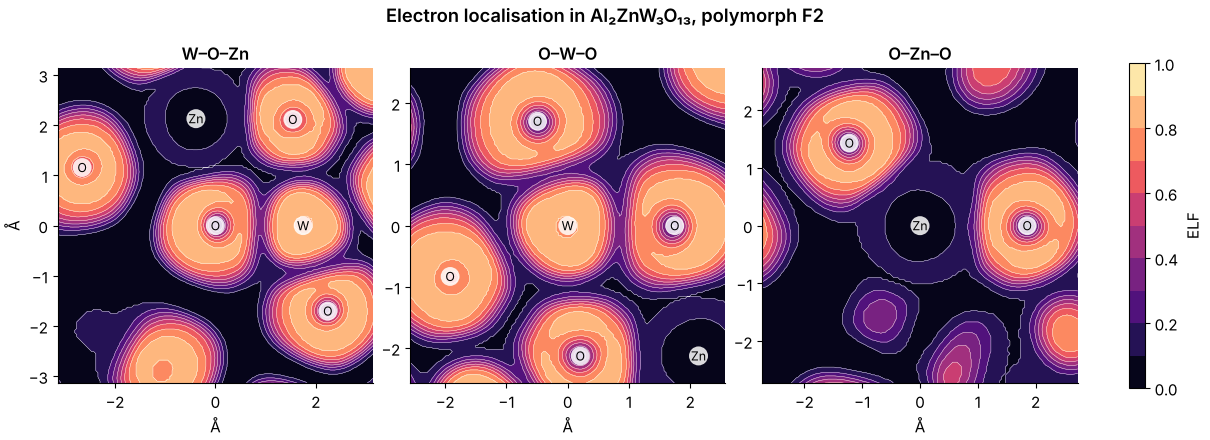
The electron localisation function of the valence electrons in planes through W–O–Zn, O–W–O and O–Zn–O. Atoms within 0.35 Å of a plane are labelled, and values inside their cores mean nothing. Any specks or ragged edges where the density is low are numerical noise.

VASP averages an electron's electrostatic energy in the smooth density over a small sphere round each nucleus. Between atoms of one element, a lower energy tends to bind the core electrons more tightly. It isn't a core level, which also feels exchange and correlation, and the true shape of the atom's own shells inside its sphere. So calculated core levels can split by more or less. These are VASP's values in eV, with the atoms in order of atomic number.

```
 average (electrostatic) potential at core
       1-118.7336       2-119.2011       3-118.9616       4-118.8957       5-119.2296
       6-118.6023       7-118.9047       8-118.7227       9-118.6154      10-118.4424
      11-118.7828      12-118.7177      13-118.5235      14-119.0081      15-118.3842
      16-118.6191      17-118.7276      18-118.8715      19-118.7169      20-119.1620
      21-119.3027      22-119.1798      23-118.8902      24-119.3314      25-119.0336
      26-118.9145      27 -76.9668      28 -77.1874      29 -76.8130      30 -76.8301
      31 -67.3869      32 -67.6336      33-100.6728      34-100.6918      35-100.5150
      36-100.2489      37-100.6891      38-100.6630
```

| Site | Energy at the core (eV) | Below the element's mean (eV) | Madelung potential of the Bader charges (V) | Of the nominal charges (V) |
| --- | --- | --- | --- | --- |
| Al1 | -76.967 | +0.02 | -29.10 | -40.65 |
| Al2 | -77.187 | +0.24 | -29.01 | -39.58 |
| Al3 | -76.813 | -0.14 | -28.68 | -39.96 |
| Al4 | -76.830 | -0.12 | -28.47 | -39.68 |
| Zn1 | -67.387 | -0.12 | -17.72 | -27.48 |
| Zn2 | -67.634 | +0.12 | -16.93 | -25.53 |
| W1 | -100.673 | +0.09 | -31.80 | -58.31 |
| W2 | -100.692 | +0.11 | -32.41 | -59.40 |
| W3 | -100.515 | -0.07 | -32.86 | -60.37 |
| W4 | -100.249 | -0.33 | -31.79 | -59.10 |
| W5 | -100.689 | +0.11 | -31.60 | -58.14 |
| W6 | -100.663 | +0.08 | -32.34 | -59.38 |
| O1 | -118.734 | -0.13 | +14.84 | +25.18 |
| O2 | -119.201 | +0.34 | +14.76 | +25.47 |
| O3 | -118.962 | +0.10 | +14.72 | +24.63 |
| O4 | -118.896 | +0.03 | +19.35 | +26.54 |
| O5 | -119.230 | +0.37 | +19.25 | +27.08 |
| O6 | -118.602 | -0.26 | +14.83 | +24.27 |
| O7 | -118.905 | +0.04 | +15.36 | +29.37 |
| O8 | -118.723 | -0.14 | +15.71 | +29.32 |
| O9 | -118.615 | -0.25 | +15.62 | +29.11 |
| O10 | -118.442 | -0.42 | +17.84 | +28.85 |
| O11 | -118.783 | -0.08 | +15.79 | +29.51 |
| O12 | -118.718 | -0.15 | +17.93 | +29.91 |
| O13 | -118.523 | -0.34 | +19.54 | +27.25 |
| O14 | -119.008 | +0.14 | +15.74 | +26.73 |
| O15 | -118.384 | -0.48 | +18.74 | +25.21 |
| O16 | -118.619 | -0.25 | +18.70 | +25.44 |
| O17 | -118.728 | -0.14 | +15.88 | +26.19 |
| O18 | -118.871 | +0.01 | +18.79 | +27.52 |
| O19 | -118.717 | -0.15 | +11.45 | +23.89 |
| O20 | -119.162 | +0.30 | +14.90 | +24.88 |
| O21 | -119.303 | +0.44 | +13.85 | +25.33 |
| O22 | -119.180 | +0.32 | +16.54 | +27.03 |
| O23 | -118.890 | +0.03 | +16.44 | +25.32 |
| O24 | -119.331 | +0.47 | +15.64 | +25.28 |
| O25 | -119.034 | +0.17 | +16.14 | +32.61 |
| O26 | -118.915 | +0.05 | +15.39 | +31.73 |

The Madelung potentials are Ewald sums over point charges at the other nuclei. A higher one binds electrons more tightly, but it leaves out the atom's own charge and the shapes of its neighbours, so it need not follow small shifts. Their energy, E = ½ Σ qV, is -19.07 eV per atom with the Bader charges and -54.23 with the nominal ones.

## Elastic constants of Al2ZnW3O13, polymorph F2

The elastic tensor says how hard the crystal is to deform in each way, and so whether it is mechanically stable, how stiff a polycrystal or a film of it would be, and how fast sound travels in it. It is found here by straining the cell a little, relaxing the atoms and reading the stress.

The values are for this polymorph's structure F2-1.

### The set-up

The calculations are in VASP, with the projector augmented-wave method, plane waves up to 600 eV and r²SCAN+rVV10. The cell has 38 atoms, and its k-mesh is 3×3×2, centred on Γ. There is no spin polarisation or spin–orbit coupling. Every distorted cell keeps that mesh and the same Fourier grids, of which the finer is 150×150×192, so that the errors of the grids cancel between cells. VASP calculates one fixed geometry at a time, which is called a point, and a quasi-Newton optimiser outside it moves the atoms between points, with a first guess at the curvatures that it corrects as it goes. The first point of a run starts from rough orbitals in PBE.

These settings move the minimum a little, so the cell was relaxed again, from where an earlier relaxation had ended, and then the atoms alone. The points' volumes were 433.11, 433.08, 432.85, 432.63, 432.93, 432.93, 432.93, 432.93, 432.93, 432.93, 432.93, 432.93 and 432.93 Å³. A soft crystal's stress depends strongly on where its atoms sit, so the limit on forces is 3 meV/Å, or 6 after eight points. VASP's input for the last of these points was:

```
ENCUT = 600
PREC = Normal
LASPH = True
GGA_COMPAT = False
LMAXMIX = 6
LREAL = False
ISIF = 2
ALGO = Normal
EDIFF = 1.9e-06
NELM = 100
NELMIN = 14
NBANDS = 173
ISMEAR = 0
SIGMA = 0.03
NGXF = 150
NGYF = 150
NGZF = 192
NGX = 48
NGY = 48
NGZ = 60
AMIX = 0.4
AMIX_MAG = 0.6
BMIX_MAG = 0.3
AMIN = 0.1
METAGGA = R2SCAN
LUSE_VDW = True
IVDW_NL = 2
BPARAM = 11.95
CPARAM = 0.0093
```

At the first point the electrons settled in these cycles, whose columns are the step, the energy in eV, its change, the change of the band energy, the number of evaluations, and the residuals of the orbitals and of the density:

```
DAV:   1    -0.607903666476E+03   -0.60790E+03   -0.98203E+00  5872   0.318E+01    0.104E+02
DAV:   2    -0.607725105740E+03    0.17856E+00   -0.10266E+00  6048   0.261E+01    0.645E+01
DAV:   3    -0.607788956314E+03   -0.63851E-01   -0.22743E-01  6376   0.803E+00    0.227E+00
DAV:   4    -0.607719057515E+03    0.69899E-01   -0.91601E-02  6288   0.468E+00    0.450E-01
DAV:   5    -0.607723051075E+03   -0.39936E-02   -0.28988E-02  5904   0.684E-01    0.159E+00
DAV:   6    -0.607722946969E+03    0.10411E-03   -0.16396E-03  6680   0.281E-01    0.104E+00
DAV:   7    -0.607723076172E+03   -0.12920E-03   -0.15219E-03  6384   0.260E-01    0.324E-01
DAV:   8    -0.607723153754E+03   -0.77581E-04   -0.18863E-04  6104   0.205E-01    0.347E-01
DAV:   9    -0.607723113878E+03    0.39875E-04   -0.10257E-04  5976   0.657E-02    0.223E-02
DAV:  10    -0.607723106651E+03    0.72272E-05   -0.16291E-05  4288   0.229E-02    0.258E-02
DAV:  11    -0.607723102344E+03    0.43066E-05   -0.88463E-07  2480   0.170E-02    0.232E-02
DAV:  12    -0.607723102089E+03    0.25571E-06   -0.82321E-07  2480   0.142E-02
```

For each point the next listing has VASP's last cycle, its energy in eV and its stress, and then the largest force. The stress is in kbar, in the order xx, yy, zz, xy, yz, zx, and is positive in compression. Below, stresses are multiplied by −0.1, to be in GPa and positive in tension, and are put in the order xx, yy, zz, yz, xz, xy.

```
point 1
DAV:  12    -0.607723102089E+03    0.25571E-06   -0.82321E-07  2480   0.142E-02
   1 F= -.60772310E+03 E0= -.60772310E+03  d E =-.120815E-20
  in kB      -3.99930    -4.05536    -3.91240     0.01122    -0.04118     0.00341
  largest force 36.8 meV/Å
point 2
DAV:   7    -0.607723544012E+03   -0.11140E-05   -0.17283E-05  4520   0.430E-02
   1 F= -.60772354E+03 E0= -.60772354E+03  d E =-.338028E-12
  in kB      -4.25087    -4.30038    -4.13882     0.00220     0.03491    -0.06440
  largest force 12.6 meV/Å
point 3
DAV:   7    -0.607723347579E+03   -0.37746E-06   -0.18101E-06  2472   0.127E-02
   1 F= -.60772335E+03 E0= -.60772335E+03  d E =-.257364E-11
  in kB      -3.32630    -3.32099    -3.34334     0.00951    -0.04398     0.06156
  largest force 17.9 meV/Å
point 4
DAV:   9    -0.607723409554E+03    0.16876E-05   -0.10822E-06  2256   0.177E-02
   1 F= -.60772341E+03 E0= -.60772341E+03  d E =-.233386E-84
  in kB      -2.25982    -2.13988    -2.47382     0.01428    -0.06378     0.13025
  largest force 19.1 meV/Å
point 5
DAV:   7    -0.607723610765E+03    0.21750E-06   -0.24201E-06  2616   0.178E-02
   1 F= -.60772361E+03 E0= -.60772361E+03  d E =-.420549E-20
  in kB      -2.97407    -2.96604    -3.03346     0.02446     0.01952     0.07056
  largest force 10.0 meV/Å
point 6
DAV:   5    -0.607723612038E+03   -0.10577E-06   -0.67950E-07  2000   0.865E-03
   1 F= -.60772361E+03 E0= -.60772361E+03  d E =-.272102E-18
  in kB      -3.31462    -3.31831    -3.35011     0.00936     0.00536     0.04774
  largest force 9.9 meV/Å
point 7
DAV:   7    -0.607723575662E+03   -0.14570E-05   -0.62846E-06  3264   0.197E-02
   1 F= -.60772358E+03 E0= -.60772358E+03  d E =-.486293E-15
  in kB      -3.97060    -3.58230    -3.59750    -0.13866     0.09348    -0.30659
  largest force 8.2 meV/Å
point 8
DAV:   6    -0.607723527691E+03   -0.16352E-05   -0.66130E-06  3184   0.469E-02
   1 F= -.60772353E+03 E0= -.60772353E+03  d E =-.249761E-13
  in kB      -3.34510    -2.84002    -2.97387    -0.10080     0.31249    -0.33220
  largest force 9.3 meV/Å
point 9
DAV:   6    -0.607723630305E+03   -0.13399E-05   -0.10774E-05  3744   0.545E-02
   1 F= -.60772363E+03 E0= -.60772363E+03  d E =-.102290E-11
  in kB      -3.36738    -2.96058    -3.15743     0.00327     0.42681    -0.19815
  largest force 14.1 meV/Å
point 10
DAV:  14    -0.607723749182E+03   -0.20439E-06   -0.13150E-07  2000   0.703E-03
   1 F= -.60772375E+03 E0= -.60772375E+03  d E =-.787349E-66
  in kB      -3.49115    -3.19489    -3.28763    -0.04453     0.21392    -0.16868
  largest force 5.5 meV/Å
point 11
DAV:  14    -0.607723766021E+03    0.20416E-07   -0.72074E-08  1952   0.254E-03
   1 F= -.60772377E+03 E0= -.60772377E+03  d E =-.110870E-62
  in kB      -3.43588    -3.14441    -3.21534    -0.01561     0.20940    -0.12270
  largest force 2.8 meV/Å
point 12
DAV:  14    -0.607723766151E+03   -0.28158E-08   -0.11961E-08  1880   0.473E-04
   1 F= -.60772377E+03 E0= -.60772377E+03  d E =-.255842E-61
  in kB      -3.30183    -3.00958    -3.08127    -0.01563     0.20973    -0.12343
  largest force 2.5 meV/Å
point 13
DAV:  14    -0.607723766105E+03   -0.14265E-07   -0.21690E-09  1856   0.114E-03
   1 F= -.60772377E+03 E0= -.60772377E+03  d E =-.909879E-61
  in kB      -3.31466    -3.02215    -3.09359    -0.01552     0.20985    -0.12340
  largest force 2.4 meV/Å
```

The last point's cell, and its atoms' positions in Å and forces in eV/Å, follow. The atoms are in the order 26 O, 4 Al, 2 Zn and 6 W.

```
  volume of cell :      432.93
      direct lattice vectors                 reciprocal lattice vectors
     7.278210003  0.000808544  0.002092131     0.137409030 -0.076343683 -0.014363727
     3.586957963  6.456186929 -0.000603617    -0.000013228  0.154896241 -0.013845785
     1.420835688  0.823742297  9.214052325    -0.000031201  0.000027482  0.108532235

 POSITION                                       TOTAL-FORCE (eV/Angst)
 -----------------------------------------------------------------------------------
      4.38206      4.63115      1.34754         0.000853      0.001456      0.001195
      3.83372      1.30390      8.11672        -0.000966     -0.000519     -0.000235
      9.71420      5.89265      8.17863        -0.000357      0.000552     -0.001568
      7.17454      5.11288      8.34538        -0.000509     -0.000117      0.000686
      0.99634      0.82314      1.11995        -0.000393     -0.000041     -0.001201
      9.29330      6.46144      1.23794         0.000995      0.000167      0.001412
      5.17395      2.73998      6.15598        -0.000023     -0.000289     -0.000104
      2.66176      0.41946      3.20684        -0.000601      0.000024     -0.000377
      5.12709      1.37451      3.35347        -0.000276      0.000312      0.000386
     10.31961      4.51489      5.99333        -0.000092      0.000180      0.000096
      5.60239      5.46256      6.22777        -0.000445     -0.000100     -0.000104
      3.15415      3.24784      3.34549         0.000091      0.000552     -0.000081
      6.26286      2.67886      1.15704        -0.000137      0.000377      0.000235
      8.73247      3.50673      1.23052         0.000306      0.000519     -0.000439
      6.83012      5.46067      1.12476         0.000208      0.000275     -0.000328
      4.95548      6.90872      8.34899        -0.000414     -0.000508      0.000229
      6.82019      2.46878      8.15035        -0.000664     -0.000341      0.001033
      9.28429      3.24877      8.29257         0.000323     -0.000369     -0.000886
      5.81708      3.88886      3.65006         0.000557     -0.000308     -0.000142
      8.54021      5.11593      3.63753        -0.000659      0.000209      0.000439
      7.29027      0.69749      5.79227         0.000383      0.000145     -0.000831
      2.54180      2.13418      5.74092        -0.000305     -0.000777     -0.000132
      8.19161      2.36082      3.70287         0.000621     -0.000224     -0.000095
      7.72032      3.79235      5.85309         0.000215     -0.001014      0.000456
      4.53651      4.18616      8.02363         0.000172      0.000348      0.000088
      3.63633      1.79971      1.39635         0.000365      0.000265     -0.000093
      5.17981      5.76343      0.13406         0.000041      0.000207     -0.000052
      9.22449      3.69889      4.71022         0.000011     -0.000082      0.000014
      6.63986      1.12619      0.15845        -0.000089     -0.000204      0.000127
      7.34951      3.96798      0.11504        -0.000062      0.000147      0.000207
      6.39623      2.06351      4.65595         0.000878     -0.000806      0.000297
      5.66692      6.85949      4.96772         0.000477     -0.000084     -0.000024
      1.92744      2.06870      2.15941         0.000465      0.002060     -0.000008
      6.45091      3.87705      7.10053        -0.000619     -0.001123      0.000106
      7.98636      6.31268      2.44266        -0.000472      0.001216     -0.000465
      4.84944      3.24187      2.34741         0.000554      0.000001     -0.000395
      3.46192      2.76702      7.20319        -0.001442     -0.000372     -0.000823
     11.12146      5.94645      7.10651         0.001007     -0.001734      0.001376
 -----------------------------------------------------------------------------------
    total drift:                               -0.002684      0.001048      0.002007
```

This is the unstrained structure of polymorph F2. Reduced by its symmetry, with the conventional cell in Å and degrees and one atom of each site, it is:

```
P1; a 7.278, b 7.386, c 9.359, α 81.3, β 81.3, γ 60.9
Al 0.270 0.891 0.015
Al 0.917 0.508 0.511
Al 0.824 0.172 0.017
Al 0.705 0.613 0.012
Zn 0.654 0.255 0.505
Zn 0.184 0.994 0.539
W 0.076 0.291 0.234
W 0.488 0.502 0.771
W 0.580 0.944 0.265
W 0.385 0.470 0.255
W 0.161 0.329 0.782
W 0.972 0.823 0.771
O 0.229 0.699 0.146
O 0.311 0.090 0.881
O 0.767 0.799 0.888
O 0.476 0.676 0.906
O 0.058 0.112 0.122
O 0.766 0.984 0.134
O 0.413 0.339 0.668
O 0.288 0.021 0.348
O 0.551 0.166 0.364
O 0.987 0.616 0.650
O 0.263 0.760 0.676
O 0.137 0.457 0.363
O 0.639 0.399 0.125
O 0.915 0.526 0.133
O 0.505 0.830 0.122
O 0.034 0.954 0.906
O 0.632 0.269 0.884
O 0.909 0.388 0.900
O 0.450 0.552 0.396
O 0.731 0.742 0.395
O 0.865 0.028 0.628
O 0.104 0.251 0.623
O 0.892 0.314 0.402
O 0.687 0.506 0.635
O 0.189 0.537 0.871
O 0.342 0.259 0.151
Al has 6 O at 1.82–2.09 Å; Zn has 3 or 5 O at 1.86–2.16 Å; W has 5 or 6 O at 1.75–2.17 Å, not counting any longer bonds.
```

Tensors and directions refer to the frame that has x along a and y in the plane of a and b. In it the conventional cell's vectors, in Å, are:

```
a = 7.2782 0.0008 0.0021
b = 3.5870 6.4562 -0.0006
c = 1.4208 0.8237 9.2141
```

### The strained cells

Hooke's law in Voigt's notation is σ = C ε, where the indices 1 to 6 stand for xx, yy, zz, yz, xz and xy, and a shear is the engineering strain, twice the tensor's entry. The symmetry of this cell leaves 21 independent constants. Each strain gives six stresses, and 6 strains fix them all. Each is taken with both signs, and half the difference of the two stresses is used, which cancels the stress at rest and the term of second order. In each run the first point has the atoms carried along by the strain, and the later ones relax them at a fixed cell. The last geometry is calculated again, from its own orbitals, since the stress settles later than the energy. The forces' change between such repeats is their noise, and can take them a little over the limit.

Strain 1 is ε₁ = 1%.

```
point 1
DAV:  12    -0.607669473577E+03    0.58584E-06   -0.99607E-07  2456   0.239E-02
   1 F= -.60766947E+03 E0= -.60766947E+03  d E =-.259736E-52
  in kB     -43.70287   -15.94012   -20.82660    -0.66964    -0.85008     3.91900
  largest force 433.8 meV/Å
point 2
DAV:  10    -0.607690002841E+03    0.18750E-05   -0.14218E-05  3952   0.155E-02
   1 F= -.60769000E+03 E0= -.60769000E+03  d E =-.767103E-46
  in kB     -27.87128   -10.31899   -14.75046     1.21334     1.17974     0.67505
  largest force 51.9 meV/Å
point 3
DAV:   9    -0.607690624231E+03   -0.83174E-06   -0.52489E-06  2896   0.127E-02
   1 F= -.60769062E+03 E0= -.60769062E+03  d E =-.150543E-43
  in kB     -28.14424   -10.67501   -14.24066     0.88086     1.27317     0.09539
  largest force 22.1 meV/Å
point 4
DAV:   9    -0.607690759760E+03   -0.51681E-06   -0.69201E-07  2152   0.152E-02
   1 F= -.60769076E+03 E0= -.60769076E+03  d E =-.256613E-42
  in kB     -28.26540   -10.77190   -14.38106     0.96423     1.27327     0.29422
  largest force 11.5 meV/Å
point 5
DAV:  14    -0.607690785379E+03   -0.77162E-08   -0.99240E-08  2000   0.335E-03
   1 F= -.60769079E+03 E0= -.60769079E+03  d E =-.602759E-42
  in kB     -28.11143   -10.67737   -14.39955     0.94187     1.28985     0.20279
  largest force 3.2 meV/Å
point 6
DAV:  14    -0.607690792331E+03   -0.20555E-07   -0.83981E-08  1976   0.301E-03
   1 F= -.60769079E+03 E0= -.60769079E+03  d E =-.897244E-42
  in kB     -28.14317   -10.75911   -14.45040     0.94609     1.26550     0.21488
  largest force 1.7 meV/Å
point 7
DAV:  14    -0.607690792654E+03   -0.22483E-08   -0.51694E-09  1952   0.534E-04
   1 F= -.60769079E+03 E0= -.60769079E+03  d E =-.100575E-41
  in kB     -28.14192   -10.75783   -14.45003     0.94622     1.26545     0.21411
  largest force 1.6 meV/Å
```

The last point's cell, positions and forces are:

```
  volume of cell :      437.26
      direct lattice vectors                 reciprocal lattice vectors
     7.350992100  0.000808500  0.002092100     0.136048544 -0.076343684 -0.014363728
     3.622827600  6.456186900 -0.000603600    -0.000013096  0.154896242 -0.013845786
     1.435044100  0.823742300  9.214052300    -0.000030891  0.000027481  0.108532235

 POSITION                                       TOTAL-FORCE (eV/Angst)
 -----------------------------------------------------------------------------------
      4.44327      4.63117      1.34906        -0.000010      0.000935      0.001016
      3.85707      1.30844      8.11647         0.000162      0.000100     -0.000035
      9.82283      5.89106      8.17707        -0.000171     -0.000225      0.000032
      7.24617      5.11402      8.33853        -0.000118      0.000566      0.000845
      1.00651      0.82478      1.12515        -0.000192      0.000162     -0.000371
      9.37450      6.46509      1.24161         0.000074      0.000154     -0.000080
      5.23091      2.73647      6.16480         0.000746      0.000347     -0.000275
      2.69886      0.42071      3.20817        -0.000043     -0.000404     -0.000426
      5.16684      1.37293      3.35523         0.000192      0.000367     -0.000165
     10.42587      4.51599      5.99411         0.000429     -0.000241     -0.000136
      5.64936      5.46249      6.23027         0.000093      0.000037      0.000066
      3.18125      3.25717      3.33723         0.000222     -0.000509     -0.000079
      6.31736      2.67885      1.15767         0.000136     -0.000095     -0.000105
      8.80163      3.49895      1.23031        -0.000116      0.000219      0.000558
      6.90065      5.46347      1.11801        -0.000162      0.000173      0.000015
      5.00156      6.90760      8.35795         0.000057     -0.000096     -0.000077
      6.90637      2.47620      8.14896         0.000062     -0.000268     -0.000313
      9.38390      3.25107      8.28867         0.000290      0.000009     -0.000352
      5.86573      3.87030      3.65177        -0.000522     -0.000618      0.000452
      8.61407      5.11283      3.63316        -0.000057     -0.000319     -0.000228
      7.37220      0.69979      5.79762        -0.000303      0.000096      0.000289
      2.57618      2.14108      5.73985        -0.000169      0.000085      0.000054
      8.28784      2.35585      3.70553        -0.000226     -0.000431      0.000236
      7.79370      3.79385      5.85265         0.000539      0.000405     -0.000041
      4.58016      4.18670      8.02323        -0.000087      0.000100      0.000094
      3.66531      1.80415      1.39571        -0.000525     -0.000098     -0.000085
      5.23178      5.76352      0.13114         0.000015     -0.000021      0.000014
      9.31850      3.69873      4.71210         0.000006     -0.000185     -0.000052
      6.70692      1.12373      0.16843        -0.000075      0.000089      0.000120
      7.41670      3.96950      0.10671        -0.000009     -0.000052      0.000053
      6.46544      2.05352      4.64667         0.000168     -0.000078     -0.000171
      5.73398      6.86327      4.97244        -0.000034      0.000103     -0.000017
      1.95273      2.07032      2.15897         0.000012     -0.000417     -0.000285
      6.51383      3.87269      7.09161         0.000051     -0.000277     -0.001145
      8.05828      6.31037      2.43904         0.000205     -0.000801     -0.000134
      4.89206      3.23339      2.34708        -0.000032      0.000273     -0.000125
      3.49635      2.77765      7.20522        -0.001305      0.000312      0.000904
     11.23883      5.94798      7.11296         0.000698      0.000602     -0.000053
 -----------------------------------------------------------------------------------
    total drift:                                0.001588      0.000046     -0.010105
```

Strain 1 reversed is ε₁ = −1%.

```
point 1
DAV:  11    -0.607665565402E+03    0.94769E-06   -0.14109E-06  2480   0.248E-02
   1 F= -.60766557E+03 E0= -.60766557E+03  d E =-.832856E-20
  in kB      39.30740    10.52337    15.79796     0.71175     1.41170    -4.76023
  largest force 459.6 meV/Å
point 2
DAV:  10    -0.607687372798E+03    0.56068E-06   -0.42329E-06  2744   0.156E-02
   1 F= -.60768737E+03 E0= -.60768737E+03  d E =-.259186E-17
  in kB      22.02031     4.27804     8.91851    -1.12715    -0.54561    -1.24974
  largest force 54.0 meV/Å
point 3
DAV:   9    -0.607688218032E+03   -0.70914E-06   -0.32781E-06  2680   0.163E-02
   1 F= -.60768822E+03 E0= -.60768822E+03  d E =-.211228E-14
  in kB      22.39261     4.98219     8.78918    -1.03025    -1.10185    -0.70767
  largest force 16.4 meV/Å
point 4
DAV:   6    -0.607688291841E+03   -0.15644E-05   -0.14590E-05  4392   0.314E-02
   1 F= -.60768829E+03 E0= -.60768829E+03  d E =-.524213E-15
  in kB      22.49978     5.17529     8.92018    -0.96182    -1.04397    -0.77650
  largest force 8.1 meV/Å
point 5
DAV:  14    -0.607688294594E+03   -0.14727E-07   -0.10736E-07  2000   0.208E-03
   1 F= -.60768829E+03 E0= -.60768829E+03  d E =-.624797E-15
  in kB      22.54126     5.19243     9.04301    -0.97460    -1.00456    -0.81334
  largest force 4.3 meV/Å
point 6
DAV:  14    -0.607688292640E+03   -0.60536E-08   -0.12041E-07  1952   0.383E-03
   1 F= -.60768829E+03 E0= -.60768829E+03  d E =-.104286E-14
  in kB      22.46972     5.08787     9.04637    -0.98928    -0.97429    -0.79869
  largest force 5.5 meV/Å
point 7
DAV:  14    -0.607688304770E+03    0.17702E-07   -0.13583E-07  1928   0.243E-03
   1 F= -.60768830E+03 E0= -.60768830E+03  d E =-.896249E-15
  in kB      22.48803     5.13808     9.00892    -0.97652    -1.00505    -0.78699
  largest force 1.4 meV/Å
point 8
DAV:  14    -0.607688304243E+03    0.22956E-08   -0.28906E-09  1928   0.613E-04
   1 F= -.60768830E+03 E0= -.60768830E+03  d E =-.898696E-15
  in kB      22.49993     5.14881     9.01917    -0.97629    -1.00501    -0.78734
  largest force 0.9 meV/Å
```

The last point's cell, positions and forces are:

```
  volume of cell :      428.60
      direct lattice vectors                 reciprocal lattice vectors
     7.205427900  0.000808500  0.002092100     0.138797000 -0.076343683 -0.014363727
     3.551088400  6.456186900 -0.000603600    -0.000013360  0.154896242 -0.013845786
     1.406627300  0.823742300  9.214052300    -0.000031515  0.000027481  0.108532235

 POSITION                                       TOTAL-FORCE (eV/Angst)
 -----------------------------------------------------------------------------------
      4.32194      4.63215      1.34720         0.000425     -0.000132      0.000147
      3.80873      1.29917      8.11594        -0.000332      0.000147     -0.000311
      9.60470      5.89523      8.17874        -0.000579     -0.000065      0.000136
      7.10184      5.11122      8.35335        -0.000227     -0.000376     -0.000137
      0.98713      0.82234      1.11349         0.000265      0.000255      0.000061
      9.21265      6.45745      1.23563         0.000554      0.000202      0.000010
      5.11691      2.74374      6.14773         0.000616     -0.000037     -0.000019
      2.62416      0.41911      3.20449        -0.000600      0.000117      0.000214
      5.08723      1.37664      3.35235        -0.000398     -0.000229      0.000320
     10.21263      4.51318      5.99194         0.000084     -0.000153     -0.000419
      5.55589      5.46191      6.22677         0.000478     -0.000185     -0.000057
      3.12731      3.23890      3.35343        -0.000257      0.000318     -0.000165
      6.20946      2.67876      1.15779         0.000085      0.000130      0.000360
      8.66534      3.51606      1.22897        -0.000097      0.000016     -0.000312
      6.76039      5.45825      1.13133         0.000229     -0.000132     -0.000388
      4.90810      6.91004      8.34031        -0.000333     -0.000135      0.000210
      6.73182      2.45987      8.15369         0.000014     -0.000127      0.000254
      9.18311      3.24746      8.29511        -0.000438      0.000000     -0.000140
      5.76860      3.90839      3.64943         0.000079      0.000209      0.000467
      8.46535      5.12005      3.64306        -0.000263     -0.000107      0.000064
      7.20845      0.69407      5.78596         0.000371      0.000092     -0.000250
      2.50683      2.12624      5.74082        -0.000098     -0.000320     -0.000407
      8.09583      2.36803      3.69821         0.000023      0.000223     -0.000124
      7.64559      3.78820      5.85400         0.000233     -0.000175      0.000033
      4.49047      4.18534      8.02396        -0.000059      0.000029     -0.000084
      3.60820      1.79616      1.39704         0.000145      0.000053     -0.000100
      5.12736      5.76350      0.13665         0.000066     -0.000045     -0.000116
      9.12999      3.69866      4.70744        -0.000020      0.000100     -0.000016
      6.57164      1.12822      0.14955        -0.000103      0.000033     -0.000149
      7.28281      3.96746      0.12297        -0.000025     -0.000010     -0.000059
      6.32858      2.07141      4.66521        -0.000108      0.000330      0.000166
      5.60804      6.85203      4.96408        -0.000121     -0.000021      0.000228
      1.90224      2.06872      2.15838         0.000161      0.000248     -0.000120
      6.38793      3.87944      7.11081        -0.000290      0.000170      0.000792
      7.91426      6.31574      2.44665        -0.000248      0.000314      0.000524
      4.80763      3.25138      2.34856        -0.000238     -0.000073     -0.000265
      3.42553      2.75639      7.20066         0.000463     -0.000494     -0.000227
     11.00384      5.94480      7.09948         0.000541     -0.000170     -0.000123
 -----------------------------------------------------------------------------------
    total drift:                                0.004781     -0.002320      0.013092
```

Strain 2 is ε₂ = 1%.

```
point 1
DAV:  11    -0.607669570558E+03    0.12933E-05   -0.14360E-06  2480   0.188E-02
   1 F= -.60766957E+03 E0= -.60766957E+03  d E =-.230988E-15
  in kB     -16.38396   -44.04598   -21.36778     1.57952     4.03120    -3.85428
  largest force 448.1 meV/Å
point 2
DAV:  11    -0.607696566909E+03    0.10528E-05   -0.13516E-06  2384   0.335E-02
   1 F= -.60769657E+03 E0= -.60769657E+03  d E =-.870244E-42
  in kB     -10.65649   -23.83692   -13.31943     0.39245     2.29015    -0.37650
  largest force 41.1 meV/Å
point 3
DAV:   7    -0.607696994152E+03   -0.11923E-05   -0.17033E-06  2560   0.269E-02
   1 F= -.60769699E+03 E0= -.60769699E+03  d E =-.914737E-38
  in kB     -11.02284   -23.93662   -13.24263     0.41554     1.64689    -0.19103
  largest force 11.8 meV/Å
point 4
DAV:   5    -0.607697060205E+03   -0.75611E-06   -0.14400E-05  4504   0.771E-02
   1 F= -.60769706E+03 E0= -.60769706E+03  d E =-.177173E-36
  in kB     -10.84120   -23.84024   -13.01648     0.41066     1.69601    -0.29439
  largest force 5.8 meV/Å
point 5
DAV:  14    -0.607663032065E+03   -0.46142E-06   -0.11063E-06  2240   0.167E-02
   1 F= -.60766303E+03 E0= -.60766303E+03  d E =-.267283E-34
  in kB     -15.97584   -30.21459   -16.73154     0.38282     3.99341    -2.85137
  largest force 296.5 meV/Å
point 6
DAV:  14    -0.607697055689E+03    0.36863E-06   -0.65140E-07  2240   0.134E-02
   1 F= -.60769706E+03 E0= -.60769706E+03  d E =-.391330E-35
  in kB     -11.19485   -24.23995   -13.33844     0.41620     1.81231    -0.39029
  largest force 8.5 meV/Å
point 7
DAV:  14    -0.607697074345E+03   -0.20424E-07   -0.18964E-07  2000   0.554E-03
   1 F= -.60769707E+03 E0= -.60769707E+03  d E =-.528614E-35
  in kB     -11.03132   -24.06074   -13.21534     0.40191     1.75285    -0.34321
  largest force 3.1 meV/Å
point 8
DAV:  14    -0.607697078094E+03   -0.10928E-07   -0.10920E-07  1976   0.201E-03
   1 F= -.60769708E+03 E0= -.60769708E+03  d E =-.416235E-35
  in kB     -11.02596   -24.00831   -13.20083     0.41179     1.75854    -0.34797
  largest force 2.9 meV/Å
point 9
DAV:  14    -0.607697078283E+03   -0.93205E-08   -0.34434E-09  1904   0.475E-04
   1 F= -.60769708E+03 E0= -.60769708E+03  d E =-.421931E-35
  in kB     -11.00984   -23.99159   -13.18680     0.41149     1.75914    -0.34812
  largest force 1.9 meV/Å
```

The last point's cell, positions and forces are:

```
  volume of cell :      437.26
      direct lattice vectors                 reciprocal lattice vectors
     7.278210000  0.000816600  0.002092100     0.137409030 -0.075587805 -0.014363727
     3.586958000  6.520748800 -0.000603600    -0.000013227  0.153362615 -0.013845785
     1.420835700  0.831979700  9.214052300    -0.000031200  0.000027209  0.108532235

 POSITION                                       TOTAL-FORCE (eV/Angst)
 -----------------------------------------------------------------------------------
      4.39281      4.67005      1.35065         0.000409      0.000206      0.000602
      3.82725      1.32908      8.11295        -0.000200      0.000430     -0.000116
      9.72265      5.93182      8.18525         0.000438      0.000320     -0.000816
      7.17590      5.16992      8.34433        -0.000252     -0.000273     -0.000096
      0.99403      0.82758      1.12010         0.000487      0.000197     -0.000074
      9.28361      6.53924      1.23021        -0.000363     -0.000087      0.000524
      5.18043      2.78328      6.15549        -0.000049      0.000165      0.000159
      2.66036      0.42686      3.21321        -0.000349      0.000142     -0.000165
      5.12372      1.38029      3.35190        -0.000318     -0.000297      0.000000
     10.32307      4.55895      5.99116         0.000097      0.000211      0.000196
      5.60494      5.52300      6.22337         0.000186      0.000113     -0.000005
      3.14869      3.26942      3.34196         0.000035     -0.000047     -0.000149
      6.25601      2.69965      1.14958        -0.000155      0.000254     -0.000012
      8.71982      3.51914      1.23903         0.000134     -0.000492      0.000074
      6.83183      5.51522      1.12585         0.000374      0.000293      0.000189
      4.95120      6.97598      8.34849        -0.000446     -0.000212     -0.000133
      6.83615      2.51718      8.13953        -0.000078      0.000177     -0.000092
      9.29256      3.28675      8.29475        -0.000166     -0.000077     -0.000020
      5.81524      3.89535      3.64404         0.000283     -0.000442     -0.000671
      8.54417      5.16820      3.62273         0.000041      0.000570     -0.000246
      7.28030      0.69602      5.80390         0.000229     -0.000235      0.000820
      2.54318      2.17146      5.74551        -0.000023      0.000020     -0.000137
      8.18997      2.38084      3.71208         0.000412     -0.000220      0.000096
      7.72276      3.84670      5.84785         0.000034      0.000006      0.000212
      4.54388      4.22960      8.01956        -0.000268     -0.000725     -0.000346
      3.62764      1.81906      1.39773        -0.000154      0.000166      0.000421
      5.17897      5.82140      0.13306         0.000036     -0.000036     -0.000059
      9.22475      3.73893      4.70594        -0.000023      0.000191     -0.000063
      6.63966      1.13737      0.15405        -0.000172      0.000023     -0.000018
      7.34541      4.00515      0.12101         0.000033     -0.000030      0.000023
      6.38844      2.06970      4.66171         0.000446     -0.000258     -0.000067
      5.68628      6.95058      4.98836        -0.000140     -0.000824      0.000118
      1.91947      2.08011      2.16433        -0.000213      0.001212     -0.001420
      6.45438      3.92711      7.09682        -0.000431     -0.000948      0.001387
      7.98495      6.38059      2.44473         0.000117      0.001626     -0.000756
      4.84275      3.26479      2.33830         0.000764     -0.000114      0.001309
      3.46639      2.80328      7.20890        -0.000586     -0.000207     -0.001056
     11.12338      5.99531      7.10272        -0.000168     -0.000800      0.000386
 -----------------------------------------------------------------------------------
    total drift:                                0.000411     -0.004156      0.006079
```

Strain 2 reversed is ε₂ = −1%.

```
point 1
DAV:  11    -0.607663803292E+03    0.12339E-06   -0.17273E-06  2480   0.190E-02
   1 F= -.60766380E+03 E0= -.60766380E+03  d E =-.302784E-34
  in kB      10.20106    40.39159    16.28423    -1.68836    -4.09283     4.03312
  largest force 483.9 meV/Å
point 2
DAV:  10    -0.607690969101E+03   -0.82151E-06   -0.51963E-06  2800   0.155E-02
   1 F= -.60769097E+03 E0= -.60769097E+03  d E =-.513041E-18
  in kB       4.02839    18.33607     7.21559    -0.37230    -2.30453     0.36615
  largest force 56.6 meV/Å
point 3
DAV:  12    -0.607691811566E+03   -0.15123E-05   -0.30177E-06  2648   0.225E-02
   1 F= -.60769181E+03 E0= -.60769181E+03  d E =-.146397E-83
  in kB       4.55697    18.44628     7.39486    -0.47712    -1.45180    -0.09407
  largest force 27.5 meV/Å
point 4
DAV:   9    -0.607692404301E+03   -0.77410E-06   -0.33412E-06  2624   0.163E-02
   1 F= -.60769240E+03 E0= -.60769240E+03  d E =-.352198E-22
  in kB       4.99794    19.19044     7.64596    -0.33383    -1.52422     0.21951
  largest force 11.1 meV/Å
point 5
DAV:  14    -0.607692412328E+03   -0.28789E-06   -0.36072E-07  2000   0.762E-03
   1 F= -.60769241E+03 E0= -.60769241E+03  d E =-.226248E-22
  in kB       4.95835    19.17270     7.73045    -0.38435    -1.61220     0.19881
  largest force 8.2 meV/Å
point 6
DAV:  14    -0.607692433600E+03    0.78944E-09   -0.12489E-07  1976   0.288E-03
   1 F= -.60769243E+03 E0= -.60769243E+03  d E =-.283420E-22
  in kB       4.83347    18.98292     7.57164    -0.37071    -1.61073     0.25497
  largest force 1.5 meV/Å
point 7
DAV:  14    -0.607692433347E+03   -0.92041E-09   -0.76649E-09  1952   0.609E-04
   1 F= -.60769243E+03 E0= -.60769243E+03  d E =-.287655E-22
  in kB       4.84179    18.99113     7.58029    -0.37006    -1.61057     0.25367
  largest force 1.5 meV/Å
```

The last point's cell, positions and forces are:

```
  volume of cell :      428.60
      direct lattice vectors                 reciprocal lattice vectors
     7.278210000  0.000800400  0.002092100     0.137409030 -0.077114832 -0.014363727
     3.586958000  6.391625000 -0.000603600    -0.000013226  0.156460851 -0.013845786
     1.420835700  0.815504900  9.214052300    -0.000031200  0.000027759  0.108532235

 POSITION                                       TOTAL-FORCE (eV/Angst)
 -----------------------------------------------------------------------------------
      4.37101      4.59390      1.34675        -0.000201     -0.000573     -0.001417
      3.84021      1.27879      8.11977        -0.000078      0.000054      0.000371
      9.70530      5.85297      8.17051         0.000507     -0.000160      0.000267
      7.17211      5.05480      8.34749         0.000290      0.000311     -0.000659
      0.99849      0.82062      1.11892         0.000064     -0.000379      0.000103
      9.30316      6.38484      1.24640        -0.000050     -0.000288      0.000211
      5.16849      2.69564      6.15633        -0.000799     -0.000060      0.000221
      2.66230      0.41267      3.19861         0.000488      0.000338      0.000316
      5.12797      1.36799      3.35593         0.000793      0.000991      0.000058
     10.31722      4.47055      5.99490        -0.000600     -0.000729     -0.000014
      5.60087      5.40259      6.23293        -0.000266     -0.000800     -0.000389
      3.15847      3.22759      3.34909         0.000050      0.000225     -0.000042
      6.26866      2.65843      1.16477         0.000380      0.000101     -0.000126
      8.74336      3.49584      1.22209         0.000028     -0.000030     -0.000425
      6.82772      5.40729      1.12234         0.000116      0.000055      0.000540
      4.96005      6.84078      8.35033        -0.000223     -0.000074     -0.000869
      6.80558      2.41947      8.16077        -0.000550      0.000225      0.000974
      9.27650      3.21143      8.28961        -0.000667      0.000069      0.000117
      5.81845      3.88048      3.65763         0.000026      0.000387     -0.000087
      8.53434      5.06481      3.65287        -0.000152      0.000241      0.000094
      7.30094      0.69768      5.78051         0.000045     -0.000474      0.000172
      2.54098      2.09636      5.73563         0.000467      0.000192      0.000128
      8.19214      2.34112      3.69348         0.000444      0.000275      0.000022
      7.71901      3.73932      5.85902        -0.000594     -0.001284      0.000250
      4.52968      4.14220      8.02721        -0.000074      0.000801     -0.000193
      3.64452      1.78258      1.39493        -0.000143     -0.000031     -0.000277
      5.17977      5.70557      0.13526         0.000001     -0.000033      0.000029
      9.22385      3.65858      4.71474        -0.000008      0.000126     -0.000096
      6.63992      1.11505      0.16334         0.000002      0.000087     -0.000055
      7.35323      3.93171      0.10806        -0.000015     -0.000040      0.000039
      6.40203      2.05158      4.65066        -0.000158     -0.000170      0.000006
      5.65805      6.76560      4.94780         0.000018     -0.000299      0.000007
      1.93456      2.05901      2.15488         0.000832      0.000087      0.000250
      6.44781      3.82591      7.10394        -0.000383      0.000642      0.000430
      7.98704      6.24452      2.43974        -0.000287      0.000155     -0.000018
      4.85587      3.21967      2.35667         0.000567      0.000247      0.000652
      3.45744      2.73083      7.19734        -0.000037     -0.000204     -0.000820
     11.11993      5.89765      7.10990         0.000167      0.000020      0.000227
 -----------------------------------------------------------------------------------
    total drift:                               -0.001182     -0.000693     -0.001512
```

Strain 3 is ε₃ = 1%.

```
point 1
DAV:  11    -0.607668722658E+03   -0.31556E-07   -0.15489E-06  2448   0.207E-02
   1 F= -.60766872E+03 E0= -.60766872E+03  d E =-.369620E-14
  in kB     -21.04933   -21.22484   -44.35470    -0.00340     0.87278     0.08538
  largest force 437.5 meV/Å
point 2
DAV:  12    -0.607689866056E+03   -0.34592E-06   -0.12858E-06  2248   0.193E-02
   1 F= -.60768987E+03 E0= -.60768987E+03  d E =-.354075E-48
  in kB     -14.85508   -13.16905   -28.62854    -0.19945     1.19999    -0.16014
  largest force 38.4 meV/Å
point 3
DAV:   7    -0.607690288233E+03   -0.17334E-05   -0.14556E-06  2552   0.287E-02
   1 F= -.60769029E+03 E0= -.60769029E+03  d E =-.143100E-46
  in kB     -14.52305   -13.02993   -28.38783    -0.11479     1.00999    -0.40182
  largest force 14.9 meV/Å
point 4
DAV:   6    -0.607690371642E+03   -0.14419E-05   -0.28272E-06  2776   0.204E-02
   1 F= -.60769037E+03 E0= -.60769037E+03  d E =-.597545E-46
  in kB     -14.58193   -13.04116   -28.49675    -0.13351     0.94417    -0.43710
  largest force 4.9 meV/Å
point 5
DAV:  14    -0.607690381253E+03    0.32232E-08   -0.10786E-07  2000   0.339E-03
   1 F= -.60769038E+03 E0= -.60769038E+03  d E =-.710596E-46
  in kB     -14.59212   -13.04132   -28.47810    -0.14819     0.99429    -0.45749
  largest force 3.6 meV/Å
point 6
DAV:  14    -0.607690386132E+03   -0.61453E-07   -0.40114E-08  1952   0.401E-03
   1 F= -.60769039E+03 E0= -.60769039E+03  d E =-.986706E-46
  in kB     -14.65243   -13.11434   -28.53024    -0.14727     0.98729    -0.46949
  largest force 1.7 meV/Å
point 7
DAV:  14    -0.607690385962E+03   -0.38162E-08   -0.58933E-09  1928   0.467E-04
   1 F= -.60769039E+03 E0= -.60769039E+03  d E =-.102964E-45
  in kB     -14.62769   -13.09015   -28.50590    -0.14707     0.98761    -0.46955
  largest force 1.4 meV/Å
```

The last point's cell, positions and forces are:

```
  volume of cell :      437.26
      direct lattice vectors                 reciprocal lattice vectors
     7.278210000  0.000808500  0.002113000     0.137409030 -0.076343683 -0.014221512
     3.586958000  6.456186900 -0.000609600    -0.000013227  0.154896242 -0.013708699
     1.420835700  0.823742300  9.306192800    -0.000031200  0.000027481  0.107457659

 POSITION                                       TOTAL-FORCE (eV/Angst)
 -----------------------------------------------------------------------------------
      4.38778      4.62768      1.35910         0.000158     -0.000258      0.000514
      3.82873      1.31022      8.19383        -0.000299      0.000055     -0.001280
      9.72396      5.88891      8.26147         0.000080      0.000364     -0.000859
      7.17588      5.11406      8.42988        -0.000249     -0.000585     -0.000058
      0.99716      0.82404      1.12796        -0.000075      0.000613      0.000523
      9.28620      6.46014      1.25185        -0.000261      0.000059      0.000162
      5.18060      2.74619      6.22478        -0.000137      0.000284     -0.000143
      2.65670      0.41087      3.23949         0.000053     -0.000180      0.000171
      5.13173      1.36653      3.37686        -0.000599      0.000360      0.000388
     10.31954      4.52103      6.05743        -0.000070     -0.000051      0.000283
      5.60874      5.47843      6.30122        -0.000298     -0.000198     -0.000317
      3.14994      3.24507      3.37310         0.000128     -0.000158     -0.000239
      6.25475      2.67469      1.16032         0.000298     -0.000234      0.000104
      8.72043      3.49677      1.25223        -0.000410     -0.000555      0.000966
      6.83055      5.46248      1.12978         0.000176      0.000143      0.000359
      4.95252      6.90957      8.43964         0.000028     -0.000064     -0.000003
      6.83209      2.47686      8.22769        -0.000020      0.000731     -0.000612
      9.29247      3.25579      8.37490        -0.000049      0.000187     -0.000414
      5.81179      3.87328      3.67192         0.000187     -0.000549     -0.000984
      8.53600      5.11233      3.66305        -0.000604      0.000516     -0.000372
      7.28421      0.70804      5.86889         0.000566     -0.000839      0.000195
      2.54818      2.13842      5.80001        -0.000272      0.000758      0.000402
      8.19073      2.35558      3.74398         0.000050      0.000190     -0.000577
      7.71990      3.79779      5.91193         0.000081      0.000301      0.000502
      4.54242      4.18656      8.08900        -0.000043     -0.000334     -0.000364
      3.62876      1.79560      1.42755        -0.000393      0.000174      0.000485
      5.17929      5.76398      0.13290        -0.000080     -0.000114     -0.000061
      9.22875      3.69868      4.75778        -0.000113     -0.000124      0.000029
      6.63248      1.11980      0.16409        -0.000117      0.000095     -0.000170
      7.35327      3.97149      0.11376        -0.000000     -0.000088     -0.000136
      6.38273      2.06300      4.70545         0.000214     -0.000236     -0.000117
      5.69302      6.85756      5.01748         0.000113     -0.000194     -0.000201
      1.91565      2.06478      2.19195         0.000419      0.000423      0.000131
      6.45794      3.87943      7.17163         0.000497     -0.000274      0.000770
      7.98326      6.30895      2.46405         0.000795     -0.001015      0.000456
      4.84643      3.23605      2.36049        -0.000034      0.000433     -0.000131
      3.45803      2.77159      7.27565         0.000687     -0.000370      0.000919
     11.12439      5.95344      7.17638        -0.000405      0.000736     -0.000323
 -----------------------------------------------------------------------------------
    total drift:                                0.009012     -0.004669      0.004570
```

Strain 3 reversed is ε₃ = −1%.

```
point 1
DAV:  11    -0.607664865939E+03    0.94197E-06   -0.18356E-06  2480   0.225E-02
   1 F= -.60766487E+03 E0= -.60766487E+03  d E =-.172322E-19
  in kB      15.57639    16.30167    39.63339    -0.00481    -0.45730    -0.38939
  largest force 465.1 meV/Å
point 2
DAV:  10    -0.607686758428E+03    0.98795E-06   -0.16265E-05  4424   0.245E-02
   1 F= -.60768676E+03 E0= -.60768676E+03  d E =-.538796E-22
  in kB       8.46649     6.88513    22.52719     0.29918    -1.05898    -0.17087
  largest force 52.0 meV/Å
point 3
DAV:   9    -0.607687259679E+03   -0.11355E-05   -0.13221E-06  2344   0.211E-02
   1 F= -.60768726E+03 E0= -.60768726E+03  d E =-.104227E-18
  in kB       8.73468     7.86509    22.94881     0.05948    -0.74321    -0.02285
  largest force 16.2 meV/Å
point 4
DAV:   9    -0.607687403066E+03   -0.25756E-06   -0.70878E-07  2208   0.130E-02
   1 F= -.60768740E+03 E0= -.60768740E+03  d E =-.416188E-17
  in kB       8.87698     7.79616    23.16510     0.16600    -0.76879     0.03342
  largest force 9.2 meV/Å
point 5
DAV:  14    -0.607687395317E+03   -0.27561E-07   -0.91307E-08  2000   0.291E-03
   1 F= -.60768740E+03 E0= -.60768740E+03  d E =-.192050E-15
  in kB       8.91056     7.82386    23.14899     0.16810    -0.74751    -0.00989
  largest force 3.8 meV/Å
point 6
DAV:  14    -0.607687406856E+03   -0.10010E-06   -0.63571E-08  1952   0.428E-03
   1 F= -.60768741E+03 E0= -.60768741E+03  d E =-.131702E-14
  in kB       8.78463     7.67190    22.99226     0.16850    -0.77776     0.03570
  largest force 1.9 meV/Å
point 7
DAV:  14    -0.607687407411E+03    0.53915E-08   -0.48725E-09  1928   0.880E-04
   1 F= -.60768741E+03 E0= -.60768741E+03  d E =-.137019E-14
  in kB       8.88329     7.77076    23.09080     0.16841    -0.77768     0.03432
  largest force 2.2 meV/Å
```

The last point's cell, positions and forces are:

```
  volume of cell :      428.60
      direct lattice vectors                 reciprocal lattice vectors
     7.278210000  0.000808500  0.002071200     0.137409030 -0.076343683 -0.014508815
     3.586958000  6.456186900 -0.000597600    -0.000013227  0.154896242 -0.013985642
     1.420835700  0.823742300  9.121911800    -0.000031201  0.000027482  0.109628520

 POSITION                                       TOTAL-FORCE (eV/Angst)
 -----------------------------------------------------------------------------------
      4.37644      4.63605      1.33798        -0.000281     -0.000783     -0.001098
      3.83795      1.29730      8.03822        -0.000172     -0.000087      0.000342
      9.70333      5.89708      8.09411        -0.000066     -0.000001     -0.000181
      7.17203      5.11149      8.26145         0.000037     -0.000145     -0.000353
      0.99542      0.82321      1.11163         0.000360     -0.000132      0.000121
      9.30117      6.46250      1.22562         0.000065     -0.000246     -0.000108
      5.16766      2.73323      6.08661        -0.000394     -0.000464      0.000252
      2.66630      0.42864      3.17303        -0.000031      0.000222      0.000071
      5.12071      1.38254      3.33095         0.000828      0.000266     -0.000058
     10.32010      4.50820      5.92903        -0.000050     -0.000289     -0.000171
      5.59620      5.44668      6.15416         0.000592     -0.000249      0.000586
      3.15765      3.25099      3.31756         0.000435      0.000361     -0.000338
      6.27033      2.68272      1.15389         0.000731      0.000040      0.000066
      8.74392      3.51840      1.20849         0.000522     -0.000013     -0.000865
      6.82953      5.45937      1.11897         0.000170      0.000034      0.000372
      4.95812      6.90788      8.25882        -0.000062     -0.000099     -0.000102
      6.80794      2.45982      8.07370         0.000137     -0.000069      0.000513
      9.27633      3.24300      8.20898        -0.000507     -0.000008      0.000527
      5.82357      3.90345      3.62807        -0.001634      0.001244      0.000780
      8.54278      5.12044      3.61316        -0.000336     -0.000325     -0.000312
      7.29487      0.68610      5.71650         0.000253     -0.000019      0.000022
      2.53515      2.12982      5.68117         0.000234      0.000024     -0.000148
      8.19204      2.36709      3.66074        -0.000345      0.000476      0.000136
      7.72093      3.78621      5.79569        -0.000313     -0.000243      0.000005
      4.53089      4.18545      7.95783        -0.000073      0.000352     -0.000094
      3.64382      1.80468      1.36489        -0.000453     -0.000054      0.000124
      5.17963      5.76318      0.13536        -0.000058      0.000078      0.000032
      9.21925      3.69860      4.66258         0.000040      0.000078     -0.000110
      6.64647      1.13192      0.15360         0.000061      0.000181      0.000002
      7.34550      3.96529      0.11540         0.000025     -0.000132      0.000073
      6.41051      2.06024      4.60651         0.000069     -0.000117     -0.000183
      5.65256      6.85965      4.91950         0.000073     -0.000153     -0.000007
      1.93889      2.07413      2.12621         0.000493     -0.000419     -0.000530
      6.44343      3.87353      7.02997         0.000351      0.001231      0.000261
      7.98887      6.31656      2.42121        -0.000722      0.000430      0.000638
      4.85269      3.24800      2.33465         0.000142     -0.000154      0.000979
      3.46561      2.76287      7.13028         0.000121     -0.000643     -0.001111
     11.11842      5.93940      7.03629        -0.000240     -0.000173     -0.000133
 -----------------------------------------------------------------------------------
    total drift:                                0.002942      0.004879      0.004527
```

Strain 4 is ε₄ = 1.5%.

```
point 1
DAV:  10    -0.607664875990E+03    0.13304E-05   -0.55568E-06  2904   0.176E-02
   1 F= -.60766488E+03 E0= -.60766488E+03  d E =-.403889E-39
  in kB      -4.59640     3.95520    -1.26421    -5.87836   -29.46307    -0.43076
  largest force 632.6 meV/Å
point 2
DAV:  10    -0.607701806858E+03    0.69166E-06   -0.15378E-06  2480   0.955E-03
   1 F= -.60770181E+03 E0= -.60770181E+03  d E =-.488212E-13
  in kB      -1.78514     0.96507    -1.10508    -1.30839   -10.92090    -0.29809
  largest force 51.4 meV/Å
point 3
DAV:   8    -0.607702416193E+03   -0.31770E-06   -0.10827E-06  2480   0.194E-02
   1 F= -.60770242E+03 E0= -.60770242E+03  d E =-.517587E-21
  in kB      -2.03330    -1.34462    -2.26289    -0.57859   -10.73995    -0.23098
  largest force 16.7 meV/Å
point 4
DAV:   8    -0.607701741370E+03   -0.28279E-06   -0.47547E-07  2440   0.159E-02
   1 F= -.60770174E+03 E0= -.60770174E+03  d E =-.133734E-15
  in kB      -1.82380    -1.63539    -2.39953    -0.57199   -11.23981    -0.10869
  largest force 13.6 meV/Å
point 5
DAV:  14    -0.607702368950E+03    0.14406E-07   -0.83864E-08  1984   0.381E-03
   1 F= -.60770237E+03 E0= -.60770237E+03  d E =-.788549E-12
  in kB      -1.51259    -0.85354    -1.84777    -0.70964   -11.15556    -0.19646
  largest force 11.4 meV/Å
point 6
DAV:  14    -0.607702481095E+03   -0.54926E-07   -0.16643E-07  1976   0.220E-03
   1 F= -.60770248E+03 E0= -.60770248E+03  d E =-.101949E-10
  in kB      -1.39685    -0.61268    -1.67545    -0.77120   -11.16614    -0.25801
  largest force 11.2 meV/Å
point 7
DAV:  14    -0.607702629748E+03    0.28866E-06   -0.40167E-07  2000   0.160E-02
   1 F= -.60770263E+03 E0= -.60770263E+03  d E =-.255202E-68
  in kB      -1.38678    -0.35813    -1.45925    -0.75167   -10.81089    -0.31929
  largest force 6.3 meV/Å
point 8
DAV:  14    -0.607702639645E+03   -0.94071E-07   -0.63575E-08  1952   0.397E-03
   1 F= -.60770264E+03 E0= -.60770264E+03  d E =-.658495E-68
  in kB      -1.55321    -0.54608    -1.64680    -0.73652   -10.78222    -0.32908
  largest force 2.4 meV/Å
point 9
DAV:  14    -0.607702639582E+03    0.10361E-07   -0.21660E-09  1880   0.765E-04
   1 F= -.60770264E+03 E0= -.60770264E+03  d E =-.859451E-68
  in kB      -1.48785    -0.48079    -1.58087    -0.73680   -10.78218    -0.32883
  largest force 2.4 meV/Å
```

The last point's cell, positions and forces are:

```
  volume of cell :      432.90
      direct lattice vectors                 reciprocal lattice vectors
     7.278210000  0.000824200  0.002098200     0.137409030 -0.076240244 -0.013791925
     3.586958000  6.456182400  0.047817800    -0.000013227  0.155008804 -0.015008352
     1.420835700  0.892847700  9.220230400    -0.000031201 -0.000786554  0.108538134

 POSITION                                       TOTAL-FORCE (eV/Angst)
 -----------------------------------------------------------------------------------
      4.37525      4.62951      1.37050        -0.000155     -0.000199     -0.000487
      3.83997      1.37360      8.13671        -0.000155     -0.001146     -0.001007
      9.71249      5.95736      8.22184         0.000609     -0.000120      0.000561
      7.17598      5.18322      8.37511         0.000087     -0.000220      0.000357
      0.99813      0.82356      1.13075         0.000082      0.000062     -0.000090
      9.29087      6.47023      1.28261        -0.000834     -0.000030     -0.000512
      5.17676      2.81074      6.18325        -0.000230      0.000213     -0.000319
      2.65877      0.41877      3.21334        -0.000317      0.000467     -0.000228
      5.12677      1.37440      3.36498        -0.000072      0.000861     -0.000223
     10.32103      4.57604      6.02708         0.000191     -0.000448      0.000346
      5.60278      5.52718      6.26553         0.000681     -0.000598      0.000643
      3.15511      3.25162      3.36574        -0.000181     -0.000058      0.000443
      6.26266      2.67994      1.17527        -0.000220     -0.000047      0.000073
      8.73028      3.50928      1.25311        -0.000601      0.000530      0.000525
      6.82759      5.46091      1.16552         0.000008      0.000506      0.000182
      4.95586      6.97769      8.39839        -0.000087     -0.000101      0.000198
      6.81834      2.53772      8.17420         0.000437     -0.000375     -0.000529
      9.28336      3.31443      8.32029        -0.000152     -0.000103      0.000260
      5.81857      3.88943      3.66761         0.000168      0.000015      0.000381
      8.54377      5.12084      3.66331         0.000869     -0.001306     -0.000572
      7.28801      0.76005      5.80472        -0.000823      0.000161      0.000900
      2.54899      2.19349      5.76837        -0.000597      0.000502     -0.000362
      8.19697      2.36658      3.72885         0.000655     -0.000040     -0.000704
      7.72726      3.84567      5.87647        -0.000154      0.000725      0.000092
      4.53788      4.24976      8.06109        -0.000452      0.000025      0.000036
      3.63347      1.80430      1.41166         0.000769     -0.000278      0.000026
      5.18136      5.76343      0.17495        -0.000024      0.000036      0.000253
      9.23582      3.73215      4.73650        -0.000168      0.000189     -0.000105
      6.64769      1.13130      0.16361        -0.000427      0.000085     -0.000085
      7.34248      3.96764      0.14551         0.000519     -0.000203      0.000099
      6.37609      2.10071      4.67698         0.000060     -0.000093      0.000167
      2.06769      0.48597      4.97306         0.000031      0.000400     -0.000454
      1.92180      2.06977      2.17954        -0.001155     -0.000978      0.001148
      6.46022      3.94633      7.12180         0.000512      0.000781     -0.000997
      7.98001      6.32283      2.48161        -0.000079     -0.000729      0.000377
      4.84787      3.23977      2.36643        -0.000363     -0.000458     -0.000800
      3.46561      2.84032      7.23013         0.001474      0.001336      0.001320
     11.12650      6.00668      7.16133         0.000094      0.000637     -0.000911
 -----------------------------------------------------------------------------------
    total drift:                               -0.000333     -0.006790      0.006367
```

Strain 4 reversed is ε₄ = −1.5%.

```
point 1
DAV:  11    -0.607663803702E+03    0.16371E-06   -0.18125E-06  2472   0.242E-02
   1 F= -.60766380E+03 E0= -.60766380E+03  d E =-.574490E-19
  in kB      -1.30272    -8.33424    -3.37929     5.76790    29.53557     0.53176
  largest force 618.1 meV/Å
point 2
DAV:  10    -0.607700767469E+03    0.56544E-06   -0.23975E-06  2480   0.243E-02
   1 F= -.60770077E+03 E0= -.60770077E+03  d E =-.583922E-69
  in kB      -4.72556    -6.34918    -4.72631     1.30499    11.22134     0.36177
  largest force 45.2 meV/Å
point 3
DAV:   9    -0.607701493119E+03   -0.47099E-06   -0.22250E-06  2240   0.155E-02
   1 F= -.60770149E+03 E0= -.60770149E+03  d E =-.125247E-61
  in kB      -5.18209    -5.71737    -4.60377     0.53687    10.56980     0.25245
  largest force 16.4 meV/Å
point 4
DAV:   6    -0.607701482438E+03   -0.18449E-05   -0.52692E-06  2912   0.349E-02
   1 F= -.60770148E+03 E0= -.60770148E+03  d E =-.185181E-58
  in kB      -5.02616    -5.84275    -4.57007     0.69642    10.74475     0.28381
  largest force 7.0 meV/Å
point 5
DAV:  14    -0.607701525995E+03    0.50401E-07   -0.22080E-07  1976   0.302E-03
   1 F= -.60770153E+03 E0= -.60770153E+03  d E =-.765271E-55
  in kB      -4.76792    -5.53118    -4.26733     0.68949    10.85774     0.27015
  largest force 4.3 meV/Å
point 6
DAV:  14    -0.607701536491E+03    0.58961E-07   -0.95961E-08  1976   0.478E-03
   1 F= -.60770154E+03 E0= -.60770154E+03  d E =-.329631E-53
  in kB      -4.90066    -5.59414    -4.36122     0.62523    10.81474     0.28965
  largest force 1.8 meV/Å
point 7
DAV:  14    -0.607701536215E+03    0.10914E-09   -0.50855E-09  1952   0.739E-04
   1 F= -.60770154E+03 E0= -.60770154E+03  d E =-.489072E-53
  in kB      -4.91841    -5.61209    -4.37961     0.62482    10.81456     0.29013
  largest force 1.7 meV/Å
```

The last point's cell, positions and forces are:

```
  volume of cell :      432.90
      direct lattice vectors                 reciprocal lattice vectors
     7.278210000  0.000792800  0.002086000     0.137409030 -0.076455712 -0.014937145
     3.586958000  6.456191400 -0.049025000    -0.000013227  0.154801106 -0.012684777
     1.420835700  0.754636900  9.207874200    -0.000031200  0.000841520  0.108538547

 POSITION                                       TOTAL-FORCE (eV/Angst)
 -----------------------------------------------------------------------------------
      4.38965      4.63459      1.32602        -0.000212     -0.000651      0.000224
      3.82601      1.23369      8.09547         0.000087      0.000256     -0.000170
      9.71490      5.82825      8.13382        -0.000204      0.000138      0.000594
      7.17210      5.04179      8.31596         0.000197      0.000349      0.000052
      0.99510      0.82447      1.10839        -0.000667     -0.000285      0.000402
      9.29712      6.45436      1.19595        -0.000640     -0.000278     -0.000752
      5.17188      2.66750      6.12842        -0.000492     -0.000276     -0.000688
      2.66422      0.42143      3.19944         0.000350     -0.000282      0.000789
      5.12594      1.37749      3.34301         0.001571      0.000458     -0.000361
     10.31807      4.45163      5.95962        -0.000339     -0.000257     -0.000056
      5.60273      5.39713      6.19073        -0.000609      0.000524     -0.000416
      3.15206      3.24636      3.32482         0.000243      0.000065      0.000699
      6.26379      2.67944      1.14041        -0.000152      0.000282     -0.000205
      8.73569      3.50650      1.20549        -0.000308     -0.000279      0.000730
      6.83347      5.46189      1.08288        -0.000678     -0.000398      0.000421
      4.95419      6.83942      8.30121         0.000865      0.000533      0.000046
      6.82067      2.39895      8.12902         0.000157      0.000558     -0.001081
      9.28448      3.18311      8.26346         0.000104     -0.000085      0.000200
      5.81547      3.89321      3.63321         0.000176      0.000059      0.000266
      8.53384      5.11352      3.61230         0.000449      0.000180     -0.000569
      7.29387      0.63187      5.78063        -0.000483     -0.000444      0.000760
      2.53441      2.07134      5.71271         0.000166     -0.000334     -0.000054
      8.18506      2.35593      3.67449         0.000099     -0.000136      0.000847
      7.71345      3.73636      5.83085         0.000189      0.000136     -0.000576
      4.53488      4.12174      7.98578         0.001075      0.000199      0.000044
      3.63953      1.79659      1.38056        -0.000627      0.000091     -0.000367
      5.17801      5.76362      0.09305        -0.000045      0.000174     -0.000039
      9.21188      3.66695      4.68377         0.000085      0.000088     -0.000129
      6.63189      1.12224      0.15502         0.000108      0.000139     -0.000156
      7.35597      3.96903      0.08320         0.000109     -0.000156      0.000166
      6.41834      2.01588      4.63640        -0.000700     -0.000539      0.000003
      5.68563      6.77114      4.91210         0.000524      0.000260     -0.000498
      1.93352      2.07027      2.13730         0.000025     -0.000534      0.000236
      6.44111      3.80549      7.07967         0.000142      0.000773      0.000612
      7.99117      6.30453      2.40320        -0.000147     -0.000597     -0.000244
      4.85202      3.24605      2.33052        -0.000060     -0.000204     -0.001107
      3.45685      2.69296      7.17419        -0.000011     -0.000008      0.000780
     11.11804      5.88524      7.05361        -0.000346      0.000483     -0.000401
 -----------------------------------------------------------------------------------
    total drift:                                0.008174     -0.006410     -0.004495
```

Strain 5 is ε₅ = 1.5%.

```
point 1
DAV:  10    -0.607664264381E+03    0.10333E-05   -0.53151E-06  2944   0.168E-02
   1 F= -.60766426E+03 E0= -.60766426E+03  d E =-.123807E-20
  in kB       3.97032    -8.55688    -1.89589    -1.74594    -0.20532   -29.33245
  largest force 740.3 meV/Å
point 2
DAV:   9    -0.607702335984E+03    0.10541E-05   -0.80541E-06  3040   0.311E-02
   1 F= -.60770234E+03 E0= -.60770234E+03  d E =-.559901E-57
  in kB      -1.77435    -3.58269    -2.75192    -0.52264    -0.09545   -11.02521
  largest force 66.1 meV/Å
point 3
DAV:   7    -0.607703001042E+03   -0.16992E-05   -0.38010E-06  2872   0.283E-02
   1 F= -.60770300E+03 E0= -.60770300E+03  d E =-.160242E-55
  in kB      -2.54256    -3.30776    -3.10085    -0.28487    -0.09574   -10.15288
  largest force 22.2 meV/Å
point 4
DAV:   6    -0.607703051041E+03   -0.31356E-06   -0.36092E-06  2744   0.268E-02
   1 F= -.60770305E+03 E0= -.60770305E+03  d E =-.510464E-55
  in kB      -2.38739    -3.26937    -3.03679    -0.31537    -0.09953   -10.21362
  largest force 6.2 meV/Å
point 5
DAV:  14    -0.607703040968E+03    0.17104E-06   -0.14889E-07  2000   0.821E-03
   1 F= -.60770304E+03 E0= -.60770304E+03  d E =-.894207E-54
  in kB      -2.39854    -3.45559    -3.16347    -0.37769    -0.16211   -10.28448
  largest force 10.7 meV/Å
point 6
DAV:  14    -0.607703078820E+03    0.74411E-07   -0.23264E-07  1960   0.534E-03
   1 F= -.60770308E+03 E0= -.60770308E+03  d E =-.767539E-54
  in kB      -2.22659    -3.20228    -2.93794    -0.35669    -0.11790   -10.27197
  largest force 2.5 meV/Å
point 7
DAV:  14    -0.607703078729E+03    0.18117E-08   -0.10437E-08  1952   0.578E-04
   1 F= -.60770308E+03 E0= -.60770308E+03  d E =-.882802E-54
  in kB      -2.33834    -3.31335    -3.04923    -0.35504    -0.11789   -10.27096
  largest force 1.8 meV/Å
point 8
DAV:  14    -0.607703078708E+03    0.10441E-08   -0.13753E-09  1928   0.335E-04
   1 F= -.60770308E+03 E0= -.60770308E+03  d E =-.935053E-54
  in kB      -2.33851    -3.31303    -3.04910    -0.35505    -0.11797   -10.27120
  largest force 1.8 meV/Å
```

The last point's cell, positions and forces are:

```
  volume of cell :      432.90
      direct lattice vectors                 reciprocal lattice vectors
     7.278225700  0.000808500  0.056678700     0.137524493 -0.076343684 -0.015395161
     3.586953500  6.456186900  0.026298600     0.000090622  0.154896242 -0.013846465
     1.489941100  0.823742300  9.224708600    -0.000845240  0.000027481  0.108538574

 POSITION                                       TOTAL-FORCE (eV/Angst)
 -----------------------------------------------------------------------------------
      4.39124      4.63460      1.38883         0.000147     -0.000444      0.000458
      3.89429      1.30133      8.13291         0.000087      0.000137     -0.001085
      9.77824      5.88860      8.25655         0.000198      0.000445     -0.000464
      7.24129      5.11104      8.40453        -0.000260     -0.000651     -0.000462
      1.00215      0.82628      1.12739         0.000076      0.000290     -0.000472
      9.30366      6.46512      1.30349        -0.000135     -0.000319      0.000577
      5.24162      2.73358      6.19493         0.000897      0.000296      0.000129
      2.66669      0.41910      3.22003        -0.001192      0.000486      0.000841
      5.13028      1.37592      3.39270        -0.000393     -0.000826      0.000708
     10.38169      4.51267      6.06878         0.000441      0.000550     -0.000166
      5.66823      5.46151      6.27091         0.001303     -0.000359     -0.000173
      3.16332      3.25122      3.36539        -0.000129     -0.000155     -0.000364
      6.27117      2.67908      1.20201        -0.000288      0.000129      0.000369
      8.73806      3.50601      1.29541        -0.000139     -0.000678     -0.000661
      6.83816      5.46132      1.17772         0.000037      0.000064     -0.000427
      5.02172      6.90683      8.38252        -0.000047     -0.000064     -0.000239
      6.88004      2.46750      8.20788         0.000288      0.000171      0.000376
      9.34647      3.24292      8.36467        -0.000260     -0.000058     -0.000030
      5.83041      3.89117      3.69225        -0.001022     -0.001100      0.000233
      8.55644      5.12121      3.70151        -0.000799     -0.000579      0.000698
      7.34448      0.69405      5.84712         0.000635      0.000603     -0.001229
      2.59480      2.13565      5.75556         0.000414      0.000131     -0.000038
      8.20983      2.36512      3.77290        -0.000085      0.000531     -0.000516
      7.77945      3.80099      5.92298         0.000486     -0.000173      0.000078
      4.59244      4.18207      8.05433        -0.000357     -0.000101     -0.000280
      3.64801      1.80452      1.42099         0.000638      0.000850      0.000199
      5.18396      5.76576      0.17531         0.000045      0.000016      0.000146
      9.26043      3.70779      4.78443         0.000286      0.000073      0.000101
      6.64830      1.13263      0.19791         0.000162     -0.000174     -0.000242
      7.35060      3.96214      0.17670        -0.000165      0.000357      0.000413
      6.41908      2.04005      4.69088        -0.000508      0.000296     -0.000220
      5.70097      6.86631      5.01332        -0.000437     -0.000337     -0.000470
      1.93645      2.06819      2.16791         0.000487      0.000796      0.000232
      6.50893      3.87893      7.16530        -0.001020      0.000396      0.001046
      7.99393      6.30899      2.50117         0.000526      0.000627     -0.000411
      4.86091      3.24632      2.39200         0.000748      0.000645      0.001050
      3.52451      2.76249      7.21211        -0.000283     -0.000947     -0.001162
     11.18850      5.94670      7.19118        -0.000380     -0.000925      0.001460
 -----------------------------------------------------------------------------------
    total drift:                               -0.014095      0.002140     -0.009378
```

Strain 5 reversed is ε₅ = −1.5%.

```
point 1
DAV:  11    -0.607665711128E+03   -0.75436E-06   -0.20374E-06  2512   0.245E-02
   1 F= -.60766571E+03 E0= -.60766571E+03  d E =-.156585E-16
  in kB      -9.13432     3.16905    -2.70071     1.77318     0.76579    28.75655
  largest force 707.2 meV/Å
point 2
DAV:   9    -0.607703070300E+03    0.15107E-05   -0.84870E-06  3088   0.285E-02
   1 F= -.60770307E+03 E0= -.60770307E+03  d E =-.671009E-15
  in kB      -4.39774    -2.54752    -2.48106     0.34080     0.60734    10.16386
  largest force 51.8 meV/Å
point 3
DAV:  10    -0.607703608790E+03   -0.69190E-06   -0.14621E-06  2304   0.974E-03
   1 F= -.60770361E+03 E0= -.60770361E+03  d E =-.175593E-11
  in kB      -3.41642    -2.63505    -2.33212     0.48014     0.33642     9.50848
  largest force 49.4 meV/Å
point 4
DAV:   9    -0.607704147043E+03   -0.70415E-06   -0.19406E-06  2240   0.112E-02
   1 F= -.60770415E+03 E0= -.60770415E+03  d E =-.143090E-11
  in kB      -3.75419    -2.57874    -2.37249     0.31475     0.36098     9.74621
  largest force 10.6 meV/Å
point 5
DAV:  14    -0.607704122368E+03    0.46319E-07   -0.19254E-07  2000   0.525E-03
   1 F= -.60770412E+03 E0= -.60770412E+03  d E =-.116974E-11
  in kB      -3.86979    -2.68703    -2.43931     0.38913     0.28365     9.84110
  largest force 6.8 meV/Å
point 6
DAV:  14    -0.607704164322E+03    0.22621E-07   -0.15368E-07  1952   0.315E-03
   1 F= -.60770416E+03 E0= -.60770416E+03  d E =-.127252E-11
  in kB      -3.73453    -2.49424    -2.31009     0.39722     0.35045     9.79604
  largest force 4.7 meV/Å
point 7
DAV:  14    -0.607704163405E+03   -0.51234E-07   -0.33182E-08  1952   0.208E-03
   1 F= -.60770416E+03 E0= -.60770416E+03  d E =-.145507E-11
  in kB      -3.79689    -2.57324    -2.37920     0.36597     0.32969     9.76349
  largest force 1.5 meV/Å
point 8
DAV:  14    -0.607704163390E+03    0.18299E-08   -0.51654E-09  1904   0.484E-04
   1 F= -.60770416E+03 E0= -.60770416E+03  d E =-.145649E-11
  in kB      -3.74456    -2.52169    -2.32816     0.36586     0.32970     9.76347
  largest force 1.4 meV/Å
```

The last point's cell, positions and forces are:

```
  volume of cell :      432.90
      direct lattice vectors                 reciprocal lattice vectors
     7.278194300  0.000808500 -0.052494500     0.137309026 -0.076343683 -0.013333909
     3.586962500  6.456186900 -0.027505800    -0.000117077  0.154896242 -0.013846664
     1.351730300  0.823742300  9.203396000     0.000782836  0.000027481  0.108538107

 POSITION                                       TOTAL-FORCE (eV/Angst)
 -----------------------------------------------------------------------------------
      4.37396      4.62941      1.30687        -0.000178     -0.000036      0.000488
      3.77195      1.30610      8.09931         0.000461      0.000358      0.000318
      9.64956      5.89743      8.09884        -0.000251     -0.000110      0.000357
      7.10726      5.11449      8.28700         0.000029      0.000168      0.000276
      0.99148      0.82141      1.11143        -0.000364      0.000303      0.000198
      9.28444      6.45726      1.17519        -0.000166     -0.000057     -0.000723
      5.10642      2.74586      6.11725         0.000565      0.000309      0.000121
      2.65621      0.42041      3.19236         0.000089     -0.000109      0.000087
      5.12260      1.37404      3.31512         0.000329     -0.000560     -0.000508
     10.25773      4.51565      5.91763         0.000508      0.000162      0.000259
      5.53687      5.46309      6.18447        -0.000086      0.000646     -0.000233
      3.14444      3.24533      3.32470        -0.000114     -0.000527      0.000220
      6.25493      2.67839      1.11304        -0.000451     -0.000210     -0.000307
      8.72766      3.50933      1.16426        -0.000694     -0.000098      0.000467
      6.82323      5.46056      1.07130        -0.000380     -0.000319      0.000108
      4.88837      6.91080      8.31563         0.000379      0.000177      0.000095
      6.75956      2.46930      8.09523         0.000825      0.000152     -0.001117
      9.22248      3.25613      8.21868         0.000206      0.000357      0.000156
      5.80325      3.88796      3.60764        -0.000984     -0.000444      0.000221
      8.52208      5.11143      3.57514         0.000010     -0.000683     -0.000598
      7.23502      0.69952      5.73766        -0.000555     -0.000062      0.000140
      2.48863      2.13124      5.72510         0.000103      0.000174      0.000435
      8.17217      2.35726      3.63117        -0.000224     -0.000495      0.000250
      7.66073      3.78162      5.78566         0.000568      0.000845     -0.000129
      4.48062      4.18973      7.99275        -0.000012     -0.000193      0.000004
      3.62495      1.79565      1.37136        -0.000107      0.000272     -0.000111
      5.17652      5.76204      0.09288        -0.000025      0.000113      0.000028
      9.18821      3.68966      4.63598         0.000166      0.000013     -0.000065
      6.63057      1.11856      0.12089         0.000032      0.000046      0.000052
      7.34965      3.97498      0.05202         0.000070     -0.000047      0.000090
      6.37211      2.08350      4.62164        -0.000236      0.000202     -0.000186
      5.63835      6.84981      4.92165        -0.000492      0.000085     -0.000405
      1.91855      2.07129      2.15038        -0.000333     -0.000822      0.000602
      6.39197      3.87391      7.03781         0.000009      0.000040     -0.000594
      7.97825      6.31668      2.38481         0.000001     -0.000008      0.000395
      4.83884      3.23821      2.30229         0.000350     -0.000186     -0.000571
      3.39847      2.77154      7.19299         0.000434      0.000632      0.000678
     11.05523      5.94609      7.02168         0.000517     -0.000090     -0.000498
 -----------------------------------------------------------------------------------
    total drift:                               -0.009170     -0.011137      0.013956
```

Strain 6 is ε₆ = 1.5%.

```
point 1
DAV:  12    -0.607684078725E+03    0.72119E-06   -0.17290E-06  2480   0.336E-02
   1 F= -.60768408E+03 E0= -.60768408E+03  d E =-.142410E-84
  in kB      -3.77279    -0.06038    -2.65211   -19.69177    -5.58520    -1.81339
  largest force 398.8 meV/Å
point 2
DAV:   9    -0.607699290237E+03   -0.10888E-05   -0.56237E-06  3120   0.509E-02
   1 F= -.60769929E+03 E0= -.60769929E+03  d E =-.119076E-18
  in kB      -1.41403    -2.41455    -3.48478   -11.90450    -1.17648    -0.62761
  largest force 35.9 meV/Å
point 3
DAV:   9    -0.607699693095E+03   -0.59551E-06   -0.40690E-06  2480   0.136E-02
   1 F= -.60769969E+03 E0= -.60769969E+03  d E =-.249365E-15
  in kB      -1.62169    -2.24143    -3.17400   -12.01867    -0.50245    -0.54302
  largest force 13.4 meV/Å
point 4
DAV:   7    -0.607699709170E+03   -0.18259E-05   -0.33031E-06  2592   0.129E-02
   1 F= -.60769971E+03 E0= -.60769971E+03  d E =-.319591E-13
  in kB      -1.65805    -2.45909    -3.24286   -12.03185    -0.71067    -0.54954
  largest force 8.3 meV/Å
point 5
DAV:  14    -0.607699735708E+03   -0.30719E-07   -0.31470E-08  2000   0.574E-03
   1 F= -.60769974E+03 E0= -.60769974E+03  d E =-.417363E-11
  in kB      -1.54025    -2.35081    -3.19211   -11.95374    -0.67858    -0.56831
  largest force 3.6 meV/Å
point 6
DAV:  14    -0.607699753296E+03    0.65051E-07   -0.11507E-07  1976   0.772E-03
   1 F= -.60769975E+03 E0= -.60769975E+03  d E =-.108417E-68
  in kB      -1.54154    -2.30002    -3.18870   -11.93234    -0.65510    -0.58531
  largest force 4.0 meV/Å
point 7
DAV:  14    -0.607699756451E+03   -0.27649E-09   -0.10924E-07  1928   0.340E-03
   1 F= -.60769976E+03 E0= -.60769976E+03  d E =-.215514E-67
  in kB      -1.51476    -2.24904    -3.11104   -11.96872    -0.63950    -0.56742
  largest force 1.7 meV/Å
point 8
DAV:  14    -0.607699756384E+03   -0.32014E-08   -0.34362E-09  1880   0.539E-04
   1 F= -.60769976E+03 E0= -.60769976E+03  d E =-.731527E-67
  in kB      -1.55034    -2.28516    -3.14636   -11.96917    -0.63976    -0.56774
  largest force 0.9 meV/Å
```

The last point's cell, positions and forces are:

```
  volume of cell :      432.90
      direct lattice vectors                 reciprocal lattice vectors
     7.278216100  0.055395100  0.002092100     0.137989369 -0.077378603 -0.014363727
     3.635379400  6.483089100 -0.000603600    -0.001175015  0.154905054 -0.013845786
     1.427013800  0.834398600  9.214052300    -0.000031408  0.000027717  0.108532235

 POSITION                                       TOTAL-FORCE (eV/Angst)
 -----------------------------------------------------------------------------------
      4.41175      4.66955      1.34568        -0.000063     -0.000124      0.000303
      3.84771      1.32669      8.11414         0.000145      0.000298      0.000039
      9.75189      5.97691      8.17959        -0.000024     -0.000082      0.000287
      7.21359      5.16447      8.34477         0.000063      0.000147      0.000001
      1.00236      0.83354      1.11934        -0.000239     -0.000109      0.000245
      9.34459      6.51811      1.23468        -0.000278      0.000057     -0.000429
      5.21026      2.77900      6.16086         0.000005      0.000045     -0.000138
      2.66681      0.44338      3.21471         0.000297     -0.000174     -0.000092
      5.13872      1.40256      3.34911         0.000352      0.000058     -0.000281
     10.35329      4.60095      5.99378         0.000096      0.000000      0.000107
      5.64069      5.49957      6.22273        -0.000447      0.000434     -0.000504
      3.16770      3.26825      3.33873         0.000305     -0.000186      0.000258
      6.28078      2.72005      1.15983        -0.000307      0.000005     -0.000048
      8.75240      3.57280      1.22950        -0.000183     -0.000104      0.000490
      6.86787      5.51188      1.12624        -0.000349     -0.000284     -0.000124
      5.00704      6.94464      8.34606         0.000226      0.000277      0.000218
      6.84679      2.52064      8.15556         0.000020      0.000268     -0.000418
      9.31883      3.32990      8.28620         0.000271     -0.000003      0.000080
      5.82563      3.92311      3.64970         0.000184     -0.000168      0.000388
      8.57349      5.17916      3.64112         0.000159     -0.000073     -0.000137
      7.30030      0.75523      5.79027        -0.000179     -0.000092      0.000151
      2.57936      2.15819      5.73852        -0.000073      0.000197      0.000019
      8.20846      2.42885      3.70728        -0.000258     -0.000319      0.000269
      7.75736      3.84947      5.85710         0.000146      0.000178     -0.000082
      4.57035      4.22380      8.02392         0.000179     -0.000256      0.000151
      3.64769      1.81829      1.39686        -0.000276      0.000016     -0.000080
      5.22278      5.80265      0.13277         0.000032      0.000005      0.000030
      9.25610      3.77240      4.71466        -0.000005      0.000020     -0.000110
      6.64318      1.16865      0.16949        -0.000037     -0.000024     -0.000104
      7.37955      4.02337      0.10802         0.000092      0.000088      0.000087
      6.40557      2.10604      4.64536         0.000033      0.000054     -0.000145
      5.71197      6.91524      4.97827        -0.000411     -0.000121     -0.000089
      1.93708      2.07948      2.16230         0.000142     -0.000417      0.000679
      6.48575      3.92659      7.09888         0.000124      0.000337     -0.000362
      8.03450      6.37168      2.43643         0.000211     -0.000334      0.000235
      4.86250      3.27491      2.34443         0.000184     -0.000015     -0.000875
      3.49579      2.79562      7.20240         0.000008      0.000122      0.000857
     11.16098      6.03142      7.11184        -0.000142      0.000277     -0.000877
 -----------------------------------------------------------------------------------
    total drift:                               -0.002028      0.001965     -0.008942
```

Strain 6 reversed is ε₆ = −1.5%.

```
point 1
DAV:  10    -0.607684400161E+03    0.15014E-05   -0.54085E-06  2872   0.188E-02
   1 F= -.60768440E+03 E0= -.60768440E+03  d E =-.249045E-13
  in kB      -1.83074    -5.08767    -2.77403    19.47717     6.04836     1.70786
  largest force 391.8 meV/Å
point 2
DAV:   9    -0.607698925095E+03   -0.17700E-05   -0.57611E-06  3200   0.466E-02
   1 F= -.60769893E+03 E0= -.60769893E+03  d E =-.179159E-11
  in kB      -4.87009    -3.50482    -2.60660    11.62515     1.34291     0.16114
  largest force 58.6 meV/Å
point 3
DAV:  10    -0.607699177828E+03   -0.62657E-06   -0.27553E-06  2472   0.111E-02
   1 F= -.60769918E+03 E0= -.60769918E+03  d E =-.163668E-18
  in kB      -4.50858    -3.35203    -2.63736    11.71767     0.42865     0.27920
  largest force 57.0 meV/Å
point 4
DAV:   9    -0.607699820317E+03   -0.85367E-06   -0.22951E-06  2336   0.124E-02
   1 F= -.60769982E+03 E0= -.60769982E+03  d E =-.140015E-15
  in kB      -4.51530    -3.51782    -2.74507    11.99828     0.74933     0.11404
  largest force 9.3 meV/Å
point 5
DAV:  14    -0.607699795381E+03    0.96759E-07   -0.11058E-07  2000   0.118E-02
   1 F= -.60769980E+03 E0= -.60769980E+03  d E =-.492135E-11
  in kB      -4.39135    -3.44659    -2.63707    11.90782     0.70168     0.25636
  largest force 6.2 meV/Å
point 6
DAV:  14    -0.607699833667E+03   -0.21704E-07   -0.25898E-07  1976   0.282E-03
   1 F= -.60769983E+03 E0= -.60769983E+03  d E =-.890184E-62
  in kB      -4.53963    -3.49748    -2.73521    11.88428     0.72665     0.18918
  largest force 5.3 meV/Å
point 7
DAV:  14    -0.607699836170E+03    0.19754E-08   -0.10563E-07  1944   0.371E-03
   1 F= -.60769984E+03 E0= -.60769984E+03  d E =-.552098E-57
  in kB      -4.53990    -3.53631    -2.75695    11.88093     0.69326     0.15944
  largest force 1.8 meV/Å
point 8
DAV:  14    -0.607699836005E+03   -0.23538E-08   -0.46704E-09  1904   0.462E-04
   1 F= -.60769984E+03 E0= -.60769984E+03  d E =-.552435E-57
  in kB      -4.51506    -3.51239    -2.73370    11.88054     0.69331     0.15888
  largest force 1.4 meV/Å
```

The last point's cell, positions and forces are:

```
  volume of cell :      432.90
      direct lattice vectors                 reciprocal lattice vectors
     7.278203900 -0.053778100  0.002092100     0.136844150 -0.075317353 -0.014363727
     3.538536600  6.429284700 -0.000603600     0.001148560  0.154904856 -0.013845785
     1.414657600  0.813086000  9.214052300    -0.000030996  0.000027249  0.108532235

 POSITION                                       TOTAL-FORCE (eV/Angst)
 -----------------------------------------------------------------------------------
      4.35344      4.59470      1.35102        -0.000404     -0.000036     -0.000657
      3.81899      1.28041      8.11755         0.000372     -0.000030      0.000356
      9.67592      5.80947      8.17498         0.000086     -0.000688      0.000417
      7.13499      5.06076      8.34678        -0.000014     -0.000100     -0.000371
      0.99015      0.81412      1.11892         0.000006     -0.000037      0.000488
      9.24256      6.40313      1.24475        -0.000280      0.000561     -0.000744
      5.13879      2.70037      6.15125        -0.000397      0.000476     -0.000034
      2.65469      0.39582      3.19783         0.000198     -0.000245     -0.000180
      5.11318      1.34673      3.35916        -0.000281     -0.000192     -0.000162
     10.28722      4.42855      5.99140         0.000168     -0.000164     -0.000067
      5.56579      5.42521      6.23346         0.000082      0.000426     -0.000113
      3.13943      3.22844      3.35133        -0.000019     -0.000459      0.000233
      6.24462      2.63723      1.15554        -0.000166     -0.000069     -0.000140
      8.71321      3.44257      1.22961         0.000044      0.000163      0.000166
      6.79277      5.41039      1.12236        -0.000124     -0.000176      0.000147
      4.90304      6.87232      8.35280         0.000049      0.000067     -0.000046
      6.79284      2.41610      8.14769         0.000083     -0.000102     -0.000603
      9.25125      3.16997      8.29624        -0.000065      0.000075      0.000429
      5.80760      3.85445      3.65150        -0.000208      0.000116     -0.000398
      8.50422      5.05365      3.63648         0.000738     -0.000425     -0.000199
      7.28180      0.63926      5.79380        -0.000452      0.000200      0.000042
      2.50556      2.10962      5.74120        -0.000288      0.000240      0.000848
      8.17325      2.29465      3.69670        -0.000025     -0.000141      0.000208
      7.68453      3.73284      5.85084        -0.000104      0.000604     -0.000375
      4.50327      4.14823      8.02278         0.000281      0.000304     -0.000015
      3.62424      1.78195      1.39572        -0.000345     -0.000071      0.000122
      5.13665      5.72476      0.13481        -0.000027      0.000063      0.000065
      9.19283      3.62541      4.70568         0.000116     -0.000013     -0.000009
      6.63387      1.08109      0.15056        -0.000019      0.000022      0.000067
      7.32024      3.91429      0.12052        -0.000003     -0.000018     -0.000024
      6.38681      2.01777      4.66656        -0.000129      0.000211     -0.000188
      5.62814      6.80206      4.95850         0.000150      0.000267     -0.000031
      1.91661      2.05985      2.15552        -0.000398     -0.001050      0.000808
      6.41662      3.82573      7.10314         0.000080      0.000566     -0.000491
      7.93656      6.25369      2.45034         0.000233     -0.000674      0.000015
      4.83612      3.20964      2.35064         0.000237     -0.000472      0.000201
      3.42795      2.73815      7.20297         0.000744      0.000185     -0.000039
     11.08283      5.86094      7.10022         0.000080      0.000616      0.000276
 -----------------------------------------------------------------------------------
    total drift:                               -0.005555     -0.003193      0.017813
```

### From the stresses to their changes

With a finite basis, VASP's normal stresses carry an offset, which its energies don't, and which falls as one over the volume. It can be read from any strain that changes the volume, provided that both its cells settled and stayed in the same state. Between the two signs, Simpson's rule gives the work per volume as (σ₊ + 4σ₀ + σ₋)·ε/3, and the excess of that over the rise in energy per volume, divided by the change in relative volume, is the offset.

| strain | work (MPa) | rise in energy (MPa) | change in relative volume | offset (GPa) |
| --- | --- | --- | --- | --- |
| 1 | 6.30 | -0.92 | 0.020 | 0.361 |
| 2 | 5.70 | -1.72 | 0.020 | 0.371 |
| 3 | 5.93 | -1.10 | 0.020 | 0.352 |

Their median, 0.361 GPa, times the unstrained volume over the cell's own, is taken off every normal stress from here on. The values span 0.019 GPa. That leaves the unstrained cell with a stress of -0.030 -0.059 -0.052 -0.021 0.012 0.002 GPa.

Strain 1. Less the offset, the relaxed stress is 2.457 0.718 1.088 -0.127 -0.021 -0.095 GPa, and the opposite strain's -2.615 -0.880 -1.267 0.101 0.079 0.098. Half their difference is 2.536 0.799 1.177 -0.114 -0.050 -0.096 GPa. From the first points, with the atoms clamped, it is 4.154 1.327 1.835 0.113 -0.434 0.069 GPa. The atoms relaxed away from where the strain put them. Taking half the difference between the two signs, the root mean square and the largest shift of each element are, in mÅ: O 12.3 and 21.4; Al 7.5 and 10.5; Zn 11.7 and 13.6; W 9.6 and 11.0.

Strain 2. Less the offset, the relaxed stress is 0.744 2.042 0.961 -0.176 0.035 -0.041 GPa, and the opposite strain's -0.849 -2.264 -1.123 0.161 -0.025 0.037. Half their difference is 0.796 2.153 1.042 -0.168 0.030 -0.039 GPa. From the first points, with the atoms clamped, it is 1.333 4.225 1.886 -0.406 0.394 -0.163 GPa. The atoms relaxed away from where the strain put them. Taking half the difference between the two signs, the root mean square and the largest shift of each element are, in mÅ: O 15.6 and 32.2; Al 5.4 and 8.1; Zn 26.4 and 34.4; W 12.0 and 15.0.

Strain 3. Less the offset, the relaxed stress is 1.105 0.952 2.493 -0.099 0.047 0.015 GPa, and the opposite strain's -1.253 -1.142 -2.674 0.078 -0.003 -0.017. Half their difference is 1.179 1.047 2.583 -0.088 0.025 0.016 GPa. From the first points, with the atoms clamped, it is 1.835 1.880 4.203 -0.067 -0.024 0.000 GPa. The atoms relaxed away from where the strain put them. Taking half the difference between the two signs, the root mean square and the largest shift of each element are, in mÅ: O 12.6 and 22.0; Al 6.3 and 9.9; Zn 17.5 and 20.3; W 10.2 and 16.9.

Strain 4. Less the offset, the relaxed stress is -0.212 -0.313 -0.203 1.078 0.033 0.074 GPa, and the opposite strain's 0.131 0.200 0.077 -1.081 -0.029 -0.062. Half their difference is -0.172 -0.257 -0.140 1.080 0.031 0.068 GPa. From the first points, with the atoms clamped, it is 0.165 -0.614 -0.106 2.950 0.048 0.582 GPa. The atoms relaxed away from where the strain put them. Taking half the difference between the two signs, the root mean square and the largest shift of each element are, in mÅ: O 17.8 and 31.7; Al 8.7 and 12.4; Zn 39.4 and 50.8; W 18.5 and 21.8.

Strain 5. Less the offset, the relaxed stress is -0.127 -0.030 -0.056 0.012 1.027 0.036 GPa, and the opposite strain's 0.013 -0.109 -0.128 -0.033 -0.976 -0.037. Half their difference is -0.070 0.040 0.036 0.022 1.002 0.036 GPa. From the first points, with the atoms clamped, it is -0.655 0.586 -0.040 0.049 2.904 0.176 GPa. The atoms relaxed away from where the strain put them. Taking half the difference between the two signs, the root mean square and the largest shift of each element are, in mÅ: O 12.5 and 22.3; Al 10.7 and 15.4; Zn 21.2 and 27.9; W 13.9 and 19.3.

Strain 6. Less the offset, the relaxed stress is -0.206 -0.133 -0.046 0.064 0.057 1.197 GPa, and the opposite strain's 0.090 -0.010 -0.088 -0.069 -0.016 -1.188. Half their difference is -0.148 -0.061 0.021 0.067 0.036 1.192 GPa. From the first points, with the atoms clamped, it is 0.097 -0.251 -0.006 0.582 0.176 1.958 GPa. The atoms relaxed away from where the strain put them. Taking half the difference between the two signs, the root mean square and the largest shift of each element are, in mÅ: O 10.6 and 22.2; Al 7.7 and 11.8; Zn 16.6 and 19.7; W 9.6 and 13.5.

### Checks

The energies give a second estimate of each strain's stiffness, ε·Cε/|ε|², which owes nothing to the stresses. It can be much noisier, since the number of plane waves changes in steps with the cell, and so is only a check against gross errors. The sag is the work done on a cell, by the trapezoid rule, less its rise in energy, as a mean over the two signs. It is near zero if the response is linear, and large if the atoms or electrons fell into another state.

| strain | stiffness from the stresses (GPa) | from the energies (GPa) | mean sag (meV/atom) | largest shift of an atom (mÅ) | largest stress that the fit misses (GPa) |
| --- | --- | --- | --- | --- | --- |
| 1 | 253.6 | 253.3 | 0.001 | 22.3 | 0.002 |
| 2 | 215.3 | 214.7 | 0.002 | 36.2 | 0.003 |
| 3 | 258.3 | 258.1 | 0.001 | 26.2 | 0.003 |
| 4 | 72.0 | 71.3 | 0.005 | 54.6 | 0.004 |
| 5 | 66.8 | 66.3 | 0.004 | 29.4 | 0.004 |
| 6 | 79.5 | 78.9 | 0.005 | 22.7 | 0.001 |

To test the k-mesh, strain 1's relaxed cells were calculated again on a 4×4×3 mesh, without relaxing further. Less the offset, the stress came out, in GPa, as:

```
strain 1          2.4588 0.7207 1.0898 -0.1259 -0.0215 -0.0942
strain 1 reversed -2.6146 -0.8795 -1.2658 0.1005 0.0782 0.0976
```

Divided by the strain's smallest component, 1%, the change in half their difference moves a constant by at most 0.11 GPa.

To test the strain's size, strain 6 was repeated at half of it.

For ε₆ = 0.75%, the points were:

```
point 1
DAV:  10    -0.607713865422E+03    0.12823E-05   -0.50558E-06  2928   0.179E-02
   1 F= -.60771387E+03 E0= -.60771387E+03  d E =-.171681E-23
  in kB      -3.72634    -1.70270    -3.01840    -9.83245    -2.71310    -0.98955
  largest force 199.8 meV/Å
point 2
DAV:   9    -0.607717647905E+03    0.66199E-06   -0.18439E-06  2456   0.144E-02
   1 F= -.60771765E+03 E0= -.60771765E+03  d E =-.882265E-16
  in kB      -2.47388    -2.86246    -3.41113    -5.95346    -0.51404    -0.35885
  largest force 18.7 meV/Å
point 3
DAV:   8    -0.607717773374E+03   -0.16097E-05   -0.48861E-07  2240   0.141E-02
   1 F= -.60771777E+03 E0= -.60771777E+03  d E =-.293659E-11
  in kB      -2.48868    -2.71641    -3.17825    -5.95444    -0.14754    -0.29000
  largest force 5.7 meV/Å
point 4
DAV:   6    -0.607717771140E+03   -0.68699E-06   -0.37229E-06  2672   0.239E-02
   1 F= -.60771777E+03 E0= -.60771777E+03  d E =-.652346E-69
  in kB      -2.58848    -2.85526    -3.28158    -6.00940    -0.22453    -0.28927
  largest force 5.6 meV/Å
point 5
DAV:  14    -0.607717780918E+03    0.25552E-06   -0.45585E-08  2000   0.600E-03
   1 F= -.60771778E+03 E0= -.60771778E+03  d E =-.402922E-66
  in kB      -2.44986    -2.67537    -3.14917    -6.00055    -0.19578    -0.31515
  largest force 1.4 meV/Å
point 6
DAV:  14    -0.607717780831E+03    0.76398E-09   -0.94823E-09  1960   0.885E-04
   1 F= -.60771778E+03 E0= -.60771778E+03  d E =-.930704E-65
  in kB      -2.50002    -2.72594    -3.19919    -6.00068    -0.19559    -0.31442
  largest force 1.2 meV/Å
```

For ε₆ = −0.75%, the points were:

```
point 1
DAV:  10    -0.607713899881E+03   -0.12800E-05   -0.37693E-06  2840   0.189E-02
   1 F= -.60771390E+03 E0= -.60771390E+03  d E =-.395131E-20
  in kB      -2.68038    -4.14217    -3.00358     9.75259     3.10863     0.77074
  largest force 195.8 meV/Å
point 2
DAV:   9    -0.607717602487E+03   -0.32791E-06   -0.17516E-06  2504   0.145E-02
   1 F= -.60771760E+03 E0= -.60771760E+03  d E =-.301407E-12
  in kB      -4.23094    -3.44483    -3.02229     5.83458     0.76193     0.08287
  largest force 20.1 meV/Å
point 3
DAV:   9    -0.607717726137E+03   -0.36781E-06   -0.75881E-07  2192   0.945E-03
   1 F= -.60771773E+03 E0= -.60771773E+03  d E =-.179772E-66
  in kB      -3.97134    -3.29572    -2.94198     5.87562     0.35044     0.02564
  largest force 16.8 meV/Å
point 4
DAV:   6    -0.607717758940E+03   -0.22966E-06   -0.22393E-06  2560   0.162E-02
   1 F= -.60771776E+03 E0= -.60771776E+03  d E =-.791938E-64
  in kB      -4.10545    -3.42182    -3.08414     5.92652     0.44927    -0.01738
  largest force 3.9 meV/Å
point 5
DAV:  14    -0.607717763720E+03   -0.11982E-06   -0.83474E-08  2000   0.382E-03
   1 F= -.60771776E+03 E0= -.60771776E+03  d E =-.312805E-59
  in kB      -3.98899    -3.36429    -2.97584     5.90743     0.41711     0.03031
  largest force 3.1 meV/Å
point 6
DAV:  14    -0.607717769753E+03    0.25051E-07   -0.61845E-08  1976   0.385E-03
   1 F= -.60771777E+03 E0= -.60771777E+03  d E =-.614941E-59
  in kB      -4.03923    -3.37794    -3.00965     5.90983     0.42478     0.01802
  largest force 1.7 meV/Å
point 7
DAV:  14    -0.607717769514E+03    0.80036E-08   -0.18467E-09  1952   0.689E-04
   1 F= -.60771777E+03 E0= -.60771777E+03  d E =-.622570E-59
  in kB      -3.97995    -3.31790    -2.94947     5.90946     0.42483     0.01884
  largest force 1.1 meV/Å
```

Less the offset, the relaxed stress is -0.111 -0.088 -0.041 0.020 0.031 0.600 GPa, and the opposite strain's 0.037 -0.029 -0.066 -0.042 -0.002 -0.591. Half their difference is -0.074 -0.030 0.012 0.031 0.017 0.596 GPa. Doubled, that is -0.148 -0.059 0.025 0.062 0.033 1.191 GPa, against the whole strain's -0.148 -0.061 0.021 0.067 0.036 1.192. The difference has a part of 0.0022 GPa that is common to the three normal stresses, and at most 0.0046 GPa besides. The first is read as noise in the pressure, which any strain would have, and over a normal strain of 1% it is 0.22 GPa in a constant. The second holds noise as well as any curvature, and over the whole strain's smallest component, 1.5%, it is 0.31 GPa.

### The tensor

A least-squares fit of a tensor with the crystal's symmetry to all these stresses has 15 to spare. It leaves at most 0.43 GPa unexplained in a constant, and a standard deviation of 0.22 GPa. With the atoms relaxed it is, in GPa:

```
   253.6     79.8    117.8    -11.4     -4.8     -9.8
    79.8    215.3    104.4    -17.0      2.8     -4.0
   117.8    104.4    258.3     -9.2      2.4      1.4
   -11.4    -17.0     -9.2     72.0      1.8      4.5
    -4.8      2.8      2.4      1.8     66.8      2.4
    -9.8     -4.0      1.4      4.5      2.4     79.5
```

With the atoms clamped it is:

```
   415.4    133.0    183.5     11.1    -43.6      6.6
   133.0    422.5    188.3    -40.9     39.2    -16.6
   183.5    188.3    420.3     -6.9     -2.6     -0.3
    11.1    -40.9     -6.9    196.7      3.2     38.8
   -43.6     39.2     -2.6      3.2    193.6     11.7
     6.6    -16.6     -0.3     38.8     11.7    130.6
```

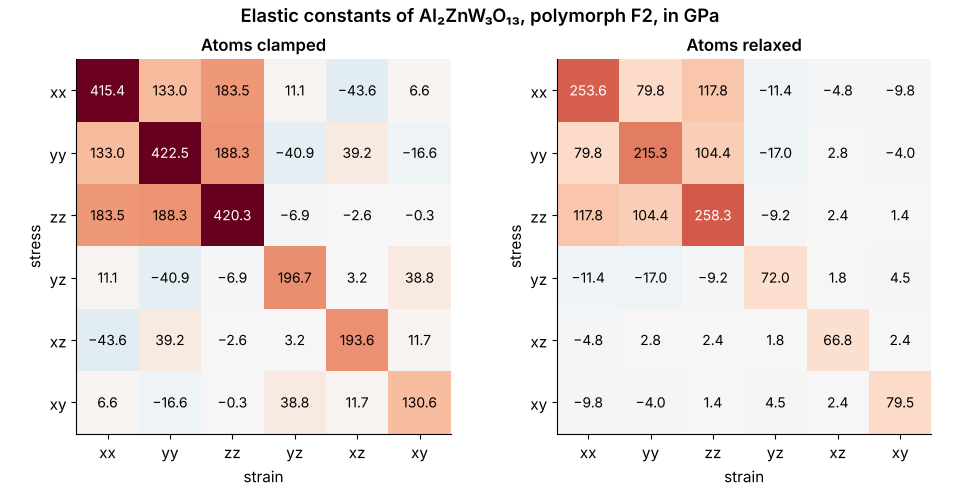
The elastic constants of polymorph F2 in GPa, with the atoms carried along by the strain (left) and after they relax (right). The atoms' own relaxation lowers the six diagonal constants by 39 to 66%.

The error bar of a constant is taken as the root of the summed squares of the fit's scatter, the change with the mesh and the change with the size of the strain, which is √(0.22² + 0.11² + 0.31²) = 0.40 GPa. A constant with an index of 1, 2 or 3 also has the noise in the pressure, which makes √(0.40² + 0.22²) = 0.46 GPa. It covers those alone, as far as the runs here test them. It leaves out the cutoff, the Fourier grids, the limit on forces, the stress left in the unstrained cell, the functional's error and the effect of temperature.

A crystal is mechanically stable if every strain costs energy, which needs all six eigenvalues to be positive in Kelvin's form, where each shear's row and column is multiplied by √2. They are 120.4, 128.4, 138.0, 157.4, 168.9 and 450.6 GPa. It is mechanically stable, since the tensor's least eigenvalue is 120.4 GPa, for a strain in the proportions ε₁ = −0.45, ε₂ = −0.89, ε₃ = 1, ε₄ = −0.82, ε₆ = −0.3. This tests uniform strains only. The atoms relax within each strained cell's own size and symmetry, so an unstable vibration need not show.

### A polycrystal's moduli

The compliance is the tensor's inverse. In 1/TPa it is:

```
    5.21    -0.93    -2.00     0.30     0.45     0.60
   -0.93     6.04    -1.98     1.02    -0.28     0.18
   -2.00    -1.98     5.58    -0.04    -0.25    -0.44
    0.30     1.02    -0.04    14.23    -0.37    -0.70
    0.45    -0.28    -0.25    -0.37    15.05    -0.39
    0.60     0.18    -0.44    -0.70    -0.39    12.72
```

Voigt's bound gives every grain the same strain. With A = C₁₁ + C₂₂ + C₃₃ = 727.2, B = C₁₂ + C₁₃ + C₂₃ = 302.0 and D = C₄₄ + C₅₅ + C₆₆ = 218.3 GPa, the bulk modulus is (A + 2B)/9 = 147.9 GPa and the shear modulus (A − B + 3D)/15 = 72.0 GPa. Reuss's bound gives every grain the same stress. The same sums of the compliance are A′ = 16.83, B′ = -4.91 and D′ = 42.00 per TPa, so the bulk modulus is 1/(A′ + 2B′) = 142.5 GPa and the shear modulus 15/(4A′ − 4B′ + 3D′) = 70.4 GPa.

Hill's means of the two bounds are K = 145.2 GPa and G = 71.2 GPa. Young's modulus is then 9KG/(3K + G) = 183.6 GPa, and Poisson's ratio (3K − 2G)/(6K + 2G) = 0.289. The universal index of anisotropy comes from the ratios of the bounds, as 5 × 72.000/70.439 + 147.910/142.456 − 6 = 0.15, where an isotropic solid has 0.

Pugh's ratio K/G is 2.04. The larger it is, the more easily the crystal shears for its resistance to compression.

### How it depends on direction

Written with four indices, C_ijkl is the entry of Voigt's matrix, and S_ijkl is that of the compliance above, halved for each of its two pairs of indices that is a shear. Along a unit vector n, Young's modulus is 1/(S_ijkl n_i n_j n_k n_l), and the linear compressibility, by which a pressure shortens that direction, is S_ijkk n_i n_j. The shear modulus and Poisson's ratio also depend on a second direction at right angles, so the table has their ranges. The squares of the three sound speeds are the eigenvalues of C_ijkl n_j n_l over the density. The directions are those of the conventional cell.

| direction | Young's modulus (GPa) | linear compressibility (1/TPa) | shear modulus (GPa) | Poisson's ratio | sound speeds (km/s) |
| --- | --- | --- | --- | --- | --- |
| [1 0 0] | 191.9 | 2.28 | 66.2 to 79.0 | 0.18 to 0.39 | 3.14, 3.43, 6.14 |
| [0 1 0] | 166.5 | 3.07 | 69.0 to 77.0 | 0.12 to 0.37 | 3.21, 3.39, 5.68 |
| [0 0 1] | 182.6 | 1.74 | 64.6 to 69.6 | 0.29 to 0.39 | 3.10, 3.26, 6.17 |
| [1 1 0] | 173.0 | 2.65 | 68.2 to 79.9 | 0.16 to 0.38 | 3.19, 3.46, 5.86 |
| [1 −1 0] | 181.2 | 2.77 | 67.0 to 80.2 | 0.15 to 0.34 | 3.14, 3.45, 5.95 |
| [1 0 1] | 180.8 | 1.97 | 65.1 to 78.8 | 0.28 to 0.36 | 3.13, 3.45, 6.10 |
| [1 0 −1] | 178.6 | 1.91 | 68.4 to 70.9 | 0.27 to 0.39 | 3.19, 3.28, 6.12 |
| [0 1 1] | 186.6 | 2.79 | 62.4 to 65.8 | 0.15 to 0.32 | 3.07, 3.13, 5.90 |
| [0 1 −1] | 189.5 | 1.53 | 65.1 to 72.1 | 0.35 to 0.36 | 3.12, 3.28, 6.30 |
| [1 1 1] | 181.2 | 2.62 | 64.3 to 73.7 | 0.16 to 0.36 | 3.10, 3.35, 5.91 |
| [1 1 −1] | 185.2 | 1.93 | 63.0 to 78.0 | 0.27 to 0.38 | 3.07, 3.41, 6.16 |
| [1 −1 1] | 190.0 | 1.51 | 68.3 to 74.3 | 0.34 to 0.38 | 3.21, 3.34, 6.32 |
| [1 −1 −1] | 166.4 | 2.77 | 63.4 to 78.1 | 0.25 to 0.29 | 3.08, 3.43, 5.74 |

Over all directions, given as Cartesian unit vectors, Young's modulus runs from 154.9 GPa along (-0.13, 0.91, 0.38) to 205.1 GPa along (0.93, -0.33, -0.14), and the linear compressibility runs from 1.37 per TPa along (0.10, -0.35, 0.93) to 3.38 per TPa along (0.13, 0.93, 0.34). The shear modulus runs from 61.8 to 84.4 GPa, and Poisson's ratio from 0.10 to 0.41.

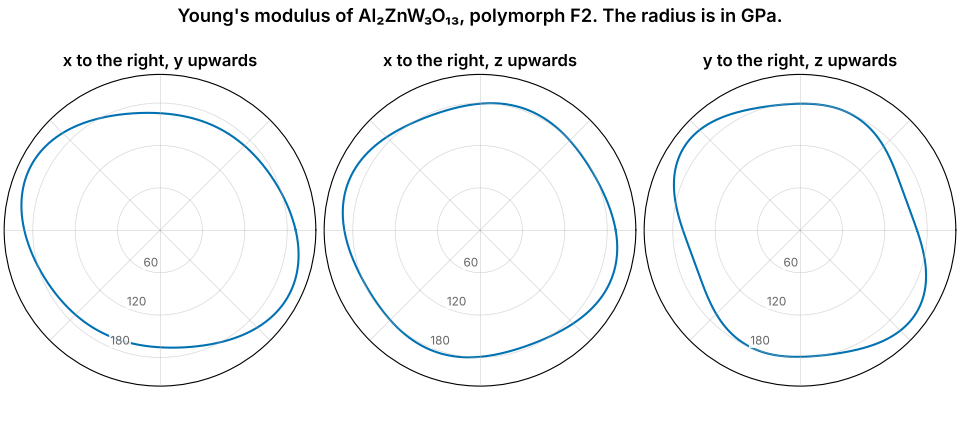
Young's modulus of polymorph F2 along each direction in the three Cartesian planes. An isotropic solid would give three equal circles. Over all directions, in these planes or not, it runs from 154.9 to 205.1 GPa.

### Sound and the Debye temperature

With the standard atomic masses, the cell's 1757.70 u in 432.93 Å³ make a density ρ of 6.742 g/cm³. In a polycrystal the longitudinal speed is √((K + 4G/3)/ρ) = 5.968 km/s and the transverse √(G/ρ) = 3.250 km/s. With these as v_l and v_t, Debye's mean speed is v = [(2/v_t³ + 1/v_l³)/3]^(−1/3) = 3.625 km/s. Averaging the single crystal's own 1/v³ over directions gives 3.621 km/s instead. With 38 atoms in the cell, Debye's wave number is k_D = (6π² N/V)^(1/3) = 1.7322 per Å, and the Debye temperature is ħ k_D v/k_B = 480 K. It governs the lattice's heat capacity at low temperatures, and ignores the optical branches.

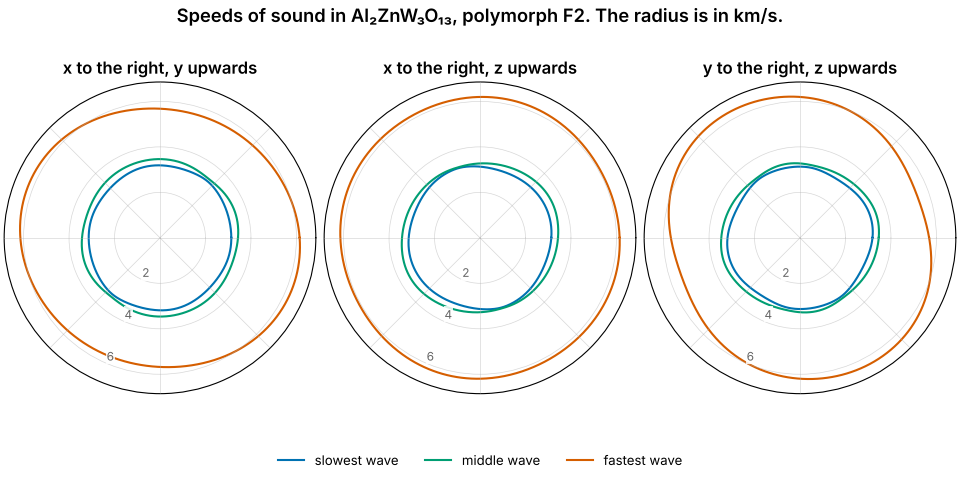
The phase speeds of the three sound waves of polymorph F2 along each direction in the three Cartesian planes. In these planes the slowest falls to 3.05 km/s, and the fastest reaches 6.35 km/s.

For error bars, the working above was repeated on 1,000 tensors. In each, every independent constant was shifted by a Gaussian draw with a standard deviation of 0.40 GPa. The noise in the pressure, 0.22 GPa, was drawn once for all the constants whose indices are both at most 3, and separately for each that has one such index. Half the range that holds the middle 68% of the results gives K = 145.2 ± 0.3 GPa, G = 71.2 ± 0.2 GPa, a Young's modulus of 183.6 ± 0.4 GPa, a Poisson's ratio of 0.289 ± 0.001, a longitudinal speed of 5.968 ± 0.004 km/s, a transverse speed of 3.250 ± 0.004 km/s and a Debye temperature of 480 ± 1 K. These leave out the uncertainty of Hill's mean itself, which the bounds put within ±2.7 GPa for K and ±0.8 GPa for G.

### Films

A film that is held to a substrate has an equal strain e in its plane and no stress on its faces. Its energy per volume is M e², where M is the plane's biaxial modulus, and its strain along the normal is proportional to e. The tensor gives these for the low-index planes:

| plane | biaxial modulus (GPa) | normal strain over e | energy at a misfit of 2% (meV/atom) |
| --- | --- | --- | --- |
| (1 0 0) | 280.1 | -0.72 | 8.0 |
| (0 1 0) | 292.0 | -0.82 | 8.3 |
| (0 0 1) | 215.6 | -0.85 | 6.1 |
| (1 1 0) | 262.9 | -0.84 | 7.5 |
| (1 0 1) | 233.8 | -0.81 | 6.6 |
| (1 0 −1) | 260.9 | -0.81 | 7.4 |
| (1 −1 0) | 285.9 | -0.78 | 8.1 |
| (0 1 1) | 296.5 | -0.89 | 8.4 |
| (0 1 −1) | 246.8 | -0.75 | 7.0 |
| (1 1 1) | 274.9 | -0.81 | 7.8 |
| (1 1 −1) | 234.4 | -0.83 | 6.7 |
| (1 −1 1) | 264.4 | -0.73 | 7.5 |
| (1 −1 −1) | 281.2 | -0.88 | 8.0 |

### How far to trust it

These are the constants of a perfect crystal at 0 K without vibrations. Warming usually softens a crystal, and pores soften a polycrystal much more. No error bar here covers the functional's own error. The cell has no centre of inversion, so a strain may polarise it. These constants are at zero electric field, and the sound speeds leave out the stiffening that such a polarisation would bring.

## Compression and biaxial strain of Al2ZnW3O13, polymorph F2

The elastic constants hold for small strains. These calculations go further, to see how the crystal stiffens under pressure, which of its bonds give way, and what it would cost to hold it to a substrate. They also follow its gap.

The values are for this polymorph's structure F2-1.

### The set-up

The settings and the unstrained structure are those of the elastic constants: VASP with plane waves up to 600 eV and r²SCAN+rVV10, in a cell of 38 atoms with a 3×3×2 k-mesh. There is no spin polarisation or spin–orbit coupling. Normal stresses first have the finite basis's offset taken off, which the strained cells put at 0.361 GPa, with tension positive, times the unstrained volume over the cell's own. The unstrained cell keeps a stress of -0.030 -0.059 -0.052 -0.021 0.012 0.002 GPa, with tension positive and in the order xx, yy, zz, yz, xz, xy. All pressures, stresses and energies here are counted from the unstrained cell's. A gap is the least over the k-mesh and the two k-points at which an earlier k-mesh had its band edges, so an edge that moved elsewhere, or to another k-point that was equivalent before the strain, would be missed. The k-points are in the calculated cell's reciprocal vectors. A relaxation starts from a guess in the open learned potential PET-OMat, as far as that stays near the start, and DFT takes it to forces under 10 meV/Å, or 20 after eight points. One that doesn't get there may end by repeating its best geometry. For each point the listings have VASP's last cycle, its energy in eV and its stress, and then the largest force. The stress is in kbar, in the order xx, yy, zz, xy, yz, zx, and is positive in compression, so a tenth of the mean of the first three is a pressure in GPa. The unstrained cell's last point was:

```
DAV:  14    -0.607723766105E+03   -0.14265E-07   -0.21690E-09  1856   0.114E-03
   1 F= -.60772377E+03 E0= -.60772377E+03  d E =-.909879E-61
  in kB      -3.31466    -3.02215    -3.09359    -0.01552     0.20985    -0.12340
```

The levels, in eV, are:

```
on the mesh  k = 0.0000 0.3333 0.5000  highest filled 3.7167  lowest empty 7.2127
on the mesh  k = -0.3333 0.3333 0.5000  highest filled 3.6859  lowest empty 7.1684
at an edge   k = 0.0000 0.5000 0.3333  highest filled 3.7233  lowest empty 7.1915
at an edge   k = 0.2500 0.5000 0.3333  highest filled 3.6998  lowest empty 7.1715
```

The gap is 7.1684 − 3.7233 = 3.4451 eV.

### Under pressure

At each pressure the cell and the atoms relax to the least enthalpy, E + PV. The cell keeps its atoms and whatever symmetry it has, so a transition that needs a larger or less symmetric one would not show. Space groups are those found within 0.01 Å.

At a target of 2.00 GPa the points were:

```
point 1
DAV:  11    -0.607687695633E+03    0.11865E-05   -0.12903E-06  2472   0.233E-02
   1 F= -.60768770E+03 E0= -.60768770E+03  d E =-.335804E-30
  in kB      14.13940    15.17004    14.51664     0.00546    -0.09710    -0.05207
  largest force 47.9 meV/Å
point 2
DAV:   8    -0.607686784052E+03    0.17716E-05   -0.11809E-05  3464   0.279E-02
   1 F= -.60768678E+03 E0= -.60768678E+03  d E =-.189332E-14
  in kB      16.75790    16.94283    16.99268    -0.07732     0.28364    -0.07384
  largest force 19.9 meV/Å
point 3
DAV:   9    -0.607684902043E+03   -0.43861E-06   -0.18170E-06  2280   0.229E-02
   1 F= -.60768490E+03 E0= -.60768490E+03  d E =-.124171E-10
  in kB      16.79848    17.06236    16.97666    -0.03775     0.21211    -0.09855
  largest force 10.1 meV/Å
point 4
DAV:   9    -0.607685901822E+03    0.41570E-06   -0.95543E-07  2112   0.151E-02
   1 F= -.60768590E+03 E0= -.60768590E+03  d E =-.930394E-82
  in kB      16.85198    17.20887    17.07744    -0.00043     0.21345    -0.12191
  largest force 8.2 meV/Å
```

The last point's cell, positions and forces are:

```
  volume of cell :      427.04
      direct lattice vectors                 reciprocal lattice vectors
     7.245915162 -0.001625099  0.002525199     0.137996629 -0.076783502 -0.014512545
     3.568888098  6.415649489 -0.008372614     0.000039722  0.155828895 -0.013695739
     1.414817662  0.806844647  9.184309808    -0.000037906  0.000163168  0.108872849

 POSITION                                       TOTAL-FORCE (eV/Angst)
 -----------------------------------------------------------------------------------
      4.34666      4.60875      1.34046         0.001579      0.002111     -0.002432
      3.82724      1.27251      8.09134        -0.002283     -0.003447     -0.002027
      9.65640      5.85646      8.14140        -0.001288      0.000180     -0.001107
      7.13876      5.06284      8.31944         0.000891     -0.001964     -0.001895
      0.99221      0.82071      1.11250         0.003209      0.000312     -0.000587
      9.26344      6.40915      1.23080         0.003792      0.000346      0.003848
      5.14209      2.69978      6.12612        -0.001994     -0.006127      0.000043
      2.64730      0.41663      3.18880         0.000434      0.003862      0.001680
      5.10737      1.37255      3.34547         0.003098      0.004414      0.002331
     10.26999      4.47095      5.96896        -0.001488     -0.000705     -0.000420
      5.57780      5.40921      6.20161         0.000507     -0.004171      0.000335
      3.14545      3.23058      3.33985         0.000739      0.005149     -0.001666
      6.24377      2.66536      1.15778         0.003522      0.002039      0.002434
      8.71144      3.50423      1.21535         0.004293      0.002240     -0.003732
      6.79602      5.42413      1.11810         0.002510      0.001209      0.001654
      4.93655      6.85484      8.31019        -0.000634      0.000152     -0.000572
      6.76879      2.41876      8.12962        -0.003449     -0.001799      0.004602
      9.23179      3.20953      8.26217        -0.003467     -0.001972     -0.000144
      5.79889      3.89486      3.64428        -0.005812      0.004919      0.003038
      8.50318      5.08412      3.63740        -0.003590      0.002621      0.003145
      7.26184      0.67961      5.75765         0.001196     -0.002001     -0.004595
      2.52149      2.09544      5.71496        -0.000464     -0.005365     -0.001385
      8.14839      2.34882      3.67871        -0.002847      0.004713     -0.002383
      7.68478      3.74604      5.83552        -0.003385     -0.007266      0.000580
      4.50948      4.14681      7.99956        -0.001370     -0.000666     -0.000203
      3.63090      1.78771      1.38328         0.000510      0.000316      0.000193
      5.15446      5.72654      0.13015         0.000188      0.000222     -0.000151
      9.17785      3.66548      4.69320         0.000150      0.000323      0.000144
      6.61001      1.11936      0.15500         0.000014     -0.000407      0.000120
      7.32047      3.94229      0.11017         0.000128      0.000088     -0.000009
      6.37640      2.04948      4.63917         0.000561      0.000012     -0.000072
      5.62834      6.78378      4.92878         0.000208      0.000353      0.001155
      1.92485      2.06361      2.14262         0.001493     -0.000405     -0.003213
      6.41624      3.83281      7.08167         0.000726      0.000560      0.002204
      7.95438      6.26895      2.43031         0.001256      0.002133     -0.000769
      4.83561      3.23318      2.34679         0.000421     -0.000048     -0.000212
      3.44266      2.72575      7.17155         0.002220     -0.000731     -0.000313
     11.06578      5.90006      7.07547        -0.001573     -0.001198      0.000381
 -----------------------------------------------------------------------------------
    total drift:                               -0.006091      0.001100      0.002440
```

The levels, in eV, are:

```
on the mesh  k = 0.0000 0.3333 0.5000  highest filled 3.8611  lowest empty 7.3728
on the mesh  k = -0.3333 0.3333 0.5000  highest filled 3.8259  lowest empty 7.3338
at an edge   k = 0.0000 0.5000 0.3333  highest filled 3.8675  lowest empty 7.3521
at an edge   k = 0.2500 0.5000 0.3333  highest filled 3.8410  lowest empty 7.3387
```

The gap is 7.3338 − 3.8675 = 3.4663 eV.

At a target of 5.00 GPa the points were:

```
point 1
DAV:  11    -0.607511510732E+03    0.17133E-05   -0.13715E-06  2480   0.202E-02
   1 F= -.60751151E+03 E0= -.60751151E+03  d E =-.111612E-41
  in kB      40.66104    42.95287    40.85481    -0.05507    -0.35955    -0.16607
  largest force 118.9 meV/Å
point 2
DAV:  10    -0.607511049803E+03   -0.10458E-05   -0.20621E-06  2480   0.175E-02
   1 F= -.60751105E+03 E0= -.60751105E+03  d E =-.129915E-33
  in kB      46.59309    46.53340    46.87337    -0.18844     0.68623    -0.04773
  largest force 57.1 meV/Å
point 3
DAV:  10    -0.607499943444E+03    0.88679E-06   -0.10014E-06  2304   0.237E-02
   1 F= -.60749994E+03 E0= -.60749994E+03  d E =-.614920E-34
  in kB      47.17154    47.38768    47.37711    -0.08206     0.14509     0.01716
  largest force 19.5 meV/Å
point 4
DAV:   6    -0.607500369412E+03   -0.13918E-05   -0.13022E-05  3688   0.517E-02
   1 F= -.60750037E+03 E0= -.60750037E+03  d E =-.435379E-33
  in kB      46.63735    47.00341    46.90108    -0.00601     0.13298    -0.07183
  largest force 8.0 meV/Å
```

The last point's cell, positions and forces are:

```
  volume of cell :      418.69
      direct lattice vectors                 reciprocal lattice vectors
     7.200804108 -0.004253786  0.001946360     0.138831597 -0.077480914 -0.014755340
     3.544336756  6.355444524 -0.024379138     0.000096501  0.157240318 -0.013365911
     1.405001471  0.776322743  9.143022115    -0.000029297  0.000435763  0.109340528

 POSITION                                       TOTAL-FORCE (eV/Angst)
 -----------------------------------------------------------------------------------
      4.29851      4.57494      1.32487        -0.000085      0.003781      0.000352
      3.81506      1.21902      8.05262        -0.001178     -0.002342     -0.000067
      9.57271      5.79772      8.08182         0.001983     -0.001243      0.002488
      7.08817      4.98112      8.28164        -0.001104      0.000151     -0.001538
      0.98913      0.81839      1.10019        -0.000474      0.000492      0.001254
      9.22681      6.33298      1.22086        -0.002956      0.002006     -0.002726
      5.09647      2.63041      6.08307        -0.005683      0.000126     -0.000674
      2.62948      0.42049      3.16267        -0.000523     -0.002271     -0.000770
      5.08133      1.37521      3.33343        -0.000939     -0.000790     -0.001037
     10.19842      4.39777      5.93177         0.000801     -0.000960     -0.000419
      5.54326      5.32347      6.16633        -0.001103     -0.001555     -0.000760
      3.13234      3.21037      3.32797         0.000326     -0.002365      0.001390
      6.22112      2.64751      1.16036        -0.001387     -0.000890     -0.002693
      8.68685      3.50369      1.18544        -0.003342      0.000872      0.001075
      6.75113      5.37208      1.10515         0.000096     -0.000771     -0.000146
      4.90801      6.76888      8.25240        -0.001157     -0.000209     -0.000930
      6.69345      2.33737      8.10412         0.001499     -0.000646     -0.001616
      9.15574      3.14628      8.21452        -0.001204      0.001664      0.001659
      5.76704      3.91330      3.63754         0.002020     -0.003834      0.000183
      8.44741      5.04269      3.64012         0.003125     -0.006892     -0.002688
      7.22134      0.64206      5.70202        -0.001139      0.003990      0.003344
      2.48993      2.02791      5.67221         0.000572      0.003383      0.002098
      8.08541      2.33723      3.63488         0.003445     -0.002935      0.001530
      7.62982      3.66659      5.80919        -0.000124      0.002997     -0.000328
      4.46833      4.08077      7.96143         0.003249      0.001649     -0.000450
      3.62629      1.77197      1.36300        -0.001180      0.000556     -0.001385
      5.12063      5.67207      0.11931        -0.000016      0.000023      0.000420
      9.10925      3.61336      4.66555         0.000081      0.000486     -0.000634
      6.56826      1.10940      0.15203         0.000083      0.000286     -0.000451
      7.28242      3.90573      0.09836         0.000460     -0.000419      0.000614
      6.35446      2.03028      4.61419        -0.000028      0.000661     -0.000058
      5.57681      6.65123      4.86376        -0.000225      0.002563      0.002117
      1.92388      2.05995      2.11431        -0.001506     -0.002980      0.001505
      6.36425      3.75775      7.05707         0.003014      0.006536      0.002866
      7.91191      6.20738      2.40980        -0.002053      0.002912     -0.001826
      4.81840      3.22346      2.34520         0.001278     -0.003275      0.003080
      3.41086      2.65620      7.12126         0.003416      0.001184     -0.004844
     10.98640      5.82673      7.02642         0.001959     -0.001939      0.000068
 -----------------------------------------------------------------------------------
    total drift:                                0.005257     -0.000103      0.003932
```

The levels, in eV, are:

```
on the mesh  k = 0.0000 0.3333 0.5000  highest filled 4.0760  lowest empty 7.6027
on the mesh  k = -0.3333 0.3333 0.5000  highest filled 4.0321  lowest empty 7.5757
at an edge   k = 0.0000 0.5000 0.3333  highest filled 4.0824  lowest empty 7.5831
at an edge   k = 0.2500 0.5000 0.3333  highest filled 4.0484  lowest empty 7.5829
```

The gap is 7.5757 − 4.0824 = 3.4933 eV.

At a target of 10.00 GPa the points were:

```
point 1
DAV:  12    -0.606743727895E+03   -0.83739E-07   -0.24852E-06  2456   0.306E-02
   1 F= -.60674373E+03 E0= -.60674373E+03  d E =-.192760E-12
  in kB      85.31077    88.74869    83.32388     1.00352    -0.75871     0.30994
  largest force 308.7 meV/Å
point 2
DAV:  10    -0.606753789771E+03   -0.15638E-05   -0.18112E-05  4928   0.178E-02
   1 F= -.60675379E+03 E0= -.60675379E+03  d E =-.828368E-14
  in kB      94.50394    95.18651    92.73420    -0.54163     1.71517    -0.04562
  largest force 333.9 meV/Å
point 3
DAV:  10    -0.606747944182E+03   -0.74388E-06   -0.11215E-05  3664   0.175E-02
   1 F= -.60674794E+03 E0= -.60674794E+03  d E =-.264163E-12
  in kB      98.41406    99.05182    98.71695     0.11995     1.48295     0.44586
  largest force 88.0 meV/Å
point 4
DAV:   9    -0.606766771707E+03   -0.14845E-05   -0.50111E-06  2952   0.550E-02
   1 F= -.60676677E+03 E0= -.60676677E+03  d E =-.363014E-82
  in kB      97.22396    97.92052    97.84247     0.06915     0.12206    -0.20020
  largest force 80.7 meV/Å
point 5
DAV:   8    -0.606797173598E+03    0.12156E-05   -0.12962E-06  2528   0.125E-02
   1 F= -.60679717E+03 E0= -.60679717E+03  d E =-.162387E-21
  in kB      94.09702    95.81799    93.89498     0.38093     1.11401     0.06563
  largest force 113.1 meV/Å
point 6
DAV:  10    -0.606822035598E+03    0.46393E-06   -0.18062E-06  2448   0.183E-02
   1 F= -.60682204E+03 E0= -.60682204E+03  d E =-.155580E-21
  in kB      94.60166    95.28479    94.61251     0.12343     1.03922    -0.45303
  largest force 95.8 meV/Å
point 7
DAV:  10    -0.606888425382E+03   -0.18449E-05   -0.16724E-06  2480   0.262E-02
   1 F= -.60688843E+03 E0= -.60688843E+03  d E =-.463917E-21
  in kB      94.82638    95.78667    95.65317     0.32721     1.17049    -0.21228
  largest force 167.9 meV/Å
point 8
DAV:   9    -0.606888923617E+03   -0.64384E-06   -0.24656E-06  2536   0.351E-02
   1 F= -.60688892E+03 E0= -.60688892E+03  d E =-.411458E-81
  in kB      97.17036    96.86919    98.28794    -0.08621    -0.09155    -0.39108
  largest force 136.1 meV/Å
point 9
DAV:   7    -0.606893054440E+03    0.56507E-06   -0.41104E-06  3016   0.218E-02
   1 F= -.60689305E+03 E0= -.60689305E+03  d E =-.933242E-21
  in kB      97.50492    98.02293    97.69600     0.11798     0.24715    -0.15963
  largest force 51.7 meV/Å
point 10
DAV:   7    -0.606903731023E+03    0.82677E-07   -0.67653E-06  3120   0.249E-02
   1 F= -.60690373E+03 E0= -.60690373E+03  d E =-.265314E-20
  in kB      96.35139    96.63832    96.36908    -0.01645     0.08433    -0.12109
  largest force 34.1 meV/Å
point 11
DAV:   9    -0.606907147257E+03    0.35259E-06   -0.96863E-07  2152   0.127E-02
   1 F= -.60690715E+03 E0= -.60690715E+03  d E =-.173823E-20
  in kB      96.34316    96.63854    96.65665    -0.00693     0.23488    -0.15784
  largest force 11.7 meV/Å
```

The last point's cell, positions and forces are:

```
  volume of cell :      406.07
      direct lattice vectors                 reciprocal lattice vectors
     7.131942336 -0.008428112  0.002838386     0.140127438 -0.078598839 -0.015237089
     3.506721363  6.262261208 -0.053722725     0.000193508  0.159469369 -0.012705507
     1.392211931  0.721768931  9.080270453    -0.000042657  0.000968057  0.110058470

 POSITION                                       TOTAL-FORCE (eV/Angst)
 -----------------------------------------------------------------------------------
      4.22652      4.52515      1.30427         0.002196     -0.003388      0.003982
      3.79782      1.12893      7.99206        -0.001333     -0.004942     -0.001898
      9.44891      5.69403      7.99130        -0.000947     -0.000894     -0.000941
      7.01159      4.84603      8.22664         0.000324     -0.001347      0.003775
      0.98391      0.81806      1.08200         0.001033      0.001752     -0.003310
      9.16755      6.22134      1.19995         0.000987      0.000416      0.004149
      5.03009      2.51654      6.01323         0.000351     -0.001514     -0.000767
      2.60829      0.43450      3.12326         0.001719      0.001169     -0.011546
      5.04074      1.38137      3.31206        -0.000453      0.002355      0.001214
     10.09433      4.27332      5.87632         0.000082     -0.002184     -0.000802
      5.49514      5.19098      6.11594         0.003708      0.000256      0.004853
      3.11291      3.18063      3.30954         0.000660      0.001848     -0.001064
      6.18363      2.62053      1.16199        -0.001016      0.001634      0.002156
      8.64209      3.50593      1.14575         0.001976     -0.001521     -0.001653
      6.68132      5.29297      1.08319         0.000837     -0.000093      0.000454
      4.86697      6.62772      8.16418        -0.000451     -0.001238      0.003248
      6.58857      2.20284      8.05710        -0.000379     -0.002070      0.001135
      9.04462      3.04326      8.14111        -0.001354     -0.001635     -0.001811
      5.71916      3.94535      3.62736        -0.009051      0.003003     -0.002520
      8.36719      4.98118      3.64247        -0.002467      0.003481      0.000390
      7.15610      0.56764      5.61808         0.002757      0.000930     -0.000271
      2.43901      1.91181      5.60316         0.002538     -0.003895     -0.004093
      7.98961      2.31499      3.56865        -0.002861      0.002655     -0.001075
      7.54679      3.54656      5.76674        -0.000366     -0.003011     -0.000589
      4.40904      3.96926      7.89956        -0.000269      0.000395     -0.001045
      3.61904      1.75302      1.32829         0.002193      0.003989      0.001929
      5.06867      5.58897      0.10041         0.000350     -0.000020     -0.001346
      9.00380      3.52969      4.62333        -0.000613      0.001752      0.000907
      6.50351      1.09529      0.14768        -0.000173     -0.001203     -0.000176
      7.22397      3.84907      0.07862         0.001112     -0.000048     -0.000771
      6.32278      1.97968      4.57864        -0.000412     -0.002849     -0.000518
      5.49438      6.42132      4.74609        -0.003588      0.001745      0.010506
      1.92471      2.05726      2.06927        -0.000893      0.002867     -0.002017
      6.28557      3.63538      7.01893        -0.001833     -0.000137     -0.000993
      7.84790      6.11103      2.37543         0.001232      0.001287     -0.001445
      4.79411      3.21085      2.34302         0.003168      0.004539      0.004133
      3.36165      2.53721      7.03792        -0.001727     -0.000328     -0.005254
     10.86874      5.70507      6.95196         0.002965     -0.003753      0.003072
 -----------------------------------------------------------------------------------
    total drift:                                0.004998      0.002476     -0.011153
```

The levels, in eV, are:

```
on the mesh  k = 0.0000 0.3333 0.5000  highest filled 4.4255  lowest empty 7.9722
on the mesh  k = -0.3333 0.3333 0.5000  highest filled 4.3662  lowest empty 7.9630
at an edge   k = 0.0000 0.5000 0.3333  highest filled 4.4331  lowest empty 7.9546
at an edge   k = 0.2500 0.5000 0.3333  highest filled 4.3813  lowest empty 7.9720
```

The gap is 7.9546 − 4.4331 = 3.5215 eV.

Together, the points are:

| pressure (GPa) | volume (Å³/atom) | energy (meV/atom) | a, b, c (Å) | space group | gap (eV) | Al–O (Å) | W–O (Å) | Zn–O (Å) |
| --- | --- | --- | --- | --- | --- | --- | --- | --- |
| 0.000 | 11.393 | 0.00 | 7.2782, 7.3857, 9.3593 | P1 | 3.445 | 1.9037 | 1.9383 | 1.9862 |
| 2.024 | 11.238 | 1.00 | 7.2459, 7.3415, 9.3276 | P1 | 3.466 | 1.8954 | 1.9347 | 1.9791 |
| 5.011 | 11.018 | 5.88 | 7.2008, 7.2770, 9.2829 | P1 | 3.493 | 1.8841 | 1.9295 | 1.9713 |
| 9.993 | 10.686 | 21.49 | 7.1319, 7.1775, 9.2147 | P1 | 3.522 | 1.8674 | 1.9217 | 1.9648 |

By 9.99 GPa the crystal's lengths have changed by -2.11% on average, and its mean bond lengths by -1.91% for Al–O, -0.86% for W–O and -1.08% for Zn–O. The columns of bonds follow the same pairs of atoms at every pressure, those that at rest are within 1.2 times an atom's nearest distance and under 1 Å longer than the sum of the covalent radii, or else under 1.1 times that sum, counting only a cation's distances to anions.

The Birch–Murnaghan equation of third order is P = (3K/2)(x⁷ − x⁵)[1 + (3/4)(K′ − 4)(x² − 1)], with x = (V₀/V)^(1/3). With V₀ held at 11.393 Å³/atom, a fit to 4 points gives K = 143.9 ± 1.1 GPa and K′ = 2.58 ± 0.25, where the error bars are the standard errors of the fit. It returns the pressures 0.000 2.005 5.023 9.991 GPa, and misses none by more than 0.018. A single crystal under pressure has the same stress everywhere, so K should equal Reuss's bound from the elastic tensor, which is 142.5 GPa.

The parabola through the three points nearest to zero pressure gives the gap a slope of +11.1 ± 0.5 meV/GPa. Against the logarithm of the volume the slope, which is the gap's deformation potential, is -1.62 ± 0.08 eV. The error bar is the largest change as further points join the fit.

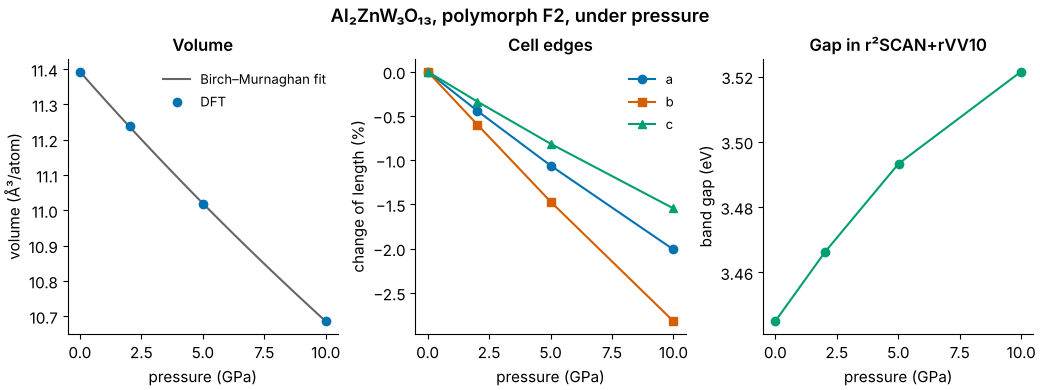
The volume of polymorph F2 against pressure (left), and the change in its cell's edges (middle) and its gap in DFT (right). That is the conventional P1 cell of these runs, whose a, b and c at rest are 7.28, 7.39 and 9.36 Å. At 9.99 GPa the volume is 6.2% smaller than at rest.

### As a strained film

The (0 0 1) planes are the lattice's most widely spaced, with the normal (0.00, 0.00, 1.00), and are the one orientation tried for a film. That plane is stretched or squeezed equally in all directions, as a substrate would hold it, with a positive misfit for a stretch, while the atoms, the thickness and the tilt of the cell's third axis relax. The cell is bulk crystal, with no surface or interface.

At a misfit of -2.0% the points were:

```
point 1
DAV:  12    -0.607472368493E+03   -0.27771E-06   -0.16667E-06  2440   0.246E-02
   1 F= -.60747237E+03 E0= -.60747237E+03  d E =-.439990E-30
  in kB      37.33368    32.68499   -12.35094    -3.10489    -0.46645     0.35403
  largest force 133.6 meV/Å
point 2
DAV:  11    -0.607480583835E+03   -0.16704E-05   -0.32847E-06  2352   0.185E-02
   1 F= -.60748058E+03 E0= -.60748058E+03  d E =-.874719E-25
  in kB      45.01901    39.55763    -3.28490    -2.85183     0.30813    -0.14361
  largest force 68.8 meV/Å
point 3
DAV:   7    -0.607482491577E+03   -0.17355E-05   -0.12965E-05  4144   0.308E-02
   1 F= -.60748249E+03 E0= -.60748249E+03  d E =-.222983E-25
  in kB      44.74485    39.44436    -2.15165    -2.76304     0.16818     0.00812
  largest force 24.7 meV/Å
point 4
DAV:   7    -0.607482477585E+03   -0.67383E-06   -0.59980E-06  3016   0.148E-02
   1 F= -.60748248E+03 E0= -.60748248E+03  d E =-.355905E-24
  in kB      43.65611    38.64714    -3.47066    -2.77116     0.15222    -0.07960
  largest force 17.3 meV/Å
point 5
DAV:   7    -0.607482690582E+03   -0.15454E-05   -0.38017E-06  2632   0.140E-02
   1 F= -.60748269E+03 E0= -.60748269E+03  d E =-.912554E-24
  in kB      43.50590    38.49207    -3.70716    -2.83396     0.18061    -0.12319
  largest force 11.9 meV/Å
point 6
DAV:   9    -0.607482658920E+03    0.63684E-06   -0.27342E-06  2320   0.113E-02
   1 F= -.60748266E+03 E0= -.60748266E+03  d E =-.829747E-24
  in kB      44.19505    39.03885    -2.86862    -2.85049     0.22040    -0.07760
  largest force 13.4 meV/Å
point 7
DAV:   7    -0.607482695730E+03   -0.11925E-05   -0.10239E-06  2344   0.700E-03
   1 F= -.60748270E+03 E0= -.60748270E+03  d E =-.717752E-24
  in kB      43.72868    38.62613    -3.34237    -2.82579     0.20338    -0.09465
  largest force 3.4 meV/Å
```

The last point's cell, positions and forces are:

```
  volume of cell :      422.88
      direct lattice vectors                 reciprocal lattice vectors
     7.132642335  0.000792355 -0.002007057     0.140205139 -0.077944364 -0.014273758
     3.515212248  6.327060629 -0.021570843    -0.000021253  0.158018262 -0.013146749
     1.387153989  0.779604282  9.368265563     0.000029989  0.000347145  0.106710016

 POSITION                                       TOTAL-FORCE (eV/Angst)
 -----------------------------------------------------------------------------------
      4.25346      4.55053      1.34955        -0.001037     -0.001895     -0.002660
      3.78091      1.22805      8.24568         0.000421      0.000366      0.001472
      9.49211      5.78188      8.28472         0.000448     -0.000068      0.000950
      7.02323      4.96821      8.49304         0.000072     -0.000137     -0.000140
      0.98289      0.81662      1.11554         0.000102     -0.000138      0.000113
      9.13843      6.29888      1.24765        -0.000096     -0.000253     -0.000214
      5.05378      2.64143      6.24769        -0.000300     -0.000378     -0.000439
      2.58304      0.39281      3.24063         0.000686      0.000811      0.000529
      5.06194      1.35516      3.38541         0.001205      0.000086     -0.000492
     10.09517      4.40581      6.08563        -0.001003     -0.000175      0.000257
      5.51209      5.34370      6.34281        -0.000267     -0.000605     -0.000030
      3.10123      3.18351      3.40558        -0.000074      0.000237      0.000132
      6.15495      2.63234      1.16877         0.000287      0.000081      0.000806
      8.59982      3.48269      1.23747         0.001169     -0.000249     -0.001014
      6.68847      5.35197      1.12347        -0.000154     -0.000480      0.000678
      4.85997      6.74890      8.46694        -0.000055      0.000012     -0.000080
      6.63125      2.34099      8.29403        -0.000459     -0.000194      0.000830
      9.07485      3.15418      8.41786        -0.000511      0.000002      0.001055
      5.70721      3.88789      3.69330        -0.001443      0.001724     -0.000109
      8.37380      5.01609      3.70703         0.000522      0.001149      0.000763
      7.13345      0.67975      5.87498        -0.000221     -0.000422     -0.001164
      2.47600      2.02284      5.81805        -0.000068     -0.000255      0.000059
      7.99552      2.32213      3.73277        -0.000440      0.000786      0.000144
      7.55924      3.66665      5.94886        -0.001130     -0.000580     -0.001021
      4.43541      4.07282      8.12551        -0.000112      0.000402      0.000905
      3.58340      1.74965      1.44117        -0.000358     -0.000238     -0.000260
      5.07541      5.64890      0.12047         0.000084     -0.000035     -0.000127
      9.03570      3.60464      4.77904        -0.000058     -0.000118      0.000271
      6.48912      1.09792      0.15259        -0.000033      0.000104     -0.000008
      7.23407      3.89888      0.10066        -0.000177     -0.000010     -0.000191
      6.25217      2.04520      4.73982        -0.000383     -0.000222      0.000387
      5.55629      6.61670      4.97629         0.000780      0.000916      0.000575
      1.87222      2.03976      2.19797         0.000733      0.000154     -0.000450
      6.32432      3.75876      7.23504         0.001133      0.001713     -0.000991
      7.84241      6.17390      2.46129        -0.000579     -0.002343     -0.000372
      4.77314      3.20723      2.37948         0.000298     -0.000351      0.001667
      3.36651      2.65004      7.29725         0.000380      0.000420     -0.001472
     10.88218      5.83196      7.19299         0.000638      0.000182     -0.000357
 -----------------------------------------------------------------------------------
    total drift:                                0.005228      0.000468      0.003863
```

The levels, in eV, are:

```
on the mesh  k = 0.0000 0.3333 0.5000  highest filled 3.9922  lowest empty 7.4646
on the mesh  k = -0.3333 0.3333 0.5000  highest filled 3.9446  lowest empty 7.4318
at an edge   k = 0.0000 0.5000 0.3333  highest filled 4.0014  lowest empty 7.4469
at an edge   k = 0.2500 0.5000 0.3333  highest filled 3.9588  lowest empty 7.4375
```

The gap is 7.4318 − 4.0014 = 3.4304 eV.

At a misfit of +2.0% the points were:

```
point 1
DAV:  10    -0.607487030816E+03    0.97009E-06   -0.37446E-06  2880   0.186E-02
   1 F= -.60748703E+03 E0= -.60748703E+03  d E =-.265059E-29
  in kB     -42.63849   -36.12518     4.75946     2.76943     0.59007    -0.31985
  largest force 113.5 meV/Å
point 2
DAV:  11    -0.607495788646E+03   -0.14185E-05   -0.22127E-06  2448   0.326E-02
   1 F= -.60749579E+03 E0= -.60749579E+03  d E =-.129078E-16
  in kB     -49.24321   -43.69994    -3.90908     2.60929     0.59800    -0.31100
  largest force 78.6 meV/Å
point 3
DAV:   8    -0.607499039308E+03   -0.92322E-06   -0.59982E-06  3304   0.779E-02
   1 F= -.60749904E+03 E0= -.60749904E+03  d E =-.274031E-15
  in kB     -48.63877   -42.50077    -3.72331     2.40497     0.22221    -0.14454
  largest force 21.0 meV/Å
point 4
DAV:   6    -0.607499084318E+03    0.44455E-06   -0.94770E-06  3872   0.364E-02
   1 F= -.60749908E+03 E0= -.60749908E+03  d E =-.265348E-15
  in kB     -47.41199   -41.51412    -2.42194     2.45140     0.21429    -0.19244
  largest force 8.3 meV/Å
point 5
DAV:   9    -0.607499014803E+03   -0.79136E-06   -0.15514E-06  2224   0.115E-02
   1 F= -.60749901E+03 E0= -.60749901E+03  d E =-.122804E-13
  in kB     -47.34678   -41.30590    -2.53053     2.45538     0.20056    -0.10813
  largest force 18.6 meV/Å
point 6
DAV:   9    -0.607499187838E+03   -0.67103E-06   -0.59571E-07  2080   0.129E-02
   1 F= -.60749919E+03 E0= -.60749919E+03  d E =-.185792E-12
  in kB     -47.61380   -41.67328    -2.88664     2.45453     0.21554    -0.11196
  largest force 5.2 meV/Å
```

The last point's cell, positions and forces are:

```
  volume of cell :      442.81
      direct lattice vectors                 reciprocal lattice vectors
     7.423772207  0.000826345  0.005171453     0.134720809 -0.074806830 -0.014460709
     3.658687206  6.585319144  0.018979260    -0.000006804  0.151898513 -0.014505053
     1.453139863  0.865351830  9.061378054    -0.000076873 -0.000275462  0.110397124

 POSITION                                       TOTAL-FORCE (eV/Angst)
 -----------------------------------------------------------------------------------
      4.51608      4.71345      1.34828        -0.000958     -0.002388      0.001512
      3.88049      1.37728      7.98596         0.001334      0.001734      0.001384
      9.93454      5.99393      8.07086         0.000995      0.000682      0.001101
      7.32328      5.25319      8.20116         0.000741     -0.000183      0.000754
      1.01191      0.83373      1.12264        -0.000570      0.000223      0.000521
      9.44720      6.63359      1.22356        -0.001432     -0.000207     -0.000917
      5.29412      2.83414      6.07180        -0.000508      0.002246      0.000331
      2.74340      0.45290      3.17238        -0.000095     -0.000716     -0.001659
      5.19662      1.39859      3.31939        -0.000220     -0.000651     -0.004024
     10.54318      4.61401      5.89958        -0.000293      0.000453      0.001955
      5.69390      5.58069      6.11552         0.000768      0.002514      0.002386
      3.20588      3.31558      3.28300        -0.000308     -0.001422     -0.000685
      6.37307      2.72921      1.14661        -0.001501     -0.000387     -0.000855
      8.86509      3.53236      1.22597        -0.000395     -0.001764      0.001443
      6.97428      5.57292      1.12393        -0.000664     -0.000951     -0.000013
      5.04798      7.06325      8.23317        -0.000412      0.000840      0.000646
      7.00832      2.59307      8.00428        -0.000771      0.000383     -0.000490
      9.48899      3.33894      8.16495         0.000797      0.000310      0.000300
      5.91840      3.89252      3.61559         0.001314     -0.001655     -0.004226
      8.70946      5.22495      3.56810         0.001638      0.000589      0.000739
      7.44295      0.70011      5.70398         0.001120     -0.001003     -0.000349
      2.60836      2.23505      5.65720         0.000355     -0.000359     -0.000161
      8.38542      2.40027      3.67301        -0.000022     -0.000935      0.000343
      7.87723      3.91706      5.75125        -0.000320      0.001301     -0.000705
      4.63109      4.29698      7.91900         0.000133     -0.000518     -0.001506
      3.68924      1.85627      1.35289        -0.000413     -0.000310      0.002070
      5.28532      5.87896      0.14631        -0.000269     -0.000206      0.000046
      9.41261      3.79160      4.63848        -0.000246     -0.000119      0.000268
      6.79027      1.15886      0.16220        -0.000179     -0.000075     -0.000066
      7.46778      4.03763      0.12963         0.000163     -0.000018      0.000008
      6.53650      2.07336      4.57853         0.001180      0.000772     -0.000786
      2.12169      0.49547      4.93650        -0.001214      0.000236      0.000809
      1.98015      2.10011      2.12278         0.000427     -0.002223      0.000527
      6.57965      3.99231      6.96591        -0.001025      0.001720     -0.002289
      8.13290      6.45565      2.42104         0.000779     -0.000236     -0.001536
      4.92691      3.28010      2.31663        -0.000639     -0.001335     -0.001697
      3.55034      2.87763      7.10451         0.001551      0.002689      0.004196
     11.36039      6.05564      7.02124        -0.000840      0.000970      0.000627
 -----------------------------------------------------------------------------------
    total drift:                               -0.000948      0.005433      0.013994
```

The levels, in eV, are:

```
on the mesh  k = 0.3333 0.0000 0.0000  highest filled 3.5011  lowest empty 6.9971
on the mesh  k = -0.3333 0.3333 0.5000  highest filled 3.4602  lowest empty 6.9162
at an edge   k = 0.0000 0.5000 0.3333  highest filled 3.4818  lowest empty 6.9392
at an edge   k = 0.2500 0.5000 0.3333  highest filled 3.4763  lowest empty 6.9136
```

The gap is 6.9136 − 3.5011 = 3.4125 eV.

The stress that the unstrained cell keeps does work on any strain, which would favour one sign. So the strain energy is the energy less V₀ σ₀:ε, where ε is the whole strain of the relaxed cell. Together, the points are:

| misfit (%) | energy (meV/atom) | strain energy (meV/atom) | from the elastic tensor (meV/atom) | mean tension in the plane (GPa) | strain along the normal (%) | space group | gap (eV) |
| --- | --- | --- | --- | --- | --- | --- | --- |
| -2.0 | 6.34 | 6.27 | 6.13 | -4.443 | 1.71 | P1 | 3.430 |
| 0.0 | 0.00 | 0.00 | 0.00 | 0.000 | 0.00 | P1 | 3.445 |
| 2.0 | 5.91 | 5.98 | 6.13 | 4.156 | -1.69 | P1 | 3.413 |

The elastic tensor gives this plane a biaxial modulus M of 215.6 GPa, an energy of M e² per volume, and a strain along the normal of -0.85 e. The strain energies depart from that as the response stops being linear.

A strain can split a band edge or change which band it is, so the gap's slope is given for each side, from the unstrained point and the nearest other. For each 1% by which the misfit rises it is +7 meV when squeezed and -16 meV when stretched.

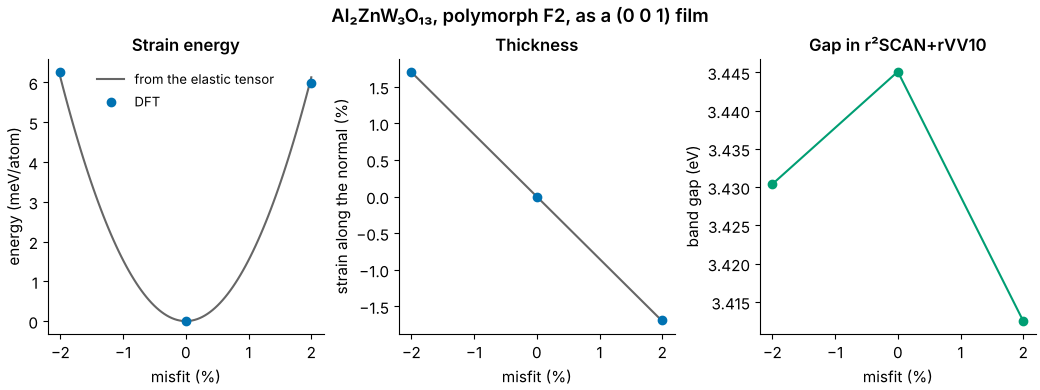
The strain energy of polymorph F2 when its (0 0 1) plane is stretched or squeezed equally in all directions (left), and its strain along the normal (middle) and its gap in DFT (right). The grey lines are what the elastic tensor predicts.

### How far to trust it

The error bars are those of the fits, and leave out the functional's error and the effect of temperature. These runs follow this polymorph alone, in its own cell and symmetry, so they would miss most transitions. These gaps are those of r²SCAN+rVV10, which are usually too small, so their changes mean more than their sizes.

## Ideal strength of Al2ZnW3O13, polymorph F2

The ideal strength is the highest stress that a perfect crystal bears before it gives way. A real one fails at its flaws far sooner, but the ideal strength sets the limit, and shows which bonds go first and whether shear or tension is the easier way to fail.

The values are for this polymorph's structure F2-1.

The settings and the unstrained structure are those of the elastic constants: VASP with plane waves up to 600 eV and r²SCAN+rVV10, in a cell of 38 atoms with a 3×3×2 k-mesh. There is no spin polarisation or spin–orbit coupling. A load is applied in steps, each to the last one's relaxed cell. One strain is imposed, and the other five and the atoms relax until those stresses match the unstrained cell's, to forces under 10 meV/Å, or 20 after eight points. A relaxation starts from a guess in the open learned potential PET-OMat, where that stays near the start. That guess could break a bond too soon, so where the stress falls by over 3% straight after its highest, the step is done again without it. A load ends once its stress has fallen by about 2% from its highest, or after twelve steps, or at a step that doesn't settle. So only the first peak is found, which may be a slip or a change of structure rather than a fracture. The first pull is across the most widely spaced planes. The shear slides the most widely spaced planes along their shortest repeat, in one sense only. The cell keeps whatever symmetry the load leaves it, so a weaker way of failing that breaks that symmetry, or needs a larger cell, would be missed. The numbers of k-points and of points in the Fourier grids stay as they were, so along a stretch the k-mesh gets finer and the grids coarser.

For each point the listings have VASP's last cycle, its energy in eV and its stress, and then the largest force. The stress is in kbar, in the order xx, yy, zz, xy, yz, zx, and is positive in compression. In the tables it is multiplied by −0.1 and resolved on the load. It is the true stress, and the strain is the engineering one. Normal stresses first have the finite basis's offset taken off, which is 0.361 GPa, with tension positive, times the unstrained volume over the cell's own. The unstrained cell keeps a stress of -0.030 -0.059 -0.052 -0.021 0.012 0.002 GPa, with tension positive and in the order xx, yy, zz, yz, xz, xy. Indices are the conventional cell's, and Cartesian directions refer to the frame that has x along a and y in the plane of a and b. The unstrained cell's last point was:

```
DAV:  14    -0.607723766105E+03   -0.14265E-07   -0.21690E-09  1856   0.114E-03
   1 F= -.60772377E+03 E0= -.60772377E+03  d E =-.909879E-61
  in kB      -3.31466    -3.02215    -3.09359    -0.01552     0.20985    -0.12340
```

Gaps are followed on the k-mesh alone, whose points are in the calculated cell's reciprocal vectors, so the true one may be smaller.

The levels, in eV, are:

```
on the mesh  k = 0.0000 0.3333 0.5000  highest filled 3.7167  lowest empty 7.2127
on the mesh  k = -0.3333 0.3333 0.5000  highest filled 3.6859  lowest empty 7.1684
```

The gap is 7.1684 − 3.7167 = 3.4517 eV.

### The pull across (0 0 1)

In Cartesian axes the pull is along (0.00, 0.00, 1.00). Each step adds a strain of 4% to the last cell.

Step 1:

```
point 1
DAV:  10    -0.607330209156E+03    0.26209E-06   -0.56315E-06  3008   0.215E-02
   1 F= -.60733021E+03 E0= -.60733021E+03  d E =-.156327E-11
  in kB       1.63055     0.79160   -71.26447     0.40854    -0.00494    -0.07898
  largest force 167.0 meV/Å
point 2
DAV:  11    -0.607339688916E+03   -0.91328E-06   -0.13939E-05  3672   0.278E-02
   1 F= -.60733969E+03 E0= -.60733969E+03  d E =-.875182E-42
  in kB      -3.00784    -3.05545   -76.71345     0.26252     0.43531    -0.02700
  largest force 57.5 meV/Å
point 3
DAV:  11    -0.607341070519E+03   -0.10461E-05   -0.10148E-06  2240   0.116E-02
   1 F= -.60734107E+03 E0= -.60734107E+03  d E =-.935604E-40
  in kB      -3.69754    -3.46247   -76.19495     0.01220     0.18423    -0.21037
  largest force 27.6 meV/Å
point 4
DAV:   7    -0.607341162238E+03    0.15209E-05   -0.23498E-06  2744   0.391E-02
   1 F= -.60734116E+03 E0= -.60734116E+03  d E =-.108422E-39
  in kB      -3.15854    -2.78141   -75.54581    -0.02378     0.13022    -0.09426
  largest force 15.0 meV/Å
point 5
DAV:   9    -0.607341337709E+03   -0.19438E-06   -0.13546E-06  2232   0.164E-02
   1 F= -.60734134E+03 E0= -.60734134E+03  d E =-.176432E-38
  in kB      -3.23058    -2.92450   -75.62500    -0.02893     0.17578    -0.10912
  largest force 16.9 meV/Å
point 6
DAV:   7    -0.607341346992E+03   -0.15085E-05   -0.29805E-06  2488   0.192E-02
   1 F= -.60734135E+03 E0= -.60734135E+03  d E =-.975356E-39
  in kB      -3.22651    -2.95787   -75.76099    -0.00966     0.19013    -0.09165
  largest force 5.9 meV/Å
```

The last point's cell, positions and forces are:

```
  volume of cell :      438.04
      direct lattice vectors                 reciprocal lattice vectors
     7.178324713 -0.009265794 -0.010670815     0.139188429 -0.077201242 -0.013581915
     3.528801560  6.363654260 -0.008369206     0.000182948  0.157023504 -0.013277817
     1.383217580  0.808461086  9.579921568     0.000155198  0.000051186  0.104358260

 POSITION                                       TOTAL-FORCE (eV/Angst)
 -----------------------------------------------------------------------------------
      4.29561      4.55491      1.37524         0.000972      0.002273      0.002339
      3.77454      1.28301      8.42348         0.000661      0.000104     -0.001413
      9.57046      5.80982      8.48416        -0.000812     -0.001374      0.000318
      7.05675      5.02844      8.67952        -0.001845     -0.000715      0.002013
      0.98624      0.81465      1.14641         0.001263      0.001020     -0.003533
      9.15544      6.33530      1.28249         0.000698      0.000551      0.000871
      5.08964      2.70504      6.40973         0.000339      0.002300     -0.000485
      2.59392      0.37045      3.32413         0.000033     -0.001668     -0.001837
      5.09182      1.33118      3.43713        -0.000996     -0.001042      0.000432
     10.14796      4.46031      6.23275         0.000589      0.000441     -0.000927
      5.53520      5.43930      6.51170         0.001302      0.002420      0.000750
      3.10097      3.18741      3.46592        -0.001263     -0.001412      0.001812
      6.15835      2.62455      1.16742        -0.001787     -0.000980      0.000436
      8.59828      3.44849      1.29782        -0.000783      0.001281      0.000813
      6.72317      5.37919      1.13970         0.000513      0.001146     -0.002773
      4.86200      6.81532      8.69028        -0.000170     -0.000236      0.001876
      6.70949      2.41520      8.45931         0.000158     -0.000723     -0.000272
      9.14958      3.20740      8.60681         0.001861      0.000758     -0.000308
      5.72304      3.83741      3.72972         0.004581     -0.003633     -0.000648
      8.40786      5.02393      3.75143         0.000471     -0.001091     -0.000310
      7.13400      0.72821      6.06890        -0.002605      0.000977      0.004510
      2.49951      2.08284      5.96699         0.000133      0.001603     -0.001903
      8.04801      2.30538      3.83585         0.002589     -0.000669     -0.000281
      7.59118      3.72814      6.07860        -0.000111      0.002463     -0.000543
      4.47047      4.12121      8.28121         0.000643     -0.001503      0.000396
      3.57126      1.74564      1.51383         0.001000      0.000857     -0.000496
      5.09799      5.67951      0.12378         0.000508     -0.000096     -0.000030
      9.09508      3.62628      4.88545         0.000521     -0.000235     -0.000405
      6.51657      1.07864      0.16035         0.000148     -0.000194      0.000377
      7.27511      3.92072      0.09927         0.000619      0.000349     -0.000139
      6.24575      2.06446      4.84573        -0.001329      0.000177      0.000116
      5.67016      6.69929      5.12307        -0.004264     -0.002580     -0.000929
      1.84985      2.03171      2.28382        -0.002832     -0.001407      0.002876
      6.36718      3.81462      7.38771         0.000104      0.002266     -0.001599
      7.86849      6.19708      2.51539         0.001184     -0.004279     -0.000504
      4.78052      3.19131      2.39850         0.002629     -0.000289      0.000508
      3.37330      2.71493      7.47831        -0.002832      0.000791      0.000388
     10.94298      5.89029      7.35773        -0.001891      0.002350     -0.001499
 -----------------------------------------------------------------------------------
    total drift:                                0.002251     -0.003053      0.000192
```

The levels, in eV, are:

```
on the mesh  k = 0.0000 0.3333 0.5000  highest filled 3.6343  lowest empty 7.0598
on the mesh  k = -0.3333 0.3333 0.0000  highest filled 3.5953  lowest empty 7.0075
```

The gap is 7.0075 − 3.6343 = 3.3732 eV.

Step 2:

```
point 1
DAV:  10    -0.606128034209E+03    0.11804E-05   -0.39102E-06  2912   0.203E-02
   1 F= -.60612803E+03 E0= -.60612803E+03  d E =-.155673E-16
  in kB       1.81457     0.53442  -150.71894     0.45263     0.28933    -0.43179
  largest force 188.7 meV/Å
point 2
DAV:  12    -0.606139118924E+03   -0.74637E-07   -0.84764E-07  2296   0.101E-02
   1 F= -.60613912E+03 E0= -.60613912E+03  d E =-.781183E-62
  in kB      -3.03766    -3.18876  -154.91631     0.38115     0.36237     0.25015
  largest force 87.9 meV/Å
point 3
DAV:  11    -0.606141805142E+03   -0.11996E-05   -0.23637E-06  2288   0.185E-02
   1 F= -.60614181E+03 E0= -.60614181E+03  d E =-.188412E-55
  in kB      -3.90452    -3.47786  -154.36664     0.21210     0.08449    -0.11869
  largest force 28.2 meV/Å
point 4
DAV:   9    -0.606142234163E+03    0.20488E-06   -0.76659E-07  2296   0.110E-02
   1 F= -.60614223E+03 E0= -.60614223E+03  d E =-.227524E-54
  in kB      -2.93339    -2.64033  -153.17599    -0.03371     0.10041    -0.06375
  largest force 14.7 meV/Å
point 5
DAV:   9    -0.606142458713E+03   -0.24649E-06   -0.13837E-06  2232   0.241E-02
   1 F= -.60614246E+03 E0= -.60614246E+03  d E =-.329082E-54
  in kB      -3.03551    -2.76766  -153.12686    -0.01194     0.20805    -0.01356
  largest force 8.1 meV/Å
```

The last point's cell, positions and forces are:

```
  volume of cell :      443.95
      direct lattice vectors                 reciprocal lattice vectors
     7.087152982 -0.010386804 -0.041762986     0.140912067 -0.078195793 -0.012509237
     3.482869919  6.280789994 -0.028215557     0.000158573  0.159070867 -0.012652567
     1.322632776  0.790639001  9.956664630     0.000591502  0.000122790  0.100346915

 POSITION                                       TOTAL-FORCE (eV/Angst)
 -----------------------------------------------------------------------------------
      4.21496      4.48382      1.39339         0.000435     -0.001891     -0.001004
      3.70256      1.26566      8.72214         0.001663      0.001062     -0.001702
      9.42773      5.74737      8.77096         0.000510     -0.000986      0.003667
      6.93421      4.95817      9.00824         0.002802      0.001592     -0.003500
      0.97155      0.80562      1.17817        -0.000611     -0.002281      0.003175
      9.02758      6.21510      1.31668         0.002114      0.001595     -0.003852
      4.99965      2.68583      6.65882         0.000818      0.000294     -0.000855
      2.53009      0.32405      3.44875         0.003383     -0.000263     -0.000405
      5.05402      1.28653      3.51745         0.002157      0.001192      0.000135
      9.98085      4.42583      6.45131        -0.001186      0.001460      0.001748
      5.46359      5.43496      6.78331        -0.001717     -0.001598     -0.001803
      3.04443      3.12274      3.57204         0.000793      0.001195      0.000020
      6.04987      2.56416      1.16475         0.000627      0.001241      0.003080
      8.45983      3.39884      1.35643         0.000830      0.000030     -0.000452
      6.62703      5.30549      1.13464         0.000953     -0.001845      0.003348
      4.76168      6.73006      9.03855         0.000333      0.001869     -0.005087
      6.60265      2.37752      8.75710         0.000051     -0.000041      0.001804
      9.02658      3.19637      8.88781        -0.002633     -0.003078      0.000544
      5.63081      3.78362      3.79026        -0.000934      0.003896      0.002441
      8.28300      4.94029      3.85619         0.000504      0.000646     -0.002754
      6.95519      0.76611      6.34427        -0.006938      0.000250      0.004094
      2.45416      2.03896      6.18408        -0.002566     -0.003242      0.002256
      7.90906      2.25490      3.95639        -0.002662      0.001239     -0.002196
      7.45665      3.67944      6.29265        -0.000844     -0.001260      0.002170
      4.40274      4.06813      8.53171        -0.004498     -0.003123     -0.000302
      3.50082      1.69003      1.62450         0.001556      0.001159      0.000461
      5.03017      5.60881      0.10094         0.000100      0.000086      0.000160
      8.96301      3.55918      5.04501        -0.000377      0.000130     -0.000694
      6.38486      1.02026      0.16073        -0.001838     -0.001710      0.000700
      7.22250      3.89169      0.05390         0.002585      0.003561     -0.001829
      6.09025      2.08387      5.02266         0.001345     -0.000922     -0.000200
      5.66947      6.55029      5.27007        -0.000287     -0.000298     -0.000336
      1.76939      1.99350      2.41147         0.004278     -0.001457     -0.001594
      6.28052      3.76852      7.66427        -0.003460      0.000383     -0.001279
      7.76053      6.09003      2.57989        -0.000883      0.002903     -0.001304
      4.71173      3.13947      2.43067         0.001467     -0.000898     -0.004429
      3.27988      2.66848      7.74952         0.000080      0.000385      0.004784
     10.76333      5.84561      7.58896         0.002053     -0.001276      0.000988
 -----------------------------------------------------------------------------------
    total drift:                               -0.007094      0.013746      0.005709
```

The levels, in eV, are:

```
on the mesh  k = 0.0000 0.3333 0.5000  highest filled 3.5687  lowest empty 6.8953
on the mesh  k = 0.0000 0.0000 0.0000  highest filled 3.5131  lowest empty 6.8396
```

The gap is 6.8396 − 3.5687 = 3.2709 eV.

Step 3:

```
point 1
DAV:  10    -0.603586115100E+03    0.18337E-05   -0.14825E-05  4200   0.255E-02
   1 F= -.60358612E+03 E0= -.60358612E+03  d E =-.170826E-12
  in kB     -56.54072   -62.74034  -309.75347     2.06022     3.20288    -0.32471
  largest force 1591.9 meV/Å
point 2
DAV:  11    -0.604065851585E+03   -0.72314E-06   -0.18890E-05  4776   0.259E-02
   1 F= -.60406585E+03 E0= -.60406585E+03  d E =-.808885E-21
  in kB      -3.32524    -2.93140  -232.02405    -0.02039    -0.70725    -1.32082
  largest force 139.8 meV/Å
point 3
DAV:  11    -0.604102226129E+03   -0.54156E-06   -0.10054E-05  3472   0.212E-02
   1 F= -.60410223E+03 E0= -.60410223E+03  d E =-.127542E-15
  in kB       1.45516     0.97148  -223.19859     0.23408     0.39285    -1.45800
  largest force 309.1 meV/Å
point 4
DAV:  11    -0.604140046566E+03   -0.29198E-06   -0.89367E-06  3544   0.204E-02
   1 F= -.60414005E+03 E0= -.60414005E+03  d E =-.647092E-27
  in kB       7.77280     6.90398  -211.67891     0.95023     2.79659    -1.67785
  largest force 916.4 meV/Å
point 5
DAV:  10    -0.604169153894E+03   -0.55175E-06   -0.38687E-06  2672   0.161E-02
   1 F= -.60416915E+03 E0= -.60416915E+03  d E =-.121064E-34
  in kB       1.39127     2.60414  -218.69714     3.37535     0.60539     2.70284
  largest force 334.6 meV/Å
point 6
DAV:  13    -0.604192598599E+03   -0.15869E-07   -0.24253E-06  2432   0.355E-02
   1 F= -.60419260E+03 E0= -.60419260E+03  d E =-.424000E-21
  in kB      -7.77340    -8.66587  -216.77988     1.22037     1.61065     4.21153
  largest force 628.5 meV/Å
point 7
DAV:  10    -0.604224433655E+03    0.40391E-06   -0.43017E-06  3104   0.188E-02
   1 F= -.60422443E+03 E0= -.60422443E+03  d E =-.546239E-17
  in kB      -4.62126    -3.55634  -214.29149    -0.71569     0.09263     2.22250
  largest force 157.1 meV/Å
point 8
DAV:  11    -0.604231031944E+03   -0.49109E-07   -0.16547E-06  2352   0.165E-02
   1 F= -.60423103E+03 E0= -.60423103E+03  d E =-.145560E-12
  in kB      -1.87929    -0.55534  -210.16136     0.03080     0.70420     1.85117
  largest force 273.3 meV/Å
point 9
DAV:  11    -0.604244547207E+03    0.44348E-06   -0.17982E-06  2400   0.187E-02
   1 F= -.60424455E+03 E0= -.60424455E+03  d E =-.581799E-15
  in kB      -1.75313    -0.86962  -207.98278     0.63266     1.04658     2.30482
  largest force 136.0 meV/Å
point 10
DAV:  12    -0.604260426580E+03   -0.73255E-06   -0.25489E-06  2512   0.231E-02
   1 F= -.60426043E+03 E0= -.60426043E+03  d E =-.105647E-20
  in kB      -1.58597    -2.18212  -199.14551     1.11934     0.34513     2.56324
  largest force 332.8 meV/Å
point 11
DAV:   9    -0.604269312684E+03    0.71836E-06   -0.21837E-06  2624   0.168E-02
   1 F= -.60426931E+03 E0= -.60426931E+03  d E =-.192438E-24
  in kB      -3.31447    -4.70308  -202.05069     0.10437     2.64141     3.30085
  largest force 222.4 meV/Å
point 12
DAV:   9    -0.604275824023E+03    0.65545E-06   -0.30818E-06  2512   0.185E-02
   1 F= -.60427582E+03 E0= -.60427582E+03  d E =-.602836E-23
  in kB      -3.72780    -3.28730  -200.60183    -0.14048     2.21873     2.62495
  largest force 52.7 meV/Å
point 13
DAV:   9    -0.604277654694E+03    0.12707E-05   -0.19283E-06  2568   0.219E-02
   1 F= -.60427765E+03 E0= -.60427765E+03  d E =-.574038E-24
  in kB      -3.21837    -2.97419  -198.52427     0.00550     2.12357     2.65908
  largest force 25.8 meV/Å
point 14
DAV:   7    -0.604278003224E+03    0.53830E-06   -0.26065E-06  2600   0.156E-02
   1 F= -.60427800E+03 E0= -.60427800E+03  d E =-.201514E-24
  in kB      -3.15456    -3.01658  -198.22738    -0.06190     2.13203     2.46210
  largest force 17.0 meV/Å
```

The last point's cell, positions and forces are:

```
  volume of cell :      458.63
      direct lattice vectors                 reciprocal lattice vectors
     7.040952833  0.146353353 -0.227380235     0.143397895 -0.081425204 -0.009935066
     3.598631164  6.367538603 -0.245795833    -0.003592397  0.158726453 -0.009076204
     1.062173957  0.613274862 10.304659846     0.003078496  0.001989374  0.096607757

 POSITION                                       TOTAL-FORCE (eV/Angst)
 -----------------------------------------------------------------------------------
      4.12510      4.44214      1.32082        -0.001746     -0.006971      0.004958
      3.64330      1.22741      8.63741        -0.009227      0.007926     -0.009733
      9.35803      5.95652      8.64789         0.002674      0.003373     -0.004977
      6.82200      4.95419      9.15775        -0.004060      0.000035      0.002087
      0.85090      0.70144      1.25437        -0.003486      0.001482      0.005435
      8.95281      6.25010      1.08292         0.000341     -0.000116      0.000773
      4.97186      2.74574      6.69873        -0.002426      0.001336      0.003036
      2.36747      0.29394      3.53246         0.001103     -0.001540     -0.001217
      4.92232      1.25950      3.56582        -0.003673     -0.004468      0.001244
      9.87868      4.64742      6.27336         0.001523     -0.000214      0.001912
      5.45913      5.50109      6.84325        -0.001216      0.001263      0.001295
      2.89287      3.08835      3.56379         0.001268     -0.000091     -0.001706
      5.82920      2.40914      1.26211        -0.003388     -0.002352     -0.005909
      8.28174      3.46189      1.07938         0.001025      0.002320     -0.005466
      6.62205      5.39955      0.89077         0.005336      0.001550      0.004698
      4.66892      6.63299      9.24460         0.001002      0.003567     -0.002571
      6.54289      2.40931      8.89965        -0.000425      0.000204      0.001535
      8.99195      3.43738      8.74541         0.001780     -0.000843      0.001028
      5.46037      3.79893      3.78416        -0.001698      0.001540     -0.001213
      8.15901      5.03722      3.71571         0.000799     -0.000587      0.000585
      6.86262      0.86753      6.40417         0.000762      0.000124     -0.000034
      2.40923      2.03421      6.19343        -0.000765      0.000529      0.000129
      7.72581      2.39826      3.82807         0.001516      0.000718     -0.001814
      7.37437      3.74076      6.30669        -0.003310      0.001027      0.006331
      4.37923      4.07816      8.55781         0.000778      0.000044     -0.001349
      3.33307      1.63997      1.67417        -0.004994     -0.000141      0.002926
      4.96166      5.49596      0.08017         0.005331      0.011236     -0.007722
      8.83122      3.66504      4.91050         0.001262     -0.001332     -0.001147
      6.18353      0.98262      0.12754        -0.002173     -0.001348      0.000706
      8.54184      4.91025      9.89101         0.006037     -0.001617      0.006169
      5.98174      2.16887      5.02739         0.000234     -0.001710      0.000243
      5.68228      6.56198      5.21749         0.004524      0.000651     -0.001886
      1.59144      1.97064      2.44721         0.001472     -0.004851      0.000566
      6.24346      3.76396      7.73035         0.002808     -0.001352     -0.002296
      7.70852      6.19887      2.41879        -0.000511      0.006273     -0.002684
      4.57660      3.10743      2.41523        -0.004037     -0.000081      0.001206
      3.20880      2.65732      7.80691         0.007525     -0.013897      0.006337
     10.68888      5.98304      7.40664        -0.001963     -0.001689     -0.001477
 -----------------------------------------------------------------------------------
    total drift:                                0.015008      0.000490     -0.022402
```

The levels, in eV, are:

```
on the mesh  k = 0.0000 0.3333 0.0000  highest filled 3.1466  lowest empty 6.5198
on the mesh  k = -0.3333 0.3333 0.5000  highest filled 3.1197  lowest empty 6.4519
```

The gap is 6.4519 − 3.1466 = 3.3053 eV.

Step 4:

```
point 1
DAV:  12    -0.601163549957E+03    0.84012E-07   -0.15563E-06  2480   0.141E-02
   1 F= -.60116355E+03 E0= -.60116355E+03  d E =-.508093E-67
  in kB     -51.66063   -59.41931  -346.05205     2.81588     2.92749     2.20704
  largest force 1518.8 meV/Å
point 2
DAV:  13    -0.601646277070E+03   -0.56785E-07   -0.84760E-07  2440   0.159E-02
   1 F= -.60164628E+03 E0= -.60164628E+03  d E =-.331201E-66
  in kB      -8.53949    -7.66943  -275.31920     0.32742    -0.90716     0.68669
  largest force 129.8 meV/Å
point 3
DAV:  11    -0.601672167114E+03   -0.18046E-05   -0.35021E-06  2840   0.111E-02
   1 F= -.60167217E+03 E0= -.60167217E+03  d E =-.399961E-11
  in kB      -2.72379    -4.37302  -265.31553     0.62146     0.76753     0.35109
  largest force 272.9 meV/Å
point 4
DAV:  13    -0.601659355795E+03   -0.10136E-05   -0.41352E-06  2800   0.184E-02
   1 F= -.60165936E+03 E0= -.60165936E+03  d E =-.695670E-11
  in kB      -2.36674    -0.18966  -257.07177     0.85482     2.43012     2.78060
  largest force 344.2 meV/Å
point 5
DAV:  13    -0.601683311613E+03   -0.16643E-06   -0.19397E-06  2312   0.133E-02
   1 F= -.60168331E+03 E0= -.60168331E+03  d E =-.628353E-62
  in kB      -0.29877     1.11166  -260.08978    -0.23529     0.74902     0.60295
  largest force 260.2 meV/Å
point 6
DAV:  11    -0.601702980624E+03    0.12244E-05   -0.20158E-06  2520   0.218E-02
   1 F= -.60170298E+03 E0= -.60170298E+03  d E =-.170175E-65
  in kB      -2.27134    -1.00490  -256.95121     0.45670     1.55792     0.91522
  largest force 153.5 meV/Å
point 7
DAV:  11    -0.601727421750E+03    0.99797E-07   -0.85045E-06  3280   0.193E-02
   1 F= -.60172742E+03 E0= -.60172742E+03  d E =-.545406E-11
  in kB      -5.04129    -5.04738  -251.36840     1.99749     2.91511     1.00420
  largest force 462.2 meV/Å
point 8
DAV:  13    -0.601739168759E+03   -0.75018E-06   -0.17230E-06  2424   0.185E-02
   1 F= -.60173917E+03 E0= -.60173917E+03  d E =-.108726E-12
  in kB     -14.00608   -15.96764  -245.24583     4.81029     3.59166     1.04583
  largest force 1525.2 meV/Å
point 9
DAV:  13    -0.601752470768E+03   -0.88713E-06   -0.12186E-06  2448   0.142E-02
   1 F= -.60175247E+03 E0= -.60175247E+03  d E =-.103535E-67
  in kB      -9.16623   -11.22560  -252.57024     1.81896     2.05131     0.47720
  largest force 722.9 meV/Å
point 10
DAV:  10    -0.601793930540E+03    0.12067E-05   -0.28579E-06  2648   0.150E-02
   1 F= -.60179393E+03 E0= -.60179393E+03  d E =-.397373E-11
  in kB      -7.92653    -9.75483  -246.10242     1.94637     2.13484     0.78447
  largest force 643.4 meV/Å
point 11
DAV:  11    -0.601851580863E+03    0.10264E-05   -0.58691E-06  3136   0.286E-02
   1 F= -.60185158E+03 E0= -.60185158E+03  d E =-.475108E-16
  in kB      -2.95465    -3.92013  -232.10402     0.95005     0.43981     0.15743
  largest force 349.6 meV/Å
point 12
DAV:  13    -0.601911254300E+03   -0.59950E-06   -0.15185E-06  2400   0.145E-02
   1 F= -.60191125E+03 E0= -.60191125E+03  d E =-.286000E-15
  in kB       1.22525    -1.53170  -214.88963    -1.22366    -1.83000    -4.00815
  largest force 640.7 meV/Å
point 13
DAV:  12    -0.601962205927E+03   -0.13497E-05   -0.21403E-06  2520   0.221E-02
   1 F= -.60196221E+03 E0= -.60196221E+03  d E =-.148698E-19
  in kB      15.06940    14.55623  -183.50673    -6.28713    -5.56774    -9.07507
  largest force 2090.7 meV/Å
point 14
DAV:  15    -0.602114235914E+03   -0.14223E-05   -0.10302E-06  2296   0.212E-02
   1 F= -.60211424E+03 E0= -.60211424E+03  d E =-.100181E-64
  in kB       5.70177     4.02900  -171.36700    -7.04666    -3.04402   -14.18552
  largest force 1467.3 meV/Å
point 15
DAV:  13    -0.602042039560E+03   -0.13152E-05   -0.15653E-06  2480   0.311E-02
   1 F= -.60204204E+03 E0= -.60204204E+03  d E =-.244666E-50
  in kB     -22.25280   -32.81029  -212.49699     0.12788    -4.66806    -6.73489
  largest force 2236.5 meV/Å
point 16
DAV:  11    -0.602256671893E+03   -0.16677E-05   -0.41908E-06  2976   0.146E-02
   1 F= -.60225667E+03 E0= -.60225667E+03  d E =-.969529E-11
  in kB      -0.70676    -4.49752  -179.68652    -2.60050    -1.83937   -10.83020
  largest force 407.2 meV/Å
point 17
DAV:  10    -0.602336096898E+03    0.13314E-05   -0.35504E-06  3008   0.150E-02
   1 F= -.60233610E+03 E0= -.60233610E+03  d E =-.208130E-67
  in kB      -3.22446    -2.68873  -182.07132    -0.37840    -0.53602    -8.12575
  largest force 266.7 meV/Å
point 18
DAV:  10    -0.602347827702E+03    0.16609E-05   -0.38895E-06  3152   0.184E-02
   1 F= -.60234783E+03 E0= -.60234783E+03  d E =-.268314E-55
  in kB      -4.87141    -6.20867  -187.32479    -0.57131    -0.86205    -4.23563
  largest force 365.5 meV/Å
```

The last point's cell, positions and forces are:

```
  volume of cell :      476.08
      direct lattice vectors                 reciprocal lattice vectors
     7.078930632  0.185167955  0.114180446     0.143710899 -0.082844278 -0.017335563
     3.645277169  6.349093038 -0.122290181    -0.004058430  0.159691166 -0.007359803
     1.608240472  0.537042370 10.765776560    -0.001570280  0.002692593  0.092987194

 POSITION                                       TOTAL-FORCE (eV/Angst)
 -----------------------------------------------------------------------------------
      4.06520      4.21039      1.36430         0.007400     -0.033331      0.051446
      4.21119      1.23392      8.67934        -0.028551      0.114581     -0.058164
     10.11820      6.15198      9.84302         0.219602      0.237964      0.139016
      7.49486      4.91122      9.83738        -0.025233     -0.019263     -0.010681
      0.92119      0.43337      1.78260         0.001022     -0.003373      0.040309
      9.00483      6.03968      1.61762         0.004794     -0.013237      0.105485
      5.57060      2.92564      7.04875         0.013707      0.024830      0.052442
      2.49613      0.25083      3.97502         0.050835     -0.011792     -0.024765
      5.00223      1.20165      3.84013        -0.021182     -0.064452     -0.039283
     10.51453      4.95027      7.39090         0.040049      0.119624      0.028952
      6.14435      5.57787      7.50934         0.019765     -0.027977      0.057560
      2.96323      3.00552      3.70746         0.055113      0.003843     -0.089664
      5.73400      2.15150      1.29640         0.024818      0.043324      0.017076
      8.27246      3.26849      1.56955        -0.009384      0.014931     -0.007201
      6.65132      5.24205      1.28781        -0.033249     -0.008289     -0.025034
      5.39957      6.66047     10.01018         0.049485     -0.035469     -0.079212
      7.07042      2.33874      9.38793         0.035130     -0.120167      0.026446
      9.69043      3.48816      9.50605         0.032754     -0.038199     -0.095240
      5.57191      3.72784      3.75101        -0.063381     -0.070122     -0.060208
      8.29270      4.95736      4.29131        -0.002563      0.021215     -0.045745
      7.77320      0.99792      7.19977        -0.104738     -0.021824      0.133929
      2.98611      2.30566      6.37717         0.025971      0.010492      0.048503
      7.81438      2.32824      4.46696         0.030093      0.024637      0.018534
      7.99271      3.83105      6.94071        -0.012493      0.002444      0.016320
      5.02661      4.06240      9.07894         0.030722     -0.024896      0.005772
      3.34239      1.43590      1.90515        -0.008691      0.016400      0.032972
      5.00612      5.42637      0.42250         0.065565      0.002574      0.003631
      8.95748      3.51367      5.33340        -0.106890      0.007438      0.018608
      5.74588      0.67994      0.22524        -0.240176     -0.166731     -0.219392
      9.18771      4.81513     10.74481         0.022025      0.020156     -0.023671
      5.95073      2.39639      5.22761        -0.042899      0.052221     -0.009815
      2.36759      0.40943      5.94410         0.022528     -0.034280     -0.085201
      1.60400      1.81748      2.65305         0.021217     -0.015359     -0.071245
      6.87092      3.81721      8.36430         0.032577      0.064789     -0.158337
      7.78907      6.06557      2.96187         0.039725      0.040872      0.073989
      4.58705      2.94188      2.49756        -0.015051      0.027902      0.113180
      3.78941      2.78061      8.08235        -0.005469     -0.124721      0.116721
     11.45565      6.12995      8.36999        -0.124946     -0.016755      0.001967
 -----------------------------------------------------------------------------------
    total drift:                               -0.002643     -0.004165     -0.016965
```

The levels, in eV, are:

```
on the mesh  k = 0.3333 0.0000 0.0000  highest filled 2.9053  lowest empty 6.1606
on the mesh  k = 0.0000 0.3333 0.5000  highest filled 2.8783  lowest empty 6.0564
```

The gap is 6.0564 − 2.9053 = 3.1511 eV.

The table follows the longest of each kind of bond that the unstrained crystal has, which are the contacts within 1.2 times an atom's nearest distance and under 1 Å longer than the sum of the covalent radii, or else under 1.1 times that sum, counting only a cation's distances to anions. Together, the steps are:

| strain (%) | stress (GPa) | energy (meV/atom) | volume (Å³/atom) | space group | gap on the mesh (eV) | longest Al–O (Å) | longest W–O (Å) | longest Zn–O (Å) |
| --- | --- | --- | --- | --- | --- | --- | --- | --- |
| 0.00 | -0.052 | 0.00 | 11.393 | P1 | 3.452 | 2.086 | 2.335 | 2.163 |
| 4.00 | 7.219 | 10.06 | 11.527 | P1 | 3.373 | 2.142 | 2.295 | 2.159 |
| 8.16 | 14.961 | 41.61 | 11.683 | P1 | 3.271 | 2.274 | 2.260 | 2.149 |
| 12.51 | 19.482 | 90.68 | 12.069 | P1 | 3.305 | 3.047 | 2.290 | 2.129 |
| 16.85 | 18.404 | 141.47 | 12.529 | P1 | 3.151 | 3.581 | 2.237 | 3.028 |

At step 4 the atoms were still moving when the relaxation stopped, with a force of 366 meV/Å, so that row is no relaxed state. In the relaxed steps the other five stresses stay within 0.253 GPa of the unstrained cell's. The first step's rise in stress over its strain is 181.8 GPa, where the elastic tensor, calculated separately, gives 179.1 for a very small one. The work of a step is the mean of stress times volume at its two ends, times its logarithmic strain, summed over the components. Up to step 3 that comes to 92.2 meV per atom, against a rise in energy of 90.7.

The stress was at its highest in the last relaxed step, and the next step did not settle, so that stress, 19.48 GPa at a strain of 12.5%, is only a lower bound on this path's strength.

### The shear on (0 0 −1) along [1 0 0]

In Cartesian axes the plane's normal is (0.00, 0.00, -1.00), and the side that it faces slides along (1.00, 0.00, 0.00). Each step adds a strain of 5.3% to the last cell.

Step 1:

```
point 1
DAV:  10    -0.607473595210E+03    0.63838E-06   -0.40888E-06  2888   0.203E-02
   1 F= -.60747360E+03 E0= -.60747360E+03  d E =-.112733E-27
  in kB      -0.14883    -5.95810    -3.45109    -1.41257    -0.89810    31.52143
  largest force 213.4 meV/Å
point 2
DAV:  10    -0.607485384146E+03    0.45503E-06   -0.76482E-06  3344   0.179E-02
   1 F= -.60748538E+03 E0= -.60748538E+03  d E =-.135496E-20
  in kB      -3.87679    -3.51523    -3.26537     0.34323     0.37027    31.23636
  largest force 96.8 meV/Å
point 3
DAV:  11    -0.607489301102E+03   -0.70854E-06   -0.10180E-06  2232   0.136E-02
   1 F= -.60748930E+03 E0= -.60748930E+03  d E =-.107737E-15
  in kB      -2.98937    -2.09550    -2.46412     0.37753     0.13066    31.33193
  largest force 32.7 meV/Å
point 4
DAV:   9    -0.607489770087E+03   -0.35355E-06   -0.10129E-06  2248   0.263E-02
   1 F= -.60748977E+03 E0= -.60748977E+03  d E =-.246231E-13
  in kB      -3.27274    -2.96835    -3.03624    -0.00594     0.18499    30.66916
  largest force 16.1 meV/Å
point 5
DAV:   7    -0.607489674724E+03   -0.40826E-06   -0.14329E-06  2472   0.230E-02
   1 F= -.60748967E+03 E0= -.60748967E+03  d E =-.436772E-11
  in kB      -3.28515    -3.05715    -2.99346    -0.05400     0.22922    30.59445
  largest force 6.9 meV/Å
```

The last point's cell, positions and forces are:

```
  volume of cell :      434.05
      direct lattice vectors                 reciprocal lattice vectors
     7.269764878  0.012879558  0.002081398     0.137693690 -0.076563642 -0.007034761
     3.593532477  6.462932538 -0.002688005    -0.000270447  0.154873180 -0.013745867
     0.929705195  0.822361192  9.247161978    -0.000031071  0.000062253  0.108138875

 POSITION                                       TOTAL-FORCE (eV/Angst)
 -----------------------------------------------------------------------------------
      4.31373      4.63092      1.31740        -0.001792     -0.004550     -0.000179
      3.39608      1.31744      8.18424         0.002055      0.000881     -0.001945
      9.27086      5.92886      8.18149         0.001144     -0.000096      0.001870
      6.71423      5.12800      8.36242         0.001906     -0.001840     -0.002255
      0.94607      0.81899      1.11716        -0.000327     -0.001257      0.001465
      9.22420      6.44484      1.26736         0.000555     -0.001468     -0.001379
      4.77769      2.77403      6.17502        -0.001165     -0.000076     -0.002349
      2.54718      0.41858      3.23541         0.001055      0.000631     -0.003059
      5.01551      1.36960      3.36290        -0.000855     -0.002489     -0.000963
      9.94167      4.53482      6.01851         0.000629      0.001498     -0.001406
      5.20882      5.48750      6.24503        -0.001015     -0.001936      0.003601
      3.02398      3.23314      3.36341        -0.001902     -0.000725     -0.001025
      6.18735      2.66942      1.17325        -0.002663     -0.002266      0.001296
      8.66450      3.52632      1.23838        -0.001271     -0.003140      0.000466
      6.77441      5.46870      1.11935        -0.002260     -0.000293     -0.000257
      4.49763      6.92621      8.38889         0.001180     -0.001750     -0.001792
      6.39667      2.48203      8.16652         0.002545      0.000506      0.002424
      8.85362      3.30857      8.29747         0.000222      0.001275      0.000686
      5.65550      3.89316      3.65271        -0.003912     -0.000007     -0.003192
      8.37121      5.10798      3.65625         0.002167      0.002673     -0.000189
      6.88303      0.73178      5.83855        -0.003388      0.001538      0.001085
      2.20721      2.12505      5.77325         0.000265      0.003730      0.001384
      8.01251      2.36277      3.68205         0.002944      0.000724      0.002568
      7.35140      3.77625      5.84802        -0.001652      0.000860      0.000992
      4.13670      4.20096      8.05700         0.001664      0.004879     -0.000950
      3.54753      1.78585      1.41312        -0.003626     -0.000877      0.002051
      5.16739      5.76935      0.12237        -0.000697      0.000023     -0.000718
      8.97261      3.67849      4.71198         0.000838      0.000564      0.001668
      6.58050      1.09083      0.21264        -0.000662     -0.001263     -0.000228
      7.35904      4.01847      0.07362         0.001828      0.001645     -0.001363
      6.18314      2.15279      4.70020         0.000452     -0.001385     -0.001629
      5.53345      6.82007      4.98783         0.001223      0.000309      0.006732
      1.82588      2.07851      2.19303        -0.000522      0.001653     -0.005729
      6.05199      3.87283      7.08257         0.001952      0.003931      0.002978
      7.89143      6.33269      2.45912        -0.002598     -0.000290      0.000634
      4.74402      3.23248      2.30925         0.004142      0.003166      0.001334
      3.04961      2.79111      7.28500        -0.003027     -0.000347     -0.003377
     10.69285      5.97374      7.11426         0.004566     -0.004432      0.000753
 -----------------------------------------------------------------------------------
    total drift:                                0.001751     -0.003854     -0.004579
```

The levels, in eV, are:

```
on the mesh  k = 0.3333 0.0000 0.0000  highest filled 3.6599  lowest empty 7.2215
on the mesh  k = 0.0000 0.0000 0.0000  highest filled 3.6277  lowest empty 7.1956
```

The gap is 7.1956 − 3.6599 = 3.5357 eV.

Step 2:

```
point 1
DAV:  10    -0.606348879945E+03   -0.16339E-05   -0.25549E-06  2768   0.175E-02
   1 F= -.60634888E+03 E0= -.60634888E+03  d E =-.799848E-11
  in kB     -23.14278    20.27539    14.67056     7.48519     2.94326   126.17957
  largest force 2241.3 meV/Å
point 2
DAV:  11    -0.606905207260E+03   -0.11516E-05   -0.18708E-06  2536   0.325E-02
   1 F= -.60690521E+03 E0= -.60690521E+03  d E =-.120552E-79
  in kB       0.21996     2.42310     5.32194     4.87353     0.18110    52.53472
  largest force 314.9 meV/Å
point 3
DAV:  12    -0.606990007090E+03   -0.62175E-06   -0.16096E-06  2432   0.189E-02
   1 F= -.60699001E+03 E0= -.60699001E+03  d E =-.308527E-67
  in kB       3.62798     0.12192    -0.22055     2.31591     0.49413    35.20732
  largest force 548.0 meV/Å
point 4
DAV:  11    -0.607035379541E+03   -0.18474E-05   -0.55903E-06  3496   0.343E-02
   1 F= -.60703538E+03 E0= -.60703538E+03  d E =-.414492E-41
  in kB       0.33808    -8.83397   -13.20554    -4.09541     0.69362    28.35808
  largest force 706.7 meV/Å
point 5
DAV:  12    -0.607026660496E+03   -0.16849E-06   -0.17888E-06  2480   0.313E-02
   1 F= -.60702666E+03 E0= -.60702666E+03  d E =-.757698E-23
  in kB      -7.40709    -7.20112   -15.82723    -0.64208     2.55411    32.32679
  largest force 998.8 meV/Å
point 6
DAV:  11    -0.607076248788E+03   -0.15950E-05   -0.57422E-06  3144   0.192E-02
   1 F= -.60707625E+03 E0= -.60707625E+03  d E =-.321232E-37
  in kB      -6.21133    -0.29918    -5.47018    -0.16923    -1.62157    42.71873
  largest force 433.3 meV/Å
point 7
DAV:  11    -0.607085837195E+03    0.62346E-06   -0.17900E-06  2488   0.278E-02
   1 F= -.60708584E+03 E0= -.60708584E+03  d E =-.103305E-44
  in kB      -2.96336     2.92449    -1.25712     2.02495    -0.13381    38.27582
  largest force 457.8 meV/Å
point 8
DAV:  11    -0.607101620840E+03    0.86504E-06   -0.18465E-06  2464   0.393E-02
   1 F= -.60710162E+03 E0= -.60710162E+03  d E =-.178987E-26
  in kB      -3.84223    -4.64057    -3.62859     0.67743     2.60017    38.29791
  largest force 172.9 meV/Å
point 9
DAV:  13    -0.607100183114E+03    0.35174E-06   -0.90215E-07  2240   0.138E-02
   1 F= -.60710018E+03 E0= -.60710018E+03  d E =-.662637E-32
  in kB      -4.27378    -5.42296    -6.08665    -0.97790     1.17694    39.74854
  largest force 236.3 meV/Å
point 10
DAV:  11    -0.607108817731E+03   -0.14751E-05   -0.30277E-06  2544   0.349E-02
   1 F= -.60710882E+03 E0= -.60710882E+03  d E =-.146230E-30
  in kB      -4.60653    -3.02067    -2.77407     0.20341     0.74224    39.82437
  largest force 42.4 meV/Å
point 11
DAV:   9    -0.607110254396E+03    0.44211E-06   -0.28570E-06  2704   0.227E-02
   1 F= -.60711025E+03 E0= -.60711025E+03  d E =-.407726E-34
  in kB      -3.08250    -2.61609    -2.74123    -0.10180     0.57488    39.75341
  largest force 49.4 meV/Å
point 12
DAV:  10    -0.607110523160E+03   -0.12918E-05   -0.24858E-06  2400   0.956E-03
   1 F= -.60711052E+03 E0= -.60711052E+03  d E =-.842595E-33
  in kB      -3.21364    -3.34225    -3.61106    -0.11432     0.64193    39.52166
  largest force 32.7 meV/Å
point 13
DAV:   7    -0.607110710485E+03   -0.61275E-06   -0.12101E-06  2624   0.207E-02
   1 F= -.60711071E+03 E0= -.60711071E+03  d E =-.400903E-33
  in kB      -3.26079    -2.79288    -3.04755    -0.15274     0.56229    39.78496
  largest force 32.0 meV/Å
point 14
DAV:   6    -0.607110788706E+03   -0.13036E-05   -0.32251E-06  2848   0.196E-02
   1 F= -.60711079E+03 E0= -.60711079E+03  d E =-.533114E-33
  in kB      -3.40845    -2.99754    -3.02566    -0.08220     0.62121    39.89796
  largest force 14.7 meV/Å
```

The last point's cell, positions and forces are:

```
  volume of cell :      441.96
      direct lattice vectors                 reciprocal lattice vectors
     7.334752425  0.151816330  0.001985217     0.137970095 -0.078885272 -0.000210087
     3.749130527  6.557338329 -0.045321268    -0.003188994  0.154236616 -0.012671325
     0.456095959  0.772959377  9.293751886    -0.000045023  0.000768990  0.107537424

 POSITION                                       TOTAL-FORCE (eV/Angst)
 -----------------------------------------------------------------------------------
      4.38111      4.72317      1.28136         0.000406      0.001286     -0.003946
      2.98278      1.34088      8.24233         0.001445      0.005534     -0.004116
      9.10421      6.27177      8.02153         0.001681      0.001931     -0.002232
      6.49080      5.21108      8.40765         0.000572     -0.002717      0.000431
      0.84566      0.83232      1.08049         0.000907     -0.001407     -0.001213
      9.28027      6.47647      1.34857        -0.001215     -0.001916      0.001896
      4.62415      2.80319      6.23678        -0.002998     -0.000326      0.000982
      2.33400      0.42713      3.24028        -0.001008      0.000634      0.000248
      4.80834      1.37378      3.48423        -0.004292     -0.002047     -0.001774
      9.85816      4.73529      5.95022         0.000497     -0.001124     -0.001422
      5.09646      5.56607      6.24189         0.000460     -0.001197      0.001473
      2.84614      3.27935      3.33924        -0.001819     -0.000402     -0.000132
      5.99266      2.51835      1.37442        -0.003027      0.000551      0.002011
      8.55386      3.67321      1.20385        -0.000622     -0.000712      0.003229
      6.88314      5.65829      1.04360         0.000123     -0.000404     -0.001589
      4.20218      6.92547      8.41776         0.001278     -0.000191     -0.000195
      6.26073      2.58612      8.23369         0.001562     -0.000599     -0.000840
      8.75943      3.68681      8.16755         0.004741     -0.004518     -0.002355
      5.47935      3.93998      3.69548        -0.005083      0.001540      0.002657
      8.23931      5.22419      3.70686        -0.000661     -0.000080      0.000128
      6.79085      0.83475      5.77720        -0.000483      0.000387      0.000423
      2.04428      2.14783      5.76863         0.001180      0.000938      0.000524
      7.90845      2.51197      3.67279         0.000054      0.000208     -0.001858
      7.19898      3.85616      5.87959        -0.001297     -0.001313      0.003946
      3.95190      4.27659      8.03123         0.002382      0.001905     -0.000421
      3.40625      1.83180      1.44789        -0.000577     -0.000144     -0.000031
      5.30554      5.87620      0.09527         0.000980      0.000729      0.000084
      8.87097      3.80391      4.71258         0.000202     -0.000240     -0.001381
      6.48059      1.01905      0.37942         0.001112      0.001534      0.000541
      8.16053      5.23040      9.13122         0.001166      0.004050     -0.002992
      6.05713      2.27647      4.69012         0.001983      0.001488      0.002124
      5.43987      6.91729      4.96835        -0.002236     -0.000047     -0.001929
      1.66978      2.11370      2.19516         0.006952     -0.002404      0.001243
      5.88182      3.92914      7.09908         0.001541      0.005132     -0.002837
      7.88221      6.48493      2.51620         0.002517      0.000369      0.000910
      4.62381      3.29480      2.29382         0.002936     -0.002961      0.002202
      2.83485      2.82755      7.31209        -0.012534     -0.004127      0.006412
     10.59894      6.15111      7.01602         0.001173      0.000657     -0.000202
 -----------------------------------------------------------------------------------
    total drift:                               -0.002201     -0.003776      0.008992
```

The levels, in eV, are:

```
on the mesh  k = 0.0000 0.0000 0.5000  highest filled 3.4288  lowest empty 7.0297
on the mesh  k = 0.0000 0.0000 0.0000  highest filled 3.4184  lowest empty 6.9721
```

The gap is 6.9721 − 3.4288 = 3.5433 eV.

Step 3:

```
point 1
DAV:  10    -0.606415425473E+03   -0.12240E-05   -0.36894E-06  2992   0.154E-02
   1 F= -.60641543E+03 E0= -.60641543E+03  d E =-.576937E-22
  in kB      -0.62717    -1.60274    -2.05675    -0.79197    -0.18547    47.24319
  largest force 251.0 meV/Å
point 2
DAV:  10    -0.606425602677E+03    0.67396E-06   -0.29551E-06  2792   0.268E-02
   1 F= -.60642560E+03 E0= -.60642560E+03  d E =-.105891E-19
  in kB      -3.68898    -4.03029    -3.26878     0.12566     0.55905    47.56491
  largest force 132.7 meV/Å
point 3
DAV:  10    -0.606432166075E+03   -0.18118E-05   -0.37669E-06  2752   0.270E-02
   1 F= -.60643217E+03 E0= -.60643217E+03  d E =-.720694E-13
  in kB      -3.13420    -2.22149    -2.63716    -0.09308     0.18277    46.50408
  largest force 45.6 meV/Å
point 4
DAV:  10    -0.606432517777E+03   -0.14491E-05   -0.25255E-06  2304   0.164E-02
   1 F= -.60643252E+03 E0= -.60643252E+03  d E =-.101679E-11
  in kB      -3.25297    -3.06083    -3.08127    -0.02675     0.19859    47.21708
  largest force 28.2 meV/Å
point 5
DAV:   9    -0.606432617992E+03    0.17221E-06   -0.81204E-07  2448   0.182E-02
   1 F= -.60643262E+03 E0= -.60643262E+03  d E =-.190235E-65
  in kB      -3.31435    -2.88874    -2.99064     0.01330     0.20596    46.50399
  largest force 6.2 meV/Å
```

The last point's cell, positions and forces are:

```
  volume of cell :      446.71
      direct lattice vectors                 reciprocal lattice vectors
     7.420775616  0.120332269  0.002469003     0.136037076 -0.079103478  0.007325963
     3.769009681  6.479311648 -0.025794321    -0.002521209  0.155751410 -0.013201872
    -0.043203501  0.794013344  9.375763084    -0.000042760  0.000449330  0.106619735

 POSITION                                       TOTAL-FORCE (eV/Angst)
 -----------------------------------------------------------------------------------
      4.37437      4.64548      1.25796         0.002366     -0.002746     -0.002228
      2.48311      1.34922      8.36388        -0.000425      0.000852      0.001237
      8.70303      6.20343      8.10293        -0.000259      0.001146     -0.000962
      6.03111      5.16086      8.50549         0.001574      0.001078      0.000685
      0.81096      0.79487      1.12389         0.000939      0.000254      0.000897
      9.31812      6.37295      1.40797        -0.000680     -0.000118      0.000718
      4.11029      2.78500      6.35683         0.003177      0.001303      0.000784
      2.32624      0.43375      3.31745        -0.001144     -0.000006     -0.000503
      4.82121      1.37516      3.49412        -0.001843     -0.000825      0.000687
      9.53741      4.67379      6.03643         0.001806      0.000328     -0.001614
      4.63957      5.55929      6.32565         0.000054      0.000741      0.000548
      2.83643      3.25156      3.35059        -0.001490     -0.000771      0.000607
      6.02995      2.47649      1.40563         0.000361     -0.002559      0.002165
      8.63040      3.59405      1.17991         0.000174     -0.001477     -0.001522
      6.91301      5.57087      1.08064         0.000703      0.000629     -0.001005
      3.72663      6.89903      8.53078        -0.000976     -0.000404      0.000497
      5.75403      2.53109      8.37232         0.000566      0.001455      0.002141
      8.30648      3.63687      8.22443         0.001400      0.001891      0.000132
      5.43836      3.95763      3.68950        -0.003908      0.000002      0.001606
      8.23176      5.12799      3.73199        -0.003080     -0.000671      0.000231
      6.32161      0.88751      5.90474         0.002065      0.000477      0.001756
      1.66711      2.11430      5.80855         0.001784      0.000322     -0.001338
      7.92576      2.50021      3.63075        -0.000722      0.000097      0.001299
      6.69123      3.77023      6.02506         0.000164      0.001588      0.000469
      3.43809      4.25761      8.15910        -0.001311     -0.004932     -0.000297
      3.39128      1.79023      1.46607        -0.000700     -0.000995      0.000479
      5.33871      5.78146      0.09870        -0.000382     -0.000622     -0.000529
      8.99589      3.71491      4.62991        -0.001888     -0.000644     -0.000316
      6.52811      0.96133      0.40420        -0.000192     -0.000471      0.000072
      7.71052      5.18372      9.18914         0.000459      0.000804     -0.000459
      6.14489      2.34228      4.65588        -0.001238     -0.000143      0.001070
      5.39780      6.71232      5.04455         0.002326      0.002538      0.000380
      1.64653      2.07875      2.19022        -0.002906     -0.001443     -0.002431
      5.37303      3.84776      7.20508         0.005309     -0.002332     -0.000869
      7.89781      6.40491      2.55105        -0.000167     -0.001104     -0.002061
      4.63927      3.23844      2.28874        -0.004692      0.003697      0.001765
      2.33622      2.83030      7.41870         0.002555      0.002375     -0.003232
     10.22348      6.12377      7.11498         0.000220      0.000685     -0.000860
 -----------------------------------------------------------------------------------
    total drift:                                0.000349     -0.002890     -0.005815
```

The levels, in eV, are:

```
on the mesh  k = 0.3333 0.0000 0.0000  highest filled 3.3548  lowest empty 6.7789
on the mesh  k = 0.0000 0.0000 0.0000  highest filled 3.3269  lowest empty 6.7446
```

The gap is 6.7446 − 3.3548 = 3.3898 eV.

Step 4:

```
point 1
DAV:  12    -0.605116752954E+03   -0.28516E-06   -0.65085E-07  2480   0.182E-02
   1 F= -.60511675E+03 E0= -.60511675E+03  d E =-.105115E-10
  in kB     -27.11003    14.83102    16.84227    10.78072     1.72910   129.09754
  largest force 2290.5 meV/Å
point 2
DAV:  12    -0.605596012013E+03   -0.83188E-06   -0.32257E-06  2632   0.276E-02
   1 F= -.60559601E+03 E0= -.60559601E+03  d E =-.181039E-34
  in kB      -4.61341    -0.38748     3.18014     1.50071     4.05327    62.17308
  largest force 537.7 meV/Å
point 3
DAV:  10    -0.605584015451E+03   -0.69628E-06   -0.24426E-06  2816   0.239E-02
   1 F= -.60558402E+03 E0= -.60558402E+03  d E =-.271014E-20
  in kB       2.69036    -4.12071    -4.50875    -0.81316    -0.38677    62.35182
  largest force 343.9 meV/Å
point 4
DAV:  10    -0.605619281646E+03   -0.11113E-05   -0.44006E-06  2920   0.148E-02
   1 F= -.60561928E+03 E0= -.60561928E+03  d E =-.316633E-24
  in kB      -5.09144    -2.95407    -2.87997     0.05722     0.47542    64.39512
  largest force 153.5 meV/Å
point 5
DAV:   9    -0.605620051324E+03    0.75796E-06   -0.29206E-06  2928   0.337E-02
   1 F= -.60562005E+03 E0= -.60562005E+03  d E =-.362547E-19
  in kB      -3.20294    -3.86735    -4.45224    -0.07969    -0.19042    63.05878
  largest force 98.0 meV/Å
point 6
DAV:   9    -0.605622678373E+03   -0.51297E-06   -0.28435E-06  2832   0.192E-02
   1 F= -.60562268E+03 E0= -.60562268E+03  d E =-.406568E-21
  in kB      -2.58152    -2.80285    -2.90215     0.08954     0.00065    62.16494
  largest force 71.9 meV/Å
point 7
DAV:  11    -0.605621762602E+03   -0.46584E-06   -0.15645E-06  2312   0.188E-02
   1 F= -.60562176E+03 E0= -.60562176E+03  d E =-.257424E-22
  in kB      -4.14087    -2.94585    -2.60670    -0.11398     0.38496    62.51229
  largest force 111.5 meV/Å
point 8
DAV:  10    -0.605623609625E+03   -0.57530E-06   -0.18724E-06  2488   0.134E-02
   1 F= -.60562361E+03 E0= -.60562361E+03  d E =-.185801E-20
  in kB      -3.28318    -2.89057    -3.12070     0.12655     0.07168    62.57489
  largest force 13.9 meV/Å
point 9
DAV:  10    -0.605623703924E+03    0.31199E-06   -0.16819E-06  2288   0.885E-03
   1 F= -.60562370E+03 E0= -.60562370E+03  d E =-.193853E-19
  in kB      -3.35082    -2.98673    -2.90368     0.03216     0.25727    62.42226
  largest force 19.6 meV/Å
```

The last point's cell, positions and forces are:

```
  volume of cell :      448.11
      direct lattice vectors                 reciprocal lattice vectors
     7.416982162  0.113372643  0.002788976     0.136031605 -0.079251691  0.014694787
     3.762718289  6.456892270 -0.008777092    -0.002383130  0.156243454 -0.013660333
    -0.543714382  0.816995514  9.439443840    -0.000042408  0.000168696  0.105921401

 POSITION                                       TOTAL-FORCE (eV/Angst)
 -----------------------------------------------------------------------------------
      4.30369      4.61343      1.24848         0.008472     -0.006366      0.006819
      1.99674      1.37369      8.45669        -0.002440      0.000034     -0.001117
      8.21846      6.20489      8.14647        -0.000180     -0.004048      0.003890
      5.53385      5.17261      8.58192        -0.002621     -0.002121     -0.000662
      0.76098      0.77331      1.14526         0.003993      0.001442     -0.004346
      9.24347      6.34642      1.43729        -0.004528     -0.006533      0.008838
      3.64259      2.80922      6.41451        -0.000225      0.003915      0.001188
      2.23557      0.43402      3.38570         0.003534      0.000774     -0.000050
      4.75885      1.37845      3.50160         0.001733      0.002542      0.001913
      9.11781      4.67185      6.09636        -0.002060     -0.000013     -0.004599
      4.19986      5.58866      6.36314        -0.000337     -0.002067      0.000467
      2.74459      3.22467      3.39850        -0.003028      0.007250     -0.005937
      5.96223      2.46007      1.41811        -0.004472     -0.000059      0.001213
      8.57941      3.56676      1.18493        -0.004806     -0.002389     -0.000591
      6.86024      5.54356      1.11120         0.003172      0.003473     -0.004501
      3.23032      6.90674      8.60590         0.000235     -0.000702      0.004064
      5.26392      2.54457      8.44211         0.004831      0.003722      0.001532
      7.82612      3.65461      8.27311         0.004048     -0.001228      0.000235
      5.35109      3.97087      3.68322        -0.018288     -0.006753      0.002271
      8.13920      5.09214      3.72924        -0.009431      0.005690     -0.003592
      5.86846      0.94381      5.98269         0.004738      0.000032     -0.000976
      1.28279      2.10593      5.85466         0.001462     -0.000798     -0.004529
      7.78868      2.48885      3.61528         0.004001      0.001179      0.001386
      6.24214      3.79943      6.12214        -0.002099     -0.000157     -0.000248
      2.96924      4.26838      8.23213         0.001423     -0.004360     -0.000208
      3.31244      1.76961      1.49901        -0.000944     -0.000172      0.001893
      5.31370      5.74800      0.11833         0.001342     -0.000358     -0.000406
      8.87722      3.67653      4.63876         0.005559      0.000030      0.002625
      6.48339      0.93697      0.42031        -0.003609     -0.002897      0.001653
      7.21118      5.20841      9.24614         0.005408      0.003598     -0.003569
      6.04763      2.38142      4.70961         0.001341     -0.004033      0.002100
      5.15482      6.64285      5.09023        -0.001353     -0.000310     -0.000975
      1.56205      2.06500      2.22131         0.001931      0.001966      0.001259
      4.89875      3.85808      7.26312        -0.007469     -0.000766     -0.000132
      7.81259      6.39290      2.58070         0.009706     -0.008315      0.005478
      4.57130      3.21527      2.29114         0.011729      0.012889     -0.003599
      1.86579      2.84757      7.49927        -0.005143      0.005674     -0.000291
      9.75836      6.13424      7.17546        -0.005628      0.000237     -0.008495
 -----------------------------------------------------------------------------------
    total drift:                                0.000743     -0.007306      0.013216
```

The levels, in eV, are:

```
on the mesh  k = 0.3333 0.0000 0.0000  highest filled 3.3527  lowest empty 6.6884
on the mesh  k = 0.0000 0.0000 0.0000  highest filled 3.3162  lowest empty 6.6684
```

The gap is 6.6684 − 3.3527 = 3.3157 eV.

Step 5:

```
point 1
DAV:  10    -0.604090636610E+03   -0.14182E-05   -0.22233E-06  2832   0.133E-02
   1 F= -.60409064E+03 E0= -.60409064E+03  d E =-.276246E-25
  in kB     -29.35209    13.70057    17.73508    11.20065     1.83623   141.53833
  largest force 2334.8 meV/Å
point 2
DAV:  11    -0.604589336804E+03    0.93522E-06   -0.25402E-06  2760   0.231E-02
   1 F= -.60458934E+03 E0= -.60458934E+03  d E =-.321546E-28
  in kB      -6.85490    -0.17487     1.59682     1.53149     3.20968    76.82358
  largest force 287.9 meV/Å
point 3
DAV:  11    -0.604623222478E+03   -0.34321E-06   -0.42623E-06  3008   0.101E-02
   1 F= -.60462322E+03 E0= -.60462322E+03  d E =-.244008E-17
  in kB      -2.04269    -4.36641    -5.69335    -0.90141     0.93051    70.43408
  largest force 319.7 meV/Å
point 4
DAV:  10    -0.604661836345E+03   -0.15000E-05   -0.17622E-05  4872   0.311E-02
   1 F= -.60466184E+03 E0= -.60466184E+03  d E =-.369800E-14
  in kB      -4.10621    -8.07618   -11.15249    -1.00795     0.33474    62.25899
  largest force 322.8 meV/Å
point 5
DAV:  13    -0.604748725267E+03    0.15393E-06   -0.49504E-06  2928   0.162E-02
   1 F= -.60474873E+03 E0= -.60474873E+03  d E =-.363619E-19
  in kB      -6.77720   -12.70975   -17.71901     0.36968     1.92451    48.09550
  largest force 627.9 meV/Å
point 6
DAV:  12    -0.604739834724E+03   -0.99410E-06   -0.20996E-06  2480   0.206E-02
   1 F= -.60473983E+03 E0= -.60473983E+03  d E =-.151234E-23
  in kB       3.78021    -1.70550    -0.87114     0.16153    -3.78620    38.28084
  largest force 946.5 meV/Å
point 7
DAV:  12    -0.604783142287E+03   -0.14437E-05   -0.12576E-05  4672   0.214E-02
   1 F= -.60478314E+03 E0= -.60478314E+03  d E =-.184743E-13
  in kB      -4.88425     0.79050    -0.05319     1.88309    -1.33111    45.86130
  largest force 370.5 meV/Å
point 8
DAV:  11    -0.604825977948E+03   -0.14562E-05   -0.21817E-06  2472   0.142E-02
   1 F= -.60482598E+03 E0= -.60482598E+03  d E =-.109007E-14
  in kB      -5.21084    -1.36160    -1.94922     0.52451     0.84985    42.60972
  largest force 202.9 meV/Å
point 9
DAV:  13    -0.604833648387E+03    0.38467E-06   -0.15633E-06  2416   0.141E-02
   1 F= -.60483365E+03 E0= -.60483365E+03  d E =-.749461E-27
  in kB      -0.35366    -4.30458    -4.56842     1.09997     1.53960    35.84581
  largest force 684.9 meV/Å
point 10
DAV:  12    -0.604836593447E+03    0.16612E-05   -0.61122E-06  3256   0.322E-02
   1 F= -.60483659E+03 E0= -.60483659E+03  d E =-.156712E-20
  in kB       0.42625    -6.01114    -8.07090    -2.17086    -1.61634    37.96590
  largest force 577.0 meV/Å
point 11
DAV:  10    -0.604817886118E+03   -0.11802E-05   -0.54573E-06  3272   0.295E-02
   1 F= -.60481789E+03 E0= -.60481789E+03  d E =-.103724E-37
  in kB     -13.87938    -7.63805   -11.01903     1.30005     0.72260    40.58898
  largest force 516.3 meV/Å
point 12
DAV:  10    -0.604876711698E+03    0.14506E-05   -0.31314E-06  2752   0.123E-02
   1 F= -.60487671E+03 E0= -.60487671E+03  d E =-.221184E-24
  in kB      -4.33740    -1.90478    -3.11515    -0.36496    -1.57251    39.06975
  largest force 176.2 meV/Å
point 13
DAV:  10    -0.604907314968E+03    0.45941E-06   -0.46642E-06  2824   0.228E-02
   1 F= -.60490731E+03 E0= -.60490731E+03  d E =-.128674E-31
  in kB      -6.20598    -2.30011    -4.43758    -0.21464    -1.33515    36.87034
  largest force 254.7 meV/Å
point 14
DAV:   9    -0.604953931805E+03    0.17064E-05   -0.10732E-05  3960   0.326E-02
   1 F= -.60495393E+03 E0= -.60495393E+03  d E =-.721775E-41
  in kB      -6.92427    -2.35047    -5.56427     0.19437    -1.21730    34.25629
  largest force 433.8 meV/Å
point 15
DAV:  10    -0.605050220610E+03    0.24496E-06   -0.52596E-06  3072   0.236E-02
   1 F= -.60505022E+03 E0= -.60505022E+03  d E =-.454260E-51
  in kB      -5.52064    -1.20058    -5.18244    -0.02396    -1.78568    30.93530
  largest force 461.7 meV/Å
point 16
DAV:  13    -0.605175922715E+03   -0.14779E-06   -0.23878E-06  2376   0.125E-02
   1 F= -.60517592E+03 E0= -.60517592E+03  d E =-.123408E-65
  in kB      -4.85521    -2.99851    -7.72574    -2.10539    -2.79705    27.83754
  largest force 293.6 meV/Å
point 17
DAV:  11    -0.605274478021E+03   -0.16521E-05   -0.31690E-06  2688   0.177E-02
   1 F= -.60527448E+03 E0= -.60527448E+03  d E =-.575487E-19
  in kB      -0.26068    -4.40855    -5.61758    -4.75481    -2.81263    24.77579
  largest force 510.5 meV/Å
point 18
DAV:  13    -0.605287873151E+03    0.34558E-06   -0.72586E-06  3176   0.226E-02
   1 F= -.60528787E+03 E0= -.60528787E+03  d E =-.657719E-15
  in kB      -2.73465    -3.21909    -8.77087    -4.10870     6.88767    24.90826
  largest force 1077.1 meV/Å
```

The last point's cell, positions and forces are:

```
  volume of cell :      427.27
      direct lattice vectors                 reciprocal lattice vectors
     7.203168045 -0.051008848  0.001165878     0.138287210 -0.075853406  0.021264105
     3.512857423  6.376222924 -0.099934876     0.001106884  0.156037983 -0.011794801
    -1.035409485  0.706958669  9.255461759    -0.000005468  0.001694359  0.107914281

 POSITION                                       TOTAL-FORCE (eV/Angst)
 -----------------------------------------------------------------------------------
      4.04551      4.51353      1.15511         0.176544     -0.240539      0.212288
      1.44316      1.26729      8.40843        -0.195763      0.512447     -0.449233
      7.17283      5.73953      8.01269        -0.070058     -0.011123      0.127781
      4.61723      4.94911      8.25884        -0.049657      0.032490     -0.096972
      0.74277      0.76889      1.18842        -0.104854      0.008490      0.047995
      8.86320      6.29179      1.14438         0.228892     -0.003955     -0.157017
      2.54612      2.68930      5.93368        -0.016092      0.071876      0.428366
      2.27313      0.37878      3.44632        -0.053769      0.093772      0.067957
      4.91461      1.38812      3.33296        -0.071896      0.025738     -0.217591
      7.88473      4.26565      5.93026         0.286057      0.018432      0.026296
      3.21442      5.26961      5.90162        -0.250307     -0.230513     -0.461386
      2.96110      3.23120      3.29602         0.042617      0.145814      0.033403
      5.96405      2.52690      1.08619         0.108740      0.069097     -0.095138
      8.44016      3.37328      1.20716        -0.067080     -0.084966     -0.018748
      6.52600      5.30453      1.09171         0.128392      0.103230     -0.035685
      2.45065      6.75504      8.27156        -0.206592     -0.062184      0.060184
      4.19316      2.23891      8.10946         0.029652      0.102953     -0.020129
      6.68832      3.13187      8.25049         0.066638     -0.136819     -0.073171
      5.57940      3.94439      3.45085        -0.188314      0.073463     -0.159512
      8.29052      5.08532      3.51232         0.069182      0.016800      0.145257
      4.82446      0.67603      5.90850        -0.093788     -0.074474     -0.059567
      0.18926      1.46403      6.07254         0.136226      0.371628     -0.952291
      7.88712      2.48646      3.76299        -0.519029     -0.808129     -0.480274
      5.26559      3.54390      5.93594        -0.145008     -0.053744     -0.091927
      2.10661      4.03294      7.96441        -0.272408     -0.126529      0.117778
      3.31576      1.66757      1.48103         0.288496     -0.049828     -0.099552
      4.98006      5.66164      0.06382         0.063275     -0.042697     -0.027655
      1.76612      3.76835      4.53703         0.167079      0.171562      1.050156
      6.33393      0.96400      0.19380         0.256708     -0.082700     -0.408702
      6.23903      4.71441      9.18494        -0.264707      0.001506      0.304128
      5.94099      2.13535      4.78869         0.286121      0.025781      0.189004
      4.57913      6.35378      4.87567         0.120533     -0.101995     -0.168233
      1.63302      2.02307      2.23556        -0.178384      0.348515      0.355801
      3.91356      3.65190      7.04669         0.010352     -0.544970      0.045633
      7.60159      6.27198      2.41416        -0.286685      0.002840      0.085490
      4.62179      3.19413      2.20483         0.048428      0.422277      0.184736
      0.92789      2.56684      7.31924         0.781485      0.083456      0.552154
      8.60716      5.76517      6.94058        -0.261024     -0.047000      0.038377
 -----------------------------------------------------------------------------------
    total drift:                                0.005209      0.000493      0.011194
```

The levels, in eV, are:

```
on the mesh  k = 0.0000 0.0000 0.5000  highest filled 3.8806  lowest empty 7.4873
on the mesh  k = 0.3333 0.0000 0.0000  highest filled 3.8549  lowest empty 7.3084
```

The gap is 7.3084 − 3.8806 = 3.4278 eV.

The table follows the longest of each kind of bond that the unstrained crystal has, which are the contacts within 1.2 times an atom's nearest distance and under 1 Å longer than the sum of the covalent radii, or else under 1.1 times that sum, counting only a cation's distances to anions. Together, the steps are:

| strain (%) | stress (GPa) | energy (meV/atom) | volume (Å³/atom) | space group | gap on the mesh (eV) | longest Al–O (Å) | longest W–O (Å) | longest Zn–O (Å) |
| --- | --- | --- | --- | --- | --- | --- | --- | --- |
| 0.00 | -0.012 | 0.00 | 11.393 | P1 | 3.452 | 2.086 | 2.335 | 2.163 |
| 5.33 | 3.059 | 6.16 | 11.422 | P1 | 3.536 | 2.259 | 2.310 | 2.130 |
| 10.78 | 3.990 | 16.13 | 11.631 | P1 | 3.543 | 3.030 | 2.323 | 2.173 |
| 16.35 | 4.650 | 33.98 | 11.755 | P1 | 3.390 | 3.046 | 2.292 | 2.689 |
| 21.76 | 6.242 | 55.26 | 11.792 | P1 | 3.316 | 3.113 | 2.257 | 2.979 |
| 26.45 | 2.491 | 64.10 | 11.244 | P1 | 3.428 | 3.962 | 2.248 | 3.625 |

At step 5 the atoms were still moving when the relaxation stopped, with a force of 1077 meV/Å, so that row is no relaxed state. In the relaxed steps the other five stresses stay within 0.041 GPa of the unstrained cell's. The first step's rise in stress over its strain is 57.7 GPa, where the elastic tensor, calculated separately, gives 66.4 for a very small one. The work of a step is the mean of stress times volume at its two ends, times its logarithmic strain, summed over the components. Up to step 4 that comes to 57.4 meV per atom, against a rise in energy of 55.3.

The stress was at its highest in the last relaxed step, and the next step did not settle, so that stress, 6.24 GPa at a strain of 21.8%, is only a lower bound on this path's strength. By the last relaxed step a new bond has formed, Zn–O, from 2.49 Å at rest to 2.01, so the structure is rearranging and not only stretching. A contact that was no bond at rest counts as a new one once it comes from beyond 1.25 to within 1.15 times its atom's nearest distance at rest, or from beyond 1.5 to within 1.2, if it is then under 1 Å longer than the sum of the covalent radii.

### All the loads

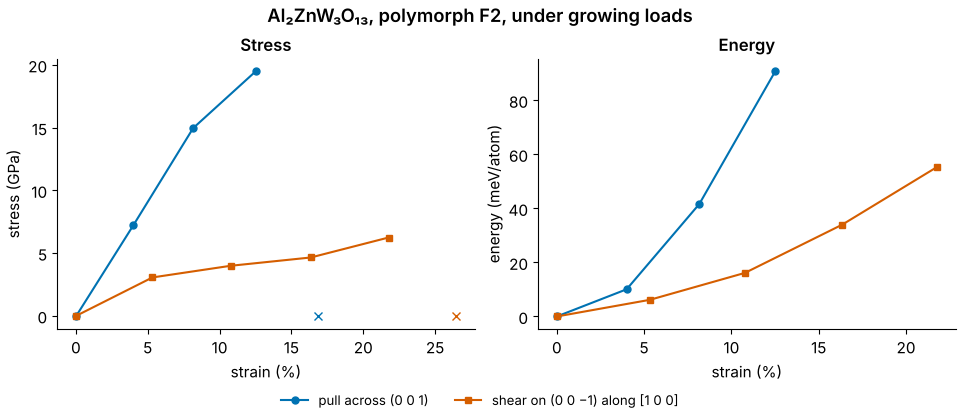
The stress (left) and the energy (right) of polymorph F2 along each load, with the other strains and the atoms relaxed at every step. A curve that ends without a peak gives only a lower bound on its strength. A cross at zero stress marks the strain of a further step, which isn't drawn since its atoms didn't settle.

In the pull across (0 0 1), the atoms were still moving when the last step stopped, with a force of 366 meV/Å. By then the volume had changed by +3.8% in that step and one Al–O contact had come from 3.39 Å at rest to a bond's 1.96, so the structure may have been changing into another. In the shear on (0 0 −1) along [1 0 0], the atoms were still moving when the last step stopped, with a force of 1077 meV/Å. By then the volume had changed by -4.7% in that step and one Zn–O contact had come from 2.49 Å at rest to a bond's 1.94, so the structure may have been changing into another. These strengths are for a perfect crystal at 0 K, with its symmetry kept, and along these loads alone. The weakest direction may be another, and vibrations and flaws would lower them all. Their ranges come from the steps' size alone, and leave out the k-mesh and the functional's error.

## Vibrations at the zone centre, in DFT: polymorph F2 of Al2ZnW3O13

The state of this polymorph that was run is F2-1.

### The relaxed cell

Frequencies are curvatures of the energy at its minimum, and a low one moves a lot with a small error in the structure. So the cell and the atoms were relaxed again with the settings that give the forces: r²SCAN+rVV10 in our DFT code, with projector-augmented waves up to 500 eV and a mesh of 4×4×3 k-points through Γ. All the runs here are without spin polarisation or spin–orbit coupling. Our DFT code's steps follow, between which the energy can also shift slightly as the basis follows the cell. The aim was forces under 0.004 eV/Å and stresses under 0.01 GPa.

| Step | Energy above the lowest (meV/atom) | Largest force component (eV/Å) | Pressure (GPa) |
| --- | --- | --- | --- |
| 1 | 0.099 | 0.1545 | -0.379 |
| 2 | 0.033 | 0.0634 | 0.279 |
| 3 | 0.016 | 0.0704 | -0.052 |
| 4 | 0.007 | 0.0306 | 0.001 |
| 5 | 0.000 | 0.0032 | -0.004 |

The volume went from 11.398 to 11.394 Å³ per atom. The total energy at rest is -2262.5761 eV per atom, which compares only with runs of the same build and settings. The space group is P1 and the point group 1. The gap on this mesh is 3.46 eV. The primitive cell that it returned, averaged over that symmetry, has these vectors, as rows in Å. They fix the Cartesian axes x, y and z of every tensor below:

```
 7.2760  -0.0001   0.0018
 3.5850   6.4591  -0.0004
 1.4199   0.8245   9.2130
```

| Atom | Fractional coordinates in the primitive cell |
| --- | --- |
| O1 | 0.22934 0.69854 0.14657 |
| O2 | 0.31063 0.08996 0.88074 |
| O3 | 0.76788 0.79929 0.88733 |
| O4 | 0.47548 0.67635 0.90551 |
| O5 | 0.05781 0.11199 0.12164 |
| O6 | 0.76534 0.98358 0.13440 |
| O7 | 0.41343 0.33962 0.66767 |
| O8 | 0.28772 0.02026 0.34826 |
| O9 | 0.55159 0.16589 0.36406 |
| O10 | 0.98723 0.61667 0.65005 |
| O11 | 0.26318 0.76037 0.67570 |
| O12 | 0.13762 0.45648 0.36316 |
| O13 | 0.63913 0.39857 0.12545 |
| O14 | 0.91456 0.52547 0.13362 |
| O15 | 0.50545 0.83019 0.12209 |
| O16 | 0.03337 0.95447 0.90607 |
| O17 | 0.63142 0.27013 0.88413 |
| O18 | 0.90891 0.38853 0.89962 |
| O19 | 0.45052 0.55102 0.39577 |
| O20 | 0.73071 0.74190 0.39440 |
| O21 | 0.86440 0.02810 0.62885 |
| O22 | 0.10410 0.25111 0.62336 |
| O23 | 0.89235 0.31391 0.40172 |
| O24 | 0.68714 0.50664 0.63521 |
| O25 | 0.18864 0.53718 0.87061 |
| O26 | 0.34161 0.25950 0.15165 |
| Al1 | 0.26970 0.89068 0.01443 |
| Al2 | 0.91780 0.50748 0.51102 |
| Al3 | 0.82368 0.17186 0.01706 |
| Al4 | 0.70517 0.61320 0.01237 |
| Zn1 | 0.65476 0.25438 0.50505 |
| Zn2 | 0.18523 0.99400 0.53963 |
| W1 | 0.07566 0.29034 0.23429 |
| W2 | 0.48860 0.50218 0.77022 |
| W3 | 0.58035 0.94376 0.26534 |
| W4 | 0.38492 0.46978 0.25469 |
| W5 | 0.16107 0.32884 0.78208 |
| W6 | 0.97186 0.82278 0.77067 |

### Displaced cells and force constants

Each atom that symmetry doesn't relate to an earlier one was moved by 0.015 Å, in as many directions as its site's symmetry needs, and in both senses unless symmetry turns one into the other. That takes 228 cells, where there would be 228 without symmetry. Our DFT code returned these energies in eV (at zero smearing) and forces along x, y and z in eV/Å, with the shifts in Å:

```
at rest; energy -85977.891627
O1 -0.00055 0.00079 -0.00021
O2 0.00035 -0.00116 0.00040
O3 0.00322 0.00099 -0.00149
O4 0.00092 0.00108 0.00197
O5 -0.00058 -0.00008 -0.00129
O6 -0.00066 -0.00084 -0.00117
O7 -0.00071 -0.00089 -0.00023
O8 -0.00077 -0.00058 -0.00045
O9 -0.00014 -0.00093 -0.00018
O10 -0.00069 -0.00068 -0.00233
O11 0.00142 -0.00022 0.00011
O12 0.00124 0.00066 -0.00110
O13 -0.00030 0.00133 0.00025
O14 -0.00007 0.00025 0.00042
O15 -0.00063 -0.00055 -0.00043
O16 -0.00006 0.00060 0.00100
O17 0.00055 0.00043 -0.00147
O18 -0.00084 -0.00109 0.00053
O19 0.00007 0.00102 -0.00059
O20 -0.00088 0.00018 -0.00148
O21 -0.00045 -0.00080 0.00120
O22 -0.00057 -0.00110 0.00014
O23 0.00095 0.00085 -0.00135
O24 -0.00038 -0.00023 -0.00035
O25 0.00060 0.00033 -0.00060
O26 0.00065 0.00061 -0.00040
Al1 0.00128 0.00024 0.00150
Al2 -0.00021 0.00154 -0.00078
Al3 -0.00069 -0.00024 -0.00060
Al4 -0.00155 -0.00013 -0.00090
Zn1 -0.00085 -0.00094 0.00241
Zn2 -0.00110 0.00027 0.00173
W1 0.00018 0.00052 0.00234
W2 -0.00171 -0.00184 -0.00008
W3 0.00215 0.00059 0.00165
W4 0.00038 -0.00254 0.00012
W5 0.00170 0.00263 0.00156
W6 -0.00122 -0.00006 0.00020

O1 moved by 0.01500 0.00000 0.00000; energy -85977.890466
O1 -0.15410 0.07135 -0.02618
O2 -0.00006 0.00013 -0.00073
O3 0.00481 0.00096 -0.00231
O4 0.00320 -0.00304 -0.01177
O5 -0.00169 0.00002 -0.00096
O6 0.00899 -0.00455 -0.00459
O7 -0.00242 -0.00064 0.00100
O8 -0.00284 0.00275 -0.00051
O9 0.00223 -0.00974 0.00049
O10 -0.00003 0.00002 -0.00190
O11 0.00007 0.00068 0.00030
O12 0.00277 0.01627 -0.01228
O13 0.01641 -0.01702 -0.00647
O14 0.00474 0.00250 -0.00051
O15 0.03596 0.01626 0.00136
O16 0.00347 -0.00381 0.01161
O17 0.00035 -0.00029 -0.00226
O18 0.00107 -0.00156 -0.00075
O19 0.00306 -0.00700 0.00876
O20 0.00052 -0.00172 -0.00066
O21 0.00023 -0.00177 0.00289
O22 -0.00066 -0.00093 -0.00054
O23 0.00306 0.00053 -0.00246
O24 0.00004 -0.00066 -0.00071
O25 0.00137 0.00243 0.00279
O26 -0.00122 0.00703 -0.00283
Al1 0.04144 0.04127 -0.04221
Al2 -0.00326 0.00301 0.00052
Al3 -0.00336 0.00709 0.00423
Al4 -0.00889 -0.00049 0.00362
Zn1 -0.00298 0.00019 0.00043
Zn2 -0.00044 -0.00014 0.00149
W1 -0.00664 -0.00764 0.00219
W2 0.00305 -0.00029 0.00183
W3 -0.00469 -0.00449 0.00016
W4 0.06004 -0.10563 0.08188
W5 0.00149 0.00010 0.00112
W6 -0.00505 -0.00122 -0.00601

O1 moved by -0.01500 0.00000 0.00000; energy -85977.890478
O1 0.15378 -0.07122 0.02786
O2 0.00076 -0.00247 0.00154
O3 0.00164 0.00103 -0.00068
O4 -0.00133 0.00516 0.01549
O5 0.00046 -0.00047 -0.00167
O6 -0.01047 0.00297 0.00230
O7 0.00101 -0.00115 -0.00148
O8 0.00131 -0.00393 -0.00036
O9 -0.00253 0.00839 -0.00090
O10 -0.00133 -0.00137 -0.00275
O11 0.00277 -0.00112 -0.00009
O12 -0.00035 -0.01502 0.01024
O13 -0.01674 0.01919 0.00684
O14 -0.00498 -0.00212 0.00139
O15 -0.03618 -0.01694 -0.00225
O16 -0.00348 0.00498 -0.00952
O17 0.00075 0.00115 -0.00069
O18 -0.00275 -0.00063 0.00179
O19 -0.00300 0.00885 -0.00980
O20 -0.00225 0.00210 -0.00228
O21 -0.00114 0.00017 -0.00048
O22 -0.00047 -0.00128 0.00082
O23 -0.00119 0.00117 -0.00022
O24 -0.00080 0.00019 0.00001
O25 -0.00017 -0.00177 -0.00402
O26 0.00254 -0.00585 0.00201
Al1 -0.03878 -0.03934 0.04363
Al2 0.00284 0.00008 -0.00211
Al3 0.00193 -0.00753 -0.00536
Al4 0.00585 0.00016 -0.00540
Zn1 0.00132 -0.00205 0.00441
Zn2 -0.00178 0.00069 0.00196
W1 0.00703 0.00885 0.00251
W2 -0.00646 -0.00340 -0.00197
W3 0.00891 0.00548 0.00285
W4 -0.06116 0.10084 -0.08198
W5 0.00191 0.00518 0.00202
W6 0.00256 0.00103 0.00637

O1 moved by 0.00728 0.01312 0.00000; energy -85977.889162
O1 -0.01769 -0.36684 0.23704
O2 0.00121 0.00309 -0.00300
O3 0.00358 0.00041 -0.00253
O4 0.00566 -0.01045 -0.01355
O5 0.00684 0.05018 0.00709
O6 -0.00120 0.00407 0.00245
O7 -0.00116 -0.00242 -0.00382
O8 0.00224 0.00388 0.00146
O9 0.00474 0.03428 -0.00667
O10 -0.00166 -0.00278 -0.00553
O11 0.00194 -0.00104 -0.00227
O12 0.02753 0.01645 -0.02036
O13 -0.02148 0.00853 0.01274
O14 0.00220 0.00127 0.00252
O15 0.05022 0.01404 0.00952
O16 -0.00978 0.00306 -0.01287
O17 0.00042 0.00004 -0.00012
O18 -0.00144 -0.00078 0.00152
O19 -0.01504 -0.02855 -0.01504
O20 0.00076 -0.00114 0.00056
O21 -0.00129 0.00088 -0.00204
O22 -0.00097 -0.00090 -0.00387
O23 0.00101 0.00275 -0.00128
O24 0.00080 -0.00142 -0.00407
O25 0.00080 -0.00089 0.00025
O26 0.01573 0.01755 0.00058
Al1 0.03326 0.04443 -0.03858
Al2 -0.00496 0.00465 0.00727
Al3 0.00441 -0.01094 -0.00398
Al4 -0.00254 0.00982 -0.00313
Zn1 0.00315 -0.00477 0.00922
Zn2 -0.00222 0.00008 0.00330
W1 -0.02796 -0.02427 -0.01585
W2 0.00247 0.00669 0.00937
W3 -0.01330 -0.02455 -0.02535
W4 -0.05144 0.24866 -0.13729
W5 0.00191 0.00095 0.00612
W6 0.00327 0.00596 0.01022

O1 moved by -0.00728 -0.01312 0.00000; energy -85977.889161
O1 0.00710 0.37114 -0.23974
O2 -0.00050 -0.00539 0.00378
O3 0.00285 0.00156 -0.00045
O4 -0.00394 0.01261 0.01767
O5 -0.00803 -0.04928 -0.00968
O6 -0.00002 -0.00571 -0.00482
O7 -0.00024 0.00064 0.00336
O8 -0.00373 -0.00503 -0.00232
O9 -0.00510 -0.03588 0.00624
O10 0.00029 0.00142 0.00087
O11 0.00091 0.00058 0.00251
O12 -0.02519 -0.01508 0.01853
O13 0.02084 -0.00570 -0.01230
O14 -0.00238 -0.00064 -0.00171
O15 -0.05062 -0.01508 -0.01037
O16 0.00966 -0.00192 0.01490
O17 0.00067 0.00082 -0.00282
O18 -0.00025 -0.00139 -0.00048
O19 0.01529 0.03134 0.01410
O20 -0.00247 0.00150 -0.00349
O21 0.00037 -0.00247 0.00444
O22 -0.00016 -0.00131 0.00417
O23 0.00083 -0.00104 -0.00136
O24 -0.00157 0.00096 0.00340
O25 0.00041 0.00156 -0.00146
O26 -0.01446 -0.01669 -0.00135
Al1 -0.02755 -0.03971 0.03568
Al2 0.00453 -0.00159 -0.00884
Al3 -0.00575 0.01042 0.00279
Al4 -0.00047 -0.01008 0.00134
Zn1 -0.00482 0.00293 -0.00442
Zn2 0.00001 0.00046 0.00014
W1 0.02819 0.02497 0.02043
W2 -0.00591 -0.01042 -0.00963
W3 0.01727 0.02554 0.02845
W4 0.05820 -0.26221 0.14532
W5 0.00146 0.00426 -0.00299
W6 -0.00572 -0.00610 -0.00985

O1 moved by 0.00228 0.00132 0.01477; energy -85977.889674
O1 -0.04653 0.25766 -0.28011
O2 -0.00082 -0.00390 0.00162
O3 0.00394 0.00130 -0.00212
O4 -0.01854 0.01633 0.03515
O5 -0.00468 -0.01149 -0.01107
O6 0.00403 -0.00321 -0.00866
O7 -0.00015 0.00295 0.00694
O8 -0.00275 -0.00200 -0.00227
O9 -0.00361 -0.03890 0.00841
O10 0.00163 0.00191 0.00327
O11 0.00131 -0.00046 0.00435
O12 -0.02525 -0.01678 0.01367
O13 0.00516 0.00539 -0.01843
O14 -0.00061 0.00462 -0.00471
O15 -0.01248 -0.00497 -0.01451
O16 0.01478 -0.01034 0.02382
O17 0.00083 0.00143 -0.00248
O18 -0.00052 -0.00086 -0.00161
O19 0.01973 -0.00852 0.02985
O20 -0.00183 -0.00068 -0.00198
O21 0.00101 -0.00396 0.00805
O22 0.00048 -0.00067 0.00593
O23 0.00168 -0.00092 -0.00165
O24 -0.00342 0.00198 0.00758
O25 0.00440 0.00470 0.00566
O26 -0.00620 0.00032 -0.00858
Al1 -0.00870 -0.01174 0.03833
Al2 0.00436 0.00010 -0.01366
Al3 -0.00340 0.00632 0.00826
Al4 0.00259 -0.00460 0.00803
Zn1 -0.00620 0.00366 -0.00867
Zn2 0.00033 -0.00011 -0.00388
W1 0.01370 0.00931 0.02194
W2 -0.00667 -0.01668 -0.02271
W3 0.01103 0.01647 0.02573
W4 0.07401 -0.18843 0.17396
W5 -0.00103 -0.00013 -0.00532
W6 -0.01158 -0.00515 -0.01809

O1 moved by -0.00228 -0.00132 -0.01477; energy -85977.889684
O1 0.04071 -0.24878 0.27921
O2 0.00153 0.00156 -0.00078
O3 0.00247 0.00068 -0.00083
O4 0.02091 -0.01435 -0.03178
O5 0.00349 0.01119 0.00849
O6 -0.00536 0.00149 0.00633
O7 -0.00129 -0.00476 -0.00744
O8 0.00122 0.00079 0.00133
O9 0.00323 0.03670 -0.00851
O10 -0.00302 -0.00329 -0.00797
O11 0.00154 0.00002 -0.00416
O12 0.02734 0.01791 -0.01574
O13 -0.00580 -0.00252 0.01882
O14 0.00046 -0.00408 0.00554
O15 0.01082 0.00370 0.01364
O16 -0.01512 0.01184 -0.02214
O17 0.00027 -0.00058 -0.00043
O18 -0.00118 -0.00132 0.00270
O19 -0.01928 0.00992 -0.03052
O20 0.00006 0.00106 -0.00102
O21 -0.00192 0.00239 -0.00572
O22 -0.00163 -0.00155 -0.00569
O23 0.00026 0.00259 -0.00113
O24 0.00270 -0.00247 -0.00835
O25 -0.00327 -0.00410 -0.00697
O26 0.00756 0.00101 0.00774
Al1 0.01317 0.01485 -0.03711
Al2 -0.00479 0.00297 0.01217
Al3 0.00201 -0.00682 -0.00960
Al4 -0.00565 0.00430 -0.00996
Zn1 0.00450 -0.00549 0.01352
Zn2 -0.00255 0.00066 0.00740
W1 -0.01339 -0.00821 -0.01709
W2 0.00323 0.01308 0.02267
W3 -0.00659 -0.01515 -0.02224
W4 -0.07031 0.17429 -0.17138
W5 0.00448 0.00543 0.00844
W6 0.00923 0.00502 0.01859

O2 moved by 0.01500 0.00000 0.00000; energy -85977.890609
O1 -0.00096 0.00200 -0.00145
O2 -0.13607 0.07736 -0.02601
O3 0.01141 -0.00357 -0.00323
O4 -0.00075 0.00420 0.00299
O5 0.00131 -0.00506 -0.01424
O6 0.00076 -0.00076 -0.00191
O7 0.00502 0.01510 -0.00928
O8 -0.00183 0.00016 -0.00012
O9 0.00021 -0.00014 -0.00004
O10 0.00275 -0.00274 -0.00259
O11 -0.00043 0.00344 0.00060
O12 0.00030 0.00080 -0.00021
O13 0.00139 0.00079 -0.00098
O14 -0.00036 -0.00007 -0.00036
O15 0.00186 -0.00497 0.00878
O16 0.03317 0.01515 0.00319
O17 0.00519 0.00243 -0.00168
O18 0.01657 -0.02301 -0.00473
O19 -0.00031 0.00090 -0.00133
O20 -0.00025 -0.00051 -0.00065
O21 0.00073 -0.00168 0.00162
O22 0.00146 -0.00510 0.00905
O23 0.00139 0.00061 -0.00161
O24 0.00152 -0.00026 -0.00090
O25 -0.00398 0.00525 -0.00557
O26 -0.00045 0.00271 0.00320
Al1 0.03301 0.02747 -0.02475
Al2 -0.00225 0.00318 -0.00251
Al3 -0.00786 -0.00070 0.00334
Al4 -0.00372 0.00643 0.00387
Zn1 -0.00265 -0.00025 0.00373
Zn2 -0.00064 -0.00124 0.00062
W1 0.00677 0.00201 0.00371
W2 -0.00862 -0.01309 -0.00429
W3 -0.00063 -0.00082 -0.00257
W4 0.00053 -0.00390 0.00095
W5 0.05619 -0.09634 0.06997
W6 -0.00974 -0.00582 -0.00461

O2 moved by -0.01500 0.00000 0.00000; energy -85977.890602
O1 -0.00013 -0.00042 0.00102
O2 0.13617 -0.07726 0.02425
O3 -0.00478 0.00541 0.00017
O4 0.00265 -0.00175 0.00102
O5 -0.00250 0.00494 0.01189
O6 -0.00209 -0.00094 -0.00042
O7 -0.00636 -0.01674 0.00867
O8 0.00031 -0.00133 -0.00078
O9 -0.00051 -0.00175 -0.00034
O10 -0.00401 0.00087 -0.00196
O11 0.00325 -0.00386 -0.00042
O12 0.00217 0.00054 -0.00197
O13 -0.00200 0.00187 0.00148
O14 0.00022 0.00058 0.00121
O15 -0.00324 0.00389 -0.00970
O16 -0.03435 -0.01437 -0.00116
O17 -0.00404 -0.00145 -0.00130
O18 -0.01860 0.02147 0.00593
O19 0.00045 0.00114 0.00016
O20 -0.00149 0.00087 -0.00230
O21 -0.00166 0.00006 0.00074
O22 -0.00255 0.00308 -0.00883
O23 0.00050 0.00109 -0.00108
O24 -0.00224 -0.00020 0.00018
O25 0.00514 -0.00454 0.00439
O26 0.00175 -0.00149 -0.00398
Al1 -0.03067 -0.02810 0.02895
Al2 0.00175 -0.00017 0.00089
Al3 0.00643 0.00027 -0.00459
Al4 0.00066 -0.00674 -0.00576
Zn1 0.00095 -0.00163 0.00110
Zn2 -0.00157 0.00176 0.00285
W1 -0.00642 -0.00097 0.00094
W2 0.00515 0.00923 0.00410
W3 0.00497 0.00205 0.00588
W4 0.00022 -0.00119 -0.00072
W5 -0.05093 0.09978 -0.06587
W6 0.00744 0.00595 0.00539

O2 moved by 0.00728 0.01312 0.00000; energy -85977.888979
O1 0.00039 0.00497 -0.00372
O2 0.00684 -0.40685 0.22972
O3 0.00096 0.00631 0.00285
O4 0.00703 0.04954 0.01168
O5 0.00378 -0.01257 -0.01692
O6 -0.00037 -0.00131 -0.00238
O7 0.02657 0.01465 -0.01631
O8 0.00027 -0.00166 -0.00407
O9 -0.00111 -0.00312 -0.00256
O10 -0.00199 0.03604 -0.01723
O11 0.00524 0.00551 0.00183
O12 0.00138 -0.00060 -0.00436
O13 -0.00110 0.00191 0.00183
O14 -0.00004 -0.00032 0.00203
O15 -0.01027 0.00299 -0.01466
O16 0.04880 0.01735 0.01046
O17 0.00269 0.00179 0.00195
O18 -0.02544 0.00385 0.01408
O19 -0.00051 0.00094 -0.00348
O20 -0.00293 0.00219 -0.00507
O21 0.00133 0.00026 0.00246
O22 -0.00870 -0.02464 -0.01102
O23 0.00175 0.00045 -0.00564
O24 -0.00212 0.00140 -0.00001
O25 0.01399 0.02324 0.00077
O26 -0.00020 0.00031 0.00062
Al1 0.01594 0.02050 -0.00914
Al2 0.00591 0.00270 0.00812
Al3 -0.00093 0.00929 -0.00321
Al4 0.00456 -0.01091 -0.00509
Zn1 -0.00270 0.00033 0.00687
Zn2 -0.00160 0.00359 0.00238
W1 0.00521 0.00904 0.01060
W2 -0.02713 -0.02852 -0.02116
W3 0.00633 0.00562 0.01207
W4 0.00076 -0.00395 0.00475
W5 -0.05417 0.30363 -0.15246
W6 -0.01841 -0.03398 -0.02656

O2 moved by -0.00728 -0.01312 0.00000; energy -85977.889013
O1 -0.00149 -0.00342 0.00333
O2 0.00374 0.39713 -0.22333
O3 0.00538 -0.00436 -0.00578
O4 -0.00518 -0.04842 -0.00773
O5 -0.00484 0.01241 0.01420
O6 -0.00095 -0.00038 0.00003
O7 -0.02785 -0.01648 0.01555
O8 -0.00180 0.00050 0.00314
O9 0.00081 0.00124 0.00219
O10 0.00069 -0.03712 0.01238
O11 -0.00242 -0.00597 -0.00164
O12 0.00108 0.00191 0.00217
O13 0.00050 0.00074 -0.00132
O14 -0.00010 0.00082 -0.00119
O15 0.00900 -0.00405 0.01380
O16 -0.04973 -0.01623 -0.00845
O17 -0.00160 -0.00107 -0.00484
O18 0.02370 -0.00624 -0.01287
O19 0.00065 0.00110 0.00228
O20 0.00117 -0.00182 0.00210
O21 -0.00225 -0.00183 -0.00012
O22 0.00760 0.02199 0.01126
O23 0.00016 0.00125 0.00290
O24 0.00141 -0.00189 -0.00073
O25 -0.01279 -0.02220 -0.00202
O26 0.00148 0.00089 -0.00146
Al1 -0.01603 -0.02364 0.01677
Al2 -0.00637 0.00040 -0.00967
Al3 -0.00052 -0.00976 0.00197
Al4 -0.00770 0.01067 0.00325
Zn1 0.00101 -0.00220 -0.00204
Zn2 -0.00061 -0.00306 0.00111
W1 -0.00486 -0.00795 -0.00580
W2 0.02379 0.02512 0.02107
W3 -0.00201 -0.00444 -0.00873
W4 0.00002 -0.00108 -0.00450
W5 0.05077 -0.28653 0.14571
W6 0.01617 0.03394 0.02704

O2 moved by 0.00228 0.00132 0.01477; energy -85977.889980
O1 -0.00162 -0.00186 0.00095
O2 -0.03672 0.23187 -0.23863
O3 0.00731 -0.00144 -0.00731
O4 -0.00242 -0.00725 -0.00775
O5 -0.01606 0.01519 0.02711
O6 0.00027 -0.00048 -0.00173
O7 -0.02329 -0.01558 0.00990
O8 -0.00183 -0.00028 0.00529
O9 0.00204 0.00192 0.00406
O10 0.00020 -0.02511 0.00878
O11 0.00058 -0.00232 -0.00109
O12 0.00080 0.00293 0.00482
O13 -0.00041 0.00135 -0.00240
O14 -0.00004 0.00120 -0.00122
O15 0.01310 -0.01294 0.02213
O16 -0.00926 -0.00459 -0.01070
O17 0.00038 0.00481 -0.00713
O18 0.00470 0.00398 -0.01788
O19 0.00103 0.00106 0.00340
O20 0.00166 -0.00248 0.00382
O21 -0.00074 -0.00253 0.00131
O22 0.01515 -0.00666 0.02765
O23 -0.00099 0.00215 0.00758
O24 0.00061 -0.00113 0.00022
O25 -0.01040 -0.00396 -0.01083
O26 0.00373 0.00418 0.00614
Al1 -0.00037 -0.00186 0.02845
Al2 -0.00657 0.00508 -0.01474
Al3 0.00220 -0.00425 0.00856
Al4 -0.00367 0.00641 0.00839
Zn1 0.00093 -0.00141 -0.00467
Zn2 -0.00280 -0.00397 -0.00564
W1 -0.00335 -0.01185 -0.01644
W2 0.01193 0.00494 0.01418
W3 -0.00670 -0.00500 -0.01470
W4 -0.00201 -0.00406 -0.00602
W5 0.05967 -0.18288 0.15908
W6 0.00300 0.01676 0.01710

O2 moved by -0.00228 -0.00132 -0.01477; energy -85977.889977
O1 0.00051 0.00344 -0.00140
O2 0.04033 -0.24031 0.23813
O3 -0.00086 0.00343 0.00429
O4 0.00428 0.00955 0.01171
O5 0.01445 -0.01516 -0.02915
O6 -0.00156 -0.00120 -0.00064
O7 0.02211 0.01394 -0.01040
O8 0.00029 -0.00090 -0.00615
O9 -0.00230 -0.00377 -0.00439
O10 -0.00151 0.02365 -0.01358
O11 0.00222 0.00190 0.00130
O12 0.00168 -0.00158 -0.00698
O13 -0.00019 0.00130 0.00285
O14 -0.00011 -0.00068 0.00203
O15 -0.01415 0.01151 -0.02264
O16 0.00938 0.00590 0.01269
O17 0.00072 -0.00396 0.00418
O18 -0.00638 -0.00640 0.01903
O19 -0.00088 0.00099 -0.00454
O20 -0.00338 0.00282 -0.00673
O21 -0.00017 0.00089 0.00112
O22 -0.01659 0.00493 -0.02780
O23 0.00285 -0.00045 -0.01022
O24 -0.00138 0.00068 -0.00087
O25 0.01164 0.00457 0.00967
O26 -0.00234 -0.00290 -0.00680
Al1 0.00152 0.00047 -0.02408
Al2 0.00609 -0.00209 0.01310
Al3 -0.00361 0.00379 -0.00967
Al4 0.00057 -0.00665 -0.01007
Zn1 -0.00263 -0.00047 0.00943
Zn2 0.00061 0.00453 0.00907
W1 0.00367 0.01284 0.02106
W2 -0.01531 -0.00866 -0.01441
W3 0.01091 0.00615 0.01787
W4 0.00273 -0.00106 0.00624
W5 -0.05778 0.19579 -0.15656
W6 -0.00541 -0.01687 -0.01669

O3 moved by 0.01500 0.00000 0.00000; energy -85977.888143
O1 0.00104 0.00033 0.00034
O2 0.00840 -0.00810 0.00393
O3 -0.47097 -0.04690 0.30787
O4 0.04839 0.01923 0.01384
O5 0.00150 0.00209 0.00155
O6 -0.00339 -0.00153 0.00008
O7 -0.00281 -0.00184 0.00211
O8 0.00235 -0.00198 -0.00579
O9 -0.00225 -0.00457 -0.00394
O10 -0.01436 -0.01304 -0.00845
O11 0.04491 -0.02166 -0.00727
O12 0.00171 -0.00011 -0.00313
O13 0.00209 0.00269 -0.00158
O14 -0.00503 0.00691 -0.00599
O15 0.00670 -0.01133 -0.03089
O16 0.03549 0.02158 0.01527
O17 0.00014 -0.00055 0.00305
O18 -0.00785 0.02063 0.00695
O19 -0.00019 0.00048 -0.00276
O20 -0.00249 0.00221 -0.00463
O21 -0.01407 0.02861 -0.02683
O22 0.00171 0.00036 0.00170
O23 0.00352 0.00208 -0.00591
O24 -0.00030 -0.00067 0.00161
O25 0.01189 -0.02376 0.00102
O26 0.00076 -0.00015 -0.00114
Al1 -0.01693 0.00559 -0.00455
Al2 0.00325 0.00185 0.00411
Al3 0.00315 -0.00984 -0.00744
Al4 0.01473 0.00721 -0.00730
Zn1 0.00277 -0.00726 0.00866
Zn2 -0.00854 -0.00430 0.00937
W1 -0.00031 -0.00394 0.00871
W2 -0.02331 0.00134 -0.02825
W3 0.00974 0.01084 0.01816
W4 -0.00162 -0.00145 0.00378
W5 0.01574 0.01197 -0.01240
W6 0.35445 0.01699 -0.24384

O3 moved by -0.01500 0.00000 0.00000; energy -85977.888141
O1 -0.00213 0.00126 -0.00075
O2 -0.00778 0.00594 -0.00313
O3 0.45840 0.04981 -0.29315
O4 -0.04751 -0.01751 -0.00994
O5 -0.00264 -0.00222 -0.00409
O6 0.00209 -0.00019 -0.00257
O7 0.00130 0.00004 -0.00257
O8 -0.00388 0.00084 0.00485
O9 0.00195 0.00268 0.00353
O10 0.01263 0.01187 0.00412
O11 -0.04123 0.02090 0.00740
O12 0.00076 0.00145 0.00094
O13 -0.00268 -0.00003 0.00208
O14 0.00485 -0.00620 0.00664
O15 -0.00792 0.01028 0.03028
O16 -0.03477 -0.01982 -0.01295
O17 0.00096 0.00119 -0.00589
O18 0.00621 -0.02251 -0.00584
O19 0.00032 0.00156 0.00156
O20 0.00074 -0.00183 0.00164
O21 0.01255 -0.02952 0.02885
O22 -0.00283 -0.00254 -0.00143
O23 -0.00158 -0.00038 0.00313
O24 -0.00036 0.00019 -0.00237
O25 -0.01067 0.02417 -0.00215
O26 0.00052 0.00138 0.00032
Al1 0.01940 -0.00508 0.00738
Al2 -0.00378 0.00119 -0.00565
Al3 -0.00446 0.00937 0.00619
Al4 -0.01908 -0.00986 0.00800
Zn1 -0.00443 0.00533 -0.00376
Zn2 0.00628 0.00478 -0.00582
W1 0.00067 0.00483 -0.00390
W2 0.01985 -0.00463 0.02808
W3 -0.00553 -0.00965 -0.01467
W4 0.00242 -0.00364 -0.00351
W5 -0.01215 -0.00702 0.01545
W6 -0.33644 -0.01648 0.22370

O3 moved by 0.00728 0.01312 0.00000; energy -85977.889743
O1 0.00019 0.00001 0.00039
O2 0.00038 0.00294 -0.00012
O3 -0.26430 -0.14196 0.17820
O4 0.03640 0.01157 0.01078
O5 0.00123 0.00288 0.00100
O6 -0.00227 -0.00034 0.00412
O7 -0.00579 -0.00113 0.00294
O8 -0.00030 0.00130 -0.00446
O9 -0.00128 -0.00138 -0.00175
O10 -0.01511 -0.00226 0.01095
O11 0.04233 -0.01812 -0.00781
O12 0.00072 0.00066 -0.00166
O13 0.00255 0.00264 -0.00170
O14 -0.00564 0.01284 -0.01563
O15 0.00083 -0.00787 -0.00958
O16 0.03512 0.01570 0.01316
O17 0.00163 0.00869 0.00027
O18 -0.00660 0.03858 0.00907
O19 -0.00041 0.00038 -0.00223
O20 -0.00120 0.00036 -0.00269
O21 0.00422 0.01143 -0.01754
O22 0.00176 0.00124 0.00298
O23 0.00320 0.00206 -0.00553
O24 0.00029 -0.00170 0.00170
O25 -0.00862 -0.00541 0.00593
O26 -0.00068 0.00108 -0.00076
Al1 -0.01043 0.00330 -0.00432
Al2 -0.00109 0.00164 0.00085
Al3 -0.00274 -0.01193 -0.00629
Al4 0.02771 0.04540 -0.03287
Zn1 0.00137 -0.00532 0.00677
Zn2 -0.00610 -0.00493 0.00779
W1 0.00228 -0.00910 0.01128
W2 -0.01274 0.00129 -0.02292
W3 0.00672 0.00422 0.00688
W4 0.00035 -0.00186 0.00295
W5 0.02040 -0.00500 -0.01310
W6 0.15566 0.04807 -0.12700

O3 moved by -0.00728 -0.01312 0.00000; energy -85977.889634
O1 -0.00129 0.00158 -0.00080
O2 0.00038 -0.00528 0.00092
O3 0.27126 0.15188 -0.18296
O4 -0.03509 -0.00948 -0.00685
O5 -0.00239 -0.00304 -0.00356
O6 0.00098 -0.00132 -0.00641
O7 0.00436 -0.00066 -0.00343
O8 -0.00123 -0.00246 0.00355
O9 0.00100 -0.00048 0.00141
O10 0.01374 0.00118 -0.01556
O11 -0.03908 0.01794 0.00796
O12 0.00175 0.00067 -0.00051
O13 -0.00319 0.00001 0.00223
O14 0.00555 -0.01231 0.01654
O15 -0.00199 0.00672 0.00861
O16 -0.03457 -0.01444 -0.01103
O17 -0.00052 -0.00771 -0.00321
O18 0.00503 -0.04187 -0.00814
O19 0.00056 0.00167 0.00106
O20 -0.00055 0.00000 -0.00027
O21 -0.00493 -0.01317 0.01987
O22 -0.00292 -0.00345 -0.00276
O23 -0.00131 -0.00036 0.00283
O24 -0.00099 0.00123 -0.00243
O25 0.00973 0.00628 -0.00711
O26 0.00198 0.00014 -0.00005
Al1 0.01300 -0.00280 0.00723
Al2 0.00058 0.00140 -0.00244
Al3 0.00140 0.01151 0.00505
Al4 -0.03460 -0.04972 0.03654
Zn1 -0.00307 0.00348 -0.00197
Zn2 0.00394 0.00549 -0.00434
W1 -0.00195 0.01013 -0.00663
W2 0.00941 -0.00489 0.02289
W3 -0.00242 -0.00306 -0.00358
W4 0.00043 -0.00324 -0.00273
W5 -0.01725 0.01004 0.01643
W6 -0.15575 -0.05163 0.12371

O3 moved by 0.00228 0.00132 0.01477; energy -85977.889775
O1 -0.00111 -0.00005 -0.00057
O2 -0.00049 0.00428 -0.00534
O3 0.22102 0.02106 -0.28579
O4 -0.00418 -0.00139 -0.00774
O5 -0.00240 -0.00191 -0.00429
O6 0.00117 0.00400 0.00664
O7 -0.00135 0.00112 -0.00304
O8 -0.00363 -0.00004 0.00712
O9 0.00198 0.00411 0.00448
O10 -0.00777 0.03610 0.02721
O11 -0.03079 0.01783 0.01013
O12 0.00168 0.00293 0.00348
O13 -0.00205 0.00049 -0.00029
O14 0.00568 -0.02202 0.02384
O15 -0.01537 0.01041 0.02841
O16 0.00596 -0.00209 -0.01602
O17 -0.00076 0.00599 -0.00785
O18 0.00327 -0.00827 -0.00859
O19 0.00062 0.00189 0.00268
O20 0.00188 -0.00339 0.00469
O21 -0.00847 -0.01098 0.01803
O22 -0.00152 0.00026 -0.00081
O23 -0.00174 0.00048 0.00563
O24 -0.00013 0.00183 -0.00094
O25 0.00459 0.00227 -0.00938
O26 0.00230 0.00123 0.00024
Al1 0.00764 -0.00006 0.00922
Al2 -0.00768 -0.00297 -0.01491
Al3 -0.00277 -0.00149 0.00604
Al4 -0.00652 -0.01350 0.03372
Zn1 -0.00261 0.00244 -0.00484
Zn2 0.00361 0.00411 -0.00674
W1 -0.00209 0.01047 -0.00966
W2 0.00604 -0.01518 0.01902
W3 -0.00260 -0.00948 -0.02043
W4 0.00046 -0.00434 -0.00417
W5 -0.00098 -0.01015 0.02417
W6 -0.16085 -0.02601 0.17669

O3 moved by -0.00228 -0.00132 -0.01477; energy -85977.889803
O1 0.00002 0.00165 0.00012
O2 0.00119 -0.00667 0.00616
O3 -0.22096 -0.01763 0.28341
O4 0.00605 0.00354 0.01167
O5 0.00120 0.00170 0.00166
O6 -0.00242 -0.00553 -0.00876
O7 -0.00005 -0.00292 0.00261
O8 0.00208 -0.00114 -0.00798
O9 -0.00224 -0.00591 -0.00481
O10 0.00664 -0.03819 -0.03250
O11 0.03386 -0.01850 -0.01025
O12 0.00081 -0.00160 -0.00567
O13 0.00146 0.00216 0.00075
O14 -0.00576 0.02214 -0.02259
O15 0.01375 -0.01139 -0.02896
O16 -0.00638 0.00325 0.01797
O17 0.00186 -0.00520 0.00491
O18 -0.00495 0.00624 0.00967
O19 -0.00048 0.00016 -0.00384
O20 -0.00363 0.00374 -0.00763
O21 0.00788 0.00936 -0.01576
O22 0.00040 -0.00247 0.00114
O23 0.00362 0.00122 -0.00829
O24 -0.00061 -0.00229 0.00029
O25 -0.00355 -0.00146 0.00823
O26 -0.00098 -0.00001 -0.00106
Al1 -0.00502 0.00054 -0.00611
Al2 0.00728 0.00607 0.01331
Al3 0.00135 0.00108 -0.00714
Al4 0.00180 0.01136 -0.03455
Zn1 0.00090 -0.00433 0.00960
Zn2 -0.00582 -0.00356 0.01016
W1 0.00245 -0.00935 0.01429
W2 -0.00946 0.01157 -0.01924
W3 0.00690 0.01062 0.02374
W4 0.00028 -0.00078 0.00445
W5 0.00438 0.01539 -0.02126
W6 0.16618 0.02710 -0.17771

O4 moved by 0.01500 0.00000 0.00000; energy -85977.890017
O1 0.00172 0.00505 -0.02088
O2 -0.00136 0.00658 -0.00340
O3 0.05173 0.01547 -0.01540
O4 -0.21670 -0.02275 -0.08402
O5 -0.00079 -0.00087 -0.00202
O6 0.00154 0.00007 -0.00330
O7 0.01368 0.00246 0.00105
O8 -0.00304 0.00065 0.00283
O9 0.00011 0.00281 0.00171
O10 0.00234 -0.00041 -0.00319
O11 0.02512 -0.01076 0.02100
O12 0.00155 0.00153 -0.00040
O13 -0.00869 -0.00828 0.01505
O14 0.00309 -0.00262 0.00294
O15 0.01337 0.02012 0.03109
O16 0.01442 -0.00677 0.00272
O17 -0.00555 0.01160 -0.00645
O18 0.02182 -0.01976 -0.00760
O19 -0.00011 0.00163 0.00166
O20 0.00032 -0.00259 0.00215
O21 0.00062 0.00068 0.00051
O22 -0.00095 -0.00212 0.00005
O23 -0.00012 0.00155 0.00167
O24 -0.01776 -0.00534 0.00814
O25 0.02561 0.00860 0.00606
O26 0.00080 0.00174 -0.00036
Al1 0.03589 -0.02737 -0.01252
Al2 0.00277 0.00153 -0.00639
Al3 0.00298 0.00371 0.00597
Al4 0.03585 -0.00236 0.01635
Zn1 -0.00176 -0.00326 -0.00153
Zn2 -0.00030 0.00413 -0.00205
W1 -0.00080 0.00121 -0.00072
W2 0.04948 0.04704 0.03475
W3 -0.00474 -0.00745 -0.00861
W4 0.01096 -0.01304 -0.00189
W5 -0.01584 -0.00355 0.01248
W6 -0.03721 0.00110 0.01257

O4 moved by -0.01500 0.00000 0.00000; energy -85977.890022
O1 -0.00282 -0.00341 0.02064
O2 0.00205 -0.00927 0.00429
O3 -0.04418 -0.01307 0.01232
O4 0.21187 0.02646 0.08463
O5 -0.00037 0.00069 -0.00055
O6 -0.00287 -0.00175 0.00096
O7 -0.01463 -0.00410 -0.00150
O8 0.00153 -0.00182 -0.00374
O9 -0.00040 -0.00469 -0.00207
O10 -0.00373 -0.00105 -0.00152
O11 -0.02225 0.01040 -0.02116
O12 0.00094 -0.00020 -0.00181
O13 0.00800 0.01105 -0.01465
O14 -0.00320 0.00309 -0.00205
O15 -0.01484 -0.02120 -0.03190
O16 -0.01469 0.00822 -0.00070
O17 0.00666 -0.01061 0.00359
O18 -0.02312 0.01716 0.00857
O19 0.00026 0.00040 -0.00284
O20 -0.00209 0.00296 -0.00512
O21 -0.00153 -0.00220 0.00182
O22 -0.00016 -0.00010 0.00019
O23 0.00201 0.00016 -0.00437
O24 0.01708 0.00500 -0.00887
O25 -0.02487 -0.00828 -0.00748
O26 0.00051 -0.00052 -0.00045
Al1 -0.03306 0.02852 0.01596
Al2 -0.00316 0.00157 0.00486
Al3 -0.00433 -0.00421 -0.00724
Al4 -0.03298 0.00075 -0.01404
Zn1 0.00009 0.00133 0.00633
Zn2 -0.00195 -0.00360 0.00552
W1 0.00115 -0.00014 0.00539
W2 -0.05315 -0.05200 -0.03588
W3 0.00908 0.00866 0.01196
W4 -0.01023 0.00793 0.00220
W5 0.01892 0.00906 -0.00918
W6 0.03450 -0.00123 -0.01206

O4 moved by 0.00728 0.01312 0.00000; energy -85977.889329
O1 -0.00298 -0.00664 0.00454
O2 0.00211 0.05065 -0.01357
O3 0.04272 0.00950 -0.01300
O4 -0.12201 -0.28294 -0.16335
O5 -0.00117 0.00321 -0.00012
O6 0.00235 0.00176 -0.00438
O7 0.03851 0.02116 0.00820
O8 -0.00323 0.00154 0.00313
O9 0.00155 0.00462 0.00354
O10 -0.00185 -0.00272 -0.00525
O11 0.01382 -0.01699 0.00787
O12 -0.00001 0.00064 0.00091
O13 -0.00302 0.00034 -0.00792
O14 0.00196 -0.00218 0.00137
O15 0.02579 0.02422 0.04644
O16 -0.01055 0.00556 -0.00432
O17 -0.00214 0.04700 -0.00144
O18 -0.00380 -0.00365 -0.00321
O19 0.00235 0.00095 0.00449
O20 0.00074 -0.00417 0.00422
O21 -0.00113 0.00451 -0.00102
O22 -0.00025 -0.00111 -0.00060
O23 -0.00154 0.00262 0.00413
O24 -0.02119 0.00077 0.02306
O25 0.02338 0.00147 0.00252
O26 0.00086 0.00180 -0.00069
Al1 0.00895 0.02090 0.01315
Al2 0.00799 0.00228 -0.01188
Al3 0.00996 -0.00743 0.01183
Al4 -0.01054 0.02404 -0.00231
Zn1 -0.00092 -0.00633 -0.00662
Zn2 -0.00034 0.00192 -0.00147
W1 0.00126 -0.00136 -0.00153
W2 0.04333 0.12497 0.08202
W3 -0.00909 -0.01238 -0.01316
W4 -0.00144 0.00198 -0.00619
W5 -0.01278 -0.01596 0.02142
W6 -0.01762 0.00544 0.01923

O4 moved by -0.00728 -0.01312 0.00000; energy -85977.889250
O1 0.00199 0.00833 -0.00535
O2 -0.00145 -0.05211 0.01439
O3 -0.03594 -0.00758 0.01008
O4 0.12892 0.29066 0.17475
O5 -0.00001 -0.00337 -0.00243
O6 -0.00366 -0.00346 0.00207
O7 -0.04062 -0.02346 -0.00882
O8 0.00170 -0.00269 -0.00407
O9 -0.00183 -0.00640 -0.00395
O10 0.00050 0.00145 0.00059
O11 -0.01083 0.01673 -0.00762
O12 0.00256 0.00071 -0.00316
O13 0.00252 0.00258 0.00815
O14 -0.00214 0.00271 -0.00055
O15 -0.02697 -0.02530 -0.04681
O16 0.01070 -0.00450 0.00644
O17 0.00331 -0.04787 -0.00148
O18 0.00172 0.00179 0.00447
O19 -0.00226 0.00109 -0.00578
O20 -0.00251 0.00456 -0.00723
O21 0.00026 -0.00614 0.00338
O22 -0.00092 -0.00112 0.00083
O23 0.00345 -0.00093 -0.00691
O24 0.02102 -0.00096 -0.02403
O25 -0.02245 -0.00077 -0.00372
O26 0.00047 -0.00055 -0.00012
Al1 -0.00795 -0.01767 -0.00789
Al2 -0.00851 0.00082 0.01050
Al3 -0.01156 0.00690 -0.01331
Al4 0.00831 -0.02443 0.00104
Zn1 -0.00078 0.00447 0.01158
Zn2 -0.00188 -0.00136 0.00498
W1 -0.00091 0.00234 0.00626
W2 -0.05139 -0.13629 -0.09200
W3 0.01347 0.01352 0.01652
W4 0.00207 -0.00721 0.00683
W5 0.01660 0.02106 -0.01860
W6 0.01504 -0.00557 -0.01901

O4 moved by 0.00228 0.00132 0.01477; energy -85977.889082
O1 -0.01416 -0.00963 0.03472
O2 0.00130 0.01500 -0.01216
O3 0.02359 0.00668 -0.01584
O4 -0.11508 -0.17088 -0.31306
O5 -0.00083 0.00172 -0.00329
O6 0.00281 0.00067 -0.00556
O7 0.04192 0.02222 0.01270
O8 -0.00549 0.00093 0.00621
O9 0.00035 0.00087 0.00707
O10 0.00169 -0.00123 -0.00339
O11 0.04150 -0.01853 0.02536
O12 -0.00670 -0.00122 0.00533
O13 -0.00331 -0.02334 0.02436
O14 0.00289 -0.00233 0.00051
O15 0.03486 0.03705 0.05236
O16 -0.00700 0.00037 -0.00992
O17 -0.00384 0.02455 -0.01988
O18 0.00546 -0.00664 -0.01046
O19 0.00560 0.00253 0.01042
O20 0.00161 -0.00612 0.00759
O21 0.00020 0.00094 0.00094
O22 0.00127 -0.00087 0.00203
O23 -0.00256 0.00267 0.00854
O24 -0.01484 0.01441 0.03167
O25 0.01289 -0.00034 -0.00484
O26 -0.00231 0.00037 -0.00051
Al1 0.00509 0.00810 0.03603
Al2 0.00892 0.00169 -0.02152
Al3 0.00447 0.00044 0.01929
Al4 -0.00046 0.00850 0.03045
Zn1 -0.00213 -0.00546 -0.01311
Zn2 -0.00006 0.00525 -0.00871
W1 0.00423 0.00164 -0.00245
W2 0.02225 0.08967 0.12214
W3 -0.00879 -0.01131 -0.01718
W4 0.00734 0.00888 -0.02529
W5 -0.01879 -0.00436 0.02370
W6 -0.02384 0.00708 0.02574

O4 moved by -0.00228 -0.00132 -0.01477; energy -85977.888993
O1 0.01274 0.01126 -0.03488
O2 -0.00066 -0.01774 0.01306
O3 -0.01760 -0.00484 0.01298
O4 0.12018 0.18066 0.32066
O5 -0.00035 -0.00192 0.00064
O6 -0.00408 -0.00235 0.00316
O7 -0.04434 -0.02450 -0.01358
O8 0.00393 -0.00208 -0.00712
O9 -0.00064 -0.00270 -0.00744
O10 -0.00310 -0.00012 -0.00116
O11 -0.03965 0.01861 -0.02584
O12 0.00912 0.00254 -0.00751
O13 0.00279 0.02563 -0.02358
O14 -0.00305 0.00286 0.00028
O15 -0.03558 -0.03742 -0.05238
O16 0.00720 0.00068 0.01205
O17 0.00506 -0.02373 0.01751
O18 -0.00751 0.00475 0.01163
O19 -0.00548 -0.00047 -0.01164
O20 -0.00335 0.00647 -0.01053
O21 -0.00110 -0.00261 0.00158
O22 -0.00239 -0.00132 -0.00165
O23 0.00449 -0.00101 -0.01130
O24 0.01436 -0.01523 -0.03304
O25 -0.01161 0.00111 0.00383
O26 0.00359 0.00086 -0.00032
Al1 -0.00374 -0.00422 -0.03125
Al2 -0.00950 0.00143 0.01999
Al3 -0.00595 -0.00091 -0.02041
Al4 0.00135 -0.00943 -0.03017
Zn1 0.00043 0.00367 0.01796
Zn2 -0.00217 -0.00478 0.01217
W1 -0.00385 -0.00060 0.00725
W2 -0.03027 -0.10332 -0.13016
W3 0.01314 0.01245 0.02053
W4 -0.00660 -0.01409 0.02587
W5 0.02258 0.00967 -0.02115
W6 0.02165 -0.00726 -0.02599

O5 moved by 0.01500 0.00000 0.00000; energy -85977.889838
O1 -0.00162 0.01007 -0.00506
O2 0.00226 0.00267 -0.01577
O3 0.00530 0.00190 -0.00373
O4 0.00071 0.00054 0.00180
O5 -0.23698 -0.07759 -0.10893
O6 0.04498 0.01408 -0.01616
O7 -0.00055 0.00004 0.00113
O8 0.01923 -0.01159 0.01957
O9 0.00536 -0.00096 -0.00076
O10 -0.00007 0.00247 0.00131
O11 -0.00014 0.00061 0.00276
O12 0.01896 0.00957 0.00692
O13 0.02611 -0.02394 -0.00822
O14 -0.00983 0.01566 -0.00709
O15 0.01164 -0.00775 0.00041
O16 0.01335 0.02292 0.03253
O17 0.00366 -0.00228 0.00131
O18 -0.01139 -0.01093 0.01504
O19 0.00062 -0.00065 -0.00013
O20 -0.00098 0.00298 -0.00162
O21 -0.00005 -0.00374 0.00564
O22 -0.00003 0.00057 0.00386
O23 -0.01267 -0.00308 0.00906
O24 -0.00133 0.00049 0.00206
O25 0.00046 0.00210 -0.00077
O26 0.03618 0.00693 0.00227
Al1 0.03262 -0.02722 -0.01186
Al2 0.00048 -0.00180 -0.00752
Al3 0.01839 0.00034 0.00173
Al4 0.00510 0.00367 0.00516
Zn1 0.00075 0.00001 0.00004
Zn2 0.00140 0.00118 -0.00358
W1 0.08573 0.09527 0.06885
W2 -0.00249 -0.00170 -0.00343
W3 -0.03208 0.00265 0.01427
W4 -0.02641 -0.00830 0.01175
W5 0.01198 -0.00621 -0.00254
W6 -0.00865 -0.00902 -0.01027

O5 moved by -0.01500 0.00000 0.00000; energy -85977.889827
O1 0.00052 -0.00812 0.00455
O2 -0.00155 -0.00507 0.01649
O3 0.00115 0.00007 0.00073
O4 0.00113 0.00164 0.00213
O5 0.24146 0.07278 0.10711
O6 -0.04725 -0.01617 0.01393
O7 -0.00090 -0.00183 -0.00157
O8 -0.02084 0.01036 -0.02015
O9 -0.00564 -0.00084 0.00045
O10 -0.00129 -0.00383 -0.00597
O11 0.00296 -0.00105 -0.00254
O12 -0.01673 -0.00845 -0.00925
O13 -0.02710 0.02708 0.00876
O14 0.00957 -0.01513 0.00775
O15 -0.01287 0.00648 -0.00132
O16 -0.01321 -0.02168 -0.03048
O17 -0.00258 0.00318 -0.00431
O18 0.00977 0.00860 -0.01385
O19 -0.00050 0.00270 -0.00097
O20 -0.00074 -0.00269 -0.00127
O21 -0.00084 0.00211 -0.00319
O22 -0.00109 -0.00275 -0.00356
O23 0.01436 0.00466 -0.01156
O24 0.00057 -0.00096 -0.00273
O25 0.00073 -0.00144 -0.00043
O26 -0.03402 -0.00540 -0.00297
Al1 -0.03029 0.02693 0.01435
Al2 -0.00104 0.00491 0.00596
Al3 -0.02570 0.00045 -0.00666
Al4 -0.00820 -0.00393 -0.00687
Zn1 -0.00243 -0.00191 0.00471
Zn2 -0.00360 -0.00064 0.00702
W1 -0.08454 -0.08995 -0.06072
W2 -0.00089 -0.00204 0.00329
W3 0.03660 -0.00139 -0.01114
W4 0.02744 0.00291 -0.01182
W5 -0.00852 0.01153 0.00556
W6 0.00615 0.00885 0.01058

O5 moved by 0.00728 0.01312 0.00000; energy -85977.888863
O1 -0.00081 0.05441 -0.01709
O2 -0.00316 -0.00941 0.00784
O3 0.00611 0.00335 -0.00466
O4 0.00014 0.00448 0.00328
O5 -0.18723 -0.31959 -0.17462
O6 0.03732 0.00851 -0.01399
O7 -0.00191 -0.00069 0.00194
O8 0.00776 -0.01589 0.00734
O9 0.00280 -0.00435 -0.00093
O10 0.00160 0.00437 0.00433
O11 -0.00046 0.00165 0.00287
O12 0.03508 0.02488 0.01592
O13 -0.00235 -0.00291 -0.00442
O14 -0.00533 0.04335 -0.00388
O15 -0.01112 0.00500 -0.00606
O16 0.02664 0.02819 0.04871
O17 0.00283 -0.00165 -0.00078
O18 -0.00404 -0.00300 -0.00618
O19 0.00041 -0.00033 -0.00167
O20 -0.00284 0.00642 -0.00255
O21 0.00042 -0.00560 0.00828
O22 0.00195 -0.00016 0.00672
O23 -0.01682 -0.00054 0.02282
O24 -0.00231 0.00134 0.00387
O25 0.00033 0.00227 -0.00125
O26 0.03737 -0.00198 -0.00229
Al1 0.01457 0.00342 0.00057
Al2 0.00173 -0.00576 -0.01486
Al3 -0.01906 0.02234 -0.00853
Al4 0.01025 -0.00682 0.01073
Zn1 0.00369 0.00096 -0.00298
Zn2 -0.00004 0.00251 -0.00355
W1 0.11447 0.18620 0.11274
W2 -0.00067 -0.00439 -0.00391
W3 -0.01347 0.00774 0.01893
W4 -0.02168 -0.02256 0.01908
W5 0.00120 0.00857 -0.00590
W6 -0.01335 -0.01435 -0.01582

O5 moved by -0.00728 -0.01312 0.00000; energy -85977.888938
O1 -0.00021 -0.05364 0.01666
O2 0.00374 0.00696 -0.00660
O3 0.00033 -0.00136 0.00163
O4 0.00172 -0.00233 0.00065
O5 0.17645 0.31011 0.16227
O6 -0.03895 -0.01017 0.01160
O7 0.00040 -0.00112 -0.00233
O8 -0.00952 0.01457 -0.00831
O9 -0.00307 0.00240 0.00058
O10 -0.00297 -0.00580 -0.00893
O11 0.00331 -0.00212 -0.00264
O12 -0.03184 -0.02295 -0.01768
O13 0.00225 0.00513 0.00469
O14 0.00505 -0.04125 0.00458
O15 0.00956 -0.00596 0.00508
O16 -0.02685 -0.02704 -0.04723
O17 -0.00170 0.00250 -0.00215
O18 0.00221 0.00055 0.00757
O19 -0.00018 0.00240 0.00056
O20 0.00107 -0.00602 -0.00036
O21 -0.00132 0.00396 -0.00582
O22 -0.00302 -0.00203 -0.00630
O23 0.01817 0.00203 -0.02511
O24 0.00154 -0.00179 -0.00448
O25 0.00082 -0.00167 0.00004
O26 -0.03536 0.00308 0.00132
Al1 -0.01072 -0.00562 0.00043
Al2 -0.00216 0.00882 0.01308
Al3 0.01663 -0.02277 0.00667
Al4 -0.01309 0.00662 -0.01230
Zn1 -0.00532 -0.00282 0.00770
Zn2 -0.00220 -0.00197 0.00697
W1 -0.10495 -0.17359 -0.09614
W2 -0.00273 0.00074 0.00369
W3 0.01792 -0.00649 -0.01556
W4 0.02178 0.01748 -0.01857
W5 0.00242 -0.00312 0.00859
W6 0.01084 0.01427 0.01618

O5 moved by 0.00228 0.00132 0.01477; energy -85977.889307
O1 -0.00031 0.01659 -0.01311
O2 -0.01252 -0.01198 0.03037
O3 0.00648 0.00234 -0.00551
O4 0.00011 0.00308 0.00012
O5 -0.15210 -0.17366 -0.27424
O6 0.01727 0.00472 -0.01469
O7 -0.00762 -0.00208 0.00509
O8 0.03197 -0.01649 0.02368
O9 0.00507 -0.00105 -0.00055
O10 0.00145 0.00212 0.00779
O11 -0.00178 0.00033 0.00504
O12 0.03014 0.01924 0.01625
O13 0.00538 -0.00479 -0.01154
O14 -0.00870 0.02235 -0.01773
O15 -0.00752 0.00000 -0.01065
O16 0.03485 0.04011 0.05349
O17 0.00326 -0.00169 -0.00155
O18 -0.00737 -0.02346 0.02481
O19 0.00183 0.00082 0.00064
O20 -0.00112 0.00287 -0.00033
O21 0.00032 -0.00716 0.01147
O22 0.00454 0.00228 0.01301
O23 -0.00830 0.00972 0.02727
O24 -0.00297 0.00112 0.00657
O25 -0.00240 0.00034 -0.00097
O26 0.02170 -0.00349 -0.00812
Al1 0.00932 -0.00514 0.02647
Al2 -0.00177 -0.00488 -0.02155
Al3 -0.00811 0.00857 0.02310
Al4 0.00418 -0.00009 0.01673
Zn1 0.00354 0.00008 -0.00879
Zn2 0.00128 0.00099 -0.01171
W1 0.07737 0.12204 0.11836
W2 0.00211 -0.00112 -0.00456
W3 -0.01740 0.00892 0.02110
W4 -0.02088 -0.01206 0.01572
W5 0.01167 0.01270 -0.02162
W6 -0.01295 -0.01220 -0.01984

O5 moved by -0.00228 -0.00132 -0.01477; energy -85977.889359
O1 -0.00073 -0.01467 0.01261
O2 0.01352 0.00963 -0.02984
O3 -0.00008 -0.00037 0.00257
O4 0.00175 -0.00090 0.00390
O5 0.14631 0.16649 0.27071
O6 -0.01831 -0.00630 0.01227
O7 0.00627 0.00030 -0.00558
O8 -0.03279 0.01496 -0.02407
O9 -0.00531 -0.00080 0.00013
O10 -0.00283 -0.00352 -0.01250
O11 0.00465 -0.00079 -0.00483
O12 -0.02719 -0.01769 -0.01807
O13 -0.00564 0.00714 0.01196
O14 0.00829 -0.02171 0.01804
O15 0.00595 -0.00094 0.00971
O16 -0.03556 -0.03974 -0.05240
O17 -0.00215 0.00254 -0.00135
O18 0.00568 0.02168 -0.02414
O19 -0.00171 0.00123 -0.00189
O20 -0.00065 -0.00245 -0.00269
O21 -0.00123 0.00557 -0.00910
O22 -0.00567 -0.00449 -0.01273
O23 0.01013 -0.00779 -0.02953
O24 0.00219 -0.00158 -0.00725
O25 0.00363 0.00030 -0.00022
O26 -0.02032 0.00452 0.00705
Al1 -0.00583 0.00295 -0.02494
Al2 0.00131 0.00790 0.02001
Al3 0.00333 -0.00853 -0.02599
Al4 -0.00715 -0.00019 -0.01864
Zn1 -0.00517 -0.00198 0.01363
Zn2 -0.00348 -0.00042 0.01518
W1 -0.07078 -0.11181 -0.10851
W2 -0.00557 -0.00258 0.00433
W3 0.02157 -0.00767 -0.01742
W4 0.02138 0.00686 -0.01515
W5 -0.00826 -0.00732 0.02450
W6 0.01049 0.01214 0.02026

O6 moved by 0.01500 0.00000 0.00000; energy -85977.888663
O1 0.00922 -0.00537 0.00361
O2 0.00177 -0.00162 0.00115
O3 0.00047 0.00066 0.00084
O4 0.00311 0.00327 0.00490
O5 0.04598 0.01814 0.00807
O6 -0.39248 -0.08236 0.28682
O7 -0.00073 -0.00204 -0.00219
O8 0.03761 -0.02222 -0.00802
O9 -0.01412 -0.01869 -0.00769
O10 -0.00301 -0.00333 -0.00660
O11 0.00363 -0.00102 -0.00436
O12 -0.00241 0.00195 0.00181
O13 -0.00410 0.02246 0.00573
O14 -0.00001 -0.00039 0.00436
O15 0.04131 0.02188 0.01337
O16 0.00861 -0.01205 -0.03121
O17 -0.00366 0.00699 -0.00816
O18 0.00164 -0.00013 -0.00137
O19 0.00244 0.00169 0.00166
O20 -0.02172 0.02646 -0.02409
O21 -0.00132 0.00135 -0.00332
O22 -0.00110 -0.00263 -0.00314
O23 0.00098 0.00023 0.00104
O24 0.00263 0.00094 -0.00496
O25 0.00083 -0.00120 -0.00167
O26 0.01589 -0.01433 -0.00227
Al1 -0.01772 0.00581 -0.00514
Al2 0.00385 -0.00810 0.00897
Al3 0.02711 0.02462 -0.02127
Al4 0.00146 -0.01078 -0.00790
Zn1 0.00187 -0.00028 0.00533
Zn2 -0.00470 0.00106 0.01014
W1 -0.02163 0.00096 -0.01961
W2 -0.00323 -0.00601 0.00636
W3 0.26533 0.03702 -0.20688
W4 0.00779 0.00253 -0.01689
W5 0.00024 0.00408 0.00562
W6 0.00818 0.01047 0.01699

O6 moved by -0.01500 0.00000 0.00000; energy -85977.888621
O1 -0.01024 0.00678 -0.00401
O2 -0.00107 -0.00071 -0.00035
O3 0.00595 0.00134 -0.00372
O4 -0.00129 -0.00116 -0.00101
O5 -0.04624 -0.01790 -0.01063
O6 0.40359 0.08043 -0.30334
O7 -0.00067 0.00025 0.00174
O8 -0.03965 0.02126 0.00706
O9 0.01421 0.01664 0.00697
O10 0.00165 0.00198 0.00197
O11 -0.00077 0.00053 0.00460
O12 0.00497 -0.00065 -0.00401
O13 0.00342 -0.02006 -0.00529
O14 -0.00015 0.00112 -0.00360
O15 -0.04366 -0.02363 -0.01455
O16 -0.00875 0.01319 0.03290
O17 0.00477 -0.00631 0.00542
O18 -0.00333 -0.00205 0.00242
O19 -0.00230 0.00034 -0.00283
O20 0.02070 -0.02665 0.02130
O21 0.00041 -0.00295 0.00575
O22 -0.00003 0.00043 0.00344
O23 0.00086 0.00146 -0.00370
O24 -0.00342 -0.00141 0.00430
O25 0.00038 0.00186 0.00048
O26 -0.01458 0.01575 0.00142
Al1 0.02036 -0.00533 0.00831
Al2 -0.00429 0.01124 -0.01063
Al3 -0.02712 -0.02215 0.01720
Al4 -0.00465 0.01052 0.00614
Zn1 -0.00352 -0.00159 -0.00053
Zn2 0.00250 -0.00053 -0.00675
W1 0.02187 -0.00019 0.02434
W2 -0.00020 0.00247 -0.00663
W3 -0.27509 -0.03761 0.22796
W4 -0.00720 -0.00732 0.01715
W5 0.00312 0.00118 -0.00251
W6 -0.01051 -0.01061 -0.01675

O6 moved by 0.00728 0.01312 0.00000; energy -85977.889406
O1 0.00085 0.00457 -0.00053
O2 0.00113 -0.00190 0.00112
O3 0.00129 0.00162 0.00383
O4 0.00279 0.00432 0.00443
O5 0.03530 0.01072 0.00594
O6 -0.26576 -0.19141 0.20437
O7 -0.00182 -0.00121 -0.00122
O8 0.03694 -0.02137 -0.00672
O9 -0.01877 -0.00487 0.01750
O10 -0.00223 -0.00107 -0.00472
O11 0.00087 0.00236 -0.00342
O12 -0.00463 0.00223 0.00206
O13 -0.00159 0.04059 0.00752
O14 0.00092 0.01092 0.00188
O15 0.04032 0.01671 0.01270
O16 0.00194 -0.00793 -0.01023
O17 -0.00356 0.01348 -0.01823
O18 0.00234 -0.00006 -0.00169
O19 0.00253 0.00240 0.00229
O20 -0.00215 0.01587 -0.02342
O21 -0.00049 -0.00028 -0.00122
O22 -0.00120 -0.00260 -0.00245
O23 0.00171 -0.00012 0.00141
O24 0.00312 0.00122 -0.00530
O25 0.00016 0.00045 -0.00130
O26 -0.00560 -0.00043 0.00469
Al1 -0.01202 0.00394 -0.00492
Al2 0.00326 -0.00684 0.00690
Al3 0.04721 0.07057 -0.05317
Al4 -0.00402 -0.01353 -0.00614
Zn1 -0.00119 -0.00046 0.00321
Zn2 -0.00363 0.00102 0.00959
W1 -0.01070 -0.00117 -0.01758
W2 -0.00085 -0.01214 0.00992
W3 0.13558 0.06932 -0.13330
W4 0.01560 -0.01262 -0.01542
W5 0.00145 0.00307 0.00461
W6 0.00493 0.00457 0.00706

O6 moved by -0.00728 -0.01312 0.00000; energy -85977.889477
O1 -0.00201 -0.00296 0.00012
O2 -0.00042 -0.00044 -0.00031
O3 0.00513 0.00032 -0.00688
O4 -0.00095 -0.00216 -0.00050
O5 -0.03591 -0.01078 -0.00849
O6 0.26298 0.18158 -0.20454
O7 0.00040 -0.00059 0.00074
O8 -0.03884 0.02001 0.00578
O9 0.01849 0.00266 -0.01795
O10 0.00085 -0.00030 0.00003
O11 0.00198 -0.00281 0.00362
O12 0.00710 -0.00090 -0.00422
O13 0.00097 -0.03690 -0.00691
O14 -0.00107 -0.01059 -0.00104
O15 -0.04237 -0.01789 -0.01368
O16 -0.00216 0.00913 0.01229
O17 0.00460 -0.01261 0.01521
O18 -0.00399 -0.00211 0.00271
O19 -0.00237 -0.00036 -0.00341
O20 0.00022 -0.01542 0.02058
O21 -0.00042 -0.00131 0.00360
O22 0.00007 0.00038 0.00270
O23 0.00016 0.00182 -0.00407
O24 -0.00387 -0.00169 0.00459
O25 0.00104 0.00021 0.00010
O26 0.00708 0.00150 -0.00555
Al1 0.01456 -0.00344 0.00798
Al2 -0.00369 0.00986 -0.00841
Al3 -0.04374 -0.06577 0.04526
Al4 0.00086 0.01318 0.00435
Zn1 -0.00046 -0.00139 0.00163
Zn2 0.00140 -0.00048 -0.00611
W1 0.01084 0.00213 0.02215
W2 -0.00255 0.00844 -0.01002
W3 -0.13383 -0.06554 0.14140
W4 -0.01462 0.00767 0.01538
W5 0.00191 0.00220 -0.00145
W6 -0.00734 -0.00467 -0.00664

O6 moved by 0.00228 0.00132 0.01477; energy -85977.889483
O1 -0.00280 0.00658 -0.00738
O2 -0.00016 -0.00224 0.00023
O3 0.00402 0.00614 0.00619
O4 -0.00075 -0.00081 -0.00126
O5 -0.00707 -0.00335 -0.01024
O6 0.22638 0.04059 -0.32803
O7 0.00071 0.00180 0.00410
O8 -0.03469 0.02188 0.00918
O9 -0.00929 0.04746 0.03483
O10 0.00202 0.00355 0.00370
O11 -0.00029 -0.00110 0.00658
O12 -0.00008 0.00221 -0.00415
O13 0.00337 -0.00626 -0.00949
O14 -0.00188 0.00642 -0.00568
O15 0.00555 -0.00157 -0.01921
O16 -0.01502 0.01324 0.02963
O17 0.00395 -0.02214 0.02160
O18 -0.00264 -0.00162 0.00035
O19 -0.00119 0.00230 -0.00262
O20 -0.00443 -0.01598 0.01982
O21 0.00117 -0.00487 0.00899
O22 0.00032 0.00110 0.00525
O23 0.00055 0.00235 -0.00242
O24 -0.00485 -0.00101 0.00704
O25 0.00106 0.00226 0.00042
O26 0.00286 0.00014 -0.00819
Al1 0.00805 -0.00109 0.00944
Al2 -0.00313 0.00842 -0.01366
Al3 -0.00861 -0.01914 0.03652
Al4 -0.00396 -0.00146 0.00556
Zn1 -0.00659 -0.00434 -0.00782
Zn2 0.00253 0.00080 -0.00920
W1 0.00762 -0.00827 0.02372
W2 -0.00269 0.00857 -0.01348
W3 -0.15512 -0.05208 0.21057
W4 0.00008 -0.01821 0.02555
W5 0.00088 0.00078 -0.00352
W6 -0.00585 -0.01106 -0.02289

O6 moved by -0.00228 -0.00132 -0.01477; energy -85977.889538
O1 0.00169 -0.00489 0.00691
O2 0.00086 -0.00011 0.00062
O3 0.00236 -0.00433 -0.00942
O4 0.00262 0.00301 0.00527
O5 0.00589 0.00316 0.00767
O6 -0.21947 -0.04291 0.32131
O7 -0.00214 -0.00359 -0.00456
O8 0.03280 -0.02270 -0.00985
O9 0.00877 -0.04834 -0.03446
O10 -0.00341 -0.00496 -0.00840
O11 0.00314 0.00067 -0.00640
O12 0.00251 -0.00084 0.00192
O13 -0.00396 0.00880 0.00995
O14 0.00173 -0.00580 0.00652
O15 -0.00638 0.00056 0.01842
O16 0.01523 -0.01214 -0.02788
O17 -0.00286 0.02335 -0.02487
O18 0.00094 -0.00056 0.00074
O19 0.00132 -0.00024 0.00139
O20 0.00244 0.01618 -0.02248
O21 -0.00208 0.00330 -0.00662
O22 -0.00146 -0.00331 -0.00498
O23 0.00134 -0.00065 -0.00035
O24 0.00410 0.00054 -0.00775
O25 0.00013 -0.00160 -0.00160
O26 -0.00136 0.00095 0.00730
Al1 -0.00557 0.00159 -0.00659
Al2 0.00268 -0.00529 0.01217
Al3 0.00900 0.02067 -0.03846
Al4 0.00090 0.00112 -0.00751
Zn1 0.00486 0.00244 0.01266
Zn2 -0.00475 -0.00027 0.01269
W1 -0.00727 0.00926 -0.01886
W2 -0.00073 -0.01235 0.01334
W3 0.14952 0.05082 -0.20256
W4 0.00069 0.01302 -0.02504
W5 0.00254 0.00451 0.00659
W6 0.00338 0.01091 0.02323

O7 moved by 0.01500 0.00000 0.00000; energy -85977.889389
O1 -0.00226 0.00119 0.00062
O2 0.00617 0.02646 -0.02577
O3 0.00122 -0.00366 -0.00144
O4 0.01533 0.03859 0.04046
O5 -0.00040 -0.00148 -0.00816
O6 -0.00070 -0.00210 0.00042
O7 -0.29728 -0.05013 0.01360
O8 -0.00305 0.00148 0.00104
O9 -0.00336 -0.00243 -0.00220
O10 0.01672 -0.03231 0.00021
O11 -0.01284 0.02074 -0.00029
O12 -0.00201 0.00019 0.00287
O13 0.00434 0.00228 0.00281
O14 -0.00084 0.00105 -0.00367
O15 0.00123 0.00370 0.00213
O16 0.00324 0.00187 0.00225
O17 0.03122 -0.01710 0.04270
O18 0.04654 -0.02944 -0.03879
O19 -0.00426 0.00447 -0.01010
O20 0.00009 0.00053 -0.00237
O21 0.00878 -0.01882 0.00940
O22 0.03659 0.00559 0.01278
O23 0.00424 -0.00107 -0.00294
O24 0.03802 0.01568 -0.00349
O25 -0.01689 -0.03218 -0.02107
O26 -0.00366 0.00029 -0.00106
Al1 0.00190 -0.02099 0.00570
Al2 -0.01932 0.00956 -0.00265
Al3 -0.02121 -0.00017 -0.00372
Al4 -0.01677 0.01304 0.00296
Zn1 0.01829 -0.00660 -0.01506
Zn2 -0.00497 -0.01083 -0.00005
W1 0.00294 0.00043 0.00817
W2 0.10294 0.00898 -0.01034
W3 0.00607 -0.00029 0.00115
W4 0.01127 -0.00047 0.00100
W5 0.03747 0.04483 0.01318
W6 0.01526 0.02909 -0.01026

O7 moved by -0.01500 0.00000 0.00000; energy -85977.889397
O1 0.00117 0.00034 -0.00099
O2 -0.00521 -0.02945 0.02710
O3 0.00533 0.00567 -0.00159
O4 -0.01297 -0.03621 -0.03611
O5 -0.00076 0.00137 0.00575
O6 -0.00064 0.00041 -0.00271
O7 0.29843 0.04361 -0.02271
O8 0.00157 -0.00267 -0.00196
O9 0.00324 0.00073 0.00214
O10 -0.01827 0.03157 -0.00499
O11 0.01560 -0.02153 0.00041
O12 0.00456 0.00115 -0.00508
O13 -0.00507 0.00043 -0.00210
O14 0.00073 -0.00055 0.00456
O15 -0.00243 -0.00478 -0.00286
O16 -0.00342 -0.00078 -0.00031
O17 -0.03008 0.01755 -0.04493
O18 -0.04928 0.02770 0.04056
O19 0.00445 -0.00248 0.00928
O20 -0.00186 -0.00011 -0.00065
O21 -0.00985 0.01734 -0.00714
O22 -0.03913 -0.00815 -0.01308
O23 -0.00243 0.00274 0.00019
O24 -0.03788 -0.01559 0.00272
O25 0.01865 0.03286 0.01972
O26 0.00506 0.00095 0.00029
Al1 0.00079 0.02171 -0.00291
Al2 0.01878 -0.00663 0.00138
Al3 0.01989 -0.00014 0.00232
Al4 0.01363 -0.01342 -0.00492
Zn1 -0.01859 0.00385 0.01759
Zn2 0.00283 0.01160 0.00358
W1 -0.00271 0.00055 -0.00359
W2 -0.10185 -0.00693 0.01424
W3 -0.00190 0.00127 0.00201
W4 -0.01065 -0.00466 -0.00116
W5 -0.04179 -0.04009 -0.00492
W6 -0.01793 -0.02927 0.01088

O7 moved by 0.00728 0.01312 0.00000; energy -85977.889780
O1 -0.00116 -0.00068 0.00376
O2 0.01692 0.02013 -0.02808
O3 0.00141 -0.00107 0.00044
O4 0.01079 0.04037 0.03935
O5 0.00032 -0.00099 -0.00580
O6 -0.00168 -0.00121 0.00214
O7 -0.18977 -0.17697 -0.06910
O8 -0.00134 0.00108 0.00027
O9 0.00191 0.00254 0.00954
O10 0.00022 -0.01211 -0.00118
O11 -0.01260 0.04377 0.00028
O12 -0.00056 -0.00018 0.00174
O13 0.00251 0.00128 0.00317
O14 -0.00045 -0.00037 -0.00064
O15 0.00193 0.00366 0.00373
O16 0.00227 0.00599 0.00516
O17 0.01247 -0.02326 0.02135
O18 0.03189 -0.01814 -0.02600
O19 -0.00053 0.00065 -0.00651
O20 -0.00067 0.00195 -0.00353
O21 -0.00825 0.00543 -0.00355
O22 0.03183 0.00122 0.00668
O23 0.00332 -0.00072 -0.00246
O24 0.03273 0.00549 -0.01324
O25 -0.02806 0.00094 0.01796
O26 -0.00081 -0.00006 0.00021
Al1 0.00054 -0.02030 0.00140
Al2 -0.01378 0.01006 0.00187
Al3 -0.01488 -0.00156 -0.00522
Al4 -0.01316 0.00931 -0.00266
Zn1 0.01022 0.00280 -0.00239
Zn2 -0.00405 -0.01207 0.00305
W1 0.00161 0.00184 0.00431
W2 0.10980 0.05644 0.02033
W3 0.00145 -0.00598 -0.00299
W4 0.00520 0.00334 -0.00570
W5 -0.00978 0.06065 0.03417
W6 0.02225 -0.00327 -0.00183

O7 moved by -0.00728 -0.01312 0.00000; energy -85977.889863
O1 0.00006 0.00221 -0.00410
O2 -0.01647 -0.02267 0.02949
O3 0.00505 0.00301 -0.00343
O4 -0.00867 -0.03738 -0.03471
O5 -0.00149 0.00087 0.00328
O6 0.00035 -0.00048 -0.00443
O7 0.18128 0.16773 0.06047
O8 -0.00017 -0.00223 -0.00121
O9 -0.00209 -0.00428 -0.00974
O10 -0.00132 0.01048 -0.00349
O11 0.01510 -0.04303 -0.00010
O12 0.00308 0.00152 -0.00392
O13 -0.00314 0.00140 -0.00257
O14 0.00031 0.00089 0.00145
O15 -0.00314 -0.00475 -0.00450
O16 -0.00245 -0.00480 -0.00311
O17 -0.01164 0.02354 -0.02424
O18 -0.03367 0.01562 0.02697
O19 0.00073 0.00133 0.00557
O20 -0.00108 -0.00154 0.00052
O21 0.00714 -0.00683 0.00585
O22 -0.03370 -0.00337 -0.00660
O23 -0.00144 0.00239 -0.00031
O24 -0.03255 -0.00579 0.01213
O25 0.02901 -0.00061 -0.01915
O26 0.00216 0.00130 -0.00099
Al1 0.00210 0.02076 0.00141
Al2 0.01311 -0.00703 -0.00320
Al3 0.01338 0.00112 0.00388
Al4 0.00989 -0.00948 0.00077
Zn1 -0.01173 -0.00462 0.00721
Zn2 0.00190 0.01261 0.00055
W1 -0.00132 -0.00087 0.00038
W2 -0.10429 -0.05432 -0.01425
W3 0.00277 0.00702 0.00622
W4 -0.00454 -0.00846 0.00563
W5 0.01184 -0.05469 -0.02989
W6 -0.02433 0.00341 0.00218

O7 moved by 0.00228 0.00132 0.01477; energy -85977.889744
O1 0.00042 -0.00401 0.00767
O2 -0.00627 -0.00918 0.00744
O3 0.00512 0.00262 -0.00470
O4 0.00464 0.01775 0.02187
O5 0.00085 0.00133 0.00249
O6 -0.00270 -0.00104 0.00394
O7 -0.03464 -0.10785 -0.24003
O8 0.00084 -0.00082 -0.00021
O9 0.00686 0.00933 0.01883
O10 0.00372 -0.00715 -0.01033
O11 -0.00227 0.00556 -0.00926
O12 0.00347 0.00120 0.00084
O13 -0.00537 0.00361 0.01040
O14 0.00116 -0.00176 0.00443
O15 0.00271 0.00148 0.00617
O16 -0.00176 0.00023 0.00004
O17 0.03094 -0.00907 0.02868
O18 -0.00348 0.00525 0.00826
O19 0.00318 -0.00701 0.02632
O20 -0.00118 0.00207 -0.00318
O21 -0.00978 0.01399 -0.01196
O22 0.01122 -0.00202 -0.01261
O23 0.00115 0.00088 -0.00184
O24 0.00980 -0.00595 -0.02335
O25 -0.02365 0.04832 0.03230
O26 0.00506 0.00217 0.00335
Al1 0.00367 -0.00301 -0.00874
Al2 -0.00627 0.00301 0.00489
Al3 -0.00483 0.00492 -0.01278
Al4 -0.00517 -0.00265 -0.00983
Zn1 -0.00230 0.00609 0.01490
Zn2 -0.00176 -0.00149 0.00387
W1 -0.00419 0.00063 -0.00457
W2 0.07133 0.05054 0.08431
W3 -0.00325 -0.00920 -0.00851
W4 -0.00722 -0.00271 -0.02642
W5 -0.04504 0.00757 0.06970
W6 0.00501 -0.01366 0.02762

O7 moved by -0.00228 -0.00132 -0.01477; energy -85977.889769
O1 -0.00154 0.00563 -0.00813
O2 0.00688 0.00682 -0.00667
O3 0.00130 -0.00063 0.00167
O4 -0.00274 -0.01554 -0.01776
O5 -0.00202 -0.00152 -0.00513
O6 0.00139 -0.00066 -0.00631
O7 0.02821 0.10219 0.23813
O8 -0.00240 -0.00034 -0.00068
O9 -0.00723 -0.01135 -0.01949
O10 -0.00492 0.00556 0.00570
O11 0.00508 -0.00621 0.00939
O12 -0.00105 0.00013 -0.00303
O13 0.00483 -0.00096 -0.00995
O14 -0.00131 0.00228 -0.00361
O15 -0.00400 -0.00259 -0.00710
O16 0.00165 0.00097 0.00191
O17 -0.02896 0.00958 -0.03082
O18 0.00215 -0.00753 -0.00742
O19 -0.00299 0.00927 -0.02789
O20 -0.00056 -0.00172 0.00024
O21 0.00886 -0.01557 0.01433
O22 -0.01239 -0.00020 0.01293
O23 0.00071 0.00078 -0.00085
O24 -0.01032 0.00542 0.02235
O25 0.02418 -0.04641 -0.03275
O26 -0.00383 -0.00097 -0.00419
Al1 -0.00116 0.00340 0.01184
Al2 0.00576 0.00009 -0.00653
Al3 0.00332 -0.00539 0.01158
Al4 0.00203 0.00244 0.00811
Zn1 0.00263 -0.00888 -0.01170
Zn2 -0.00044 0.00202 -0.00047
W1 0.00462 0.00044 0.00930
W2 -0.06990 -0.04984 -0.08261
W3 0.00761 0.01044 0.01186
W4 0.00804 -0.00236 0.02678
W5 0.04596 -0.00234 -0.06612
W6 -0.00743 0.01355 -0.02689

O8 moved by 0.01500 0.00000 0.00000; energy -85977.889696
O1 -0.00265 0.00535 -0.00232
O2 -0.00072 0.00064 -0.00069
O3 0.00635 -0.00022 -0.00478
O4 -0.00138 -0.00049 -0.00236
O5 0.01948 -0.00128 0.02844
O6 0.03854 0.02131 -0.04389
O7 -0.00304 -0.00027 0.00173
O8 -0.25861 0.06184 0.10974
O9 0.04460 0.03854 0.00216
O10 0.00032 -0.00185 -0.00098
O11 0.00071 0.00240 -0.00760
O12 -0.00822 -0.00425 -0.00134
O13 0.00508 0.00579 -0.00400
O14 0.01543 -0.02760 0.02019
O15 -0.01031 -0.01469 -0.02240
O16 0.00231 0.00023 -0.00200
O17 0.00002 0.00360 -0.00593
O18 -0.00043 -0.00192 0.00305
O19 0.00010 0.00639 0.00195
O20 0.01311 -0.02254 0.01180
O21 0.00436 0.00059 -0.00417
O22 -0.00407 -0.00597 -0.00663
O23 0.01848 -0.03301 -0.00404
O24 -0.00062 -0.00210 -0.00036
O25 -0.00019 0.00103 -0.00105
O26 -0.01062 0.02426 -0.01697
Al1 0.00804 -0.00875 0.00115
Al2 -0.00019 0.01812 -0.00381
Al3 -0.01973 -0.00859 0.00821
Al4 -0.01132 0.00783 0.00111
Zn1 -0.01268 -0.00477 -0.00254
Zn2 0.01768 0.00496 -0.03676
W1 0.02883 0.03308 -0.03414
W2 0.00241 -0.00641 0.00475
W3 0.10756 -0.06647 -0.00201
W4 0.00905 -0.02705 0.00548
W5 0.00806 0.00395 0.00224
W6 -0.00571 -0.00171 0.00878

O8 moved by -0.01500 0.00000 0.00000; energy -85977.889778
O1 0.00150 -0.00378 0.00188
O2 0.00142 -0.00292 0.00145
O3 0.00013 0.00218 0.00176
O4 0.00318 0.00262 0.00622
O5 -0.02058 0.00118 -0.03139
O6 -0.03876 -0.02247 0.04051
O7 0.00158 -0.00150 -0.00216
O8 0.24536 -0.06064 -0.10501
O9 -0.04352 -0.03913 -0.00233
O10 -0.00167 0.00043 -0.00366
O11 0.00225 -0.00269 0.00754
O12 0.01050 0.00521 -0.00084
O13 -0.00564 -0.00301 0.00441
O14 -0.01568 0.02777 -0.01910
O15 0.00868 0.01350 0.02136
O16 -0.00241 0.00093 0.00389
O17 0.00105 -0.00266 0.00290
O18 -0.00120 -0.00026 -0.00203
O19 0.00002 -0.00415 -0.00311
O20 -0.01446 0.02228 -0.01433
O21 -0.00522 -0.00222 0.00664
O22 0.00290 0.00349 0.00663
O23 -0.01679 0.03539 0.00159
O24 -0.00019 0.00162 -0.00025
O25 0.00140 -0.00038 -0.00017
O26 0.01157 -0.02294 0.01614
Al1 -0.00546 0.00919 0.00189
Al2 -0.00043 -0.01475 0.00206
Al3 0.01816 0.00796 -0.00915
Al4 0.00805 -0.00799 -0.00285
Zn1 0.01093 0.00279 0.00715
Zn2 -0.01960 -0.00425 0.04127
W1 -0.02853 -0.03055 0.03784
W2 -0.00568 0.00256 -0.00482
W3 -0.09353 0.06243 0.00045
W4 -0.00784 0.02166 -0.00513
W5 -0.00455 0.00139 0.00103
W6 0.00311 0.00168 -0.00826

O8 moved by 0.00728 0.01312 0.00000; energy -85977.890595
O1 0.00138 0.00587 -0.00322
O2 0.00048 -0.00174 0.00019
O3 0.00348 0.00297 -0.00261
O4 0.00090 0.00184 0.00093
O5 -0.00045 -0.01059 0.00164
O6 -0.00109 -0.00049 0.00220
O7 -0.00001 0.00005 0.00016
O8 -0.06932 -0.11826 0.07833
O9 0.02628 0.00861 -0.00030
O10 0.00008 0.00084 -0.00147
O11 0.00298 0.00711 -0.01174
O12 0.00947 0.02056 -0.00120
O13 0.00111 0.00320 -0.00238
O14 -0.00657 0.02236 -0.01235
O15 -0.01077 0.00981 0.02001
O16 -0.00083 -0.00007 -0.00015
O17 0.00047 0.00181 -0.00388
O18 -0.00005 -0.00189 -0.00169
O19 0.00516 0.01257 0.00555
O20 -0.00724 0.00010 0.00414
O21 0.00220 -0.00157 -0.00060
O22 -0.00022 -0.00018 0.00260
O23 -0.00695 -0.00032 0.00568
O24 -0.00105 0.00066 0.00046
O25 0.00189 0.00303 -0.00281
O26 0.01696 0.02188 -0.02937
Al1 -0.00216 0.00052 0.00023
Al2 0.00237 -0.00152 -0.00597
Al3 -0.00115 0.00224 0.00284
Al4 0.00386 -0.00678 0.00345
Zn1 -0.00189 -0.00134 -0.00145
Zn2 0.00319 0.00044 -0.01373
W1 0.00076 0.03817 -0.01643
W2 0.00035 -0.00900 0.00447
W3 0.05204 0.01114 -0.02819
W4 -0.01881 -0.02149 -0.00249
W5 0.00012 0.00211 0.00305
W6 -0.00691 -0.00269 0.00614

O8 moved by -0.00728 -0.01312 0.00000; energy -85977.890632
O1 -0.00245 -0.00424 0.00271
O2 0.00022 -0.00060 0.00063
O3 0.00293 -0.00099 -0.00033
O4 0.00097 0.00032 0.00303
O5 -0.00069 0.01041 -0.00419
O6 -0.00056 -0.00146 -0.00412
O7 -0.00140 -0.00184 -0.00062
O8 0.06819 0.11445 -0.07626
O9 -0.02606 -0.01053 -0.00006
O10 -0.00146 -0.00220 -0.00317
O11 -0.00015 -0.00763 0.01205
O12 -0.00680 -0.01852 -0.00100
O13 -0.00166 -0.00060 0.00282
O14 0.00657 -0.02155 0.01316
O15 0.00961 -0.01068 -0.02081
O16 0.00069 0.00130 0.00219
O17 0.00063 -0.00098 0.00097
O18 -0.00163 -0.00029 0.00273
O19 -0.00501 -0.01073 -0.00671
O20 0.00547 0.00037 -0.00713
O21 -0.00312 -0.00004 0.00303
O22 -0.00094 -0.00207 -0.00232
O23 0.00887 0.00190 -0.00835
O24 0.00030 -0.00113 -0.00116
O25 -0.00070 -0.00237 0.00161
O26 -0.01534 -0.02039 0.02771
Al1 0.00465 -0.00007 0.00278
Al2 -0.00270 0.00460 0.00440
Al3 -0.00016 -0.00259 -0.00413
Al4 -0.00695 0.00641 -0.00529
Zn1 0.00019 -0.00052 0.00626
Zn2 -0.00486 0.00064 0.01618
W1 -0.00193 -0.03603 0.01978
W2 -0.00379 0.00534 -0.00466
W3 -0.04809 -0.00998 0.03118
W4 0.01938 0.01656 0.00288
W5 0.00329 0.00317 0.00008
W6 0.00450 0.00254 -0.00582

O8 moved by 0.00228 0.00132 0.01477; energy -85977.889348
O1 -0.00064 0.00394 -0.00270
O2 0.00058 -0.00530 0.00635
O3 -0.00168 -0.00053 0.00657
O4 0.00392 0.00326 0.00740
O5 0.02067 -0.00324 0.02283
O6 -0.00431 -0.00162 0.00595
O7 0.00062 -0.00072 0.00001
O8 0.07520 0.02147 -0.32326
O9 0.01114 0.00386 -0.01234
O10 -0.00075 0.00127 -0.00189
O11 -0.00459 -0.00770 0.01752
O12 0.00162 0.00342 -0.00885
O13 0.00184 0.00125 -0.00099
O14 0.00983 -0.01581 0.01769
O15 -0.01028 0.02291 0.02841
O16 0.00140 0.00386 0.00696
O17 0.00112 -0.00289 0.00344
O18 -0.00508 -0.00003 0.00818
O19 -0.00353 -0.00191 -0.00758
O20 0.00133 0.00550 -0.01657
O21 -0.00394 -0.00114 0.00533
O22 0.00281 0.01948 0.02234
O23 -0.00145 0.01057 -0.01761
O24 -0.00019 -0.00051 -0.00122
O25 -0.00027 -0.00052 0.00278
O26 -0.02220 -0.03236 0.02078
Al1 -0.00183 -0.00370 -0.01136
Al2 0.00150 -0.00384 0.00586
Al3 -0.00324 0.00211 -0.01010
Al4 -0.00535 -0.00524 -0.01201
Zn1 -0.00074 -0.00268 0.00438
Zn2 -0.04491 -0.01533 0.15604
W1 -0.00067 -0.01020 0.04223
W2 -0.00746 0.00671 -0.00960
W3 -0.02616 0.00919 0.05551
W4 0.00895 -0.00180 0.02106
W5 -0.00250 -0.00194 -0.01665
W6 0.00929 0.00020 -0.01487

O8 moved by -0.00228 -0.00132 -0.01477; energy -85977.889419
O1 -0.00045 -0.00236 0.00230
O2 0.00012 0.00292 -0.00549
O3 0.00811 0.00251 -0.00953
O4 -0.00207 -0.00110 -0.00344
O5 -0.02257 0.00320 -0.02601
O6 0.00265 -0.00040 -0.00784
O7 -0.00200 -0.00106 -0.00049
O8 -0.07075 -0.02433 0.31089
O9 -0.01163 -0.00586 0.01185
O10 -0.00062 -0.00260 -0.00279
O11 0.00732 0.00719 -0.01711
O12 0.00084 -0.00213 0.00666
O13 -0.00247 0.00138 0.00153
O14 -0.00989 0.01628 -0.01702
O15 0.00936 -0.02469 -0.02990
O16 -0.00155 -0.00265 -0.00492
O17 -0.00002 0.00372 -0.00634
O18 0.00338 -0.00214 -0.00711
O19 0.00372 0.00399 0.00643
O20 -0.00307 -0.00521 0.01358
O21 0.00304 -0.00043 -0.00294
O22 -0.00395 -0.02127 -0.02170
O23 0.00330 -0.00890 0.01488
O24 -0.00057 0.00004 0.00051
O25 0.00148 0.00120 -0.00396
O26 0.02421 0.03428 -0.02191
Al1 0.00437 0.00425 0.01429
Al2 -0.00191 0.00691 -0.00731
Al3 0.00201 -0.00249 0.00880
Al4 0.00225 0.00494 0.01010
Zn1 -0.00095 0.00081 0.00052
Zn2 0.03742 0.01523 -0.14011
W1 0.00029 0.01294 -0.03757
W2 0.00400 -0.01036 0.00940
W3 0.03075 -0.00739 -0.05213
W4 -0.00827 -0.00322 -0.02101
W5 0.00583 0.00716 0.01968
W6 -0.01169 -0.00038 0.01525

O9 moved by 0.01500 0.00000 0.00000; energy -85977.890232
O1 0.00187 0.00494 -0.00430
O2 0.00072 -0.00247 0.00268
O3 0.00110 0.00086 0.00101
O4 0.00118 0.00289 0.00230
O5 0.00488 0.00019 0.00306
O6 -0.01490 -0.01417 -0.00685
O7 -0.00401 0.00323 0.00707
O8 0.04270 0.00471 0.00375
O9 -0.18592 -0.07802 -0.10721
O10 -0.00177 -0.00218 -0.00353
O11 0.00221 0.00057 -0.00105
O12 0.01339 -0.01227 0.00017
O13 0.00585 0.00963 -0.01423
O14 0.00415 -0.00398 0.00392
O15 0.01153 0.00294 0.01065
O16 0.00098 0.00201 0.00391
O17 0.00059 0.00013 -0.00093
O18 -0.00035 -0.00106 0.00137
O19 -0.00821 0.02070 -0.01197
O20 -0.00943 0.00863 -0.01316
O21 0.00747 -0.00713 0.01286
O22 -0.00077 -0.00249 -0.00234
O23 0.01966 0.00443 -0.01137
O24 0.00154 0.00104 -0.00136
O25 0.00045 -0.00021 0.00094
O26 0.02776 -0.01209 0.02573
Al1 -0.00304 -0.00223 -0.00300
Al2 -0.00066 -0.00199 0.00523
Al3 -0.00209 0.00394 -0.00075
Al4 -0.00522 -0.00471 -0.00469
Zn1 0.03768 0.01102 0.04472
Zn2 -0.00624 -0.00007 0.00893
W1 -0.02824 0.01631 0.00736
W2 -0.00370 -0.00549 -0.00251
W3 0.05027 0.05683 0.02689
W4 0.03458 -0.01401 0.02457
W5 0.00633 0.00447 -0.00086
W6 -0.00234 0.00510 -0.00700

O9 moved by -0.01500 0.00000 0.00000; energy -85977.890241
O1 -0.00289 -0.00367 0.00414
O2 0.00000 0.00012 -0.00186
O3 0.00530 0.00113 -0.00395
O4 0.00067 -0.00069 0.00170
O5 -0.00611 -0.00043 -0.00573
O6 0.01343 0.01270 0.00471
O7 0.00260 -0.00501 -0.00753
O8 -0.04542 -0.00625 -0.00481
O9 0.18466 0.07569 0.10484
O10 0.00040 0.00080 -0.00113
O11 0.00064 -0.00103 0.00127
O12 -0.01107 0.01396 -0.00241
O13 -0.00652 -0.00684 0.01458
O14 -0.00433 0.00460 -0.00314
O15 -0.01270 -0.00402 -0.01128
O16 -0.00108 -0.00081 -0.00185
O17 0.00050 0.00073 -0.00200
O18 -0.00134 -0.00112 -0.00033
O19 0.00821 -0.01857 0.01077
O20 0.00769 -0.00822 0.01032
O21 -0.00828 0.00545 -0.01027
O22 -0.00035 0.00029 0.00263
O23 -0.01747 -0.00261 0.00858
O24 -0.00231 -0.00151 0.00066
O25 0.00077 0.00087 -0.00213
O26 -0.02657 0.01346 -0.02716
Al1 0.00558 0.00285 0.00592
Al2 0.00024 0.00507 -0.00684
Al3 0.00078 -0.00437 -0.00048
Al4 0.00218 0.00437 0.00287
Zn1 -0.03729 -0.01121 -0.03651
Zn2 0.00399 0.00062 -0.00554
W1 0.02837 -0.01542 -0.00244
W2 0.00025 0.00179 0.00232
W3 -0.04572 -0.05723 -0.02477
W4 -0.03370 0.00888 -0.02440
W5 -0.00296 0.00080 0.00398
W6 -0.00013 -0.00520 0.00728

O9 moved by 0.00728 0.01312 0.00000; energy -85977.889046
O1 -0.00735 0.04262 -0.03829
O2 0.00123 -0.00433 0.00412
O3 -0.00092 0.00223 0.00447
O4 0.00428 0.00558 0.00276
O5 0.00205 -0.00323 0.00103
O6 -0.02262 -0.00222 0.04033
O7 -0.00370 0.00520 0.01225
O8 0.05401 -0.00706 0.00159
O9 -0.15540 -0.30471 -0.13242
O10 -0.00291 0.00043 -0.00347
O11 0.00110 0.00226 -0.00067
O12 -0.02836 0.00516 0.00041
O13 0.01923 0.00757 -0.02995
O14 0.00071 0.00127 0.00113
O15 0.04042 0.01745 0.03919
O16 -0.00293 0.00367 0.00235
O17 0.00078 -0.00180 -0.00023
O18 0.00086 -0.00117 -0.00041
O19 0.00131 0.04685 -0.01094
O20 -0.00581 0.04964 -0.01707
O21 0.00461 -0.00534 0.00822
O22 -0.00134 -0.00316 -0.00082
O23 0.01569 0.00268 -0.00757
O24 0.00338 0.00235 -0.00283
O25 -0.00010 0.00180 0.00017
O26 0.00687 -0.02099 0.00782
Al1 -0.01805 -0.00700 0.00116
Al2 0.00939 -0.01497 0.00424
Al3 0.00623 0.01800 -0.00650
Al4 -0.00588 -0.01874 -0.00522
Zn1 0.03499 0.01319 0.03993
Zn2 -0.00624 0.00085 0.01020
W1 -0.00972 0.03156 0.00807
W2 -0.00662 -0.00703 -0.00192
W3 0.01634 0.13625 0.02308
W4 0.04508 0.00023 0.05455
W5 0.00695 0.00373 -0.00251
W6 0.00249 0.00118 -0.00622

O9 moved by -0.00728 -0.01312 0.00000; energy -85977.889032
O1 0.00617 -0.04052 0.03758
O2 -0.00053 0.00207 -0.00338
O3 0.00746 -0.00026 -0.00758
O4 -0.00252 -0.00354 0.00097
O5 -0.00318 0.00317 -0.00362
O6 0.02205 0.00119 -0.04302
O7 0.00227 -0.00715 -0.01287
O8 -0.05665 0.00617 -0.00239
O9 0.15888 0.31019 0.13951
O10 0.00158 -0.00179 -0.00114
O11 0.00170 -0.00270 0.00089
O12 0.03091 -0.00404 -0.00252
O13 -0.01966 -0.00490 0.03005
O14 -0.00077 -0.00084 -0.00028
O15 -0.04266 -0.01902 -0.04103
O16 0.00279 -0.00251 -0.00045
O17 0.00029 0.00269 -0.00278
O18 -0.00247 -0.00104 0.00139
O19 -0.00093 -0.04348 0.00991
O20 0.00442 -0.05092 0.01486
O21 -0.00574 0.00401 -0.00616
O22 0.00022 0.00092 0.00105
O23 -0.01384 -0.00109 0.00488
O24 -0.00420 -0.00289 0.00217
O25 0.00129 -0.00116 -0.00139
O26 -0.00481 0.02233 -0.00818
Al1 0.02079 0.00741 0.00203
Al2 -0.01000 0.01843 -0.00605
Al3 -0.00771 -0.01857 0.00546
Al4 0.00265 0.01866 0.00364
Zn1 -0.03359 -0.01384 -0.03143
Zn2 0.00401 -0.00040 -0.00684
W1 0.00975 -0.03067 -0.00327
W2 0.00338 0.00351 0.00194
W3 -0.01758 -0.14834 -0.02811
W4 -0.04514 -0.00121 -0.05648
W5 -0.00367 0.00158 0.00582
W6 -0.00492 -0.00146 0.00689

O9 moved by 0.00228 0.00132 0.01477; energy -85977.889514
O1 -0.00030 -0.00235 0.00466
O2 0.00062 -0.00438 0.00548
O3 -0.00111 0.00136 0.00456
O4 0.00316 0.00493 0.00881
O5 -0.00035 -0.00091 -0.00077
O6 -0.01135 0.02121 0.03560
O7 -0.00351 0.01231 0.02037
O8 0.01170 -0.00202 -0.01206
O9 -0.14055 -0.13375 -0.25231
O10 -0.00162 -0.00087 -0.00264
O11 0.00236 -0.00014 0.00063
O12 -0.00144 0.00175 -0.00935
O13 -0.00535 -0.00546 0.00873
O14 0.00097 0.00020 0.00028
O15 0.01539 0.00470 0.01741
O16 0.00150 0.00303 0.00794
O17 0.00213 -0.00222 0.00340
O18 -0.00398 0.00043 0.00499
O19 -0.00739 0.02138 -0.02176
O20 -0.01089 0.00920 -0.02663
O21 0.01106 -0.00990 0.01717
O22 -0.00197 -0.00012 0.00085
O23 0.01527 0.00322 -0.01355
O24 0.00186 0.00154 -0.00171
O25 0.00048 0.00205 0.00320
O26 0.04742 -0.01603 0.02819
Al1 -0.00357 0.00125 -0.00668
Al2 0.00315 -0.00430 0.00626
Al3 0.00527 0.00532 -0.01319
Al4 0.00065 -0.00432 -0.01072
Zn1 0.04323 0.00947 0.05227
Zn2 -0.00068 0.00188 0.00572
W1 -0.01974 0.00939 0.02704
W2 -0.01112 -0.00997 -0.01150
W3 0.03221 0.09286 0.09697
W4 0.01766 -0.01685 0.04883
W5 0.01110 0.00157 -0.01136
W6 -0.00228 0.00451 -0.01507

O9 moved by -0.00228 -0.00132 -0.01477; energy -85977.889525
O1 -0.00080 0.00369 -0.00491
O2 0.00008 0.00204 -0.00464
O3 0.00753 0.00061 -0.00753
O4 -0.00130 -0.00274 -0.00479
O5 -0.00082 0.00071 -0.00174
O6 0.01052 -0.02364 -0.03884
O7 0.00205 -0.01387 -0.02049
O8 -0.01293 0.00092 0.01129
O9 0.13794 0.13429 0.25158
O10 0.00025 -0.00051 -0.00203
O11 0.00050 -0.00032 -0.00044
O12 0.00417 -0.00056 0.00716
O13 0.00482 0.00823 -0.00826
O14 -0.00112 0.00030 0.00061
O15 -0.01659 -0.00589 -0.01829
O16 -0.00158 -0.00182 -0.00590
O17 -0.00103 0.00308 -0.00632
O18 0.00225 -0.00260 -0.00389
O19 0.00758 -0.01931 0.02054
O20 0.00936 -0.00900 0.02402
O21 -0.01178 0.00824 -0.01463
O22 0.00080 -0.00207 -0.00059
O23 -0.01340 -0.00152 0.01087
O24 -0.00262 -0.00205 0.00097
O25 0.00073 -0.00136 -0.00436
O26 -0.04737 0.01767 -0.02994
Al1 0.00614 -0.00069 0.00955
Al2 -0.00362 0.00751 -0.00775
Al3 -0.00669 -0.00590 0.01191
Al4 -0.00370 0.00409 0.00887
Zn1 -0.03975 -0.00869 -0.04342
Zn2 -0.00152 -0.00133 -0.00216
W1 0.02014 -0.00831 -0.02269
W2 0.00759 0.00622 0.01131
W3 -0.03093 -0.09775 -0.09588
W4 -0.01705 0.01327 -0.04897
W5 -0.00761 0.00366 0.01440
W6 -0.00020 -0.00463 0.01543

O10 moved by 0.01500 0.00000 0.00000; energy -85977.890272
O1 0.00010 -0.00068 0.00219
O2 0.00375 -0.00440 0.00093
O3 -0.01023 -0.00813 -0.00601
O4 0.00402 -0.00189 0.00427
O5 0.00002 0.00217 0.00056
O6 -0.00297 -0.00132 0.00197
O7 0.01687 -0.00990 0.00227
O8 0.00022 -0.00025 -0.00070
O9 -0.00123 -0.00290 -0.00079
O10 -0.17971 -0.07040 -0.09292
O11 0.03698 0.00356 0.00442
O12 -0.00231 0.00298 0.00376
O13 -0.00006 0.00127 0.00125
O14 0.00001 -0.00006 0.00135
O15 0.00074 0.00062 0.00266
O16 0.01552 0.00445 0.01464
O17 0.00308 -0.00033 0.00088
O18 0.00121 0.00524 -0.01047
O19 0.00017 0.00053 -0.00155
O20 0.00773 -0.00729 0.01353
O21 -0.00479 0.00881 -0.00628
O22 -0.00616 0.02765 -0.00324
O23 0.00228 0.00315 -0.00012
O24 0.04366 0.01042 -0.01375
O25 0.01980 -0.01262 0.02521
O26 0.00062 -0.00012 0.00104
Al1 -0.00270 0.00068 -0.00382
Al2 0.02742 0.00928 0.01417
Al3 -0.00180 -0.00404 -0.00407
Al4 -0.00187 0.00255 -0.00162
Zn1 -0.00122 -0.00233 0.00529
Zn2 -0.00465 -0.00628 0.00466
W1 -0.00068 -0.00142 -0.00145
W2 -0.03580 0.00891 0.00623
W3 -0.00048 0.00698 -0.00697
W4 0.00326 -0.00048 -0.00239
W5 0.03704 0.00039 0.02844
W6 0.03221 0.03519 0.01647

O10 moved by -0.01500 0.00000 0.00000; energy -85977.890287
O1 -0.00120 0.00227 -0.00261
O2 -0.00301 0.00243 -0.00037
O3 0.01676 0.00989 0.00283
O4 -0.00205 0.00416 -0.00020
O5 -0.00121 -0.00238 -0.00320
O6 0.00168 -0.00038 -0.00434
O7 -0.01813 0.00776 -0.00269
O8 -0.00177 -0.00090 -0.00021
O9 0.00094 0.00104 0.00042
O10 0.17946 0.06996 0.08936
O11 -0.03327 -0.00371 -0.00409
O12 0.00478 -0.00162 -0.00586
O13 -0.00054 0.00139 -0.00074
O14 -0.00015 0.00056 -0.00052
O15 -0.00202 -0.00171 -0.00355
O16 -0.01560 -0.00340 -0.01281
O17 -0.00193 0.00107 -0.00372
O18 -0.00280 -0.00749 0.01155
O19 -0.00004 0.00152 0.00035
O20 -0.00955 0.00771 -0.01666
O21 0.00385 -0.01044 0.00856
O22 0.00528 -0.02961 0.00349
O23 -0.00036 -0.00147 -0.00262
O24 -0.04536 -0.01123 0.01312
O25 -0.01848 0.01310 -0.02576
O26 0.00065 0.00135 -0.00184
Al1 0.00528 -0.00034 0.00687
Al2 -0.02961 -0.00801 -0.01864
Al3 0.00030 0.00363 0.00286
Al4 -0.00132 -0.00282 -0.00016
Zn1 -0.00049 0.00047 -0.00042
Zn2 0.00246 0.00671 -0.00119
W1 0.00104 0.00246 0.00617
W2 0.03250 -0.01247 -0.00666
W3 0.00482 -0.00584 0.01036
W4 -0.00243 -0.00461 0.00262
W5 -0.03375 0.00453 -0.02490
W6 -0.03469 -0.03361 -0.01476

O10 moved by 0.00728 0.01312 0.00000; energy -85977.889310
O1 0.00037 -0.00239 0.00342
O2 0.00040 0.03460 -0.02410
O3 -0.01453 0.00072 0.03079
O4 0.00268 -0.00266 0.00273
O5 0.00250 0.00462 0.00145
O6 -0.00415 -0.00017 0.00448
O7 -0.02030 -0.00091 -0.00078
O8 -0.00125 0.00165 0.00108
O9 -0.00199 -0.00007 -0.00062
O10 -0.14974 -0.26944 -0.12015
O11 0.04593 -0.00501 0.00307
O12 -0.00235 0.00536 0.01250
O13 0.00077 0.00124 -0.00030
O14 0.00036 -0.00190 0.00198
O15 -0.00277 0.00153 0.00135
O16 0.03716 0.02114 0.03610
O17 -0.00016 0.00407 -0.00251
O18 0.01288 0.00291 -0.02298
O19 -0.00036 0.00037 -0.00086
O20 0.00214 -0.00528 0.00454
O21 0.01085 0.04692 -0.00958
O22 0.01088 0.07768 0.00239
O23 0.00502 0.00450 -0.00022
O24 0.03431 0.00414 -0.00965
O25 0.00852 -0.02712 0.01216
O26 -0.00002 0.00170 0.00065
Al1 -0.01437 -0.00296 0.00013
Al2 0.02215 0.03480 0.01674
Al3 -0.00219 -0.01561 -0.00449
Al4 0.00397 0.01383 -0.00593
Zn1 0.00404 -0.01029 0.00605
Zn2 -0.01323 -0.01313 0.00291
W1 -0.00323 -0.00292 -0.00180
W2 -0.01902 0.02409 0.00847
W3 0.00538 0.00162 -0.00494
W4 0.00595 -0.00117 -0.00419
W5 0.03970 -0.00254 0.05279
W6 -0.00624 0.07607 0.00737

O10 moved by -0.00728 -0.01312 0.00000; energy -85977.889347
O1 -0.00147 0.00391 -0.00377
O2 0.00026 -0.03699 0.02480
O3 0.02036 0.00081 -0.03346
O4 -0.00083 0.00476 0.00123
O5 -0.00361 -0.00470 -0.00390
O6 0.00275 -0.00152 -0.00670
O7 0.01857 -0.00074 0.00024
O8 -0.00022 -0.00282 -0.00206
O9 0.00166 -0.00182 0.00022
O10 0.14731 0.26657 0.11187
O11 -0.04226 0.00431 -0.00284
O12 0.00483 -0.00382 -0.01444
O13 -0.00142 0.00143 0.00084
O14 -0.00048 0.00240 -0.00110
O15 0.00150 -0.00259 -0.00215
O16 -0.03647 -0.01935 -0.03332
O17 0.00118 -0.00315 -0.00046
O18 -0.01461 -0.00506 0.02422
O19 0.00049 0.00170 -0.00029
O20 -0.00360 0.00544 -0.00706
O21 -0.01155 -0.04673 0.01145
O22 -0.01231 -0.08231 -0.00253
O23 -0.00306 -0.00274 -0.00257
O24 -0.03511 -0.00449 0.00885
O25 -0.00762 0.02753 -0.01359
O26 0.00136 -0.00046 -0.00143
Al1 0.01674 0.00347 0.00272
Al2 -0.02632 -0.03442 -0.02302
Al3 0.00088 0.01497 0.00310
Al4 -0.00698 -0.01399 0.00398
Zn1 -0.00557 0.00821 -0.00108
Zn2 0.01094 0.01376 0.00075
W1 0.00340 0.00383 0.00645
W2 0.01567 -0.02748 -0.00852
W3 -0.00116 -0.00025 0.00800
W4 -0.00505 -0.00395 0.00425
W5 -0.03549 0.00512 -0.04766
W6 0.00730 -0.06886 -0.00101

O10 moved by 0.00228 0.00132 0.01477; energy -85977.889472
O1 0.00004 -0.00351 0.00629
O2 0.00041 -0.01430 0.01071
O3 -0.00632 0.01873 0.03082
O4 0.00059 -0.00244 0.00149
O5 0.00335 0.00608 0.00823
O6 -0.00546 -0.00115 0.00643
O7 0.00156 -0.00189 -0.00846
O8 0.00058 -0.00009 -0.00007
O9 -0.00161 -0.00169 -0.00034
O10 -0.12326 -0.11582 -0.26009
O11 0.01560 -0.00057 -0.00915
O12 -0.00272 0.01675 0.02608
O13 -0.00419 0.00291 0.00559
O14 0.00207 -0.00242 0.00563
O15 0.00149 0.00174 0.00765
O16 0.02357 0.00894 0.02492
O17 0.00008 0.00299 -0.00313
O18 -0.00840 -0.00831 0.01160
O19 -0.00094 0.00207 0.00018
O20 0.01521 -0.01207 0.02146
O21 -0.00289 0.00575 -0.02178
O22 -0.00059 0.03400 -0.01812
O23 0.00353 0.00432 -0.00043
O24 0.02593 0.00433 -0.01560
O25 0.03845 -0.01802 0.02999
O26 0.00144 0.00209 0.00418
Al1 -0.00401 0.00431 -0.01046
Al2 0.00816 0.00602 0.03558
Al3 0.00442 -0.00493 -0.01134
Al4 0.00471 0.00419 -0.01472
Zn1 0.00073 -0.00317 0.00715
Zn2 -0.00349 -0.00223 0.00514
W1 -0.01029 -0.00809 -0.01166
W2 -0.02240 0.00434 0.02218
W3 -0.00206 0.00819 -0.01682
W4 0.01338 -0.00275 -0.01523
W5 0.02645 0.00429 0.06146
W6 0.00693 0.06139 0.08467

O10 moved by -0.00228 -0.00132 -0.01477; energy -85977.889549
O1 -0.00112 0.00510 -0.00673
O2 0.00032 0.01218 -0.00991
O3 0.01236 -0.01615 -0.03307
O4 0.00125 0.00460 0.00234
O5 -0.00455 -0.00629 -0.01090
O6 0.00416 -0.00053 -0.00881
O7 -0.00325 0.00019 0.00793
O8 -0.00215 -0.00106 -0.00078
O9 0.00134 -0.00015 0.00000
O10 0.12304 0.11429 0.25464
O11 -0.01300 0.00010 0.00919
O12 0.00527 -0.01571 -0.02873
O13 0.00364 -0.00027 -0.00518
O14 -0.00223 0.00294 -0.00482
O15 -0.00280 -0.00287 -0.00856
O16 -0.02354 -0.00781 -0.02270
O17 0.00101 -0.00208 0.00008
O18 0.00662 0.00602 -0.01052
O19 0.00111 -0.00003 -0.00132
O20 -0.01720 0.01254 -0.02468
O21 0.00194 -0.00729 0.02387
O22 -0.00048 -0.03592 0.01863
O23 -0.00165 -0.00265 -0.00225
O24 -0.02649 -0.00474 0.01492
O25 -0.03602 0.01822 -0.03020
O26 -0.00015 -0.00090 -0.00503
Al1 0.00652 -0.00388 0.01363
Al2 -0.01357 -0.00670 -0.04220
Al3 -0.00586 0.00441 0.01022
Al4 -0.00775 -0.00437 0.01301
Zn1 -0.00240 0.00125 -0.00242
Zn2 0.00123 0.00273 -0.00181
W1 0.01075 0.00924 0.01644
W2 0.01892 -0.00808 -0.02188
W3 0.00643 -0.00709 0.02020
W4 -0.01280 -0.00232 0.01555
W5 -0.02243 -0.00144 -0.05719
W6 -0.00645 -0.05550 -0.08091

O11 moved by 0.01500 0.00000 0.00000; energy -85977.889965
O1 -0.00190 0.00211 -0.00022
O2 -0.00147 0.00424 -0.00063
O3 0.04574 0.02341 -0.04256
O4 0.02459 0.00203 0.03968
O5 -0.00212 -0.00137 -0.00417
O6 0.00152 -0.00269 -0.00307
O7 -0.01487 -0.00866 -0.00109
O8 -0.00158 0.00156 -0.00647
O9 0.00063 -0.00171 0.00070
O10 0.03393 0.02982 0.00389
O11 -0.22139 0.08096 0.02869
O12 -0.00072 0.00120 0.00090
O13 -0.00047 0.00073 0.00576
O14 -0.00061 0.00309 -0.00301
O15 0.00251 0.00013 -0.00170
O16 -0.00821 -0.01483 -0.01971
O17 0.01536 -0.03154 0.02659
O18 0.00422 0.00290 -0.00170
O19 -0.00156 -0.00004 -0.00265
O20 0.00051 0.00099 -0.00262
O21 0.02098 -0.02717 0.01072
O22 0.00084 0.00628 0.00427
O23 0.00055 -0.00115 -0.00185
O24 0.02446 -0.02443 -0.00442
O25 0.00020 0.02701 -0.01875
O26 -0.00089 0.00078 -0.00034
Al1 0.00893 -0.00949 -0.00118
Al2 -0.01442 -0.00303 -0.00317
Al3 -0.01188 0.00953 -0.00165
Al4 -0.02090 -0.00835 0.00478
Zn1 -0.00314 0.00882 0.00053
Zn2 0.00869 -0.00283 0.00273
W1 0.00286 -0.00259 0.00539
W2 0.03452 0.01671 -0.02888
W3 -0.00075 0.00076 0.00596
W4 0.00672 -0.00240 -0.00258
W5 0.00688 -0.02388 -0.00188
W6 0.06228 -0.05692 0.01375

O11 moved by -0.01500 0.00000 0.00000; energy -85977.889873
O1 0.00081 -0.00057 -0.00016
O2 0.00221 -0.00658 0.00144
O3 -0.04043 -0.02188 0.04044
O4 -0.02277 0.00012 -0.03528
O5 0.00098 0.00122 0.00165
O6 -0.00287 0.00102 0.00076
O7 0.01357 0.00723 0.00059
O8 -0.00004 -0.00286 0.00578
O9 -0.00094 -0.00015 -0.00108
O10 -0.03633 -0.03207 -0.00880
O11 0.23413 -0.08194 -0.03561
O12 0.00322 0.00011 -0.00311
O13 -0.00017 0.00192 -0.00523
O14 0.00050 -0.00263 0.00390
O15 -0.00379 -0.00120 0.00092
O16 0.00842 0.01608 0.02181
O17 -0.01404 0.03246 -0.02959
O18 -0.00588 -0.00518 0.00278
O19 0.00171 0.00218 0.00159
O20 -0.00230 -0.00059 -0.00040
O21 -0.02234 0.02643 -0.00885
O22 -0.00198 -0.00880 -0.00407
O23 0.00140 0.00282 -0.00092
O24 -0.02469 0.02323 0.00357
O25 0.00118 -0.02649 0.01773
O26 0.00219 0.00043 -0.00045
Al1 -0.00637 0.00998 0.00416
Al2 0.01397 0.00624 0.00185
Al3 0.01060 -0.01007 0.00041
Al4 0.01789 0.00819 -0.00676
Zn1 0.00154 -0.01082 0.00438
Zn2 -0.01139 0.00302 0.00146
W1 -0.00260 0.00375 -0.00078
W2 -0.03801 -0.02236 0.02975
W3 0.00520 0.00034 -0.00274
W4 -0.00601 -0.00272 0.00274
W5 -0.00377 0.02940 0.00506
W6 -0.07275 0.06068 -0.00886

O11 moved by 0.00728 0.01312 0.00000; energy -85977.889994
O1 -0.00041 0.00020 -0.00046
O2 0.00264 0.00539 -0.00277
O3 0.00571 0.00440 -0.00215
O4 0.00307 -0.01018 0.00606
O5 -0.00062 0.00077 -0.00244
O6 -0.00026 0.00122 -0.00307
O7 0.01078 0.02793 -0.00120
O8 0.00107 0.00665 -0.01097
O9 0.00094 0.00078 0.00003
O10 0.01934 0.00793 0.00053
O11 -0.03835 -0.22849 0.13421
O12 0.00199 0.00140 -0.00104
O13 0.00028 0.00032 -0.00223
O14 -0.00074 0.00240 -0.00240
O15 -0.00127 -0.00158 -0.00210
O16 -0.01044 0.01061 0.01976
O17 -0.00075 0.02354 -0.01995
O18 0.00160 0.00119 -0.00155
O19 -0.00021 0.00056 0.00134
O20 0.00008 -0.00090 -0.00094
O21 -0.02030 -0.00041 0.01314
O22 0.00740 0.02286 0.01171
O23 0.00047 0.00249 -0.00149
O24 -0.00933 -0.00277 0.00803
O25 0.03014 0.03022 -0.03402
O26 0.00209 0.00252 -0.00272
Al1 -0.00225 0.00017 0.00016
Al2 0.00046 -0.00099 -0.00553
Al3 0.00548 -0.00777 0.00488
Al4 -0.00261 0.00209 0.00317
Zn1 0.00183 -0.00497 -0.00098
Zn2 0.01559 0.05987 -0.06851
W1 0.00179 -0.00676 0.00876
W2 -0.02458 0.05380 -0.01755
W3 -0.00551 0.00102 0.00781
W4 -0.00095 -0.00292 0.00188
W5 -0.02613 -0.02286 -0.01060
W6 0.03196 0.02026 -0.02677

O11 moved by -0.00728 -0.01312 0.00000; energy -85977.889987
O1 -0.00068 0.00139 0.00002
O2 -0.00196 -0.00780 0.00368
O3 0.00112 -0.00217 -0.00125
O4 -0.00140 0.01233 -0.00228
O5 -0.00057 -0.00093 -0.00013
O6 -0.00104 -0.00290 0.00069
O7 -0.01238 -0.03064 0.00078
O8 -0.00264 -0.00777 0.00999
O9 -0.00122 -0.00265 -0.00041
O10 -0.02110 -0.00925 -0.00521
O11 0.04031 0.22671 -0.13102
O12 0.00049 -0.00007 -0.00117
O13 -0.00089 0.00234 0.00270
O14 0.00059 -0.00187 0.00322
O15 0.00001 0.00043 0.00119
O16 0.01018 -0.00957 -0.01771
O17 0.00154 -0.02285 0.01695
O18 -0.00340 -0.00331 0.00268
O19 0.00037 0.00150 -0.00253
O20 -0.00184 0.00128 -0.00204
O21 0.01934 -0.00132 -0.01069
O22 -0.00850 -0.02469 -0.01136
O23 0.00140 -0.00081 -0.00121
O24 0.00860 0.00234 -0.00883
O25 -0.02941 -0.02988 0.03388
O26 -0.00079 -0.00130 0.00192
Al1 0.00485 0.00041 0.00283
Al2 -0.00089 0.00406 0.00402
Al3 -0.00682 0.00737 -0.00608
Al4 -0.00049 -0.00250 -0.00490
Zn1 -0.00359 0.00311 0.00581
Zn2 -0.01816 -0.05553 0.06687
W1 -0.00142 0.00778 -0.00408
W2 0.02353 -0.05874 0.01878
W3 0.00978 0.00018 -0.00442
W4 0.00167 -0.00218 -0.00162
W5 0.02965 0.02797 0.01356
W6 -0.03420 -0.02048 0.02740

O11 moved by 0.00228 0.00132 0.01477; energy -85977.890131
O1 -0.00049 -0.00192 0.00422
O2 0.00090 0.00174 -0.00146
O3 0.00080 -0.00113 0.00579
O4 0.02472 -0.00284 0.02925
O5 0.00186 0.00152 0.00267
O6 -0.00480 -0.00233 0.00573
O7 -0.00131 0.00172 -0.00973
O8 -0.00803 -0.00884 0.01701
O9 -0.00109 -0.00109 0.00067
O10 0.00918 0.00438 -0.01125
O11 0.00531 0.11573 -0.21389
O12 0.00144 0.00090 -0.00014
O13 -0.00302 0.00177 0.00722
O14 0.00121 -0.00296 0.00430
O15 0.00064 0.00262 0.00510
O16 -0.01056 0.02022 0.02327
O17 0.00409 -0.01222 0.01484
O18 0.00056 -0.00197 -0.00135
O19 0.00122 0.00899 0.00918
O20 -0.00118 0.00008 -0.00059
O21 0.01622 -0.00220 -0.01901
O22 -0.00486 -0.00913 -0.00748
O23 0.00114 -0.00044 -0.00135
O24 0.00345 0.00306 -0.01349
O25 -0.03091 -0.03539 0.02046
O26 -0.00018 -0.00076 0.00273
Al1 -0.00045 -0.00422 -0.00868
Al2 -0.00314 0.00016 0.00073
Al3 -0.00442 -0.00252 -0.00916
Al4 -0.00590 0.00118 -0.00783
Zn1 -0.00087 -0.00054 0.00374
Zn2 -0.01225 -0.04806 0.05731
W1 -0.00444 0.00784 -0.00671
W2 0.02515 -0.03829 0.04236
W3 0.01290 -0.00224 -0.01019
W4 0.00025 -0.00480 -0.01220
W5 0.01147 0.00829 0.02657
W6 -0.02457 0.00365 0.05139

O11 moved by -0.00228 -0.00132 -0.01477; energy -85977.890118
O1 -0.00061 0.00352 -0.00467
O2 -0.00019 -0.00405 0.00224
O3 0.00594 0.00328 -0.00906
O4 -0.02211 0.00482 -0.02461
O5 -0.00303 -0.00169 -0.00527
O6 0.00350 0.00066 -0.00811
O7 -0.00003 -0.00335 0.00925
O8 0.00666 0.00776 -0.01821
O9 0.00081 -0.00078 -0.00102
O10 -0.01050 -0.00571 0.00668
O11 -0.00325 -0.11857 0.21521
O12 0.00100 0.00042 -0.00203
O13 0.00244 0.00087 -0.00675
O14 -0.00135 0.00349 -0.00349
O15 -0.00189 -0.00373 -0.00600
O16 0.01014 -0.01843 -0.02073
O17 -0.00310 0.01326 -0.01781
O18 -0.00223 -0.00020 0.00236
O19 -0.00105 -0.00710 -0.01053
O20 -0.00057 0.00027 -0.00236
O21 -0.01714 0.00063 0.02152
O22 0.00369 0.00686 0.00769
O23 0.00075 0.00213 -0.00132
O24 -0.00415 -0.00348 0.01275
O25 0.03150 0.03540 -0.02133
O26 0.00147 0.00198 -0.00356
Al1 0.00301 0.00467 0.01174
Al2 0.00269 0.00294 -0.00238
Al3 0.00307 0.00204 0.00804
Al4 0.00271 -0.00152 0.00612
Zn1 -0.00084 -0.00131 0.00100
Zn2 0.01046 0.05280 -0.05581
W1 0.00484 -0.00686 0.01143
W2 -0.02785 0.03276 -0.04262
W3 -0.00868 0.00343 0.01356
W4 0.00054 -0.00024 0.01251
W5 -0.00812 -0.00305 -0.02327
W6 0.02153 -0.00394 -0.05113

O12 moved by 0.01500 0.00000 0.00000; energy -85977.888973
O1 0.00079 0.03042 -0.03005
O2 -0.00058 -0.00045 0.00002
O3 0.00371 0.00013 -0.00108
O4 0.00123 -0.00058 -0.00604
O5 0.01713 0.02838 0.02260
O6 -0.00438 -0.00552 -0.00148
O7 -0.00405 -0.00116 0.00260
O8 -0.01014 0.01407 0.00012
O9 0.01210 -0.04197 -0.00126
O10 -0.00427 -0.00292 -0.00589
O11 -0.00058 0.00174 0.00046
O12 -0.35581 -0.01196 0.11231
O13 0.03844 -0.02542 -0.03698
O14 0.02175 -0.00887 0.02644
O15 0.00384 0.00315 0.00087
O16 0.00002 0.00340 0.00148
O17 -0.00038 0.00086 -0.00533
O18 0.00376 -0.00069 -0.00022
O19 0.03793 0.00422 0.00773
O20 0.02040 -0.02993 0.00680
O21 0.00003 0.00128 -0.00171
O22 -0.00448 0.00262 -0.01368
O23 0.07149 0.03377 -0.00757
O24 0.00457 -0.00190 -0.00486
O25 -0.00227 -0.00029 -0.00130
O26 -0.02414 -0.02042 -0.01614
Al1 0.00017 -0.01847 0.00839
Al2 0.03940 -0.00011 -0.02112
Al3 -0.01073 0.01261 0.00429
Al4 -0.01863 -0.00342 0.00057
Zn1 -0.01479 0.00497 0.00053
Zn2 -0.00050 -0.00614 0.00429
W1 0.04941 -0.02778 -0.03533
W2 -0.00037 -0.00082 0.00669
W3 0.01565 0.02531 -0.00387
W4 0.10167 0.03636 -0.01986
W5 0.01000 0.00537 0.00566
W6 0.00262 0.00012 0.00194

O12 moved by -0.01500 0.00000 0.00000; energy -85977.888955
O1 -0.00232 -0.02813 0.02908
O2 0.00128 -0.00183 0.00076
O3 0.00276 0.00183 -0.00197
O4 0.00062 0.00270 0.00982
O5 -0.01855 -0.02836 -0.02506
O6 0.00300 0.00379 -0.00083
O7 0.00252 -0.00065 -0.00305
O8 0.00858 -0.01493 -0.00096
O9 -0.01236 0.03939 0.00093
O10 0.00282 0.00135 0.00074
O11 0.00336 -0.00216 -0.00025
O12 0.35446 0.01509 -0.10909
O13 -0.03803 0.02754 0.03658
O14 -0.02191 0.00954 -0.02599
O15 -0.00507 -0.00413 -0.00170
O16 -0.00019 -0.00218 0.00046
O17 0.00144 0.00000 0.00233
O18 -0.00530 -0.00153 0.00110
O19 -0.03629 -0.00188 -0.00849
O20 -0.02202 0.03038 -0.00960
O21 -0.00093 -0.00297 0.00419
O22 0.00342 -0.00472 0.01354
O23 -0.07171 -0.03324 0.00544
O24 -0.00528 0.00144 0.00419
O25 0.00340 0.00091 0.00007
O26 0.02495 0.02179 0.01564
Al1 0.00232 0.01864 -0.00519
Al2 -0.04350 0.00450 0.02422
Al3 0.00929 -0.01291 -0.00535
Al4 0.01536 0.00300 -0.00219
Zn1 0.01316 -0.00669 0.00406
Zn2 -0.00180 0.00658 -0.00082
W1 -0.05143 0.02575 0.03709
W2 -0.00292 -0.00282 -0.00678
W3 -0.01116 -0.02415 0.00702
W4 -0.09059 -0.04085 0.01369
W5 -0.00649 -0.00010 -0.00219
W6 -0.00489 -0.00002 -0.00139

O12 moved by 0.00728 0.01312 0.00000; energy -85977.890088
O1 0.01398 0.02329 -0.03314
O2 0.00001 -0.00213 0.00231
O3 0.00277 0.00095 0.00078
O4 0.00184 -0.00020 -0.00366
O5 0.01582 0.03293 0.02358
O6 -0.00131 -0.00216 -0.00022
O7 -0.00275 -0.00165 0.00173
O8 -0.00937 0.02787 0.00096
O9 -0.00576 -0.00958 0.00113
O10 -0.00044 0.00169 0.00975
O11 0.00093 0.00119 0.00038
O12 -0.18137 -0.13424 0.00490
O13 0.02595 -0.01361 -0.02389
O14 0.01098 -0.01491 0.01428
O15 0.00257 0.00445 0.00261
O16 0.00163 0.00416 0.00383
O17 -0.00003 -0.00013 -0.00262
O18 0.00197 -0.00173 0.00112
O19 0.03033 -0.00096 0.00010
O20 -0.01242 0.00699 -0.00587
O21 0.00004 0.00179 -0.00121
O22 -0.00154 0.00010 -0.01479
O23 0.05347 0.01440 -0.01078
O24 0.00149 -0.00191 -0.00253
O25 -0.00061 -0.00130 -0.00013
O26 -0.02142 0.00380 0.01686
Al1 0.00032 -0.01796 0.00428
Al2 0.02261 0.01671 -0.00898
Al3 -0.00904 0.00846 -0.00047
Al4 -0.01362 -0.00261 -0.00199
Zn1 -0.00933 0.00388 0.00315
Zn2 -0.00274 -0.00543 0.00651
W1 0.03443 0.01303 -0.00594
W2 -0.00051 0.00045 0.00290
W3 0.02050 -0.00804 0.00220
W4 0.02635 0.04708 0.01663
W5 0.00714 0.01095 0.00042
W6 -0.00284 -0.00566 -0.00417

O12 moved by -0.00728 -0.01312 0.00000; energy -85977.890024
O1 -0.01490 -0.02147 0.03206
O2 0.00069 -0.00016 -0.00154
O3 0.00368 0.00102 -0.00382
O4 0.00002 0.00232 0.00752
O5 -0.01724 -0.03369 -0.02644
O6 -0.00001 0.00049 -0.00209
O7 0.00128 -0.00015 -0.00220
O8 0.00799 -0.02987 -0.00187
O9 0.00530 0.00797 -0.00143
O10 -0.00101 -0.00318 -0.01461
O11 0.00189 -0.00164 -0.00016
O12 0.18695 0.14032 -0.00096
O13 -0.02638 0.01635 0.02429
O14 -0.01109 0.01580 -0.01351
O15 -0.00378 -0.00553 -0.00349
O16 -0.00180 -0.00296 -0.00190
O17 0.00112 0.00099 -0.00033
O18 -0.00360 -0.00047 -0.00017
O19 -0.02940 0.00291 -0.00108
O20 0.01090 -0.00692 0.00304
O21 -0.00095 -0.00343 0.00364
O22 0.00041 -0.00224 0.01496
O23 -0.05287 -0.01288 0.00849
O24 -0.00220 0.00145 0.00183
O25 0.00178 0.00194 -0.00109
O26 0.02289 -0.00250 -0.01771
Al1 0.00217 0.01839 -0.00113
Al2 -0.02324 -0.01349 0.00743
Al3 0.00771 -0.00894 -0.00070
Al4 0.01056 0.00230 0.00029
Zn1 0.00770 -0.00569 0.00157
Zn2 0.00051 0.00589 -0.00312
W1 -0.03823 -0.01507 0.00625
W2 -0.00287 -0.00409 -0.00302
W3 -0.01659 0.00914 0.00100
W4 -0.02419 -0.05288 -0.01759
W5 -0.00368 -0.00570 0.00295
W6 0.00050 0.00567 0.00467

O12 moved by 0.00228 0.00132 0.01477; energy -85977.889707
O1 -0.00994 -0.00965 0.01131
O2 0.00109 -0.00536 0.00671
O3 0.00121 0.00137 0.00365
O4 0.00174 0.00270 0.00678
O5 0.01082 0.02053 0.01813
O6 0.00178 0.00049 -0.00472
O7 0.00269 0.00002 0.00151
O8 -0.00283 0.00389 -0.00794
O9 0.00174 -0.00486 -0.00869
O10 0.00372 0.01201 0.02433
O11 0.00316 -0.00091 0.00090
O12 0.05769 -0.07019 -0.26139
O13 -0.00531 0.00858 0.00949
O14 0.02067 -0.00667 0.02077
O15 -0.00309 -0.00125 -0.00146
O16 0.00453 0.00395 0.00930
O17 0.00142 -0.00149 0.00299
O18 -0.00676 0.00117 0.01078
O19 0.00730 -0.00036 -0.01986
O20 -0.01310 0.01343 -0.01353
O21 -0.00029 0.00086 0.00065
O22 -0.00410 -0.01299 0.03393
O23 -0.00741 -0.00772 -0.02192
O24 -0.00344 -0.00037 0.00076
O25 0.00378 0.00244 0.00298
O26 -0.01123 0.04012 0.03241
Al1 0.00515 -0.00148 -0.01015
Al2 -0.00769 0.01115 0.03616
Al3 -0.00447 -0.00210 -0.00970
Al4 -0.00447 0.00414 -0.01248
Zn1 -0.00300 -0.00167 0.00519
Zn2 0.00000 0.00448 0.00525
W1 0.01616 0.01770 0.06907
W2 -0.00511 -0.00187 -0.00765
W3 0.00976 -0.00839 0.02311
W4 -0.04843 -0.00167 0.08239
W5 -0.00469 0.00171 -0.02613
W6 -0.00902 -0.01175 -0.01291

O12 moved by -0.00228 -0.00132 -0.01477; energy -85977.889724
O1 0.00900 0.01129 -0.01169
O2 -0.00038 0.00300 -0.00588
O3 0.00521 0.00062 -0.00660
O4 0.00011 -0.00052 -0.00275
O5 -0.01209 -0.02102 -0.02108
O6 -0.00306 -0.00218 0.00246
O7 -0.00405 -0.00180 -0.00196
O8 0.00133 -0.00495 0.00711
O9 -0.00220 0.00338 0.00835
O10 -0.00508 -0.01314 -0.02855
O11 -0.00029 0.00046 -0.00070
O12 -0.05008 0.07460 0.25990
O13 0.00426 -0.00567 -0.00866
O14 -0.02149 0.00744 -0.02052
O15 0.00182 0.00013 0.00067
O16 -0.00464 -0.00275 -0.00725
O17 -0.00031 0.00235 -0.00591
O18 0.00498 -0.00334 -0.00965
O19 -0.00700 0.00244 0.01878
O20 0.01146 -0.01319 0.01056
O21 -0.00062 -0.00242 0.00170
O22 0.00280 0.01047 -0.03310
O23 0.00960 0.00959 0.01931
O24 0.00267 -0.00010 -0.00146
O25 -0.00253 -0.00173 -0.00416
O26 0.01321 -0.04033 -0.03428
Al1 -0.00256 0.00211 0.01303
Al2 0.00370 -0.00684 -0.03478
Al3 0.00313 0.00154 0.00832
Al4 0.00154 -0.00439 0.01063
Zn1 0.00130 -0.00020 -0.00025
Zn2 -0.00222 -0.00393 -0.00171
W1 -0.01928 -0.01984 -0.06673
W2 0.00162 -0.00186 0.00744
W3 -0.00564 0.00952 -0.02021
W4 0.05126 -0.00377 -0.08268
W5 0.00805 0.00351 0.02909
W6 0.00651 0.01149 0.01324

O13 moved by 0.01500 0.00000 0.00000; energy -85977.889782
O1 0.01587 -0.03220 0.00569
O2 0.00205 -0.00303 0.00019
O3 0.00560 0.00295 -0.00382
O4 -0.00731 0.00243 0.00023
O5 0.02614 -0.01774 0.00167
O6 -0.00431 -0.00005 0.00298
O7 0.00405 -0.00025 -0.00616
O8 0.00465 -0.00201 0.00105
O9 0.00609 0.01780 -0.00796
O10 -0.00044 0.00044 -0.00643
O11 0.00132 0.00049 -0.00267
O12 0.03919 0.00930 -0.01252
O13 -0.24492 0.05090 0.10390
O14 0.05395 -0.00462 0.01671
O15 0.00057 0.01035 0.00647
O16 0.00000 -0.00241 0.00157
O17 -0.00222 0.00299 0.00564
O18 0.02959 -0.00681 -0.03570
O19 -0.01887 -0.00286 -0.02018
O20 -0.00055 -0.00039 -0.00067
O21 -0.00079 0.00008 -0.00061
O22 -0.00140 -0.00210 -0.00534
O23 0.00527 0.00458 0.00481
O24 -0.00020 -0.00026 -0.00309
O25 0.00321 0.00204 -0.00079
O26 0.03618 0.01042 -0.00472
Al1 0.00798 0.01335 -0.00695
Al2 -0.00486 0.00081 0.00835
Al3 0.01846 0.01415 0.00225
Al4 0.00304 -0.01979 0.00648
Zn1 0.00364 -0.00506 0.00757
Zn2 -0.00157 0.00231 0.00471
W1 -0.04663 0.01297 -0.02947
W2 0.00152 -0.00050 0.00641
W3 -0.00525 -0.01167 -0.01296
W4 0.09033 -0.04918 -0.04794
W5 -0.01588 0.00388 0.01735
W6 -0.00348 -0.00132 0.00395

O13 moved by -0.01500 0.00000 0.00000; energy -85977.889768
O1 -0.01728 0.03460 -0.00630
O2 -0.00134 0.00068 0.00060
O3 0.00083 -0.00096 0.00083
O4 0.00937 -0.00049 0.00411
O5 -0.02707 0.01707 -0.00442
O6 0.00322 -0.00130 -0.00551
O7 -0.00536 -0.00149 0.00576
O8 -0.00606 0.00076 -0.00193
O9 -0.00627 -0.01980 0.00763
O10 -0.00092 -0.00179 0.00180
O11 0.00161 -0.00101 0.00295
O12 -0.03726 -0.00811 0.01054
O13 0.24889 -0.05340 -0.10921
O14 -0.05290 0.00557 -0.01585
O15 -0.00186 -0.01170 -0.00742
O16 -0.00016 0.00363 0.00039
O17 0.00350 -0.00220 -0.00823
O18 -0.03119 0.00462 0.03634
O19 0.01979 0.00484 0.01919
O20 -0.00122 0.00082 -0.00232
O21 -0.00011 -0.00170 0.00305
O22 0.00028 -0.00011 0.00566
O23 -0.00337 -0.00288 -0.00729
O24 -0.00063 -0.00018 0.00252
O25 -0.00197 -0.00138 -0.00041
O26 -0.03546 -0.00955 0.00405
Al1 -0.00560 -0.01284 0.01019
Al2 0.00448 0.00223 -0.01005
Al3 -0.01967 -0.01514 -0.00382
Al4 -0.00463 0.02123 -0.00968
Zn1 -0.00533 0.00324 -0.00283
Zn2 -0.00064 -0.00175 -0.00131
W1 0.04691 -0.01161 0.03403
W2 -0.00516 -0.00313 -0.00702
W3 0.00929 0.01286 0.01657
W4 -0.09692 0.04782 0.05524
W5 0.01924 0.00135 -0.01425
W6 0.00101 0.00119 -0.00355

O13 moved by 0.00728 0.01312 0.00000; energy -85977.890197
O1 -0.00838 0.00042 0.00725
O2 0.00070 -0.00121 0.00032
O3 0.00559 0.00260 -0.00363
O4 -0.01165 0.00533 -0.01984
O5 -0.01004 -0.00011 -0.00241
O6 0.01600 0.02749 -0.01112
O7 0.00237 -0.00111 -0.00118
O8 0.00564 -0.00146 -0.00033
O9 0.01005 0.01048 -0.01124
O10 -0.00063 -0.00022 -0.00291
O11 0.00081 -0.00057 -0.00073
O12 -0.00310 0.00288 0.00332
O13 -0.07708 -0.17663 -0.01114
O14 0.03759 -0.00793 0.01148
O15 0.01089 0.02969 0.00930
O16 -0.00081 0.00244 0.00280
O17 0.00761 -0.00406 0.02569
O18 0.00859 -0.00748 -0.01119
O19 -0.01246 0.00164 0.00348
O20 -0.00122 0.00238 -0.00257
O21 -0.00070 -0.00004 0.00033
O22 -0.00091 -0.00181 -0.00127
O23 0.00005 -0.00020 -0.00080
O24 -0.00101 -0.00100 -0.00044
O25 0.00149 0.00052 -0.00085
O26 0.02523 0.00263 -0.00678
Al1 0.00558 -0.00361 0.00076
Al2 0.00056 -0.00012 -0.00114
Al3 0.00519 0.05091 0.01516
Al4 0.00276 0.01253 0.00140
Zn1 0.00109 0.00062 0.00455
Zn2 -0.00152 0.00071 0.00321
W1 -0.00960 0.02670 -0.00196
W2 0.00095 0.01668 0.00061
W3 -0.02741 -0.01771 -0.00386
W4 0.02540 0.02767 -0.00189
W5 -0.00466 0.00319 0.00651
W6 -0.00292 -0.00228 0.00113

O13 moved by -0.00728 -0.01312 0.00000; energy -85977.890173
O1 0.00719 0.00104 -0.00764
O2 0.00000 -0.00110 0.00048
O3 0.00090 -0.00061 0.00059
O4 0.01334 -0.00322 0.02357
O5 0.00875 0.00005 -0.00016
O6 -0.01753 -0.02996 0.00895
O7 -0.00381 -0.00069 0.00071
O8 -0.00725 0.00035 -0.00053
O9 -0.01035 -0.01225 0.01111
O10 -0.00075 -0.00117 -0.00177
O11 0.00200 0.00013 0.00091
O12 0.00609 -0.00131 -0.00565
O13 0.07141 0.18065 0.01778
O14 -0.03692 0.00830 -0.01049
O15 -0.01207 -0.03005 -0.01008
O16 0.00070 -0.00124 -0.00080
O17 -0.00651 0.00492 -0.02883
O18 -0.01041 0.00525 0.01234
O19 0.01249 0.00029 -0.00473
O20 -0.00049 -0.00210 -0.00030
O21 -0.00020 -0.00155 0.00207
O22 -0.00022 -0.00038 0.00153
O23 0.00186 0.00193 -0.00184
O24 0.00026 0.00053 -0.00027
O25 -0.00030 0.00013 -0.00035
O26 -0.02425 -0.00137 0.00611
Al1 -0.00292 0.00411 0.00221
Al2 -0.00107 0.00329 -0.00037
Al3 -0.00525 -0.05450 -0.01887
Al4 -0.00340 -0.00994 -0.00568
Zn1 -0.00278 -0.00257 0.00031
Zn2 -0.00068 -0.00018 0.00025
W1 0.00996 -0.02559 0.00639
W2 -0.00430 -0.02027 -0.00072
W3 0.03168 0.01872 0.00682
W4 -0.02369 -0.03389 0.00105
W5 0.00812 0.00205 -0.00340
W6 0.00047 0.00218 -0.00070

O13 moved by 0.00228 0.00132 0.01477; energy -85977.889919
O1 -0.00610 0.01506 -0.01824
O2 -0.00065 0.00107 -0.00225
O3 0.00189 0.00013 -0.00205
O4 0.01337 -0.01530 0.02268
O5 -0.00723 -0.00231 -0.01149
O6 0.00615 0.00734 -0.01281
O7 0.00246 0.00102 0.00868
O8 -0.00371 -0.00144 -0.00089
O9 -0.01278 -0.02395 0.01097
O10 0.00031 -0.00169 0.00252
O11 0.00672 -0.00593 0.00639
O12 -0.03170 -0.00530 0.01359
O13 0.07335 -0.08545 -0.23500
O14 -0.00009 0.00451 -0.00927
O15 -0.00082 -0.00048 -0.00873
O16 -0.00081 0.00250 -0.00159
O17 0.01744 0.00081 0.04220
O18 -0.03278 0.00385 0.02984
O19 -0.00794 0.01107 0.02875
O20 -0.00102 0.00031 -0.00064
O21 0.00006 -0.00232 0.00544
O22 0.00169 0.00028 0.00839
O23 0.00110 -0.00053 0.00298
O24 -0.00559 0.00024 0.00858
O25 0.00122 -0.00144 -0.00046
O26 -0.00099 -0.00318 -0.00667
Al1 -0.00276 -0.00153 0.01805
Al2 0.00444 -0.00087 -0.01776
Al3 -0.00084 0.01138 0.03478
Al4 0.01125 0.01798 0.01782
Zn1 -0.00340 0.00226 -0.01134
Zn2 -0.00046 0.00037 -0.00530
W1 0.00778 0.00945 0.02022
W2 -0.01489 0.01005 -0.02824
W3 0.00329 0.01055 0.01905
W4 -0.02619 0.03988 0.08456
W5 0.01148 -0.00018 -0.01058
W6 -0.00324 0.00177 -0.00214

O13 moved by -0.00228 -0.00132 -0.01477; energy -85977.889903
O1 0.00514 -0.01347 0.01744
O2 0.00135 -0.00343 0.00312
O3 0.00453 0.00183 -0.00088
O4 -0.01163 0.01785 -0.01904
O5 0.00590 0.00227 0.00895
O6 -0.00732 -0.00878 0.01037
O7 -0.00397 -0.00285 -0.00917
O8 0.00217 0.00029 -0.00009
O9 0.01226 0.02170 -0.01117
O10 -0.00170 0.00035 -0.00719
O11 -0.00394 0.00555 -0.00620
O12 0.03378 0.00653 -0.01553
O13 -0.07074 0.08893 0.23624
O14 -0.00033 -0.00394 0.00998
O15 -0.00051 -0.00087 0.00780
O16 0.00069 -0.00127 0.00364
O17 -0.01679 -0.00024 -0.04613
O18 0.03152 -0.00604 -0.02911
O19 0.00763 -0.00868 -0.02922
O20 -0.00077 0.00010 -0.00241
O21 -0.00097 0.00072 -0.00306
O22 -0.00284 -0.00251 -0.00814
O23 0.00083 0.00222 -0.00572
O24 0.00488 -0.00071 -0.00932
O25 -0.00003 0.00211 -0.00072
O26 0.00243 0.00441 0.00575
Al1 0.00528 0.00198 -0.01518
Al2 -0.00485 0.00394 0.01629
Al3 0.00043 -0.01505 -0.03750
Al4 -0.01366 -0.01762 -0.02031
Zn1 0.00167 -0.00409 0.01620
Zn2 -0.00175 0.00015 0.00882
W1 -0.00722 -0.00846 -0.01524
W2 0.01145 -0.01386 0.02792
W3 0.00101 -0.00928 -0.01535
W4 0.02326 -0.04327 -0.08192
W5 -0.00802 0.00542 0.01361
W6 0.00086 -0.00193 0.00247

O14 moved by 0.01500 0.00000 0.00000; energy -85977.890096
O1 0.00435 0.00074 -0.00149
O2 0.00006 -0.00096 0.00046
O3 -0.00173 -0.00271 0.00550
O4 0.00406 0.00167 0.00443
O5 -0.01027 -0.00061 -0.00840
O6 -0.00061 0.00024 -0.00308
O7 -0.00149 -0.00089 0.00114
O8 0.01470 -0.01644 0.00848
O9 0.00409 -0.00246 0.00038
O10 -0.00061 -0.00024 -0.00019
O11 0.00086 -0.00065 0.00152
O12 0.02312 0.00116 0.01711
O13 0.05248 0.01402 -0.00898
O14 -0.20260 0.13013 -0.13837
O15 0.01363 -0.02564 -0.00420
O16 -0.00075 0.00027 -0.00036
O17 0.00138 0.00041 -0.00059
O18 -0.00469 0.01153 0.02039
O19 0.00067 0.00075 -0.00199
O20 -0.00124 -0.00212 -0.00273
O21 -0.00047 -0.00217 0.00344
O22 0.00016 0.00005 0.00553
O23 -0.00978 0.01050 0.00044
O24 -0.00134 0.00030 0.00185
O25 0.00085 -0.00027 -0.00392
O26 0.03076 -0.01875 0.00487
Al1 -0.00417 0.00225 0.00215
Al2 0.00233 -0.00061 -0.00699
Al3 0.00041 -0.00705 -0.00034
Al4 0.06436 -0.02099 0.04065
Zn1 -0.00013 -0.00147 0.00059
Zn2 0.00031 0.00032 -0.00237
W1 0.04554 -0.08835 0.04869
W2 -0.00383 -0.00251 -0.00315
W3 0.00048 0.02223 0.01206
W4 -0.03492 -0.00253 0.01811
W5 0.01029 0.00076 -0.00660
W6 0.00366 0.00009 -0.00408

O14 moved by -0.01500 0.00000 0.00000; energy -85977.890056
O1 -0.00537 0.00089 0.00108
O2 0.00064 -0.00136 0.00034
O3 0.00816 0.00461 -0.00832
O4 -0.00223 0.00047 -0.00053
O5 0.00913 0.00050 0.00578
O6 -0.00075 -0.00195 0.00080
O7 0.00009 -0.00090 -0.00161
O8 -0.01641 0.01586 -0.00964
O9 -0.00440 0.00054 -0.00071
O10 -0.00077 -0.00111 -0.00446
O11 0.00197 0.00024 -0.00134
O12 -0.02055 0.00014 -0.01890
O13 -0.05439 -0.01190 0.00957
O14 0.21079 -0.13167 0.14495
O15 -0.01508 0.02501 0.00336
O16 0.00061 0.00093 0.00235
O17 -0.00029 0.00045 -0.00237
O18 0.00311 -0.01373 -0.01941
O19 -0.00042 0.00133 0.00091
O20 -0.00052 0.00246 -0.00019
O21 -0.00042 0.00057 -0.00106
O22 -0.00133 -0.00229 -0.00531
O23 0.01176 -0.00871 -0.00330
O24 0.00059 -0.00078 -0.00256
O25 0.00038 0.00094 0.00263
O26 -0.02909 0.01934 -0.00557
Al1 0.00674 -0.00181 0.00085
Al2 -0.00269 0.00373 0.00545
Al3 -0.00183 0.00661 -0.00085
Al4 -0.07282 0.02297 -0.04801
Zn1 -0.00163 -0.00039 0.00421
Zn2 -0.00255 0.00023 0.00594
W1 -0.04772 0.08934 -0.04407
W2 0.00041 -0.00119 0.00306
W3 0.00408 -0.02108 -0.00913
W4 0.03578 -0.00261 -0.01809
W5 -0.00687 0.00451 0.00977
W6 -0.00603 -0.00025 0.00446

O14 moved by 0.00728 0.01312 0.00000; energy -85977.889672
O1 0.00390 0.00054 0.00275
O2 -0.00008 -0.00147 0.00134
O3 0.00652 0.00858 -0.01947
O4 -0.00003 0.00030 0.00135
O5 0.00811 0.03391 0.00955
O6 -0.00129 0.01102 0.00243
O7 -0.00040 -0.00191 -0.00136
O8 -0.01741 0.02687 -0.00969
O9 -0.00183 0.00149 0.00035
O10 -0.00092 -0.00248 -0.00345
O11 0.00365 0.00030 -0.00251
O12 0.00372 -0.00994 0.00353
O13 0.02106 0.00197 0.00065
O14 0.01097 -0.30337 0.12772
O15 -0.01744 0.01349 0.00069
O16 0.00291 0.00373 0.00381
O17 0.00066 0.00057 -0.00091
O18 0.00053 -0.00043 0.01095
O19 0.00038 0.00090 -0.00099
O20 -0.00375 0.00707 0.00723
O21 0.00039 0.00243 -0.00320
O22 -0.00248 -0.00240 -0.00316
O23 0.00645 -0.00231 -0.01999
O24 0.00052 -0.00150 -0.00276
O25 0.00229 -0.00203 -0.00527
O26 -0.01235 -0.00484 0.00650
Al1 0.00609 -0.00734 -0.00418
Al2 0.00189 0.00799 0.00058
Al3 -0.00984 -0.00241 -0.00527
Al4 0.04299 -0.00362 0.03114
Zn1 -0.00416 -0.00218 0.00577
Zn2 -0.00208 -0.00093 0.00796
W1 -0.06168 0.24782 -0.14555
W2 -0.00429 -0.00044 0.00243
W3 0.02726 -0.02869 -0.01905
W4 -0.00401 0.00532 0.00315
W5 0.00511 0.00837 0.00420
W6 -0.01132 -0.00442 0.01278

O14 moved by -0.00728 -0.01312 0.00000; energy -85977.889643
O1 -0.00486 0.00094 -0.00313
O2 0.00078 -0.00083 -0.00055
O3 -0.00016 -0.00665 0.01650
O4 0.00191 0.00184 0.00260
O5 -0.00940 -0.03521 -0.01233
O6 -0.00004 -0.01229 -0.00475
O7 -0.00103 0.00013 0.00092
O8 0.01590 -0.02824 0.00889
O9 0.00156 -0.00332 -0.00068
O10 -0.00045 0.00110 -0.00120
O11 -0.00082 -0.00075 0.00273
O12 -0.00137 0.01134 -0.00584
O13 -0.02188 0.00068 -0.00025
O14 -0.01740 0.31290 -0.13463
O15 0.01612 -0.01475 -0.00162
O16 -0.00306 -0.00256 -0.00187
O17 0.00044 0.00031 -0.00204
O18 -0.00224 -0.00170 -0.00993
O19 -0.00022 0.00115 -0.00018
O20 0.00194 -0.00664 -0.00995
O21 -0.00128 -0.00404 0.00561
O22 0.00136 0.00020 0.00345
O23 -0.00468 0.00417 0.01744
O24 -0.00129 0.00103 0.00210
O25 -0.00113 0.00266 0.00409
O26 0.01374 0.00628 -0.00758
Al1 -0.00363 0.00792 0.00732
Al2 -0.00235 -0.00487 -0.00217
Al3 0.00845 0.00174 0.00414
Al4 -0.04570 0.00373 -0.03283
Zn1 0.00247 0.00029 -0.00099
Zn2 -0.00014 0.00148 -0.00451
W1 0.06826 -0.25521 0.15822
W2 0.00088 -0.00326 -0.00261
W3 -0.02259 0.02956 0.02217
W4 0.00458 -0.01035 -0.00291
W5 -0.00159 -0.00317 -0.00121
W6 0.00897 0.00435 -0.01240

O14 moved by 0.00228 0.00132 0.01477; energy -85977.889476
O1 -0.00055 0.00367 -0.00530
O2 -0.00049 0.00105 -0.00117
O3 -0.00318 -0.01314 0.02275
O4 0.00360 0.00078 0.00194
O5 -0.00806 0.00262 -0.01766
O6 0.00319 -0.00010 -0.00765
O7 -0.00478 0.00007 0.00432
O8 0.01849 -0.02447 0.01626
O9 0.00358 -0.00202 -0.00071
O10 0.00022 0.00041 0.00274
O11 -0.00180 -0.00149 0.00450
O12 0.02989 0.00096 0.01800
O13 0.02349 0.00621 -0.01302
O14 -0.15726 0.21090 -0.28570
O15 0.00178 -0.01200 -0.01033
O16 -0.00165 -0.00052 -0.00196
O17 0.00133 0.00045 -0.00207
O18 0.00278 0.02735 0.04368
O19 0.00009 0.00082 -0.00135
O20 -0.00098 0.00457 0.00281
O21 -0.00138 -0.00636 0.00978
O22 0.00354 0.00219 0.01345
O23 -0.00596 -0.00952 0.03254
O24 -0.00289 0.00079 0.00585
O25 -0.00452 0.00065 0.00593
O26 0.01714 -0.00001 -0.00973
Al1 -0.00013 0.00111 0.00854
Al2 -0.00239 -0.00301 -0.01634
Al3 -0.00325 -0.00572 0.00713
Al4 0.03736 -0.01281 0.04663
Zn1 0.00350 -0.00041 -0.00507
Zn2 -0.00015 0.00169 -0.00851
W1 0.04875 -0.17677 0.14628
W2 0.00201 -0.00226 -0.00599
W3 -0.00744 0.01033 0.02069
W4 -0.02241 -0.00548 0.01848
W5 0.01642 -0.00748 -0.02135
W6 0.01205 0.00691 -0.01840

O14 moved by -0.00228 -0.00132 -0.01477; energy -85977.889443
O1 -0.00056 -0.00207 0.00485
O2 0.00120 -0.00342 0.00204
O3 0.00961 0.01539 -0.02601
O4 -0.00176 0.00138 0.00203
O5 0.00677 -0.00279 0.01498
O6 -0.00454 -0.00160 0.00534
O7 0.00342 -0.00186 -0.00483
O8 -0.02002 0.02348 -0.01697
O9 -0.00390 0.00008 0.00027
O10 -0.00160 -0.00177 -0.00742
O11 0.00467 0.00105 -0.00433
O12 -0.02673 0.00034 -0.01974
O13 -0.02388 -0.00352 0.01361
O14 0.16117 -0.20393 0.28934
O15 -0.00292 0.01078 0.00954
O16 0.00153 0.00173 0.00401
O17 -0.00023 0.00039 -0.00083
O18 -0.00480 -0.03028 -0.04371
O19 0.00008 0.00123 0.00015
O20 -0.00082 -0.00409 -0.00566
O21 0.00047 0.00478 -0.00742
O22 -0.00472 -0.00444 -0.01332
O23 0.00771 0.01077 -0.03477
O24 0.00214 -0.00125 -0.00658
O25 0.00583 0.00002 -0.00723
O26 -0.01608 0.00140 0.00880
Al1 0.00265 -0.00062 -0.00566
Al2 0.00201 0.00604 0.01490
Al3 0.00190 0.00524 -0.00844
Al4 -0.04612 0.01459 -0.05183
Zn1 -0.00518 -0.00149 0.00995
Zn2 -0.00210 -0.00110 0.01207
W1 -0.04692 0.16985 -0.14102
W2 -0.00550 -0.00142 0.00583
W3 0.01191 -0.00912 -0.01735
W4 0.02306 0.00049 -0.01798
W5 -0.01313 0.01278 0.02458
W6 -0.01456 -0.00709 0.01887

O15 moved by 0.01500 0.00000 0.00000; energy -85977.889646
O1 0.03499 0.03810 -0.02087
O2 0.00295 -0.01364 0.01501
O3 0.01044 -0.00148 -0.01719
O4 0.01507 0.02341 0.03349
O5 0.01163 -0.01856 -0.00832
O6 0.04252 0.02331 -0.00384
O7 0.00111 0.00100 0.00274
O8 -0.01025 -0.00702 -0.00841
O9 0.01216 0.04003 0.01061
O10 0.00070 -0.00389 -0.00006
O11 0.00456 -0.00271 0.00113
O12 0.00568 0.00180 -0.00437
O13 0.00098 0.01389 -0.00125
O14 0.01428 -0.02698 0.00297
O15 -0.26295 -0.02709 -0.07048
O16 0.00565 -0.00002 0.00120
O17 0.00013 0.00450 -0.00340
O18 -0.00048 -0.00203 -0.00038
O19 -0.00178 0.00442 -0.00720
O20 0.00633 -0.01093 0.01344
O21 0.00056 -0.00156 0.00332
O22 0.00117 -0.00041 0.00281
O23 0.00146 -0.00029 -0.00032
O24 -0.00333 0.00000 0.00444
O25 0.00126 -0.00148 -0.00023
O26 -0.00059 0.00574 -0.00191
Al1 0.00848 0.00119 -0.00058
Al2 -0.00389 0.00895 -0.00853
Al3 -0.00986 -0.01117 0.00881
Al4 0.03389 -0.02893 -0.01455
Zn1 -0.00374 -0.00560 -0.00310
Zn2 -0.00144 0.00023 -0.00040
W1 0.00108 0.01971 0.00552
W2 -0.00904 -0.01104 -0.01172
W3 0.09231 0.01231 0.05356
W4 0.00689 -0.03856 0.03100
W5 -0.00096 0.01140 -0.00533
W6 -0.00795 0.00339 0.00241

O15 moved by -0.01500 0.00000 0.00000; energy -85977.889649
O1 -0.03716 -0.03720 0.02067
O2 -0.00215 0.01124 -0.01413
O3 -0.00418 0.00341 0.01420
O4 -0.01315 -0.02130 -0.02973
O5 -0.01288 0.01870 0.00581
O6 -0.04246 -0.02411 0.00139
O7 -0.00255 -0.00278 -0.00318
O8 0.00875 0.00573 0.00745
O9 -0.01207 -0.04156 -0.01085
O10 -0.00206 0.00253 -0.00457
O11 -0.00174 0.00227 -0.00091
O12 -0.00323 -0.00051 0.00220
O13 -0.00145 -0.01102 0.00167
O14 -0.01442 0.02734 -0.00223
O15 0.26491 0.02238 0.06888
O16 -0.00581 0.00119 0.00072
O17 0.00095 -0.00362 0.00044
O18 -0.00121 -0.00012 0.00144
O19 0.00199 -0.00226 0.00606
O20 -0.00805 0.01113 -0.01620
O21 -0.00145 -0.00007 -0.00088
O22 -0.00230 -0.00180 -0.00252
O23 0.00044 0.00197 -0.00238
O24 0.00256 -0.00046 -0.00511
O25 -0.00007 0.00215 -0.00097
O26 0.00186 -0.00463 0.00104
Al1 -0.01111 0.00032 0.00013
Al2 0.00345 -0.00582 0.00690
Al3 0.00839 0.01055 -0.00981
Al4 -0.03757 0.02797 0.01220
Zn1 0.00201 0.00370 0.00785
Zn2 -0.00078 0.00031 0.00387
W1 -0.00079 -0.01876 -0.00081
W2 0.00563 0.00728 0.01150
W3 -0.08599 -0.00807 -0.04562
W4 -0.00632 0.03345 -0.03081
W5 0.00435 -0.00611 0.00840
W6 0.00567 -0.00346 -0.00206

O15 moved by 0.00728 0.01312 0.00000; energy -85977.889731
O1 0.03110 0.02557 -0.01695
O2 -0.00227 -0.00163 -0.00320
O3 -0.00285 -0.00223 0.00241
O4 0.02575 0.02666 0.04601
O5 -0.00076 -0.00028 -0.00417
O6 0.04039 0.01709 -0.00707
O7 0.00386 0.00217 0.00226
O8 -0.01783 0.01335 0.01724
O9 0.00884 0.03558 0.00782
O10 0.00101 -0.00074 0.00055
O11 0.00350 -0.00274 0.00346
O12 0.00655 0.00442 -0.00407
O13 0.00987 0.03153 -0.00399
O14 -0.01533 0.01363 -0.00744
O15 -0.15281 -0.20373 -0.12855
O16 0.00241 -0.00151 -0.00095
O17 0.00054 0.00526 -0.00287
O18 -0.00379 0.00138 0.00234
O19 0.00133 0.00518 -0.00659
O20 0.00510 -0.02318 0.01672
O21 0.00027 -0.00252 0.00503
O22 0.00054 0.00072 0.00337
O23 0.00012 0.00083 -0.00152
O24 -0.00448 0.00027 0.00594
O25 0.00254 0.00058 0.00021
O26 -0.00088 0.02282 0.00380
Al1 -0.00553 0.02623 -0.00002
Al2 -0.00385 0.00939 -0.01035
Al3 -0.00518 -0.01392 0.00829
Al4 0.01100 0.02561 0.01069
Zn1 -0.00295 -0.00589 -0.00257
Zn2 0.00123 0.00100 -0.00431
W1 0.01407 -0.01603 0.01199
W2 -0.01304 -0.01538 -0.01645
W3 0.07409 0.05314 0.04751
W4 -0.01321 -0.03589 0.03055
W5 0.00097 0.00127 -0.00116
W6 -0.00028 0.00194 -0.00393

O15 moved by -0.00728 -0.01312 0.00000; energy -85977.889766
O1 -0.03294 -0.02397 0.01654
O2 0.00301 -0.00090 0.00420
O3 0.00894 0.00424 -0.00499
O4 -0.02405 -0.02450 -0.04258
O5 -0.00021 -0.00007 0.00152
O6 -0.04064 -0.01844 0.00460
O7 -0.00533 -0.00396 -0.00269
O8 0.01605 -0.01463 -0.01805
O9 -0.00899 -0.03709 -0.00810
O10 -0.00236 -0.00062 -0.00515
O11 -0.00072 0.00233 -0.00323
O12 -0.00414 -0.00315 0.00190
O13 -0.01059 -0.02960 0.00443
O14 0.01501 -0.01283 0.00817
O15 0.14651 0.20290 0.12429
O16 -0.00254 0.00268 0.00291
O17 0.00053 -0.00439 -0.00011
O18 0.00215 -0.00355 -0.00132
O19 -0.00120 -0.00313 0.00557
O20 -0.00685 0.02292 -0.01937
O21 -0.00116 0.00087 -0.00256
O22 -0.00166 -0.00292 -0.00305
O23 0.00180 0.00084 -0.00122
O24 0.00370 -0.00075 -0.00659
O25 -0.00137 0.00008 -0.00140
O26 0.00209 -0.02114 -0.00452
Al1 0.00727 -0.02561 0.00251
Al2 0.00335 -0.00621 0.00866
Al3 0.00363 0.01338 -0.00929
Al4 -0.01267 -0.02887 -0.01479
Zn1 0.00122 0.00400 0.00731
Zn2 -0.00343 -0.00047 0.00774
W1 -0.01356 0.01715 -0.00711
W2 0.00970 0.01163 0.01626
W3 -0.06513 -0.04904 -0.03838
W4 0.01416 0.03074 -0.03040
W5 0.00240 0.00409 0.00415
W6 -0.00195 -0.00206 0.00417

O15 moved by 0.00228 0.00132 0.01477; energy -85977.889426
O1 0.00835 0.01756 -0.01936
O2 0.00938 -0.02346 0.02432
O3 -0.02659 0.00680 0.02992
O4 0.03555 0.04092 0.05368
O5 0.00159 -0.00887 -0.01204
O6 0.02150 0.01059 -0.02393
O7 0.00237 0.00288 0.00629
O8 -0.02536 0.03559 0.03021
O9 0.01293 0.04666 0.01463
O10 0.00269 -0.00074 0.00581
O11 0.00066 -0.00187 0.00640
O12 0.00351 0.00391 -0.00330
O13 0.00776 0.01296 -0.01027
O14 -0.00405 0.00242 -0.00986
O15 -0.11405 -0.12936 -0.26909
O16 0.00113 -0.00257 -0.00371
O17 -0.00033 0.00531 -0.00454
O18 -0.00044 0.00056 -0.00164
O19 -0.00428 0.00022 -0.00226
O20 0.01232 -0.01706 0.02201
O21 0.00072 -0.00602 0.01068
O22 0.00303 0.00314 0.00983
O23 -0.00026 0.00068 0.00050
O24 -0.00615 0.00073 0.00981
O25 0.00083 0.00039 -0.00047
O26 -0.00209 0.00753 -0.00473
Al1 -0.01938 0.00979 0.02199
Al2 -0.00493 0.01066 -0.01958
Al3 -0.00616 -0.00856 0.01560
Al4 0.00771 0.00503 0.03483
Zn1 -0.00598 -0.00447 -0.01026
Zn2 0.00333 0.00042 -0.01182
W1 0.01204 -0.00981 0.02342
W2 -0.01335 -0.01840 -0.02168
W3 0.07839 0.01850 0.10258
W4 0.00138 -0.02504 0.03365
W5 -0.00385 0.01209 -0.01245
W6 0.01011 0.00088 -0.01512

O15 moved by -0.00228 -0.00132 -0.01477; energy -85977.889465
O1 -0.00908 -0.01559 0.01881
O2 -0.00880 0.02131 -0.02367
O3 0.03334 -0.00501 -0.03310
O4 -0.03438 -0.03943 -0.05061
O5 -0.00258 0.00847 0.00939
O6 -0.02288 -0.01230 0.02095
O7 -0.00385 -0.00467 -0.00674
O8 0.02311 -0.03582 -0.03041
O9 -0.01295 -0.04740 -0.01455
O10 -0.00405 -0.00062 -0.01045
O11 0.00217 0.00142 -0.00619
O12 -0.00101 -0.00256 0.00098
O13 -0.00823 -0.00998 0.01079
O14 0.00349 -0.00138 0.01050
O15 0.10747 0.12543 0.26487
O16 -0.00123 0.00379 0.00576
O17 0.00144 -0.00450 0.00166
O18 -0.00129 -0.00272 0.00278
O19 0.00440 0.00189 0.00096
O20 -0.01379 0.01710 -0.02446
O21 -0.00161 0.00443 -0.00827
O22 -0.00417 -0.00533 -0.00954
O23 0.00219 0.00100 -0.00338
O24 0.00539 -0.00121 -0.01051
O25 0.00035 0.00026 -0.00069
O26 0.00331 -0.00638 0.00377
Al1 0.01870 -0.00893 -0.02090
Al2 0.00443 -0.00738 0.01799
Al3 0.00468 0.00798 -0.01691
Al4 -0.00961 -0.00890 -0.03871
Zn1 0.00420 0.00249 0.01506
Zn2 -0.00551 0.00013 0.01526
W1 -0.01150 0.01060 -0.01809
W2 0.01001 0.01474 0.02146
W3 -0.06618 -0.01257 -0.09182
W4 -0.00077 0.01936 -0.03279
W5 0.00730 -0.00679 0.01546
W6 -0.01248 -0.00096 0.01538

O16 moved by 0.01500 0.00000 0.00000; energy -85977.889706
O1 0.00287 -0.01222 0.01557
O2 0.03458 0.03676 -0.01774
O3 0.03778 0.02095 -0.00245
O4 0.01554 -0.01932 -0.00571
O5 0.01261 0.02315 0.03042
O6 0.00810 -0.00329 -0.01763
O7 0.00264 -0.00003 -0.00256
O8 0.00161 -0.00277 0.00087
O9 0.00088 -0.00477 0.00155
O10 0.01472 0.03268 0.01610
O11 -0.00690 -0.00736 -0.00847
O12 0.00134 0.00257 0.00337
O13 -0.00023 0.00041 -0.00044
O14 -0.00074 0.00404 -0.00142
O15 0.00511 -0.00089 -0.00004
O16 -0.25659 -0.03243 -0.07775
O17 0.01146 -0.02448 0.00205
O18 0.00115 0.00970 -0.00129
O19 0.00205 0.00145 0.00208
O20 0.00015 -0.00031 0.00055
O21 0.00235 -0.01063 0.02123
O22 -0.00174 0.00318 -0.00464
O23 -0.00171 0.00073 0.00356
O24 0.00059 -0.00069 -0.00071
O25 -0.00116 0.01125 -0.00220
O26 0.00222 -0.00059 -0.00010
Al1 0.01225 -0.00136 0.00159
Al2 -0.00469 -0.00415 -0.00967
Al3 0.03405 -0.02525 -0.01364
Al4 -0.01013 -0.00989 0.00700
Zn1 -0.00365 0.00446 -0.00272
Zn2 0.00410 0.00080 0.00118
W1 -0.00698 -0.00909 -0.00952
W2 0.00016 0.01736 0.00451
W3 -0.00401 0.00337 0.00344
W4 -0.00304 0.00607 -0.00853
W5 0.00265 -0.03581 0.02765
W6 0.09064 0.02635 0.04454

O16 moved by -0.01500 0.00000 0.00000; energy -85977.889725
O1 -0.00408 0.01388 -0.01608
O2 -0.03294 -0.03845 0.01834
O3 -0.03250 -0.01976 -0.00051
O4 -0.01357 0.02114 0.00958
O5 -0.01394 -0.02332 -0.03286
O6 -0.00926 0.00166 0.01531
O7 -0.00402 -0.00174 0.00208
O8 -0.00311 0.00160 -0.00179
O9 -0.00118 0.00291 -0.00195
O10 -0.01640 -0.03426 -0.02097
O11 0.00973 0.00698 0.00870
O12 0.00114 -0.00124 -0.00558
O13 -0.00038 0.00222 0.00094
O14 0.00062 -0.00354 0.00228
O15 -0.00635 -0.00019 -0.00073
O16 0.25304 0.03777 0.08027
O17 -0.01031 0.02537 -0.00486
O18 -0.00296 -0.01204 0.00243
O19 -0.00192 0.00060 -0.00328
O20 -0.00193 0.00071 -0.00356
O21 -0.00314 0.00923 -0.01906
O22 0.00059 -0.00546 0.00486
O23 0.00361 0.00097 -0.00629
O24 -0.00138 0.00023 0.00002
O25 0.00245 -0.01045 0.00109
O26 -0.00091 0.00181 -0.00071
Al1 -0.00453 0.00071 0.00482
Al2 0.00425 0.00724 0.00820
Al3 -0.03503 0.02568 0.01308
Al4 0.00712 0.00975 -0.00901
Zn1 0.00197 -0.00636 0.00759
Zn2 -0.00632 -0.00024 0.00229
W1 0.00736 0.01019 0.01424
W2 -0.00354 -0.02091 -0.00473
W3 0.00815 -0.00226 -0.00006
W4 0.00383 -0.01120 0.00883
W5 0.00090 0.04103 -0.02452
W6 -0.09503 -0.03029 -0.04837

O16 moved by 0.00728 0.01312 0.00000; energy -85977.889750
O1 -0.00274 -0.00081 -0.00231
O2 0.02994 0.02670 -0.01585
O3 0.03789 0.01574 -0.00750
O4 0.00132 0.00003 -0.00160
O5 0.02540 0.02798 0.04529
O6 -0.00728 -0.00446 0.00378
O7 0.00213 0.00430 -0.00230
O8 0.00011 -0.00218 0.00316
O9 0.00158 -0.00040 0.00238
O10 0.01022 0.03362 0.01183
O11 -0.01601 0.01395 0.01358
O12 0.00375 0.00380 0.00346
O13 -0.00293 0.00420 0.00171
O14 -0.00068 0.00540 -0.00171
O15 0.00161 -0.00250 -0.00281
O16 -0.15135 -0.20193 -0.12678
O17 -0.01479 0.01650 -0.01148
O18 0.01334 0.02545 -0.00660
O19 0.00119 0.00191 0.00206
O20 0.00070 -0.00135 0.00217
O21 -0.00195 -0.02092 0.01972
O22 -0.00004 0.00287 -0.00352
O23 -0.00251 0.00102 0.00515
O24 0.00093 0.00067 -0.00149
O25 0.00465 0.03484 0.00417
O26 0.00350 0.00066 -0.00002
Al1 -0.00918 0.02399 -0.00189
Al2 -0.00519 -0.00409 -0.00979
Al3 0.01331 0.01245 0.00337
Al4 -0.00620 -0.01232 0.00880
Zn1 -0.00307 0.00400 -0.00382
Zn2 0.00408 0.00450 -0.00186
W1 -0.01181 -0.01467 -0.01427
W2 0.01041 -0.02167 0.01320
W3 0.00389 0.00176 -0.00334
W4 -0.00046 -0.00357 -0.00396
W5 -0.01605 -0.03500 0.02904
W6 0.08232 0.05951 0.05009

O16 moved by -0.00728 -0.01312 0.00000; energy -85977.889713
O1 0.00158 0.00260 0.00168
O2 -0.02864 -0.02905 0.01667
O3 -0.03241 -0.01406 0.00466
O4 0.00030 0.00233 0.00563
O5 -0.02647 -0.02815 -0.04731
O6 0.00636 0.00274 -0.00659
O7 -0.00342 -0.00603 0.00181
O8 -0.00157 0.00097 -0.00410
O9 -0.00188 -0.00148 -0.00281
O10 -0.01174 -0.03553 -0.01669
O11 0.01910 -0.01427 -0.01341
O12 -0.00123 -0.00246 -0.00568
O13 0.00228 -0.00154 -0.00119
O14 0.00056 -0.00489 0.00259
O15 -0.00289 0.00143 0.00201
O16 0.15730 0.20484 0.13400
O17 0.01603 -0.01593 0.00867
O18 -0.01486 -0.02702 0.00767
O19 -0.00107 0.00013 -0.00328
O20 -0.00248 0.00177 -0.00521
O21 0.00127 0.01986 -0.01752
O22 -0.00109 -0.00509 0.00365
O23 0.00442 0.00069 -0.00791
O24 -0.00173 -0.00112 0.00083
O25 -0.00342 -0.03483 -0.00550
O26 -0.00216 0.00056 -0.00079
Al1 0.01256 -0.02360 0.00541
Al2 0.00481 0.00716 0.00836
Al3 -0.01591 -0.01038 -0.00269
Al4 0.00329 0.01213 -0.01082
Zn1 0.00142 -0.00594 0.00873
Zn2 -0.00635 -0.00393 0.00535
W1 0.01213 0.01576 0.01897
W2 -0.01397 0.01790 -0.01360
W3 0.00019 -0.00058 0.00682
W4 0.00125 -0.00164 0.00434
W5 0.01930 0.04042 -0.02584
W6 -0.09082 -0.06377 -0.05684

O16 moved by 0.00228 0.00132 0.01477; energy -85977.889436
O1 0.01006 -0.02224 0.02460
O2 0.00876 0.01479 -0.01592
O3 0.02424 0.01050 -0.02157
O4 0.00404 -0.00799 -0.00976
O5 0.03472 0.04230 0.05197
O6 -0.03218 0.00346 0.03092
O7 0.00117 0.00366 -0.00210
O8 -0.00334 -0.00067 0.00641
O9 0.00297 -0.00128 0.00673
O10 0.01539 0.03741 0.01964
O11 -0.02132 0.03252 0.02256
O12 0.00203 0.00413 0.00777
O13 0.00004 0.00322 -0.00258
O14 -0.00155 0.00513 -0.00314
O15 0.00041 -0.00310 -0.00523
O16 -0.11683 -0.12503 -0.26783
O17 -0.00321 0.00391 -0.01240
O18 0.00777 0.00841 -0.00975
O19 0.00368 0.00282 0.00660
O20 0.00257 -0.00474 0.00703
O21 0.01018 -0.01329 0.03249
O22 -0.00153 0.00155 0.00090
O23 -0.00369 0.00105 0.00947
O24 -0.00032 0.00026 0.00069
O25 -0.00045 0.01431 -0.00550
O26 0.00240 0.00020 -0.00030
Al1 -0.01563 0.00746 0.02311
Al2 -0.00765 -0.00220 -0.01974
Al3 0.00855 -0.00192 0.02926
Al4 -0.00679 -0.00776 0.01547
Zn1 -0.00485 0.00600 -0.01017
Zn2 0.00593 0.00384 -0.01111
W1 -0.01175 -0.01669 -0.01846
W2 0.01133 -0.01655 0.02128
W3 0.01306 0.00060 -0.01334
W4 -0.00594 0.00744 -0.01393
W5 -0.00349 -0.02105 0.02743
W6 0.07126 0.02951 0.09851

O16 moved by -0.00228 -0.00132 -0.01477; energy -85977.889382
O1 -0.01101 0.02359 -0.02483
O2 -0.00837 -0.01746 0.01681
O3 -0.01785 -0.00849 0.01920
O4 -0.00242 0.01038 0.01377
O5 -0.03526 -0.04176 -0.05361
O6 0.03054 -0.00499 -0.03311
O7 -0.00260 -0.00547 0.00176
O8 0.00181 -0.00049 -0.00731
O9 -0.00326 -0.00061 -0.00711
O10 -0.01704 -0.03962 -0.02485
O11 0.02482 -0.03374 -0.02288
O12 0.00050 -0.00279 -0.00994
O13 -0.00061 -0.00058 0.00299
O14 0.00139 -0.00457 0.00393
O15 -0.00170 0.00198 0.00433
O16 0.12215 0.13059 0.27317
O17 0.00470 -0.00361 0.00968
O18 -0.00957 -0.01083 0.01079
O19 -0.00353 -0.00078 -0.00777
O20 -0.00432 0.00509 -0.00999
O21 -0.01138 0.01192 -0.03086
O22 0.00040 -0.00382 -0.00049
O23 0.00560 0.00068 -0.01216
O24 -0.00053 -0.00074 -0.00124
O25 0.00175 -0.01355 0.00449
O26 -0.00107 0.00102 -0.00055
Al1 0.02139 -0.00741 -0.01822
Al2 0.00730 0.00538 0.01815
Al3 -0.01101 0.00448 -0.02862
Al4 0.00379 0.00759 -0.01719
Zn1 0.00321 -0.00802 0.01500
Zn2 -0.00823 -0.00335 0.01451
W1 0.01205 0.01769 0.02316
W2 -0.01491 0.01317 -0.02209
W3 -0.00884 0.00056 0.01676
W4 0.00664 -0.01255 0.01427
W5 0.00703 0.02679 -0.02477
W6 -0.08150 -0.03572 -0.10514

O17 moved by 0.01500 0.00000 0.00000; energy -85977.890213
O1 -0.00075 0.00076 0.00011
O2 0.00491 -0.00130 -0.00047
O3 0.00283 0.00245 -0.00291
O4 -0.00523 0.00127 -0.00165
O5 0.00254 0.00078 0.00092
O6 -0.00486 -0.00313 0.00306
O7 0.02985 -0.00407 0.02543
O8 -0.00127 -0.00041 0.00019
O9 -0.00009 -0.00070 0.00139
O10 0.00182 -0.00281 -0.00302
O11 0.01627 -0.01009 0.00248
O12 0.00033 0.00052 -0.00006
O13 -0.00321 0.01099 0.01724
O14 0.00076 -0.00008 0.00111
O15 -0.00104 -0.00032 -0.00128
O16 0.01089 -0.02331 -0.00260
O17 -0.19007 0.10219 -0.14920
O18 0.05472 0.01071 -0.00907
O19 0.00056 0.00146 0.00314
O20 -0.00057 -0.00066 -0.00007
O21 -0.00103 -0.00270 -0.00001
O22 -0.00072 -0.00144 -0.00278
O23 0.00041 0.00134 0.00026
O24 -0.01652 0.01286 -0.00023
O25 0.01971 -0.00931 0.00211
O26 0.00254 0.00001 -0.00345
Al1 -0.00348 0.00125 0.00138
Al2 0.00172 0.00097 -0.00376
Al3 0.06931 -0.02932 0.06074
Al4 -0.00199 -0.00598 -0.00100
Zn1 0.00161 -0.00293 -0.00175
Zn2 -0.00087 0.00194 0.00102
W1 -0.00352 0.00012 0.00057
W2 0.03487 -0.06528 0.03591
W3 0.00508 0.00019 -0.00092
W4 0.00702 -0.00383 -0.00621
W5 -0.03624 0.00345 0.02279
W6 0.00372 0.01440 0.01063

O17 moved by -0.01500 0.00000 0.00000; energy -85977.890229
O1 -0.00034 0.00082 -0.00053
O2 -0.00431 -0.00109 0.00128
O3 0.00364 -0.00045 -0.00011
O4 0.00698 0.00072 0.00556
O5 -0.00370 -0.00094 -0.00346
O6 0.00357 0.00153 -0.00559
O7 -0.03146 0.00235 -0.02654
O8 -0.00024 -0.00079 -0.00108
O9 -0.00019 -0.00120 -0.00177
O10 -0.00319 0.00150 -0.00169
O11 -0.01313 0.00885 -0.00199
O12 0.00214 0.00082 -0.00213
O13 0.00251 -0.00834 -0.01670
O14 -0.00091 0.00060 -0.00027
O15 -0.00021 -0.00080 0.00043
O16 -0.01088 0.02404 0.00456
O17 0.18474 -0.09804 0.14018
O18 -0.05510 -0.01236 0.01008
O19 -0.00041 0.00060 -0.00431
O20 -0.00119 0.00103 -0.00290
O21 0.00019 0.00111 0.00235
O22 -0.00052 -0.00084 0.00291
O23 0.00147 0.00036 -0.00296
O24 0.01573 -0.01344 -0.00054
O25 -0.01866 0.01037 -0.00343
O26 -0.00127 0.00121 0.00272
Al1 0.00603 -0.00068 0.00162
Al2 -0.00209 0.00207 0.00220
Al3 -0.06682 0.02656 -0.05650
Al4 -0.00105 0.00567 -0.00080
Zn1 -0.00333 0.00105 0.00656
Zn2 -0.00133 -0.00127 0.00239
W1 0.00389 0.00092 0.00406
W2 -0.03652 0.06109 -0.03496
W3 -0.00088 0.00100 0.00429
W4 -0.00629 -0.00126 0.00645
W5 0.03951 0.00179 -0.01947
W6 -0.00634 -0.01462 -0.00987

O17 moved by 0.00728 0.01312 0.00000; energy -85977.889765
O1 -0.00128 0.00072 0.00095
O2 0.00422 -0.00067 0.00355
O3 0.00226 0.01014 0.00215
O4 0.00770 0.04386 0.01656
O5 -0.00147 -0.00041 -0.00167
O6 0.00315 0.00786 -0.02105
O7 -0.00085 -0.01751 0.00789
O8 0.00173 -0.00061 -0.00350
O9 -0.00038 -0.00290 -0.00155
O10 -0.00008 0.00220 -0.00067
O11 -0.01948 0.03407 -0.00932
O12 0.00118 -0.00018 -0.00229
O13 0.00058 0.00024 0.00913
O14 0.00032 0.00023 0.00077
O15 0.00272 0.00243 0.00274
O16 -0.01653 0.01750 0.00347
O17 -0.00030 -0.28549 0.13568
O18 0.02170 -0.00065 0.00179
O19 -0.00113 0.00040 -0.00263
O20 -0.00101 0.00367 -0.00618
O21 -0.00634 0.00579 0.00940
O22 0.00091 -0.00158 -0.00007
O23 0.00188 -0.00069 -0.00465
O24 0.01142 0.00023 -0.02030
O25 -0.00402 -0.00184 0.00283
O26 0.00380 -0.00114 -0.00449
Al1 0.00686 -0.00863 -0.00572
Al2 -0.00633 0.00087 0.00713
Al3 0.03597 -0.00387 0.03043
Al4 -0.01189 -0.00103 -0.00694
Zn1 -0.00046 0.00268 0.00282
Zn2 0.00096 -0.00379 0.00652
W1 -0.00357 0.00201 0.00612
W2 -0.04067 0.21359 -0.15258
W3 -0.00857 -0.00248 0.01488
W4 0.00281 0.00156 0.00243
W5 -0.00538 0.00765 -0.00106
W6 0.01961 -0.02424 -0.02253

O17 moved by -0.00728 -0.01312 0.00000; energy -85977.889771
O1 0.00018 0.00083 -0.00135
O2 -0.00364 -0.00155 -0.00279
O3 0.00418 -0.00851 -0.00513
O4 -0.00579 -0.04050 -0.01231
O5 0.00027 0.00026 -0.00091
O6 -0.00440 -0.00952 0.01872
O7 -0.00030 0.01560 -0.00811
O8 -0.00325 -0.00055 0.00258
O9 0.00010 0.00105 0.00117
O10 -0.00129 -0.00361 -0.00401
O11 0.02221 -0.03420 0.00945
O12 0.00131 0.00151 0.00010
O13 -0.00118 0.00236 -0.00859
O14 -0.00046 0.00027 0.00007
O15 -0.00397 -0.00351 -0.00354
O16 0.01650 -0.01616 -0.00139
O17 0.00648 0.27754 -0.13018
O18 -0.02324 -0.00155 -0.00062
O19 0.00126 0.00164 0.00144
O20 -0.00075 -0.00329 0.00320
O21 0.00552 -0.00742 -0.00721
O22 -0.00200 -0.00063 0.00037
O23 0.00003 0.00239 0.00191
O24 -0.01198 -0.00081 0.01930
O25 0.00526 0.00239 -0.00395
O26 -0.00247 0.00237 0.00364
Al1 -0.00422 0.00903 0.00859
Al2 0.00586 0.00224 -0.00863
Al3 -0.03791 0.00320 -0.03202
Al4 0.00881 0.00099 0.00510
Zn1 -0.00121 -0.00459 0.00201
Zn2 -0.00318 0.00432 -0.00303
W1 0.00392 -0.00097 -0.00139
W2 0.03213 -0.20957 0.14399
W3 0.01279 0.00361 -0.01155
W4 -0.00211 -0.00659 -0.00208
W5 0.00892 -0.00253 0.00415
W6 -0.02234 0.02443 0.02304

O17 moved by 0.00228 0.00132 0.01477; energy -85977.889087
O1 -0.00142 0.00276 -0.00117
O2 0.00104 0.00276 -0.00532
O3 0.00749 0.00159 -0.00829
O4 -0.00396 0.00803 -0.01511
O5 0.00242 -0.00080 -0.00157
O6 -0.00740 -0.01543 0.02300
O7 0.04495 -0.00116 0.02586
O8 -0.00493 -0.00088 0.00491
O9 0.00036 0.00004 0.00452
O10 0.00188 -0.00299 -0.00395
O11 0.02834 -0.03384 0.01451
O12 -0.00266 0.00137 0.00387
O13 0.00650 0.02949 0.04414
O14 0.00093 0.00037 -0.00026
O15 -0.00224 -0.00074 -0.00299
O16 0.00276 -0.01334 -0.00953
O17 -0.16388 0.20743 -0.33651
O18 0.02744 0.00332 -0.01438
O19 0.00256 0.00307 0.00957
O20 -0.00003 -0.00511 0.00686
O21 0.00093 0.00230 0.00198
O22 -0.00160 -0.00104 -0.00147
O23 -0.00130 0.00236 0.00640
O24 -0.01857 -0.01012 0.02768
O25 0.00847 0.00167 -0.00749
O26 -0.00573 0.00124 0.00566
Al1 -0.00021 0.00062 0.00825
Al2 0.00791 0.00105 -0.01566
Al3 0.05002 -0.02098 0.06988
Al4 -0.00560 -0.00719 0.00785
Zn1 -0.00043 -0.00352 -0.00949
Zn2 0.00010 0.00536 -0.00601
W1 0.00411 -0.00014 -0.00528
W2 0.02878 -0.15999 0.16167
W3 0.01526 0.00463 -0.01720
W4 0.01462 -0.01102 -0.02232
W5 -0.02626 0.00078 0.03010
W6 -0.01061 0.00806 0.02729

O17 moved by -0.00228 -0.00132 -0.01477; energy -85977.889145
O1 0.00032 -0.00114 0.00069
O2 -0.00033 -0.00515 0.00618
O3 -0.00104 0.00038 0.00529
O4 0.00581 -0.00605 0.01908
O5 -0.00358 0.00062 -0.00102
O6 0.00609 0.01352 -0.02512
O7 -0.04756 -0.00063 -0.02699
O8 0.00337 -0.00028 -0.00578
O9 -0.00065 -0.00191 -0.00488
O10 -0.00328 0.00169 -0.00067
O11 -0.02579 0.03346 -0.01466
O12 0.00508 -0.00004 -0.00602
O13 -0.00673 -0.02612 -0.04255
O14 -0.00107 0.00015 0.00107
O15 0.00095 -0.00037 0.00208
O16 -0.00296 0.01461 0.01148
O17 0.16013 -0.21378 0.33129
O18 -0.02938 -0.00550 0.01538
O19 -0.00239 -0.00099 -0.01064
O20 -0.00172 0.00545 -0.00979
O21 -0.00181 -0.00392 0.00038
O22 0.00042 -0.00116 0.00177
O23 0.00318 -0.00067 -0.00907
O24 0.01789 0.01000 -0.02862
O25 -0.00706 -0.00112 0.00640
O26 0.00696 -0.00002 -0.00641
Al1 0.00277 -0.00007 -0.00513
Al2 -0.00834 0.00206 0.01402
Al3 -0.04485 0.01745 -0.06608
Al4 0.00252 0.00691 -0.00953
Zn1 -0.00130 0.00166 0.01423
Zn2 -0.00230 -0.00483 0.00941
W1 -0.00372 0.00116 0.00996
W2 -0.03296 0.16607 -0.16429
W3 -0.01090 -0.00342 0.02044
W4 -0.01374 0.00586 0.02244
W5 0.02986 0.00440 -0.02734
W6 0.00816 -0.00829 -0.02697

O18 moved by 0.01500 0.00000 0.00000; energy -85977.889405
O1 0.00135 -0.00093 -0.00001
O2 0.01806 -0.03948 0.00682
O3 -0.00394 -0.00196 0.00410
O4 0.02325 -0.01434 0.00656
O5 -0.01125 0.00232 -0.00669
O6 0.00183 0.00139 -0.00357
O7 0.04753 0.01010 -0.01158
O8 -0.00041 0.00013 -0.00490
O9 0.00035 0.00069 -0.00358
O10 0.00122 0.01393 -0.01156
O11 0.00640 -0.00011 0.00072
O12 0.00573 0.00132 -0.00783
O13 0.03003 -0.00467 -0.03633
O14 -0.00405 0.00404 0.00439
O15 -0.00025 -0.00416 0.00029
O16 0.00200 0.01570 0.00817
O17 0.05480 -0.00458 0.01930
O18 -0.29697 0.07100 0.12224
O19 -0.00117 0.00042 -0.00565
O20 -0.00176 0.00101 -0.00339
O21 -0.00038 -0.00093 0.00156
O22 -0.01890 -0.00692 -0.02226
O23 0.00080 0.00098 -0.00685
O24 0.00561 0.00209 0.00686
O25 0.04082 0.02541 -0.00527
O26 0.00202 0.00180 -0.00029
Al1 0.00844 0.01248 -0.00813
Al2 0.00650 -0.00361 0.00783
Al3 -0.01584 -0.03559 0.02009
Al4 0.01250 0.02388 0.00917
Zn1 -0.00326 -0.00121 0.00899
Zn2 0.00095 0.00600 0.00729
W1 0.00643 0.00146 0.01144
W2 -0.04961 0.00660 -0.03451
W3 -0.00059 0.00020 0.00511
W4 -0.01614 -0.00072 0.01522
W5 0.14952 -0.06307 -0.08355
W6 -0.00158 -0.02068 -0.01015

O18 moved by -0.01500 0.00000 0.00000; energy -85977.889474
O1 -0.00246 0.00254 -0.00040
O2 -0.01710 0.03624 -0.00579
O3 0.01012 0.00353 -0.00690
O4 -0.02168 0.01692 -0.00248
O5 0.00990 -0.00228 0.00372
O6 -0.00314 -0.00309 0.00123
O7 -0.04826 -0.01170 0.01085
O8 -0.00117 -0.00125 0.00393
O9 -0.00065 -0.00257 0.00319
O10 -0.00279 -0.01527 0.00692
O11 -0.00369 -0.00022 -0.00055
O12 -0.00333 -0.00003 0.00561
O13 -0.03075 0.00733 0.03726
O14 0.00374 -0.00346 -0.00386
O15 -0.00098 0.00304 -0.00111
O16 -0.00211 -0.01426 -0.00612
O17 -0.05502 0.00496 -0.02236
O18 0.28637 -0.06766 -0.11208
O19 0.00130 0.00162 0.00444
O20 0.00001 -0.00064 0.00039
O21 -0.00051 -0.00072 0.00087
O22 0.01714 0.00472 0.02241
O23 0.00113 0.00069 0.00400
O24 -0.00630 -0.00254 -0.00790
O25 -0.03870 -0.02413 0.00394
O26 -0.00080 -0.00057 -0.00052
Al1 -0.00570 -0.01201 0.01092
Al2 -0.00698 0.00664 -0.00929
Al3 0.01310 0.03411 -0.02038
Al4 -0.01598 -0.02338 -0.01041
Zn1 0.00154 -0.00063 -0.00410
Zn2 -0.00313 -0.00542 -0.00375
W1 -0.00585 -0.00049 -0.00636
W2 0.04624 -0.01052 0.03464
W3 0.00490 0.00097 -0.00178
W4 0.01696 -0.00432 -0.01494
W5 -0.13483 0.06331 0.07644
W6 -0.00049 0.02050 0.01035

O18 moved by 0.00728 0.01312 0.00000; energy -85977.890438
O1 -0.00002 0.00047 0.00011
O2 -0.01049 -0.00367 0.00967
O3 0.01877 0.02983 -0.01092
O4 -0.00426 -0.00031 0.00103
O5 -0.01416 0.00401 -0.02267
O6 0.00137 0.00079 -0.00296
O7 -0.00278 0.00126 0.00421
O8 -0.00130 -0.00065 -0.00149
O9 0.00013 -0.00021 -0.00047
O10 0.00585 0.00726 -0.01422
O11 0.00743 0.00008 -0.00096
O12 0.00382 0.00016 -0.00233
O13 0.00955 -0.00515 -0.01222
O14 0.00909 -0.00341 0.02694
O15 -0.00130 0.00063 0.00123
O16 0.01039 0.02846 0.00963
O17 0.03684 -0.00695 0.01134
O18 -0.07989 -0.13521 -0.00692
O19 -0.00013 0.00045 -0.00160
O20 -0.00149 0.00095 -0.00246
O21 -0.00036 0.00233 -0.00097
O22 -0.01069 -0.00122 0.00444
O23 0.00071 0.00036 -0.00134
O24 -0.00090 -0.00141 0.00005
O25 0.03197 0.00998 -0.00776
O26 0.00174 0.00071 -0.00052
Al1 0.00487 -0.00259 0.00014
Al2 0.00257 0.00417 0.00160
Al3 -0.01578 -0.01106 0.01746
Al4 0.00255 0.03741 0.00905
Zn1 -0.00005 -0.00220 0.00252
Zn2 -0.00167 -0.00083 0.00249
W1 0.00394 0.01867 0.00302
W2 -0.01224 0.02222 -0.00474
W3 0.00065 -0.00109 0.00218
W4 -0.00610 -0.00197 0.00424
W5 0.03638 0.02912 -0.01579
W6 -0.02495 -0.02143 -0.00098

O18 moved by -0.00728 -0.01312 0.00000; energy -85977.890477
O1 -0.00106 0.00109 -0.00052
O2 0.01133 0.00141 -0.00884
O3 -0.01213 -0.02701 0.00776
O4 0.00621 0.00238 0.00290
O5 0.01317 -0.00414 0.02037
O6 -0.00272 -0.00250 0.00067
O7 0.00068 -0.00330 -0.00449
O8 -0.00021 -0.00052 0.00062
O9 -0.00040 -0.00163 0.00012
O10 -0.00723 -0.00871 0.00936
O11 -0.00453 -0.00056 0.00113
O12 -0.00131 0.00118 0.00015
O13 -0.00996 0.00785 0.01253
O14 -0.00920 0.00394 -0.02580
O15 0.00002 -0.00174 -0.00210
O16 -0.01062 -0.02800 -0.00772
O17 -0.03662 0.00799 -0.01452
O18 0.08198 0.13151 0.00398
O19 0.00027 0.00158 0.00044
O20 -0.00026 -0.00058 -0.00050
O21 -0.00056 -0.00385 0.00326
O22 0.00968 -0.00089 -0.00412
O23 0.00118 0.00134 -0.00133
O24 0.00022 0.00091 -0.00081
O25 -0.03012 -0.00940 0.00634
O26 -0.00041 0.00052 -0.00029
Al1 -0.00239 0.00310 0.00287
Al2 -0.00301 -0.00103 -0.00320
Al3 0.01311 0.00909 -0.01763
Al4 -0.00665 -0.03570 -0.00920
Zn1 -0.00159 0.00025 0.00225
Zn2 -0.00058 0.00133 0.00097
W1 -0.00364 -0.01773 0.00161
W2 0.00881 -0.02592 0.00500
W3 0.00366 0.00225 0.00110
W4 0.00675 -0.00310 -0.00396
W5 -0.03442 -0.02301 0.01999
W6 0.02260 0.02158 0.00165

O18 moved by 0.00228 0.00132 0.01477; energy -85977.889980
O1 -0.00155 0.00241 -0.00231
O2 -0.00429 0.01278 -0.01710
O3 0.01028 0.00963 -0.01248
O4 -0.00520 -0.00062 -0.00750
O5 0.01120 -0.01529 0.01989
O6 -0.00205 -0.00189 -0.00140
O7 -0.03490 -0.00766 0.01351
O8 0.00174 -0.00442 0.00660
O9 0.00078 -0.00217 0.00389
O10 -0.01056 -0.01877 0.01000
O11 0.00034 -0.00136 -0.00131
O12 0.00134 0.00178 0.00832
O13 -0.03187 0.00650 0.02973
O14 0.02029 0.00135 0.04465
O15 -0.00156 0.00174 -0.00251
O16 -0.00060 -0.00193 -0.00673
O17 0.00054 0.00576 -0.01200
O18 0.07459 -0.07797 -0.22818
O19 0.00246 0.00156 0.00614
O20 0.00017 -0.00081 0.00255
O21 -0.00052 -0.00099 0.00145
O22 -0.00440 0.00902 0.03077
O23 -0.00197 0.00128 0.00999
O24 0.00342 -0.00223 0.00426
O25 0.00027 -0.00539 -0.00847
O26 0.00375 -0.00080 -0.00034
Al1 -0.00254 -0.00101 0.01648
Al2 -0.00440 0.00468 -0.01850
Al3 0.01975 0.02331 0.00891
Al4 0.00060 -0.00104 0.02382
Zn1 0.00163 -0.00198 -0.00772
Zn2 -0.00287 -0.00466 -0.00678
W1 -0.01266 0.01252 -0.02055
W2 0.00837 0.00812 0.02052
W3 0.00119 0.00163 -0.00181
W4 0.00911 -0.00563 -0.01338
W5 -0.04782 0.04239 0.09066
W6 -0.00204 0.01009 0.01701

O18 moved by -0.00228 -0.00132 -0.01477; energy -85977.889981
O1 0.00045 -0.00081 0.00183
O2 0.00479 -0.01509 0.01827
O3 -0.00398 -0.00791 0.00958
O4 0.00715 0.00269 0.01141
O5 -0.01230 0.01468 -0.02206
O6 0.00075 0.00020 -0.00098
O7 0.03372 0.00592 -0.01425
O8 -0.00323 0.00320 -0.00750
O9 -0.00104 0.00030 -0.00425
O10 0.00939 0.01774 -0.01487
O11 0.00250 0.00089 0.00159
O12 0.00119 -0.00043 -0.01048
O13 0.03085 -0.00383 -0.02894
O14 -0.01992 -0.00046 -0.04271
O15 0.00029 -0.00287 0.00161
O16 0.00052 0.00333 0.00877
O17 0.00069 -0.00492 0.00914
O18 -0.07974 0.07496 0.22784
O19 -0.00230 0.00048 -0.00729
O20 -0.00193 0.00118 -0.00549
O21 -0.00038 -0.00064 0.00104
O22 0.00359 -0.01153 -0.03114
O23 0.00381 0.00042 -0.01263
O24 -0.00429 0.00179 -0.00503
O25 0.00069 0.00597 0.00738
O26 -0.00242 0.00201 -0.00049
Al1 0.00512 0.00154 -0.01334
Al2 0.00402 -0.00166 0.01687
Al3 -0.02153 -0.02409 -0.00959
Al4 -0.00458 0.00315 -0.02432
Zn1 -0.00333 0.00011 0.01247
Zn2 0.00071 0.00527 0.01021
W1 0.01312 -0.01136 0.02544
W2 -0.01193 -0.01183 -0.02091
W3 0.00305 -0.00043 0.00515
W4 -0.00843 0.00056 0.01368
W5 0.05535 -0.03830 -0.08901
W6 -0.00038 -0.01025 -0.01698

O19 moved by 0.01500 0.00000 0.00000; energy -85977.889720
O1 0.00249 -0.01815 0.02079
O2 -0.00002 -0.00162 0.00147
O3 0.00296 0.00058 -0.00086
O4 0.00074 0.00382 0.00737
O5 -0.00003 -0.00009 0.00039
O6 0.00171 0.00064 -0.00294
O7 -0.00504 0.00079 0.00337
O8 -0.00070 0.00519 -0.00466
O9 -0.00826 0.00506 -0.00696
O10 -0.00058 -0.00123 -0.00334
O11 -0.00021 0.00035 0.00146
O12 0.03797 0.01407 -0.00083
O13 -0.01949 -0.00220 -0.00437
O14 0.00047 0.00032 0.00033
O15 -0.00253 0.00194 -0.00477
O16 0.00192 0.00079 0.00433
O17 0.00103 -0.00121 0.00112
O18 -0.00207 -0.00064 0.00308
O19 -0.25373 -0.12685 -0.24490
O20 0.00734 0.00687 -0.00521
O21 -0.00069 -0.00143 0.00189
O22 -0.00016 -0.00052 -0.00084
O23 0.02798 -0.00869 -0.01590
O24 0.00132 0.00125 0.01243
O25 -0.00058 0.00102 0.00153
O26 0.02655 0.01981 0.00112
Al1 0.00861 0.00508 -0.00764
Al2 -0.01171 0.00331 0.00365
Al3 -0.00244 -0.00189 -0.00471
Al4 -0.00100 0.00351 -0.00306
Zn1 0.00051 0.01146 -0.00245
Zn2 -0.00069 -0.00191 0.00110
W1 -0.02246 -0.00609 0.01866
W2 0.00243 -0.00447 -0.01418
W3 -0.00021 -0.01401 0.01274
W4 0.20460 0.10218 0.23562
W5 0.00510 0.00244 -0.00114
W6 -0.00109 0.00050 -0.00367

O19 moved by -0.01500 0.00000 0.00000; energy -85977.889703
O1 -0.00355 0.01990 -0.02131
O2 0.00073 -0.00071 -0.00067
O3 0.00348 0.00140 -0.00213
O4 0.00112 -0.00167 -0.00345
O5 -0.00115 -0.00014 -0.00302
O6 -0.00304 -0.00233 0.00061
O7 0.00368 -0.00261 -0.00394
O8 -0.00079 -0.00640 0.00376
O9 0.00816 -0.00660 0.00676
O10 -0.00079 -0.00014 -0.00132
O11 0.00306 -0.00080 -0.00126
O12 -0.03625 -0.01306 -0.00148
O13 0.01916 0.00488 0.00482
O14 -0.00062 0.00024 0.00050
O15 0.00125 -0.00304 0.00390
O16 -0.00205 0.00041 -0.00234
O17 0.00006 0.00207 -0.00406
O18 0.00040 -0.00155 -0.00205
O19 0.25685 0.13503 0.25546
O20 -0.00886 -0.00628 0.00219
O21 -0.00022 -0.00017 0.00050
O22 -0.00097 -0.00170 0.00112
O23 -0.02570 0.01012 0.01311
O24 -0.00204 -0.00171 -0.01297
O25 0.00178 -0.00037 -0.00274
O26 -0.02528 -0.01851 -0.00190
Al1 -0.00608 -0.00459 0.01062
Al2 0.01127 -0.00022 -0.00527
Al3 0.00107 0.00143 0.00352
Al4 -0.00208 -0.00381 0.00129
Zn1 -0.00214 -0.01351 0.00734
Zn2 -0.00152 0.00248 0.00237
W1 0.02263 0.00725 -0.01378
W2 -0.00578 0.00083 0.01407
W3 0.00451 0.01498 -0.00941
W4 -0.20716 -0.11331 -0.24717
W5 -0.00176 0.00282 0.00430
W6 -0.00134 -0.00062 0.00409

O19 moved by 0.00728 0.01312 0.00000; energy -85977.889315
O1 -0.00598 -0.03417 0.00518
O2 0.00006 -0.00140 0.00097
O3 0.00263 0.00040 -0.00032
O4 0.00137 0.00203 0.00586
O5 -0.00176 -0.00058 -0.00037
O6 0.00110 0.00095 -0.00111
O7 0.00021 -0.00209 -0.00594
O8 0.00387 0.01151 -0.00669
O9 0.01290 0.03710 0.00860
O10 -0.00107 -0.00138 -0.00179
O11 -0.00036 0.00011 0.00809
O12 0.02182 0.00385 -0.00229
O13 -0.01300 0.00221 0.00717
O14 -0.00007 0.00030 0.00023
O15 0.00137 0.00321 -0.00405
O16 0.00127 0.00138 0.00409
O17 0.00116 -0.00119 0.00162
O18 -0.00197 -0.00114 0.00236
O19 -0.23453 -0.22207 -0.25850
O20 0.00672 0.00778 -0.00630
O21 -0.00086 -0.00102 0.00205
O22 -0.00010 -0.00034 -0.00032
O23 0.00337 -0.00163 -0.00420
O24 0.00026 -0.00129 0.00653
O25 -0.00015 -0.00096 0.00054
O26 0.00918 0.01139 -0.00176
Al1 0.00662 0.00369 -0.00500
Al2 -0.00581 0.00447 0.00204
Al3 -0.00093 -0.00341 -0.00491
Al4 -0.00029 0.00404 -0.00248
Zn1 -0.00660 0.02686 -0.01078
Zn2 -0.00090 -0.00732 -0.00120
W1 -0.00486 -0.00662 0.00890
W2 0.00014 0.00311 -0.01163
W3 -0.01399 -0.02044 0.00586
W4 0.21548 0.17968 0.26520
W5 0.00204 0.00384 -0.00004
W6 0.00168 -0.00091 -0.00556

O19 moved by -0.00728 -0.01312 0.00000; energy -85977.889254
O1 0.00495 0.03649 -0.00568
O2 0.00064 -0.00091 -0.00017
O3 0.00383 0.00157 -0.00269
O4 0.00047 0.00010 -0.00196
O5 0.00062 0.00049 -0.00220
O6 -0.00239 -0.00260 -0.00127
O7 -0.00164 0.00031 0.00555
O8 -0.00538 -0.01230 0.00568
O9 -0.01347 -0.03983 -0.00922
O10 -0.00030 0.00000 -0.00288
O11 0.00318 -0.00059 -0.00780
O12 -0.01952 -0.00249 0.00007
O13 0.01249 0.00055 -0.00647
O14 -0.00009 0.00023 0.00060
O15 -0.00264 -0.00428 0.00301
O16 -0.00140 -0.00017 -0.00211
O17 -0.00006 0.00205 -0.00454
O18 0.00028 -0.00104 -0.00130
O19 0.24209 0.22772 0.27066
O20 -0.00820 -0.00732 0.00333
O21 -0.00008 -0.00052 0.00030
O22 -0.00104 -0.00186 0.00060
O23 -0.00159 0.00338 0.00151
O24 -0.00103 0.00079 -0.00724
O25 0.00134 0.00162 -0.00174
O26 -0.00763 -0.00993 0.00096
Al1 -0.00408 -0.00326 0.00811
Al2 0.00535 -0.00134 -0.00362
Al3 -0.00044 0.00286 0.00370
Al4 -0.00280 -0.00424 0.00068
Zn1 0.00553 -0.02974 0.01635
Zn2 -0.00128 0.00777 0.00459
W1 0.00514 0.00755 -0.00415
W2 -0.00357 -0.00672 0.01153
W3 0.01821 0.02132 -0.00238
W4 -0.22270 -0.18789 -0.27898
W5 0.00134 0.00140 0.00320
W6 -0.00409 0.00078 0.00600

O19 moved by 0.00228 0.00132 0.01477; energy -85977.887878
O1 0.00821 -0.02587 0.03289
O2 -0.00045 -0.00408 0.00492
O3 0.00100 0.00022 0.00235
O4 0.00318 0.00602 0.01323
O5 -0.00025 -0.00161 0.00032
O6 0.00193 0.00146 -0.00382
O7 -0.01070 -0.00243 0.02845
O8 0.00220 0.00666 -0.00936
O9 -0.01068 -0.00169 -0.01875
O10 -0.00166 -0.00061 -0.00152
O11 -0.00104 0.00327 0.01100
O12 0.01519 -0.00127 -0.02116
O13 -0.02271 0.01630 0.03084
O14 -0.00144 0.00062 -0.00015
O15 -0.00712 -0.00317 -0.00146
O16 0.00289 0.00225 0.00829
O17 0.00432 -0.00423 0.00904
O18 -0.00605 0.00057 0.00832
O19 -0.28512 -0.18868 -0.44160
O20 0.00173 0.00514 -0.00733
O21 -0.00098 -0.00066 0.00140
O22 -0.00123 -0.00096 -0.00167
O23 0.02114 -0.00356 -0.02002
O24 0.00361 0.00142 0.01443
O25 -0.00150 0.00234 0.00396
O26 0.04301 0.03726 0.00577
Al1 0.00815 0.00764 -0.01725
Al2 -0.00688 0.00340 0.00754
Al3 0.00056 -0.00921 -0.01373
Al4 0.00359 0.00707 -0.01394
Zn1 -0.00553 0.01804 0.00159
Zn2 -0.00171 -0.00697 0.00289
W1 -0.02712 -0.00039 0.03145
W2 -0.00706 -0.00541 -0.03044
W3 0.00512 -0.01048 0.02174
W4 0.25623 0.15086 0.38456
W5 0.01465 0.00353 -0.01110
W6 0.00255 -0.00283 -0.01165

O19 moved by -0.00228 -0.00132 -0.01477; energy -85977.887750
O1 -0.00957 0.02809 -0.03393
O2 0.00115 0.00173 -0.00409
O3 0.00542 0.00176 -0.00531
O4 -0.00130 -0.00385 -0.00924
O5 -0.00096 0.00145 -0.00288
O6 -0.00332 -0.00317 0.00158
O7 0.00911 0.00048 -0.02857
O8 -0.00373 -0.00797 0.00852
O9 0.01074 0.00042 0.01872
O10 0.00027 -0.00075 -0.00318
O11 0.00383 -0.00360 -0.01063
O12 -0.01259 0.00285 0.01945
O13 0.02261 -0.01390 -0.03078
O14 0.00130 -0.00007 0.00103
O15 0.00592 0.00201 0.00077
O16 -0.00305 -0.00104 -0.00630
O17 -0.00323 0.00508 -0.01197
O18 0.00437 -0.00274 -0.00725
O19 0.30822 0.20634 0.46439
O20 -0.00351 -0.00478 0.00436
O21 0.00005 -0.00092 0.00093
O22 0.00008 -0.00128 0.00188
O23 -0.01949 0.00533 0.01743
O24 -0.00418 -0.00187 -0.01492
O25 0.00267 -0.00165 -0.00517
O26 -0.04264 -0.03705 -0.00692
Al1 -0.00572 -0.00720 0.02029
Al2 0.00644 -0.00034 -0.00900
Al3 -0.00194 0.00882 0.01250
Al4 -0.00668 -0.00745 0.01206
Zn1 0.00418 -0.02069 0.00374
Zn2 -0.00050 0.00752 0.00066
W1 0.02791 0.00133 -0.02729
W2 0.00364 0.00173 0.03035
W3 -0.00085 0.01179 -0.01876
W4 -0.27853 -0.17083 -0.40877
W5 -0.01119 0.00172 0.01426
W6 -0.00490 0.00267 0.01210

O20 moved by 0.01500 0.00000 0.00000; energy -85977.890584
O1 0.00083 0.00187 -0.00148
O2 0.00097 -0.00386 0.00312
O3 0.00160 0.00151 0.00151
O4 0.00213 0.00227 0.00420
O5 -0.00070 -0.00226 -0.00131
O6 -0.02184 0.00951 -0.00233
O7 0.00027 -0.00120 -0.00067
O8 0.01297 -0.01536 0.00087
O9 -0.00874 -0.00216 -0.00905
O10 0.00799 -0.00221 0.01303
O11 0.00283 0.00009 -0.00045
O12 0.02259 -0.02470 -0.01468
O13 0.00005 0.00072 0.00012
O14 -0.00044 -0.00274 0.00067
O15 0.00656 0.00238 0.01146
O16 0.00098 0.00185 0.00424
O17 0.00086 0.00011 -0.00062
O18 -0.00173 -0.00130 0.00176
O19 0.00810 0.00501 0.00046
O20 -0.13835 0.13018 -0.11042
O21 0.00065 0.00016 0.00188
O22 -0.00032 -0.00311 0.00035
O23 -0.00042 -0.00112 -0.00396
O24 -0.00250 0.00196 -0.00381
O25 0.00255 -0.00041 0.00082
O26 0.00623 -0.01096 -0.00138
Al1 -0.00346 0.00058 -0.00244
Al2 0.01784 0.00531 0.00253
Al3 0.00130 0.00197 -0.00465
Al4 0.00063 -0.00407 -0.00625
Zn1 0.00036 -0.00304 0.00378
Zn2 -0.00374 0.00177 0.00568
W1 -0.00232 0.01628 0.00841
W2 -0.00297 -0.00235 -0.00118
W3 0.11015 -0.10387 0.10379
W4 -0.01405 -0.00083 0.00743
W5 0.00054 0.00893 -0.00265
W6 -0.00738 -0.00692 -0.00877

O20 moved by -0.01500 0.00000 0.00000; energy -85977.890617
O1 -0.00193 -0.00029 0.00105
O2 -0.00027 0.00152 -0.00229
O3 0.00483 0.00047 -0.00449
O4 -0.00028 -0.00011 -0.00025
O5 -0.00046 0.00208 -0.00126
O6 0.02059 -0.01130 -0.00005
O7 -0.00168 -0.00058 0.00020
O8 -0.01461 0.01448 -0.00201
O9 0.00838 0.00004 0.00869
O10 -0.00928 0.00081 -0.01750
O11 0.00002 -0.00055 0.00066
O12 -0.01984 0.02553 0.01232
O13 -0.00063 0.00193 0.00036
O14 0.00028 0.00336 0.00018
O15 -0.00783 -0.00332 -0.01234
O16 -0.00110 -0.00063 -0.00221
O17 0.00023 0.00075 -0.00230
O18 0.00004 -0.00088 -0.00069
O19 -0.00809 -0.00307 -0.00163
O20 0.13522 -0.13019 0.10834
O21 -0.00154 -0.00174 0.00053
O22 -0.00082 0.00090 -0.00008
O23 0.00232 0.00287 0.00124
O24 0.00178 -0.00245 0.00314
O25 -0.00133 0.00105 -0.00200
O26 -0.00489 0.01208 0.00053
Al1 0.00600 -0.00009 0.00542
Al2 -0.01835 -0.00275 -0.00359
Al3 -0.00266 -0.00242 0.00340
Al4 -0.00372 0.00378 0.00440
Zn1 -0.00205 0.00114 0.00107
Zn2 0.00152 -0.00124 -0.00221
W1 0.00265 -0.01527 -0.00359
W2 -0.00047 -0.00131 0.00100
W3 -0.10450 0.10640 -0.10169
W4 0.01474 -0.00412 -0.00714
W5 0.00285 -0.00363 0.00574
W6 0.00489 0.00675 0.00909

O20 moved by 0.00728 0.01312 0.00000; energy -85977.890050
O1 -0.00157 0.00095 -0.00133
O2 0.00005 -0.00013 -0.00075
O3 0.00420 0.00044 -0.00341
O4 -0.00092 -0.00137 -0.00190
O5 0.00184 0.00371 0.00024
O6 0.01224 0.00703 -0.01990
O7 0.00004 0.00055 0.00106
O8 -0.01361 0.00286 0.00709
O9 0.00303 0.04518 -0.00178
O10 -0.00306 -0.00314 -0.00470
O11 0.00279 -0.00153 -0.00023
O12 -0.01487 0.01013 0.00633
O13 -0.00066 0.00356 0.00013
O14 -0.00224 0.00675 0.00395
O15 -0.00682 -0.01695 -0.00679
O16 0.00000 -0.00011 -0.00160
O17 -0.00004 0.00416 -0.00598
O18 -0.00055 -0.00083 0.00009
O19 0.00967 0.00732 0.00305
O20 0.04803 -0.26664 0.17226
O21 0.00049 -0.00064 0.00207
O22 -0.00176 0.00044 -0.00071
O23 -0.00053 0.02869 0.00843
O24 0.01256 0.00799 -0.02385
O25 0.00268 0.00014 -0.00113
O26 -0.01074 0.01452 -0.00060
Al1 0.00331 -0.00069 0.00506
Al2 0.00647 0.01804 -0.00363
Al3 -0.00638 -0.00706 0.00715
Al4 -0.00430 0.00417 0.00155
Zn1 -0.00794 -0.00802 -0.00111
Zn2 -0.00100 0.00017 0.00019
W1 0.01624 -0.01495 -0.01177
W2 -0.01100 -0.00258 0.01128
W3 -0.04067 0.17185 -0.14131
W4 0.00401 -0.01844 -0.00311
W5 0.00260 0.00100 0.00286
W6 -0.00158 0.00341 0.00283

O20 moved by -0.00728 -0.01312 0.00000; energy -85977.890053
O1 0.00043 0.00069 0.00086
O2 0.00065 -0.00220 0.00156
O3 0.00224 0.00153 0.00042
O4 0.00276 0.00352 0.00583
O5 -0.00301 -0.00388 -0.00283
O6 -0.01361 -0.00861 0.01743
O7 -0.00147 -0.00234 -0.00152
O8 0.01219 -0.00413 -0.00795
O9 -0.00340 -0.04613 0.00120
O10 0.00167 0.00178 0.00002
O11 0.00005 0.00110 0.00043
O12 0.01729 -0.00869 -0.00848
O13 0.00007 -0.00092 0.00035
O14 0.00212 -0.00622 -0.00316
O15 0.00549 0.01567 0.00587
O16 -0.00013 0.00131 0.00362
O17 0.00113 -0.00331 0.00305
O18 -0.00113 -0.00135 0.00096
O19 -0.00969 -0.00532 -0.00423
O20 -0.04684 0.26635 -0.17159
O21 -0.00139 -0.00096 0.00034
O22 0.00063 -0.00265 0.00099
O23 0.00243 -0.02775 -0.01129
O24 -0.01335 -0.00850 0.02341
O25 -0.00149 0.00052 -0.00006
O26 0.01219 -0.01340 -0.00019
Al1 -0.00076 0.00118 -0.00206
Al2 -0.00586 -0.01609 0.00329
Al3 0.00500 0.00661 -0.00837
Al4 0.00118 -0.00446 -0.00335
Zn1 0.00626 0.00615 0.00588
Zn2 -0.00123 0.00039 0.00328
W1 -0.01612 0.01595 0.01665
W2 0.00761 -0.00110 -0.01146
W3 0.04127 -0.16882 0.13985
W4 -0.00311 0.01332 0.00347
W5 0.00079 0.00425 0.00027
W6 -0.00086 -0.00354 -0.00244

O20 moved by 0.00228 0.00132 0.01477; energy -85977.889383
O1 0.00029 0.00273 -0.00118
O2 0.00120 -0.00582 0.00613
O3 0.00006 0.00133 0.00525
O4 0.00445 0.00542 0.00994
O5 -0.00052 -0.00105 0.00020
O6 -0.02376 -0.01128 0.02237
O7 -0.00138 -0.00260 -0.00157
O8 0.01220 -0.00262 -0.01644
O9 -0.01218 -0.00818 -0.02361
O10 0.01494 -0.00282 0.02008
O11 0.00062 0.00090 0.00095
O12 0.00981 -0.01038 -0.01415
O13 0.00049 -0.00021 0.00117
O14 -0.00157 0.01094 0.00426
O15 0.01401 0.01033 0.01996
O16 0.00209 0.00370 0.00902
O17 0.00192 -0.00530 0.00684
O18 -0.00278 -0.00115 0.00494
O19 -0.00171 -0.00129 -0.00508
O20 -0.11555 0.23448 -0.30426
O21 0.00085 0.00080 0.00119
O22 0.00001 -0.00374 -0.00018
O23 0.00313 -0.00901 -0.01348
O24 -0.02184 -0.01647 0.02959
O25 -0.00037 -0.00118 0.00311
O26 0.01432 -0.02341 -0.00103
Al1 -0.00533 -0.00037 -0.00970
Al2 0.00333 0.01540 0.01799
Al3 0.00618 0.00789 -0.01618
Al4 -0.00015 -0.00681 -0.01529
Zn1 0.00215 -0.00051 0.00917
Zn2 0.00052 -0.00129 0.00776
W1 -0.01351 0.00751 0.02403
W2 0.01029 0.00045 -0.01969
W3 0.10656 -0.19253 0.25083
W4 -0.00175 0.00557 0.01209
W5 0.00187 0.01298 -0.00747
W6 -0.00885 -0.01244 -0.01752

O20 moved by -0.00228 -0.00132 -0.01477; energy -85977.889394
O1 -0.00138 -0.00119 0.00083
O2 -0.00049 0.00349 -0.00530
O3 0.00636 0.00064 -0.00819
O4 -0.00259 -0.00325 -0.00595
O5 -0.00064 0.00091 -0.00272
O6 0.02269 0.00974 -0.02504
O7 -0.00004 0.00080 0.00109
O8 -0.01376 0.00134 0.01572
O9 0.01204 0.00597 0.02354
O10 -0.01606 0.00141 -0.02445
O11 0.00223 -0.00135 -0.00075
O12 -0.00747 0.01188 0.01201
O13 -0.00113 0.00291 -0.00061
O14 0.00144 -0.01047 -0.00350
O15 -0.01541 -0.01141 -0.02099
O16 -0.00218 -0.00248 -0.00697
O17 -0.00082 0.00613 -0.00973
O18 0.00107 -0.00102 -0.00384
O19 0.00195 0.00340 0.00392
O20 0.11834 -0.24540 0.30888
O21 -0.00173 -0.00236 0.00118
O22 -0.00115 0.00151 0.00043
O23 -0.00123 0.01084 0.01075
O24 0.02084 0.01570 -0.02998
O25 0.00156 0.00182 -0.00427
O26 -0.01322 0.02505 0.00012
Al1 0.00793 0.00088 0.01261
Al2 -0.00269 -0.01471 -0.01820
Al3 -0.00764 -0.00840 0.01492
Al4 -0.00298 0.00657 0.01338
Zn1 -0.00385 -0.00140 -0.00426
Zn2 -0.00274 0.00181 -0.00422
W1 0.01398 -0.00672 -0.01947
W2 -0.01366 -0.00409 0.01946
W3 -0.10795 0.20754 -0.25666
W4 0.00249 -0.01065 -0.01205
W5 0.00155 -0.00766 0.01055
W6 0.00634 0.01222 0.01782

O21 moved by 0.01500 0.00000 0.00000; energy -85977.890823
O1 0.00013 -0.00053 0.00127
O2 0.00155 0.00024 -0.00019
O3 -0.01015 0.01360 -0.00876
O4 0.00199 -0.00030 0.00260
O5 -0.00020 0.00069 -0.00064
O6 -0.00151 -0.00040 0.00056
O7 0.00853 -0.01474 -0.00980
O8 0.00406 -0.00020 -0.00479
O9 0.00769 0.00061 0.00999
O10 -0.00492 0.01465 -0.00546
O11 0.02325 -0.03531 0.01702
O12 0.00171 0.00097 -0.00102
O13 -0.00064 0.00123 0.00083
O14 -0.00009 0.00122 -0.00060
O15 0.00036 -0.00030 0.00056
O16 0.00263 -0.00283 0.01185
O17 -0.00006 -0.00607 0.00062
O18 -0.00078 -0.00101 0.00044
O19 -0.00016 0.00070 -0.00104
O20 0.00022 0.00064 -0.00038
O21 -0.10667 0.08278 -0.07773
O22 0.01428 0.01234 0.00763
O23 -0.00181 0.00508 -0.00555
O24 -0.00003 -0.00138 -0.00185
O25 0.00337 0.00200 -0.00202
O26 0.00309 0.00067 0.00000
Al1 -0.00189 0.00052 -0.00034
Al2 -0.00083 -0.00362 -0.00089
Al3 0.00040 -0.00219 -0.00280
Al4 -0.00188 -0.00069 -0.00119
Zn1 0.01573 -0.01333 0.01756
Zn2 0.00169 0.00004 -0.00289
W1 -0.00173 -0.00227 0.00559
W2 -0.00023 0.01935 -0.00532
W3 -0.00579 -0.00377 -0.00234
W4 -0.00066 0.00117 -0.00221
W5 -0.01044 -0.00474 -0.00001
W6 0.05982 -0.06485 0.06133

O21 moved by -0.01500 0.00000 0.00000; energy -85977.890837
O1 -0.00124 0.00213 -0.00173
O2 -0.00084 -0.00253 0.00100
O3 0.01648 -0.01162 0.00599
O4 -0.00015 0.00247 0.00136
O5 -0.00099 -0.00086 -0.00196
O6 0.00022 -0.00128 -0.00293
O7 -0.01011 0.01321 0.00951
O8 -0.00552 -0.00096 0.00385
O9 -0.00806 -0.00249 -0.01051
O10 0.00371 -0.01576 0.00085
O11 -0.02007 0.03407 -0.01639
O12 0.00075 0.00037 -0.00116
O13 0.00004 0.00143 -0.00035
O14 -0.00005 -0.00071 0.00143
O15 -0.00165 -0.00082 -0.00146
O16 -0.00286 0.00389 -0.00982
O17 0.00115 0.00682 -0.00351
O18 -0.00091 -0.00116 0.00061
O19 0.00031 0.00133 -0.00013
O20 -0.00197 -0.00030 -0.00258
O21 0.10563 -0.08661 0.08295
O22 -0.01498 -0.01413 -0.00714
O23 0.00357 -0.00336 0.00289
O24 -0.00074 0.00089 0.00117
O25 -0.00233 -0.00053 0.00077
O26 -0.00181 0.00058 -0.00084
Al1 0.00452 -0.00004 0.00339
Al2 0.00036 0.00669 -0.00071
Al3 -0.00183 0.00175 0.00166
Al4 -0.00121 0.00043 -0.00059
Zn1 -0.01742 0.01239 -0.01356
Zn2 -0.00265 0.00037 0.00554
W1 0.00214 0.00323 -0.00088
W2 -0.00305 -0.02292 0.00486
W3 0.01008 0.00499 0.00575
W4 0.00143 -0.00630 0.00250
W5 0.01365 0.00963 0.00280
W6 -0.06358 0.06569 -0.06263

O21 moved by 0.00728 0.01312 0.00000; energy -85977.890071
O1 -0.00107 0.00229 -0.00236
O2 0.00019 0.00094 -0.00139
O3 0.02211 0.00525 -0.01778
O4 0.00269 0.00503 0.00323
O5 -0.00295 -0.00307 -0.00592
O6 0.00080 -0.00115 -0.00419
O7 -0.01197 0.00721 0.00930
O8 0.00279 -0.00185 -0.00290
O9 -0.00180 -0.00179 -0.00224
O10 0.00560 0.04833 -0.00310
O11 -0.01159 -0.00345 0.00928
O12 0.00333 0.00239 -0.00003
O13 0.00031 0.00160 -0.00096
O14 -0.00127 0.00462 -0.00518
O15 -0.00079 -0.00176 -0.00436
O16 -0.00739 -0.01649 -0.00221
O17 -0.00144 0.00484 0.00188
O18 -0.00092 0.00210 0.00008
O19 -0.00060 0.00092 -0.00062
O20 0.00048 0.00011 0.00035
O21 0.02073 -0.24727 0.18091
O22 0.01835 0.01461 0.01163
O23 0.01694 0.01165 -0.02538
O24 -0.00205 0.00934 0.00653
O25 -0.00614 0.02763 -0.00027
O26 0.00399 0.00126 -0.00125
Al1 0.00332 0.00002 0.00697
Al2 -0.00953 -0.00951 -0.00845
Al3 -0.00302 0.00380 0.00370
Al4 -0.00763 -0.00716 0.00882
Zn1 -0.00636 0.00793 -0.00809
Zn2 -0.01599 0.00911 0.00109
W1 -0.00882 0.00044 0.01810
W2 0.00989 -0.01471 -0.01021
W3 -0.00016 0.00499 0.00645
W4 0.00109 -0.00488 0.00242
W5 -0.00077 -0.02096 -0.00911
W6 -0.01034 0.15763 -0.15466

O21 moved by -0.00728 -0.01312 0.00000; energy -85977.890089
O1 -0.00003 -0.00071 0.00194
O2 0.00054 -0.00334 0.00225
O3 -0.01581 -0.00338 0.01497
O4 -0.00087 -0.00288 0.00070
O5 0.00178 0.00290 0.00336
O6 -0.00212 -0.00053 0.00186
O7 0.01061 -0.00904 -0.00980
O8 -0.00432 0.00067 0.00203
O9 0.00156 -0.00005 0.00194
O10 -0.00704 -0.05073 -0.00147
O11 0.01424 0.00330 -0.00924
O12 -0.00085 -0.00106 -0.00216
O13 -0.00092 0.00105 0.00146
O14 0.00114 -0.00412 0.00604
O15 -0.00047 0.00066 0.00351
O16 0.00731 0.01791 0.00421
O17 0.00249 -0.00396 -0.00481
O18 -0.00079 -0.00426 0.00100
O19 0.00073 0.00112 -0.00056
O20 -0.00224 0.00026 -0.00332
O21 -0.02434 0.24943 -0.18532
O22 -0.01911 -0.01664 -0.01130
O23 -0.01499 -0.00986 0.02244
O24 0.00123 -0.00957 -0.00713
O25 0.00728 -0.02697 -0.00097
O26 -0.00267 -0.00004 0.00044
Al1 -0.00074 0.00049 -0.00398
Al2 0.00910 0.01257 0.00698
Al3 0.00167 -0.00426 -0.00492
Al4 0.00457 0.00691 -0.01066
Zn1 0.00402 -0.00954 0.01233
Zn2 0.01393 -0.00851 0.00233
W1 0.00915 0.00060 -0.01344
W2 -0.01310 0.01097 0.01004
W3 0.00445 -0.00386 -0.00318
W4 -0.00034 -0.00019 -0.00219
W5 0.00395 0.02619 0.01205
W6 0.01107 -0.16156 0.16262

O21 moved by 0.00228 0.00132 0.01477; energy -85977.889492
O1 0.00114 -0.00378 0.00678
O2 0.00089 0.00042 0.00005
O3 -0.02388 -0.00314 0.01791
O4 0.00054 -0.00082 0.00209
O5 0.00356 0.00523 0.00743
O6 -0.00507 -0.00105 0.00721
O7 0.00731 -0.01138 -0.01384
O8 -0.00522 0.00025 0.00372
O9 0.01180 0.00092 0.01459
O10 -0.00782 -0.00174 -0.02387
O11 0.01186 0.00417 -0.01990
O12 -0.00141 -0.00025 -0.00095
O13 -0.00207 0.00136 0.00469
O14 0.00202 -0.00539 0.00856
O15 0.00150 0.00248 0.00815
O16 0.01951 0.00851 0.02978
O17 -0.00088 0.01023 -0.00087
O18 -0.00049 -0.00335 0.00082
O19 0.00068 0.00156 -0.00053
O20 0.00003 0.00082 -0.00132
O21 -0.08862 0.23872 -0.29930
O22 -0.00747 -0.00737 -0.01157
O23 -0.01871 -0.01380 0.02188
O24 0.00368 -0.00450 -0.00972
O25 0.01458 -0.04320 0.00221
O26 -0.00111 -0.00142 0.00308
Al1 -0.00804 -0.00001 -0.01153
Al2 0.00383 0.00413 0.00981
Al3 0.00222 -0.00832 -0.01644
Al4 0.00563 0.00728 -0.01687
Zn1 0.00983 -0.00643 0.02104
Zn2 0.02541 -0.00404 0.00923
W1 0.00807 0.00146 -0.02102
W2 -0.01222 0.00125 0.02268
W3 -0.00088 -0.01015 -0.01596
W4 -0.00010 0.00490 -0.00927
W5 0.00911 0.01768 0.02441
W6 0.04082 -0.18122 0.24689

O21 moved by -0.00228 -0.00132 -0.01477; energy -85977.889501
O1 -0.00222 0.00532 -0.00718
O2 -0.00019 -0.00271 0.00071
O3 0.02987 0.00509 -0.02056
O4 0.00126 0.00290 0.00176
O5 -0.00473 -0.00538 -0.01001
O6 0.00375 -0.00062 -0.00957
O7 -0.00862 0.00948 0.01327
O8 0.00372 -0.00140 -0.00464
O9 -0.01224 -0.00278 -0.01508
O10 0.00640 0.00073 0.01894
O11 -0.00925 -0.00416 0.01974
O12 0.00388 0.00158 -0.00122
O13 0.00147 0.00129 -0.00423
O14 -0.00216 0.00590 -0.00772
O15 -0.00280 -0.00359 -0.00902
O16 -0.01922 -0.00725 -0.02725
O17 0.00196 -0.00932 -0.00213
O18 -0.00117 0.00113 0.00016
O19 -0.00050 0.00044 -0.00059
O20 -0.00179 -0.00048 -0.00161
O21 0.08676 -0.22890 0.29249
O22 0.00619 0.00505 0.01175
O23 0.02071 0.01569 -0.02464
O24 -0.00444 0.00402 0.00904
O25 -0.01302 0.04311 -0.00318
O26 0.00242 0.00265 -0.00391
Al1 0.01050 0.00051 0.01456
Al2 -0.00427 -0.00100 -0.01149
Al3 -0.00354 0.00774 0.01529
Al4 -0.00861 -0.00746 0.01505
Zn1 -0.01272 0.00678 -0.01732
Zn2 -0.02752 0.00455 -0.00602
W1 -0.00771 -0.00046 0.02569
W2 0.00875 -0.00485 -0.02258
W3 0.00522 0.01134 0.01927
W4 0.00080 -0.00998 0.00949
W5 -0.00562 -0.01231 -0.02090
W6 -0.04131 0.16736 -0.23633

O22 moved by 0.01500 0.00000 0.00000; energy -85977.890184
O1 -0.00065 0.00037 0.00092
O2 0.00234 -0.01168 0.01727
O3 0.00550 0.00240 -0.00295
O4 0.00053 0.00170 0.00386
O5 -0.00006 0.00248 0.00361
O6 -0.00120 -0.00128 -0.00014
O7 0.03756 0.01576 0.00456
O8 -0.00426 0.00178 0.00336
O9 -0.00035 -0.00171 -0.00149
O10 -0.00657 0.01555 -0.00310
O11 0.00281 0.00817 -0.00523
O12 -0.00277 0.00173 -0.00400
O13 -0.00115 0.00141 0.00268
O14 0.00068 -0.00235 0.00473
O15 0.00111 -0.00025 0.00295
O16 -0.00124 0.00184 0.00008
O17 0.00047 0.00212 -0.00261
O18 -0.01895 -0.00276 -0.00063
O19 0.00047 0.00134 -0.00135
O20 -0.00063 -0.00133 -0.00079
O21 0.01404 0.01236 -0.00915
O22 -0.19186 -0.08868 -0.17085
O23 0.01257 0.00055 0.03338
O24 0.03056 -0.01736 -0.01502
O25 0.01930 0.02302 -0.00053
O26 -0.00344 0.00054 0.00158
Al1 0.00595 0.00390 -0.00582
Al2 0.01258 0.01535 -0.00476
Al3 0.00107 0.00293 -0.00376
Al4 -0.00237 -0.00270 -0.00588
Zn1 -0.00986 0.00052 0.00589
Zn2 0.00196 0.00720 0.00779
W1 0.01088 -0.00072 -0.01700
W2 -0.02270 -0.01320 0.01208
W3 0.00424 0.00055 -0.00152
W4 0.00178 -0.00172 -0.00056
W5 0.10403 0.04038 0.13740
W6 -0.00235 -0.01823 0.01503

O22 moved by -0.01500 0.00000 0.00000; energy -85977.890206
O1 -0.00046 0.00119 -0.00132
O2 -0.00167 0.00918 -0.01622
O3 0.00095 -0.00043 -0.00004
O4 0.00132 0.00050 0.00014
O5 -0.00112 -0.00262 -0.00615
O6 -0.00013 -0.00042 -0.00219
O7 -0.03815 -0.01717 -0.00481
O8 0.00271 -0.00292 -0.00417
O9 0.00006 -0.00016 0.00112
O10 0.00486 -0.01730 -0.00179
O11 -0.00001 -0.00846 0.00537
O12 0.00513 -0.00041 0.00196
O13 0.00053 0.00126 -0.00216
O14 -0.00082 0.00286 -0.00390
O15 -0.00236 -0.00084 -0.00378
O16 0.00109 -0.00064 0.00190
O17 0.00067 -0.00132 -0.00029
O18 0.01710 0.00054 0.00161
O19 -0.00033 0.00071 0.00017
O20 -0.00112 0.00168 -0.00216
O21 -0.01523 -0.01425 0.01163
O22 0.18982 0.08298 0.16569
O23 -0.01077 0.00118 -0.03649
O24 -0.03175 0.01734 0.01440
O25 -0.01792 -0.02241 -0.00069
O26 0.00475 0.00069 -0.00238
Al1 -0.00334 -0.00339 0.00876
Al2 -0.01319 -0.01161 0.00280
Al3 -0.00249 -0.00338 0.00250
Al4 -0.00077 0.00245 0.00405
Zn1 0.00816 -0.00240 -0.00101
Zn2 -0.00382 -0.00659 -0.00435
W1 -0.01059 0.00171 0.02162
W2 0.01938 0.00940 -0.01233
W3 0.00010 0.00061 0.00477
W4 -0.00094 -0.00337 0.00074
W5 -0.09957 -0.03249 -0.12838
W6 -0.00008 0.01826 -0.01459

O22 moved by 0.00728 0.01312 0.00000; energy -85977.889128
O1 -0.00044 0.00069 0.00071
O2 -0.00225 -0.02781 0.00593
O3 0.00556 0.00330 -0.00129
O4 -0.00016 0.00183 0.00316
O5 0.00112 0.00131 0.00388
O6 -0.00226 -0.00179 0.00157
O7 0.02377 0.00605 0.00043
O8 -0.00660 0.00377 0.01976
O9 -0.00146 -0.00266 0.00037
O10 0.02176 0.07445 0.01884
O11 0.00867 0.02369 -0.01231
O12 0.00250 0.00056 -0.01340
O13 -0.00158 0.00113 0.00282
O14 0.00131 -0.00288 0.00545
O15 0.00082 0.00107 0.00475
O16 0.00317 0.00308 0.00226
O17 0.00024 0.00094 -0.00191
O18 -0.01473 0.00072 0.00955
O19 0.00078 0.00165 -0.00093
O20 -0.00251 0.00196 -0.00343
O21 0.01802 0.01478 -0.01190
O22 -0.16876 -0.28549 -0.19009
O23 0.00602 -0.00538 0.01684
O24 -0.00084 -0.00208 -0.00400
O25 0.01108 0.01990 -0.00161
O26 -0.00212 -0.00183 0.00122
Al1 0.00493 0.00373 -0.00554
Al2 0.00246 0.04188 -0.01034
Al3 0.00163 0.00396 -0.00494
Al4 -0.00128 -0.00454 -0.00730
Zn1 -0.00539 0.00183 0.00500
Zn2 0.00624 0.05905 0.02796
W1 0.00433 0.00971 -0.01391
W2 -0.00580 -0.01707 0.00801
W3 0.01204 -0.00302 -0.00627
W4 -0.00139 -0.00035 -0.00060
W5 0.10287 0.10102 0.14477
W6 -0.02172 -0.02722 0.00654

O22 moved by -0.00728 -0.01312 0.00000; energy -85977.889153
O1 -0.00066 0.00086 -0.00110
O2 0.00296 0.02498 -0.00494
O3 0.00082 -0.00136 -0.00161
O4 0.00199 0.00026 0.00077
O5 -0.00229 -0.00143 -0.00639
O6 0.00093 0.00011 -0.00389
O7 -0.02497 -0.00785 -0.00084
O8 0.00506 -0.00500 -0.02077
O9 0.00117 0.00082 -0.00072
O10 -0.02276 -0.07368 -0.02310
O11 -0.00588 -0.02460 0.01267
O12 -0.00009 0.00074 0.01122
O13 0.00097 0.00153 -0.00231
O14 -0.00146 0.00339 -0.00464
O15 -0.00208 -0.00219 -0.00558
O16 -0.00326 -0.00189 -0.00012
O17 0.00087 -0.00007 -0.00102
O18 0.01294 -0.00300 -0.00868
O19 -0.00064 0.00040 -0.00024
O20 0.00076 -0.00162 0.00048
O21 -0.01933 -0.01653 0.01442
O22 0.16648 0.28673 0.18846
O23 -0.00399 0.00723 -0.01937
O24 0.00039 0.00144 0.00319
O25 -0.01000 -0.01968 0.00055
O26 0.00341 0.00307 -0.00202
Al1 -0.00233 -0.00316 0.00838
Al2 -0.00403 -0.03700 0.00726
Al3 -0.00302 -0.00450 0.00371
Al4 -0.00184 0.00435 0.00547
Zn1 0.00371 -0.00376 -0.00014
Zn2 -0.00979 -0.06588 -0.02847
W1 -0.00393 -0.00880 0.01846
W2 0.00231 0.01350 -0.00812
W3 -0.00773 0.00416 0.00953
W4 0.00220 -0.00473 0.00078
W5 -0.09600 -0.09417 -0.13486
W6 0.01915 0.02728 -0.00637

O22 moved by 0.00228 0.00132 0.01477; energy -85977.888384
O1 -0.00121 -0.00340 0.00628
O2 0.00924 -0.02274 0.03105
O3 0.00528 0.00377 -0.00312
O4 0.00069 0.00039 0.00414
O5 0.00329 0.00563 0.01159
O6 -0.00412 -0.00209 0.00492
O7 0.01832 0.00181 -0.01468
O8 -0.00822 0.00644 0.02436
O9 -0.00274 -0.00089 0.00084
O10 -0.00255 0.01266 -0.01891
O11 0.00646 0.01399 -0.01106
O12 -0.01236 -0.00841 0.03360
O13 -0.00596 0.00275 0.00974
O14 0.00550 -0.00701 0.01456
O15 0.00233 0.00179 0.00956
O16 -0.00460 -0.00046 0.00248
O17 -0.00232 0.00200 -0.00301
O18 -0.02645 0.01614 0.03450
O19 -0.00076 0.00114 -0.00230
O20 -0.00080 -0.00088 -0.00182
O21 0.01026 0.01108 -0.01483
O22 -0.20916 -0.16448 -0.39555
O23 0.02171 0.00027 0.04007
O24 0.01612 -0.00654 -0.01674
O25 0.03280 0.05364 0.00094
O26 -0.00472 0.00158 0.00527
Al1 0.00706 0.00866 -0.01890
Al2 -0.00615 0.02747 0.01206
Al3 0.00650 0.00682 -0.01712
Al4 0.00155 -0.01053 -0.01803
Zn1 -0.00638 0.00005 0.01070
Zn2 -0.00112 0.02011 0.01301
W1 0.00010 0.00027 -0.04061
W2 -0.02142 -0.01131 0.02353
W3 0.01281 -0.00541 -0.01254
W4 0.01613 0.00042 -0.01365
W5 0.14366 0.06785 0.27994
W6 0.00127 -0.02261 0.02980

O22 moved by -0.00228 -0.00132 -0.01477; energy -85977.888484
O1 0.00013 0.00500 -0.00671
O2 -0.00824 0.01957 -0.02934
O3 0.00125 -0.00174 -0.00001
O4 0.00113 0.00164 -0.00032
O5 -0.00447 -0.00579 -0.01411
O6 0.00280 0.00040 -0.00727
O7 -0.01983 -0.00379 0.01377
O8 0.00674 -0.00772 -0.02541
O9 0.00246 -0.00098 -0.00115
O10 0.00075 -0.01482 0.01355
O11 -0.00351 -0.01399 0.01090
O12 0.01501 0.00999 -0.03613
O13 0.00530 -0.00009 -0.00922
O14 -0.00561 0.00752 -0.01366
O15 -0.00356 -0.00292 -0.01035
O16 0.00434 0.00167 -0.00065
O17 0.00337 -0.00106 -0.00007
O18 0.02404 -0.01795 -0.03274
O19 0.00093 0.00093 0.00118
O20 -0.00094 0.00121 -0.00108
O21 -0.01105 -0.01256 0.01711
O22 0.19535 0.15335 0.37865
O23 -0.02041 0.00150 -0.04332
O24 -0.01635 0.00587 0.01581
O25 -0.03057 -0.05134 -0.00195
O26 0.00608 -0.00037 -0.00606
Al1 -0.00431 -0.00797 0.02172
Al2 0.00477 -0.02216 -0.01506
Al3 -0.00776 -0.00714 0.01590
Al4 -0.00458 0.01007 0.01617
Zn1 0.00466 -0.00191 -0.00595
Zn2 -0.00193 -0.02238 -0.01008
W1 0.00020 0.00080 0.04507
W2 0.01758 0.00754 -0.02291
W3 -0.00855 0.00659 0.01568
W4 -0.01541 -0.00553 0.01377
W5 -0.12617 -0.05361 -0.25716
W6 -0.00362 0.02215 -0.02853

O23 moved by 0.01500 0.00000 0.00000; energy -85977.889576
O1 0.00158 -0.00027 0.00024
O2 0.00080 -0.00049 -0.00169
O3 0.00577 0.00215 -0.00471
O4 -0.00014 -0.00119 -0.00127
O5 -0.01420 -0.01269 -0.00750
O6 -0.00063 0.00001 -0.00166
O7 0.00265 -0.00004 -0.00063
O8 0.01689 -0.01957 -0.00393
O9 0.01825 0.00556 0.01085
O10 0.00063 0.00319 -0.00026
O11 0.00100 -0.00052 0.00039
O12 0.07373 0.02216 -0.02293
O13 0.00403 -0.00212 -0.00005
O14 -0.01092 0.01265 -0.00582
O15 -0.00012 -0.00179 -0.00165
O16 -0.00273 -0.00189 -0.00310
O17 0.00001 0.00179 -0.00381
O18 -0.00099 -0.00127 -0.00239
O19 0.02671 -0.01086 0.01691
O20 -0.00224 -0.00089 0.00108
O21 -0.00307 0.01888 -0.02012
O22 0.01112 -0.00189 0.01992
O23 -0.27456 0.00582 0.14698
O24 0.00123 -0.01121 -0.01797
O25 0.00298 0.00478 -0.00223
O26 0.02806 0.00322 -0.00036
Al1 0.00108 0.00594 0.00669
Al2 0.03563 0.01769 0.00673
Al3 0.00416 -0.00151 0.00361
Al4 0.00432 -0.00152 0.00490
Zn1 0.01584 0.00494 -0.00553
Zn2 0.00741 -0.00047 0.00080
W1 0.10679 -0.01966 -0.12006
W2 -0.00923 -0.00002 0.01063
W3 -0.01139 -0.00292 -0.00528
W4 -0.03428 -0.00260 -0.00947
W5 -0.00597 -0.00350 0.00249
W6 -0.00017 -0.00991 0.01021

O23 moved by -0.01500 0.00000 0.00000; energy -85977.889552
O1 -0.00268 0.00189 -0.00074
O2 -0.00009 -0.00181 0.00246
O3 0.00067 -0.00018 0.00172
O4 0.00198 0.00333 0.00516
O5 0.01281 0.01232 0.00480
O6 -0.00075 -0.00171 -0.00068
O7 -0.00402 -0.00178 0.00011
O8 -0.01838 0.01810 0.00298
O9 -0.01887 -0.00761 -0.01137
O10 -0.00202 -0.00458 -0.00442
O11 0.00185 0.00007 -0.00019
O12 -0.06947 -0.01997 0.02021
O13 -0.00462 0.00475 0.00039
O14 0.01061 -0.01202 0.00693
O15 -0.00113 0.00069 0.00078
O16 0.00259 0.00308 0.00506
O17 0.00107 -0.00090 0.00082
O18 -0.00066 -0.00091 0.00340
O19 -0.02695 0.01325 -0.01824
O20 0.00050 0.00097 -0.00393
O21 0.00230 -0.02060 0.02262
O22 -0.01223 -0.00038 -0.01941
O23 0.27555 -0.00396 -0.14694
O24 -0.00173 0.01066 0.01703
O25 -0.00176 -0.00413 0.00104
O26 -0.02721 -0.00207 -0.00066
Al1 0.00144 -0.00542 -0.00359
Al2 -0.03515 -0.01279 -0.00692
Al3 -0.00548 0.00104 -0.00471
Al4 -0.00748 0.00123 -0.00669
Zn1 -0.02141 -0.00758 0.01276
Zn2 -0.00954 0.00078 0.00277
W1 -0.10346 0.01939 0.11874
W2 0.00573 -0.00367 -0.01067
W3 0.01574 0.00420 0.00854
W4 0.03513 -0.00228 0.00993
W5 0.00939 0.00876 0.00072
W6 -0.00225 0.00980 -0.00976

O23 moved by 0.00728 0.01312 0.00000; energy -85977.890515
O1 0.00020 0.00231 -0.00168
O2 0.00037 -0.00112 0.00060
O3 0.00552 0.00215 -0.00358
O4 0.00101 0.00141 0.00181
O5 -0.01053 -0.00560 0.00382
O6 -0.00118 -0.00110 0.00006
O7 -0.00075 -0.00111 -0.00006
O8 -0.02212 0.00588 0.00972
O9 0.01183 0.00243 0.00677
O10 0.00198 0.00369 0.00125
O11 -0.00050 0.00223 -0.00086
O12 0.06601 0.00829 -0.02375
O13 0.00508 -0.00323 -0.00135
O14 0.00311 -0.00175 -0.01230
O15 -0.00139 -0.00063 -0.00107
O16 -0.00145 -0.00038 -0.00081
O17 0.00072 -0.00068 -0.00116
O18 -0.00079 -0.00173 -0.00046
O19 0.00488 -0.00276 0.00507
O20 -0.00329 0.02926 -0.01150
O21 0.00190 0.01735 -0.02336
O22 0.00473 -0.00765 0.00964
O23 -0.12897 -0.10010 0.02960
O24 -0.01017 0.00331 0.01509
O25 -0.00057 0.00466 -0.00107
O26 0.00295 0.00871 0.00069
Al1 0.00226 -0.00079 0.00264
Al2 0.01637 0.02297 0.00215
Al3 -0.00064 0.00103 -0.00087
Al4 -0.00022 -0.00137 0.00155
Zn1 0.01471 0.00889 -0.00408
Zn2 0.00821 -0.00272 0.00760
W1 0.04026 0.03124 -0.02383
W2 0.00386 -0.00284 -0.00252
W3 0.00709 -0.01361 0.00197
W4 -0.01776 0.00573 0.00540
W5 -0.00228 -0.00002 -0.00028
W6 -0.00041 -0.01237 0.00916

O23 moved by -0.00728 -0.01312 0.00000; energy -85977.890501
O1 -0.00131 -0.00075 0.00124
O2 0.00035 -0.00119 0.00020
O3 0.00089 -0.00020 0.00064
O4 0.00083 0.00073 0.00211
O5 0.00936 0.00535 -0.00669
O6 -0.00016 -0.00058 -0.00242
O7 -0.00065 -0.00069 -0.00042
O8 0.02057 -0.00681 -0.01067
O9 -0.01234 -0.00431 -0.00725
O10 -0.00334 -0.00508 -0.00589
O11 0.00338 -0.00271 0.00108
O12 -0.06207 -0.00692 0.02111
O13 -0.00564 0.00585 0.00180
O14 -0.00323 0.00207 0.01309
O15 0.00010 -0.00052 0.00019
O16 0.00134 0.00159 0.00283
O17 0.00037 0.00156 -0.00178
O18 -0.00089 -0.00044 0.00152
O19 -0.00471 0.00482 -0.00627
O20 0.00152 -0.02821 0.00838
O21 -0.00288 -0.01923 0.02628
O22 -0.00603 0.00539 -0.00953
O23 0.12950 0.09761 -0.03774
O24 0.00944 -0.00390 -0.01588
O25 0.00178 -0.00409 -0.00010
O26 -0.00247 -0.00754 -0.00162
Al1 0.00028 0.00133 0.00037
Al2 -0.01391 -0.01625 -0.00074
Al3 -0.00070 -0.00155 -0.00031
Al4 -0.00294 0.00114 -0.00344
Zn1 -0.01768 -0.01066 0.00965
Zn2 -0.01058 0.00324 -0.00416
W1 -0.04046 -0.03002 0.03099
W2 -0.00735 -0.00082 0.00241
W3 -0.00259 0.01466 0.00149
W4 0.01862 -0.01064 -0.00493
W5 0.00571 0.00533 0.00340
W6 -0.00207 0.01240 -0.00891

O23 moved by 0.00228 0.00132 0.01477; energy -85977.889452
O1 -0.00135 0.00145 -0.00040
O2 0.00014 -0.00575 0.00956
O3 -0.00074 -0.00099 0.00580
O4 0.00381 0.00546 0.01070
O5 0.00709 0.01923 0.02331
O6 0.00159 0.00097 -0.00257
O7 -0.00189 -0.00118 -0.00050
O8 -0.00409 0.00767 -0.01628
O9 -0.00674 -0.00145 -0.00880
O10 0.00094 0.00081 -0.00112
O11 0.00073 0.00011 0.00006
O12 0.00815 -0.00376 -0.02429
O13 0.00657 -0.00215 0.00379
O14 0.00099 -0.02049 0.03349
O15 0.00038 -0.00139 0.00130
O16 0.00436 0.00490 0.01003
O17 0.00211 -0.00412 0.00623
O18 -0.00622 0.00179 0.01200
O19 -0.01085 0.00408 -0.01508
O20 -0.00380 0.01532 -0.01500
O21 -0.00471 -0.02164 0.02261
O22 0.03596 -0.00059 0.03972
O23 0.09863 -0.05116 -0.30282
O24 -0.01865 0.02326 0.04057
O25 0.00007 0.00178 0.00337
O26 -0.06257 0.00533 0.00056
Al1 0.00341 -0.01005 -0.01411
Al2 -0.00997 -0.00981 0.01827
Al3 -0.00873 -0.00020 -0.01879
Al4 -0.01235 0.00443 -0.02198
Zn1 0.00615 -0.00027 0.00817
Zn2 -0.00997 0.01408 0.00613
W1 -0.04538 0.02341 0.19458
W2 0.01147 -0.00369 -0.02256
W3 0.00792 -0.01080 0.02226
W4 0.01272 0.01356 0.02931
W5 -0.00326 -0.00482 -0.02112
W6 -0.00189 0.00664 -0.01640

O23 moved by -0.00228 -0.00132 -0.01477; energy -85977.889450
O1 0.00027 0.00005 0.00008
O2 0.00057 0.00343 -0.00877
O3 0.00718 0.00299 -0.00881
O4 -0.00194 -0.00328 -0.00670
O5 -0.00841 -0.01981 -0.02634
O6 -0.00299 -0.00273 0.00039
O7 0.00052 -0.00061 -0.00001
O8 0.00212 -0.00860 0.01569
O9 0.00664 -0.00036 0.00862
O10 -0.00233 -0.00215 -0.00360
O11 0.00212 -0.00052 0.00009
O12 -0.00670 0.00497 0.02262
O13 -0.00730 0.00491 -0.00319
O14 -0.00109 0.02153 -0.03334
O15 -0.00160 0.00034 -0.00202
O16 -0.00451 -0.00372 -0.00805
O17 -0.00099 0.00497 -0.00916
O18 0.00450 -0.00397 -0.01094
O19 0.01121 -0.00208 0.01405
O20 0.00208 -0.01533 0.01217
O21 0.00368 0.01985 -0.02020
O22 -0.03630 -0.00173 -0.03881
O23 -0.10836 0.05256 0.30917
O24 0.01775 -0.02321 -0.04073
O25 0.00116 -0.00106 -0.00460
O26 0.06551 -0.00432 -0.00157
Al1 -0.00089 0.01071 0.01708
Al2 0.01158 0.01564 -0.01785
Al3 0.00747 -0.00028 0.01756
Al4 0.00942 -0.00476 0.02021
Zn1 -0.00836 -0.00159 -0.00308
Zn2 0.00783 -0.01364 -0.00241
W1 0.05487 -0.02462 -0.20189
W2 -0.01493 -0.00007 0.02243
W3 -0.00366 0.01219 -0.01959
W4 -0.01214 -0.01893 -0.02980
W5 0.00659 0.01000 0.02437
W6 -0.00054 -0.00682 0.01694

O24 moved by 0.01500 0.00000 0.00000; energy -85977.888527
O1 -0.00013 0.00190 -0.00347
O2 0.00223 -0.00423 0.00142
O3 0.00325 0.00169 -0.00130
O4 -0.01627 -0.01326 -0.00887
O5 -0.00153 -0.00175 -0.00359
O6 0.00236 0.00147 -0.00637
O7 0.03697 0.01521 0.00266
O8 -0.00098 -0.00124 -0.00016
O9 0.00180 0.00234 0.00152
O10 0.04427 0.01451 0.01619
O11 0.02594 -0.02397 0.00230
O12 0.00617 0.00003 -0.00492
O13 -0.00010 0.00049 -0.00500
O14 -0.00103 0.00182 -0.00212
O15 -0.00357 -0.00359 -0.00554
O16 0.00094 0.00157 0.00089
O17 -0.01530 0.02250 -0.01952
O18 0.00509 -0.00503 0.00394
O19 0.00177 0.00085 0.00314
O20 -0.00305 0.01617 -0.02425
O21 -0.00010 -0.00280 0.00541
O22 0.03080 -0.01933 0.01347
O23 0.00233 -0.01116 -0.01890
O24 -0.41178 0.02397 0.28636
O25 0.03773 -0.00178 0.00036
O26 0.00420 0.00173 -0.00222
Al1 0.00005 0.00715 0.00844
Al2 0.02735 0.00363 -0.01514
Al3 0.00894 -0.00287 0.01092
Al4 0.00564 -0.00221 0.00433
Zn1 0.01017 0.00411 0.00118
Zn2 0.00018 0.00702 -0.00099
W1 -0.00665 0.00266 0.01239
W2 0.26015 -0.01610 -0.24151
W3 0.00484 -0.00893 0.01396
W4 -0.00511 -0.00478 0.00534
W5 -0.03543 -0.00005 -0.01414
W6 -0.02211 -0.00778 -0.01616

O24 moved by -0.01500 0.00000 0.00000; energy -85977.888504
O1 -0.00096 -0.00034 0.00307
O2 -0.00153 0.00189 -0.00057
O3 0.00319 0.00026 -0.00166
O4 0.01857 0.01567 0.01281
O5 0.00037 0.00160 0.00105
O6 -0.00369 -0.00316 0.00406
O7 -0.03892 -0.01731 -0.00316
O8 -0.00055 0.00008 -0.00074
O9 -0.00205 -0.00418 -0.00185
O10 -0.04473 -0.01550 -0.02066
O11 -0.02320 0.02381 -0.00211
O12 -0.00367 0.00128 0.00269
O13 -0.00053 0.00218 0.00555
O14 0.00090 -0.00132 0.00297
O15 0.00232 0.00249 0.00473
O16 -0.00103 -0.00038 0.00115
O17 0.01695 -0.02215 0.01652
O18 -0.00682 0.00287 -0.00276
O19 -0.00159 0.00123 -0.00429
O20 0.00122 -0.01582 0.02129
O21 -0.00081 0.00134 -0.00310
O22 -0.03149 0.01665 -0.01312
O23 -0.00063 0.01290 0.01636
O24 0.41797 -0.02501 -0.30000
O25 -0.03657 0.00245 -0.00163
O26 -0.00290 -0.00050 0.00141
Al1 0.00254 -0.00666 -0.00553
Al2 -0.02256 -0.00091 0.00882
Al3 -0.01036 0.00239 -0.01221
Al4 -0.00877 0.00196 -0.00618
Zn1 -0.01210 -0.00635 0.00340
Zn2 -0.00241 -0.00644 0.00449
W1 0.00706 -0.00163 -0.00778
W2 -0.27687 0.01414 0.25934
W3 -0.00056 0.01010 -0.01073
W4 0.00582 -0.00034 -0.00518
W5 0.03885 0.00509 0.01704
W6 0.01961 0.00760 0.01654

O24 moved by 0.00728 0.01312 0.00000; energy -85977.890535
O1 -0.00072 0.00036 0.00031
O2 0.00124 -0.00099 -0.00006
O3 0.00285 0.00007 0.00060
O4 -0.01206 -0.00258 0.01026
O5 -0.00042 0.00031 -0.00143
O6 0.00185 0.00117 -0.00464
O7 0.03105 0.00504 -0.00566
O8 -0.00250 0.00090 -0.00046
O9 0.00192 0.00267 0.00190
O10 0.03065 0.00568 0.00934
O11 -0.00741 -0.00291 0.00650
O12 0.00216 -0.00051 -0.00276
O13 -0.00023 0.00018 -0.00183
O14 -0.00007 -0.00050 0.00014
O15 -0.00187 -0.00164 -0.00214
O16 0.00003 0.00220 0.00135
O17 0.00414 0.00545 -0.02032
O18 0.00403 -0.00527 0.00026
O19 0.00216 -0.00080 0.00261
O20 0.00002 0.01516 -0.02793
O21 -0.00125 0.00808 -0.00122
O22 -0.00066 -0.00313 0.00283
O23 -0.00781 0.00394 0.01130
O24 -0.18054 -0.06615 0.13001
O25 0.01715 -0.00123 0.00070
O26 -0.00063 0.00252 -0.00159
Al1 0.00184 -0.00113 0.00225
Al2 0.01023 0.01754 -0.00266
Al3 0.00374 -0.00281 0.00530
Al4 -0.00158 0.00150 -0.00177
Zn1 -0.00095 -0.00108 -0.00140
Zn2 0.00157 -0.00197 0.00200
W1 0.00384 -0.00009 0.00241
W2 0.11975 0.03362 -0.11686
W3 0.00490 -0.01090 0.01172
W4 -0.00232 -0.00260 0.00080
W5 -0.01656 0.00909 0.00111
W6 -0.00752 -0.00921 -0.01091

O24 moved by -0.00728 -0.01312 0.00000; energy -85977.890554
O1 -0.00038 0.00123 -0.00076
O2 -0.00053 -0.00134 0.00087
O3 0.00358 0.00188 -0.00357
O4 0.01389 0.00471 -0.00631
O5 -0.00076 -0.00049 -0.00116
O6 -0.00314 -0.00285 0.00227
O7 -0.03312 -0.00685 0.00547
O8 0.00096 -0.00206 -0.00043
O9 -0.00217 -0.00451 -0.00223
O10 -0.03147 -0.00701 -0.01385
O11 0.01040 0.00227 -0.00627
O12 0.00031 0.00184 0.00057
O13 -0.00036 0.00248 0.00231
O14 -0.00008 0.00103 0.00068
O15 0.00058 0.00052 0.00125
O16 -0.00012 -0.00098 0.00066
O17 -0.00322 -0.00448 0.01754
O18 -0.00579 0.00313 0.00079
O19 -0.00206 0.00290 -0.00384
O20 -0.00176 -0.01473 0.02463
O21 0.00039 -0.00993 0.00370
O22 -0.00056 0.00102 -0.00254
O23 0.00989 -0.00222 -0.01420
O24 0.17930 0.06412 -0.13150
O25 -0.01572 0.00176 -0.00193
O26 0.00194 -0.00129 0.00077
Al1 0.00071 0.00166 0.00080
Al2 -0.01021 -0.01483 0.00061
Al3 -0.00513 0.00231 -0.00641
Al4 -0.00150 -0.00175 0.00001
Zn1 -0.00088 -0.00098 0.00603
Zn2 -0.00378 0.00251 0.00144
W1 -0.00350 0.00111 0.00228
W2 -0.12307 -0.03492 0.11823
W3 -0.00059 0.01201 -0.00835
W4 0.00310 -0.00249 -0.00050
W5 0.01995 -0.00398 0.00181
W6 0.00492 0.00916 0.01114

O24 moved by 0.00228 0.00132 0.01477; energy -85977.889496
O1 -0.00088 -0.00314 0.00787
O2 0.00010 -0.00075 0.00101
O3 0.00514 0.00223 -0.00231
O4 0.00613 0.02121 0.03099
O5 0.00168 0.00316 0.00467
O6 -0.00464 -0.00344 0.00630
O7 0.00353 -0.01120 -0.02181
O8 -0.00101 0.00043 -0.00134
O9 -0.00071 -0.00249 -0.00076
O10 -0.00623 -0.00158 -0.01223
O11 -0.00072 0.00867 -0.01266
O12 -0.00262 0.00051 0.00015
O13 -0.00302 0.00256 0.00871
O14 0.00198 -0.00357 0.00633
O15 0.00363 0.00347 0.00789
O16 -0.00032 -0.00025 0.00211
O17 -0.00068 -0.01927 0.02508
O18 0.00755 -0.00550 0.00469
O19 0.01280 0.00166 0.01266
O20 -0.00435 -0.02123 0.02592
O21 -0.00198 0.00840 -0.00851
O22 -0.01192 0.00087 -0.01262
O23 -0.01685 0.02660 0.03862
O24 0.23201 -0.01718 -0.32292
O25 -0.03778 0.00337 0.00122
O26 -0.00326 0.00121 0.00223
Al1 0.00353 -0.00954 -0.01237
Al2 0.00257 0.00284 0.02150
Al3 -0.00848 0.00472 -0.01894
Al4 -0.01086 0.00066 -0.01667
Zn1 -0.01471 -0.01359 0.00344
Zn2 -0.00131 -0.00191 0.00776
W1 0.01211 -0.00219 -0.01550
W2 -0.17804 0.00965 0.22779
W3 -0.00188 0.00940 -0.01473
W4 -0.00077 -0.00263 -0.01423
W5 0.01525 0.01769 0.02378
W6 0.00505 -0.00987 0.01691

O24 moved by -0.00228 -0.00132 -0.01477; energy -85977.889528
O1 -0.00022 0.00473 -0.00832
O2 0.00060 -0.00156 -0.00023
O3 0.00129 -0.00022 -0.00071
O4 -0.00441 -0.01882 -0.02667
O5 -0.00288 -0.00336 -0.00731
O6 0.00335 0.00175 -0.00867
O7 -0.00464 0.00944 0.02121
O8 -0.00052 -0.00161 0.00048
O9 0.00046 0.00063 0.00045
O10 0.00481 0.00021 0.00753
O11 0.00388 -0.00924 0.01272
O12 0.00509 0.00083 -0.00231
O13 0.00245 0.00009 -0.00828
O14 -0.00216 0.00414 -0.00556
O15 -0.00491 -0.00459 -0.00879
O16 0.00017 0.00144 -0.00017
O17 0.00161 0.01987 -0.02766
O18 -0.00919 0.00326 -0.00362
O19 -0.01296 0.00045 -0.01411
O20 0.00277 0.02188 -0.02915
O21 0.00109 -0.01001 0.01093
O22 0.01065 -0.00299 0.01290
O23 0.01911 -0.02557 -0.04210
O24 -0.22361 0.01674 0.31689
O25 0.03836 -0.00263 -0.00222
O26 0.00459 -0.00002 -0.00304
Al1 -0.00098 0.00998 0.01545
Al2 -0.00084 0.00015 -0.02395
Al3 0.00704 -0.00519 0.01779
Al4 0.00775 -0.00091 0.01500
Zn1 0.01304 0.01173 0.00121
Zn2 -0.00091 0.00247 -0.00438
W1 -0.01183 0.00325 0.02027
W2 0.16345 -0.01302 -0.22125
W3 0.00617 -0.00823 0.01804
W4 0.00155 -0.00243 0.01452
W5 -0.01169 -0.01235 -0.02047
W6 -0.00753 0.00967 -0.01636

O25 moved by 0.01500 0.00000 0.00000; energy -85977.889886
O1 0.00020 0.00059 0.00358
O2 -0.00418 0.01661 -0.01156
O3 0.01442 -0.01555 0.00240
O4 0.02662 0.01352 0.00956
O5 -0.00071 -0.00028 -0.00429
O6 -0.00043 -0.00148 -0.00067
O7 -0.01872 -0.02364 -0.01973
O8 -0.00157 0.00135 -0.00139
O9 -0.00030 -0.00163 -0.00022
O10 0.01851 -0.00199 0.03248
O11 0.00073 0.03421 -0.03469
O12 -0.00162 0.00086 0.00254
O13 0.00226 0.00092 0.00057
O14 0.00019 0.00210 -0.00504
O15 0.00005 0.00133 -0.00043
O16 -0.00190 0.00608 -0.00036
O17 0.01997 -0.01581 0.00497
O18 0.03835 0.01209 -0.00687
O19 -0.00112 0.00082 -0.00251
O20 0.00107 0.00151 -0.00291
O21 0.00233 -0.01019 0.01579
O22 0.01798 0.00060 0.02937
O23 0.00332 -0.00184 -0.00205
O24 0.03726 -0.00206 -0.04516
O25 -0.23325 -0.03305 -0.01575
O26 -0.00242 -0.00022 0.00111
Al1 -0.00177 -0.01432 0.00326
Al2 -0.01815 0.00475 -0.00250
Al3 -0.01290 -0.00288 -0.00064
Al4 -0.01508 0.00650 0.00168
Zn1 -0.00284 0.00539 0.00474
Zn2 0.00086 -0.01073 0.00199
W1 0.00426 -0.00238 0.00584
W2 0.00364 -0.00293 0.04725
W3 0.00293 0.00035 0.00262
W4 0.00364 0.00041 -0.00392
W5 0.06866 0.03985 0.00105
W6 0.04974 -0.00890 -0.01005

O25 moved by -0.01500 0.00000 0.00000; energy -85977.889885
O1 -0.00134 0.00100 -0.00400
O2 0.00494 -0.01907 0.01261
O3 -0.00814 0.01796 -0.00538
O4 -0.02388 -0.01089 -0.00536
O5 -0.00044 0.00013 0.00175
O6 -0.00088 -0.00023 -0.00165
O7 0.01682 0.02189 0.01929
O8 0.00002 -0.00250 0.00050
O9 0.00002 -0.00022 -0.00013
O10 -0.01977 0.00077 -0.03751
O11 0.00171 -0.03441 0.03467
O12 0.00406 0.00045 -0.00471
O13 -0.00291 0.00175 0.00003
O14 -0.00029 -0.00154 0.00586
O15 -0.00128 -0.00240 -0.00037
O16 0.00171 -0.00515 0.00232
O17 -0.01841 0.01611 -0.00775
O18 -0.04118 -0.01478 0.00822
O19 0.00124 0.00122 0.00132
O20 -0.00282 -0.00110 -0.00012
O21 -0.00337 0.00833 -0.01303
O22 -0.01923 -0.00286 -0.02895
O23 -0.00142 0.00348 -0.00069
O24 -0.03709 0.00160 0.04331
O25 0.23109 0.03740 0.02008
O26 0.00368 0.00146 -0.00196
Al1 0.00449 0.01471 -0.00035
Al2 0.01750 -0.00162 0.00103
Al3 0.01142 0.00262 -0.00081
Al4 0.01172 -0.00685 -0.00364
Zn1 0.00115 -0.00717 0.00006
Zn2 -0.00301 0.01126 0.00146
W1 -0.00395 0.00332 -0.00108
W2 -0.00199 -0.00196 -0.04864
W3 0.00138 0.00076 0.00068
W4 -0.00275 -0.00549 0.00415
W5 -0.06671 -0.03841 -0.00064
W6 -0.05209 0.01045 0.00946

O25 moved by 0.00728 0.01312 0.00000; energy -85977.889433
O1 0.00164 -0.00156 0.00545
O2 0.00238 0.02735 -0.01156
O3 -0.01229 -0.00143 0.00483
O4 0.02070 0.00399 0.00408
O5 0.00091 0.00096 -0.00301
O6 -0.00189 -0.00028 0.00091
O7 -0.03752 0.00492 0.03523
O8 -0.00051 0.00272 -0.00205
O9 -0.00068 0.00048 0.00123
O10 -0.00240 -0.02230 0.00239
O11 0.02473 0.03361 -0.05384
O12 -0.00065 -0.00055 0.00269
O13 0.00241 0.00050 -0.00134
O14 -0.00044 -0.00087 -0.00172
O15 -0.00188 0.00147 -0.00021
O16 0.00854 0.03332 0.00869
O17 0.00107 -0.00459 0.00393
O18 0.03943 0.00307 -0.01110
O19 0.00011 -0.00070 0.00030
O20 -0.00056 0.00096 -0.00337
O21 0.00212 0.02145 -0.03263
O22 0.02790 0.00829 0.05624
O23 0.00595 0.00179 -0.00125
O24 0.01562 -0.00149 -0.01855
O25 -0.13871 -0.25631 -0.04180
O26 -0.00076 0.00158 -0.00293
Al1 -0.01134 -0.01421 0.00380
Al2 -0.00910 0.01482 -0.00362
Al3 -0.00661 -0.01321 -0.00070
Al4 -0.00518 0.01382 -0.00234
Zn1 0.00654 -0.00632 0.00166
Zn2 -0.00648 -0.01746 0.00327
W1 0.00000 -0.00098 0.00643
W2 -0.00685 0.04292 0.02763
W3 0.00381 -0.00213 0.00204
W4 0.00112 0.00220 -0.00424
W5 0.06326 0.11200 -0.01153
W6 0.01561 0.01214 0.03701

O25 moved by -0.00728 -0.01312 0.00000; energy -85977.889363
O1 -0.00277 0.00313 -0.00589
O2 -0.00177 -0.03065 0.01270
O3 0.01867 0.00325 -0.00768
O4 -0.01856 -0.00191 -0.00013
O5 -0.00205 -0.00106 0.00056
O6 0.00056 -0.00140 -0.00325
O7 0.03662 -0.00610 -0.03574
O8 -0.00097 -0.00387 0.00101
O9 0.00042 -0.00233 -0.00158
O10 0.00151 0.02123 -0.00662
O11 -0.02161 -0.03383 0.05298
O12 0.00315 0.00191 -0.00493
O13 -0.00309 0.00217 0.00189
O14 0.00039 0.00146 0.00248
O15 0.00065 -0.00261 -0.00059
O16 -0.00868 -0.03129 -0.00654
O17 -0.00034 0.00557 -0.00689
O18 -0.04248 -0.00530 0.01257
O19 0.00004 0.00274 -0.00148
O20 -0.00117 -0.00064 0.00048
O21 -0.00287 -0.02292 0.03516
O22 -0.02987 -0.01095 -0.05761
O23 -0.00414 -0.00005 -0.00151
O24 -0.01676 0.00123 0.01840
O25 0.14832 0.26427 0.04951
O26 0.00211 -0.00031 0.00204
Al1 0.01401 0.01499 -0.00106
Al2 0.00881 -0.01205 0.00208
Al3 0.00549 0.01283 -0.00071
Al4 0.00207 -0.01429 0.00040
Zn1 -0.00824 0.00444 0.00309
Zn2 0.00439 0.01823 0.00028
W1 0.00024 0.00182 -0.00164
W2 0.00516 -0.04690 -0.02903
W3 0.00038 0.00329 0.00124
W4 -0.00030 -0.00732 0.00458
W5 -0.06786 -0.11714 0.00975
W6 -0.01945 -0.00969 -0.03830

O25 moved by 0.00228 0.00132 0.01477; energy -85977.889786
O1 0.00314 -0.00034 0.00668
O2 -0.00472 0.00784 -0.01184
O3 0.00442 0.00548 -0.01009
O4 0.01220 0.00245 -0.00242
O5 -0.00062 -0.00064 -0.00207
O6 -0.00181 -0.00105 0.00027
O7 -0.02601 0.02890 0.03369
O8 -0.00127 -0.00230 0.00295
O9 0.00129 -0.00082 0.00350
O10 0.02571 -0.00237 0.02744
O11 -0.01406 -0.02134 0.01726
O12 0.00007 0.00147 0.00326
O13 0.00006 0.00102 0.00028
O14 -0.00335 -0.00317 0.00710
O15 -0.00033 0.00055 -0.00043
O16 -0.00101 0.01077 -0.00371
O17 0.00532 0.00058 -0.00787
O18 0.00284 -0.00469 -0.00815
O19 0.00207 0.00095 0.00355
O20 0.00073 -0.00098 0.00178
O21 -0.00126 0.00157 0.00211
O22 0.00433 -0.00125 0.01040
O23 0.00007 0.00102 0.00284
O24 0.00596 0.00038 -0.00517
O25 -0.05403 -0.06955 -0.23378
O26 0.00072 -0.00233 0.00565
Al1 -0.00420 -0.00642 0.00352
Al2 -0.00574 -0.00094 -0.00706
Al3 -0.00154 -0.00156 -0.00138
Al4 -0.00058 -0.00043 -0.00065
Zn1 0.00308 -0.00078 -0.00326
Zn2 -0.00271 0.00107 -0.00190
W1 0.00266 0.00584 -0.00819
W2 -0.02961 0.00733 0.05803
W3 0.00183 0.00176 -0.00355
W4 -0.00410 0.00063 -0.01203
W5 0.06573 0.07473 0.08001
W6 0.01475 -0.03338 0.05328

O25 moved by -0.00228 -0.00132 -0.01477; energy -85977.889784
O1 -0.00416 0.00196 -0.00699
O2 0.00560 -0.01026 0.01284
O3 0.00209 -0.00355 0.00710
O4 -0.01027 -0.00027 0.00631
O5 -0.00056 0.00047 -0.00051
O6 0.00050 -0.00064 -0.00263
O7 0.02530 -0.03163 -0.03496
O8 -0.00028 0.00113 -0.00382
O9 -0.00158 -0.00105 -0.00386
O10 -0.02801 0.00114 -0.03302
O11 0.01730 0.02132 -0.01723
O12 0.00239 -0.00015 -0.00544
O13 -0.00065 0.00163 0.00020
O14 0.00313 0.00366 -0.00613
O15 -0.00094 -0.00166 -0.00044
O16 0.00087 -0.00956 0.00565
O17 -0.00423 0.00029 0.00487
O18 -0.00452 0.00255 0.00926
O19 -0.00191 0.00111 -0.00470
O20 -0.00251 0.00134 -0.00475
O21 0.00039 -0.00332 0.00038
O22 -0.00548 -0.00102 -0.01015
O23 0.00179 0.00068 -0.00545
O24 -0.00690 -0.00084 0.00467
O25 0.05785 0.07330 0.23503
O26 0.00058 0.00349 -0.00635
Al1 0.00678 0.00693 -0.00051
Al2 0.00539 0.00410 0.00547
Al3 0.00016 0.00111 0.00023
Al4 -0.00251 0.00014 -0.00110
Zn1 -0.00485 -0.00110 0.00808
Zn2 0.00054 -0.00051 0.00535
W1 -0.00226 -0.00479 0.01280
W2 0.02701 -0.01113 -0.05818
W3 0.00247 -0.00057 0.00684
W4 0.00482 -0.00569 0.01222
W5 -0.06569 -0.07336 -0.07801
W6 -0.01763 0.03474 -0.05305

O26 moved by 0.01500 0.00000 0.00000; energy -85977.889099
O1 -0.00249 0.01915 -0.00863
O2 -0.00069 -0.00152 0.00374
O3 0.00334 -0.00058 0.00027
O4 0.00106 0.00122 -0.00106
O5 0.03406 0.02168 0.01243
O6 0.01462 -0.01673 0.00004
O7 -0.00507 -0.00016 0.00489
O8 -0.01151 0.02405 -0.02469
O9 0.02701 -0.00941 0.04482
O10 -0.00070 -0.00148 -0.00148
O11 -0.00011 0.00227 -0.00074
O12 -0.02301 -0.01123 -0.00894
O13 0.03591 0.00994 -0.00783
O14 0.02955 -0.03079 0.01525
O15 -0.00187 -0.00134 -0.00288
O16 0.00148 0.00295 0.00227
O17 0.00244 0.00295 -0.00844
O18 0.00061 -0.00066 0.00333
O19 0.02613 -0.00374 0.03932
O20 0.00466 -0.01587 0.01301
O21 0.00201 0.00160 -0.00113
O22 -0.00463 -0.00199 -0.00462
O23 0.02817 -0.01128 -0.06860
O24 0.00315 -0.00363 -0.00452
O25 -0.00242 0.00034 -0.00001
O26 -0.33510 0.00142 0.07400
Al1 0.00197 -0.01791 0.00141
Al2 0.00448 0.01749 0.00366
Al3 -0.02127 0.00593 -0.00076
Al4 -0.01989 0.00062 -0.00608
Zn1 -0.01789 -0.00027 0.00019
Zn2 0.00075 -0.00435 0.00679
W1 0.18727 -0.01199 0.00077
W2 -0.00129 -0.00676 0.00675
W3 0.02618 0.04463 -0.03012
W4 0.00320 -0.00907 -0.04819
W5 0.01001 0.00585 -0.00341
W6 -0.00006 -0.00134 -0.00080

O26 moved by -0.01500 0.00000 0.00000; energy -85977.888999
O1 0.00126 -0.01746 0.00804
O2 0.00151 -0.00083 -0.00283
O3 0.00310 0.00259 -0.00331
O4 0.00078 0.00094 0.00500
O5 -0.03614 -0.02254 -0.01548
O6 -0.01585 0.01468 -0.00235
O7 0.00365 -0.00161 -0.00535
O8 0.01067 -0.02517 0.02341
O9 -0.02731 0.00737 -0.04459
O10 -0.00067 0.00008 -0.00324
O11 0.00297 -0.00273 0.00091
O12 0.02609 0.01219 0.00618
O13 -0.03574 -0.00689 0.00819
O14 -0.03030 0.03228 -0.01491
O15 0.00058 0.00069 0.00205
O16 -0.00165 -0.00179 -0.00035
O17 -0.00137 -0.00211 0.00548
O18 -0.00221 -0.00156 -0.00242
O19 -0.02569 0.00580 -0.04054
O20 -0.00646 0.01652 -0.01615
O21 -0.00290 -0.00330 0.00365
O22 0.00356 -0.00022 0.00493
O23 -0.02716 0.01323 0.06784
O24 -0.00395 0.00325 0.00394
O25 0.00367 0.00024 -0.00108
O26 0.35243 -0.00495 -0.08549
Al1 0.00035 0.01853 0.00170
Al2 -0.00517 -0.01466 -0.00524
Al3 0.02018 -0.00636 -0.00024
Al4 0.01704 -0.00111 0.00456
Zn1 0.01646 -0.00157 0.00452
Zn2 -0.00306 0.00500 -0.00326
W1 -0.20571 0.01627 0.01159
W2 -0.00200 0.00310 -0.00702
W3 -0.02085 -0.04497 0.03420
W4 -0.00086 0.00619 0.05005
W5 -0.00682 -0.00053 0.00645
W6 -0.00241 0.00137 0.00122

O26 moved by 0.00728 0.01312 0.00000; energy -85977.890104
O1 0.00426 0.02409 -0.00676
O2 0.00167 -0.00265 0.00500
O3 0.00261 0.00106 -0.00004
O4 0.00198 0.00176 0.00004
O5 0.02159 0.00516 0.00158
O6 -0.00646 -0.00208 0.00051
O7 -0.00313 -0.00107 0.00376
O8 0.01439 0.02101 -0.04538
O9 0.00166 -0.02055 0.00944
O10 -0.00134 0.00038 -0.00060
O11 0.00081 0.00281 -0.00167
O12 -0.02936 0.00825 0.03276
O13 0.02616 0.00255 -0.00821
O14 -0.00208 -0.01141 0.00930
O15 0.00333 0.01821 0.00209
O16 -0.00037 0.00239 0.00135
O17 0.00093 0.00018 -0.00407
O18 0.00090 -0.00135 0.00055
O19 0.02984 0.00022 0.04982
O20 -0.00823 0.01181 -0.01606
O21 0.00077 0.00103 -0.00184
O22 -0.00264 -0.00395 -0.00110
O23 0.01667 0.00150 -0.03142
O24 0.00234 -0.00056 -0.00213
O25 -0.00162 0.00167 -0.00291
O26 -0.16525 -0.14274 0.00227
Al1 -0.00595 -0.01329 0.00332
Al2 0.00976 0.00145 -0.00131
Al3 -0.00702 0.00859 -0.00182
Al4 -0.00911 -0.00699 -0.00199
Zn1 -0.00884 0.00646 0.00040
Zn2 -0.00164 -0.00067 0.00910
W1 0.07196 0.03783 0.00821
W2 -0.00235 -0.00448 0.00355
W3 0.03276 0.00004 0.02496
W4 0.00609 0.04925 -0.03922
W5 0.00518 0.00752 -0.00245
W6 -0.00020 -0.00346 0.00098

O26 moved by -0.00728 -0.01312 0.00000; energy -85977.890110
O1 -0.00518 -0.02167 0.00619
O2 -0.00094 0.00031 -0.00415
O3 0.00383 0.00091 -0.00293
O4 -0.00013 0.00037 0.00383
O5 -0.02325 -0.00526 -0.00418
O6 0.00506 0.00049 -0.00285
O7 0.00168 -0.00073 -0.00418
O8 -0.01614 -0.02224 0.04526
O9 -0.00236 0.01851 -0.01022
O10 -0.00004 -0.00175 -0.00405
O11 0.00200 -0.00326 0.00194
O12 0.03139 -0.00716 -0.03460
O13 -0.02608 0.00007 0.00849
O14 0.00217 0.01184 -0.00857
O15 -0.00455 -0.01973 -0.00300
O16 0.00022 -0.00117 0.00061
O17 0.00013 0.00065 0.00115
O18 -0.00253 -0.00084 0.00048
O19 -0.02881 0.00210 -0.04953
O20 0.00652 -0.01158 0.01322
O21 -0.00169 -0.00261 0.00422
O22 0.00147 0.00174 0.00136
O23 -0.01480 -0.00029 0.02815
O24 -0.00306 0.00005 0.00142
O25 0.00280 -0.00106 0.00175
O26 0.16276 0.13869 -0.00815
Al1 0.00838 0.01360 -0.00013
Al2 -0.01011 0.00176 -0.00021
Al3 0.00567 -0.00898 0.00068
Al4 0.00587 0.00667 0.00022
Zn1 0.00708 -0.00815 0.00441
Zn2 -0.00056 0.00114 -0.00561
W1 -0.07212 -0.03502 -0.00225
W2 -0.00102 0.00088 -0.00373
W3 -0.02787 -0.00022 -0.02117
W4 -0.00174 -0.04926 0.04132
W5 -0.00181 -0.00221 0.00545
W6 -0.00218 0.00337 -0.00059

O26 moved by 0.00228 0.00132 0.01477; energy -85977.890036
O1 -0.00266 0.00743 -0.00978
O2 0.00386 -0.00217 0.00713
O3 0.00245 0.00083 -0.00040
O4 0.00109 0.00081 0.00140
O5 0.00784 -0.00073 -0.00718
O6 -0.00150 0.00421 -0.00894
O7 -0.00207 0.00021 0.00448
O8 -0.01687 -0.01918 0.01853
O9 0.02941 -0.00934 0.03143
O10 0.00066 -0.00026 0.00229
O11 0.00126 -0.00229 0.00320
O12 -0.02032 0.02889 0.03524
O13 0.00170 -0.00259 -0.00654
O14 0.00796 0.00090 -0.00759
O15 -0.00180 0.00673 -0.00492
O16 0.00037 0.00130 0.00124
O17 -0.00221 -0.00221 0.00426
O18 -0.00042 -0.00126 0.00091
O19 0.00721 -0.00192 0.01498
O20 -0.00201 0.00000 -0.00193
O21 0.00035 -0.00154 0.00417
O22 0.00073 -0.00075 0.00478
O23 0.00553 0.00086 -0.01067
O24 -0.00151 -0.00097 0.00195
O25 0.00157 -0.00312 0.00526
O26 0.02649 -0.05175 -0.21501
Al1 -0.00269 -0.00554 0.00367
Al2 0.00674 0.00340 -0.00779
Al3 0.00068 -0.00091 -0.00037
Al4 -0.00273 -0.00040 -0.00133
Zn1 -0.00581 -0.00198 -0.00209
Zn2 -0.00041 -0.00127 -0.00289
W1 -0.06870 0.01358 0.09443
W2 -0.00058 0.00270 -0.00941
W3 0.00711 -0.00257 0.03882
W4 0.02276 0.03307 0.03624
W5 -0.00161 0.00589 -0.01159
W6 -0.00181 0.00190 -0.00597

O26 moved by -0.00228 -0.00132 -0.01477; energy -85977.890055
O1 0.00153 -0.00576 0.00925
O2 -0.00325 -0.00022 -0.00645
O3 0.00399 0.00114 -0.00257
O4 0.00076 0.00134 0.00254
O5 -0.00905 0.00061 0.00471
O6 0.00015 -0.00584 0.00661
O7 0.00065 -0.00199 -0.00493
O8 0.01495 0.01756 -0.01923
O9 -0.02865 0.00719 -0.03082
O10 -0.00204 -0.00109 -0.00694
O11 0.00159 0.00187 -0.00301
O12 0.02218 -0.02657 -0.03647
O13 -0.00231 0.00517 0.00701
O14 -0.00805 -0.00042 0.00853
O15 0.00055 -0.00786 0.00411
O16 -0.00049 -0.00008 0.00079
O17 0.00339 0.00310 -0.00731
O18 -0.00128 -0.00091 0.00017
O19 -0.00700 0.00396 -0.01590
O20 0.00020 0.00041 -0.00106
O21 -0.00122 -0.00004 -0.00180
O22 -0.00191 -0.00148 -0.00458
O23 -0.00363 0.00076 0.00750
O24 0.00079 0.00048 -0.00271
O25 -0.00038 0.00387 -0.00657
O26 -0.02667 0.05126 0.21228
Al1 0.00525 0.00600 -0.00069
Al2 -0.00704 -0.00021 0.00627
Al3 -0.00212 0.00045 -0.00091
Al4 -0.00040 0.00014 -0.00057
Zn1 0.00402 0.00006 0.00692
Zn2 -0.00180 0.00177 0.00640
W1 0.06862 -0.01254 -0.09020
W2 -0.00288 -0.00644 0.00934
W3 -0.00258 0.00304 -0.03532
W4 -0.02029 -0.03603 -0.03551
W5 0.00507 -0.00066 0.01478
W6 -0.00062 -0.00206 0.00638

Al1 moved by 0.01500 0.00000 0.00000; energy -85977.890002
O1 0.03944 0.01261 -0.01789
O2 0.03237 -0.00003 -0.00605
O3 -0.01503 -0.00231 0.00813
O4 0.03532 -0.00851 0.00191
O5 0.03089 -0.00288 0.00196
O6 -0.01962 -0.00549 0.00900
O7 -0.00016 -0.00210 0.00223
O8 0.00603 -0.00827 -0.00398
O9 -0.00445 -0.02078 -0.00268
O10 -0.00469 -0.01622 -0.00569
O11 0.00902 -0.00848 -0.00208
O12 0.00014 0.00020 0.00304
O13 0.00651 0.00242 -0.00500
O14 -0.00554 0.00890 -0.00094
O15 0.01159 -0.01376 -0.01868
O16 0.00594 -0.01597 -0.01895
O17 -0.00420 0.00934 -0.00303
O18 0.00620 -0.00086 -0.00446
O19 0.00744 0.00308 0.00515
O20 -0.00562 0.00517 -0.00796
O21 -0.00365 0.00328 -0.00806
O22 0.00406 0.00046 0.00504
O23 0.00076 0.00208 0.00076
O24 -0.00162 0.00110 0.00199
O25 -0.00252 -0.01236 -0.00453
O26 0.00149 -0.00808 -0.00382
Al1 -0.21797 0.02933 0.04533
Al2 0.00398 -0.00074 -0.00149
Al3 0.02900 -0.03452 -0.00693
Al4 0.03082 -0.03949 -0.00799
Zn1 0.00157 -0.00180 0.00218
Zn2 -0.00501 -0.00119 0.00427
W1 -0.01599 -0.00475 -0.00637
W2 -0.01701 -0.00735 -0.01073
W3 0.04653 0.03671 0.04467
W4 -0.01906 0.02643 -0.01921
W5 -0.01147 0.03568 -0.01516
W6 0.04453 0.03914 0.04604

Al1 moved by -0.01500 0.00000 0.00000; energy -85977.889964
O1 -0.04076 -0.01234 0.01888
O2 -0.03130 -0.00121 0.00575
O3 0.02131 0.00432 -0.01093
O4 -0.03362 0.01037 0.00183
O5 -0.03201 0.00307 -0.00430
O6 0.01847 0.00378 -0.01154
O7 -0.00126 0.00031 -0.00272
O8 -0.00747 0.00701 0.00304
O9 0.00417 0.01886 0.00232
O10 0.00329 0.01493 0.00100
O11 -0.00628 0.00813 0.00232
O12 0.00228 0.00112 -0.00520
O13 -0.00707 0.00024 0.00545
O14 0.00537 -0.00827 0.00172
O15 -0.00801 0.01173 0.02067
O16 -0.01085 0.01819 0.01812
O17 0.00531 -0.00861 0.00014
O18 -0.00793 -0.00131 0.00554
O19 -0.00725 -0.00100 -0.00629
O20 0.00384 -0.00475 0.00494
O21 0.00276 -0.00492 0.01052
O22 -0.00522 -0.00269 -0.00478
O23 0.00111 -0.00038 -0.00343
O24 0.00087 -0.00157 -0.00272
O25 0.00374 0.01315 0.00338
O26 -0.00014 0.00920 0.00295
Al1 0.22041 -0.02855 -0.04262
Al2 -0.00440 0.00378 -0.00006
Al3 -0.03074 0.03487 0.00574
Al4 -0.03352 0.03830 0.00616
Zn1 -0.00327 -0.00005 0.00262
Zn2 0.00281 0.00174 -0.00081
W1 0.01612 0.00553 0.01089
W2 0.01378 0.00390 0.01077
W3 -0.04213 -0.03547 -0.04080
W4 0.01984 -0.03129 0.01928
W5 0.01482 -0.03070 0.01838
W6 -0.04705 -0.03945 -0.04616

Al1 moved by 0.00728 0.01312 0.00000; energy -85977.889658
O1 0.05259 0.02732 -0.02573
O2 0.04146 0.00939 -0.01011
O3 -0.00096 -0.00018 0.00211
O4 -0.00624 0.02822 0.00737
O5 -0.00945 0.01717 -0.00052
O6 -0.00500 -0.00208 0.00177
O7 -0.01916 -0.01169 0.00192
O8 -0.00534 0.00038 -0.00488
O9 -0.00446 -0.01648 0.00036
O10 -0.00218 -0.01173 -0.00010
O11 -0.00337 0.00033 -0.00402
O12 -0.01548 -0.00871 0.00263
O13 0.01444 -0.00835 -0.00472
O14 -0.00092 -0.00418 0.00102
O15 0.00463 0.01900 -0.00389
O16 0.00297 0.01658 -0.00357
O17 -0.00093 -0.00453 -0.00121
O18 0.01330 -0.00978 -0.00388
O19 0.00783 0.00315 0.00801
O20 -0.00287 0.00148 -0.00510
O21 -0.00177 0.00082 -0.00356
O22 0.00490 0.00135 0.00931
O23 0.00583 -0.00237 -0.00997
O24 0.00506 -0.00434 -0.00838
O25 -0.01359 -0.01343 -0.00575
O26 -0.01487 -0.00820 -0.00438
Al1 -0.07967 -0.25685 0.03548
Al2 -0.00114 0.00504 -0.00114
Al3 -0.02205 -0.00209 -0.00678
Al4 -0.02621 -0.00231 -0.00779
Zn1 -0.00250 0.00209 0.00218
Zn2 -0.00352 -0.00499 0.00341
W1 0.02564 0.04478 0.04337
W2 0.02048 0.04131 0.04175
W3 0.02844 0.01171 0.02351
W4 -0.00925 0.05973 -0.04546
W5 -0.00178 0.06792 -0.04337
W6 0.02517 0.01450 0.02016

Al1 moved by -0.00728 -0.01312 0.00000; energy -85977.889629
O1 -0.05690 -0.02982 0.03072
O2 -0.03808 -0.00835 0.00679
O3 0.00735 0.00211 -0.00508
O4 0.00920 -0.02830 -0.00524
O5 0.00739 -0.01526 -0.00050
O6 0.00374 0.00044 -0.00414
O7 0.01763 0.00983 -0.00237
O8 0.00379 -0.00150 0.00400
O9 0.00417 0.01471 -0.00070
O10 0.00080 0.01032 -0.00461
O11 0.00622 -0.00082 0.00421
O12 0.01800 0.01008 -0.00482
O13 -0.01506 0.01102 0.00518
O14 0.00082 0.00472 -0.00022
O15 -0.00560 -0.02006 0.00334
O16 -0.00334 -0.01544 0.00532
O17 0.00199 0.00535 -0.00169
O18 -0.01497 0.00758 0.00497
O19 -0.00775 -0.00109 -0.00923
O20 0.00113 -0.00113 0.00216
O21 0.00086 -0.00241 0.00593
O22 -0.00598 -0.00354 -0.00895
O23 -0.00394 0.00407 0.00727
O24 -0.00581 0.00386 0.00768
O25 0.01482 0.01407 0.00468
O26 0.01620 0.00939 0.00342
Al1 0.08248 0.25807 -0.03360
Al2 0.00069 -0.00191 -0.00042
Al3 0.02074 0.00135 0.00555
Al4 0.02300 0.00235 0.00600
Zn1 0.00081 -0.00400 0.00264
Zn2 0.00129 0.00551 0.00006
W1 -0.02557 -0.04365 -0.03838
W2 -0.02363 -0.04497 -0.04212
W3 -0.02421 -0.01084 -0.02026
W4 0.01025 -0.06518 0.04621
W5 0.00504 -0.06230 0.04596
W6 -0.02754 -0.01428 -0.01973

Al1 moved by 0.00228 0.00132 0.01477; energy -85977.889872
O1 -0.03403 -0.01445 0.04173
O2 -0.01821 0.00072 0.02863
O3 -0.00494 -0.00270 0.00872
O4 -0.00982 0.02119 0.03592
O5 -0.01151 0.00958 0.02669
O6 -0.00968 -0.00504 0.00953
O7 0.00173 -0.00447 -0.01052
O8 -0.00095 -0.00256 -0.01392
O9 -0.00541 -0.00259 -0.00797
O10 -0.00652 -0.00193 -0.01386
O11 -0.00087 -0.00101 -0.01034
O12 0.00611 -0.00099 -0.01282
O13 -0.00656 0.00434 0.01675
O14 -0.00007 -0.00615 0.00795
O15 0.00176 -0.00128 0.01959
O16 -0.00177 -0.00254 0.01904
O17 -0.00021 -0.00713 0.00582
O18 -0.00808 0.00173 0.01562
O19 -0.00736 -0.00092 -0.01628
O20 -0.00544 0.00697 -0.01361
O21 -0.00273 0.00697 -0.01366
O22 -0.00672 -0.00458 -0.01730
O23 0.00648 -0.00089 -0.01822
O24 0.00693 -0.00351 -0.01564
O25 0.00062 -0.00061 0.00006
O26 -0.00096 0.00084 0.00087
Al1 0.01416 -0.00746 -0.24076
Al2 0.00095 0.00014 0.02963
Al3 -0.00328 -0.00673 -0.04783
Al4 -0.00487 -0.00715 -0.04995
Zn1 0.00106 -0.00350 0.02283
Zn2 -0.00367 0.00028 0.02318
W1 0.01138 0.03957 0.03119
W2 0.00618 0.03761 0.03507
W3 0.03634 0.01701 0.03316
W4 0.01393 -0.04020 0.03075
W5 0.01096 -0.03567 0.02575
W6 0.03510 0.01707 0.03424

Al1 moved by -0.00228 -0.00132 -0.01477; energy -85977.889821
O1 0.03124 0.01381 -0.04055
O2 0.02012 -0.00147 -0.02911
O3 0.01138 0.00468 -0.01168
O4 0.01273 -0.02183 -0.03345
O5 0.00954 -0.00756 -0.02803
O6 0.00836 0.00334 -0.01189
O7 -0.00316 0.00266 0.01001
O8 -0.00069 0.00130 0.01301
O9 0.00512 0.00073 0.00767
O10 0.00513 0.00058 0.00911
O11 0.00378 0.00067 0.01054
O12 -0.00367 0.00232 0.01070
O13 0.00596 -0.00167 -0.01631
O14 -0.00005 0.00664 -0.00713
O15 -0.00052 -0.00019 -0.01885
O16 -0.00089 0.00415 -0.01864
O17 0.00130 0.00800 -0.00875
O18 0.00638 -0.00391 -0.01451
O19 0.00752 0.00302 0.01515
O20 0.00367 -0.00661 0.01067
O21 0.00185 -0.00856 0.01602
O22 0.00558 0.00232 0.01757
O23 -0.00460 0.00257 0.01556
O24 -0.00767 0.00305 0.01490
O25 0.00058 0.00129 -0.00124
O26 0.00228 0.00035 -0.00169
Al1 -0.01132 0.00916 0.24374
Al2 -0.00136 0.00296 -0.03120
Al3 0.00210 0.00612 0.04665
Al4 0.00152 0.00706 0.04811
Zn1 -0.00276 0.00162 -0.01801
Zn2 0.00143 0.00029 -0.01973
W1 -0.01111 -0.03822 -0.02658
W2 -0.00947 -0.04159 -0.03517
W3 -0.03171 -0.01589 -0.02985
W4 -0.01317 0.03495 -0.03053
W5 -0.00754 0.04105 -0.02259
W6 -0.03784 -0.01720 -0.03382

Al2 moved by 0.01500 0.00000 0.00000; energy -85977.889938
O1 -0.00361 -0.00295 0.00525
O2 -0.00164 0.00697 -0.00643
O3 0.00673 -0.00193 -0.00940
O4 0.00388 0.00884 0.01013
O5 0.00018 0.00173 -0.00314
O6 0.00344 0.00088 -0.00492
O7 -0.01973 -0.00568 -0.00303
O8 -0.00066 0.00225 0.00102
O9 -0.00058 0.01046 0.00235
O10 0.02877 0.01208 0.00453
O11 -0.01274 0.00839 -0.00147
O12 0.04418 0.00331 -0.01537
O13 -0.00497 0.00484 0.00535
O14 0.00244 0.00129 -0.00229
O15 -0.00432 -0.00266 -0.00445
O16 -0.00450 -0.00264 -0.00560
O17 0.00245 -0.00758 0.00716
O18 0.00589 -0.00163 -0.00475
O19 -0.01134 0.00105 -0.00547
O20 0.01718 -0.00250 -0.00120
O21 -0.00105 -0.01109 0.00629
O22 0.01242 -0.00460 -0.00698
O23 0.03584 -0.00217 -0.01804
O24 0.02213 -0.00221 -0.00029
O25 -0.01719 -0.00001 -0.00347
O26 0.00549 0.00930 0.00505
Al1 0.00547 -0.00310 0.00234
Al2 -0.22467 0.00941 0.00613
Al3 -0.00737 -0.00015 -0.00039
Al4 -0.00624 0.00241 0.00221
Zn1 0.01632 0.01025 0.00239
Zn2 -0.00323 -0.00330 -0.00309
W1 -0.05223 -0.01367 0.01657
W2 0.05850 -0.00671 -0.04514
W3 0.01005 -0.02383 0.01804
W4 0.04491 -0.01085 -0.02497
W5 0.02459 -0.01454 0.05048
W6 0.02524 0.03036 0.02464

Al2 moved by -0.01500 0.00000 0.00000; energy -85977.889936
O1 0.00249 0.00452 -0.00565
O2 0.00236 -0.00931 0.00727
O3 -0.00031 0.00389 0.00638
O4 -0.00204 -0.00674 -0.00627
O5 -0.00133 -0.00188 0.00055
O6 -0.00471 -0.00256 0.00255
O7 0.01838 0.00392 0.00246
O8 -0.00090 -0.00340 -0.00190
O9 0.00032 -0.01222 -0.00265
O10 -0.02826 -0.01169 -0.00657
O11 0.01565 -0.00891 0.00162
O12 -0.03872 -0.00309 0.00953
O13 0.00436 -0.00220 -0.00489
O14 -0.00258 -0.00077 0.00314
O15 0.00302 0.00151 0.00356
O16 0.00444 0.00384 0.00764
O17 -0.00135 0.00846 -0.01019
O18 -0.00761 -0.00053 0.00579
O19 0.01163 0.00107 0.00452
O20 -0.01900 0.00346 -0.00226
O21 0.00014 0.00956 -0.00397
O22 -0.01335 0.00227 0.00747
O23 -0.03495 0.00255 0.01435
O24 -0.02778 0.00207 0.00361
O25 0.01846 0.00069 0.00228
O26 -0.00415 -0.00808 -0.00591
Al1 -0.00291 0.00365 0.00067
Al2 0.22586 -0.00627 -0.01030
Al3 0.00600 -0.00035 -0.00078
Al4 0.00317 -0.00267 -0.00397
Zn1 -0.01821 -0.01242 0.00238
Zn2 0.00102 0.00397 0.00655
W1 0.05249 0.01488 -0.01154
W2 -0.06240 0.00312 0.04573
W3 -0.00573 0.02492 -0.01472
W4 -0.04421 0.00562 0.02483
W5 -0.02151 0.01955 -0.04717
W6 -0.02776 -0.03046 -0.02411

Al2 moved by 0.00728 0.01312 0.00000; energy -85977.890186
O1 -0.00075 0.00140 0.00074
O2 0.00086 0.00314 0.00002
O3 0.00521 -0.00048 -0.00939
O4 0.00235 0.00561 0.00601
O5 -0.00316 -0.00489 -0.00692
O6 -0.00713 -0.00367 0.00474
O7 -0.00291 0.00138 -0.00179
O8 0.01362 -0.01023 -0.00571
O9 -0.00343 -0.01044 -0.00238
O10 0.02223 0.03662 0.00398
O11 -0.00954 0.00371 -0.00126
O12 0.01908 0.01848 -0.00002
O13 -0.00318 0.00166 0.00081
O14 -0.00077 0.00823 -0.00527
O15 0.00404 0.00265 0.00427
O16 -0.00719 -0.00384 -0.00454
O17 0.00100 -0.00390 0.00242
O18 -0.00204 0.00373 0.00101
O19 -0.00392 0.00308 -0.00174
O20 0.01106 0.01443 0.00977
O21 -0.00526 -0.01428 0.00730
O22 0.01777 0.02933 0.01444
O23 0.03005 0.01006 -0.02495
O24 0.01352 0.01392 -0.00157
O25 -0.00528 0.01205 -0.00571
O26 0.01701 -0.00316 0.00238
Al1 0.00133 0.00318 0.00054
Al2 -0.10219 -0.16409 -0.01508
Al3 0.00282 0.00621 -0.00326
Al4 -0.00064 -0.00747 0.00107
Zn1 0.01980 0.01032 0.00006
Zn2 -0.00139 0.02133 0.00063
W1 -0.05210 0.01166 0.06325
W2 0.02142 -0.01104 -0.01757
W3 -0.01848 0.03477 -0.02814
W4 0.01118 -0.00387 -0.01012
W5 -0.01780 -0.05300 -0.01039
W6 0.03283 0.03737 0.03239

Al2 moved by -0.00728 -0.01312 0.00000; energy -85977.890139
O1 -0.00035 0.00021 -0.00118
O2 -0.00013 -0.00543 0.00081
O3 0.00122 0.00243 0.00637
O4 -0.00048 -0.00343 -0.00206
O5 0.00197 0.00469 0.00430
O6 0.00584 0.00197 -0.00708
O7 0.00144 -0.00319 0.00129
O8 -0.01524 0.00910 0.00488
O9 0.00319 0.00854 0.00206
O10 -0.02057 -0.03575 -0.00489
O11 0.01233 -0.00413 0.00142
O12 -0.01714 -0.01705 -0.00164
O13 0.00260 0.00097 -0.00033
O14 0.00059 -0.00773 0.00615
O15 -0.00531 -0.00376 -0.00512
O16 0.00711 0.00503 0.00656
O17 0.00011 0.00472 -0.00534
O18 0.00037 -0.00591 0.00002
O19 0.00414 -0.00102 0.00063
O20 -0.01353 -0.01290 -0.01371
O21 0.00433 0.01281 -0.00515
O22 -0.01830 -0.03315 -0.01311
O23 -0.03101 -0.01206 0.01963
O24 -0.01464 -0.01417 0.00120
O25 0.00645 -0.01138 0.00454
O26 -0.01578 0.00432 -0.00324
Al1 0.00122 -0.00269 0.00245
Al2 0.10274 0.16877 0.01179
Al3 -0.00423 -0.00667 0.00205
Al4 -0.00250 0.00719 -0.00288
Zn1 -0.02184 -0.01223 0.00476
Zn2 -0.00067 -0.02105 0.00290
W1 0.05284 -0.01035 -0.05881
W2 -0.02470 0.00738 0.01744
W3 0.02268 -0.03352 0.03124
W4 -0.01063 -0.00123 0.01038
W5 0.02103 0.05821 0.01327
W6 -0.03513 -0.03753 -0.03157

Al2 moved by 0.00228 0.00132 0.01477; energy -85977.889420
O1 0.00040 0.00882 -0.01343
O2 -0.00147 0.01105 -0.01496
O3 0.00855 -0.00031 -0.01787
O4 -0.00415 -0.00719 -0.01581
O5 -0.00740 -0.01243 -0.02075
O6 0.00877 0.00230 -0.01567
O7 -0.00490 0.00280 0.00499
O8 -0.00220 -0.00548 0.00658
O9 0.00541 0.00178 0.00572
O10 0.02281 0.01935 0.03628
O11 -0.00364 -0.00294 0.00209
O12 -0.01350 0.00541 0.03495
O13 0.00801 -0.00375 -0.01713
O14 -0.00601 0.00615 -0.01557
O15 -0.00813 -0.00694 -0.01741
O16 -0.01001 -0.00552 -0.01732
O17 -0.00213 0.00966 -0.01550
O18 0.00814 -0.00261 -0.01876
O19 0.00289 0.00198 0.00633
O20 0.00479 -0.00332 0.01728
O21 -0.00109 -0.01186 0.01375
O22 -0.00088 -0.00663 0.01605
O23 0.01372 -0.00137 0.01116
O24 -0.00899 0.00569 0.02385
O25 -0.00358 -0.00076 -0.00717
O26 0.00717 -0.00194 -0.00703
Al1 0.00100 0.00018 0.03201
Al2 -0.02801 -0.03430 -0.29108
Al3 -0.00138 -0.00302 0.03147
Al4 -0.00012 -0.00026 0.03340
Zn1 0.00441 0.00043 -0.02486
Zn2 -0.00240 -0.00061 -0.02284
W1 -0.00844 0.04846 0.08034
W2 -0.02194 -0.00312 0.03157
W3 0.01364 -0.02333 0.03393
W4 -0.03309 -0.00189 0.02550
W5 0.03655 -0.02468 0.06871
W6 0.02722 0.04017 0.03725

Al2 moved by -0.00228 -0.00132 -0.01477; energy -85977.889448
O1 -0.00152 -0.00723 0.01299
O2 0.00218 -0.01336 0.01581
O3 -0.00219 0.00223 0.01490
O4 0.00603 0.00935 0.01978
O5 0.00622 0.01227 0.01812
O6 -0.01006 -0.00401 0.01329
O7 0.00343 -0.00458 -0.00546
O8 0.00064 0.00436 -0.00747
O9 -0.00571 -0.00363 -0.00607
O10 -0.01972 -0.01725 -0.03615
O11 0.00643 0.00250 -0.00191
O12 0.01897 -0.00512 -0.03991
O13 -0.00857 0.00639 0.01757
O14 0.00585 -0.00555 0.01638
O15 0.00687 0.00582 0.01653
O16 0.00994 0.00672 0.01939
O17 0.00325 -0.00882 0.01259
O18 -0.00987 0.00049 0.01984
O19 -0.00271 0.00007 -0.00746
O20 -0.00744 0.00568 -0.02145
O21 0.00018 0.01026 -0.01143
O22 0.00028 0.00345 -0.01491
O23 -0.01315 0.00115 -0.01545
O24 0.00656 -0.00607 -0.02371
O25 0.00475 0.00144 0.00605
O26 -0.00590 0.00314 0.00614
Al1 0.00154 0.00030 -0.02902
Al2 0.02285 0.03683 0.28870
Al3 -0.00006 0.00252 -0.03268
Al4 -0.00303 0.00003 -0.03519
Zn1 -0.00608 -0.00228 0.02972
Zn2 0.00018 0.00120 0.02630
W1 0.00897 -0.04835 -0.07636
W2 0.01845 -0.00056 -0.03170
W3 -0.00941 0.02465 -0.03067
W4 0.03383 -0.00322 -0.02528
W5 -0.03248 0.02930 -0.06506
W6 -0.02947 -0.04010 -0.03670

Al3 moved by 0.01500 0.00000 0.00000; energy -85977.889632
O1 -0.00321 0.00811 -0.00321
O2 -0.00678 0.00250 0.00422
O3 0.00697 -0.00350 -0.00372
O4 0.00458 0.01136 0.00579
O5 0.02430 -0.03330 -0.00584
O6 0.02590 0.03483 -0.01642
O7 -0.02130 -0.00568 -0.00078
O8 -0.01977 0.00940 -0.00109
O9 -0.00159 0.00783 0.00534
O10 -0.00175 -0.00187 0.00316
O11 -0.00983 0.01302 -0.00318
O12 -0.00883 -0.00339 -0.00306
O13 0.01880 -0.00338 -0.00295
O14 0.00105 -0.01082 -0.00142
O15 -0.00978 -0.00050 -0.00456
O16 0.03444 -0.00201 0.00574
O17 0.06656 0.00600 0.03322
O18 -0.01483 -0.00931 0.02421
O19 -0.00169 0.00172 0.00090
O20 0.00110 -0.00743 0.00592
O21 0.00065 -0.00408 0.00423
O22 0.00121 0.00058 0.00696
O23 0.00578 -0.00180 -0.01013
O24 0.00928 -0.00054 -0.00969
O25 -0.01155 0.00013 0.00044
O26 -0.02004 0.00483 0.00375
Al1 0.03133 -0.04118 -0.00219
Al2 -0.00690 0.00930 -0.00111
Al3 -0.26560 0.03155 -0.03152
Al4 -0.01808 0.01941 0.00378
Zn1 -0.00470 0.00040 0.00316
Zn2 -0.00062 -0.00424 0.00108
W1 0.05458 0.03882 0.05241
W2 0.01941 -0.05444 0.04494
W3 0.05416 0.00565 -0.04447
W4 0.02366 -0.01921 -0.01328
W5 0.05404 0.00327 -0.03962
W6 -0.01093 -0.00204 -0.01097

Al3 moved by -0.01500 0.00000 0.00000; energy -85977.889665
O1 0.00208 -0.00643 0.00276
O2 0.00751 -0.00497 -0.00322
O3 -0.00064 0.00547 0.00083
O4 -0.00273 -0.00920 -0.00184
O5 -0.01979 0.03194 0.00666
O6 -0.02832 -0.03897 0.01642
O7 0.01980 0.00384 0.00033
O8 0.01811 -0.01049 0.00018
O9 0.00129 -0.00970 -0.00568
O10 0.00036 0.00048 -0.00782
O11 0.01265 -0.01353 0.00335
O12 0.01119 0.00465 0.00086
O13 -0.01933 0.00578 0.00336
O14 -0.00120 0.01136 0.00218
O15 0.00847 -0.00056 0.00364
O16 -0.03463 0.00287 -0.00395
O17 -0.06959 -0.00293 -0.04136
O18 0.01412 0.00768 -0.02370
O19 0.00182 0.00033 -0.00205
O20 -0.00285 0.00778 -0.00887
O21 -0.00157 0.00251 -0.00186
O22 -0.00234 -0.00277 -0.00667
O23 -0.00386 0.00348 0.00735
O24 -0.01003 0.00003 0.00901
O25 0.01277 0.00047 -0.00162
O26 0.02142 -0.00367 -0.00473
Al1 -0.02841 0.04093 0.00516
Al2 0.00647 -0.00618 -0.00045
Al3 0.26183 -0.03029 0.03022
Al4 0.01479 -0.01977 -0.00556
Zn1 0.00299 -0.00229 0.00164
Zn2 -0.00159 0.00477 0.00240
W1 -0.05406 -0.03763 -0.04711
W2 -0.02270 0.05108 -0.04527
W3 -0.04976 -0.00469 0.04808
W4 -0.02249 0.01418 0.01351
W5 -0.05052 0.00225 0.04232
W6 0.00881 0.00217 0.01155

Al3 moved by 0.00728 0.01312 0.00000; energy -85977.889735
O1 0.00454 -0.00987 0.00443
O2 -0.00354 0.01041 -0.00215
O3 -0.00341 -0.00824 -0.00171
O4 0.00622 -0.00299 0.00474
O5 0.01018 0.00671 0.00137
O6 0.03057 0.07116 -0.03191
O7 -0.01079 -0.00456 0.00420
O8 -0.01723 0.01069 0.00183
O9 0.00282 0.01955 0.00542
O10 -0.00456 -0.01468 -0.00208
O11 0.00451 -0.00609 -0.00374
O12 0.00751 0.00124 -0.00558
O13 0.02119 0.04631 0.00551
O14 -0.00555 -0.00378 -0.00461
O15 -0.01451 -0.00892 -0.00757
O16 -0.00519 0.02218 0.00103
O17 0.00961 0.01257 0.00280
O18 -0.03778 0.00248 0.03689
O19 -0.00223 -0.00097 -0.00744
O20 0.00200 -0.01139 0.00973
O21 -0.00163 0.00258 -0.00464
O22 0.00306 0.00243 0.00901
O23 0.00216 0.00148 -0.00555
O24 0.00205 -0.00165 -0.00005
O25 -0.00775 -0.01144 0.00014
O26 -0.00400 0.00847 -0.00031
Al1 -0.01460 -0.00446 -0.00265
Al2 -0.00339 0.01169 -0.00399
Al3 -0.10035 -0.23153 -0.00808
Al4 0.00931 0.05786 -0.00180
Zn1 -0.00144 -0.00665 0.00325
Zn2 -0.00294 -0.00374 0.00112
W1 0.02944 0.00341 0.03016
W2 -0.00659 0.00035 -0.00581
W3 0.06325 -0.00219 -0.05463
W4 -0.03445 0.00175 0.03065
W5 0.05562 -0.00336 -0.04006
W6 0.01796 0.04319 0.04209

Al3 moved by -0.00728 -0.01312 0.00000; energy -85977.889736
O1 -0.00568 0.01152 -0.00491
O2 0.00424 -0.01273 0.00300
O3 0.00970 0.01023 -0.00107
O4 -0.00426 0.00522 -0.00071
O5 -0.01108 -0.00680 -0.00366
O6 -0.03673 -0.07832 0.03599
O7 0.00919 0.00272 -0.00466
O8 0.01563 -0.01182 -0.00272
O9 -0.00306 -0.02150 -0.00587
O10 0.00317 0.01331 -0.00255
O11 -0.00172 0.00568 0.00390
O12 -0.00508 0.00012 0.00344
O13 -0.02289 -0.04045 -0.00278
O14 0.00530 0.00450 0.00526
O15 0.01334 0.00782 0.00668
O16 0.00584 -0.02299 -0.00058
O17 -0.00760 -0.01179 -0.00498
O18 0.03722 -0.00295 -0.03660
O19 0.00237 0.00302 0.00628
O20 -0.00375 0.01179 -0.01274
O21 0.00073 -0.00419 0.00703
O22 -0.00418 -0.00461 -0.00867
O23 -0.00029 0.00023 0.00287
O24 -0.00271 0.00119 -0.00072
O25 0.00886 0.01209 -0.00132
O26 0.00537 -0.00726 -0.00052
Al1 0.01706 0.00515 0.00567
Al2 0.00292 -0.00862 0.00243
Al3 0.10157 0.23315 -0.00070
Al4 -0.01232 -0.05703 0.00004
Zn1 -0.00023 0.00478 0.00158
Zn2 0.00072 0.00426 0.00234
W1 -0.02909 -0.00287 -0.02537
W2 0.00326 -0.00443 0.00592
W3 -0.05929 0.00328 0.05852
W4 0.03535 -0.00693 -0.03048
W5 -0.05180 0.00857 0.04278
W6 -0.02001 -0.04336 -0.04207

Al3 moved by 0.00228 0.00132 0.01477; energy -85977.889438
O1 0.00441 -0.00595 0.00871
O2 0.00313 -0.00473 0.00953
O3 -0.00377 -0.00306 0.00612
O4 0.00831 0.01225 0.02057
O5 0.00822 -0.01377 0.02397
O6 -0.01419 -0.03521 0.03850
O7 -0.00679 -0.00524 -0.01128
O8 0.00414 0.00077 -0.01095
O9 -0.00008 -0.00459 -0.01095
O10 -0.00459 -0.00459 -0.01180
O11 -0.00044 0.00726 -0.00969
O12 0.00556 -0.00220 -0.01124
O13 0.00644 0.02411 0.03520
O14 -0.00026 -0.00672 0.00795
O15 0.00618 0.00343 0.01283
O16 -0.00988 0.01217 0.03085
O17 0.06300 0.00661 0.05911
O18 0.01395 0.00709 0.01186
O19 -0.00438 -0.00171 -0.01336
O20 -0.00434 0.00915 -0.01547
O21 -0.00265 0.00532 -0.01517
O22 -0.00313 -0.00375 -0.01404
O23 0.00563 -0.00197 -0.02124
O24 0.01224 -0.00017 -0.02142
O25 -0.00138 -0.00092 -0.00123
O26 -0.00223 0.00058 0.00046
Al1 -0.00355 -0.00787 -0.04528
Al2 -0.00101 0.00030 0.03118
Al3 -0.06578 -0.00857 -0.28417
Al4 0.00215 0.00609 -0.04467
Zn1 0.00125 -0.00158 0.02619
Zn2 -0.00470 -0.00030 0.02058
W1 0.03438 0.03021 0.03666
W2 0.01153 -0.05739 0.04541
W3 -0.03444 -0.01304 0.03230
W4 -0.03022 0.01918 0.02997
W5 -0.01443 0.00817 0.01610
W6 0.02173 0.03066 0.03796

Al3 moved by -0.00228 -0.00132 -0.01477; energy -85977.889440
O1 -0.00551 0.00757 -0.00918
O2 -0.00242 0.00233 -0.00866
O3 0.01019 0.00505 -0.00907
O4 -0.00649 -0.01014 -0.01658
O5 -0.00662 0.01321 -0.02502
O6 0.01134 0.03178 -0.04013
O7 0.00539 0.00342 0.01076
O8 -0.00575 -0.00191 0.01011
O9 -0.00011 0.00279 0.01065
O10 0.00322 0.00324 0.00710
O11 0.00327 -0.00775 0.00984
O12 -0.00314 0.00352 0.00911
O13 -0.00787 -0.01869 -0.03322
O14 0.00010 0.00727 -0.00716
O15 -0.00745 -0.00452 -0.01372
O16 0.01047 -0.01333 -0.03033
O17 -0.06815 -0.00304 -0.06696
O18 -0.01537 -0.00915 -0.01127
O19 0.00454 0.00375 0.01223
O20 0.00260 -0.00883 0.01258
O21 0.00175 -0.00682 0.01752
O22 0.00194 0.00153 0.01429
O23 -0.00381 0.00363 0.01855
O24 -0.01300 -0.00036 0.02072
O25 0.00261 0.00157 0.00005
O26 0.00350 0.00066 -0.00128
Al1 0.00595 0.00851 0.04825
Al2 0.00063 0.00284 -0.03276
Al3 0.06939 0.00681 0.28625
Al4 -0.00527 -0.00656 0.04284
Zn1 -0.00298 -0.00028 -0.02135
Zn2 0.00251 0.00081 -0.01713
W1 -0.03364 -0.02913 -0.03191
W2 -0.01507 0.05420 -0.04581
W3 0.03866 0.01407 -0.02908
W4 0.03093 -0.02415 -0.02976
W5 0.01779 -0.00280 -0.01288
W6 -0.02409 -0.03114 -0.03759

Al4 moved by 0.01500 0.00000 0.00000; energy -85977.889476
O1 -0.00793 0.00377 0.00474
O2 -0.00182 0.00701 -0.00214
O3 0.02059 0.02814 -0.01164
O4 0.03236 -0.02815 -0.00345
O5 0.00606 0.00957 0.00257
O6 0.00244 -0.00533 -0.00375
O7 -0.01584 -0.00561 -0.00111
O8 -0.01045 0.01101 -0.00383
O9 -0.00384 -0.00375 0.00285
O10 -0.00096 0.00574 0.00345
O11 -0.01792 0.00931 -0.00215
O12 -0.01574 -0.00372 -0.00115
O13 0.00293 0.00217 0.01270
O14 0.07129 0.01186 0.03381
O15 0.03520 -0.00678 0.00347
O16 -0.00866 -0.00005 -0.00295
O17 0.00008 -0.01115 -0.00443
O18 0.01345 -0.00377 0.00114
O19 0.00060 0.00215 0.00444
O20 0.00131 -0.00418 0.00002
O21 -0.00079 -0.00758 0.00909
O22 -0.00137 -0.00034 0.00329
O23 0.00686 -0.00086 -0.01321
O24 0.00683 -0.00427 -0.01054
O25 -0.01279 0.00365 0.00222
O26 -0.01784 0.00232 0.00109
Al1 0.03324 -0.04533 -0.00259
Al2 -0.00492 0.00523 0.00112
Al3 -0.01705 0.02130 0.00376
Al4 -0.28495 0.03448 -0.02873
Zn1 -0.00530 0.00420 0.00154
Zn2 0.00128 -0.00320 0.00263
W1 0.02555 -0.05615 0.04652
W2 0.04599 0.03623 0.05896
W3 -0.00583 -0.00166 -0.00386
W4 0.05067 0.00132 -0.03780
W5 0.02675 -0.01638 -0.02050
W6 0.05043 0.00880 -0.04562

Al4 moved by -0.01500 0.00000 0.00000; energy -85977.889518
O1 0.00681 -0.00204 -0.00539
O2 0.00255 -0.00944 0.00296
O3 -0.01322 -0.02427 0.00670
O4 -0.03648 0.03159 0.00357
O5 -0.00724 -0.00975 -0.00516
O6 -0.00366 0.00365 0.00132
O7 0.01455 0.00388 0.00067
O8 0.00892 -0.01211 0.00298
O9 0.00356 0.00191 -0.00321
O10 -0.00041 -0.00709 -0.00814
O11 0.02087 -0.00980 0.00233
O12 0.01825 0.00507 -0.00107
O13 -0.00474 -0.00057 -0.01118
O14 -0.06593 -0.01344 -0.02765
O15 -0.03626 0.00577 -0.00427
O16 0.00858 0.00122 0.00501
O17 0.00102 0.01200 0.00160
O18 -0.01502 0.00148 -0.00024
O19 -0.00047 -0.00012 -0.00562
O20 -0.00304 0.00450 -0.00295
O21 -0.00011 0.00598 -0.00669
O22 0.00023 -0.00188 -0.00305
O23 -0.00495 0.00258 0.01043
O24 -0.00759 0.00383 0.00987
O25 0.01402 -0.00294 -0.00329
O26 0.01909 -0.00105 -0.00193
Al1 -0.03109 0.04667 0.00561
Al2 0.00450 -0.00212 -0.00265
Al3 0.01583 -0.02167 -0.00498
Al4 0.28291 -0.03501 0.02679
Zn1 0.00360 -0.00610 0.00328
Zn2 -0.00348 0.00374 0.00084
W1 -0.02523 0.05680 -0.04156
W2 -0.04963 -0.04000 -0.05962
W3 0.00981 0.00263 0.00699
W4 -0.04990 -0.00674 0.03844
W5 -0.02371 0.02153 0.02364
W6 -0.05289 -0.00875 0.04570

Al4 moved by 0.00728 0.01312 0.00000; energy -85977.889775
O1 -0.00441 0.01231 -0.00259
O2 0.00507 -0.01119 0.00535
O3 0.02074 0.05924 -0.02463
O4 0.01618 0.01155 0.00606
O5 0.00590 -0.00400 0.00084
O6 -0.00842 -0.01121 -0.00150
O7 0.00350 -0.00024 -0.00498
O8 0.00146 -0.00542 -0.00673
O9 -0.00590 -0.01881 -0.00036
O10 0.00152 0.01508 0.00284
O11 -0.01519 0.01071 0.00075
O12 -0.00976 -0.00235 0.00319
O13 -0.01756 0.02163 0.02379
O14 0.01362 0.01332 0.00526
O15 -0.00870 0.03871 0.00880
O16 -0.01288 -0.00717 -0.00575
O17 -0.00471 -0.00347 -0.00845
O18 0.02710 0.02171 -0.00712
O19 0.00354 0.00393 0.00759
O20 -0.00325 0.00429 -0.00672
O21 -0.00111 -0.01088 0.01229
O22 -0.00320 -0.00393 -0.00685
O23 0.00259 -0.00058 -0.00273
O24 0.00130 0.00043 -0.00456
O25 -0.00009 0.01276 -0.00139
O26 -0.00749 -0.00583 0.00060
Al1 -0.01706 -0.00565 -0.00304
Al2 -0.00030 -0.00525 0.00041
Al3 0.00842 0.05758 0.00021
Al4 -0.10894 -0.22098 -0.00678
Zn1 -0.00302 0.00612 0.00002
Zn2 0.00199 0.00228 0.00273
W1 -0.00517 -0.00145 0.00142
W2 0.02366 -0.00206 0.03163
W3 0.02351 0.03939 0.04729
W4 0.05099 -0.01080 -0.04381
W5 -0.03516 0.00383 0.02791
W6 0.06120 -0.00364 -0.05097

Al4 moved by -0.00728 -0.01312 0.00000; energy -85977.889805
O1 0.00331 -0.01072 0.00212
O2 -0.00432 0.00880 -0.00449
O3 -0.01067 -0.05304 0.01654
O4 -0.01446 -0.00945 -0.00234
O5 -0.00721 0.00376 -0.00350
O6 0.00724 0.00952 -0.00108
O7 -0.00488 -0.00158 0.00450
O8 -0.00297 0.00423 0.00588
O9 0.00564 0.01692 -0.00002
O10 -0.00291 -0.01637 -0.00742
O11 0.01810 -0.01118 -0.00058
O12 0.01235 0.00371 -0.00537
O13 0.01455 -0.02207 -0.02109
O14 -0.01450 -0.01294 -0.00485
O15 0.00640 -0.03729 -0.00763
O16 0.01266 0.00837 0.00777
O17 0.00593 0.00414 0.00575
O18 -0.02803 -0.02592 0.00680
O19 -0.00338 -0.00191 -0.00879
O20 0.00150 -0.00393 0.00377
O21 0.00021 0.00923 -0.00983
O22 0.00207 0.00172 0.00711
O23 -0.00074 0.00227 0.00009
O24 -0.00204 -0.00092 0.00385
O25 0.00125 -0.01207 0.00018
O26 0.00892 0.00704 -0.00144
Al1 0.01973 0.00590 0.00604
Al2 -0.00017 0.00831 -0.00200
Al3 -0.00989 -0.05916 -0.00143
Al4 0.10592 0.21990 0.00791
Zn1 0.00134 -0.00799 0.00480
Zn2 -0.00418 -0.00174 0.00072
W1 0.00540 0.00287 0.00307
W2 -0.02709 -0.00107 -0.03192
W3 -0.01960 -0.03810 -0.04357
W4 -0.05054 0.00571 0.04432
W5 0.03841 0.00153 -0.02469
W6 -0.06328 0.00345 0.05092

Al4 moved by 0.00228 0.00132 0.01477; energy -85977.889514
O1 0.00274 -0.00270 0.00880
O2 0.00534 -0.00867 0.00982
O3 -0.00030 -0.02467 0.03341
O4 0.01928 -0.01085 0.03004
O5 0.00668 0.01019 0.01521
O6 -0.00804 -0.00442 0.00632
O7 0.00207 -0.00540 -0.01003
O8 0.00041 0.00397 -0.01309
O9 -0.00483 -0.00596 -0.00883
O10 -0.00124 -0.00363 -0.01453
O11 0.00346 0.00325 -0.00808
O12 -0.00027 -0.00213 -0.01223
O13 0.00620 0.00312 0.02188
O14 0.05462 0.01384 0.04718
O15 -0.01129 0.02572 0.03850
O16 0.00563 0.00642 0.01444
O17 -0.00013 -0.00787 0.00683
O18 0.01341 0.00495 0.02138
O19 -0.00163 0.00086 -0.01184
O20 -0.00613 0.00576 -0.01586
O21 -0.00084 0.00863 -0.01382
O22 -0.00581 -0.00578 -0.01621
O23 0.00743 0.00019 -0.02467
O24 0.00576 -0.00444 -0.01814
O25 0.00179 -0.00108 -0.00031
O26 -0.00734 0.00180 0.00012
Al1 -0.00412 -0.00906 -0.04697
Al2 0.00236 0.00178 0.03331
Al3 0.00318 0.00436 -0.04419
Al4 -0.07029 -0.01245 -0.27333
Zn1 -0.00040 -0.00242 0.02330
Zn2 -0.00403 -0.00080 0.01979
W1 0.02179 -0.05375 0.03932
W2 0.02784 0.03022 0.04332
W3 0.02578 0.02954 0.04293
W4 -0.01889 0.00327 0.02058
W5 -0.03222 0.02207 0.02932
W6 -0.03805 -0.01381 0.02625

Al4 moved by -0.00228 -0.00132 -0.01477; energy -85977.889558
O1 -0.00384 0.00434 -0.00928
O2 -0.00463 0.00630 -0.00896
O3 0.00814 0.02830 -0.03740
O4 -0.02072 0.01348 -0.02793
O5 -0.00785 -0.01036 -0.01783
O6 0.00673 0.00272 -0.00869
O7 -0.00341 0.00361 0.00952
O8 -0.00195 -0.00511 0.01227
O9 0.00454 0.00407 0.00850
O10 -0.00020 0.00225 0.00982
O11 -0.00056 -0.00370 0.00820
O12 0.00272 0.00347 0.01008
O13 -0.00727 -0.00077 -0.02085
O14 -0.04957 -0.01504 -0.04307
O15 0.00925 -0.02397 -0.03768
O16 -0.00577 -0.00523 -0.01242
O17 0.00124 0.00872 -0.00973
O18 -0.01432 -0.00917 -0.02165
O19 0.00185 0.00122 0.01072
O20 0.00438 -0.00551 0.01296
O21 -0.00006 -0.01019 0.01615
O22 0.00466 0.00359 0.01644
O23 -0.00555 0.00155 0.02193
O24 -0.00641 0.00401 0.01739
O25 -0.00056 0.00173 -0.00089
O26 0.00858 -0.00057 -0.00096
Al1 0.00687 0.00938 0.05000
Al2 -0.00273 0.00130 -0.03488
Al3 -0.00451 -0.00463 0.04303
Al4 0.06417 0.01141 0.27010
Zn1 -0.00133 0.00051 -0.01847
Zn2 0.00182 0.00132 -0.01632
W1 -0.02125 0.05438 -0.03450
W2 -0.03179 -0.03393 -0.04359
W3 -0.02157 -0.02792 -0.03958
W4 0.01961 -0.00850 -0.02047
W5 0.03567 -0.01687 -0.02614
W6 0.03571 0.01376 -0.02575

Zn1 moved by 0.01500 0.00000 0.00000; energy -85977.890508
O1 -0.00270 0.00655 -0.00586
O2 -0.00145 -0.00227 0.00258
O3 0.00680 0.00153 -0.00387
O4 0.00000 0.00150 0.00075
O5 0.00100 0.00418 0.00251
O6 0.00204 -0.00275 -0.00723
O7 0.01731 0.00174 -0.00499
O8 -0.01262 0.00480 0.00103
O9 0.03628 0.01651 0.03283
O10 -0.00106 0.00498 -0.00121
O11 -0.00090 0.00416 0.00005
O12 -0.01275 -0.00133 -0.00090
O13 0.00420 0.00104 -0.00301
O14 0.00068 -0.00395 0.00511
O15 -0.00352 -0.00134 -0.00510
O16 -0.00287 -0.00040 -0.00257
O17 0.00301 -0.00049 -0.00135
O18 -0.00324 0.00113 0.00320
O19 0.00136 -0.00655 -0.00516
O20 0.00034 -0.00865 0.00220
O21 0.01618 -0.01654 0.01198
O22 -0.00962 -0.00133 -0.00414
O23 0.02146 0.00948 0.00120
O24 0.01085 -0.00646 -0.01564
O25 -0.00138 0.00986 0.00288
O26 -0.01659 0.00103 -0.00280
Al1 0.00369 -0.00300 0.00338
Al2 0.01718 0.01594 0.00061
Al3 -0.00454 0.00119 0.00203
Al4 -0.00601 -0.00015 0.00027
Zn1 -0.14858 0.01509 -0.04461
Zn2 0.01239 -0.00657 0.00295
W1 0.03921 -0.00614 -0.03234
W2 -0.03403 -0.01546 0.00231
W3 0.02174 0.02388 0.01956
W4 0.01892 -0.01913 0.03887
W5 0.02508 -0.00262 -0.01130
W6 0.00216 -0.01947 0.01582

Zn1 moved by -0.01500 0.00000 0.00000; energy -85977.890542
O1 0.00159 -0.00496 0.00539
O2 0.00216 -0.00004 -0.00179
O3 -0.00040 0.00044 0.00091
O4 0.00185 0.00064 0.00316
O5 -0.00218 -0.00436 -0.00508
O6 -0.00335 0.00108 0.00489
O7 -0.01957 -0.00287 0.00609
O8 0.01099 -0.00592 -0.00186
O9 -0.03869 -0.02033 -0.03658
O10 -0.00033 -0.00641 -0.00349
O11 0.00379 -0.00463 0.00014
O12 0.01520 0.00263 -0.00120
O13 -0.00478 0.00160 0.00348
O14 -0.00082 0.00446 -0.00423
O15 0.00223 0.00024 0.00422
O16 0.00276 0.00162 0.00458
O17 -0.00193 0.00138 -0.00163
O18 0.00157 -0.00331 -0.00217
O19 -0.00128 0.00878 0.00374
O20 -0.00208 0.00892 -0.00509
O21 -0.01696 0.01374 -0.00853
O22 0.00840 -0.00093 0.00426
O23 -0.01577 -0.00695 -0.00627
O24 -0.01144 0.00599 0.01487
O25 0.00260 -0.00926 -0.00408
O26 0.01775 0.00018 0.00196
Al1 -0.00115 0.00347 -0.00035
Al2 -0.01735 -0.01252 -0.00216
Al3 0.00315 -0.00168 -0.00321
Al4 0.00289 -0.00010 -0.00206
Zn1 0.14523 -0.01578 0.05315
Zn2 -0.01448 0.00690 0.00056
W1 -0.03861 0.00714 0.03675
W2 0.03050 0.01168 -0.00249
W3 -0.01737 -0.02265 -0.01633
W4 -0.01783 0.01428 -0.03868
W5 -0.02163 0.00801 0.01466
W6 -0.00463 0.01949 -0.01549

Zn1 moved by 0.00728 0.01312 0.00000; energy -85977.890931
O1 -0.00061 -0.00080 0.00134
O2 0.00008 -0.00079 0.00087
O3 -0.00056 -0.00010 0.00133
O4 -0.00154 -0.00301 -0.00199
O5 0.00102 0.00339 0.00120
O6 0.00122 -0.00162 -0.00721
O7 0.00378 0.00642 0.00380
O8 -0.00979 0.00344 -0.00090
O9 0.02660 0.01579 0.02107
O10 -0.00212 -0.00649 -0.00281
O11 0.00891 -0.00691 -0.00012
O12 -0.00042 0.00167 -0.00264
O13 -0.00175 0.00481 0.00173
O14 -0.00019 -0.00274 0.00332
O15 -0.00610 -0.00362 -0.00491
O16 0.00331 0.00247 0.00455
O17 0.00001 0.00461 -0.00387
O18 -0.00228 -0.00108 0.00104
O19 0.01140 0.02001 0.01046
O20 -0.00210 -0.01021 0.00160
O21 -0.00343 0.00677 0.00092
O22 -0.00368 0.00088 -0.00143
O23 0.01621 0.01155 -0.00086
O24 0.00981 -0.00576 -0.01957
O25 0.00515 -0.00345 0.00115
O26 -0.00710 0.00780 -0.00319
Al1 0.00168 0.00216 -0.00005
Al2 0.01828 0.01424 -0.00098
Al3 -0.00136 -0.00591 0.00049
Al4 0.00082 0.00440 -0.00273
Zn1 -0.05847 -0.07223 -0.01805
Zn2 -0.00307 -0.00096 0.00338
W1 0.01967 -0.00843 -0.01515
W2 -0.02821 0.00709 0.03562
W3 0.02737 0.02949 0.02493
W4 -0.01667 -0.03546 -0.01192
W5 0.00452 0.00337 -0.00103
W6 -0.01033 0.01920 -0.01935

Zn1 moved by -0.00728 -0.01312 0.00000; energy -85977.890968
O1 -0.00049 0.00240 -0.00181
O2 0.00062 -0.00156 -0.00006
O3 0.00696 0.00207 -0.00431
O4 0.00337 0.00514 0.00589
O5 -0.00221 -0.00359 -0.00380
O6 -0.00254 -0.00006 0.00489
O7 -0.00500 -0.00831 -0.00439
O8 0.00828 -0.00462 0.00002
O9 -0.02919 -0.01834 -0.02425
O10 0.00068 0.00513 -0.00190
O11 -0.00599 0.00643 0.00030
O12 0.00295 -0.00032 0.00045
O13 0.00115 -0.00215 -0.00124
O14 0.00003 0.00329 -0.00249
O15 0.00482 0.00252 0.00405
O16 -0.00342 -0.00125 -0.00255
O17 0.00109 -0.00369 0.00088
O18 0.00056 -0.00107 0.00002
O19 -0.01171 -0.01704 -0.01227
O20 0.00039 0.01047 -0.00438
O21 0.00296 -0.00847 0.00189
O22 0.00251 -0.00309 0.00167
O23 -0.01276 -0.00990 -0.00279
O24 -0.01016 0.00546 0.01867
O25 -0.00390 0.00413 -0.00233
O26 0.00842 -0.00659 0.00236
Al1 0.00086 -0.00164 0.00309
Al2 -0.01831 -0.01113 -0.00065
Al3 0.00002 0.00544 -0.00167
Al4 -0.00388 -0.00468 0.00095
Zn1 0.05706 0.07024 0.02666
Zn2 0.00077 0.00155 0.00007
W1 -0.01940 0.00949 0.01995
W2 0.02418 -0.01093 -0.03527
W3 -0.02323 -0.02824 -0.02192
W4 0.01754 0.03026 0.01240
W5 -0.00095 0.00186 0.00411
W6 0.00793 -0.01924 0.01979

Zn1 moved by 0.00228 0.00132 0.01477; energy -85977.890277
O1 -0.00273 0.00997 -0.01223
O2 0.00144 0.00304 -0.00696
O3 0.00930 0.00247 -0.00974
O4 -0.00329 -0.00742 -0.01277
O5 -0.00258 -0.00404 -0.01109
O6 0.00273 -0.00181 -0.01304
O7 -0.01536 0.00408 0.01586
O8 -0.00765 -0.00132 0.00247
O9 0.04408 0.01929 0.04385
O10 0.00194 0.00176 0.00186
O11 0.00007 -0.00324 0.00199
O12 -0.00209 0.00241 0.00159
O13 0.00515 0.00117 -0.01446
O14 -0.00180 0.00432 -0.00649
O15 -0.00688 -0.00352 -0.01298
O16 -0.00508 -0.00355 -0.01042
O17 -0.00334 0.00344 -0.01318
O18 0.00520 -0.00428 -0.00992
O19 -0.00355 -0.01020 0.00079
O20 0.00046 -0.00645 0.00615
O21 0.01686 -0.02264 0.02129
O22 0.00159 0.00009 0.00726
O23 -0.00454 0.00004 0.00644
O24 0.00078 -0.00496 -0.00223
O25 0.00317 -0.00116 -0.00588
O26 -0.00405 0.00030 -0.00504
Al1 0.00135 -0.00002 0.02201
Al2 0.00340 0.00163 -0.02775
Al3 -0.00039 -0.00016 0.02339
Al4 -0.00260 -0.00187 0.02025
Zn1 -0.06696 -0.00387 -0.17391
Zn2 0.00486 0.00030 -0.01311
W1 -0.00553 0.00159 0.02271
W2 0.00120 0.03653 0.04710
W3 0.02422 0.03016 0.02612
W4 0.03106 -0.02784 0.04661
W5 -0.02264 0.00260 0.01851
W6 0.00222 -0.01688 0.02498

Zn1 moved by -0.00228 -0.00132 -0.01477; energy -85977.890201
O1 0.00163 -0.00842 0.01176
O2 -0.00073 -0.00539 0.00777
O3 -0.00292 -0.00048 0.00678
O4 0.00513 0.00952 0.01670
O5 0.00136 0.00386 0.00849
O6 -0.00398 0.00017 0.01066
O7 0.01213 -0.00492 -0.01475
O8 0.00614 0.00016 -0.00337
O9 -0.04925 -0.02395 -0.04800
O10 -0.00332 -0.00315 -0.00654
O11 0.00284 0.00273 -0.00178
O12 0.00461 -0.00109 -0.00378
O13 -0.00572 0.00143 0.01495
O14 0.00163 -0.00379 0.00730
O15 0.00559 0.00240 0.01208
O16 0.00496 0.00478 0.01244
O17 0.00443 -0.00264 0.01022
O18 -0.00691 0.00211 0.01099
O19 0.00349 0.01285 -0.00218
O20 -0.00220 0.00678 -0.00906
O21 -0.01654 0.01895 -0.01793
O22 -0.00273 -0.00229 -0.00699
O23 0.00665 0.00168 -0.00903
O24 -0.00134 0.00460 0.00156
O25 -0.00195 0.00182 0.00473
O26 0.00530 0.00092 0.00417
Al1 0.00121 0.00053 -0.01899
Al2 -0.00385 0.00145 0.02611
Al3 -0.00095 -0.00037 -0.02459
Al4 -0.00043 0.00164 -0.02204
Zn1 0.07117 0.00429 0.17990
Zn2 -0.00711 0.00026 0.01654
W1 0.00594 -0.00055 -0.01794
W2 -0.00490 -0.03958 -0.04683
W3 -0.02005 -0.02902 -0.02282
W4 -0.03073 0.02329 -0.04655
W5 0.02604 0.00269 -0.01538
W6 -0.00460 0.01670 -0.02459

Zn2 moved by 0.01500 0.00000 0.00000; energy -85977.891219
O1 0.00012 -0.00086 0.00130
O2 0.00083 -0.00201 -0.00131
O3 -0.00419 -0.00064 0.00458
O4 0.00176 0.00150 0.00288
O5 0.00191 -0.00024 0.00075
O6 -0.00425 -0.00172 0.00316
O7 -0.00460 -0.00216 -0.00021
O8 0.01766 -0.00639 -0.04472
O9 -0.00524 -0.00395 0.00136
O10 -0.00424 -0.01246 -0.00314
O11 0.01170 0.01385 -0.01448
O12 0.00189 -0.00154 0.00013
O13 -0.00077 0.00110 0.00100
O14 0.00136 -0.00163 0.00135
O15 -0.00095 0.00228 0.00384
O16 0.00510 0.00367 0.00710
O17 0.00078 0.00263 -0.00047
O18 0.00118 -0.00283 -0.00144
O19 0.00048 0.00099 -0.00127
O20 -0.00349 0.00175 0.00050
O21 0.00100 -0.01888 0.02946
O22 0.00224 0.00636 -0.00052
O23 0.00936 0.00689 -0.01223
O24 0.00094 0.00210 -0.00098
O25 0.00250 -0.00694 -0.00188
O26 0.00257 -0.00105 0.00015
Al1 -0.00261 -0.00033 -0.00043
Al2 -0.00233 0.00223 -0.00182
Al3 -0.00021 -0.00258 -0.00413
Al4 0.00083 0.00206 -0.00443
Zn1 0.01250 -0.01048 0.00724
Zn2 -0.05297 -0.03979 0.07381
W1 -0.01979 0.01237 0.00686
W2 -0.00283 -0.00705 0.00328
W3 0.01997 -0.00217 -0.01913
W4 0.00158 0.00189 -0.00239
W5 0.01102 0.02174 0.01796
W6 -0.00077 0.04223 -0.05169

Zn2 moved by -0.01500 0.00000 0.00000; energy -85977.891243
O1 -0.00122 0.00244 -0.00172
O2 -0.00010 -0.00036 0.00216
O3 0.01064 0.00261 -0.00757
O4 0.00011 0.00066 0.00108
O5 -0.00309 0.00007 -0.00333
O6 0.00295 0.00004 -0.00550
O7 0.00320 0.00032 -0.00029
O8 -0.01964 0.00512 0.04338
O9 0.00499 0.00209 -0.00161
O10 0.00287 0.01125 -0.00156
O11 -0.00839 -0.01358 0.01409
O12 0.00059 0.00289 -0.00232
O13 0.00016 0.00155 -0.00049
O14 -0.00150 0.00217 -0.00052
O15 -0.00029 -0.00341 -0.00472
O16 -0.00531 -0.00248 -0.00513
O17 0.00032 -0.00185 -0.00243
O18 -0.00289 0.00067 0.00252
O19 -0.00034 0.00101 0.00008
O20 0.00177 -0.00143 -0.00335
O21 -0.00333 0.01772 -0.02691
O22 -0.00354 -0.00873 0.00090
O23 -0.00761 -0.00518 0.00955
O24 -0.00165 -0.00258 0.00024
O25 -0.00137 0.00764 0.00071
O26 -0.00124 0.00230 -0.00098
Al1 0.00520 0.00083 0.00342
Al2 0.00192 0.00070 0.00029
Al3 -0.00118 0.00214 0.00291
Al4 -0.00394 -0.00235 0.00264
Zn1 -0.01437 0.00883 -0.00250
Zn2 0.05263 0.03988 -0.07005
W1 0.02025 -0.01153 -0.00205
W2 -0.00068 0.00362 -0.00354
W3 -0.01597 0.00334 0.02221
W4 -0.00083 -0.00691 0.00260
W5 -0.00778 -0.01659 -0.01496
W6 -0.00131 -0.04293 0.05277

Zn2 moved by 0.00728 0.01312 0.00000; energy -85977.890277
O1 -0.00059 -0.00002 0.00026
O2 -0.00073 0.00246 -0.00435
O3 -0.00437 -0.00282 0.00576
O4 0.00469 0.00105 0.00636
O5 0.00142 0.00165 0.00005
O6 -0.00170 -0.00090 0.00127
O7 -0.01244 -0.00841 0.00033
O8 0.01189 -0.00608 -0.03515
O9 -0.00293 -0.00158 0.00196
O10 -0.00808 -0.01672 -0.00318
O11 0.00398 0.06351 -0.05411
O12 -0.00401 -0.00298 0.00438
O13 0.00122 0.00069 0.00051
O14 0.00066 -0.00189 0.00222
O15 -0.00083 0.00158 0.00172
O16 0.00293 0.00606 0.00675
O17 0.00205 -0.00333 0.00377
O18 0.00513 -0.00580 -0.00527
O19 -0.00164 -0.00542 -0.00643
O20 -0.00082 0.00011 -0.00206
O21 0.00029 -0.00078 0.01036
O22 0.00760 0.06517 0.01442
O23 0.00453 0.00118 0.00598
O24 0.00617 -0.00462 -0.00304
O25 -0.00811 -0.01578 0.00211
O26 -0.00250 0.00118 -0.00096
Al1 -0.00189 -0.00456 0.00113
Al2 -0.00450 0.02503 -0.00365
Al3 -0.00440 -0.00321 -0.00207
Al4 -0.00342 0.00465 -0.00345
Zn1 -0.00018 -0.00365 0.00554
Zn2 -0.06183 -0.17169 0.08903
W1 0.00278 0.00139 -0.01731
W2 -0.01079 0.02944 -0.01696
W3 0.00537 -0.00418 -0.00425
W4 0.00901 0.00507 0.00247
W5 0.03386 0.03931 0.04214
W6 0.03222 0.01486 -0.04625

Zn2 moved by -0.00728 -0.01312 0.00000; energy -85977.890299
O1 -0.00051 0.00156 -0.00063
O2 0.00144 -0.00484 0.00520
O3 0.01077 0.00477 -0.00871
O4 -0.00286 0.00111 -0.00242
O5 -0.00260 -0.00180 -0.00262
O6 0.00040 -0.00077 -0.00361
O7 0.01097 0.00659 -0.00086
O8 -0.01428 0.00418 0.03558
O9 0.00264 -0.00022 -0.00229
O10 0.00673 0.01537 -0.00159
O11 -0.00067 -0.06804 0.05918
O12 0.00649 0.00431 -0.00645
O13 -0.00187 0.00198 0.00003
O14 -0.00080 0.00241 -0.00138
O15 -0.00044 -0.00270 -0.00257
O16 -0.00304 -0.00485 -0.00473
O17 -0.00097 0.00415 -0.00666
O18 -0.00684 0.00361 0.00631
O19 0.00179 0.00756 0.00536
O20 -0.00090 0.00025 -0.00092
O21 -0.00151 -0.00080 -0.00782
O22 -0.00729 -0.06037 -0.01029
O23 -0.00261 0.00066 -0.00872
O24 -0.00686 0.00412 0.00228
O25 0.00923 0.01631 -0.00324
O26 0.00383 0.00007 0.00018
Al1 0.00446 0.00508 0.00181
Al2 0.00393 -0.02162 0.00209
Al3 0.00301 0.00271 0.00081
Al4 0.00035 -0.00488 0.00160
Zn1 -0.00144 0.00169 -0.00068
Zn2 0.05913 0.16944 -0.09625
W1 -0.00255 -0.00054 0.02194
W2 0.00736 -0.03300 0.01684
W3 -0.00120 0.00525 0.00761
W4 -0.00824 -0.01023 -0.00245
W5 -0.03034 -0.03382 -0.03878
W6 -0.03468 -0.01474 0.04686

Zn2 moved by 0.00228 0.00132 0.01477; energy -85977.889639
O1 -0.00071 0.00246 -0.00579
O2 -0.00081 0.00039 -0.00753
O3 0.00917 0.00311 -0.00997
O4 -0.00233 -0.00043 -0.00721
O5 -0.00535 -0.00297 -0.01331
O6 0.00721 0.00328 -0.01311
O7 -0.00409 0.00062 0.00207
O8 -0.03334 0.00297 0.13869
O9 0.00616 0.00434 0.00252
O10 0.00108 -0.00391 0.00058
O11 0.00308 -0.07072 0.05707
O12 0.00329 0.00408 0.00231
O13 0.00277 0.00126 -0.00717
O14 -0.00392 0.00911 -0.00980
O15 -0.00280 -0.00569 -0.01250
O16 0.00027 -0.00227 -0.01018
O17 0.00005 0.00601 -0.00894
O18 0.00540 -0.00391 -0.00939
O19 -0.00069 -0.00253 0.00022
O20 0.00276 -0.00359 0.00441
O21 -0.00433 -0.00110 0.01314
O22 0.00665 0.03532 0.00937
O23 0.00116 0.00870 0.00199
O24 -0.00228 0.00138 0.00564
O25 0.00017 -0.00051 -0.00425
O26 0.00549 0.00607 -0.00632
Al1 0.00308 0.00019 0.02231
Al2 -0.00561 0.00533 -0.02513
Al3 -0.00170 -0.00109 0.01788
Al4 -0.00062 0.00123 0.01634
Zn1 0.00178 -0.00101 -0.01187
Zn2 0.05584 0.04478 -0.28154
W1 0.00598 -0.03485 0.04369
W2 0.00767 -0.02265 0.01408
W3 -0.03637 0.00708 0.02805
W4 -0.00236 -0.00433 0.00733
W5 0.01574 0.02282 0.03079
W6 -0.03748 -0.00900 0.02559

Zn2 moved by -0.00228 -0.00132 -0.01477; energy -85977.889538
O1 -0.00039 -0.00085 0.00536
O2 0.00150 -0.00282 0.00839
O3 -0.00275 -0.00114 0.00701
O4 0.00418 0.00262 0.01117
O5 0.00416 0.00277 0.01074
O6 -0.00848 -0.00497 0.01072
O7 0.00265 -0.00241 -0.00252
O8 0.03726 -0.00381 -0.15231
O9 -0.00647 -0.00619 -0.00289
O10 -0.00245 0.00253 -0.00523
O11 -0.00066 0.06625 -0.05521
O12 -0.00082 -0.00277 -0.00450
O13 -0.00337 0.00140 0.00766
O14 0.00381 -0.00864 0.01063
O15 0.00150 0.00454 0.01161
O16 -0.00031 0.00351 0.01219
O17 0.00105 -0.00518 0.00604
O18 -0.00710 0.00172 0.01047
O19 0.00083 0.00460 -0.00140
O20 -0.00448 0.00389 -0.00735
O21 0.00333 -0.00054 -0.01073
O22 -0.00739 -0.03565 -0.00913
O23 0.00065 -0.00691 -0.00480
O24 0.00154 -0.00185 -0.00634
O25 0.00100 0.00114 0.00309
O26 -0.00416 -0.00476 0.00548
Al1 -0.00047 0.00028 -0.01928
Al2 0.00516 -0.00223 0.02358
Al3 0.00025 0.00064 -0.01908
Al4 -0.00248 -0.00149 -0.01815
Zn1 -0.00346 -0.00091 0.01672
Zn2 -0.06305 -0.04267 0.29664
W1 -0.00553 0.03617 -0.03928
W2 -0.01113 0.01897 -0.01434
W3 0.04061 -0.00582 -0.02479
W4 0.00310 -0.00084 -0.00709
W5 -0.01223 -0.01730 -0.02772
W6 0.03463 0.00869 -0.02530

W1 moved by 0.01500 0.00000 0.00000; energy -85977.886693
O1 -0.00739 -0.02772 0.01721
O2 0.00700 0.00096 -0.00442
O3 0.00271 0.00370 -0.00397
O4 -0.00003 0.00287 0.00617
O5 0.08355 0.07535 0.05182
O6 -0.02253 -0.00103 0.00984
O7 0.00216 -0.00078 -0.00519
O8 0.02770 -0.01450 -0.00461
O9 -0.02852 0.00375 -0.01662
O10 -0.00155 -0.00402 -0.01269
O11 0.00420 0.00011 -0.00511
O12 0.05228 0.01487 0.00851
O13 -0.04686 0.01592 0.01400
O14 0.04800 -0.09971 0.05091
O15 0.00031 0.01478 0.01008
O16 -0.00725 -0.00914 -0.00912
O17 -0.00315 -0.00183 0.00339
O18 0.00528 -0.00021 -0.01370
O19 -0.02259 0.00789 -0.02577
O20 -0.00337 0.02017 -0.01682
O21 -0.00240 -0.01015 0.01049
O22 0.01025 -0.00234 -0.00152
O23 0.10344 -0.01062 -0.06260
O24 -0.00731 0.00787 0.01230
O25 0.00477 -0.00211 0.00147
O26 0.20700 -0.02803 -0.10359
Al1 -0.01482 0.03878 0.01201
Al2 -0.05305 -0.02963 0.00130
Al3 0.05388 0.00287 0.02512
Al4 0.02423 -0.02030 0.01886
Zn1 0.03841 -0.00021 -0.00947
Zn2 -0.02134 0.01463 0.00948
W1 -0.66139 0.05842 -0.00953
W2 0.00632 -0.00159 -0.01130
W3 0.06871 -0.09418 0.01922
W4 0.17165 0.06157 0.01416
W5 -0.01591 0.00051 0.01482
W6 -0.00233 0.01308 0.00493

W1 moved by -0.01500 0.00000 0.00000; energy -85977.886786
O1 0.00629 0.02890 -0.01749
O2 -0.00619 -0.00324 0.00514
O3 0.00369 -0.00168 0.00098
O4 0.00192 -0.00069 -0.00202
O5 -0.08675 -0.08100 -0.05842
O6 0.02098 -0.00054 -0.01204
O7 -0.00348 -0.00099 0.00464
O8 -0.02969 0.01425 0.00263
O9 0.02808 -0.00539 0.01598
O10 0.00017 0.00261 0.00783
O11 -0.00126 -0.00053 0.00521
O12 -0.04857 -0.01218 -0.00953
O13 0.04673 -0.01364 -0.01302
O14 -0.04528 0.10061 -0.04988
O15 -0.00156 -0.01579 -0.01082
O16 0.00709 0.01030 0.01111
O17 0.00426 0.00262 -0.00610
O18 -0.00702 -0.00206 0.01456
O19 0.02249 -0.00569 0.02438
O20 0.00159 -0.01959 0.01388
O21 0.00148 0.00824 -0.00777
O22 -0.01122 0.00012 0.00169
O23 -0.10680 0.01379 0.06926
O24 0.00641 -0.00813 -0.01269
O25 -0.00345 0.00272 -0.00268
O26 -0.18604 0.02516 0.09195
Al1 0.01729 -0.03763 -0.00895
Al2 0.05166 0.03224 -0.00274
Al3 -0.05475 -0.00379 -0.02664
Al4 -0.02655 0.01997 -0.02065
Zn1 -0.03940 -0.00168 0.01430
Zn2 0.01871 -0.01368 -0.00587
W1 0.64194 -0.05173 0.01840
W2 -0.00970 -0.00214 0.01079
W3 -0.06327 0.09358 -0.01612
W4 -0.16866 -0.06504 -0.01337
W5 0.01910 0.00474 -0.01138
W6 -0.00019 -0.01301 -0.00451

W1 moved by 0.00728 0.01312 0.00000; energy -85977.886716
O1 -0.01115 -0.03332 0.01888
O2 0.00483 0.00759 -0.01369
O3 -0.00086 -0.00518 0.00738
O4 0.00104 -0.00021 0.00509
O5 0.11652 0.16657 0.09840
O6 -0.01063 -0.00292 -0.00353
O7 0.00062 0.00055 -0.00265
O8 0.04107 0.01378 -0.01857
O9 -0.00008 0.02473 -0.00448
O10 -0.00280 -0.00474 -0.01457
O11 -0.00001 -0.00577 0.00502
O12 0.00427 0.03622 0.02287
O13 -0.01233 0.02859 0.01135
O14 -0.05814 0.25073 -0.14764
O15 0.01657 -0.01905 -0.00469
O16 -0.01193 -0.01464 -0.01687
O17 -0.00159 0.00104 0.00016
O18 0.00302 0.01699 0.00250
O19 -0.01670 0.00059 -0.01227
O20 0.01176 -0.01332 -0.00257
O21 -0.00378 -0.00411 0.00683
O22 0.00357 0.00814 -0.00172
O23 0.03459 0.03450 -0.01370
O24 -0.00182 0.00204 0.00318
O25 0.00011 -0.00085 0.00552
O26 0.08372 0.02985 -0.03895
Al1 -0.01093 0.06525 0.03728
Al2 -0.03843 0.00439 0.04369
Al3 0.05884 -0.01399 0.03429
Al4 -0.03853 0.01517 -0.03400
Zn1 0.01243 -0.00629 -0.00109
Zn2 -0.00045 0.00241 -0.02709
W1 -0.26198 -0.60235 0.04987
W2 0.00140 0.00133 -0.00736
W3 -0.06843 0.00458 0.04137
W4 0.14556 0.00686 -0.03186
W5 -0.00283 -0.01401 0.00792
W6 0.01349 0.01885 -0.00428

W1 moved by -0.00728 -0.01312 0.00000; energy -85977.886652
O1 0.00992 0.03538 -0.01942
O2 -0.00418 -0.00999 0.01466
O3 0.00729 0.00718 -0.01035
O4 0.00081 0.00242 -0.00107
O5 -0.12819 -0.17919 -0.11380
O6 0.00947 0.00117 0.00124
O7 -0.00201 -0.00232 0.00217
O8 -0.04239 -0.01561 0.01797
O9 -0.00035 -0.02654 0.00409
O10 0.00142 0.00335 0.00981
O11 0.00288 0.00539 -0.00491
O12 0.00208 -0.03102 -0.02162
O13 0.01158 -0.02611 -0.01074
O14 0.05204 -0.24133 0.14020
O15 -0.01798 0.01798 0.00384
O16 0.01188 0.01586 0.01900
O17 0.00271 -0.00017 -0.00311
O18 -0.00464 -0.01937 -0.00156
O19 0.01684 0.00169 0.01111
O20 -0.01341 0.01360 -0.00020
O21 0.00291 0.00231 -0.00426
O22 -0.00472 -0.01036 0.00173
O23 -0.03335 -0.03384 0.00962
O24 0.00108 -0.00245 -0.00383
O25 0.00111 0.00153 -0.00671
O26 -0.08213 -0.03091 0.03657
Al1 0.01365 -0.06526 -0.03500
Al2 0.03737 -0.00145 -0.04485
Al3 -0.06071 0.01359 -0.03598
Al4 0.03557 -0.01577 0.03216
Zn1 -0.01373 0.00447 0.00573
Zn2 -0.00192 -0.00166 0.03090
W1 0.27413 0.60761 -0.02403
W2 -0.00482 -0.00517 0.00715
W3 0.07314 -0.00309 -0.03870
W4 -0.14352 -0.01244 0.03219
W5 0.00621 0.01942 -0.00460
W6 -0.01602 -0.01893 0.00464

W1 moved by 0.00228 0.00132 0.01477; energy -85977.886174
O1 -0.00252 -0.02586 0.02482
O2 0.00284 0.00844 -0.02121
O3 0.00898 0.00726 -0.01439
O4 -0.00218 -0.00161 -0.00151
O5 0.08053 0.10234 0.10838
O6 -0.02555 -0.01149 0.02531
O7 0.00547 -0.00174 -0.00872
O8 -0.02936 -0.00153 0.04299
O9 0.00184 0.00586 0.02165
O10 -0.00476 -0.00406 -0.01792
O11 0.00460 0.00484 -0.01001
O12 -0.02817 0.01975 0.07580
O13 -0.03740 0.01829 0.02414
O14 0.04387 -0.17725 0.14480
O15 0.00425 0.00820 0.01965
O16 -0.01370 -0.01416 -0.01982
O17 -0.00176 0.00548 -0.00872
O18 0.00904 -0.00332 -0.02482
O19 0.01217 0.00019 0.02295
O20 0.00614 -0.01861 0.01968
O21 0.00225 0.01393 -0.02261
O22 -0.01820 -0.00798 -0.03970
O23 -0.10836 0.03851 0.21040
O24 0.00881 -0.00469 -0.01776
O25 0.00435 0.00259 -0.01103
O26 0.02505 0.00952 0.07774
Al1 -0.01013 0.06135 0.03199
Al2 0.00441 0.06055 0.07528
Al3 0.05969 0.00274 0.03208
Al4 0.04066 -0.02563 0.03050
Zn1 -0.02975 -0.00228 0.02648
Zn2 0.00126 -0.02283 0.04284
W1 -0.09866 -0.00672 -0.72609
W2 -0.00961 -0.00642 0.02494
W3 0.04385 0.00027 -0.10924
W4 0.05460 -0.03260 -0.14050
W5 -0.00301 0.00495 0.07166
W6 -0.00152 -0.00632 0.04001

W1 moved by -0.00228 -0.00132 -0.01477; energy -85977.886131
O1 0.00134 0.02755 -0.02533
O2 -0.00216 -0.01071 0.02206
O3 -0.00251 -0.00531 0.01138
O4 0.00400 0.00372 0.00532
O5 -0.08925 -0.11287 -0.11686
O6 0.02423 0.00968 -0.02756
O7 -0.00695 -0.00006 0.00826
O8 0.02720 -0.00012 -0.04346
O9 -0.00201 -0.00768 -0.02171
O10 0.00334 0.00257 0.01313
O11 -0.00175 -0.00519 0.01013
O12 0.03256 -0.01562 -0.07504
O13 0.03715 -0.01556 -0.02370
O14 -0.04593 0.18641 -0.14497
O15 -0.00564 -0.00927 -0.02057
O16 0.01356 0.01536 0.02170
O17 0.00287 -0.00453 0.00562
O18 -0.01053 0.00096 0.02565
O19 -0.01173 0.00193 -0.02363
O20 -0.00769 0.01856 -0.02206
O21 -0.00306 -0.01550 0.02494
O22 0.01676 0.00577 0.03942
O23 0.09856 -0.03468 -0.20023
O24 -0.00934 0.00410 0.01683
O25 -0.00320 -0.00198 0.00982
O26 -0.02156 -0.00873 -0.07922
Al1 0.01266 -0.06114 -0.02875
Al2 -0.00483 -0.05578 -0.07556
Al3 -0.06148 -0.00333 -0.03306
Al4 -0.04378 0.02537 -0.03183
Zn1 0.02766 0.00041 -0.02168
Zn2 -0.00353 0.02290 -0.03890
W1 0.11681 0.00536 0.72248
W2 0.00614 0.00263 -0.02482
W3 -0.03932 0.00147 0.11105
W4 -0.05430 0.02646 0.13901
W5 0.00667 0.00058 -0.06844
W6 -0.00091 0.00622 -0.03938

W2 moved by 0.01500 0.00000 0.00000; energy -85977.886609
O1 0.00417 0.00292 -0.00612
O2 -0.00656 -0.02619 0.01749
O3 -0.01823 0.00029 0.00969
O4 0.05318 0.02815 0.01956
O5 -0.00139 0.00155 0.00253
O6 -0.00216 0.00096 -0.00211
O7 0.09987 0.06204 0.04771
O8 0.00324 -0.00045 -0.00686
O9 -0.00211 -0.00553 -0.00890
O10 -0.03477 -0.00162 -0.01784
O11 0.03809 -0.04758 0.02543
O12 0.00247 0.00129 -0.00471
O13 0.00306 0.00248 -0.01359
O14 -0.00218 -0.00149 0.00463
O15 -0.00789 -0.00939 -0.01023
O16 0.00180 0.01338 0.01283
O17 0.03563 -0.06111 0.02935
O18 -0.04922 0.01365 0.01667
O19 0.00415 0.00087 -0.00658
O20 -0.00212 -0.00971 0.01169
O21 0.00098 0.01152 -0.01076
O22 -0.02150 0.00595 -0.01687
O23 -0.00647 0.01133 0.01217
O24 0.27587 -0.01132 -0.22422
O25 0.00115 -0.00773 -0.02780
O26 0.00096 -0.00033 0.00079
Al1 -0.01399 0.03368 0.00868
Al2 0.05996 -0.00556 -0.03002
Al3 0.02001 -0.01751 0.01105
Al4 0.04586 0.00264 0.02187
Zn1 -0.03292 -0.01284 0.01152
Zn2 -0.00215 -0.00950 0.01222
W1 0.00819 -0.00040 -0.00671
W2 -0.66820 0.03827 0.09985
W3 -0.00157 0.01539 0.00278
W4 -0.01086 -0.00321 0.01603
W5 0.16090 0.06066 -0.00967
W6 0.06478 -0.07559 0.00848

W2 moved by -0.01500 0.00000 0.00000; energy -85977.886687
O1 -0.00534 -0.00138 0.00580
O2 0.00722 0.02441 -0.01684
O3 0.02494 0.00168 -0.01283
O4 -0.04947 -0.02321 -0.01337
O5 0.00021 -0.00170 -0.00523
O6 0.00086 -0.00266 -0.00025
O7 -0.10489 -0.06905 -0.05252
O8 -0.00486 -0.00069 0.00606
O9 0.00184 0.00371 0.00867
O10 0.03352 0.00016 0.01344
O11 -0.03442 0.04766 -0.02578
O12 -0.00009 0.00002 0.00264
O13 -0.00363 0.00020 0.01441
O14 0.00206 0.00206 -0.00397
O15 0.00678 0.00848 0.00964
O16 -0.00190 -0.01246 -0.01096
O17 -0.03578 0.06175 -0.03345
O18 0.04668 -0.01549 -0.01612
O19 -0.00406 0.00120 0.00553
O20 0.00039 0.01018 -0.01479
O21 -0.00184 -0.01321 0.01319
O22 0.02057 -0.00814 0.01751
O23 0.00849 -0.00980 -0.01504
O24 -0.26115 0.00902 0.20368
O25 -0.00451 0.00909 0.02913
O26 0.00025 0.00158 -0.00160
Al1 0.01679 -0.03389 -0.00593
Al2 -0.06093 0.00881 0.02834
Al3 -0.02211 0.01713 -0.01260
Al4 -0.04976 -0.00235 -0.02353
Zn1 0.03162 0.01123 -0.00680
Zn2 0.00000 0.01007 -0.00897
W1 -0.00783 0.00138 0.01159
W2 0.65953 -0.03957 -0.07750
W3 0.00589 -0.01443 0.00043
W4 0.01190 -0.00189 -0.01614
W5 -0.15900 -0.05688 0.01229
W6 -0.06796 0.07695 -0.00807

W2 moved by 0.00728 0.01312 0.00000; energy -85977.886751
O1 0.00313 0.00964 -0.01728
O2 -0.01271 -0.03508 0.01826
O3 -0.00474 0.00227 -0.00840
O4 0.07214 0.12456 0.08471
O5 -0.00083 -0.00195 0.00144
O6 -0.00509 -0.00818 0.00894
O7 0.05173 0.07888 0.05991
O8 -0.00273 -0.00553 0.00507
O9 -0.00426 -0.00667 -0.01076
O10 -0.00784 0.01948 -0.00766
O11 0.03561 0.02384 -0.02620
O12 0.00271 0.00275 -0.00316
O13 0.00245 0.01979 0.00238
O14 -0.00167 0.00113 0.00205
O15 -0.01219 -0.01392 -0.01792
O16 0.01759 -0.02218 -0.00637
O17 -0.03543 0.20895 -0.14039
O18 -0.01661 0.02598 0.01434
O19 -0.00028 0.00715 -0.00683
O20 -0.00194 -0.00510 0.00705
O21 0.01869 -0.01785 -0.00273
O22 -0.02063 -0.00760 -0.01420
O23 -0.00105 0.00404 0.00350
O24 0.11693 0.03548 -0.09640
O25 0.00192 0.04130 -0.01024
O26 -0.00348 -0.00015 0.00491
Al1 -0.01117 0.06267 0.03711
Al2 0.02464 -0.00877 -0.01463
Al3 -0.03655 0.01948 -0.03978
Al4 0.05510 -0.01792 0.03536
Zn1 -0.02809 0.00891 0.04088
Zn2 -0.00633 0.02944 -0.01403
W1 0.00428 0.00322 -0.00640
W2 -0.29006 -0.57873 0.09792
W3 0.01669 0.01829 -0.00425
W4 0.00119 -0.01683 0.01227
W5 0.15456 0.00758 -0.04201
W6 -0.07567 -0.00838 0.05358

W2 moved by -0.00728 -0.01312 0.00000; energy -85977.886794
O1 -0.00421 -0.00803 0.01675
O2 0.01349 0.03227 -0.01730
O3 0.01099 -0.00034 0.00553
O4 -0.06433 -0.11356 -0.07026
O5 -0.00034 0.00177 -0.00405
O6 0.00379 0.00652 -0.01136
O7 -0.06167 -0.08785 -0.06661
O8 0.00119 0.00433 -0.00592
O9 0.00402 0.00483 0.01053
O10 0.00661 -0.02085 0.00306
O11 -0.03374 -0.02352 0.02572
O12 -0.00027 -0.00144 0.00100
O13 -0.00309 -0.01700 -0.00174
O14 0.00154 -0.00060 -0.00126
O15 0.01094 0.01287 0.01707
O16 -0.01766 0.02342 0.00843
O17 0.04047 -0.21594 0.14513
O18 0.01495 -0.02800 -0.01341
O19 0.00037 -0.00509 0.00577
O20 0.00018 0.00553 -0.01007
O21 -0.01963 0.01634 0.00505
O22 0.01954 0.00516 0.01444
O23 0.00302 -0.00243 -0.00635
O24 -0.11729 -0.03787 0.09440
O25 0.00006 -0.04085 0.00892
O26 0.00479 0.00134 -0.00575
Al1 0.01362 -0.06185 -0.03361
Al2 -0.02544 0.01184 0.01342
Al3 0.03526 -0.01970 0.03865
Al4 -0.05793 0.01763 -0.03675
Zn1 0.02697 -0.01060 -0.03645
Zn2 0.00403 -0.02867 0.01726
W1 -0.00398 -0.00215 0.01116
W2 0.28629 0.58196 -0.10843
W3 -0.01241 -0.01720 0.00756
W4 -0.00032 0.01169 -0.01215
W5 -0.15299 -0.00219 0.04498
W6 0.07321 0.00819 -0.05333

W2 moved by 0.00228 0.00132 0.01477; energy -85977.886209
O1 0.00222 0.01157 -0.02650
O2 -0.00582 -0.02880 0.02099
O3 -0.02764 -0.00939 0.02341
O4 0.05097 0.09968 0.12936
O5 -0.00399 -0.00253 -0.00428
O6 0.00514 0.00631 -0.01537
O7 0.00115 0.03822 0.09285
O8 0.00419 0.00144 -0.01104
O9 -0.00311 -0.00282 -0.01310
O10 0.00142 0.00735 0.01600
O11 -0.02031 -0.00677 0.04730
O12 0.00819 0.00059 -0.01024
O13 0.00688 0.00045 -0.02971
O14 -0.00350 0.00470 -0.00481
O15 -0.01404 -0.01496 -0.02198
O16 0.00651 0.01222 0.02148
O17 0.03586 -0.17565 0.16293
O18 -0.04175 0.01663 0.02852
O19 -0.01339 -0.00362 -0.02948
O20 -0.00220 0.01200 -0.01986
O21 -0.00338 -0.00983 0.02363
O22 0.00719 0.00136 0.01799
O23 0.01045 -0.00631 -0.02282
O24 -0.20155 0.00664 0.22682
O25 0.04845 0.00926 0.04611
O26 0.00711 0.00079 -0.01022
Al1 -0.01220 0.06353 0.03783
Al2 -0.03606 0.00489 0.03308
Al3 0.04244 -0.03136 0.03814
Al4 0.06786 0.00178 0.03930
Zn1 -0.00448 0.03715 0.05023
Zn2 0.00161 -0.01861 0.01686
W1 -0.00951 -0.00145 0.02726
W2 -0.01991 0.01291 -0.73199
W3 0.00221 0.00055 0.03796
W4 -0.00232 -0.00489 0.06514
W5 0.07029 -0.03541 -0.13684
W6 0.04509 0.00238 -0.11492

W2 moved by -0.00228 -0.00132 -0.01477; energy -85977.886245
O1 -0.00325 -0.00997 0.02583
O2 0.00651 0.02614 -0.01983
O3 0.03386 0.01128 -0.02616
O4 -0.04296 -0.08695 -0.11716
O5 0.00283 0.00240 0.00181
O6 -0.00645 -0.00792 0.01294
O7 -0.00710 -0.04438 -0.09618
O8 -0.00567 -0.00264 0.01008
O9 0.00288 0.00100 0.01278
O10 -0.00279 -0.00862 -0.02072
O11 0.02297 0.00712 -0.04743
O12 -0.00565 0.00075 0.00800
O13 -0.00761 0.00236 0.03043
O14 0.00336 -0.00418 0.00567
O15 0.01265 0.01372 0.02105
O16 -0.00651 -0.01098 -0.01919
O17 -0.03357 0.16674 -0.16333
O18 0.03937 -0.01864 -0.02717
O19 0.01362 0.00583 0.02860
O20 0.00040 -0.01167 0.01692
O21 0.00250 0.00830 -0.02147
O22 -0.00845 -0.00364 -0.01788
O23 -0.00858 0.00806 0.02008
O24 0.21269 -0.00753 -0.23419
O25 -0.04671 -0.00867 -0.04676
O26 -0.00569 0.00048 0.00935
Al1 0.01464 -0.06215 -0.03480
Al2 0.03594 -0.00181 -0.03423
Al3 -0.04343 0.03073 -0.03951
Al4 -0.07007 -0.00193 -0.04094
Zn1 0.00299 -0.03956 -0.04574
Zn2 -0.00383 0.01932 -0.01328
W1 0.00976 0.00245 -0.02258
W2 0.00009 -0.01367 0.72982
W3 0.00202 0.00065 -0.03458
W4 0.00300 -0.00051 -0.06477
W5 -0.06634 0.04072 0.13950
W6 -0.04739 -0.00264 0.11510

W3 moved by 0.01500 0.00000 0.00000; energy -85977.886142
O1 -0.00739 -0.01267 0.01087
O2 -0.00245 0.00511 -0.00861
O3 0.01086 0.00195 -0.00758
O4 -0.00596 -0.00791 -0.00721
O5 -0.03489 0.00088 -0.01583
O6 0.27777 0.00420 -0.20744
O7 0.00325 -0.00384 -0.00607
O8 0.09472 0.00267 -0.04248
O9 0.04823 -0.00732 0.02555
O10 -0.00330 0.00449 -0.00667
O11 -0.00153 -0.00727 0.01206
O12 0.01462 0.01436 0.00338
O13 -0.00751 -0.02831 0.00512
O14 -0.00180 0.02981 -0.01171
O15 0.08753 0.02811 0.05444
O16 -0.00611 0.00608 0.01257
O17 0.00352 -0.01340 0.01256
O18 -0.00358 -0.00129 0.00004
O19 -0.00225 -0.01591 0.00432
O20 0.10617 -0.10770 0.10174
O21 -0.00834 0.00097 -0.00085
O22 0.00148 0.00897 0.00968
O23 -0.01261 0.01379 0.00540
O24 0.00227 0.00137 -0.00492
O25 0.00137 0.00186 -0.00116
O26 0.02406 0.02196 -0.00097
Al1 0.04530 0.00575 0.02843
Al2 0.00754 -0.02609 0.01205
Al3 0.05119 0.04104 -0.04954
Al4 -0.00931 0.02874 0.02162
Zn1 0.01864 0.01712 0.02025
Zn2 0.01669 -0.00589 -0.03911
W1 0.06571 -0.11614 0.04482
W2 -0.00539 0.01678 -0.00113
W3 -0.73392 0.05284 0.06930
W4 -0.03269 0.05976 -0.03966
W5 -0.00499 -0.00815 0.00491
W6 0.00310 -0.00675 -0.00813

W3 moved by -0.01500 0.00000 0.00000; energy -85977.886092
O1 0.00621 0.01475 -0.01159
O2 0.00316 -0.00754 0.00956
O3 -0.00442 0.00000 0.00461
O4 0.00786 0.01023 0.01132
O5 0.03378 -0.00134 0.01335
O6 -0.26267 -0.00404 0.18616
O7 -0.00472 0.00209 0.00567
O8 -0.10644 -0.00020 0.04669
O9 -0.04778 0.00728 -0.02512
O10 0.00200 -0.00593 0.00208
O11 0.00443 0.00691 -0.01204
O12 -0.01219 -0.01318 -0.00567
O13 0.00703 0.03120 -0.00477
O14 0.00178 -0.02917 0.01267
O15 -0.09078 -0.03213 -0.05947
O16 0.00605 -0.00491 -0.01056
O17 -0.00243 0.01433 -0.01557
O18 0.00191 -0.00090 0.00105
O19 0.00246 0.01830 -0.00553
O20 -0.10849 0.10522 -0.10218
O21 0.00753 -0.00257 0.00323
O22 -0.00265 -0.01134 -0.00956
O23 0.01453 -0.01234 -0.00822
O24 -0.00314 -0.00191 0.00439
O25 -0.00017 -0.00121 0.00000
O26 -0.02296 -0.02130 0.00030
Al1 -0.04336 -0.00527 -0.02605
Al2 -0.00824 0.02976 -0.01394
Al3 -0.05273 -0.04140 0.04809
Al4 0.00634 -0.02928 -0.02371
Zn1 -0.02046 -0.01906 -0.01546
Zn2 -0.01926 0.00656 0.04349
W1 -0.06625 0.11900 -0.04032
W2 0.00207 -0.02064 0.00086
W3 0.73535 -0.05436 -0.05097
W4 0.03387 -0.06587 0.04054
W5 0.00849 0.01360 -0.00186
W6 -0.00568 0.00664 0.00857

W3 moved by 0.00728 0.01312 0.00000; energy -85977.886894
O1 -0.00819 -0.02859 0.02210
O2 -0.00226 0.00764 -0.00928
O3 0.01591 0.00010 -0.01467
O4 -0.00955 -0.01244 -0.01127
O5 -0.01549 0.00665 -0.00183
O6 0.16445 0.04918 -0.15384
O7 0.00055 -0.00850 -0.01123
O8 -0.00789 0.04165 -0.00987
O9 0.07642 0.11692 0.08346
O10 0.00367 -0.00035 0.00170
O11 0.00016 -0.00338 0.00340
O12 0.02947 -0.01325 -0.00841
O13 -0.01457 -0.02533 0.01423
O14 0.01786 -0.02473 0.00378
O15 0.04867 0.05793 0.03185
O16 -0.00054 0.00310 0.00633
O17 0.00164 -0.00917 0.00929
O18 -0.00253 -0.00267 0.00142
O19 -0.01350 -0.02095 -0.00483
O20 -0.03868 0.16849 -0.13242
O21 -0.00816 0.00668 -0.00939
O22 0.00041 0.00027 -0.00019
O23 -0.00882 -0.00527 -0.00675
O24 -0.00743 -0.00632 0.00714
O25 0.00080 -0.00156 0.00044
O26 0.05153 -0.01019 -0.00741
Al1 0.05442 -0.00333 0.02491
Al2 -0.01776 0.03420 -0.01665
Al3 0.02909 0.01449 -0.03664
Al4 -0.00731 0.05380 0.03214
Zn1 0.02925 0.02556 0.03299
Zn2 0.00526 -0.00616 -0.01195
W1 -0.04992 -0.00765 0.03110
W2 0.00959 0.01786 -0.00356
W3 -0.31218 -0.55200 0.17287
W4 -0.00299 0.14387 -0.04031
W5 -0.00356 0.00122 0.00801
W6 -0.00778 -0.00780 0.00339

W3 moved by -0.00728 -0.01312 0.00000; energy -85977.886894
O1 0.00713 0.02995 -0.02228
O2 0.00296 -0.00994 0.01007
O3 -0.00942 0.00182 0.01161
O4 0.01124 0.01444 0.01503
O5 0.01431 -0.00669 -0.00076
O6 -0.16306 -0.05347 0.14733
O7 -0.00196 0.00662 0.01060
O8 0.00719 -0.04343 0.00874
O9 -0.07003 -0.10527 -0.07473
O10 -0.00496 -0.00106 -0.00629
O11 0.00268 0.00287 -0.00316
O12 -0.02680 0.01457 0.00609
O13 0.01394 0.02807 -0.01367
O14 -0.01826 0.02590 -0.00292
O15 -0.05573 -0.06361 -0.04001
O16 0.00044 -0.00184 -0.00421
O17 -0.00054 0.00998 -0.01213
O18 0.00081 0.00049 -0.00030
O19 0.01415 0.02334 0.00378
O20 0.04099 -0.17096 0.13517
O21 0.00719 -0.00814 0.01166
O22 -0.00154 -0.00244 0.00048
O23 0.01057 0.00686 0.00388
O24 0.00659 0.00576 -0.00779
O25 0.00041 0.00217 -0.00158
O26 -0.04964 0.01206 0.00641
Al1 -0.05169 0.00379 -0.02213
Al2 0.01719 -0.03064 0.01501
Al3 -0.03040 -0.01504 0.03527
Al4 0.00405 -0.05392 -0.03433
Zn1 -0.03040 -0.02714 -0.02747
Zn2 -0.00737 0.00664 0.01533
W1 0.05023 0.00768 -0.02565
W2 -0.01287 -0.02132 0.00341
W3 0.30727 0.54764 -0.17223
W4 0.00326 -0.14745 0.03970
W5 0.00689 0.00408 -0.00490
W6 0.00521 0.00759 -0.00297

W3 moved by 0.00228 0.00132 0.01477; energy -85977.885935
O1 -0.00336 -0.03297 0.02986
O2 -0.00431 0.01429 -0.01831
O3 0.02136 -0.00209 -0.02767
O4 -0.01091 -0.01224 -0.01659
O5 0.00692 0.01314 0.01324
O6 -0.16551 -0.03053 0.20395
O7 -0.00060 -0.00692 -0.01160
O8 0.00755 -0.02902 0.05121
O9 0.03934 0.02730 0.10329
O10 -0.00906 -0.00266 -0.01935
O11 0.00528 0.00323 -0.01124
O12 0.00001 0.00439 0.02079
O13 -0.01694 -0.00230 0.02130
O14 0.01186 -0.02795 0.01937
O15 0.05882 0.02714 0.09283
O16 0.00093 -0.00524 -0.01197
O17 -0.00160 0.01427 -0.01878
O18 0.00212 -0.00255 -0.00336
O19 0.00935 -0.00429 0.01821
O20 0.11022 -0.21539 0.25774
O21 -0.00603 0.00775 -0.01774
O22 -0.00333 -0.00708 -0.01185
O23 -0.00825 0.00565 0.02042
O24 0.01136 0.00390 -0.01874
O25 0.00165 0.00022 -0.00589
O26 -0.02334 0.04507 0.03654
Al1 0.05281 0.00173 0.03149
Al2 0.01501 -0.04060 0.03250
Al3 -0.03772 -0.03277 0.03202
Al4 -0.00825 0.06194 0.04183
Zn1 0.02191 0.02022 0.02750
Zn2 -0.01904 0.00360 0.02517
W1 0.01934 0.02278 -0.10596
W2 0.00015 -0.00520 0.03617
W3 -0.05118 0.11917 -0.77585
W4 -0.02128 0.06323 -0.11790
W5 0.00344 -0.00553 0.03003
W6 -0.00871 0.00629 0.04739

W3 moved by -0.00228 -0.00132 -0.01477; energy -85977.885879
O1 0.00224 0.03485 -0.03059
O2 0.00511 -0.01681 0.01930
O3 -0.01510 0.00406 0.02483
O4 0.01285 0.01452 0.02057
O5 -0.00802 -0.01340 -0.01608
O6 0.17393 0.03007 -0.21078
O7 -0.00083 0.00511 0.01116
O8 -0.00925 0.02765 -0.05163
O9 -0.03616 -0.02285 -0.10025
O10 0.00767 0.00131 0.01468
O11 -0.00242 -0.00370 0.01150
O12 0.00232 -0.00296 -0.02299
O13 0.01649 0.00507 -0.02104
O14 -0.01226 0.02907 -0.01882
O15 -0.06776 -0.03391 -0.10169
O16 -0.00117 0.00648 0.01402
O17 0.00268 -0.01354 0.01593
O18 -0.00377 0.00036 0.00435
O19 -0.00917 0.00650 -0.01933
O20 -0.10610 0.20129 -0.25097
O21 0.00510 -0.00937 0.02018
O22 0.00224 0.00490 0.01222
O23 0.01011 -0.00391 -0.02313
O24 -0.01209 -0.00431 0.01804
O25 -0.00045 0.00043 0.00470
O26 0.02496 -0.04423 -0.03805
Al1 -0.05112 -0.00127 -0.02866
Al2 -0.01532 0.04336 -0.03420
Al3 0.03673 0.03258 -0.03299
Al4 0.00520 -0.06313 -0.04400
Zn1 -0.02345 -0.02194 -0.02279
Zn2 0.01670 -0.00309 -0.02187
W1 -0.01898 -0.02232 0.11157
W2 -0.00364 0.00158 -0.03642
W3 0.04415 -0.10432 0.77870
W4 0.02232 -0.06869 0.11872
W5 -0.00015 0.01094 -0.02700
W6 0.00643 -0.00643 -0.04715

W4 moved by 0.01500 0.00000 0.00000; energy -85977.886743
O1 0.06066 -0.09577 0.07274
O2 0.00052 -0.00084 -0.00203
O3 0.00120 0.00206 -0.00117
O4 0.01158 -0.00688 0.00799
O5 -0.02742 -0.00989 -0.01766
O6 0.00678 0.01227 -0.00379
O7 0.01020 -0.00144 -0.00962
O8 0.00770 -0.02702 0.00932
O9 0.03385 0.03262 0.00901
O10 0.00213 0.00401 0.01001
O11 0.00774 -0.00522 -0.00058
O12 0.09188 -0.02342 -0.06048
O13 0.09830 -0.02448 -0.04125
O14 -0.03535 0.01503 -0.01849
O15 0.00604 -0.01995 0.00151
O16 -0.00351 0.00153 -0.00494
O17 0.00719 -0.00045 0.01200
O18 -0.01730 0.00075 0.01174
O19 0.20845 0.14038 0.23303
O20 -0.01516 0.01220 -0.00247
O21 -0.00152 0.00063 0.00073
O22 0.00076 -0.00390 0.01608
O23 -0.03368 -0.00063 0.01672
O24 -0.00579 -0.00031 -0.00075
O25 0.00376 -0.00063 -0.00553
O26 0.00239 0.00335 0.02036
Al1 -0.01826 -0.00044 0.01848
Al2 0.04400 -0.01065 -0.04012
Al3 0.02240 -0.05292 -0.03058
Al4 0.04871 0.02993 -0.03109
Zn1 0.01747 -0.03063 0.03375
Zn2 0.00009 0.00939 -0.00202
W1 0.16916 0.07053 0.02479
W2 -0.01306 0.00542 -0.00155
W3 -0.03111 0.01538 -0.01682
W4 -0.65187 -0.03591 -0.20854
W5 -0.00332 0.00129 -0.00380
W6 -0.00558 -0.00542 0.00505

W4 moved by -0.01500 0.00000 0.00000; energy -85977.886741
O1 -0.06055 0.09684 -0.07246
O2 0.00021 -0.00152 0.00290
O3 0.00523 -0.00009 -0.00179
O4 -0.00961 0.00890 -0.00431
O5 0.02642 0.00992 0.01518
O6 -0.00820 -0.01396 0.00148
O7 -0.01173 -0.00040 0.00918
O8 -0.00919 0.02602 -0.01032
O9 -0.03445 -0.03273 -0.00990
O10 -0.00356 -0.00542 -0.01486
O11 -0.00498 0.00484 0.00079
O12 -0.10044 0.02539 0.06621
O13 -0.08900 0.02334 0.03367
O14 0.03533 -0.01437 0.01942
O15 -0.00717 0.01867 -0.00211
O16 0.00336 -0.00032 0.00696
O17 -0.00611 0.00131 -0.01489
O18 0.01579 -0.00292 -0.01084
O19 -0.20337 -0.13237 -0.22208
O20 0.01362 -0.01190 -0.00044
O21 0.00058 -0.00216 0.00157
O22 -0.00195 0.00171 -0.01604
O23 0.03576 0.00244 -0.01952
O24 0.00514 -0.00018 -0.00008
O25 -0.00263 0.00130 0.00434
O26 -0.00167 -0.00327 -0.02217
Al1 0.02065 0.00028 -0.01512
Al2 -0.04512 0.01388 0.03939
Al3 -0.02375 0.05250 0.02919
Al4 -0.05185 -0.03033 0.02889
Zn1 -0.01929 0.02890 -0.02868
Zn2 -0.00233 -0.00900 0.00554
W1 -0.17114 -0.07122 -0.02064
W2 0.00970 -0.00895 0.00160
W3 0.03545 -0.01439 0.01991
W4 0.65073 0.02992 0.19764
W5 0.00682 0.00400 0.00700
W6 0.00331 0.00529 -0.00459

W4 moved by 0.00728 0.01312 0.00000; energy -85977.885926
O1 -0.06468 0.26528 -0.14408
O2 -0.00073 -0.00182 -0.00180
O3 0.00316 0.00168 -0.00302
O4 -0.00308 0.00697 0.01559
O5 -0.01841 -0.02211 -0.01528
O6 0.00711 -0.00706 -0.01573
O7 0.00637 0.00370 -0.00561
O8 -0.01785 -0.02066 0.00874
O9 0.00650 0.02003 -0.00739
O10 0.00248 0.00200 0.00318
O11 0.00459 -0.00305 -0.00222
O12 0.08089 0.02063 -0.03826
O13 0.00283 0.04444 0.02086
O14 -0.01698 0.01512 -0.01205
O15 -0.02910 -0.02599 -0.01277
O16 0.00577 -0.00408 0.00626
O17 0.00262 0.00466 -0.00271
O18 -0.00720 -0.00052 0.00298
O19 0.19915 0.20108 0.23461
O20 -0.00648 -0.01051 0.00638
O21 0.00228 -0.00425 0.00739
O22 0.00079 -0.00070 0.01021
O23 -0.01591 0.00832 0.02103
O24 -0.00492 0.00075 -0.00039
O25 0.00469 0.00318 -0.00088
O26 -0.00655 0.05287 0.03518
Al1 0.01676 0.04834 -0.03197
Al2 0.01416 -0.00168 -0.01845
Al3 -0.00409 -0.01309 0.00531
Al4 0.02617 0.00386 -0.00990
Zn1 -0.00654 -0.03971 -0.00072
Zn2 0.00330 0.01018 -0.00263
W1 0.13680 0.01408 -0.01938
W2 -0.00775 -0.01224 -0.00141
W3 0.04114 0.12212 0.03273
W4 -0.34258 -0.67812 -0.06002
W5 -0.00374 -0.00264 0.00036
W6 -0.01096 -0.00108 -0.00412

W4 moved by -0.00728 -0.01312 0.00000; energy -85977.886022
O1 0.05711 -0.25240 0.13456
O2 0.00149 -0.00060 0.00275
O3 0.00320 0.00032 0.00016
O4 0.00498 -0.00475 -0.01188
O5 0.01751 0.02211 0.01286
O6 -0.00878 0.00528 0.01365
O7 -0.00793 -0.00557 0.00525
O8 0.01655 0.01950 -0.00991
O9 -0.00660 -0.02422 0.00825
O10 -0.00389 -0.00335 -0.00789
O11 -0.00186 0.00272 0.00245
O12 -0.07982 -0.01815 0.03726
O13 -0.00326 -0.04098 -0.02002
O14 0.01725 -0.01478 0.01307
O15 0.02746 0.02446 0.01237
O16 -0.00600 0.00533 -0.00432
O17 -0.00159 -0.00388 -0.00027
O18 0.00571 -0.00169 -0.00206
O19 -0.18900 -0.19428 -0.21914
O20 0.00462 0.01114 -0.00958
O21 -0.00324 0.00272 -0.00515
O22 -0.00197 -0.00155 -0.01013
O23 0.01808 -0.00672 -0.02397
O24 0.00427 -0.00123 -0.00030
O25 -0.00357 -0.00254 -0.00031
O26 0.00475 -0.05628 -0.03946
Al1 -0.01484 -0.04819 0.03493
Al2 -0.01471 0.00488 0.01723
Al3 0.00271 0.01319 -0.00641
Al4 -0.02969 -0.00496 0.00803
Zn1 0.00484 0.03867 0.00547
Zn2 -0.00557 -0.00976 0.00631
W1 -0.13906 -0.01257 0.02428
W2 0.00446 0.00868 0.00136
W3 -0.03641 -0.12272 -0.02910
W4 0.34688 0.66322 0.05240
W5 0.00719 0.00805 0.00274
W6 0.00875 0.00088 0.00456

W4 moved by 0.00228 0.00132 0.01477; energy -85977.885175
O1 0.07886 -0.18186 0.17046
O2 0.00110 0.00357 -0.00680
O3 0.00662 0.00238 -0.00663
O4 -0.00044 -0.00541 -0.02080
O5 0.00637 0.01132 0.00778
O6 -0.01579 -0.00809 0.02560
O7 0.00223 -0.00745 -0.02799
O8 0.00362 -0.01131 0.02230
O9 0.02823 0.05404 0.04112
O10 -0.00251 -0.00331 -0.01519
O11 -0.00021 0.00235 -0.01248
O12 0.00200 0.02859 0.07178
O13 -0.03873 0.02912 0.08590
O14 0.01238 -0.00307 0.01316
O15 0.02765 0.01231 0.02543
O16 -0.00836 0.00024 -0.01188
O17 -0.00479 0.00678 -0.02211
O18 0.01165 -0.00448 -0.01360
O19 0.29042 0.21787 0.40261
O20 0.00426 -0.00737 0.01095
O21 -0.00262 0.00289 -0.00758
O22 -0.00091 -0.00177 -0.01073
O23 -0.01411 0.01257 0.03298
O24 0.00374 -0.00229 -0.01541
O25 -0.00257 -0.00224 -0.01237
O26 -0.04892 -0.01291 0.04971
Al1 -0.01803 -0.03583 0.03730
Al2 -0.01867 0.00201 0.02216
Al3 -0.01169 0.03462 0.02520
Al4 -0.03095 -0.02538 0.02415
Zn1 0.03897 -0.04318 0.04934
Zn2 -0.00299 0.00638 0.00805
W1 0.04540 -0.03424 -0.13533
W2 0.01235 0.00290 0.06170
W3 -0.03698 -0.00874 -0.10737
W4 -0.31344 -0.03795 -0.82648
W5 -0.00720 0.00466 0.03600
W6 0.00410 0.00223 0.02911

W4 moved by -0.00228 -0.00132 -0.01477; energy -85977.885309
O1 -0.08261 0.19350 -0.17338
O2 -0.00037 -0.00586 0.00753
O3 -0.00015 -0.00038 0.00357
O4 0.00221 0.00747 0.02460
O5 -0.00767 -0.01170 -0.01066
O6 0.01459 0.00651 -0.02808
O7 -0.00360 0.00566 0.02731
O8 -0.00508 0.01002 -0.02312
O9 -0.02831 -0.05543 -0.04084
O10 0.00119 0.00195 0.01055
O11 0.00307 -0.00288 0.01264
O12 -0.00101 -0.02711 -0.07269
O13 0.04295 -0.02761 -0.08789
O14 -0.01253 0.00385 -0.01254
O15 -0.02884 -0.01349 -0.02635
O16 0.00823 0.00086 0.01385
O17 0.00587 -0.00589 0.01927
O18 -0.01335 0.00229 0.01456
O19 -0.26655 -0.19928 -0.37875
O20 -0.00599 0.00770 -0.01376
O21 0.00167 -0.00445 0.00998
O22 -0.00019 -0.00044 0.01106
O23 0.01557 -0.01088 -0.03535
O24 -0.00458 0.00182 0.01463
O25 0.00388 0.00291 0.01124
O26 0.04853 0.01243 -0.05216
Al1 0.02070 0.03668 -0.03388
Al2 0.01829 0.00105 -0.02403
Al3 0.01064 -0.03536 -0.02615
Al4 0.02814 0.02509 -0.02564
Zn1 -0.03999 0.04059 -0.04409
Zn2 0.00079 -0.00578 -0.00471
W1 -0.04456 0.03571 0.14028
W2 -0.01573 -0.00640 -0.06184
W3 0.04096 0.00983 0.11048
W4 0.29017 0.00883 0.80574
W5 0.01035 0.00049 -0.03275
W6 -0.00662 -0.00233 -0.02863

W5 moved by 0.01500 0.00000 0.00000; energy -85977.887287
O1 -0.00076 0.00117 -0.00304
O2 0.05323 -0.08995 0.05936
O3 0.01719 0.01473 -0.00763
O4 -0.01652 -0.00618 -0.01583
O5 0.00961 -0.00638 0.00796
O6 -0.00210 -0.00030 -0.00186
O7 0.04297 -0.03554 -0.05254
O8 0.00558 -0.00594 -0.00521
O9 0.00454 0.00259 0.00835
O10 0.03500 0.02205 0.01524
O11 0.00672 -0.03519 0.01240
O12 0.00953 0.00230 -0.00898
O13 -0.01793 0.00376 0.01267
O14 0.00851 -0.00068 0.01417
O15 -0.00327 0.00007 -0.00574
O16 0.00071 -0.02007 -0.00273
O17 -0.03743 0.01320 -0.02535
O18 0.13451 -0.03710 -0.06496
O19 0.00352 -0.00048 0.01222
O20 -0.00201 0.00184 -0.00124
O21 -0.01259 0.00317 0.01017
O22 0.10002 0.05470 0.11319
O23 -0.00677 0.00055 -0.00509
O24 -0.03744 -0.00047 0.01911
O25 0.06907 0.03942 0.05375
O26 0.00913 -0.00006 -0.00504
Al1 -0.01177 0.00402 0.01249
Al2 0.02284 -0.03360 0.03367
Al3 0.05161 0.03216 -0.02773
Al4 0.02370 -0.05619 -0.03412
Zn1 0.02270 -0.01083 -0.02526
Zn2 0.00841 0.03191 0.01170
W1 -0.01738 0.00498 -0.00037
W2 0.15911 0.08607 0.03702
W3 -0.00469 -0.00164 0.00469
W4 -0.00476 -0.00600 -0.00774
W5 -0.57942 -0.00551 -0.10545
W6 -0.04334 0.03337 -0.03221

W5 moved by -0.01500 0.00000 0.00000; energy -85977.887209
O1 -0.00034 0.00042 0.00256
O2 -0.05390 0.08941 -0.05954
O3 -0.01069 -0.01284 0.00458
O4 0.01823 0.00812 0.01954
O5 -0.01089 0.00640 -0.01025
O6 0.00079 -0.00138 -0.00052
O7 -0.03634 0.03310 0.04609
O8 -0.00703 0.00469 0.00426
O9 -0.00474 -0.00440 -0.00859
O10 -0.03580 -0.02471 -0.01934
O11 -0.00392 0.03450 -0.01211
O12 -0.00697 -0.00092 0.00681
O13 0.01719 -0.00111 -0.01211
O14 -0.00864 0.00118 -0.01336
O15 0.00204 -0.00125 0.00489
O16 -0.00106 0.02133 0.00451
O17 0.03830 -0.01247 0.02227
O18 -0.14988 0.03977 0.07695
O19 -0.00333 0.00252 -0.01323
O20 0.00030 -0.00151 -0.00161
O21 0.01151 -0.00480 -0.00781
O22 -0.10364 -0.05983 -0.11911
O23 0.00858 0.00117 0.00250
O24 0.03685 0.00005 -0.01976
O25 -0.06629 -0.03524 -0.05222
O26 -0.00770 0.00129 0.00423
Al1 0.01452 -0.00275 -0.00977
Al2 -0.02326 0.03640 -0.03562
Al3 -0.05294 -0.03264 0.02689
Al4 -0.02676 0.05594 0.03257
Zn1 -0.02402 0.00885 0.02961
Zn2 -0.01040 -0.03111 -0.00819
W1 0.01763 -0.00412 0.00485
W2 -0.16074 -0.08815 -0.03681
W3 0.00879 0.00283 -0.00146
W4 0.00538 0.00086 0.00788
W5 0.58826 0.00370 0.10735
W6 0.04093 -0.03335 0.03313

W5 moved by 0.00728 0.01312 0.00000; energy -85977.885993
O1 -0.00290 0.00059 -0.00374
O2 -0.05571 0.29129 -0.15111
O3 0.01843 -0.00441 -0.01608
O4 -0.01314 -0.01786 -0.01068
O5 -0.00337 0.00694 0.01238
O6 -0.00005 -0.00086 -0.00338
O7 0.05571 0.01908 -0.02905
O8 0.00348 -0.00438 -0.00696
O9 0.00375 0.00095 0.00275
O10 0.01482 0.00851 0.00890
O11 -0.01943 -0.02972 0.01599
O12 0.00770 0.00850 -0.00676
O13 -0.00780 0.00249 0.00365
O14 0.00250 0.00654 -0.00221
O15 0.00574 -0.00593 0.00469
O16 -0.03312 -0.02846 -0.01529
O17 -0.01730 0.01140 -0.01525
O18 0.01310 0.03666 0.00515
O19 0.00158 0.00162 0.00639
O20 0.00408 -0.00370 0.00742
O21 -0.01263 -0.01909 0.02182
O22 0.07801 0.10495 0.09329
O23 -0.00824 0.00100 -0.00906
O24 -0.02080 0.00746 0.02215
O25 0.07194 0.11918 0.08087
O26 0.00761 0.00362 -0.00049
Al1 0.02411 0.05099 -0.03589
Al2 -0.00397 -0.06326 -0.00143
Al3 0.02531 0.00962 -0.00852
Al4 -0.00579 -0.01728 0.00178
Zn1 0.00590 -0.00240 -0.01067
Zn2 0.02034 0.04314 0.01929
W1 -0.01027 -0.01302 0.00473
W2 0.12861 0.01674 -0.02181
W3 -0.01077 0.00340 -0.00304
W4 -0.00331 -0.00899 -0.00121
W5 -0.29249 -0.70099 0.03904
W6 0.02839 0.16567 0.00242

W5 moved by -0.00728 -0.01312 0.00000; energy -85977.885915
O1 0.00174 0.00108 0.00315
O2 0.06390 -0.30705 0.16254
O3 -0.01172 0.00648 0.01293
O4 0.01475 0.01999 0.01449
O5 0.00219 -0.00717 -0.01482
O6 -0.00119 -0.00084 0.00092
O7 -0.05691 -0.02173 0.02800
O8 -0.00488 0.00309 0.00585
O9 -0.00397 -0.00281 -0.00309
O10 -0.01589 -0.00854 -0.01401
O11 0.02199 0.02907 -0.01539
O12 -0.00510 -0.00705 0.00447
O13 0.00704 0.00021 -0.00307
O14 -0.00254 -0.00592 0.00311
O15 -0.00698 0.00475 -0.00559
O16 0.03322 0.02978 0.01694
O17 0.01801 -0.01043 0.01214
O18 -0.01443 -0.03949 -0.00460
O19 -0.00141 0.00044 -0.00740
O20 -0.00577 0.00402 -0.01024
O21 0.01164 0.01721 -0.01906
O22 -0.08449 -0.11044 -0.10300
O23 0.00993 0.00071 0.00618
O24 0.01975 -0.00784 -0.02268
O25 -0.06235 -0.10824 -0.07459
O26 -0.00615 -0.00235 -0.00035
Al1 -0.02119 -0.05029 0.03917
Al2 0.00347 0.06537 -0.00016
Al3 -0.02633 -0.00940 0.00728
Al4 0.00286 0.01644 -0.00369
Zn1 -0.00749 0.00048 0.01521
Zn2 -0.02229 -0.04196 -0.01594
W1 0.01043 0.01394 0.00002
W2 -0.12940 -0.02056 0.02154
W3 0.01479 -0.00211 0.00638
W4 0.00399 0.00371 0.00147
W5 0.28212 0.71034 -0.04125
W6 -0.03131 -0.16288 -0.00284

W5 moved by 0.00228 0.00132 0.01477; energy -85977.886166
O1 -0.00126 0.00614 -0.00808
O2 0.06755 -0.18935 0.15723
O3 -0.00758 -0.00719 0.02205
O4 0.00843 0.01507 0.01824
O5 -0.00375 -0.00590 -0.02076
O6 0.00323 0.00039 -0.00718
O7 0.01806 0.02865 0.05514
O8 0.00089 -0.00012 -0.01992
O9 -0.00168 -0.00374 -0.01122
O10 0.03047 0.04433 0.05165
O11 -0.00360 -0.01832 0.02930
O12 0.00654 -0.00198 -0.03013
O13 0.01271 -0.00136 -0.01232
O14 -0.00694 0.00827 -0.02077
O15 -0.00699 -0.00025 -0.01335
O16 0.02224 0.01222 0.01964
O17 0.01557 -0.01169 0.02154
O18 -0.06622 0.02270 0.09435
O19 -0.00212 0.00060 -0.01083
O20 -0.00459 0.00368 -0.00924
O21 -0.00428 -0.01329 0.02784
O22 0.14139 0.09518 0.25258
O23 0.00021 -0.00171 -0.02504
O24 -0.02130 0.00859 0.02739
O25 0.01722 0.00533 0.09381
O26 -0.00267 -0.00090 -0.01322
Al1 -0.01428 -0.03540 0.02896
Al2 0.04915 -0.04794 0.06520
Al3 -0.03305 -0.02016 0.01841
Al4 -0.02119 0.03413 0.02308
Zn1 -0.01052 0.00209 0.01687
Zn2 0.01808 0.04399 0.02793
W1 0.01013 -0.00055 0.07037
W2 0.01667 -0.03404 -0.13065
W3 0.00351 0.00601 0.02890
W4 -0.00568 -0.00188 0.03411
W5 -0.18411 0.04147 -0.71352
W6 -0.04021 0.01690 -0.13833

W5 moved by -0.00228 -0.00132 -0.01477; energy -85977.886000
O1 0.00014 -0.00464 0.00779
O2 -0.06511 0.17863 -0.15513
O3 0.01395 0.00908 -0.02504
O4 -0.00650 -0.01287 -0.01418
O5 0.00267 0.00589 0.01846
O6 -0.00460 -0.00209 0.00495
O7 -0.01933 -0.03059 -0.05650
O8 -0.00245 -0.00096 0.01910
O9 0.00134 0.00190 0.01087
O10 -0.03241 -0.04619 -0.05729
O11 0.00633 0.01817 -0.02937
O12 -0.00420 0.00328 0.02840
O13 -0.01330 0.00403 0.01290
O14 0.00689 -0.00782 0.02172
O15 0.00578 -0.00082 0.01267
O16 -0.02261 -0.01094 -0.01767
O17 -0.01467 0.01242 -0.02442
O18 0.05916 -0.02411 -0.09177
O19 0.00222 0.00146 0.00964
O20 0.00291 -0.00338 0.00635
O21 0.00341 0.01183 -0.02585
O22 -0.15780 -0.10823 -0.27268
O23 0.00187 0.00344 0.02258
O24 0.02114 -0.00915 -0.02866
O25 -0.01188 -0.00029 -0.09274
O26 0.00392 0.00215 0.01230
Al1 0.01688 0.03592 -0.02655
Al2 -0.05095 0.05220 -0.06792
Al3 0.03166 0.01976 -0.02013
Al4 0.01796 -0.03429 -0.02531
Zn1 0.00888 -0.00399 -0.01194
Zn2 -0.02055 -0.04420 -0.02464
W1 -0.00995 0.00142 -0.06571
W2 -0.02067 0.03029 0.13145
W3 0.00082 -0.00493 -0.02582
W4 0.00675 -0.00313 -0.03411
W5 0.20374 -0.02197 0.73417
W6 0.03858 -0.01731 0.14013

W6 moved by 0.01500 0.00000 0.00000; energy -85977.886124
O1 -0.00435 0.00808 -0.01090
O2 -0.00824 -0.01643 0.00744
O3 0.33731 -0.01275 -0.20902
O4 -0.03492 0.00242 -0.01575
O5 -0.00800 -0.00989 -0.01126
O6 0.00868 0.00099 -0.00748
O7 0.01588 0.01662 0.00204
O8 -0.00521 -0.00469 0.01134
O9 -0.00129 0.00393 -0.00155
O10 0.03235 -0.02772 0.00137
O11 0.07308 -0.00135 -0.03586
O12 0.00501 -0.00333 -0.00923
O13 -0.00254 0.00064 -0.00146
O14 0.00478 -0.01404 0.01448
O15 -0.00748 0.00419 0.01164
O16 0.09386 0.04994 0.06217
O17 0.00556 0.02156 -0.01370
O18 -0.00142 -0.02799 0.00223
O19 0.00019 0.00429 0.00291
O20 -0.00703 0.00317 -0.00852
O21 0.06131 -0.04724 0.03800
O22 -0.00167 -0.02395 0.00483
O23 0.00204 0.00124 -0.00229
O24 -0.02125 0.00429 0.00890
O25 0.05136 -0.00774 0.00884
O26 0.00183 0.00109 -0.00125
Al1 0.04731 0.00497 0.03135
Al2 0.02628 0.02570 0.02177
Al3 -0.01064 0.02703 0.02186
Al4 0.05011 0.04228 -0.04994
Zn1 0.00266 -0.01349 0.00660
Zn2 -0.00112 0.03877 -0.03865
W1 -0.00092 0.01806 0.00069
W2 0.06498 -0.12462 0.04761
W3 0.00663 -0.00928 -0.00582
W4 -0.00408 -0.01142 0.00711
W5 -0.04054 0.06057 -0.03743
W6 -0.73048 0.01607 0.14696

W6 moved by -0.01500 0.00000 0.00000; energy -85977.886095
O1 0.00325 -0.00643 0.01037
O2 0.00894 0.01359 -0.00643
O3 -0.35359 0.01442 0.22748
O4 0.03678 -0.00003 0.01961
O5 0.00679 0.00958 0.00853
O6 -0.01002 -0.00266 0.00511
O7 -0.01730 -0.01824 -0.00237
O8 0.00361 0.00346 -0.01205
O9 0.00092 -0.00577 0.00109
O10 -0.03458 0.02496 -0.00664
O11 -0.06201 -0.00206 0.03196
O12 -0.00250 0.00465 0.00699
O13 0.00194 0.00203 0.00190
O14 -0.00491 0.01453 -0.01360
O15 0.00615 -0.00529 -0.01255
O16 -0.09181 -0.04498 -0.05582
O17 -0.00451 -0.02082 0.01070
O18 -0.00033 0.02579 -0.00108
O19 -0.00005 -0.00217 -0.00403
O20 0.00524 -0.00282 0.00557
O21 -0.06210 0.04579 -0.03486
O22 0.00059 0.02152 -0.00456
O23 -0.00004 0.00049 -0.00053
O24 0.02048 -0.00464 -0.00951
O25 -0.05046 0.00859 -0.00985
O26 -0.00052 0.00013 0.00041
Al1 -0.04428 -0.00449 -0.02779
Al2 -0.02672 -0.02261 -0.02333
Al3 0.00912 -0.02738 -0.02287
Al4 -0.05320 -0.04272 0.04850
Zn1 -0.00412 0.01116 -0.00150
Zn2 -0.00166 -0.03741 0.04148
W1 0.00122 -0.01687 0.00409
W2 -0.06773 0.11930 -0.04765
W3 -0.00215 0.01045 0.00913
W4 0.00480 0.00620 -0.00675
W5 0.04374 -0.05446 0.03996
W6 0.74105 -0.01484 -0.16906

W6 moved by 0.00728 0.01312 0.00000; energy -85977.886922
O1 -0.00337 0.01085 -0.01030
O2 -0.00901 -0.03947 0.02222
O3 0.18403 0.03808 -0.13527
O4 -0.01542 0.00656 -0.00082
O5 -0.01193 -0.01472 -0.01472
O6 0.01307 -0.00044 -0.01531
O7 0.03275 -0.00993 -0.01355
O8 -0.00439 -0.00433 0.00590
O9 0.00380 0.00027 0.00264
O10 0.04335 0.03870 0.03855
O11 -0.01751 0.04930 -0.00925
O12 0.00312 -0.00693 -0.01476
O13 -0.00248 -0.00062 0.00137
O14 0.00243 -0.01114 0.01380
O15 -0.00096 0.00207 0.00575
O16 0.07329 0.07459 0.05470
O17 0.01577 -0.02093 0.00074
O18 -0.01910 -0.02570 0.01413
O19 0.00062 0.00147 -0.00131
O20 -0.00978 0.00836 -0.01543
O21 -0.02889 0.17040 -0.14825
O22 -0.01707 -0.03039 -0.01332
O23 -0.00715 -0.00654 0.00622
O24 -0.01710 -0.00349 -0.00303
O25 0.01720 0.01150 -0.02595
O26 0.00003 -0.00190 0.00137
Al1 0.05782 -0.00213 0.02628
Al2 0.03887 0.03570 0.03922
Al3 -0.00729 0.05722 0.03416
Al4 0.03122 0.01276 -0.03747
Zn1 -0.01619 0.02164 -0.01046
Zn2 0.03621 0.01280 -0.03095
W1 0.01102 0.02147 -0.00695
W2 -0.03619 -0.03185 0.03274
W3 -0.00152 -0.00863 0.00488
W4 -0.00643 -0.00521 0.00607
W5 0.01051 0.17735 -0.01953
W6 -0.34328 -0.52676 0.21591

W6 moved by -0.00728 -0.01312 0.00000; energy -85977.886955
O1 0.00228 -0.00933 0.00992
O2 0.00963 0.03728 -0.02152
O3 -0.18043 -0.03220 0.13554
O4 0.01733 -0.00451 0.00481
O5 0.01087 0.01468 0.01231
O6 -0.01443 -0.00121 0.01306
O7 -0.03439 0.00815 0.01322
O8 0.00285 0.00321 -0.00676
O9 -0.00413 -0.00209 -0.00303
O10 -0.04936 -0.04731 -0.04998
O11 0.01975 -0.04886 0.00979
O12 -0.00065 0.00834 0.01275
O13 0.00190 0.00329 -0.00092
O14 -0.00257 0.01167 -0.01302
O15 -0.00033 -0.00321 -0.00664
O16 -0.06640 -0.06731 -0.04430
O17 -0.01449 0.02124 -0.00364
O18 0.01744 0.02343 -0.01314
O19 -0.00048 0.00057 0.00016
O20 0.00812 -0.00812 0.01267
O21 0.02538 -0.16709 0.14260
O22 0.01593 0.02848 0.01367
O23 0.00908 0.00829 -0.00890
O24 0.01660 0.00308 0.00234
O25 -0.01529 -0.01177 0.02569
O26 0.00126 0.00315 -0.00221
Al1 -0.05531 0.00262 -0.02310
Al2 -0.04000 -0.03313 -0.04169
Al3 0.00598 -0.05777 -0.03507
Al4 -0.03429 -0.01288 0.03575
Zn1 0.01456 -0.02374 0.01533
Zn2 -0.03854 -0.01245 0.03409
W1 -0.01075 -0.02060 0.01161
W2 0.03278 0.02907 -0.03340
W3 0.00593 0.00984 -0.00175
W4 0.00726 0.00009 -0.00585
W5 -0.00695 -0.17464 0.02309
W6 0.34386 0.52171 -0.21344

W6 moved by 0.00228 0.00132 0.01477; energy -85977.886434
O1 -0.00736 0.01728 -0.02108
O2 -0.00642 -0.03414 0.02354
O3 -0.17684 -0.01035 0.17693
O4 0.00767 0.01658 0.02263
O5 -0.01278 -0.01492 -0.02101
O6 0.01837 -0.00212 -0.02876
O7 -0.00598 0.00347 0.02714
O8 0.00682 0.00070 -0.01517
O9 -0.00686 -0.00379 -0.01387
O10 0.02128 -0.00546 0.08123
O11 0.01738 -0.03166 0.04826
O12 0.00345 -0.00637 -0.01608
O13 0.00291 0.00005 -0.00255
O14 -0.00350 0.01418 -0.01625
O15 0.00089 -0.00559 -0.01362
O16 0.06622 0.05116 0.10765
O17 0.01276 -0.03098 0.02596
O18 -0.01292 -0.00221 0.02035
O19 -0.00369 -0.00298 -0.01121
O20 -0.01115 0.00915 -0.02059
O21 0.06319 -0.19376 0.23624
O22 0.01220 -0.00729 0.02613
O23 0.01002 0.00481 -0.01925
O24 -0.02023 -0.00355 0.01967
O25 -0.00203 0.04833 0.04852
O26 -0.00028 0.00185 -0.00645
Al1 0.05741 -0.00220 0.03434
Al2 0.03027 0.02998 0.03682
Al3 -0.01345 0.06224 0.03994
Al4 -0.03796 -0.02695 0.02600
Zn1 0.01329 -0.03034 0.02671
Zn2 -0.04852 -0.01829 0.02982
W1 0.00583 -0.00322 0.04085
W2 0.00966 0.03834 -0.11311
W3 -0.00610 0.00679 0.04900
W4 0.00403 -0.01129 0.03024
W5 -0.03389 0.04722 -0.14071
W6 0.04635 0.09531 -0.71822

W6 moved by -0.00228 -0.00132 -0.01477; energy -85977.886412
O1 0.00617 -0.01559 0.02057
O2 0.00708 0.03155 -0.02252
O3 0.17544 0.01233 -0.17867
O4 -0.00590 -0.01438 -0.01851
O5 0.01156 0.01469 0.01848
O6 -0.01956 0.00045 0.02636
O7 0.00467 -0.00535 -0.02771
O8 -0.00833 -0.00185 0.01422
O9 0.00663 0.00194 0.01355
O10 -0.02570 -0.00104 -0.09007
O11 -0.01507 0.03177 -0.04853
O12 -0.00098 0.00777 0.01395
O13 -0.00357 0.00262 0.00314
O14 0.00339 -0.01359 0.01710
O15 -0.00204 0.00447 0.01279
O16 -0.05850 -0.04259 -0.09780
O17 -0.01149 0.03142 -0.02872
O18 0.01107 0.00001 -0.01910
O19 0.00381 0.00505 0.01002
O20 0.00949 -0.00881 0.01772
O21 -0.06599 0.20686 -0.24439
O22 -0.01338 0.00495 -0.02609
O23 -0.00824 -0.00320 0.01662
O24 0.01966 0.00313 -0.02054
O25 0.00343 -0.04780 -0.04896
O26 0.00158 -0.00061 0.00566
Al1 -0.05416 0.00276 -0.03128
Al2 -0.03110 -0.02730 -0.03845
Al3 0.01210 -0.06201 -0.04102
Al4 0.03473 0.02652 -0.02816
Zn1 -0.01512 0.02880 -0.02182
Zn2 0.04675 0.01908 -0.02639
W1 -0.00543 0.00414 -0.03624
W2 -0.01338 -0.04174 0.11293
W3 0.01022 -0.00563 -0.04574
W4 -0.00315 0.00608 -0.03002
W5 0.03727 -0.04164 0.14381
W6 -0.04391 -0.11328 0.72383
```

The force constants are Φ(iα, jβ) = −ΔF(jβ)/Δu(iα), with the forces at rest taken off. In the first cell the force on O1 changes by -0.15356 eV/Å along its shift, so its spring that way is 0.15356/0.015 = 10.237 eV/Å² from this one sense. The two senses are averaged, and symmetry supplies the other atoms.

An exact Φ is symmetric, and each row sums to zero over the atoms, since moving the whole crystal costs nothing. The raw one is asymmetric by 0.0013 eV/Å² in root mean square and 0.025 at most, and its sums miss zero by up to 0.0054. Both faults were taken out. That repair, weighted by the masses and applied to a mode's eigenvector, measures the mode's noise, which is taken as no less than the root-mean-square asymmetry divided by the mode's mean mass, weighted by the squared displacements. For the lowest mode its size is 0.000101 eV/Å²/amu, which is worth 521.47 × √0.000101 = 5.2 cm⁻¹. A mode whose frequency is under its own noise can't be told from zero.

Each site's own block of Φ gives the springs that hold it when all other atoms stand still, and the frequencies at which it would rattle alone:

| Site | Atoms | Principal springs (eV/Å²) | Lone frequencies (cm⁻¹) |
| --- | --- | --- | --- |
| O1 | 1 | 5.23 10.08 46.10 | 298 414 885 |
| O2 | 1 | 5.04 8.93 46.12 | 293 390 885 |
| O3 | 1 | 6.32 8.96 47.71 | 328 390 901 |
| O4 | 1 | 8.59 14.74 31.63 | 382 501 733 |
| O5 | 1 | 8.12 13.23 32.38 | 371 474 742 |
| O6 | 1 | 6.25 9.84 47.09 | 326 409 895 |
| O7 | 1 | 6.78 19.30 21.06 | 340 573 598 |
| O8 | 1 | 7.08 16.04 27.56 | 347 522 684 |
| O9 | 1 | 6.64 12.61 29.09 | 336 463 703 |
| O10 | 1 | 7.53 11.87 26.41 | 358 449 670 |
| O11 | 1 | 5.94 17.26 28.01 | 318 542 690 |
| O12 | 1 | 7.50 15.58 29.02 | 357 515 702 |
| O13 | 1 | 9.13 12.62 26.87 | 394 463 676 |
| O14 | 1 | 6.11 10.48 44.90 | 322 422 874 |
| O15 | 1 | 8.12 15.26 25.53 | 372 509 659 |
| O16 | 1 | 8.04 13.92 26.11 | 370 486 666 |
| O17 | 1 | 5.85 10.71 43.61 | 315 427 861 |
| O18 | 1 | 9.21 10.63 28.56 | 396 425 697 |
| O19 | 1 | 4.53 6.52 45.40 | 277 333 878 |
| O20 | 1 | 5.28 6.05 44.09 | 300 321 866 |
| O21 | 1 | 4.45 5.25 40.17 | 275 299 826 |
| O22 | 1 | 5.70 13.03 36.37 | 311 471 786 |
| O23 | 1 | 6.74 10.91 30.39 | 338 431 719 |
| O24 | 1 | 5.57 6.75 45.82 | 308 339 882 |
| O25 | 1 | 13.73 14.35 21.38 | 483 494 603 |
| O26 | 1 | 9.23 13.88 25.72 | 396 486 661 |
| Al1 | 1 | 12.08 18.92 21.27 | 349 437 463 |
| Al2 | 1 | 12.65 15.01 19.94 | 357 389 448 |
| Al3 | 1 | 15.58 18.11 21.82 | 396 427 469 |
| Al4 | 1 | 15.78 17.69 21.71 | 399 422 468 |
| Zn1 | 1 | 5.60 7.61 14.07 | 153 178 242 |
| Zn2 | 1 | 2.01 9.81 23.93 | 91 202 316 |
| W1 | 1 | 41.35 46.36 53.11 | 247 262 280 |
| W2 | 1 | 37.94 47.66 55.17 | 237 266 286 |
| W3 | 1 | 35.05 50.71 61.35 | 228 274 301 |
| W4 | 1 | 33.21 50.56 63.04 | 222 273 305 |
| W5 | 1 | 34.43 47.34 59.34 | 226 265 296 |
| W6 | 1 | 31.42 46.22 63.35 | 216 261 306 |

### The modes

Dividing Φ by the square roots of the two masses gives the dynamical matrix, whose eigenvalues are the squared frequencies. Three are the crystal's rigid translations, which leaves 111 optical modes. The matrix was first split by the point group's representations, so that each mode has a label however close two frequencies lie. By symmetry the optical modes are 111A, allowed in both Raman and infrared spectra.

For the highest mode the eigenvalue is 3.5444 eV/Å²/amu, and 521.47 × √3.5444 = 981.8 cm⁻¹. These are transverse frequencies, without the field of a long polar wave. The number of atoms that take part is the inverse of the sum of the squares of their shares of the kinetic energy.

| Mode | cm⁻¹ | THz | Symmetry | Allowed in | Atoms taking part | Kinetic energy and motion |
| --- | --- | --- | --- | --- | --- | --- |
| 1 | 64.2 | 1.92 | A | Raman and infrared | 1.4 | Zn 84% |
| 2 | 72.7 | 2.18 | A | Raman and infrared | 9.4 | W 67%, O 19% |
| 3 | 88.4 | 2.65 | A | Raman and infrared | 8.4 | W 68%, O 19% |
| 4 | 99.5 | 2.98 | A | Raman and infrared | 7.1 | W 66%, Zn 19% |
| 5 | 106.2 | 3.18 | A | Raman and infrared | 7.5 | W 76% |
| 6 | 111.9 | 3.35 | A | Raman and infrared | 4.7 | W 80% |
| 7 | 115.2 | 3.45 | A | Raman and infrared | 7.4 | W 71% |
| 8 | 125.1 | 3.75 | A | Raman and infrared | 10.3 | W 57%, O 19%, Zn 19% |
| 9 | 127.3 | 3.82 | A | Raman and infrared | 8.5 | W 73%, O 16% |
| 10 | 131.1 | 3.93 | A | Raman and infrared | 6.1 | W 75%, O 18% |
| 11 | 141.0 | 4.23 | A | Raman and infrared | 6.2 | W 55%, Zn 33% |
| 12 | 144.7 | 4.34 | A | Raman and infrared | 9.3 | W 53%, Zn 30% |
| 13 | 159.2 | 4.77 | A | Raman and infrared | 9.6 | W 55%, O 22%, Zn 20% |
| 14 | 167.2 | 5.01 | A | Raman and infrared | 8.6 | W 51%, O 25%, Zn 22% |
| 15 | 176.6 | 5.29 | A | Raman and infrared | 11.5 | W 52%, Zn 23%, O 22% |
| 16 | 177.2 | 5.31 | A | Raman and infrared | 9.3 | W 49%, O 25%, Zn 23% |
| 17 | 179.9 | 5.39 | A | Raman and infrared | 9.9 | W 40%, O 31%, Zn 23% |
| 18 | 193.6 | 5.80 | A | Raman and infrared | 16.2 | O 65%, W 25% |
| 19 | 195.0 | 5.84 | A | Raman and infrared | 15.0 | O 50%, W 44% |
| 20 | 195.6 | 5.87 | A | Raman and infrared | 25.4 | O 57%, W 26% |
| 21 | 209.2 | 6.27 | A | Raman and infrared | 16.8 | O 70%, W 19% |
| 22 | 210.9 | 6.32 | A | Raman and infrared | 17.0 | O 51%, W 34% |
| 23 | 221.9 | 6.65 | A | Raman and infrared | 22.1 | O 61%, Al 20% |
| 24 | 223.3 | 6.69 | A | Raman and infrared | 13.3 | O 50%, Zn 25%, W 20% |
| 25 | 227.3 | 6.81 | A | Raman and infrared | 20.4 | O 61%, W 18%, Al 17% |
| 26 | 231.2 | 6.93 | A | Raman and infrared | 14.1 | O 59%, W 24% |
| 27 | 238.1 | 7.14 | A | Raman and infrared | 9.0 | O 74%, Zn 15% |
| 28 | 245.4 | 7.36 | A | Raman and infrared | 12.1 | O 39%, Zn 26%, W 23% |
| 29 | 248.8 | 7.46 | A | Raman and infrared | 19.9 | O 75% |
| 30 | 252.5 | 7.57 | A | Raman and infrared | 18.3 | O 75%, W 18% |
| 31 | 261.4 | 7.84 | A | Raman and infrared | 19.5 | O 74% |
| 32 | 263.0 | 7.88 | A | Raman and infrared | 17.4 | O 62%, Al 20% |
| 33 | 267.1 | 8.01 | A | Raman and infrared | 18.6 | O 74% |
| 34 | 269.6 | 8.08 | A | Raman and infrared | 14.7 | O 81% |
| 35 | 275.7 | 8.27 | A | Raman and infrared | 14.4 | O 78% |
| 36 | 283.5 | 8.50 | A | Raman and infrared | 16.7 | O 86% |
| 37 | 285.1 | 8.55 | A | Raman and infrared | 12.0 | O 80% |
| 38 | 290.0 | 8.69 | A | Raman and infrared | 20.9 | O 85% |
| 39 | 298.3 | 8.94 | A | Raman and infrared | 23.4 | O 66% |
| 40 | 303.8 | 9.11 | A | Raman and infrared | 16.8 | O 77%, Al 18% |
| 41 | 306.6 | 9.19 | A | Raman and infrared | 16.7 | O 85% |
| 42 | 308.5 | 9.25 | A | Raman and infrared | 16.3 | O 66%, Al 26% |
| 43 | 320.1 | 9.59 | A | Raman and infrared | 17.1 | O 71%, Al 23% |
| 44 | 327.0 | 9.80 | A | Raman and infrared | 16.2 | O 85% |
| 45 | 330.9 | 9.92 | A | Raman and infrared | 17.6 | O 75%, Al 19% |
| 46 | 338.1 | 10.14 | A | Raman and infrared | 18.6 | O 81% |
| 47 | 343.2 | 10.29 | A | Raman and infrared | 14.5 | O 73%, Al 21% |
| 48 | 345.6 | 10.36 | A | Raman and infrared | 16.6 | O 68%, Al 25% |
| 49 | 350.4 | 10.50 | A | Raman and infrared | 16.0 | O 80% |
| 50 | 357.2 | 10.71 | A | Raman and infrared | 16.1 | O 92% |
| 51 | 367.0 | 11.00 | A | Raman and infrared | 14.9 | O 79%, Al 16% |
| 52 | 374.3 | 11.22 | A | Raman and infrared | 18.9 | O 72%, Al 22% |
| 53 | 378.8 | 11.36 | A | Raman and infrared | 13.9 | O 74%, Al 20% |
| 54 | 383.3 | 11.49 | A | Raman and infrared | 14.2 | O 65%, Al 30% |
| 55 | 386.1 | 11.57 | A | Raman and infrared | 12.2 | O 68%, Al 26% |
| 56 | 390.2 | 11.70 | A | Raman and infrared | 13.5 | O 81%, Al 15% |
| 57 | 396.6 | 11.89 | A | Raman and infrared | 14.8 | O 80%, Al 18% |
| 58 | 398.7 | 11.95 | A | Raman and infrared | 14.0 | O 74%, Al 23% |
| 59 | 401.9 | 12.05 | A | Raman and infrared | 18.4 | O 64%, Al 29% |
| 60 | 414.7 | 12.43 | A | Raman and infrared | 14.8 | O 76%, Al 20% |
| 61 | 418.7 | 12.55 | A | Raman and infrared | 18.2 | O 78%, Al 17% |
| 62 | 428.9 | 12.86 | A | Raman and infrared | 13.3 | O 64%, Al 34% |
| 63 | 434.4 | 13.02 | A | Raman and infrared | 20.9 | O 73%, Al 21% |
| 64 | 439.8 | 13.19 | A | Raman and infrared | 14.4 | O 75%, Al 21% |
| 65 | 445.9 | 13.37 | A | Raman and infrared | 11.0 | O 64%, Al 33%; stretches Al–O |
| 66 | 450.1 | 13.49 | A | Raman and infrared | 15.6 | O 75%, Al 20% |
| 67 | 451.5 | 13.53 | A | Raman and infrared | 15.7 | O 85% |
| 68 | 459.5 | 13.78 | A | Raman and infrared | 20.4 | O 79%, Al 19% |
| 69 | 467.8 | 14.02 | A | Raman and infrared | 14.5 | O 87% |
| 70 | 476.7 | 14.29 | A | Raman and infrared | 14.9 | O 89% |
| 71 | 481.4 | 14.43 | A | Raman and infrared | 15.2 | O 83%, Al 15% |
| 72 | 492.3 | 14.76 | A | Raman and infrared | 13.4 | O 82% |
| 73 | 495.4 | 14.85 | A | Raman and infrared | 11.8 | O 92% |
| 74 | 501.8 | 15.04 | A | Raman and infrared | 14.5 | O 77%, Al 19% |
| 75 | 503.2 | 15.09 | A | Raman and infrared | 14.6 | O 85% |
| 76 | 515.1 | 15.44 | A | Raman and infrared | 14.4 | O 72%, Al 25%; stretches Al–O |
| 77 | 521.3 | 15.63 | A | Raman and infrared | 12.6 | O 59%, Al 38%; stretches Al–O |
| 78 | 528.2 | 15.84 | A | Raman and infrared | 15.6 | O 83% |
| 79 | 532.5 | 15.96 | A | Raman and infrared | 17.2 | O 75%, Al 22% |
| 80 | 534.4 | 16.02 | A | Raman and infrared | 13.2 | O 88% |
| 81 | 537.9 | 16.12 | A | Raman and infrared | 11.6 | O 88% |
| 82 | 547.6 | 16.42 | A | Raman and infrared | 13.1 | O 71%, Al 26%; stretches Al–O and W–O |
| 83 | 561.6 | 16.84 | A | Raman and infrared | 11.2 | O 63%, Al 34%; stretches Al–O |
| 84 | 570.4 | 17.10 | A | Raman and infrared | 10.3 | O 74%, Al 24%; stretches Al–O |
| 85 | 579.7 | 17.38 | A | Raman and infrared | 11.2 | O 82%, Al 16%; stretches W–O and Al–O |
| 86 | 589.1 | 17.66 | A | Raman and infrared | 5.3 | O 87%; stretches W–O |
| 87 | 607.2 | 18.20 | A | Raman and infrared | 10.6 | O 95%; stretches W–O |
| 88 | 619.5 | 18.57 | A | Raman and infrared | 10.8 | O 91%; stretches W–O |
| 89 | 636.1 | 19.07 | A | Raman and infrared | 10.0 | O 93%; stretches W–O |
| 90 | 653.5 | 19.59 | A | Raman and infrared | 9.9 | O 91%; stretches W–O |
| 91 | 677.8 | 20.32 | A | Raman and infrared | 11.0 | O 93%; stretches W–O |
| 92 | 696.8 | 20.89 | A | Raman and infrared | 7.9 | O 94%; stretches W–O |
| 93 | 702.2 | 21.05 | A | Raman and infrared | 8.0 | O 96%; stretches W–O |
| 94 | 713.2 | 21.38 | A | Raman and infrared | 7.7 | O 93%; stretches W–O |
| 95 | 725.9 | 21.76 | A | Raman and infrared | 7.7 | O 94%; stretches W–O |
| 96 | 738.9 | 22.15 | A | Raman and infrared | 10.6 | O 91%; stretches W–O |
| 97 | 750.2 | 22.49 | A | Raman and infrared | 11.7 | O 93%; stretches W–O |
| 98 | 757.1 | 22.70 | A | Raman and infrared | 9.8 | O 95%; stretches W–O |
| 99 | 793.8 | 23.80 | A | Raman and infrared | 8.7 | O 95%; stretches W–O |
| 100 | 804.2 | 24.11 | A | Raman and infrared | 10.2 | O 96%; stretches W–O |
| 101 | 834.9 | 25.03 | A | Raman and infrared | 4.5 | O 96%; stretches W–O |
| 102 | 846.0 | 25.36 | A | Raman and infrared | 7.7 | O 94%; stretches W–O |
| 103 | 873.9 | 26.20 | A | Raman and infrared | 5.4 | O 94%; stretches W–O |
| 104 | 893.7 | 26.79 | A | Raman and infrared | 4.8 | O 93%; stretches W–O |
| 105 | 919.5 | 27.56 | A | Raman and infrared | 5.8 | O 96%; stretches W–O |
| 106 | 931.0 | 27.91 | A | Raman and infrared | 8.4 | O 97%; stretches W–O |
| 107 | 947.8 | 28.41 | A | Raman and infrared | 7.5 | O 95%; stretches W–O |
| 108 | 955.7 | 28.65 | A | Raman and infrared | 5.5 | O 95%; stretches W–O |
| 109 | 968.0 | 29.02 | A | Raman and infrared | 4.8 | O 95%; stretches W–O and Al–O |
| 110 | 974.3 | 29.21 | A | Raman and infrared | 7.1 | O 95%; stretches W–O |
| 111 | 981.8 | 29.43 | A | Raman and infrared | 8.5 | O 95%; stretches W–O |

The eigenvectors of the lowest and highest modes follow, weighted by mass and of unit length, with one partner of any degenerate set:

| Atom | 64 cm⁻¹ (A) | 73 cm⁻¹ (A) | 88 cm⁻¹ (A) | 974 cm⁻¹ (A) | 982 cm⁻¹ (A) |
| --- | --- | --- | --- | --- | --- |
| O1 | 0.010 -0.005 0.000 | -0.053 -0.048 -0.053 | -0.018 0.022 -0.007 | -0.025 0.119 -0.088 | -0.042 0.289 -0.222 |
| O2 | 0.024 -0.005 0.015 | 0.062 0.042 0.059 | 0.024 -0.019 -0.021 | -0.044 0.241 -0.159 | 0.034 -0.248 0.163 |
| O3 | 0.016 -0.006 0.020 | 0.039 0.015 0.038 | 0.059 -0.011 -0.029 | 0.374 0.055 -0.308 | -0.300 -0.043 0.254 |
| O4 | 0.026 0.017 -0.001 | 0.037 0.037 -0.022 | 0.024 -0.015 0.004 | -0.058 -0.060 -0.058 | 0.070 0.122 0.124 |
| O5 | 0.002 -0.001 0.002 | -0.054 -0.046 0.025 | -0.026 0.037 -0.005 | -0.037 -0.012 -0.009 | -0.108 -0.142 -0.127 |
| O6 | -0.011 0.004 0.002 | -0.057 -0.043 -0.045 | -0.075 0.025 0.049 | 0.307 0.083 -0.288 | 0.331 0.088 -0.327 |
| O7 | 0.015 0.014 0.002 | 0.035 0.071 -0.012 | 0.093 -0.030 -0.005 | -0.037 -0.007 0.002 | -0.012 -0.004 -0.006 |
| O8 | 0.011 -0.004 0.014 | -0.017 -0.067 0.025 | -0.109 0.031 -0.012 | -0.113 0.046 0.075 | -0.039 0.010 0.029 |
| O9 | 0.017 0.002 -0.002 | -0.030 -0.067 -0.024 | -0.105 0.040 0.025 | 0.062 0.092 0.089 | 0.018 0.014 0.026 |
| O10 | 0.017 -0.001 0.002 | 0.050 0.058 0.006 | 0.089 -0.012 -0.027 | 0.005 0.014 0.023 | -0.014 -0.002 -0.015 |
| O11 | 0.027 0.019 -0.018 | 0.014 0.057 -0.013 | 0.109 -0.020 0.026 | -0.072 0.043 0.008 | 0.018 0.000 -0.009 |
| O12 | 0.018 -0.007 0.003 | -0.013 -0.058 0.002 | -0.068 0.063 -0.029 | -0.085 0.018 0.066 | -0.016 0.006 0.022 |
| O13 | 0.008 -0.002 -0.006 | -0.050 -0.047 -0.047 | -0.018 0.006 0.016 | 0.027 -0.043 -0.032 | 0.086 -0.049 -0.098 |
| O14 | 0.005 -0.005 0.020 | -0.068 -0.063 0.079 | -0.038 0.076 -0.019 | 0.048 -0.089 0.068 | -0.104 0.187 -0.161 |
| O15 | 0.010 -0.012 0.018 | -0.043 -0.044 0.018 | -0.042 0.019 -0.027 | -0.056 -0.025 -0.010 | -0.084 -0.088 -0.144 |
| O16 | 0.008 -0.004 0.008 | 0.031 0.032 -0.021 | 0.027 -0.012 0.041 | -0.065 -0.028 -0.034 | 0.074 0.087 0.139 |
| O17 | 0.023 0.038 -0.030 | 0.056 0.050 -0.074 | 0.067 -0.034 0.001 | 0.006 -0.016 0.005 | 0.090 -0.167 0.169 |
| O18 | 0.032 0.001 0.000 | 0.048 0.035 0.022 | 0.060 0.014 -0.035 | 0.055 -0.051 -0.062 | -0.092 0.039 0.089 |
| O19 | 0.021 0.003 -0.005 | -0.027 -0.086 -0.075 | -0.056 0.011 0.013 | 0.134 0.082 0.187 | 0.031 0.024 0.037 |
| O20 | 0.033 -0.014 -0.002 | 0.032 -0.053 -0.016 | -0.100 0.058 0.026 | 0.130 -0.307 0.283 | 0.033 -0.082 0.066 |
| O21 | 0.045 -0.041 -0.032 | -0.036 0.074 0.032 | 0.133 -0.055 -0.017 | 0.028 -0.087 0.086 | -0.006 0.016 -0.006 |
| O22 | 0.011 -0.009 0.007 | 0.063 0.073 0.062 | 0.069 0.002 -0.040 | 0.006 0.025 0.021 | 0.003 0.002 0.014 |
| O23 | 0.019 -0.050 0.021 | 0.004 -0.073 0.080 | -0.068 0.070 0.000 | -0.016 0.030 0.053 | -0.010 0.006 0.010 |
| O24 | 0.028 0.009 -0.021 | 0.071 0.098 -0.024 | 0.112 0.010 0.026 | 0.121 -0.001 -0.119 | 0.029 -0.001 -0.023 |
| O25 | 0.011 0.017 -0.006 | 0.049 0.044 0.026 | 0.065 -0.026 -0.014 | -0.037 0.018 -0.023 | -0.002 -0.004 0.025 |
| O26 | 0.009 -0.004 -0.004 | -0.060 -0.054 -0.002 | -0.076 0.031 0.016 | -0.073 0.025 -0.004 | 0.002 0.000 -0.029 |
| Al1 | 0.030 0.007 0.020 | -0.018 -0.011 -0.008 | 0.001 0.011 -0.007 | 0.034 -0.028 0.047 | 0.000 -0.017 0.015 |
| Al2 | 0.036 -0.004 0.002 | 0.079 -0.004 0.028 | 0.025 0.057 -0.006 | -0.013 0.009 -0.055 | 0.006 0.006 -0.008 |
| Al3 | -0.016 0.000 -0.009 | -0.048 -0.042 -0.024 | -0.032 -0.037 0.083 | -0.038 -0.013 0.064 | -0.049 -0.016 0.017 |
| Al4 | 0.012 -0.017 0.020 | 0.008 -0.006 0.009 | -0.007 0.027 -0.057 | -0.036 0.012 0.053 | 0.028 0.011 0.007 |
| Zn1 | -0.043 0.005 0.059 | -0.144 0.012 -0.067 | -0.057 -0.330 -0.014 | -0.017 -0.004 -0.024 | -0.005 -0.002 -0.004 |
| Zn2 | -0.875 0.193 -0.184 | 0.098 0.277 0.127 | 0.026 -0.020 0.050 | 0.008 0.000 -0.027 | 0.002 -0.003 -0.008 |
| W1 | 0.083 -0.049 -0.021 | -0.178 -0.268 0.179 | -0.286 0.280 0.006 | 0.022 0.013 -0.028 | 0.040 -0.022 0.058 |
| W2 | 0.100 0.192 -0.100 | 0.189 0.231 -0.198 | 0.313 -0.150 -0.069 | -0.009 0.009 0.045 | -0.028 0.021 -0.053 |
| W3 | 0.012 -0.022 0.091 | -0.059 -0.223 -0.001 | -0.422 0.119 0.041 | -0.077 0.034 -0.025 | -0.058 0.015 0.075 |
| W4 | 0.057 -0.007 0.012 | -0.198 -0.204 -0.250 | -0.108 0.075 0.003 | -0.020 -0.048 -0.038 | -0.003 -0.064 0.056 |
| W5 | 0.068 -0.086 -0.050 | 0.254 0.191 0.291 | 0.142 -0.043 -0.062 | 0.009 -0.055 0.045 | 0.006 0.053 -0.061 |
| W6 | 0.075 -0.128 0.127 | -0.014 0.144 -0.073 | 0.345 -0.177 0.067 | -0.073 0.009 0.055 | 0.054 -0.012 -0.079 |

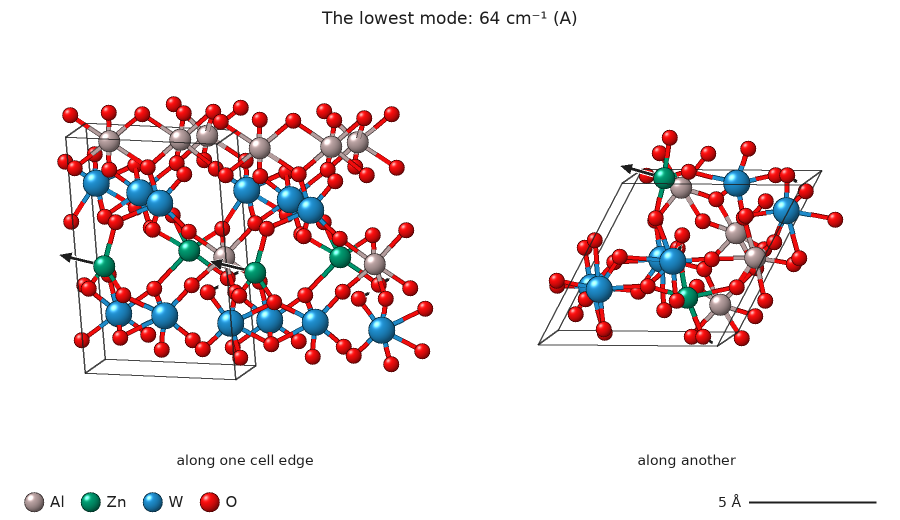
The lowest mode of polymorph F2 of Al2ZnW3O13, at 64 cm⁻¹ (A). Its kinetic energy and motion: Zn 84%. The arrows give the atoms' displacements, much enlarged and seen along two edges of the cell. Those under 15% of the largest are left out.

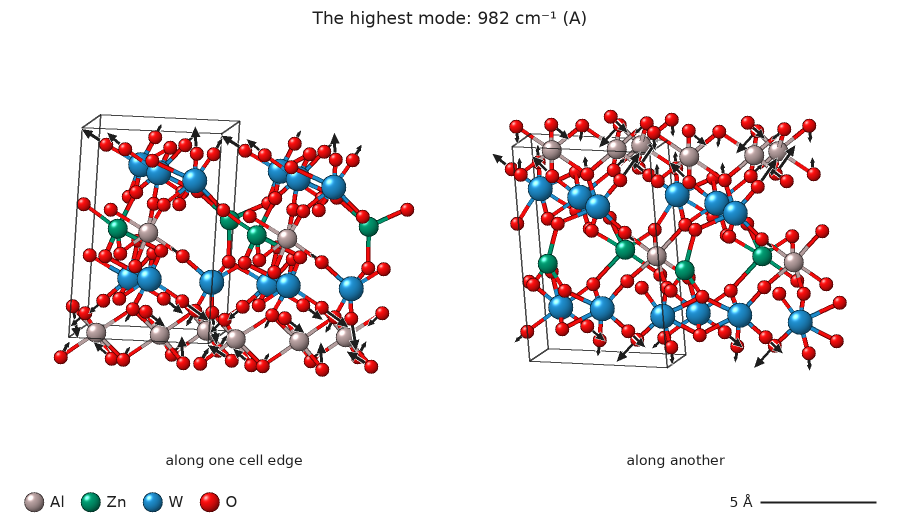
The highest mode of polymorph F2 of Al2ZnW3O13, at 982 cm⁻¹ (A). Its kinetic energy and motion: O 95%; stretches W–O. The arrows give the atoms' displacements, much enlarged and seen along two edges of the cell. Those under 15% of the largest are left out.

### Convergence and error bars

To test the settings, a mode was frozen in, by 0.03 Å for the atom that moves most, in both senses. The table has its normal coordinate Q in Å √amu, and the returned forces projected on it, in eV/(Å √amu). The frequency is 521.47 times the root of (F₋ − F₊)/2Q.

| Mode | k-mesh | Cutoff (eV) | Q | F₊ | F₋ | cm⁻¹ |
| --- | --- | --- | --- | --- | --- | --- |
| 223 cm⁻¹ (A) | 4×4×3 | 500 | 0.38169 | -0.069490 | 0.070726 | 223.49 |
| 223 cm⁻¹ (A) | 6×6×4 | 500 | 0.38169 | -0.069490 | 0.070726 | 223.49 |
| 223 cm⁻¹ (A) | 4×4×3 | 650 | 0.38169 | -0.069492 | 0.070784 | 223.54 |
| 982 cm⁻¹ (A) | 4×4×3 | 500 | 0.25324 | -0.930554 | 0.867536 | 982.55 |
| 982 cm⁻¹ (A) | 6×6×4 | 500 | 0.25324 | -0.930550 | 0.867540 | 982.55 |
| 982 cm⁻¹ (A) | 4×4×3 | 650 | 0.25324 | -0.927531 | 0.869155 | 982.16 |

So the mode at 223 cm⁻¹ (A) moves by 0.00 for the finer mesh, 0.05 for the higher cutoff, 0.21 for freezing the mode in place of single atoms and 0.12 for the noise in the force constants, which add in quadrature to ±0.3 cm⁻¹.

So the mode at 982 cm⁻¹ (A) moves by 0.00 for the finer mesh, 0.38 for the higher cutoff, 0.79 for freezing the mode in place of single atoms and 0.04 for the noise in the force constants, which add in quadrature to ±0.9 cm⁻¹.

The error bars are numerical, and rounded up. They leave out the functional's own error, which is usually the larger, and all effects of temperature.

### Against the learned potential

The search for structures calculated the same modes in its learned interatomic potential, which is neither PET-MAD nor PET-OMat, and returned the frequencies in the last column.

| Place | DFT (cm⁻¹) | Potential (cm⁻¹) |
| --- | --- | --- |
| 1 | 64 | 62 |
| 2 | 73 | 73 |
| 3 | 88 | 88 |
| 4 | 100 | 100 |
| 5 | 106 | 105 |
| 6 | 112 | 111 |
| 7 | 115 | 115 |
| 8 | 125 | 128 |
| 9 | 127 | 128 |
| 10 | 131 | 132 |
| 11 | 141 | 141 |
| 12 | 145 | 146 |
| 13 | 159 | 160 |
| 14 | 167 | 169 |
| 15 | 177 | 177 |
| 16 | 177 | 179 |
| 17 | 180 | 181 |
| 18 | 194 | 192 |
| 19 | 195 | 197 |
| 20 | 196 | 198 |
| 21 | 209 | 212 |
| 22 | 211 | 213 |
| 23 | 222 | 221 |
| 24 | 223 | 224 |
| 25 | 227 | 229 |
| 26 | 231 | 232 |
| 27 | 238 | 240 |
| 28 | 245 | 247 |
| 29 | 249 | 250 |
| 30 | 252 | 253 |
| 31 | 261 | 262 |
| 32 | 263 | 265 |
| 33 | 267 | 268 |
| 34 | 270 | 271 |
| 35 | 276 | 278 |
| 36 | 283 | 284 |
| 37 | 285 | 288 |
| 38 | 290 | 292 |
| 39 | 298 | 300 |
| 40 | 304 | 305 |
| 41 | 307 | 309 |
| 42 | 308 | 310 |
| 43 | 320 | 321 |
| 44 | 327 | 328 |
| 45 | 331 | 330 |
| 46 | 338 | 337 |
| 47 | 343 | 344 |
| 48 | 346 | 346 |
| 49 | 350 | 354 |
| 50 | 357 | 359 |
| 51 | 367 | 366 |
| 52 | 374 | 375 |
| 53 | 379 | 380 |
| 54 | 383 | 385 |
| 55 | 386 | 387 |
| 56 | 390 | 391 |
| 57 | 397 | 397 |
| 58 | 399 | 400 |
| 59 | 402 | 402 |
| 60 | 415 | 415 |
| 61 | 419 | 424 |
| 62 | 429 | 428 |
| 63 | 434 | 435 |
| 64 | 440 | 442 |
| 65 | 446 | 448 |
| 66 | 450 | 454 |
| 67 | 451 | 459 |
| 68 | 460 | 461 |
| 69 | 468 | 472 |
| 70 | 477 | 477 |
| 71 | 481 | 482 |
| 72 | 492 | 493 |
| 73 | 495 | 496 |
| 74 | 502 | 505 |
| 75 | 503 | 509 |
| 76 | 515 | 512 |
| 77 | 521 | 521 |
| 78 | 528 | 531 |
| 79 | 533 | 533 |
| 80 | 534 | 539 |
| 81 | 538 | 542 |
| 82 | 548 | 552 |
| 83 | 562 | 562 |
| 84 | 570 | 573 |
| 85 | 580 | 585 |
| 86 | 589 | 596 |
| 87 | 607 | 610 |
| 88 | 620 | 620 |
| 89 | 636 | 636 |
| 90 | 653 | 657 |
| 91 | 678 | 680 |
| 92 | 697 | 701 |
| 93 | 702 | 709 |
| 94 | 713 | 717 |
| 95 | 726 | 728 |
| 96 | 739 | 743 |
| 97 | 750 | 752 |
| 98 | 757 | 765 |
| 99 | 794 | 798 |
| 100 | 804 | 810 |
| 101 | 835 | 843 |
| 102 | 846 | 852 |
| 103 | 874 | 887 |
| 104 | 894 | 903 |
| 105 | 919 | 927 |
| 106 | 931 | 940 |
| 107 | 948 | 956 |
| 108 | 956 | 963 |
| 109 | 968 | 973 |
| 110 | 974 | 980 |
| 111 | 982 | 988 |

Paired in order of frequency, the learned potential's 111 optical modes differ from DFT's by 4 cm⁻¹ in root mean square, and by 13 at most. Above 100 cm⁻¹ the potential is 0.5% higher at the median. Its lowest is 62 cm⁻¹ and its highest 988. Each method is on its own relaxed cell.

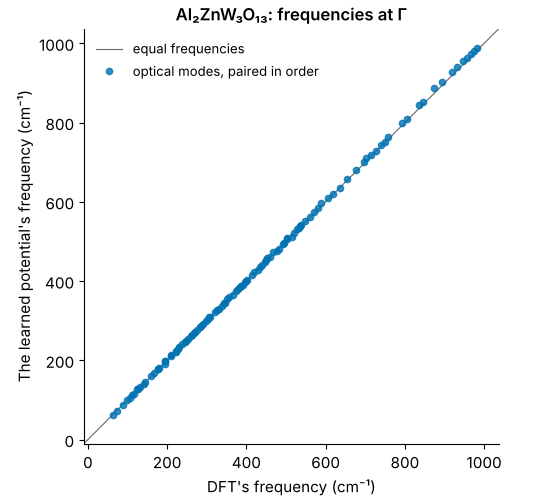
The optical frequencies at Γ of polymorph F2 of Al2ZnW3O13, in the learned potential against DFT, paired in order of frequency and not by symmetry. An imaginary frequency is drawn as negative.


```
Our DFT code, r²SCAN+rVV10, a relaxation of the cell and the atoms: 38 atoms (P1 at rest), 4×4×3 k-points, 500 eV, 7 s on one NVIDIA H100 GPU
Our DFT code, r²SCAN+rVV10, the forces and stress at rest: 38 atoms (P1 at rest), 4×4×3 k-points, 500 eV, 4 s on one NVIDIA H100 GPU
Our DFT code, r²SCAN+rVV10, the forces of a displaced cell: 38 atoms (P1 at rest), 4×4×3 k-points, 500 eV, 4 s (median of 228 runs) on one NVIDIA H100 GPU
Our DFT code, r²SCAN+rVV10, the forces of a frozen mode: 38 atoms (P1 at rest), 4×4×3 k-points, 500 eV, 4 s (median of 4 runs) on one NVIDIA H100 GPU
Our DFT code, r²SCAN+rVV10, the forces of a frozen mode: 38 atoms (P1 at rest), 6×6×4 k-points, 500 eV, 5 s (median of 4 runs) on one NVIDIA H100 GPU
Our DFT code, r²SCAN+rVV10, the forces of a frozen mode: 38 atoms (P1 at rest), 4×4×3 k-points, 650 eV, 5 s (median of 4 runs) on one NVIDIA H100 GPU
```

### Limits

Only Γ was calculated, so these modes say nothing of distortions that enlarge the cell. They are harmonic, at 0 K.

## The vibrations under pressure: polymorph F2 of Al2ZnW3O13

The state of this polymorph that was run is F2-1.

The modes are from r²SCAN+rVV10, in our DFT code.

Pressure shortens bonds and usually raises their frequencies, and a mode that falls instead may point to a coming distortion. The elastic constants and the atoms' shifts under strain, from strained cells, gave the cell and the atoms for a small pressure of each sign. Each of those cells then had its force constants calculated as the relaxed one had, by displacements of 0.015 Å in r²SCAN+rVV10, in our DFT code.

### The squeezed cell

Its vectors, as rows in Å, are:

```
 7.2476  -0.0022   0.0026
 3.5692   6.4236  -0.0069
 1.4152   0.8099   9.1868
```

It returned this stress in GPa, positive in tension:

```
-1.7327  -0.0059   0.0014
-0.0059  -1.7258  -0.0089
 0.0014  -0.0089  -1.7224
```

So its pressure is +1.7306 GPa from the relaxed cell's -0.0036, at a volume -1.20% from it. The largest force left on an atom is 6.9 meV/Å. Its displaced cells returned these forces in eV/Å, with the shifts in Å:

```
at rest
O1 0.00050 -0.00562 0.00391
O2 0.00050 0.00192 -0.00127
O3 0.00431 -0.00062 -0.00241
O4 0.00188 0.00145 0.00388
O5 -0.00089 0.00084 -0.00083
O6 -0.00158 0.00118 -0.00065
O7 0.00174 -0.00118 -0.00170
O8 0.00021 0.00257 -0.00006
O9 -0.00198 -0.00219 -0.00192
O10 0.00054 -0.00131 -0.00037
O11 0.00128 0.00082 0.00149
O12 0.00079 0.00057 -0.00108
O13 -0.00168 0.00002 0.00140
O14 -0.00120 -0.00166 0.00175
O15 -0.00075 -0.00096 -0.00057
O16 0.00103 0.00056 0.00134
O17 0.00154 0.00136 -0.00276
O18 0.00076 0.00174 -0.00123
O19 -0.00223 0.00000 -0.00204
O20 -0.00189 0.00462 -0.00313
O21 -0.00237 -0.00483 0.00358
O22 -0.00080 -0.00081 -0.00125
O23 0.00372 0.00037 -0.00467
O24 -0.00101 -0.00003 -0.00023
O25 -0.00043 0.00047 -0.00088
O26 0.00064 0.00112 -0.00011
Al1 0.00120 -0.00077 0.00143
Al2 0.00024 0.00017 -0.00069
Al3 -0.00518 -0.00147 -0.00023
Al4 0.00049 0.00092 -0.00173
Zn1 -0.00179 -0.00108 0.00413
Zn2 -0.00044 -0.00268 -0.00162
W1 0.00078 0.00284 0.00222
W2 -0.00075 -0.00482 0.00234
W3 0.00420 -0.00083 0.00332
W4 0.00228 0.00410 -0.00251
W5 0.00020 -0.00002 0.00350
W6 -0.00389 0.00328 -0.00039

O1 moved by 0.01500 0.00000 0.00001
O1 -0.15805 0.06728 -0.02438
O2 0.00009 0.00321 -0.00242
O3 0.00589 -0.00067 -0.00325
O4 0.00420 -0.00270 -0.00988
O5 -0.00198 0.00117 -0.00049
O6 0.00882 -0.00292 -0.00426
O7 0.00003 -0.00091 -0.00042
O8 -0.00189 0.00599 -0.00019
O9 0.00057 -0.01216 -0.00098
O10 0.00120 -0.00062 0.00008
O11 -0.00006 0.00172 0.00169
O12 0.00212 0.01625 -0.01242
O13 0.01501 -0.01784 -0.00514
O14 0.00404 0.00097 0.00068
O15 0.03633 0.01607 0.00107
O16 0.00453 -0.00388 0.01207
O17 0.00134 0.00062 -0.00351
O18 0.00268 0.00126 -0.00252
O19 0.00092 -0.00764 0.00719
O20 -0.00054 0.00267 -0.00235
O21 -0.00168 -0.00580 0.00529
O22 -0.00089 -0.00064 -0.00192
O23 0.00588 0.00003 -0.00583
O24 -0.00060 -0.00046 -0.00056
O25 0.00035 0.00259 0.00256
O26 -0.00119 0.00775 -0.00253
Al1 0.04300 0.04250 -0.04499
Al2 -0.00281 0.00166 0.00060
Al3 -0.00778 0.00584 0.00455
Al4 -0.00684 0.00066 0.00280
Zn1 -0.00399 -0.00001 0.00211
Zn2 0.00026 -0.00311 -0.00186
W1 -0.00615 -0.00556 0.00228
W2 0.00402 -0.00326 0.00415
W3 -0.00272 -0.00572 0.00234
W4 0.06360 -0.10392 0.08403
W5 0.00002 -0.00256 0.00303
W6 -0.00777 0.00219 -0.00663

O1 moved by -0.01500 0.00000 -0.00001
O1 0.15988 -0.07980 0.03421
O2 0.00092 0.00060 -0.00011
O3 0.00273 -0.00056 -0.00158
O4 -0.00042 0.00557 0.01742
O5 0.00013 0.00022 -0.00123
O6 -0.01215 0.00540 0.00301
O7 0.00345 -0.00146 -0.00299
O8 0.00230 -0.00088 0.00010
O9 -0.00453 0.00830 -0.00290
O10 -0.00012 -0.00199 -0.00080
O11 0.00261 -0.00006 0.00129
O12 -0.00060 -0.01519 0.01041
O13 -0.01809 0.01742 0.00783
O14 -0.00656 -0.00442 0.00285
O15 -0.03679 -0.01757 -0.00226
O16 -0.00235 0.00497 -0.00927
O17 0.00174 0.00209 -0.00202
O18 -0.00115 0.00221 0.00005
O19 -0.00548 0.00745 -0.01112
O20 -0.00322 0.00659 -0.00389
O21 -0.00305 -0.00385 0.00188
O22 -0.00070 -0.00098 -0.00059
O23 0.00153 0.00071 -0.00347
O24 -0.00141 0.00039 0.00010
O25 -0.00121 -0.00166 -0.00435
O26 0.00249 -0.00555 0.00230
Al1 -0.04048 -0.04249 0.04613
Al2 0.00330 -0.00130 -0.00200
Al3 -0.00261 -0.00874 -0.00491
Al4 0.00790 0.00112 -0.00623
Zn1 0.00045 -0.00213 0.00619
Zn2 -0.00113 -0.00225 -0.00140
W1 0.00774 0.01142 0.00217
W2 -0.00551 -0.00640 0.00054
W3 0.01105 0.00389 0.00401
W4 -0.06099 0.11211 -0.08921
W5 0.00039 0.00254 0.00399
W6 -0.00007 0.00431 0.00580

O1 moved by 0.00729 0.01311 -0.00001
O1 -0.01733 -0.37225 0.24454
O2 0.00137 0.00615 -0.00473
O3 0.00467 -0.00118 -0.00347
O4 0.00648 -0.00999 -0.01141
O5 0.00687 0.05252 0.00728
O6 -0.00230 0.00604 0.00295
O7 0.00135 -0.00264 -0.00526
O8 0.00314 0.00695 0.00191
O9 0.00312 0.03229 -0.00817
O10 -0.00042 -0.00341 -0.00358
O11 0.00179 0.00004 -0.00096
O12 0.02725 0.01674 -0.02068
O13 -0.02252 0.00717 0.01375
O14 0.00128 -0.00050 0.00373
O15 0.05014 0.01349 0.00917
O16 -0.00865 0.00303 -0.01263
O17 0.00139 0.00103 -0.00145
O18 0.00018 0.00206 -0.00026
O19 -0.01694 -0.02986 -0.01628
O20 -0.00029 0.00315 -0.00104
O21 -0.00315 -0.00320 0.00040
O22 -0.00119 -0.00058 -0.00526
O23 0.00380 0.00228 -0.00460
O24 0.00016 -0.00120 -0.00393
O25 -0.00020 -0.00069 0.00004
O26 0.01560 0.01850 0.00079
Al1 0.03586 0.04609 -0.04213
Al2 -0.00460 0.00328 0.00733
Al3 -0.00008 -0.01209 -0.00347
Al4 -0.00044 0.01079 -0.00391
Zn1 0.00216 -0.00492 0.01081
Zn2 -0.00156 -0.00272 -0.00009
W1 -0.02751 -0.02218 -0.01612
W2 0.00339 0.00353 0.01175
W3 -0.01077 -0.02541 -0.02339
W4 -0.05302 0.25015 -0.13942
W5 0.00039 -0.00177 0.00816
W6 0.00055 0.00930 0.00960

O1 moved by -0.00729 -0.01311 0.00001
O1 0.00878 0.36304 -0.23850
O2 -0.00035 -0.00229 0.00217
O3 0.00394 -0.00006 -0.00136
O4 -0.00285 0.01291 0.01935
O5 -0.00867 -0.04972 -0.00898
O6 -0.00075 -0.00365 -0.00427
O7 0.00215 0.00028 0.00186
O8 -0.00268 -0.00180 -0.00198
O9 -0.00715 -0.03636 0.00425
O10 0.00149 0.00080 0.00285
O11 0.00077 0.00160 0.00396
O12 -0.02581 -0.01557 0.01889
O13 0.01913 -0.00695 -0.01099
O14 -0.00373 -0.00271 -0.00027
O15 -0.05077 -0.01536 -0.01030
O16 0.01072 -0.00196 0.01535
O17 0.00168 0.00169 -0.00406
O18 0.00134 0.00142 -0.00221
O19 0.01258 0.03058 0.01244
O20 -0.00346 0.00609 -0.00518
O21 -0.00160 -0.00644 0.00675
O22 -0.00040 -0.00104 0.00277
O23 0.00358 -0.00154 -0.00468
O24 -0.00219 0.00114 0.00349
O25 -0.00066 0.00163 -0.00182
O26 -0.01434 -0.01665 -0.00098
Al1 -0.03018 -0.04335 0.03891
Al2 0.00508 -0.00296 -0.00872
Al3 -0.01023 0.00911 0.00305
Al4 0.00152 -0.00894 0.00047
Zn1 -0.00571 0.00281 -0.00254
Zn2 0.00069 -0.00265 -0.00319
W1 0.02894 0.02751 0.02045
W2 -0.00491 -0.01322 -0.00716
W3 0.01884 0.02355 0.02982
W4 0.06353 -0.24985 0.14186
W5 -0.00002 0.00168 -0.00114
W6 -0.00835 -0.00276 -0.01041

O1 moved by 0.00228 0.00130 0.01477
O1 -0.04844 0.25687 -0.28290
O2 -0.00069 -0.00087 0.00001
O3 0.00504 -0.00032 -0.00307
O4 -0.01775 0.01696 0.03737
O5 -0.00504 -0.01091 -0.01073
O6 0.00329 -0.00126 -0.00830
O7 0.00221 0.00264 0.00556
O8 -0.00178 0.00120 -0.00203
O9 -0.00548 -0.04102 0.00704
O10 0.00290 0.00133 0.00536
O11 0.00118 0.00055 0.00586
O12 -0.02635 -0.01748 0.01428
O13 0.00403 0.00380 -0.01743
O14 -0.00156 0.00287 -0.00349
O15 -0.01263 -0.00524 -0.01476
O16 0.01608 -0.01065 0.02486
O17 0.00182 0.00234 -0.00379
O18 0.00106 0.00196 -0.00341
O19 0.01754 -0.00892 0.02840
O20 -0.00285 0.00376 -0.00368
O21 -0.00094 -0.00797 0.01054
O22 0.00025 -0.00040 0.00465
O23 0.00446 -0.00146 -0.00506
O24 -0.00408 0.00222 0.00788
O25 0.00341 0.00489 0.00550
O26 -0.00599 0.00105 -0.00839
Al1 -0.01041 -0.01435 0.03976
Al2 0.00497 -0.00123 -0.01379
Al3 -0.00792 0.00518 0.00873
Al4 0.00457 -0.00351 0.00725
Zn1 -0.00724 0.00348 -0.00697
Zn2 0.00103 -0.00326 -0.00734
W1 0.01443 0.01175 0.02251
W2 -0.00563 -0.01984 -0.02070
W3 0.01305 0.01508 0.02782
W4 0.08040 -0.18461 0.17508
W5 -0.00252 -0.00274 -0.00361
W6 -0.01446 -0.00185 -0.01902

O1 moved by -0.00228 -0.00130 -0.01477
O1 0.04437 -0.26054 0.29004
O2 0.00170 0.00468 -0.00251
O3 0.00354 -0.00092 -0.00171
O4 0.02202 -0.01423 -0.03018
O5 0.00323 0.01246 0.00906
O6 -0.00645 0.00358 0.00702
O7 0.00125 -0.00502 -0.00899
O8 0.00221 0.00388 0.00188
O9 0.00143 0.03629 -0.01060
O10 -0.00184 -0.00397 -0.00614
O11 0.00138 0.00110 -0.00291
O12 0.02752 0.01840 -0.01631
O13 -0.00741 -0.00353 0.02013
O14 -0.00086 -0.00616 0.00697
O15 0.01071 0.00315 0.01360
O16 -0.01423 0.01207 -0.02251
O17 0.00126 0.00036 -0.00169
O18 0.00044 0.00152 0.00098
O19 -0.02169 0.00828 -0.03196
O20 -0.00095 0.00549 -0.00263
O21 -0.00380 -0.00165 -0.00345
O22 -0.00185 -0.00122 -0.00720
O23 0.00301 0.00218 -0.00435
O24 0.00211 -0.00230 -0.00842
O25 -0.00434 -0.00402 -0.00738
O26 0.00734 0.00131 0.00814
Al1 0.01481 0.01551 -0.03873
Al2 -0.00448 0.00157 0.01248
Al3 -0.00243 -0.00816 -0.00931
Al4 -0.00354 0.00532 -0.01083
Zn1 0.00366 -0.00558 0.01527
Zn2 -0.00192 -0.00210 0.00415
W1 -0.01292 -0.00600 -0.01790
W2 0.00411 0.01028 0.02550
W3 -0.00449 -0.01658 -0.02097
W4 -0.07264 0.18343 -0.17754
W5 0.00297 0.00275 0.01061
W6 0.00677 0.00841 0.01834

O2 moved by 0.01500 0.00000 0.00001
O1 0.00009 -0.00441 0.00265
O2 -0.13940 0.08178 -0.02820
O3 0.01331 -0.00564 -0.00430
O4 0.00020 0.00483 0.00491
O5 0.00104 -0.00418 -0.01385
O6 -0.00016 0.00126 -0.00141
O7 0.00714 0.01502 -0.01093
O8 -0.00085 0.00330 0.00027
O9 -0.00161 -0.00139 -0.00177
O10 0.00408 -0.00379 -0.00049
O11 -0.00060 0.00455 0.00195
O12 -0.00014 0.00072 -0.00018
O13 0.00002 -0.00054 0.00015
O14 -0.00148 -0.00199 0.00097
O15 0.00177 -0.00549 0.00886
O16 0.03529 0.01550 0.00346
O17 0.00652 0.00367 -0.00312
O18 0.01804 -0.01950 -0.00641
O19 -0.00261 -0.00013 -0.00274
O20 -0.00125 0.00391 -0.00226
O21 -0.00122 -0.00567 0.00394
O22 0.00126 -0.00471 0.00742
O23 0.00414 0.00012 -0.00491
O24 0.00090 -0.00006 -0.00079
O25 -0.00491 0.00545 -0.00574
O26 -0.00043 0.00326 0.00355
Al1 0.03419 0.02846 -0.02733
Al2 -0.00184 0.00173 -0.00247
Al3 -0.01232 -0.00191 0.00374
Al4 -0.00160 0.00749 0.00299
Zn1 -0.00359 -0.00039 0.00543
Zn2 0.00003 -0.00417 -0.00271
W1 0.00742 0.00434 0.00353
W2 -0.00769 -0.01626 -0.00172
W3 0.00135 -0.00220 -0.00093
W4 0.00244 0.00274 -0.00169
W5 0.05511 -0.10319 0.07500
W6 -0.01264 -0.00250 -0.00489

O2 moved by -0.01500 0.00000 -0.00001
O1 0.00092 -0.00683 0.00516
O2 0.13972 -0.07553 0.02306
O3 -0.00449 0.00424 -0.00060
O4 0.00361 -0.00161 0.00291
O5 -0.00285 0.00591 0.01240
O6 -0.00300 0.00109 0.00013
O7 -0.00358 -0.01724 0.00738
O8 0.00127 0.00183 -0.00037
O9 -0.00235 -0.00300 -0.00208
O10 -0.00289 0.00066 -0.00013
O11 0.00315 -0.00287 0.00101
O12 0.00171 0.00043 -0.00197
O13 -0.00337 0.00060 0.00267
O14 -0.00093 -0.00132 0.00253
O15 -0.00339 0.00359 -0.01008
O16 -0.03431 -0.01480 -0.00074
O17 -0.00338 -0.00084 -0.00244
O18 -0.01687 0.02360 0.00409
O19 -0.00185 0.00013 -0.00133
O20 -0.00253 0.00532 -0.00398
O21 -0.00355 -0.00400 0.00317
O22 -0.00280 0.00328 -0.00998
O23 0.00329 0.00062 -0.00441
O24 -0.00288 0.00000 0.00030
O25 0.00402 -0.00446 0.00401
O26 0.00171 -0.00103 -0.00374
Al1 -0.03203 -0.03120 0.03147
Al2 0.00226 -0.00145 0.00103
Al3 0.00192 -0.00100 -0.00423
Al4 0.00264 -0.00569 -0.00654
Zn1 0.00000 -0.00176 0.00286
Zn2 -0.00090 -0.00121 -0.00053
W1 -0.00587 0.00136 0.00088
W2 0.00614 0.00643 0.00637
W3 0.00710 0.00060 0.00758
W4 0.00211 0.00544 -0.00335
W5 -0.05278 0.10146 -0.06707
W6 0.00499 0.00932 0.00450

O2 moved by 0.00729 0.01311 -0.00001
O1 0.00144 -0.00146 0.00035
O2 0.00640 -0.40675 0.23400
O3 0.00183 0.00468 0.00190
O4 0.00831 0.05136 0.01354
O5 0.00337 -0.01161 -0.01630
O6 -0.00126 0.00073 -0.00188
O7 0.02943 0.01473 -0.01827
O8 0.00127 0.00151 -0.00373
O9 -0.00293 -0.00438 -0.00432
O10 -0.00058 0.03535 -0.01499
O11 0.00506 0.00656 0.00326
O12 0.00097 -0.00064 -0.00437
O13 -0.00244 0.00060 0.00295
O14 -0.00120 -0.00216 0.00332
O15 -0.01041 0.00257 -0.01493
O16 0.05066 0.01736 0.01069
O17 0.00389 0.00287 0.00061
O18 -0.02333 0.00668 0.01209
O19 -0.00280 -0.00007 -0.00492
O20 -0.00391 0.00660 -0.00667
O21 -0.00060 -0.00396 0.00498
O22 -0.00914 -0.02448 -0.01268
O23 0.00450 -0.00002 -0.00889
O24 -0.00277 0.00166 0.00016
O25 0.01284 0.02352 0.00053
O26 -0.00018 0.00089 0.00096
Al1 0.01811 0.02207 -0.01260
Al2 0.00634 0.00111 0.00812
Al3 -0.00541 0.00799 -0.00275
Al4 0.00655 -0.00978 -0.00578
Zn1 -0.00375 0.00018 0.00862
Zn2 -0.00087 0.00067 -0.00089
W1 0.00586 0.01127 0.01044
W2 -0.02635 -0.03200 -0.01917
W3 0.00832 0.00421 0.01373
W4 0.00262 0.00263 0.00224
W5 -0.05881 0.29986 -0.15214
W6 -0.02107 -0.03034 -0.02724

O2 moved by -0.00729 -0.01311 0.00001
O1 -0.00044 -0.00981 0.00749
O2 0.00468 0.40362 -0.23122
O3 0.00667 -0.00595 -0.00668
O4 -0.00455 -0.04954 -0.00578
O5 -0.00504 0.01329 0.01447
O6 -0.00188 0.00163 0.00058
O7 -0.02581 -0.01712 0.01456
O8 -0.00085 0.00363 0.00360
O9 -0.00103 0.00000 0.00048
O10 0.00174 -0.03771 0.01408
O11 -0.00252 -0.00493 -0.00032
O12 0.00059 0.00177 0.00220
O13 -0.00091 -0.00055 -0.00013
O14 -0.00120 -0.00116 0.00018
O15 0.00890 -0.00445 0.01377
O16 -0.04942 -0.01632 -0.00799
O17 -0.00081 -0.00029 -0.00608
O18 0.02480 -0.00341 -0.01440
O19 -0.00168 0.00006 0.00083
O20 0.00012 0.00265 0.00040
O21 -0.00416 -0.00566 0.00212
O22 0.00757 0.02242 0.01012
O23 0.00295 0.00076 -0.00047
O24 0.00081 -0.00174 -0.00066
O25 -0.01371 -0.02220 -0.00234
O26 0.00144 0.00134 -0.00121
Al1 -0.01848 -0.02730 0.02027
Al2 -0.00589 -0.00076 -0.00949
Al3 -0.00500 -0.01094 0.00227
Al4 -0.00560 0.01165 0.00228
Zn1 0.00017 -0.00233 -0.00033
Zn2 -0.00001 -0.00605 -0.00232
W1 -0.00430 -0.00552 -0.00588
W2 0.02493 0.02264 0.02392
W3 0.00011 -0.00587 -0.00706
W4 0.00196 0.00561 -0.00725
W5 0.05233 -0.28842 0.14938
W6 0.01348 0.03700 0.02654

O2 moved by 0.00228 0.00130 0.01477
O1 -0.00059 -0.00833 0.00513
O2 -0.03736 0.24221 -0.24694
O3 0.00857 -0.00310 -0.00842
O4 -0.00155 -0.00718 -0.00608
O5 -0.01654 0.01635 0.02788
O6 -0.00066 0.00153 -0.00122
O7 -0.02170 -0.01648 0.00904
O8 -0.00088 0.00285 0.00577
O9 0.00025 0.00072 0.00243
O10 0.00141 -0.02659 0.01093
O11 0.00037 -0.00134 0.00023
O12 0.00032 0.00283 0.00491
O13 -0.00183 0.00003 -0.00125
O14 -0.00116 -0.00073 0.00007
O15 0.01328 -0.01371 0.02279
O16 -0.00827 -0.00460 -0.01058
O17 0.00147 0.00589 -0.00859
O18 0.00644 0.00660 -0.01954
O19 -0.00129 0.00003 0.00207
O20 0.00067 0.00193 0.00230
O21 -0.00267 -0.00655 0.00362
O22 0.01487 -0.00602 0.02614
O23 0.00174 0.00166 0.00433
O24 0.00003 -0.00097 0.00028
O25 -0.01134 -0.00374 -0.01122
O26 0.00378 0.00474 0.00656
Al1 -0.00213 -0.00470 0.03019
Al2 -0.00621 0.00374 -0.01480
Al3 -0.00220 -0.00546 0.00900
Al4 -0.00162 0.00753 0.00764
Zn1 0.00009 -0.00154 -0.00309
Zn2 -0.00208 -0.00691 -0.00906
W1 -0.00285 -0.00972 -0.01672
W2 0.01324 0.00220 0.01734
W3 -0.00483 -0.00648 -0.01336
W4 -0.00006 0.00264 -0.00890
W5 0.06078 -0.18964 0.16407
W6 0.00050 0.02033 0.01704

O2 moved by -0.00228 -0.00130 -0.01477
O1 0.00159 -0.00291 0.00266
O2 0.04148 -0.24473 0.24314
O3 0.00005 0.00188 0.00355
O4 0.00532 0.01024 0.01385
O5 0.01431 -0.01447 -0.02901
O6 -0.00246 0.00083 -0.00010
O7 0.02544 0.01428 -0.01248
O8 0.00129 0.00228 -0.00584
O9 -0.00418 -0.00507 -0.00623
O10 -0.00028 0.02390 -0.01182
O11 0.00216 0.00301 0.00276
O12 0.00126 -0.00167 -0.00704
O13 -0.00152 0.00002 0.00403
O14 -0.00125 -0.00257 0.00338
O15 -0.01457 0.01145 -0.02356
O16 0.01060 0.00583 0.01325
O17 0.00160 -0.00320 0.00307
O18 -0.00491 -0.00336 0.01717
O19 -0.00317 -0.00004 -0.00610
O20 -0.00443 0.00729 -0.00850
O21 -0.00207 -0.00313 0.00356
O22 -0.01677 0.00488 -0.02906
O23 0.00566 -0.00092 -0.01359
O24 -0.00205 0.00093 -0.00070
O25 0.01052 0.00462 0.00950
O26 -0.00240 -0.00244 -0.00663
Al1 0.00302 0.00118 -0.02590
Al2 0.00665 -0.00348 0.01335
Al3 -0.00817 0.00253 -0.00935
Al4 0.00262 -0.00565 -0.01097
Zn1 -0.00368 -0.00061 0.01131
Zn2 0.00123 0.00157 0.00577
W1 0.00437 0.01536 0.02110
W2 -0.01471 -0.01189 -0.01274
W3 0.01314 0.00480 0.01987
W4 0.00457 0.00551 0.00384
W5 -0.06203 0.19754 -0.15778
W6 -0.00827 -0.01377 -0.01781

O3 moved by 0.01500 0.00000 0.00001
O1 0.00208 -0.00608 0.00447
O2 0.00935 -0.00570 0.00237
O3 -0.47763 -0.04734 0.31220
O4 0.05022 0.02023 0.01569
O5 0.00117 0.00300 0.00197
O6 -0.00423 0.00055 0.00064
O7 -0.00053 -0.00218 0.00071
O8 0.00333 0.00115 -0.00531
O9 -0.00408 -0.00579 -0.00565
O10 -0.01324 -0.01382 -0.00659
O11 0.04481 -0.02098 -0.00574
O12 0.00126 -0.00022 -0.00312
O13 0.00074 0.00138 -0.00048
O14 -0.00619 0.00477 -0.00449
O15 0.00657 -0.01153 -0.03137
O16 0.03659 0.02143 0.01556
O17 0.00098 0.00041 0.00177
O18 -0.00596 0.02331 0.00494
O19 -0.00247 -0.00056 -0.00427
O20 -0.00350 0.00663 -0.00628
O21 -0.01585 0.02459 -0.02469
O22 0.00153 0.00071 0.00034
O23 0.00630 0.00161 -0.00917
O24 -0.00096 -0.00045 0.00183
O25 0.01074 -0.02356 0.00096
O26 0.00075 0.00035 -0.00085
Al1 -0.01696 0.00455 -0.00460
Al2 0.00371 0.00046 0.00416
Al3 -0.00135 -0.01111 -0.00696
Al4 0.01678 0.00944 -0.00901
Zn1 0.00178 -0.00745 0.01023
Zn2 -0.00793 -0.00714 0.00601
W1 0.00027 -0.00154 0.00853
W2 -0.02234 -0.00155 -0.02618
W3 0.01183 0.00935 0.01982
W4 0.00023 0.00514 0.00125
W5 0.01380 0.00943 -0.01052
W6 0.35838 0.01852 -0.24817

O3 moved by -0.01500 0.00000 -0.00001
O1 -0.00108 -0.00516 0.00335
O2 -0.00844 0.00972 -0.00491
O3 0.46683 0.04715 -0.29904
O4 -0.04746 -0.01777 -0.00797
O5 -0.00292 -0.00127 -0.00359
O6 0.00109 0.00177 -0.00209
O7 0.00391 -0.00020 -0.00411
O8 -0.00291 0.00402 0.00516
O9 0.00011 0.00139 0.00177
O10 0.01395 0.01139 0.00618
O11 -0.04140 0.02230 0.00863
O12 0.00031 0.00136 0.00096
O13 -0.00408 -0.00133 0.00330
O14 0.00374 -0.00789 0.00778
O15 -0.00802 0.00965 0.03048
O16 -0.03367 -0.01975 -0.01254
O17 0.00210 0.00206 -0.00718
O18 0.00752 -0.01953 -0.00735
O19 -0.00201 0.00055 0.00018
O20 -0.00029 0.00262 -0.00001
O21 0.01051 -0.03355 0.03145
O22 -0.00311 -0.00231 -0.00285
O23 0.00118 -0.00087 -0.00023
O24 -0.00094 0.00037 -0.00237
O25 -0.01159 0.02424 -0.00265
O26 0.00050 0.00189 0.00062
Al1 0.01925 -0.00607 0.00729
Al2 -0.00332 -0.00015 -0.00550
Al3 -0.00892 0.00816 0.00647
Al4 -0.01695 -0.00995 0.00804
Zn1 -0.00533 0.00524 -0.00186
Zn2 0.00700 0.00171 -0.00917
W1 0.00129 0.00708 -0.00397
W2 0.02079 -0.00769 0.03085
W3 -0.00351 -0.01099 -0.01298
W4 0.00436 0.00304 -0.00624
W5 -0.01320 -0.00977 0.01745
W6 -0.34536 -0.01145 0.22663

O3 moved by 0.00729 0.01311 -0.00001
O1 0.00122 -0.00637 0.00450
O2 0.00053 0.00587 -0.00172
O3 -0.26636 -0.14428 0.18075
O4 0.03831 0.01259 0.01276
O5 0.00091 0.00378 0.00144
O6 -0.00311 0.00170 0.00463
O7 -0.00348 -0.00146 0.00145
O8 0.00069 0.00444 -0.00404
O9 -0.00310 -0.00263 -0.00348
O10 -0.01419 -0.00278 0.01294
O11 0.04222 -0.01722 -0.00636
O12 0.00025 0.00057 -0.00165
O13 0.00122 0.00133 -0.00058
O14 -0.00693 0.01083 -0.01442
O15 0.00075 -0.00828 -0.00985
O16 0.03588 0.01560 0.01338
O17 0.00269 0.01082 -0.00103
O18 -0.00472 0.04111 0.00696
O19 -0.00272 -0.00069 -0.00375
O20 -0.00222 0.00481 -0.00438
O21 0.00234 0.00728 -0.01493
O22 0.00151 0.00153 0.00153
O23 0.00596 0.00156 -0.00879
O24 -0.00028 -0.00151 0.00183
O25 -0.00958 -0.00519 0.00569
O26 -0.00068 0.00158 -0.00046
Al1 -0.01042 0.00228 -0.00440
Al2 -0.00066 0.00023 0.00095
Al3 -0.00730 -0.01310 -0.00588
Al4 0.03077 0.04887 -0.03620
Zn1 0.00037 -0.00542 0.00843
Zn2 -0.00540 -0.00775 0.00444
W1 0.00285 -0.00678 0.01114
W2 -0.01185 -0.00218 -0.02062
W3 0.00876 0.00279 0.00865
W4 0.00226 0.00478 0.00038
W5 0.01871 -0.00779 -0.01100
W6 0.15476 0.04911 -0.12829

O3 moved by -0.00729 -0.01311 0.00001
O1 -0.00022 -0.00486 0.00332
O2 0.00053 -0.00206 -0.00081
O3 0.27561 0.15119 -0.18762
O4 -0.03511 -0.00975 -0.00501
O5 -0.00268 -0.00209 -0.00308
O6 -0.00002 0.00068 -0.00588
O7 0.00695 -0.00090 -0.00489
O8 -0.00027 0.00070 0.00392
O9 -0.00084 -0.00173 -0.00033
O10 0.01527 0.00044 -0.01363
O11 -0.03925 0.01913 0.00927
O12 0.00132 0.00058 -0.00050
O13 -0.00460 -0.00129 0.00343
O14 0.00457 -0.01413 0.01798
O15 -0.00214 0.00632 0.00858
O16 -0.03316 -0.01442 -0.01057
O17 0.00041 -0.00797 -0.00448
O18 0.00635 -0.03873 -0.00954
O19 -0.00175 0.00069 -0.00032
O20 -0.00156 0.00443 -0.00188
O21 -0.00688 -0.01706 0.02202
O22 -0.00313 -0.00315 -0.00409
O23 0.00146 -0.00083 -0.00053
O24 -0.00168 0.00144 -0.00233
O25 0.00862 0.00633 -0.00744
O26 0.00197 0.00065 0.00025
Al1 0.01282 -0.00382 0.00717
Al2 0.00107 0.00007 -0.00236
Al3 -0.00300 0.01021 0.00539
Al4 -0.03357 -0.05123 0.03840
Zn1 -0.00396 0.00330 -0.00017
Zn2 0.00457 0.00239 -0.00770
W1 -0.00132 0.01246 -0.00675
W2 0.01044 -0.00738 0.02544
W3 -0.00036 -0.00446 -0.00201
W4 0.00232 0.00339 -0.00543
W5 -0.01854 0.00755 0.01822
W6 -0.16028 -0.04606 0.12391

O3 moved by 0.00228 0.00130 0.01477
O1 -0.00009 -0.00646 0.00352
O2 -0.00040 0.00732 -0.00715
O3 0.22628 0.02052 -0.29004
O4 -0.00316 -0.00098 -0.00594
O5 -0.00273 -0.00101 -0.00388
O6 0.00032 0.00601 0.00724
O7 0.00111 0.00092 -0.00453
O8 -0.00267 0.00315 0.00753
O9 0.00013 0.00287 0.00272
O10 -0.00669 0.03568 0.02923
O11 -0.03105 0.01921 0.01146
O12 0.00122 0.00285 0.00355
O13 -0.00349 -0.00084 0.00091
O14 0.00485 -0.02405 0.02561
O15 -0.01571 0.00990 0.02908
O16 0.00690 -0.00235 -0.01586
O17 0.00030 0.00709 -0.00923
O18 0.00478 -0.00555 -0.01027
O19 -0.00172 0.00087 0.00133
O20 0.00088 0.00102 0.00314
O21 -0.01050 -0.01468 0.02038
O22 -0.00179 0.00049 -0.00221
O23 0.00101 0.00000 0.00227
O24 -0.00078 0.00205 -0.00084
O25 0.00364 0.00238 -0.00966
O26 0.00230 0.00174 0.00054
Al1 0.00762 -0.00107 0.00922
Al2 -0.00723 -0.00431 -0.01495
Al3 -0.00723 -0.00267 0.00646
Al4 -0.00576 -0.01459 0.03453
Zn1 -0.00351 0.00230 -0.00308
Zn2 0.00429 0.00105 -0.01010
W1 -0.00145 0.01284 -0.00981
W2 0.00698 -0.01839 0.02166
W3 -0.00069 -0.01097 -0.01887
W4 0.00245 0.00231 -0.00691
W5 -0.00237 -0.01280 0.02617
W6 -0.16607 -0.02184 0.17677

O3 moved by -0.00228 -0.00130 -0.01477
O1 0.00109 -0.00476 0.00426
O2 0.00140 -0.00355 0.00463
O3 -0.22399 -0.02014 0.28561
O4 0.00694 0.00389 0.01368
O5 0.00091 0.00266 0.00215
O6 -0.00339 -0.00350 -0.00831
O7 0.00239 -0.00330 0.00116
O8 0.00307 0.00198 -0.00759
O9 -0.00406 -0.00717 -0.00652
O10 0.00801 -0.03904 -0.03058
O11 0.03384 -0.01779 -0.00881
O12 0.00037 -0.00171 -0.00571
O13 0.00014 0.00088 0.00187
O14 -0.00719 0.02034 -0.02170
O15 0.01385 -0.01170 -0.02990
O16 -0.00512 0.00343 0.01850
O17 0.00278 -0.00446 0.00371
O18 -0.00326 0.00918 0.00783
O19 -0.00275 -0.00088 -0.00539
O20 -0.00465 0.00820 -0.00937
O21 0.00608 0.00499 -0.01335
O22 0.00021 -0.00211 -0.00024
O23 0.00640 0.00075 -0.01156
O24 -0.00121 -0.00211 0.00042
O25 -0.00467 -0.00130 0.00794
O26 -0.00100 0.00050 -0.00077
Al1 -0.00517 -0.00049 -0.00625
Al2 0.00774 0.00467 0.01353
Al3 -0.00315 -0.00023 -0.00679
Al4 0.00507 0.01446 -0.03695
Zn1 -0.00008 -0.00446 0.01130
Zn2 -0.00516 -0.00640 0.00680
W1 0.00301 -0.00707 0.01420
W2 -0.00848 0.00881 -0.01704
W3 0.00909 0.00927 0.02552
W4 0.00208 0.00584 0.00192
W5 0.00278 0.01275 -0.01937
W6 0.16604 0.02957 -0.17886

O4 moved by 0.01500 0.00000 0.00001
O1 0.00282 -0.00156 -0.01690
O2 -0.00121 0.01002 -0.00518
O3 0.05374 0.01444 -0.01642
O4 -0.22140 -0.02476 -0.08678
O5 -0.00107 0.00005 -0.00153
O6 0.00059 0.00210 -0.00278
O7 0.01636 0.00211 -0.00044
O8 -0.00208 0.00380 0.00321
O9 -0.00176 0.00152 -0.00004
O10 0.00363 -0.00105 -0.00120
O11 0.02508 -0.00987 0.02271
O12 0.00109 0.00145 -0.00037
O13 -0.01002 -0.00970 0.01666
O14 0.00201 -0.00450 0.00425
O15 0.01350 0.01990 0.03127
O16 0.01560 -0.00699 0.00311
O17 -0.00449 0.01282 -0.00778
O18 0.02413 -0.01764 -0.00942
O19 -0.00242 0.00063 0.00031
O20 -0.00071 0.00184 0.00054
O21 -0.00133 -0.00335 0.00292
O22 -0.00117 -0.00189 -0.00136
O23 0.00265 0.00105 -0.00160
O24 -0.01857 -0.00522 0.00840
O25 0.02529 0.00879 0.00587
O26 0.00077 0.00223 -0.00008
Al1 0.03579 -0.03017 -0.01376
Al2 0.00324 0.00018 -0.00636
Al3 -0.00131 0.00261 0.00630
Al4 0.03958 -0.00173 0.01679
Zn1 -0.00274 -0.00344 0.00011
Zn2 0.00034 0.00122 -0.00543
W1 -0.00025 0.00353 -0.00086
W2 0.05157 0.04836 0.04104
W3 -0.00271 -0.00881 -0.00696
W4 0.01310 -0.00637 -0.00470
W5 -0.01762 -0.00628 0.01453
W6 -0.04006 0.00473 0.01188

O4 moved by -0.01500 0.00000 -0.00001
O1 -0.00182 -0.00962 0.02490
O2 0.00220 -0.00656 0.00273
O3 -0.04397 -0.01524 0.01150
O4 0.21821 0.02928 0.09118
O5 -0.00071 0.00162 -0.00013
O6 -0.00375 0.00027 0.00149
O7 -0.01241 -0.00431 -0.00294
O8 0.00251 0.00133 -0.00333
O9 -0.00220 -0.00590 -0.00380
O10 -0.00257 -0.00166 0.00041
O11 -0.02249 0.01159 -0.02011
O12 0.00050 -0.00031 -0.00180
O13 0.00657 0.00986 -0.01394
O14 -0.00439 0.00115 -0.00072
O15 -0.01521 -0.02179 -0.03237
O16 -0.01369 0.00836 -0.00041
O17 0.00758 -0.00998 0.00234
O18 -0.02220 0.02069 0.00688
O19 -0.00204 -0.00065 -0.00438
O20 -0.00309 0.00741 -0.00682
O21 -0.00342 -0.00621 0.00416
O22 -0.00039 0.00026 -0.00119
O23 0.00478 -0.00030 -0.00773
O24 0.01664 0.00527 -0.00891
O25 -0.02663 -0.00820 -0.00786
O26 0.00051 0.00001 -0.00014
Al1 -0.03309 0.02929 0.01705
Al2 -0.00272 0.00019 0.00501
Al3 -0.00900 -0.00559 -0.00680
Al4 -0.03247 0.00221 -0.01605
Zn1 -0.00082 0.00123 0.00814
Zn2 -0.00125 -0.00660 0.00219
W1 0.00179 0.00219 0.00528
W2 -0.05329 -0.05934 -0.03738
W3 0.01116 0.00719 0.01365
W4 -0.00858 0.01453 -0.00026
W5 0.01769 0.00651 -0.00734
W6 0.03200 0.00183 -0.01256

O4 moved by 0.00729 0.01311 -0.00001
O1 -0.00193 -0.01303 0.00875
O2 0.00249 0.05526 -0.01565
O3 0.04482 0.00849 -0.01404
O4 -0.12580 -0.29257 -0.17071
O5 -0.00146 0.00418 0.00033
O6 0.00138 0.00376 -0.00388
O7 0.04144 0.02109 0.00692
O8 -0.00226 0.00468 0.00352
O9 -0.00033 0.00330 0.00182
O10 -0.00061 -0.00344 -0.00326
O11 0.01374 -0.01619 0.00947
O12 -0.00052 0.00052 0.00096
O13 -0.00457 -0.00108 -0.00663
O14 0.00089 -0.00410 0.00268
O15 0.02602 0.02402 0.04669
O16 -0.00968 0.00560 -0.00412
O17 -0.00126 0.04784 -0.00294
O18 -0.00237 -0.00082 -0.00508
O19 0.00003 -0.00007 0.00312
O20 -0.00030 0.00027 0.00261
O21 -0.00305 0.00047 0.00143
O22 -0.00045 -0.00091 -0.00204
O23 0.00120 0.00211 0.00088
O24 -0.02198 0.00101 0.02340
O25 0.02285 0.00157 0.00229
O26 0.00084 0.00227 -0.00041
Al1 0.00752 0.02177 0.01480
Al2 0.00845 0.00097 -0.01187
Al3 0.00562 -0.00844 0.01216
Al4 -0.00850 0.02449 -0.00287
Zn1 -0.00192 -0.00649 -0.00502
Zn2 0.00029 -0.00100 -0.00490
W1 0.00185 0.00096 -0.00165
W2 0.04874 0.12847 0.09155
W3 -0.00703 -0.01372 -0.01149
W4 0.00063 0.00873 -0.00923
W5 -0.01451 -0.01880 0.02376
W6 -0.02030 0.00884 0.01862

O4 moved by -0.00729 -0.01311 0.00001
O1 0.00304 0.00188 -0.00133
O2 -0.00152 -0.05051 0.01312
O3 -0.03583 -0.00979 0.00928
O4 0.13484 0.30118 0.18629
O5 -0.00034 -0.00248 -0.00198
O6 -0.00453 -0.00141 0.00262
O7 -0.03867 -0.02397 -0.01048
O8 0.00268 0.00046 -0.00366
O9 -0.00361 -0.00759 -0.00570
O10 0.00171 0.00090 0.00253
O11 -0.01103 0.01803 -0.00644
O12 0.00218 0.00064 -0.00319
O13 0.00131 0.00140 0.00916
O14 -0.00333 0.00081 0.00080
O15 -0.02744 -0.02591 -0.04735
O16 0.01201 -0.00461 0.00693
O17 0.00440 -0.04685 -0.00256
O18 0.00349 0.00463 0.00283
O19 -0.00456 0.00006 -0.00730
O20 -0.00350 0.00900 -0.00892
O21 -0.00166 -0.01015 0.00568
O22 -0.00117 -0.00074 -0.00051
O23 0.00625 -0.00138 -0.01029
O24 0.02056 -0.00080 -0.02415
O25 -0.02399 -0.00060 -0.00405
O26 0.00047 0.00000 0.00019
Al1 -0.00676 -0.02051 -0.00962
Al2 -0.00805 -0.00061 0.01068
Al3 -0.01619 0.00542 -0.01287
Al4 0.01036 -0.02276 -0.00004
Zn1 -0.00167 0.00436 0.01343
Zn2 -0.00118 -0.00435 0.00170
W1 -0.00030 0.00467 0.00614
W2 -0.05509 -0.14604 -0.09713
W3 0.01552 0.01203 0.01819
W4 0.00379 -0.00069 0.00461
W5 0.01534 0.01860 -0.01706
W6 0.01237 -0.00228 -0.01958

O4 moved by 0.00228 0.00130 0.01477
O1 -0.01313 -0.01573 0.03909
O2 0.00148 0.01814 -0.01408
O3 0.02479 0.00527 -0.01687
O4 -0.11964 -0.17962 -0.32078
O5 -0.00111 0.00267 -0.00285
O6 0.00182 0.00269 -0.00503
O7 0.04471 0.02204 0.01153
O8 -0.00452 0.00408 0.00656
O9 -0.00155 -0.00043 0.00536
O10 0.00299 -0.00191 -0.00141
O11 0.04173 -0.01773 0.02737
O12 -0.00722 -0.00137 0.00539
O13 -0.00445 -0.02490 0.02649
O14 0.00180 -0.00425 0.00180
O15 0.03529 0.03703 0.05277
O16 -0.00595 0.00029 -0.00968
O17 -0.00300 0.02518 -0.02137
O18 0.00709 -0.00391 -0.01242
O19 0.00325 0.00160 0.00906
O20 0.00058 -0.00168 0.00602
O21 -0.00169 -0.00309 0.00337
O22 0.00111 -0.00062 0.00063
O23 0.00018 0.00215 0.00532
O24 -0.01548 0.01484 0.03219
O25 0.01204 -0.00028 -0.00522
O26 -0.00228 0.00088 -0.00023
Al1 0.00392 0.00917 0.03704
Al2 0.00938 0.00044 -0.02156
Al3 0.00010 -0.00059 0.01963
Al4 0.00252 0.00919 0.02988
Zn1 -0.00315 -0.00566 -0.01147
Zn2 0.00059 0.00228 -0.01216
W1 0.00477 0.00397 -0.00254
W2 0.02775 0.09362 0.13076
W3 -0.00677 -0.01269 -0.01557
W4 0.00924 0.01542 -0.02825
W5 -0.02059 -0.00706 0.02600
W6 -0.02665 0.01060 0.02520

O4 moved by -0.00228 -0.00130 -0.01477
O1 0.01380 0.00455 -0.03101
O2 -0.00054 -0.01472 0.01165
O3 -0.01664 -0.00665 0.01217
O4 0.12685 0.19047 0.33241
O5 -0.00069 -0.00102 0.00112
O6 -0.00493 -0.00033 0.00368
O7 -0.04225 -0.02489 -0.01536
O8 0.00492 0.00107 -0.00667
O9 -0.00241 -0.00390 -0.00920
O10 -0.00195 -0.00070 0.00079
O11 -0.04017 0.01992 -0.02510
O12 0.00874 0.00250 -0.00754
O13 0.00118 0.02456 -0.02337
O14 -0.00423 0.00096 0.00165
O15 -0.03623 -0.03821 -0.05306
O16 0.00834 0.00068 0.01250
O17 0.00620 -0.02250 0.01642
O18 -0.00594 0.00769 0.01007
O19 -0.00773 -0.00159 -0.01316
O20 -0.00435 0.01091 -0.01227
O21 -0.00305 -0.00663 0.00390
O22 -0.00269 -0.00098 -0.00303
O23 0.00729 -0.00145 -0.01471
O24 0.01374 -0.01526 -0.03334
O25 -0.01282 0.00132 0.00366
O26 0.00354 0.00137 -0.00001
Al1 -0.00277 -0.00725 -0.03242
Al2 -0.00905 -0.00006 0.02021
Al3 -0.01055 -0.00236 -0.01998
Al4 0.00250 -0.00800 -0.03127
Zn1 -0.00044 0.00359 0.01978
Zn2 -0.00148 -0.00772 0.00890
W1 -0.00319 0.00172 0.00709
W2 -0.03409 -0.11364 -0.13415
W3 0.01522 0.01099 0.02226
W4 -0.00470 -0.00736 0.02356
W5 0.02138 0.00708 -0.01957
W6 0.01911 -0.00410 -0.02663

O5 moved by 0.01500 0.00000 0.00001
O1 -0.00055 0.00403 -0.00101
O2 0.00246 0.00558 -0.01760
O3 0.00636 0.00029 -0.00467
O4 0.00169 0.00092 0.00373
O5 -0.24529 -0.07865 -0.11326
O6 0.04526 0.01669 -0.01577
O7 0.00187 -0.00025 -0.00033
O8 0.02060 -0.00874 0.02054
O9 0.00359 -0.00227 -0.00246
O10 0.00111 0.00184 0.00330
O11 -0.00026 0.00168 0.00412
O12 0.01898 0.00962 0.00729
O13 0.02538 -0.02593 -0.00719
O14 -0.01092 0.01397 -0.00588
O15 0.01163 -0.00834 0.00026
O16 0.01453 0.02301 0.03316
O17 0.00471 -0.00130 -0.00004
O18 -0.00979 -0.00836 0.01378
O19 -0.00166 -0.00172 -0.00158
O20 -0.00201 0.00744 -0.00327
O21 -0.00200 -0.00773 0.00801
O22 -0.00029 0.00085 0.00251
O23 -0.00984 -0.00362 0.00547
O24 -0.00191 0.00070 0.00220
O25 -0.00060 0.00222 -0.00106
O26 0.03630 0.00745 0.00268
Al1 0.03283 -0.03055 -0.01330
Al2 0.00102 -0.00310 -0.00746
Al3 0.01637 -0.00154 0.00393
Al4 0.00725 0.00486 0.00430
Zn1 -0.00027 -0.00015 0.00180
Zn2 0.00214 -0.00178 -0.00690
W1 0.08860 0.10238 0.07198
W2 -0.00158 -0.00471 -0.00100
W3 -0.03037 0.00137 0.01593
W4 -0.02479 -0.00160 0.00931
W5 0.01072 -0.00882 -0.00074
W6 -0.01131 -0.00568 -0.01083

O5 moved by -0.01500 0.00000 -0.00001
O1 0.00155 -0.01489 0.00873
O2 -0.00144 -0.00183 0.01498
O3 0.00227 -0.00154 -0.00017
O4 0.00205 0.00201 0.00402
O5 0.24938 0.07550 0.11236
O6 -0.04940 -0.01476 0.01458
O7 0.00157 -0.00211 -0.00305
O8 -0.02027 0.01381 -0.02032
O9 -0.00753 -0.00204 -0.00132
O10 -0.00003 -0.00446 -0.00404
O11 0.00280 -0.00002 -0.00113
O12 -0.01766 -0.00868 -0.00960
O13 -0.02912 0.02649 0.01005
O14 0.00839 -0.01726 0.00920
O15 -0.01309 0.00625 -0.00146
O16 -0.01220 -0.02184 -0.03042
O17 -0.00166 0.00404 -0.00554
O18 0.01139 0.01168 -0.01610
O19 -0.00282 0.00172 -0.00242
O20 -0.00174 0.00172 -0.00292
O21 -0.00273 -0.00195 -0.00081
O22 -0.00129 -0.00245 -0.00500
O23 0.01707 0.00424 -0.01459
O24 -0.00010 -0.00076 -0.00263
O25 -0.00029 -0.00129 -0.00071
O26 -0.03414 -0.00489 -0.00278
Al1 -0.03070 0.02821 0.01563
Al2 -0.00067 0.00348 0.00607
Al3 -0.03281 -0.00010 -0.00825
Al4 -0.00626 -0.00301 -0.00767
Zn1 -0.00329 -0.00201 0.00642
Zn2 -0.00300 -0.00359 0.00363
W1 -0.08620 -0.09224 -0.06398
W2 0.00011 -0.00499 0.00570
W3 0.03900 -0.00294 -0.00946
W4 0.02961 0.00948 -0.01465
W5 -0.01026 0.00885 0.00764
W6 0.00346 0.01220 0.00996

O5 moved by 0.00729 0.01311 -0.00001
O1 0.00046 0.04940 -0.01338
O2 -0.00302 -0.00631 0.00626
O3 0.00716 0.00173 -0.00561
O4 0.00111 0.00490 0.00522
O5 -0.19337 -0.32888 -0.18226
O6 0.03747 0.01105 -0.01358
O7 0.00045 -0.00101 0.00050
O8 0.00869 -0.01300 0.00792
O9 0.00101 -0.00576 -0.00260
O10 0.00278 0.00374 0.00635
O11 -0.00058 0.00271 0.00423
O12 0.03525 0.02504 0.01652
O13 -0.00405 -0.00411 -0.00329
O14 -0.00678 0.04092 -0.00290
O15 -0.01142 0.00463 -0.00630
O16 0.02791 0.02831 0.04951
O17 0.00387 -0.00070 -0.00214
O18 -0.00269 -0.00021 -0.00803
O19 -0.00188 -0.00137 -0.00315
O20 -0.00386 0.01089 -0.00419
O21 -0.00153 -0.00959 0.01064
O22 0.00170 0.00010 0.00535
O23 -0.01407 -0.00097 0.01939
O24 -0.00292 0.00155 0.00403
O25 -0.00071 0.00238 -0.00155
O26 0.03748 -0.00155 -0.00193
Al1 0.01298 0.00496 0.00251
Al2 0.00227 -0.00703 -0.01484
Al3 -0.02318 0.02055 -0.00771
Al4 0.01237 -0.00558 0.00979
Zn1 0.00266 0.00077 -0.00126
Zn2 0.00071 -0.00052 -0.00682
W1 0.12079 0.19503 0.11813
W2 0.00030 -0.00742 -0.00148
W3 -0.01145 0.00639 0.02054
W4 -0.01977 -0.01607 0.01675
W5 -0.00015 0.00608 -0.00427
W6 -0.01604 -0.01102 -0.01638

O5 moved by -0.00729 -0.01311 0.00001
O1 0.00061 -0.06150 0.02118
O2 0.00389 0.01002 -0.00834
O3 0.00144 -0.00296 0.00074
O4 0.00265 -0.00200 0.00252
O5 0.18159 0.32105 0.17056
O6 -0.04096 -0.00867 0.01224
O7 0.00293 -0.00138 -0.00383
O8 -0.00851 0.01799 -0.00810
O9 -0.00494 0.00130 -0.00122
O10 -0.00170 -0.00644 -0.00703
O11 0.00315 -0.00109 -0.00124
O12 -0.03288 -0.02330 -0.01823
O13 0.00120 0.00372 0.00587
O14 0.00423 -0.04266 0.00624
O15 0.00961 -0.00641 0.00503
O16 -0.02593 -0.02724 -0.04735
O17 -0.00076 0.00340 -0.00337
O18 0.00407 0.00341 0.00593
O19 -0.00250 0.00139 -0.00085
O20 0.00006 -0.00161 -0.00202
O21 -0.00320 -0.00010 -0.00343
O22 -0.00323 -0.00170 -0.00771
O23 0.02096 0.00150 -0.02831
O24 0.00089 -0.00160 -0.00441
O25 -0.00021 -0.00150 -0.00022
O26 -0.03548 0.00366 0.00154
Al1 -0.00921 -0.00929 -0.00175
Al2 -0.00178 0.00735 0.01324
Al3 0.01179 -0.02344 0.00661
Al4 -0.01112 0.00750 -0.01302
Zn1 -0.00617 -0.00290 0.00943
Zn2 -0.00161 -0.00485 0.00352
W1 -0.10975 -0.17740 -0.10144
W2 -0.00178 -0.00219 0.00610
W3 0.02001 -0.00798 -0.01383
W4 0.02365 0.02425 -0.02150
W5 0.00078 -0.00592 0.01083
W6 0.00817 0.01762 0.01556

O5 moved by 0.00228 0.00130 0.01477
O1 0.00078 0.00998 -0.00909
O2 -0.01243 -0.00864 0.02896
O3 0.00752 0.00073 -0.00647
O4 0.00110 0.00344 0.00201
O5 -0.15848 -0.18021 -0.28170
O6 0.01643 0.00688 -0.01425
O7 -0.00534 -0.00240 0.00370
O8 0.03359 -0.01364 0.02479
O9 0.00330 -0.00231 -0.00224
O10 0.00261 0.00152 0.00976
O11 -0.00189 0.00139 0.00640
O12 0.02973 0.01897 0.01667
O13 0.00380 -0.00604 -0.01047
O14 -0.01001 0.02024 -0.01651
O15 -0.00762 -0.00051 -0.01088
O16 0.03628 0.04043 0.05450
O17 0.00430 -0.00073 -0.00292
O18 -0.00547 -0.02124 0.02406
O19 -0.00047 -0.00016 -0.00071
O20 -0.00208 0.00730 -0.00192
O21 -0.00166 -0.01113 0.01388
O22 0.00426 0.00255 0.01161
O23 -0.00544 0.00950 0.02409
O24 -0.00354 0.00132 0.00679
O25 -0.00341 0.00049 -0.00127
O26 0.02163 -0.00301 -0.00779
Al1 0.00794 -0.00322 0.02812
Al2 -0.00137 -0.00609 -0.02151
Al3 -0.01058 0.00681 0.02451
Al4 0.00629 0.00119 0.01596
Zn1 0.00254 -0.00009 -0.00710
Zn2 0.00207 -0.00199 -0.01504
W1 0.08220 0.12964 0.12096
W2 0.00301 -0.00410 -0.00213
W3 -0.01555 0.00750 0.02264
W4 -0.01877 -0.00544 0.01287
W5 0.01034 0.01000 -0.01993
W6 -0.01562 -0.00893 -0.02040

O5 moved by -0.00228 -0.00130 -0.01477
O1 0.00028 -0.02088 0.01682
O2 0.01373 0.01244 -0.03178
O3 0.00105 -0.00197 0.00168
O4 0.00267 -0.00051 0.00582
O5 0.15198 0.17477 0.27916
O6 -0.01929 -0.00442 0.01289
O7 0.00889 0.00005 -0.00713
O8 -0.03244 0.01840 -0.02436
O9 -0.00721 -0.00204 -0.00165
O10 -0.00154 -0.00418 -0.01054
O11 0.00448 0.00024 -0.00343
O12 -0.02769 -0.01763 -0.01846
O13 -0.00680 0.00577 0.01321
O14 0.00733 -0.02342 0.01947
O15 0.00581 -0.00125 0.00965
O16 -0.03482 -0.04016 -0.05275
O17 -0.00121 0.00343 -0.00256
O18 0.00698 0.02514 -0.02693
O19 -0.00402 0.00016 -0.00343
O20 -0.00172 0.00201 -0.00441
O21 -0.00308 0.00150 -0.00675
O22 -0.00585 -0.00418 -0.01412
O23 0.01282 -0.00851 -0.03297
O24 0.00151 -0.00138 -0.00724
O25 0.00256 0.00042 -0.00048
O26 -0.02027 0.00506 0.00732
Al1 -0.00458 -0.00109 -0.02673
Al2 0.00182 0.00637 0.02015
Al3 -0.00326 -0.00923 -0.02666
Al4 -0.00517 0.00064 -0.01952
Zn1 -0.00606 -0.00209 0.01540
Zn2 -0.00292 -0.00335 0.01181
W1 -0.07427 -0.11458 -0.11141
W2 -0.00456 -0.00557 0.00673
W3 0.02383 -0.00909 -0.01562
W4 0.02307 0.01351 -0.01756
W5 -0.00992 -0.00991 0.02670
W6 0.00781 0.01555 0.01964

O6 moved by 0.01500 0.00000 0.00001
O1 0.01103 -0.01242 0.00784
O2 0.00192 0.00148 -0.00054
O3 0.00163 -0.00089 -0.00004
O4 0.00403 0.00361 0.00675
O5 0.04690 0.01963 0.00837
O6 -0.39954 -0.07961 0.29194
O7 0.00175 -0.00231 -0.00369
O8 0.03900 -0.01918 -0.00739
O9 -0.01589 -0.02000 -0.00933
O10 -0.00179 -0.00394 -0.00465
O11 0.00343 0.00000 -0.00290
O12 -0.00295 0.00184 0.00193
O13 -0.00539 0.02103 0.00685
O14 -0.00132 -0.00219 0.00571
O15 0.04116 0.02129 0.01309
O16 0.00960 -0.01191 -0.03105
O17 -0.00274 0.00766 -0.00926
O18 0.00327 0.00274 -0.00318
O19 0.00023 0.00082 0.00018
O20 -0.02266 0.03097 -0.02608
O21 -0.00318 -0.00271 -0.00098
O22 -0.00132 -0.00233 -0.00455
O23 0.00373 -0.00021 -0.00222
O24 0.00197 0.00115 -0.00480
O25 -0.00020 -0.00105 -0.00196
O26 0.01609 -0.01396 -0.00193
Al1 -0.01773 0.00482 -0.00513
Al2 0.00428 -0.00960 0.00899
Al3 0.02210 0.02401 -0.02135
Al4 0.00355 -0.00963 -0.00863
Zn1 0.00088 -0.00047 0.00698
Zn2 -0.00409 -0.00193 0.00671
W1 -0.02112 0.00327 -0.01983
W2 -0.00226 -0.00892 0.00878
W3 0.27209 0.03473 -0.20914
W4 0.00925 0.00917 -0.01959
W5 -0.00133 0.00136 0.00767
W6 0.00558 0.01370 0.01638

O6 moved by -0.01500 0.00000 -0.00001
O1 -0.00994 0.00100 0.00000
O2 -0.00092 0.00235 -0.00201
O3 0.00695 -0.00032 -0.00468
O4 -0.00030 -0.00075 0.00095
O5 -0.04773 -0.01752 -0.01004
O6 0.40915 0.08170 -0.30773
O7 0.00175 -0.00005 0.00030
O8 -0.03909 0.02452 0.00722
O9 0.01231 0.01545 0.00515
O10 0.00288 0.00132 0.00394
O11 -0.00085 0.00160 0.00591
O12 0.00461 -0.00074 -0.00410
O13 0.00197 -0.02125 -0.00410
O14 -0.00110 -0.00089 -0.00230
O15 -0.04376 -0.02385 -0.01456
O16 -0.00756 0.01296 0.03343
O17 0.00584 -0.00514 0.00394
O18 -0.00176 0.00074 0.00072
O19 -0.00469 -0.00084 -0.00424
O20 0.01962 -0.02228 0.02000
O21 -0.00157 -0.00695 0.00816
O22 -0.00026 0.00072 0.00207
O23 0.00364 0.00093 -0.00706
O24 -0.00402 -0.00122 0.00438
O25 -0.00065 0.00198 0.00020
O26 -0.01480 0.01640 0.00168
Al1 0.02020 -0.00639 0.00815
Al2 -0.00380 0.01001 -0.01046
Al3 -0.03117 -0.02407 0.01809
Al4 -0.00265 0.01148 0.00521
Zn1 -0.00442 -0.00167 0.00128
Zn2 0.00323 -0.00345 -0.01003
W1 0.02256 0.00213 0.02431
W2 0.00075 -0.00057 -0.00421
W3 -0.27802 -0.03809 0.23381
W4 -0.00486 -0.00069 0.01457
W5 0.00169 -0.00140 -0.00067
W6 -0.01326 -0.00716 -0.01733

O6 moved by 0.00729 0.01311 -0.00001
O1 0.00193 -0.00201 0.00363
O2 0.00127 0.00121 -0.00057
O3 0.00246 0.00003 0.00291
O4 0.00373 0.00466 0.00631
O5 0.03615 0.01215 0.00636
O6 -0.26960 -0.19083 0.20888
O7 0.00063 -0.00149 -0.00271
O8 0.03827 -0.01804 -0.00612
O9 -0.02070 -0.00586 0.01567
O10 -0.00101 -0.00169 -0.00276
O11 0.00067 0.00340 -0.00201
O12 -0.00519 0.00211 0.00206
O13 -0.00296 0.03916 0.00865
O14 -0.00019 0.01040 0.00323
O15 0.03991 0.01621 0.01238
O16 0.00298 -0.00790 -0.00988
O17 -0.00277 0.01431 -0.01973
O18 0.00400 0.00280 -0.00348
O19 0.00029 0.00152 0.00078
O20 -0.00305 0.02022 -0.02500
O21 -0.00237 -0.00431 0.00111
O22 -0.00143 -0.00232 -0.00387
O23 0.00449 -0.00057 -0.00191
O24 0.00245 0.00141 -0.00513
O25 -0.00088 0.00059 -0.00158
O26 -0.00566 0.00017 0.00501
Al1 -0.01200 0.00296 -0.00494
Al2 0.00367 -0.00821 0.00693
Al3 0.04316 0.07126 -0.05483
Al4 -0.00196 -0.01230 -0.00693
Zn1 -0.00215 -0.00064 0.00490
Zn2 -0.00302 -0.00202 0.00619
W1 -0.01018 0.00063 -0.01758
W2 0.00013 -0.01510 0.01238
W3 0.13949 0.06609 -0.13363
W4 0.01722 -0.00623 -0.01788
W5 -0.00006 0.00041 0.00661
W6 0.00224 0.00784 0.00652

O6 moved by -0.00729 -0.01311 0.00001
O1 -0.00099 -0.00920 0.00419
O2 -0.00026 0.00262 -0.00197
O3 0.00612 -0.00130 -0.00779
O4 0.00002 -0.00175 0.00143
O5 -0.03734 -0.01035 -0.00801
O6 0.26495 0.18485 -0.20783
O7 0.00285 -0.00088 -0.00071
O8 -0.03821 0.02297 0.00598
O9 0.01675 0.00115 -0.01959
O10 0.00208 -0.00095 0.00199
O11 0.00189 -0.00176 0.00498
O12 0.00676 -0.00097 -0.00419
O13 -0.00041 -0.03808 -0.00572
O14 -0.00223 -0.01393 0.00025
O15 -0.04218 -0.01820 -0.01364
O16 -0.00103 0.00903 0.01263
O17 0.00580 -0.01160 0.01413
O18 -0.00244 0.00068 0.00099
O19 -0.00474 -0.00153 -0.00480
O20 -0.00092 -0.01089 0.01885
O21 -0.00238 -0.00534 0.00603
O22 -0.00016 0.00068 0.00134
O23 0.00291 0.00131 -0.00738
O24 -0.00445 -0.00147 0.00464
O25 0.00001 0.00035 -0.00019
O26 0.00712 0.00192 -0.00528
Al1 0.01437 -0.00450 0.00786
Al2 -0.00318 0.00850 -0.00825
Al3 -0.04869 -0.06882 0.04755
Al4 0.00288 0.01407 0.00349
Zn1 -0.00138 -0.00148 0.00340
Zn2 0.00213 -0.00335 -0.00942
W1 0.01151 0.00498 0.02190
W2 -0.00161 0.00545 -0.00764
W3 -0.13359 -0.06503 0.14502
W4 -0.01245 0.01454 0.01257
W5 0.00043 -0.00044 0.00044
W6 -0.01000 -0.00125 -0.00729

O6 moved by 0.00228 0.00130 0.01477
O1 -0.00185 0.00014 -0.00338
O2 -0.00004 0.00083 -0.00146
O3 0.00516 0.00451 0.00535
O4 0.00020 -0.00048 0.00064
O5 -0.00730 -0.00238 -0.00988
O6 0.22949 0.04398 -0.33135
O7 0.00312 0.00149 0.00268
O8 -0.03436 0.02535 0.00938
O9 -0.01114 0.04629 0.03254
O10 0.00327 0.00295 0.00570
O11 -0.00031 -0.00006 0.00799
O12 -0.00059 0.00222 -0.00418
O13 0.00198 -0.00757 -0.00835
O14 -0.00292 0.00477 -0.00450
O15 0.00547 -0.00208 -0.01938
O16 -0.01396 0.01314 0.03056
O17 0.00529 -0.02144 0.02094
O18 -0.00111 0.00116 -0.00139
O19 -0.00352 0.00117 -0.00400
O20 -0.00563 -0.01138 0.01833
O21 -0.00081 -0.00889 0.01146
O22 0.00009 0.00137 0.00389
O23 0.00332 0.00185 -0.00578
O24 -0.00547 -0.00081 0.00717
O25 0.00005 0.00239 0.00013
O26 0.00293 0.00058 -0.00798
Al1 0.00800 -0.00209 0.00937
Al2 -0.00265 0.00716 -0.01361
Al3 -0.01398 -0.02204 0.03806
Al4 -0.00193 -0.00044 0.00474
Zn1 -0.00748 -0.00441 -0.00607
Zn2 0.00323 -0.00213 -0.01255
W1 0.00816 -0.00618 0.02382
W2 -0.00175 0.00567 -0.01121
W3 -0.15590 -0.05330 0.21445
W4 0.00216 -0.01169 0.02299
W5 -0.00054 -0.00185 -0.00166
W6 -0.00871 -0.00777 -0.02351

O6 moved by -0.00228 -0.00130 -0.01477
O1 0.00284 -0.01128 0.01115
O2 0.00104 0.00298 -0.00103
O3 0.00339 -0.00593 -0.01042
O4 0.00358 0.00343 0.00718
O5 0.00550 0.00405 0.00822
O6 -0.22436 -0.04240 0.32581
O7 0.00034 -0.00386 -0.00608
O8 0.03442 -0.01986 -0.00926
O9 0.00695 -0.04968 -0.03565
O10 -0.00221 -0.00563 -0.00647
O11 0.00288 0.00172 -0.00504
O12 0.00213 -0.00104 0.00197
O13 -0.00532 0.00751 0.01113
O14 0.00051 -0.00796 0.00798
O15 -0.00654 0.00025 0.01830
O16 0.01637 -0.01212 -0.02814
O17 -0.00224 0.02451 -0.02680
O18 0.00263 0.00232 -0.00104
O19 -0.00096 -0.00117 -0.00012
O20 0.00159 0.02046 -0.02430
O21 -0.00394 -0.00074 -0.00434
O22 -0.00168 -0.00299 -0.00640
O23 0.00410 -0.00111 -0.00362
O24 0.00347 0.00074 -0.00765
O25 -0.00093 -0.00147 -0.00188
O26 -0.00144 0.00153 0.00768
Al1 -0.00568 0.00056 -0.00667
Al2 0.00311 -0.00678 0.01230
Al3 0.00544 0.02117 -0.03929
Al4 0.00295 0.00221 -0.00835
Zn1 0.00386 0.00224 0.01437
Zn2 -0.00410 -0.00325 0.00933
W1 -0.00661 0.01181 -0.01921
W2 0.00025 -0.01540 0.01591
W3 0.15436 0.04924 -0.20314
W4 0.00240 0.01978 -0.02775
W5 0.00096 0.00185 0.00863
W6 0.00090 0.01431 0.02267

O7 moved by 0.01500 0.00000 0.00001
O1 -0.00120 -0.00516 0.00464
O2 0.00601 0.03016 -0.02828
O3 0.00214 -0.00533 -0.00233
O4 0.01652 0.03943 0.04268
O5 -0.00073 -0.00064 -0.00787
O6 -0.00159 -0.00009 0.00090
O7 -0.30402 -0.04960 0.01874
O8 -0.00213 0.00465 0.00149
O9 -0.00551 -0.00388 -0.00445
O10 0.01817 -0.03362 0.00219
O11 -0.01294 0.02236 0.00110
O12 -0.00250 0.00008 0.00291
O13 0.00318 0.00091 0.00360
O14 -0.00196 -0.00089 -0.00237
O15 0.00105 0.00329 0.00186
O16 0.00444 0.00204 0.00270
O17 0.03205 -0.01597 0.04140
O18 0.04855 -0.02685 -0.04084
O19 -0.00651 0.00351 -0.01163
O20 -0.00089 0.00490 -0.00395
O21 0.00732 -0.02309 0.01182
O22 0.03754 0.00615 0.01171
O23 0.00698 -0.00158 -0.00624
O24 0.03777 0.01610 -0.00296
O25 -0.01821 -0.03171 -0.02106
O26 -0.00372 0.00084 -0.00082
Al1 0.00163 -0.02216 0.00593
Al2 -0.01889 0.00834 -0.00269
Al3 -0.02586 -0.00183 -0.00286
Al4 -0.01456 0.01420 0.00230
Zn1 0.01854 -0.00751 -0.01530
Zn2 -0.00435 -0.01396 -0.00341
W1 0.00357 0.00285 0.00810
W2 0.10237 0.00452 -0.00854
W3 0.00830 -0.00145 0.00296
W4 0.01313 0.00604 -0.00126
W5 0.04342 0.04240 0.01082
W6 0.01287 0.03258 -0.01106

O7 moved by -0.01500 0.00000 -0.00001
O1 0.00221 -0.00613 0.00322
O2 -0.00472 -0.02699 0.02627
O3 0.00658 0.00412 -0.00254
O4 -0.01225 -0.03630 -0.03452
O5 -0.00104 0.00238 0.00636
O6 -0.00159 0.00245 -0.00214
O7 0.31049 0.04262 -0.03099
O8 0.00259 0.00046 -0.00162
O9 0.00173 -0.00032 0.00094
O10 -0.01726 0.03161 -0.00305
O11 0.01541 -0.02105 0.00178
O12 0.00416 0.00107 -0.00508
O13 -0.00666 -0.00081 -0.00058
O14 -0.00041 -0.00244 0.00590
O15 -0.00248 -0.00519 -0.00287
O16 -0.00243 -0.00103 -0.00007
O17 -0.02894 0.01827 -0.04620
O18 -0.04810 0.03077 0.03910
O19 0.00209 -0.00357 0.00791
O20 -0.00291 0.00439 -0.00236
O21 -0.01221 0.01354 -0.00480
O22 -0.04058 -0.00813 -0.01480
O23 0.00036 0.00229 -0.00314
O24 -0.03887 -0.01560 0.00241
O25 0.01790 0.03265 0.01913
O26 0.00509 0.00142 0.00064
Al1 0.00089 0.02084 -0.00329
Al2 0.01926 -0.00815 0.00161
Al3 0.01558 -0.00095 0.00222
Al4 0.01550 -0.01246 -0.00592
Zn1 -0.02063 0.00445 0.02115
Zn2 0.00355 0.00883 0.00023
W1 -0.00214 0.00277 -0.00376
W2 -0.09945 -0.00853 0.01727
W3 -0.00003 -0.00041 0.00352
W4 -0.00870 0.00211 -0.00417
W5 -0.05117 -0.04294 0.00170
W6 -0.02088 -0.02605 0.01050

O7 moved by 0.00729 0.01311 -0.00001
O1 -0.00009 -0.00700 0.00779
O2 0.01711 0.02377 -0.03077
O3 0.00237 -0.00274 -0.00037
O4 0.01180 0.04126 0.04151
O5 0.00000 -0.00014 -0.00545
O6 -0.00257 0.00081 0.00262
O7 -0.19128 -0.17641 -0.06747
O8 -0.00041 0.00423 0.00074
O9 -0.00008 0.00114 0.00777
O10 0.00118 -0.01276 0.00081
O11 -0.01245 0.04583 0.00167
O12 -0.00105 -0.00031 0.00176
O13 0.00132 -0.00012 0.00399
O14 -0.00160 -0.00231 0.00073
O15 0.00178 0.00325 0.00350
O16 0.00346 0.00617 0.00564
O17 0.01337 -0.02184 0.01974
O18 0.03379 -0.01536 -0.02796
O19 -0.00288 -0.00016 -0.00845
O20 -0.00167 0.00634 -0.00512
O21 -0.00992 0.00113 -0.00100
O22 0.03252 0.00164 0.00549
O23 0.00615 -0.00119 -0.00579
O24 0.03205 0.00573 -0.01273
O25 -0.02894 0.00102 0.01746
O26 -0.00086 0.00044 0.00048
Al1 0.00029 -0.02144 0.00158
Al2 -0.01316 0.00878 0.00182
Al3 -0.01938 -0.00318 -0.00443
Al4 -0.01095 0.01043 -0.00336
Zn1 0.00898 0.00206 -0.00077
Zn2 -0.00336 -0.01516 -0.00030
W1 0.00225 0.00431 0.00418
W2 0.10946 0.05123 0.02235
W3 0.00361 -0.00723 -0.00125
W4 0.00713 0.01009 -0.00785
W5 -0.00776 0.05766 0.03409
W6 0.01975 0.00005 -0.00267

O7 moved by -0.00729 -0.01311 0.00001
O1 0.00109 -0.00430 0.00011
O2 -0.01635 -0.02015 0.02884
O3 0.00626 0.00145 -0.00446
O4 -0.00778 -0.03751 -0.03306
O5 -0.00178 0.00187 0.00385
O6 -0.00059 0.00154 -0.00386
O7 0.18792 0.16667 0.05581
O8 0.00084 0.00092 -0.00088
O9 -0.00377 -0.00538 -0.01145
O10 0.00016 0.00985 -0.00156
O11 0.01467 -0.04295 0.00128
O12 0.00266 0.00146 -0.00391
O13 -0.00471 0.00019 -0.00107
O14 -0.00081 -0.00099 0.00273
O15 -0.00323 -0.00516 -0.00455
O16 -0.00146 -0.00505 -0.00291
O17 -0.01055 0.02398 -0.02521
O18 -0.03237 0.01850 0.02541
O19 -0.00153 0.00009 0.00460
O20 -0.00212 0.00295 -0.00120
O21 0.00497 -0.01059 0.00805
O22 -0.03488 -0.00320 -0.00820
O23 0.00127 0.00190 -0.00361
O24 -0.03313 -0.00563 0.01186
O25 0.02783 -0.00042 -0.01921
O26 0.00219 0.00183 -0.00067
Al1 0.00218 0.01986 0.00109
Al2 0.01340 -0.00850 -0.00296
Al3 0.00891 0.00025 0.00386
Al4 0.01177 -0.00849 -0.00018
Zn1 -0.01241 -0.00415 0.00910
Zn2 0.00255 0.00979 -0.00281
W1 -0.00075 0.00131 0.00026
W2 -0.10220 -0.05527 -0.01147
W3 0.00472 0.00544 0.00782
W4 -0.00267 -0.00193 0.00252
W5 0.00679 -0.05694 -0.02586
W6 -0.02716 0.00680 0.00184

O7 moved by 0.00228 0.00130 0.01477
O1 0.00152 -0.01039 0.01184
O2 -0.00635 -0.00643 0.00627
O3 0.00625 0.00093 -0.00563
O4 0.00559 0.01845 0.02412
O5 0.00054 0.00228 0.00300
O6 -0.00363 0.00098 0.00451
O7 -0.02689 -0.10816 -0.24631
O8 0.00185 0.00229 0.00022
O9 0.00525 0.00832 0.01805
O10 0.00498 -0.00793 -0.00854
O11 -0.00241 0.00669 -0.00807
O12 0.00304 0.00109 0.00093
O13 -0.00669 0.00228 0.01152
O14 0.00001 -0.00369 0.00585
O15 0.00268 0.00108 0.00616
O16 -0.00073 0.00017 0.00034
O17 0.03183 -0.00817 0.02759
O18 -0.00209 0.00828 0.00682
O19 0.00074 -0.00803 0.02403
O20 -0.00220 0.00652 -0.00481
O21 -0.01167 0.00986 -0.00956
O22 0.01125 -0.00172 -0.01438
O23 0.00406 0.00047 -0.00520
O24 0.00882 -0.00588 -0.02318
O25 -0.02427 0.04805 0.03167
O26 0.00503 0.00256 0.00373
Al1 0.00364 -0.00400 -0.00893
Al2 -0.00566 0.00152 0.00492
Al3 -0.00929 0.00366 -0.01234
Al4 -0.00312 -0.00167 -0.01067
Zn1 -0.00517 0.00657 0.01822
Zn2 -0.00105 -0.00436 0.00053
W1 -0.00360 0.00299 -0.00489
W2 0.07248 0.04728 0.08663
W3 -0.00134 -0.01076 -0.00706
W4 -0.00520 0.00433 -0.02893
W5 -0.05051 0.00454 0.07417
W6 0.00230 -0.00998 0.02734

O7 moved by -0.00228 -0.00130 -0.01477
O1 -0.00053 -0.00082 -0.00405
O2 0.00726 0.01021 -0.00884
O3 0.00235 -0.00216 0.00076
O4 -0.00179 -0.01548 -0.01617
O5 -0.00234 -0.00061 -0.00473
O6 0.00049 0.00137 -0.00582
O7 0.02532 0.10196 0.24148
O8 -0.00145 0.00285 -0.00031
O9 -0.00927 -0.01285 -0.02219
O10 -0.00373 0.00508 0.00784
O11 0.00493 -0.00525 0.01096
O12 -0.00152 0.00004 -0.00310
O13 0.00340 -0.00224 -0.00876
O14 -0.00243 0.00038 -0.00238
O15 -0.00421 -0.00301 -0.00737
O16 0.00281 0.00095 0.00229
O17 -0.02787 0.01052 -0.03229
O18 0.00398 -0.00491 -0.00949
O19 -0.00516 0.00824 -0.02848
O20 -0.00157 0.00270 -0.00143
O21 0.00692 -0.01948 0.01668
O22 -0.01287 0.00008 0.01191
O23 0.00333 0.00023 -0.00411
O24 -0.01060 0.00575 0.02241
O25 0.02274 -0.04587 -0.03269
O26 -0.00381 -0.00034 -0.00397
Al1 -0.00129 0.00235 0.01188
Al2 0.00606 -0.00115 -0.00638
Al3 -0.00118 -0.00661 0.01190
Al4 0.00407 0.00358 0.00730
Zn1 0.00371 -0.00963 -0.01159
Zn2 0.00019 -0.00102 -0.00384
W1 0.00524 0.00273 0.00936
W2 -0.06910 -0.05254 -0.08008
W3 0.00981 0.00916 0.01375
W4 0.00980 0.00387 0.02401
W5 0.04833 -0.00461 -0.06670
W6 -0.01007 0.01657 -0.02778

O8 moved by 0.01500 0.00000 0.00001
O1 -0.00162 -0.00114 0.00180
O2 -0.00056 0.00374 -0.00239
O3 0.00745 -0.00183 -0.00572
O4 -0.00043 -0.00012 -0.00046
O5 0.01958 -0.00059 0.02950
O6 0.03807 0.02344 -0.04408
O7 -0.00065 -0.00057 0.00031
O8 -0.26432 0.06750 0.11485
O9 0.04274 0.03748 0.00049
O10 0.00155 -0.00246 0.00100
O11 0.00053 0.00310 -0.00588
O12 -0.00868 -0.00428 -0.00139
O13 0.00369 0.00439 -0.00284
O14 0.01415 -0.02973 0.02140
O15 -0.01048 -0.01541 -0.02295
O16 0.00338 0.00020 -0.00169
O17 0.00098 0.00450 -0.00728
O18 0.00125 0.00085 0.00127
O19 -0.00225 0.00566 0.00070
O20 0.01206 -0.01821 0.01037
O21 0.00266 -0.00345 -0.00219
O22 -0.00436 -0.00589 -0.00824
O23 0.02142 -0.03378 -0.00736
O24 -0.00123 -0.00192 -0.00027
O25 -0.00127 0.00117 -0.00132
O26 -0.01036 0.02508 -0.01714
Al1 0.00797 -0.00984 0.00108
Al2 0.00032 0.01682 -0.00367
Al3 -0.02416 -0.00992 0.00868
Al4 -0.00929 0.00883 0.00040
Zn1 -0.01361 -0.00480 -0.00069
Zn2 0.01915 0.00323 -0.04419
W1 0.03007 0.03477 -0.03355
W2 0.00330 -0.00932 0.00719
W3 0.11373 -0.06966 -0.00098
W4 0.01082 -0.02060 0.00264
W5 0.00663 0.00130 0.00425
W6 -0.00825 0.00146 0.00832

O8 moved by -0.01500 0.00000 -0.00001
O1 0.00257 -0.01012 0.00600
O2 0.00156 0.00014 -0.00019
O3 0.00120 0.00056 0.00086
O4 0.00414 0.00300 0.00814
O5 -0.02129 0.00235 -0.03155
O6 -0.04009 -0.02055 0.04172
O7 0.00408 -0.00177 -0.00367
O8 0.25266 -0.05986 -0.10932
O9 -0.04532 -0.04056 -0.00413
O10 -0.00045 -0.00021 -0.00172
O11 0.00215 -0.00130 0.00859
O12 0.01005 0.00505 -0.00076
O13 -0.00700 -0.00421 0.00557
O14 -0.01667 0.02606 -0.01765
O15 0.00860 0.01340 0.02163
O16 -0.00130 0.00087 0.00427
O17 0.00207 -0.00172 0.00168
O18 0.00033 0.00263 -0.00377
O19 -0.00224 -0.00546 -0.00474
O20 -0.01543 0.02682 -0.01619
O21 -0.00737 -0.00624 0.00942
O22 0.00274 0.00399 0.00544
O23 -0.01420 0.03522 -0.00172
O24 -0.00082 0.00185 -0.00011
O25 0.00041 -0.00024 -0.00046
O26 0.01130 -0.02273 0.01688
Al1 -0.00556 0.00825 0.00181
Al2 -0.00003 -0.01618 0.00210
Al3 0.01363 0.00680 -0.00887
Al4 0.01010 -0.00688 -0.00380
Zn1 0.00997 0.00254 0.00876
Zn2 -0.01969 -0.00845 0.04208
W1 -0.02853 -0.02759 0.03700
W2 -0.00465 -0.00050 -0.00242
W3 -0.09532 0.06265 0.00272
W4 -0.00582 0.02847 -0.00757
W5 -0.00610 -0.00125 0.00292
W6 0.00030 0.00519 -0.00898

O8 moved by 0.00729 0.01311 -0.00001
O1 0.00250 -0.00071 0.00095
O2 0.00063 0.00137 -0.00152
O3 0.00456 0.00137 -0.00351
O4 0.00185 0.00221 0.00282
O5 -0.00082 -0.00991 0.00216
O6 -0.00187 0.00187 0.00261
O7 0.00242 -0.00025 -0.00132
O8 -0.06960 -0.11761 0.08477
O9 0.02457 0.00766 -0.00190
O10 0.00130 0.00019 0.00053
O11 0.00274 0.00810 -0.01041
O12 0.00939 0.02105 -0.00114
O13 -0.00031 0.00199 -0.00120
O14 -0.00760 0.02095 -0.01115
O15 -0.01134 0.00976 0.02055
O16 0.00025 -0.00014 0.00017
O17 0.00148 0.00275 -0.00524
O18 0.00156 0.00091 -0.00350
O19 0.00317 0.01282 0.00432
O20 -0.00814 0.00448 0.00264
O21 0.00043 -0.00561 0.00152
O22 -0.00054 -0.00010 0.00108
O23 -0.00433 -0.00082 0.00244
O24 -0.00169 0.00085 0.00061
O25 0.00084 0.00315 -0.00313
O26 0.01728 0.02261 -0.02940
Al1 -0.00226 -0.00042 0.00014
Al2 0.00283 -0.00276 -0.00600
Al3 -0.00568 0.00093 0.00333
Al4 0.00605 -0.00574 0.00270
Zn1 -0.00285 -0.00150 0.00030
Zn2 0.00517 -0.00249 -0.02168
W1 0.00032 0.04191 -0.01805
W2 0.00133 -0.01204 0.00696
W3 0.05469 0.00834 -0.02686
W4 -0.01749 -0.01521 -0.00547
W5 -0.00130 -0.00045 0.00512
W6 -0.00956 0.00051 0.00571

O8 moved by -0.00729 -0.01311 0.00001
O1 -0.00147 -0.01048 0.00677
O2 0.00038 0.00245 -0.00100
O3 0.00402 -0.00261 -0.00127
O4 0.00193 0.00071 0.00494
O5 -0.00092 0.01158 -0.00380
O6 -0.00161 0.00022 -0.00347
O7 0.00106 -0.00211 -0.00208
O8 0.07047 0.11995 -0.08193
O9 -0.02802 -0.01209 -0.00192
O10 -0.00023 -0.00281 -0.00125
O11 -0.00019 -0.00653 0.01348
O12 -0.00761 -0.01918 -0.00104
O13 -0.00298 -0.00199 0.00396
O14 0.00533 -0.02397 0.01461
O15 0.00994 -0.01145 -0.02164
O16 0.00180 0.00130 0.00256
O17 0.00160 -0.00008 -0.00024
O18 -0.00003 0.00257 0.00103
O19 -0.00764 -0.01305 -0.00837
O20 0.00434 0.00486 -0.00893
O21 -0.00519 -0.00404 0.00567
O22 -0.00109 -0.00156 -0.00359
O23 0.01179 0.00143 -0.01174
O24 -0.00031 -0.00092 -0.00108
O25 -0.00172 -0.00222 0.00136
O26 -0.01566 -0.02010 0.02832
Al1 0.00458 -0.00116 0.00272
Al2 -0.00224 0.00310 0.00462
Al3 -0.00459 -0.00376 -0.00385
Al4 -0.00506 0.00747 -0.00619
Zn1 -0.00074 -0.00064 0.00797
Zn2 -0.00548 -0.00225 0.01748
W1 -0.00035 -0.03507 0.02108
W2 -0.00285 0.00243 -0.00230
W3 -0.04666 -0.01001 0.03318
W4 0.02184 0.02355 0.00059
W5 0.00172 0.00044 0.00189
W6 0.00181 0.00603 -0.00658

O8 moved by 0.00228 0.00130 0.01477
O1 0.00034 -0.00240 0.00128
O2 0.00072 -0.00227 0.00475
O3 -0.00051 -0.00216 0.00564
O4 0.00486 0.00363 0.00926
O5 0.02096 -0.00243 0.02398
O6 -0.00491 0.00057 0.00612
O7 0.00311 -0.00096 -0.00144
O8 0.08022 0.02877 -0.33293
O9 0.00946 0.00276 -0.01396
O10 0.00049 0.00065 0.00008
O11 -0.00460 -0.00629 0.01840
O12 0.00112 0.00338 -0.00887
O13 0.00057 -0.00004 0.00004
O14 0.00864 -0.01816 0.01935
O15 -0.01087 0.02329 0.02910
O16 0.00251 0.00378 0.00723
O17 0.00208 -0.00191 0.00214
O18 -0.00346 0.00280 0.00649
O19 -0.00589 -0.00341 -0.00922
O20 0.00050 0.00969 -0.01823
O21 -0.00592 -0.00515 0.00795
O22 0.00266 0.02032 0.02161
O23 0.00149 0.00991 -0.02084
O24 -0.00083 -0.00030 -0.00110
O25 -0.00125 -0.00028 0.00251
O26 -0.02260 -0.03181 0.02131
Al1 -0.00185 -0.00483 -0.01143
Al2 0.00198 -0.00516 0.00585
Al3 -0.00790 0.00081 -0.00966
Al4 -0.00348 -0.00421 -0.01279
Zn1 -0.00174 -0.00280 0.00603
Zn2 -0.04850 -0.02141 0.16001
W1 0.00089 -0.00945 0.04270
W2 -0.00640 0.00354 -0.00717
W3 -0.02513 0.00777 0.05720
W4 0.01096 0.00480 0.01890
W5 -0.00409 -0.00466 -0.01492
W6 0.00634 0.00363 -0.01542

O8 moved by -0.00228 -0.00130 -0.01477
O1 0.00067 -0.00884 0.00656
O2 0.00029 0.00605 -0.00724
O3 0.00911 0.00092 -0.01045
O4 -0.00110 -0.00072 -0.00148
O5 -0.02350 0.00425 -0.02627
O6 0.00142 0.00146 -0.00696
O7 0.00040 -0.00139 -0.00198
O8 -0.07344 -0.02514 0.32106
O9 -0.01362 -0.00727 0.01001
O10 0.00059 -0.00324 -0.00083
O11 0.00704 0.00787 -0.01523
O12 0.00044 -0.00229 0.00670
O13 -0.00395 0.00006 0.00281
O14 -0.01097 0.01481 -0.01604
O15 0.00973 -0.02592 -0.03090
O16 -0.00047 -0.00266 -0.00450
O17 0.00100 0.00458 -0.00762
O18 0.00496 0.00070 -0.00893
O19 0.00147 0.00344 0.00518
O20 -0.00427 -0.00052 0.01193
O21 0.00118 -0.00447 -0.00080
O22 -0.00427 -0.02151 -0.02374
O23 0.00590 -0.00920 0.01149
O24 -0.00118 0.00023 0.00062
O25 0.00039 0.00123 -0.00426
O26 0.02460 0.03475 -0.02185
Al1 0.00422 0.00334 0.01421
Al2 -0.00147 0.00549 -0.00712
Al3 -0.00230 -0.00367 0.00912
Al4 0.00447 0.00602 0.00922
Zn1 -0.00183 0.00066 0.00232
Zn2 0.04206 0.01513 -0.15048
W1 -0.00007 0.01690 -0.03828
W2 0.00486 -0.01315 0.01182
W3 0.03377 -0.00878 -0.05045
W4 -0.00649 0.00345 -0.02411
W5 0.00443 0.00459 0.02183
W6 -0.01410 0.00288 0.01462

O9 moved by 0.01500 0.00000 0.00001
O1 0.00310 -0.00135 -0.00024
O2 0.00088 0.00062 0.00105
O3 0.00219 -0.00074 0.00007
O4 0.00210 0.00323 0.00416
O5 0.00463 0.00113 0.00357
O6 -0.01574 -0.01230 -0.00637
O7 -0.00188 0.00296 0.00587
O8 0.04363 0.00800 0.00431
O9 -0.19178 -0.08087 -0.11340
O10 -0.00056 -0.00279 -0.00160
O11 0.00206 0.00157 0.00039
O12 0.01380 -0.01299 0.00025
O13 0.00455 0.00853 -0.01337
O14 0.00304 -0.00590 0.00523
O15 0.01132 0.00248 0.01036
O16 0.00206 0.00197 0.00423
O17 0.00158 0.00105 -0.00218
O18 0.00128 0.00178 -0.00038
O19 -0.01032 0.01914 -0.01324
O20 -0.01034 0.01293 -0.01477
O21 0.00563 -0.01119 0.01528
O22 -0.00101 -0.00219 -0.00379
O23 0.02316 0.00423 -0.01491
O24 0.00089 0.00124 -0.00121
O25 -0.00057 -0.00003 0.00068
O26 0.02819 -0.01132 0.02656
Al1 -0.00307 -0.00326 -0.00312
Al2 -0.00034 -0.00338 0.00535
Al3 -0.00658 0.00272 -0.00040
Al4 -0.00320 -0.00364 -0.00547
Zn1 0.03975 0.01266 0.04997
Zn2 -0.00560 -0.00310 0.00552
W1 -0.02811 0.01859 0.00742
W2 -0.00270 -0.00840 -0.00016
W3 0.05216 0.05660 0.02894
W4 0.03579 -0.00806 0.02186
W5 0.00490 0.00175 0.00104
W6 -0.00491 0.00835 -0.00755

O9 moved by -0.01500 0.00000 -0.00001
O1 -0.00202 -0.01020 0.00832
O2 0.00014 0.00319 -0.00356
O3 0.00639 -0.00049 -0.00486
O4 0.00166 -0.00028 0.00365
O5 -0.00648 0.00049 -0.00533
O6 0.01245 0.01487 0.00526
O7 0.00536 -0.00531 -0.00927
O8 -0.04441 -0.00325 -0.00458
O9 0.18669 0.07592 0.10735
O10 0.00164 0.00016 0.00087
O11 0.00052 0.00005 0.00260
O12 -0.01239 0.01451 -0.00246
O13 -0.00797 -0.00834 0.01603
O14 -0.00548 0.00270 -0.00180
O15 -0.01272 -0.00438 -0.01127
O16 0.00002 -0.00085 -0.00148
O17 0.00149 0.00166 -0.00333
O18 0.00024 0.00170 -0.00209
O19 0.00571 -0.01906 0.00914
O20 0.00657 -0.00363 0.00862
O21 -0.01027 0.00146 -0.00793
O22 -0.00057 0.00058 0.00130
O23 -0.01541 -0.00336 0.00550
O24 -0.00292 -0.00131 0.00074
O25 -0.00027 0.00096 -0.00243
O26 -0.02701 0.01370 -0.02741
Al1 0.00545 0.00185 0.00588
Al2 0.00082 0.00372 -0.00677
Al3 -0.00369 -0.00562 -0.00007
Al4 0.00426 0.00540 0.00200
Zn1 -0.04114 -0.01305 -0.03812
Zn2 0.00469 -0.00226 -0.00884
W1 0.02944 -0.01305 -0.00275
W2 0.00117 -0.00126 0.00482
W3 -0.04346 -0.05980 -0.02346
W4 -0.03111 0.01614 -0.02694
W5 -0.00453 -0.00178 0.00597
W6 -0.00290 -0.00176 0.00665

O9 moved by 0.00729 0.01311 -0.00001
O1 -0.00722 0.03607 -0.03474
O2 0.00139 -0.00126 0.00251
O3 0.00020 0.00062 0.00354
O4 0.00518 0.00589 0.00461
O5 0.00173 -0.00242 0.00152
O6 -0.02355 0.00005 0.04085
O7 -0.00158 0.00486 0.01114
O8 0.05513 -0.00364 0.00216
O9 -0.16054 -0.31386 -0.13665
O10 -0.00171 -0.00016 -0.00151
O11 0.00094 0.00327 0.00083
O12 -0.02948 0.00515 0.00038
O13 0.01806 0.00653 -0.02927
O14 -0.00049 -0.00056 0.00240
O15 0.04084 0.01684 0.03916
O16 -0.00184 0.00363 0.00263
O17 0.00181 -0.00091 -0.00142
O18 0.00249 0.00164 -0.00219
O19 -0.00086 0.04511 -0.01194
O20 -0.00680 0.05435 -0.01896
O21 0.00262 -0.00925 0.01040
O22 -0.00159 -0.00292 -0.00230
O23 0.01893 0.00242 -0.01101
O24 0.00272 0.00256 -0.00264
O25 -0.00112 0.00196 -0.00010
O26 0.00709 -0.02047 0.00827
Al1 -0.01819 -0.00808 0.00108
Al2 0.00992 -0.01643 0.00418
Al3 0.00166 0.01681 -0.00620
Al4 -0.00384 -0.01769 -0.00601
Zn1 0.03705 0.01404 0.04475
Zn2 -0.00561 -0.00240 0.00675
W1 -0.00922 0.03415 0.00829
W2 -0.00561 -0.00982 0.00042
W3 0.01850 0.13815 0.02593
W4 0.04746 0.01033 0.05038
W5 0.00555 0.00109 -0.00061
W6 -0.00004 0.00435 -0.00665

O9 moved by -0.00729 -0.01311 0.00001
O1 0.00813 -0.04676 0.04225
O2 -0.00038 0.00515 -0.00511
O3 0.00851 -0.00187 -0.00849
O4 -0.00151 -0.00309 0.00294
O5 -0.00347 0.00421 -0.00321
O6 0.02115 0.00297 -0.04250
O7 0.00505 -0.00739 -0.01472
O8 -0.05583 0.00905 -0.00218
O9 0.16032 0.31688 0.14036
O10 0.00283 -0.00246 0.00082
O11 0.00159 -0.00161 0.00215
O12 0.03113 -0.00424 -0.00246
O13 -0.02123 -0.00646 0.03166
O14 -0.00184 -0.00284 0.00109
O15 -0.04332 -0.01923 -0.04129
O16 0.00388 -0.00255 -0.00004
O17 0.00123 0.00364 -0.00417
O18 -0.00089 0.00181 -0.00034
O19 -0.00338 -0.04382 0.00802
O20 0.00337 -0.04678 0.01345
O21 -0.00759 -0.00012 -0.00359
O22 0.00002 0.00127 -0.00025
O23 -0.01155 -0.00181 0.00169
O24 -0.00479 -0.00271 0.00221
O25 0.00025 -0.00105 -0.00169
O26 -0.00506 0.02283 -0.00803
Al1 0.02077 0.00646 0.00197
Al2 -0.00962 0.01715 -0.00582
Al3 -0.01211 -0.01985 0.00592
Al4 0.00470 0.01971 0.00278
Zn1 -0.03744 -0.01498 -0.03268
Zn2 0.00472 -0.00306 -0.01010
W1 0.01044 -0.02862 -0.00375
W2 0.00429 0.00033 0.00444
W3 -0.01564 -0.15326 -0.02769
W4 -0.04376 0.00212 -0.05766
W5 -0.00527 -0.00107 0.00782
W6 -0.00774 0.00207 0.00614

O9 moved by 0.00228 0.00130 0.01477
O1 0.00094 -0.00868 0.00906
O2 0.00078 -0.00133 0.00392
O3 0.00001 -0.00025 0.00361
O4 0.00409 0.00531 0.01073
O5 -0.00062 0.00006 -0.00028
O6 -0.01214 0.02313 0.03555
O7 -0.00165 0.01229 0.01999
O8 0.01270 0.00128 -0.01153
O9 -0.14742 -0.13632 -0.25972
O10 -0.00042 -0.00145 -0.00071
O11 0.00225 0.00089 0.00203
O12 -0.00183 0.00169 -0.00958
O13 -0.00696 -0.00682 0.01025
O14 -0.00012 -0.00169 0.00161
O15 0.01522 0.00416 0.01713
O16 0.00262 0.00294 0.00827
O17 0.00315 -0.00125 0.00216
O18 -0.00245 0.00332 0.00337
O19 -0.00970 0.01967 -0.02289
O20 -0.01185 0.01318 -0.02827
O21 0.00920 -0.01393 0.01953
O22 -0.00224 0.00013 -0.00063
O23 0.01851 0.00288 -0.01709
O24 0.00121 0.00174 -0.00160
O25 -0.00053 0.00233 0.00300
O26 0.04838 -0.01524 0.02944
Al1 -0.00352 0.00024 -0.00687
Al2 0.00358 -0.00565 0.00628
Al3 0.00060 0.00395 -0.01285
Al4 0.00269 -0.00317 -0.01163
Zn1 0.04648 0.01128 0.05695
Zn2 -0.00016 -0.00108 0.00238
W1 -0.01961 0.01175 0.02732
W2 -0.01020 -0.01302 -0.00922
W3 0.03482 0.09361 0.09915
W4 0.01904 -0.01247 0.04641
W5 0.01001 -0.00117 -0.00975
W6 -0.00489 0.00767 -0.01556

O9 moved by -0.00228 -0.00130 -0.01477
O1 0.00007 -0.00281 -0.00108
O2 0.00023 0.00515 -0.00642
O3 0.00858 -0.00100 -0.00842
O4 -0.00032 -0.00237 -0.00290
O5 -0.00116 0.00159 -0.00133
O6 0.00948 -0.02151 -0.03773
O7 0.00507 -0.01442 -0.02303
O8 -0.01198 0.00392 0.01156
O9 0.14091 0.13424 0.25533
O10 0.00150 -0.00119 -0.00004
O11 0.00034 0.00074 0.00093
O12 0.00367 -0.00070 0.00741
O13 0.00369 0.00698 -0.00747
O14 -0.00230 -0.00164 0.00193
O15 -0.01666 -0.00616 -0.01830
O16 -0.00052 -0.00181 -0.00555
O17 -0.00007 0.00397 -0.00765
O18 0.00394 0.00017 -0.00578
O19 0.00528 -0.01964 0.01878
O20 0.00828 -0.00410 0.02236
O21 -0.01376 0.00421 -0.01224
O22 0.00061 -0.00174 -0.00190
O23 -0.01110 -0.00214 0.00778
O24 -0.00322 -0.00185 0.00107
O25 -0.00032 -0.00136 -0.00473
O26 -0.04837 0.01790 -0.03064
Al1 0.00593 -0.00172 0.00959
Al2 -0.00314 0.00611 -0.00758
Al3 -0.01099 -0.00700 0.01233
Al4 -0.00165 0.00505 0.00813
Zn1 -0.04466 -0.01069 -0.04452
Zn2 -0.00070 -0.00428 -0.00554
W1 0.02123 -0.00602 -0.02323
W2 0.00857 0.00330 0.01388
W3 -0.02940 -0.10136 -0.09469
W4 -0.01463 0.02218 -0.05179
W5 -0.00952 0.00111 0.01668
W6 -0.00294 -0.00110 0.01474

O10 moved by 0.01500 0.00000 0.00001
O1 0.00116 -0.00707 0.00634
O2 0.00401 -0.00119 -0.00077
O3 -0.00924 -0.01003 -0.00706
O4 0.00504 -0.00153 0.00624
O5 -0.00034 0.00307 0.00095
O6 -0.00390 0.00071 0.00252
O7 0.01954 -0.01062 0.00083
O8 0.00120 0.00290 -0.00029
O9 -0.00307 -0.00417 -0.00255
O10 -0.18328 -0.07545 -0.09693
O11 0.03754 0.00455 0.00606
O12 -0.00288 0.00283 0.00376
O13 -0.00140 -0.00004 0.00240
O14 -0.00113 -0.00197 0.00272
O15 0.00064 0.00022 0.00253
O16 0.01689 0.00427 0.01505
O17 0.00411 0.00053 -0.00033
O18 0.00297 0.00813 -0.01228
O19 -0.00212 -0.00052 -0.00304
O20 0.00692 -0.00297 0.01231
O21 -0.00663 0.00502 -0.00404
O22 -0.00640 0.02789 -0.00475
O23 0.00508 0.00270 -0.00339
O24 0.04370 0.01098 -0.01368
O25 0.01896 -0.01240 0.02514
O26 0.00063 0.00035 0.00134
Al1 -0.00276 -0.00039 -0.00397
Al2 0.03043 0.01011 0.01770
Al3 -0.00637 -0.00531 -0.00372
Al4 0.00015 0.00364 -0.00246
Zn1 -0.00224 -0.00255 0.00701
Zn2 -0.00399 -0.00917 0.00138
W1 -0.00004 0.00094 -0.00163
W2 -0.03514 0.00631 0.00864
W3 0.00155 0.00560 -0.00545
W4 0.00514 0.00615 -0.00500
W5 0.03540 -0.00299 0.03076
W6 0.02987 0.04148 0.01763

O10 moved by -0.01500 0.00000 -0.00001
O1 -0.00016 -0.00416 0.00147
O2 -0.00296 0.00537 -0.00201
O3 0.01795 0.00857 0.00204
O4 -0.00115 0.00456 0.00165
O5 -0.00147 -0.00142 -0.00269
O6 0.00078 0.00164 -0.00385
O7 -0.01591 0.00790 -0.00419
O8 -0.00080 0.00225 0.00018
O9 -0.00088 -0.00019 -0.00129
O10 0.18559 0.07381 0.09746
O11 -0.03408 -0.00260 -0.00296
O12 0.00445 -0.00165 -0.00583
O13 -0.00194 0.00009 0.00042
O14 -0.00128 -0.00135 0.00077
O15 -0.00216 -0.00213 -0.00371
O16 -0.01479 -0.00331 -0.01253
O17 -0.00098 0.00205 -0.00509
O18 -0.00135 -0.00472 0.00985
O19 -0.00236 0.00052 -0.00105
O20 -0.01077 0.01226 -0.01875
O21 0.00186 -0.01471 0.01108
O22 0.00506 -0.02927 0.00221
O23 0.00238 -0.00198 -0.00597
O24 -0.04669 -0.01141 0.01328
O25 -0.01971 0.01315 -0.02625
O26 0.00063 0.00190 -0.00156
Al1 0.00518 -0.00131 0.00687
Al2 -0.03177 -0.01168 -0.02216
Al3 -0.00409 0.00243 0.00327
Al4 0.00075 -0.00181 -0.00097
Zn1 -0.00135 0.00042 0.00132
Zn2 0.00314 0.00370 -0.00462
W1 0.00159 0.00476 0.00610
W2 0.03377 -0.01584 -0.00423
W3 0.00690 -0.00729 0.01218
W4 -0.00052 0.00203 -0.00005
W5 -0.03512 0.00264 -0.02334
W6 -0.03774 -0.03319 -0.01707

O10 moved by 0.00729 0.01311 -0.00001
O1 0.00142 -0.00879 0.00760
O2 0.00026 0.03788 -0.02646
O3 -0.01363 -0.00082 0.02997
O4 0.00365 -0.00237 0.00463
O5 0.00217 0.00553 0.00190
O6 -0.00505 0.00186 0.00503
O7 -0.01832 -0.00108 -0.00230
O8 -0.00026 0.00477 0.00149
O9 -0.00382 -0.00130 -0.00232
O10 -0.15481 -0.28014 -0.12578
O11 0.04620 -0.00419 0.00472
O12 -0.00295 0.00525 0.01283
O13 -0.00059 -0.00008 0.00085
O14 -0.00075 -0.00384 0.00338
O15 -0.00290 0.00113 0.00119
O16 0.03918 0.02115 0.03700
O17 0.00078 0.00503 -0.00380
O18 0.01463 0.00590 -0.02475
O19 -0.00266 -0.00072 -0.00236
O20 0.00111 -0.00088 0.00293
O21 0.00929 0.04365 -0.00766
O22 0.01061 0.07780 0.00074
O23 0.00781 0.00404 -0.00351
O24 0.03427 0.00463 -0.00958
O25 0.00760 -0.02684 0.01187
O26 0.00000 0.00218 0.00096
Al1 -0.01457 -0.00396 -0.00007
Al2 0.02562 0.03522 0.02046
Al3 -0.00671 -0.01694 -0.00416
Al4 0.00598 0.01495 -0.00684
Zn1 0.00312 -0.01049 0.00766
Zn2 -0.01267 -0.01579 -0.00030
W1 -0.00266 -0.00055 -0.00203
W2 -0.01816 0.02151 0.01110
W3 0.00742 0.00016 -0.00330
W4 0.00793 0.00549 -0.00685
W5 0.03840 -0.00441 0.05502
W6 -0.00699 0.08505 0.01072

O10 moved by -0.00729 -0.01311 0.00001
O1 -0.00041 -0.00251 0.00029
O2 0.00071 -0.03413 0.02383
O3 0.02163 -0.00087 -0.03447
O4 0.00010 0.00522 0.00315
O5 -0.00389 -0.00376 -0.00344
O6 0.00181 0.00049 -0.00621
O7 0.02149 -0.00114 -0.00119
O8 0.00074 0.00036 -0.00168
O9 -0.00018 -0.00310 -0.00155
O10 0.15480 0.27577 0.12133
O11 -0.04281 0.00558 -0.00172
O12 0.00453 -0.00390 -0.01473
O13 -0.00281 0.00015 0.00201
O14 -0.00164 0.00051 0.00016
O15 0.00140 -0.00301 -0.00228
O16 -0.03629 -0.01944 -0.03353
O17 0.00223 -0.00227 -0.00174
O18 -0.01316 -0.00240 0.02249
O19 -0.00182 0.00074 -0.00168
O20 -0.00460 0.00992 -0.00875
O21 -0.01382 -0.05148 0.01426
O22 -0.01249 -0.08184 -0.00368
O23 -0.00031 -0.00324 -0.00591
O24 -0.03634 -0.00458 0.00900
O25 -0.00878 0.02753 -0.01388
O26 0.00132 0.00007 -0.00114
Al1 0.01677 0.00243 0.00278
Al2 -0.02900 -0.03761 -0.02675
Al3 -0.00356 0.01381 0.00352
Al4 -0.00490 -0.01300 0.00324
Zn1 -0.00654 0.00814 0.00076
Zn2 0.01172 0.01053 -0.00275
W1 0.00402 0.00610 0.00642
W2 0.01673 -0.03087 -0.00630
W3 0.00090 -0.00162 0.00969
W4 -0.00323 0.00266 0.00164
W5 -0.03717 0.00165 -0.04598
W6 0.00281 -0.07087 -0.00527

O10 moved by 0.00228 0.00130 0.01477
O1 0.00110 -0.00994 0.01053
O2 0.00066 -0.01100 0.00913
O3 -0.00535 0.01723 0.02993
O4 0.00158 -0.00206 0.00340
O5 0.00306 0.00705 0.00868
O6 -0.00638 0.00089 0.00699
O7 0.00404 -0.00220 -0.01011
O8 0.00158 0.00309 0.00033
O9 -0.00348 -0.00293 -0.00210
O10 -0.12893 -0.12298 -0.26674
O11 0.01550 0.00042 -0.00779
O12 -0.00347 0.01695 0.02709
O13 -0.00561 0.00164 0.00684
O14 0.00094 -0.00433 0.00703
O15 0.00142 0.00132 0.00758
O16 0.02515 0.00876 0.02562
O17 0.00112 0.00393 -0.00437
O18 -0.00684 -0.00546 0.00990
O19 -0.00327 0.00100 -0.00133
O20 0.01452 -0.00776 0.02033
O21 -0.00479 0.00140 -0.01971
O22 -0.00087 0.03408 -0.01962
O23 0.00637 0.00389 -0.00371
O24 0.02540 0.00465 -0.01559
O25 0.03788 -0.01786 0.03005
O26 0.00145 0.00257 0.00453
Al1 -0.00407 0.00321 -0.01066
Al2 0.01263 0.00755 0.03978
Al3 -0.00012 -0.00617 -0.01111
Al4 0.00663 0.00530 -0.01568
Zn1 -0.00026 -0.00336 0.00884
Zn2 -0.00274 -0.00499 0.00183
W1 -0.00976 -0.00587 -0.01194
W2 -0.02161 0.00149 0.02491
W3 -0.00005 0.00674 -0.01538
W4 0.01564 0.00392 -0.01803
W5 0.02498 0.00005 0.06385
W6 0.00592 0.06979 0.08662

O10 moved by -0.00228 -0.00130 -0.01477
O1 -0.00008 -0.00130 -0.00274
O2 0.00037 0.01504 -0.01168
O3 0.01355 -0.01786 -0.03403
O4 0.00217 0.00497 0.00424
O5 -0.00488 -0.00542 -0.01044
O6 0.00325 0.00148 -0.00832
O7 -0.00084 -0.00006 0.00663
O8 -0.00120 0.00206 -0.00039
O9 -0.00046 -0.00142 -0.00171
O10 0.13137 0.12020 0.26543
O11 -0.01318 0.00120 0.01059
O12 0.00513 -0.01611 -0.02973
O13 0.00230 -0.00161 -0.00411
O14 -0.00337 0.00101 -0.00357
O15 -0.00296 -0.00326 -0.00878
O16 -0.02292 -0.00771 -0.02271
O17 0.00195 -0.00116 -0.00125
O18 0.00826 0.00883 -0.01233
O19 -0.00117 -0.00100 -0.00270
O20 -0.01855 0.01711 -0.02686
O21 0.00001 -0.01100 0.02655
O22 -0.00066 -0.03542 0.01734
O23 0.00105 -0.00318 -0.00559
O24 -0.02721 -0.00466 0.01514
O25 -0.03750 0.01833 -0.03081
O26 -0.00018 -0.00036 -0.00479
Al1 0.00641 -0.00482 0.01369
Al2 -0.01741 -0.01115 -0.04644
Al3 -0.01028 0.00317 0.01076
Al4 -0.00559 -0.00337 0.01231
Zn1 -0.00330 0.00116 -0.00066
Zn2 0.00182 -0.00042 -0.00522
W1 0.01142 0.01167 0.01647
W2 0.02004 -0.01119 -0.01975
W3 0.00853 -0.00848 0.02209
W4 -0.01127 0.00428 0.01307
W5 -0.02395 -0.00251 -0.05570
W6 -0.01072 -0.05703 -0.08402

O11 moved by 0.01500 0.00000 0.00001
O1 -0.00083 -0.00432 0.00391
O2 -0.00135 0.00728 -0.00236
O3 0.04687 0.02176 -0.04358
O4 0.02564 0.00246 0.04196
O5 -0.00241 -0.00044 -0.00369
O6 0.00055 -0.00071 -0.00241
O7 -0.01237 -0.00863 -0.00259
O8 -0.00064 0.00462 -0.00592
O9 -0.00122 -0.00298 -0.00100
O10 0.03582 0.02926 0.00582
O11 -0.22393 0.08670 0.02803
O12 -0.00119 0.00110 0.00096
O13 -0.00178 -0.00060 0.00691
O14 -0.00174 0.00111 -0.00167
O15 0.00239 -0.00025 -0.00186
O16 -0.00704 -0.01497 -0.01950
O17 0.01622 -0.03119 0.02549
O18 0.00597 0.00555 -0.00351
O19 -0.00393 -0.00113 -0.00423
O20 -0.00048 0.00543 -0.00426
O21 0.01915 -0.03139 0.01316
O22 0.00059 0.00636 0.00279
O23 0.00336 -0.00164 -0.00520
O24 0.02441 -0.02494 -0.00442
O25 -0.00080 0.02727 -0.01945
O26 -0.00093 0.00126 -0.00001
Al1 0.00881 -0.01057 -0.00126
Al2 -0.01409 -0.00441 -0.00308
Al3 -0.01653 0.00815 -0.00129
Al4 -0.01869 -0.00732 0.00394
Zn1 -0.00393 0.00878 0.00241
Zn2 0.00831 -0.00626 0.00019
W1 0.00335 -0.00018 0.00519
W2 0.03684 0.01167 -0.02502
W3 0.00150 -0.00065 0.00742
W4 0.00858 0.00427 -0.00526
W5 0.00539 -0.02642 0.00025
W6 0.06010 -0.05401 0.01311

O11 moved by -0.01500 0.00000 -0.00001
O1 0.00184 -0.00696 0.00394
O2 0.00240 -0.00346 -0.00018
O3 -0.03940 -0.02344 0.03962
O4 -0.02192 0.00044 -0.03374
O5 0.00065 0.00214 0.00208
O6 -0.00373 0.00308 0.00115
O7 0.01599 0.00666 -0.00085
O8 0.00098 0.00039 0.00601
O9 -0.00276 -0.00138 -0.00285
O10 -0.03581 -0.03279 -0.00681
O11 0.23641 -0.08554 -0.03229
O12 0.00279 0.00002 -0.00315
O13 -0.00161 0.00065 -0.00406
O14 -0.00064 -0.00449 0.00522
O15 -0.00391 -0.00164 0.00079
O16 0.00944 0.01615 0.02230
O17 -0.01291 0.03397 -0.03106
O18 -0.00442 -0.00217 0.00107
O19 -0.00052 0.00123 0.00029
O20 -0.00334 0.00385 -0.00206
O21 -0.02434 0.02260 -0.00655
O22 -0.00218 -0.00829 -0.00537
O23 0.00412 0.00236 -0.00419
O24 -0.02587 0.02411 0.00380
O25 0.00013 -0.02647 0.01786
O26 0.00221 0.00096 -0.00019
Al1 -0.00642 0.00903 0.00410
Al2 0.01455 0.00488 0.00194
Al3 0.00629 -0.01118 0.00081
Al4 0.01976 0.00927 -0.00758
Zn1 0.00045 -0.01106 0.00595
Zn2 -0.00966 0.00049 -0.00264
W1 -0.00190 0.00599 -0.00082
W2 -0.03846 -0.02333 0.03076
W3 0.00706 -0.00109 -0.00086
W4 -0.00408 0.00388 0.00014
W5 -0.00530 0.02664 0.00681
W6 -0.07591 0.06454 -0.00942

O11 moved by 0.00729 0.01311 -0.00001
O1 0.00063 -0.00618 0.00363
O2 0.00283 0.00842 -0.00452
O3 0.00653 0.00285 -0.00282
O4 0.00393 -0.00997 0.00793
O5 -0.00090 0.00170 -0.00197
O6 -0.00122 0.00323 -0.00248
O7 0.01374 0.02848 -0.00270
O8 0.00173 0.00986 -0.01014
O9 -0.00093 -0.00050 -0.00170
O10 0.02085 0.00716 0.00246
O11 -0.03578 -0.23183 0.14087
O12 0.00151 0.00128 -0.00101
O13 -0.00107 -0.00097 -0.00111
O14 -0.00183 0.00046 -0.00108
O15 -0.00141 -0.00199 -0.00223
O16 -0.00954 0.01089 0.02054
O17 0.00080 0.02489 -0.02108
O18 0.00325 0.00399 -0.00335
O19 -0.00264 -0.00062 -0.00005
O20 -0.00094 0.00357 -0.00268
O21 -0.02265 -0.00391 0.01548
O22 0.00724 0.02336 0.01042
O23 0.00327 0.00199 -0.00481
O24 -0.01009 -0.00257 0.00828
O25 0.02927 0.03018 -0.03467
O26 0.00205 0.00295 -0.00244
Al1 -0.00240 -0.00083 0.00012
Al2 0.00091 -0.00228 -0.00546
Al3 0.00107 -0.00907 0.00528
Al4 -0.00048 0.00318 0.00231
Zn1 0.00094 -0.00513 0.00075
Zn2 0.01555 0.05804 -0.07542
W1 0.00228 -0.00440 0.00862
W2 -0.02622 0.05274 -0.01754
W3 -0.00329 -0.00052 0.00949
W4 0.00109 0.00384 -0.00064
W5 -0.02806 -0.02536 -0.00852
W6 0.02995 0.02308 -0.02782

O11 moved by -0.00729 -0.01311 0.00001
O1 0.00037 -0.00505 0.00417
O2 -0.00184 -0.00467 0.00209
O3 0.00248 -0.00383 -0.00243
O4 -0.00036 0.01287 -0.00034
O5 -0.00090 -0.00002 0.00031
O6 -0.00191 -0.00087 0.00114
O7 -0.01046 -0.03179 -0.00065
O8 -0.00134 -0.00468 0.00995
O9 -0.00301 -0.00387 -0.00216
O10 -0.02018 -0.00974 -0.00321
O11 0.03749 0.23227 -0.13489
O12 0.00008 -0.00014 -0.00118
O13 -0.00229 0.00103 0.00390
O14 -0.00059 -0.00376 0.00456
O15 -0.00009 0.00002 0.00102
O16 0.01146 -0.00993 -0.01779
O17 0.00196 -0.02236 0.01550
O18 -0.00185 -0.00046 0.00097
O19 -0.00181 0.00062 -0.00404
O20 -0.00285 0.00569 -0.00361
O21 0.01786 -0.00587 -0.00827
O22 -0.00879 -0.02460 -0.01285
O23 0.00415 -0.00127 -0.00452
O24 0.00809 0.00255 -0.00886
O25 -0.03061 -0.02957 0.03397
O26 -0.00077 -0.00071 0.00223
Al1 0.00484 -0.00063 0.00271
Al2 -0.00042 0.00261 0.00415
Al3 -0.01137 0.00620 -0.00572
Al4 0.00147 -0.00148 -0.00570
Zn1 -0.00459 0.00300 0.00754
Zn2 -0.01687 -0.05970 0.06700
W1 -0.00071 0.01005 -0.00419
W2 0.02716 -0.06364 0.02367
W3 0.01167 -0.00112 -0.00275
W4 0.00343 0.00433 -0.00436
W5 0.02859 0.02516 0.01536
W6 -0.03751 -0.01662 0.02725

O11 moved by 0.00228 0.00130 0.01477
O1 0.00057 -0.00841 0.00848
O2 0.00101 0.00488 -0.00322
O3 0.00204 -0.00272 0.00477
O4 0.02601 -0.00239 0.03180
O5 0.00153 0.00245 0.00312
O6 -0.00565 -0.00033 0.00628
O7 0.00118 0.00149 -0.01140
O8 -0.00678 -0.00591 0.01693
O9 -0.00288 -0.00224 -0.00106
O10 0.01075 0.00390 -0.00936
O11 0.00319 0.12390 -0.22061
O12 0.00110 0.00084 -0.00014
O13 -0.00447 0.00051 0.00857
O14 0.00005 -0.00486 0.00565
O15 0.00054 0.00219 0.00499
O16 -0.00965 0.02037 0.02378
O17 0.00503 -0.01200 0.01442
O18 0.00222 0.00086 -0.00311
O19 -0.00117 0.00886 0.00893
O20 -0.00219 0.00450 -0.00218
O21 0.01495 -0.00689 -0.01682
O22 -0.00517 -0.00911 -0.00910
O23 0.00390 -0.00091 -0.00468
O24 0.00306 0.00314 -0.01376
O25 -0.03268 -0.03565 0.02081
O26 -0.00011 -0.00009 0.00310
Al1 -0.00040 -0.00534 -0.00887
Al2 -0.00285 -0.00127 0.00088
Al3 -0.00916 -0.00372 -0.00894
Al4 -0.00403 0.00221 -0.00875
Zn1 -0.00177 -0.00064 0.00548
Zn2 -0.01177 -0.05444 0.05853
W1 -0.00377 0.01009 -0.00684
W2 0.02823 -0.04407 0.04598
W3 0.01482 -0.00365 -0.00856
W4 0.00188 0.00148 -0.01536
W5 0.01023 0.00565 0.02901
W6 -0.02784 0.00733 0.05121

O11 moved by -0.00228 -0.00130 -0.01477
O1 0.00043 -0.00282 -0.00069
O2 0.00001 -0.00104 0.00065
O3 0.00688 0.00165 -0.00988
O4 -0.02148 0.00512 -0.02331
O5 -0.00332 -0.00076 -0.00481
O6 0.00252 0.00269 -0.00762
O7 0.00237 -0.00369 0.00798
O8 0.00736 0.01114 -0.01734
O9 -0.00106 -0.00214 -0.00275
O10 -0.00962 -0.00649 0.00872
O11 -0.00148 -0.12481 0.22493
O12 0.00045 0.00029 -0.00200
O13 0.00114 -0.00048 -0.00578
O14 -0.00245 0.00157 -0.00219
O15 -0.00203 -0.00411 -0.00618
O16 0.01140 -0.01865 -0.02054
O17 -0.00205 0.01488 -0.01994
O18 -0.00068 0.00262 0.00061
O19 -0.00326 -0.00904 -0.01319
O20 -0.00159 0.00473 -0.00406
O21 -0.01972 -0.00273 0.02408
O22 0.00354 0.00742 0.00653
O23 0.00352 0.00164 -0.00461
O24 -0.00502 -0.00316 0.01323
O25 0.03117 0.03591 -0.02224
O26 0.00139 0.00234 -0.00335
Al1 0.00279 0.00375 0.01178
Al2 0.00331 0.00163 -0.00235
Al3 -0.00115 0.00076 0.00857
Al4 0.00492 -0.00044 0.00538
Zn1 -0.00183 -0.00148 0.00271
Zn2 0.01130 0.05356 -0.06399
W1 0.00537 -0.00446 0.01131
W2 -0.02896 0.03246 -0.04141
W3 -0.00650 0.00201 0.01526
W4 0.00270 0.00676 0.01041
W5 -0.00988 -0.00569 -0.02182
W6 0.01947 -0.00094 -0.05214

O12 moved by 0.01500 0.00000 0.00001
O1 0.00164 0.02428 -0.02653
O2 -0.00042 0.00266 -0.00168
O3 0.00479 -0.00150 -0.00201
O4 0.00217 -0.00028 -0.00421
O5 0.01730 0.02974 0.02302
O6 -0.00539 -0.00358 -0.00102
O7 -0.00165 -0.00146 0.00116
O8 -0.00916 0.01764 0.00044
O9 0.01113 -0.04450 -0.00301
O10 -0.00317 -0.00366 -0.00422
O11 -0.00074 0.00276 0.00196
O12 -0.36697 -0.01236 0.11793
O13 0.03727 -0.02721 -0.03619
O14 0.02048 -0.01091 0.02773
O15 0.00372 0.00283 0.00067
O16 0.00107 0.00336 0.00176
O17 0.00064 0.00174 -0.00655
O18 0.00552 0.00210 -0.00216
O19 0.03585 0.00378 0.00646
O20 0.01994 -0.02591 0.00516
O21 -0.00189 -0.00276 0.00069
O22 -0.00463 0.00311 -0.01533
O23 0.07513 0.03316 -0.01067
O24 0.00398 -0.00173 -0.00479
O25 -0.00334 -0.00018 -0.00160
O26 -0.02412 -0.01954 -0.01573
Al1 0.00001 -0.01953 0.00840
Al2 0.04208 -0.00206 -0.02338
Al3 -0.01518 0.01141 0.00479
Al4 -0.01663 -0.00251 0.00001
Zn1 -0.01582 0.00474 0.00230
Zn2 0.00006 -0.00929 0.00081
W1 0.04986 -0.02559 -0.03456
W2 0.00053 -0.00363 0.00911
W3 0.01792 0.02420 -0.00213
W4 0.10929 0.04441 -0.02598
W5 0.00859 0.00266 0.00787
W6 0.00009 0.00361 0.00140

O12 moved by -0.01500 0.00000 -0.00001
O1 -0.00110 -0.03481 0.03379
O2 0.00142 0.00121 -0.00088
O3 0.00384 0.00025 -0.00288
O4 0.00158 0.00316 0.01179
O5 -0.01934 -0.02788 -0.02457
O6 0.00217 0.00589 -0.00025
O7 0.00501 -0.00092 -0.00455
O8 0.00955 -0.01219 -0.00050
O9 -0.01504 0.03939 -0.00079
O10 0.00416 0.00083 0.00298
O11 0.00324 -0.00108 0.00102
O12 0.36451 0.01519 -0.11458
O13 -0.03960 0.02670 0.03810
O14 -0.02290 0.00775 -0.02462
O15 -0.00518 -0.00463 -0.00180
O16 0.00095 -0.00222 0.00086
O17 0.00240 0.00096 0.00098
O18 -0.00385 0.00133 -0.00047
O19 -0.03881 -0.00347 -0.01010
O20 -0.02359 0.03524 -0.01125
O21 -0.00284 -0.00698 0.00654
O22 0.00312 -0.00461 0.01241
O23 -0.06985 -0.03360 0.00191
O24 -0.00594 0.00167 0.00436
O25 0.00240 0.00107 -0.00020
O26 0.02493 0.02192 0.01582
Al1 0.00231 0.01766 -0.00536
Al2 -0.04542 0.00374 0.02686
Al3 0.00478 -0.01418 -0.00509
Al4 0.01745 0.00420 -0.00328
Zn1 0.01230 -0.00673 0.00575
Zn2 -0.00102 0.00383 -0.00406
W1 -0.05066 0.02821 0.03601
W2 -0.00189 -0.00596 -0.00436
W3 -0.00932 -0.02588 0.00863
W4 -0.09404 -0.03555 0.01429
W5 -0.00808 -0.00269 -0.00051
W6 -0.00770 0.00318 -0.00203

O12 moved by 0.00729 0.01311 -0.00001
O1 0.01502 0.01736 -0.02990
O2 0.00018 0.00102 0.00060
O3 0.00386 -0.00067 -0.00013
O4 0.00280 0.00011 -0.00185
O5 0.01587 0.03426 0.02385
O6 -0.00229 -0.00020 0.00038
O7 -0.00034 -0.00196 0.00027
O8 -0.00833 0.03176 0.00135
O9 -0.00773 -0.01105 -0.00051
O10 0.00067 0.00103 0.01182
O11 0.00077 0.00221 0.00186
O12 -0.18755 -0.13499 0.00720
O13 0.02494 -0.01533 -0.02322
O14 0.00975 -0.01683 0.01545
O15 0.00251 0.00418 0.00254
O16 0.00267 0.00410 0.00410
O17 0.00095 0.00077 -0.00385
O18 0.00375 0.00104 -0.00082
O19 0.02843 -0.00160 -0.00123
O20 -0.01339 0.01129 -0.00744
O21 -0.00187 -0.00223 0.00117
O22 -0.00165 0.00069 -0.01670
O23 0.05682 0.01390 -0.01381
O24 0.00090 -0.00175 -0.00246
O25 -0.00166 -0.00121 -0.00044
O26 -0.02126 0.00412 0.01680
Al1 0.00012 -0.01906 0.00432
Al2 0.02337 0.01482 -0.00929
Al3 -0.01346 0.00732 0.00000
Al4 -0.01163 -0.00173 -0.00262
Zn1 -0.01027 0.00374 0.00494
Zn2 -0.00220 -0.00860 0.00306
W1 0.03540 0.01520 -0.00469
W2 0.00043 -0.00236 0.00533
W3 0.02267 -0.00937 0.00385
W4 0.03146 0.05398 0.01210
W5 0.00570 0.00833 0.00271
W6 -0.00543 -0.00226 -0.00476

O12 moved by -0.00729 -0.01311 0.00001
O1 -0.01385 -0.02836 0.03704
O2 0.00083 0.00285 -0.00317
O3 0.00477 -0.00058 -0.00474
O4 0.00097 0.00277 0.00952
O5 -0.01791 -0.03318 -0.02578
O6 -0.00087 0.00257 -0.00164
O7 0.00377 -0.00042 -0.00368
O8 0.00890 -0.02749 -0.00147
O9 0.00359 0.00694 -0.00326
O10 0.00033 -0.00378 -0.01276
O11 0.00176 -0.00056 0.00114
O12 0.19206 0.14086 -0.00309
O13 -0.02811 0.01547 0.02593
O14 -0.01212 0.01389 -0.01202
O15 -0.00396 -0.00608 -0.00372
O16 -0.00065 -0.00298 -0.00148
O17 0.00211 0.00194 -0.00168
O18 -0.00217 0.00242 -0.00174
O19 -0.03209 0.00151 -0.00264
O20 0.00985 -0.00235 0.00131
O21 -0.00287 -0.00745 0.00601
O22 0.00006 -0.00224 0.01409
O23 -0.05070 -0.01334 0.00489
O24 -0.00287 0.00168 0.00199
O25 0.00076 0.00212 -0.00135
O26 0.02272 -0.00180 -0.01704
Al1 0.00221 0.01745 -0.00131
Al2 -0.02306 -0.01431 0.00792
Al3 0.00317 -0.01028 -0.00041
Al4 0.01266 0.00354 -0.00073
Zn1 0.00675 -0.00581 0.00324
Zn2 0.00132 0.00315 -0.00639
W1 -0.03798 -0.01253 0.00467
W2 -0.00189 -0.00724 -0.00061
W3 -0.01466 0.00762 0.00268
W4 -0.02540 -0.04655 -0.01839
W5 -0.00524 -0.00837 0.00455
W6 -0.00225 0.00895 0.00408

O12 moved by 0.00228 0.00130 0.01477
O1 -0.00910 -0.01627 0.01592
O2 0.00126 -0.00230 0.00510
O3 0.00229 -0.00023 0.00278
O4 0.00270 0.00311 0.00872
O5 0.01094 0.02197 0.01886
O6 0.00095 0.00242 -0.00424
O7 0.00515 -0.00027 0.00012
O8 -0.00190 0.00721 -0.00758
O9 0.00006 -0.00637 -0.01066
O10 0.00490 0.01175 0.02726
O11 0.00306 0.00013 0.00227
O12 0.06122 -0.07108 -0.26706
O13 -0.00660 0.00723 0.01070
O14 0.01942 -0.00884 0.02233
O15 -0.00321 -0.00165 -0.00159
O16 0.00568 0.00391 0.00975
O17 0.00239 -0.00057 0.00174
O18 -0.00513 0.00401 0.00907
O19 0.00513 -0.00143 -0.02137
O20 -0.01425 0.01788 -0.01529
O21 -0.00220 -0.00310 0.00298
O22 -0.00440 -0.01290 0.03238
O23 -0.00417 -0.00782 -0.02527
O24 -0.00407 -0.00019 0.00085
O25 0.00277 0.00256 0.00277
O26 -0.01114 0.03994 0.03229
Al1 0.00514 -0.00259 -0.01037
Al2 -0.00977 0.01033 0.03814
Al3 -0.00903 -0.00327 -0.00941
Al4 -0.00255 0.00514 -0.01333
Zn1 -0.00401 -0.00180 0.00697
Zn2 0.00057 0.00141 0.00195
W1 0.01799 0.02083 0.07036
W2 -0.00416 -0.00486 -0.00532
W3 0.01184 -0.00954 0.02505
W4 -0.04972 0.00458 0.08118
W5 -0.00622 -0.00069 -0.02439
W6 -0.01188 -0.00861 -0.01371

O12 moved by -0.00228 -0.00130 -0.01477
O1 0.01026 0.00510 -0.00807
O2 -0.00024 0.00610 -0.00761
O3 0.00630 -0.00099 -0.00757
O4 0.00106 -0.00018 -0.00087
O5 -0.01284 -0.02062 -0.02092
O6 -0.00406 -0.00006 0.00303
O7 -0.00162 -0.00208 -0.00350
O8 0.00236 -0.00197 0.00754
O9 -0.00420 0.00240 0.00685
O10 -0.00381 -0.01413 -0.02752
O11 -0.00047 0.00151 0.00069
O12 -0.05433 0.07533 0.26563
O13 0.00280 -0.00692 -0.00755
O14 -0.02252 0.00579 -0.01944
O15 0.00171 -0.00030 0.00051
O16 -0.00361 -0.00280 -0.00702
O17 0.00070 0.00327 -0.00723
O18 0.00656 -0.00052 -0.01145
O19 -0.00944 0.00146 0.01740
O20 0.01058 -0.00876 0.00901
O21 -0.00254 -0.00650 0.00412
O22 0.00264 0.01096 -0.03435
O23 0.01190 0.00874 0.01603
O24 0.00205 0.00012 -0.00132
O25 -0.00359 -0.00158 -0.00451
O26 0.01311 -0.03911 -0.03356
Al1 -0.00272 0.00118 0.01309
Al2 0.00658 -0.00877 -0.03656
Al3 -0.00128 0.00023 0.00879
Al4 0.00371 -0.00328 0.00983
Zn1 0.00042 -0.00034 0.00143
Zn2 -0.00145 -0.00677 -0.00512
W1 -0.01999 -0.01838 -0.06837
W2 0.00259 -0.00483 0.00996
W3 -0.00362 0.00784 -0.01882
W4 0.05638 0.00324 -0.08670
W5 0.00657 0.00062 0.03124
W6 0.00402 0.01503 0.01287

O13 moved by 0.01500 0.00000 0.00001
O1 0.01688 -0.03822 0.00998
O2 0.00220 0.00009 -0.00153
O3 0.00671 0.00137 -0.00481
O4 -0.00630 0.00258 0.00240
O5 0.02648 -0.01757 0.00186
O6 -0.00515 0.00193 0.00348
O7 0.00671 -0.00045 -0.00761
O8 0.00561 0.00108 0.00155
O9 0.00434 0.01671 -0.00994
O10 0.00082 -0.00019 -0.00451
O11 0.00124 0.00152 -0.00137
O12 0.03895 0.00947 -0.01247
O13 -0.25125 0.04945 0.10961
O14 0.05273 -0.00602 0.01759
O15 0.00042 0.01017 0.00638
O16 0.00105 -0.00249 0.00186
O17 -0.00091 0.00386 0.00454
O18 0.03138 -0.00427 -0.03841
O19 -0.02108 -0.00427 -0.02141
O20 -0.00165 0.00404 -0.00228
O21 -0.00270 -0.00397 0.00176
O22 -0.00157 -0.00183 -0.00669
O23 0.00840 0.00408 0.00185
O24 -0.00089 -0.00002 -0.00295
O25 0.00219 0.00215 -0.00112
O26 0.03661 0.01103 -0.00442
Al1 0.00793 0.01235 -0.00685
Al2 -0.00447 -0.00070 0.00836
Al3 0.01398 0.01252 0.00242
Al4 0.00660 -0.01721 0.00459
Zn1 0.00275 -0.00509 0.00916
Zn2 -0.00090 -0.00047 0.00138
W1 -0.04678 0.01547 -0.02970
W2 0.00241 -0.00352 0.00867
W3 -0.00314 -0.01319 -0.01154
W4 0.09419 -0.04367 -0.05290
W5 -0.01758 0.00123 0.01952
W6 -0.00624 0.00208 0.00352

O13 moved by -0.01500 0.00000 -0.00001
O1 -0.01620 0.02780 -0.00235
O2 -0.00118 0.00372 -0.00101
O3 0.00189 -0.00260 -0.00002
O4 0.01028 0.00011 0.00576
O5 -0.02801 0.01872 -0.00370
O6 0.00223 0.00076 -0.00496
O7 -0.00313 -0.00187 0.00428
O8 -0.00508 0.00397 -0.00165
O9 -0.00818 -0.02123 0.00614
O10 0.00027 -0.00242 0.00380
O11 0.00140 0.00005 0.00442
O12 -0.03792 -0.00848 0.01051
O13 0.25252 -0.05468 -0.11261
O14 -0.05393 0.00317 -0.01409
O15 -0.00195 -0.01235 -0.00762
O16 0.00097 0.00364 0.00078
O17 0.00417 -0.00123 -0.00972
O18 -0.02979 0.00774 0.03553
O19 0.01739 0.00421 0.01754
O20 -0.00216 0.00527 -0.00401
O21 -0.00204 -0.00569 0.00543
O22 0.00000 0.00020 0.00423
O23 -0.00096 -0.00335 -0.01095
O24 -0.00119 -0.00002 0.00261
O25 -0.00302 -0.00122 -0.00064
O26 -0.03593 -0.00916 0.00434
Al1 -0.00571 -0.01387 0.00994
Al2 0.00500 0.00100 -0.00988
Al3 -0.02416 -0.01597 -0.00321
Al4 -0.00409 0.02082 -0.00951
Zn1 -0.00633 0.00300 -0.00096
Zn2 0.00003 -0.00489 -0.00469
W1 0.04824 -0.00946 0.03400
W2 -0.00413 -0.00607 -0.00444
W3 0.01130 0.01154 0.01849
W4 -0.09701 0.05565 0.05502
W5 0.01795 -0.00129 -0.01252
W6 -0.00157 0.00448 -0.00430

O13 moved by 0.00729 0.01311 -0.00001
O1 -0.00691 -0.00611 0.01119
O2 0.00083 0.00189 -0.00139
O3 0.00668 0.00100 -0.00460
O4 -0.01078 0.00553 -0.01802
O5 -0.01062 0.00090 -0.00196
O6 0.01502 0.02940 -0.01055
O7 0.00486 -0.00141 -0.00267
O8 0.00653 0.00179 0.00013
O9 0.00845 0.00950 -0.01319
O10 0.00061 -0.00086 -0.00094
O11 0.00068 0.00049 0.00064
O12 -0.00381 0.00276 0.00337
O13 -0.08129 -0.18307 -0.00768
O14 0.03632 -0.00949 0.01250
O15 0.01115 0.03068 0.00923
O16 0.00031 0.00238 0.00315
O17 0.00871 -0.00296 0.02402
O18 0.01005 -0.00484 -0.01309
O19 -0.01477 0.00070 0.00184
O20 -0.00221 0.00671 -0.00411
O21 -0.00262 -0.00407 0.00271
O22 -0.00111 -0.00152 -0.00264
O23 0.00289 -0.00070 -0.00410
O24 -0.00164 -0.00078 -0.00033
O25 0.00044 0.00062 -0.00113
O26 0.02571 0.00337 -0.00649
Al1 0.00563 -0.00461 0.00080
Al2 0.00098 -0.00147 -0.00111
Al3 0.00036 0.05107 0.01681
Al4 0.00727 0.01623 -0.00158
Zn1 0.00017 0.00047 0.00629
Zn2 -0.00084 -0.00226 -0.00017
W1 -0.00895 0.02919 -0.00188
W2 0.00204 0.01375 0.00302
W3 -0.02556 -0.01940 -0.00285
W4 0.02719 0.03352 -0.00430
W5 -0.00616 0.00055 0.00846
W6 -0.00563 0.00105 0.00057

O13 moved by -0.00729 -0.01311 0.00001
O1 0.00782 -0.00526 -0.00334
O2 0.00017 0.00196 -0.00115
O3 0.00197 -0.00223 -0.00027
O4 0.01438 -0.00267 0.02557
O5 0.00871 0.00089 0.00030
O6 -0.01838 -0.02782 0.00942
O7 -0.00141 -0.00096 -0.00074
O8 -0.00618 0.00339 -0.00020
O9 -0.01242 -0.01376 0.00960
O10 0.00046 -0.00179 0.00019
O11 0.00186 0.00116 0.00230
O12 0.00590 -0.00138 -0.00567
O13 0.07271 0.18443 0.01690
O14 -0.03791 0.00605 -0.00887
O15 -0.01256 -0.03182 -0.01029
O16 0.00177 -0.00126 -0.00046
O17 -0.00563 0.00567 -0.02974
O18 -0.00867 0.00827 0.01074
O19 0.01018 -0.00082 -0.00597
O20 -0.00153 0.00244 -0.00205
O21 -0.00212 -0.00558 0.00444
O22 -0.00048 -0.00009 0.00012
O23 0.00455 0.00147 -0.00517
O24 -0.00036 0.00071 -0.00014
O25 -0.00132 0.00030 -0.00063
O26 -0.02477 -0.00111 0.00641
Al1 -0.00314 0.00307 0.00202
Al2 -0.00057 0.00190 -0.00022
Al3 -0.00937 -0.05719 -0.01984
Al4 -0.00371 -0.01142 -0.00453
Zn1 -0.00375 -0.00270 0.00203
Zn2 -0.00003 -0.00311 -0.00308
W1 0.01051 -0.02342 0.00605
W2 -0.00348 -0.02331 0.00172
W3 0.03394 0.01757 0.00915
W4 -0.02165 -0.02649 -0.00183
W5 0.00663 -0.00060 -0.00146
W6 -0.00217 0.00553 -0.00132

O13 moved by 0.00228 0.00130 0.01477
O1 -0.00482 0.00838 -0.01426
O2 -0.00052 0.00412 -0.00393
O3 0.00291 -0.00148 -0.00294
O4 0.01476 -0.01504 0.02551
O5 -0.00760 -0.00143 -0.01113
O6 0.00517 0.00929 -0.01227
O7 0.00457 0.00058 0.00725
O8 -0.00274 0.00174 -0.00061
O9 -0.01490 -0.02552 0.00961
O10 0.00153 -0.00233 0.00458
O11 0.00658 -0.00492 0.00796
O12 -0.03249 -0.00570 0.01372
O13 0.07565 -0.08737 -0.23771
O14 -0.00146 0.00259 -0.00805
O15 -0.00091 -0.00072 -0.00907
O16 0.00031 0.00252 -0.00123
O17 0.01814 0.00187 0.03948
O18 -0.03226 0.00703 0.02947
O19 -0.00995 0.01021 0.02684
O20 -0.00198 0.00473 -0.00226
O21 -0.00188 -0.00634 0.00794
O22 0.00147 0.00058 0.00710
O23 0.00416 -0.00101 -0.00010
O24 -0.00614 0.00050 0.00876
O25 0.00015 -0.00132 -0.00072
O26 -0.00080 -0.00251 -0.00646
Al1 -0.00285 -0.00244 0.01802
Al2 0.00487 -0.00217 -0.01779
Al3 -0.00555 0.01135 0.03635
Al4 0.01238 0.01819 0.01779
Zn1 -0.00436 0.00203 -0.00964
Zn2 0.00022 -0.00275 -0.00875
W1 0.00822 0.01172 0.02056
W2 -0.01373 0.00673 -0.02580
W3 0.00533 0.00916 0.02084
W4 -0.02616 0.04760 0.08294
W5 0.01045 -0.00285 -0.00905
W6 -0.00582 0.00502 -0.00295

O13 moved by -0.00228 -0.00130 -0.01477
O1 0.00596 -0.01961 0.02169
O2 0.00154 -0.00033 0.00147
O3 0.00567 0.00023 -0.00184
O4 -0.01113 0.01835 -0.01808
O5 0.00565 0.00324 0.00951
O6 -0.00817 -0.00668 0.01087
O7 -0.00118 -0.00297 -0.01068
O8 0.00316 0.00341 0.00042
O9 0.01071 0.02076 -0.01328
O10 -0.00048 -0.00027 -0.00532
O11 -0.00408 0.00663 -0.00499
O12 0.03368 0.00672 -0.01563
O13 -0.07581 0.08825 0.24134
O14 -0.00124 -0.00585 0.01142
O15 -0.00066 -0.00147 0.00785
O16 0.00176 -0.00137 0.00396
O17 -0.01549 0.00055 -0.04595
O18 0.03423 -0.00356 -0.03228
O19 0.00503 -0.00988 -0.03022
O20 -0.00184 0.00455 -0.00409
O21 -0.00286 -0.00331 -0.00080
O22 -0.00308 -0.00222 -0.00963
O23 0.00332 0.00173 -0.00926
O24 0.00418 -0.00056 -0.00926
O25 -0.00103 0.00227 -0.00102
O26 0.00223 0.00476 0.00614
Al1 0.00519 0.00087 -0.01531
Al2 -0.00436 0.00251 0.01651
Al3 -0.00383 -0.01758 -0.03835
Al4 -0.01067 -0.01568 -0.02195
Zn1 0.00074 -0.00413 0.01797
Zn2 -0.00110 -0.00265 0.00555
W1 -0.00646 -0.00609 -0.01582
W2 0.01220 -0.01649 0.03033
W3 0.00309 -0.01073 -0.01380
W4 0.02698 -0.03768 -0.08557
W5 -0.00998 0.00280 0.01597
W6 -0.00190 0.00152 0.00210

O14 moved by 0.01500 0.00000 0.00001
O1 0.00585 -0.00567 0.00275
O2 0.00022 0.00208 -0.00120
O3 -0.00067 -0.00448 0.00491
O4 0.00507 0.00208 0.00637
O5 -0.01054 -0.00009 -0.00810
O6 -0.00171 0.00238 -0.00246
O7 0.00097 -0.00120 -0.00034
O8 0.01553 -0.01309 0.00880
O9 0.00227 -0.00381 -0.00131
O10 0.00061 -0.00083 0.00177
O11 0.00072 0.00044 0.00286
O12 0.02253 0.00104 0.01703
O13 0.05101 0.01259 -0.00801
O14 -0.20665 0.12650 -0.13742
O15 0.01446 -0.02656 -0.00421
O16 0.00031 0.00023 -0.00005
O17 0.00239 0.00134 -0.00194
O18 -0.00275 0.01450 0.01848
O19 -0.00160 -0.00031 -0.00337
O20 -0.00229 0.00234 -0.00448
O21 -0.00239 -0.00621 0.00586
O22 -0.00011 0.00031 0.00406
O23 -0.00690 0.01001 -0.00291
O24 -0.00192 0.00051 0.00195
O25 0.00000 -0.00014 -0.00458
O26 0.03079 -0.01852 0.00524
Al1 -0.00440 0.00131 0.00209
Al2 0.00279 -0.00196 -0.00687
Al3 -0.00402 -0.00829 0.00012
Al4 0.07030 -0.02038 0.04239
Zn1 -0.00110 -0.00158 0.00230
Zn2 0.00099 -0.00260 -0.00564
W1 0.04333 -0.08348 0.04686
W2 -0.00299 -0.00556 -0.00067
W3 0.00284 0.02132 0.01366
W4 -0.03307 0.00431 0.01534
W5 0.00886 -0.00187 -0.00462
W6 0.00117 0.00339 -0.00480

O14 moved by -0.01500 0.00000 -0.00001
O1 -0.00475 -0.00552 0.00508
O2 0.00078 0.00176 -0.00135
O3 0.00928 0.00316 -0.00956
O4 -0.00134 0.00081 0.00134
O5 0.00878 0.00182 0.00639
O6 -0.00149 -0.00005 0.00122
O7 0.00252 -0.00116 -0.00307
O8 -0.01530 0.01883 -0.00919
O9 -0.00625 -0.00062 -0.00249
O10 0.00047 -0.00178 -0.00250
O11 0.00183 0.00124 0.00008
O12 -0.02087 0.00007 -0.01880
O13 -0.05567 -0.01306 0.01092
O14 0.21294 -0.13212 0.14703
O15 -0.01617 0.02513 0.00308
O16 0.00174 0.00089 0.00273
O17 0.00068 0.00137 -0.00360
O18 0.00439 -0.01105 -0.02103
O19 -0.00276 0.00035 -0.00059
O20 -0.00150 0.00689 -0.00175
O21 -0.00233 -0.00344 0.00128
O22 -0.00151 -0.00197 -0.00662
O23 0.01441 -0.00918 -0.00657
O24 -0.00008 -0.00058 -0.00244
O25 -0.00084 0.00108 0.00272
O26 -0.02913 0.02012 -0.00534
Al1 0.00680 -0.00291 0.00077
Al2 -0.00224 0.00234 0.00552
Al3 -0.00636 0.00538 -0.00056
Al4 -0.07494 0.02447 -0.05159
Zn1 -0.00254 -0.00056 0.00597
Zn2 -0.00189 -0.00276 0.00249
W1 -0.04430 0.08933 -0.04261
W2 0.00149 -0.00410 0.00542
W3 0.00582 -0.02301 -0.00740
W4 0.03774 0.00382 -0.02059
W5 -0.00844 0.00185 0.01168
W6 -0.00888 0.00315 0.00400

O14 moved by 0.00729 0.01311 -0.00001
O1 0.00550 -0.00591 0.00704
O2 0.00007 0.00167 -0.00034
O3 0.00740 0.00689 -0.02030
O4 0.00097 0.00067 0.00327
O5 0.00802 0.03405 0.00983
O6 -0.00220 0.01449 0.00311
O7 0.00204 -0.00222 -0.00285
O8 -0.01668 0.03072 -0.00970
O9 -0.00366 0.00029 -0.00134
O10 0.00030 -0.00312 -0.00148
O11 0.00346 0.00137 -0.00114
O12 0.00308 -0.00999 0.00326
O13 0.02008 0.00072 0.00163
O14 0.00680 -0.30908 0.13130
O15 -0.01791 0.01294 0.00041
O16 0.00397 0.00366 0.00408
O17 0.00164 0.00154 -0.00221
O18 0.00223 0.00259 0.00936
O19 -0.00188 -0.00010 -0.00240
O20 -0.00480 0.01142 0.00590
O21 -0.00150 -0.00162 -0.00084
O22 -0.00270 -0.00207 -0.00456
O23 0.00944 -0.00274 -0.02333
O24 -0.00010 -0.00131 -0.00270
O25 0.00134 -0.00203 -0.00579
O26 -0.01257 -0.00399 0.00666
Al1 0.00593 -0.00838 -0.00410
Al2 0.00235 0.00675 0.00072
Al3 -0.01439 -0.00388 -0.00473
Al4 0.04686 -0.00290 0.03158
Zn1 -0.00515 -0.00235 0.00751
Zn2 -0.00150 -0.00390 0.00463
W1 -0.06120 0.25360 -0.14801
W2 -0.00344 -0.00343 0.00492
W3 0.03052 -0.03116 -0.01811
W4 -0.00238 0.01218 0.00047
W5 0.00388 0.00570 0.00603
W6 -0.01387 -0.00103 0.01219

O14 moved by -0.00729 -0.01311 0.00001
O1 -0.00436 -0.00543 0.00083
O2 0.00093 0.00219 -0.00220
O3 0.00113 -0.00819 0.01550
O4 0.00281 0.00223 0.00449
O5 -0.00993 -0.03347 -0.01169
O6 -0.00096 -0.01167 -0.00439
O7 0.00143 -0.00013 -0.00053
O8 0.01712 -0.02581 0.00970
O9 -0.00027 -0.00462 -0.00246
O10 0.00077 0.00048 0.00076
O11 -0.00091 0.00026 0.00412
O12 -0.00162 0.01120 -0.00554
O13 -0.02365 -0.00067 0.00108
O14 -0.01559 0.31500 -0.13578
O15 0.01636 -0.01504 -0.00164
O16 -0.00194 -0.00257 -0.00146
O17 0.00144 0.00118 -0.00332
O18 -0.00075 0.00094 -0.01185
O19 -0.00258 0.00010 -0.00166
O20 0.00096 -0.00212 -0.01191
O21 -0.00323 -0.00804 0.00801
O22 0.00112 0.00046 0.00208
O23 -0.00213 0.00365 0.01415
O24 -0.00192 0.00125 0.00227
O25 -0.00224 0.00293 0.00406
O26 0.01394 0.00646 -0.00715
Al1 -0.00364 0.00693 0.00709
Al2 -0.00189 -0.00637 -0.00213
Al3 0.00404 0.00073 0.00436
Al4 -0.04552 0.00520 -0.03497
Zn1 0.00157 0.00018 0.00073
Zn2 0.00062 -0.00147 -0.00789
W1 0.06906 -0.25666 0.16067
W2 0.00194 -0.00623 -0.00026
W3 -0.02174 0.02919 0.02457
W4 0.00674 -0.00393 -0.00549
W5 -0.00335 -0.00580 0.00084
W6 0.00618 0.00766 -0.01300

O14 moved by 0.00228 0.00130 0.01477
O1 0.00047 -0.00280 -0.00124
O2 -0.00033 0.00408 -0.00287
O3 -0.00196 -0.01499 0.02231
O4 0.00456 0.00114 0.00382
O5 -0.00848 0.00304 -0.01732
O6 0.00228 0.00208 -0.00725
O7 -0.00235 -0.00014 0.00294
O8 0.01934 -0.02134 0.01696
O9 0.00174 -0.00333 -0.00243
O10 0.00148 -0.00015 0.00477
O11 -0.00193 -0.00045 0.00591
O12 0.02939 0.00072 0.01825
O13 0.02172 0.00480 -0.01194
O14 -0.15951 0.21176 -0.28573
O15 0.00171 -0.01247 -0.01062
O16 -0.00058 -0.00054 -0.00169
O17 0.00233 0.00138 -0.00346
O18 0.00493 0.03014 0.04103
O19 -0.00222 -0.00024 -0.00273
O20 -0.00206 0.00910 0.00144
O21 -0.00330 -0.01040 0.01229
O22 0.00322 0.00239 0.01196
O23 -0.00347 -0.00985 0.02891
O24 -0.00350 0.00099 0.00609
O25 -0.00585 0.00101 0.00625
O26 0.01720 0.00032 -0.00935
Al1 -0.00023 0.00020 0.00862
Al2 -0.00195 -0.00426 -0.01641
Al3 -0.00773 -0.00697 0.00779
Al4 0.04212 -0.01181 0.04742
Zn1 0.00255 -0.00050 -0.00345
Zn2 0.00068 -0.00127 -0.01178
W1 0.04792 -0.17609 0.14569
W2 0.00305 -0.00530 -0.00368
W3 -0.00512 0.00871 0.02228
W4 -0.02042 0.00117 0.01578
W5 0.01468 -0.01033 -0.01938
W6 0.00954 0.01026 -0.01928

O14 moved by -0.00228 -0.00130 -0.01477
O1 0.00052 -0.00842 0.00902
O2 0.00134 -0.00028 0.00039
O3 0.01055 0.01403 -0.02743
O4 -0.00081 0.00177 0.00397
O5 0.00657 -0.00137 0.01554
O6 -0.00547 0.00027 0.00599
O7 0.00589 -0.00222 -0.00639
O8 -0.01892 0.02667 -0.01689
O9 -0.00573 -0.00111 -0.00148
O10 -0.00041 -0.00246 -0.00553
O11 0.00453 0.00210 -0.00297
O12 -0.02711 0.00038 -0.01995
O13 -0.02485 -0.00470 0.01484
O14 0.16141 -0.20859 0.29212
O15 -0.00307 0.01042 0.00954
O16 0.00265 0.00168 0.00442
O17 0.00075 0.00132 -0.00202
O18 -0.00375 -0.02740 -0.04453
O19 -0.00222 0.00024 -0.00137
O20 -0.00178 0.00026 -0.00758
O21 -0.00145 0.00077 -0.00517
O22 -0.00486 -0.00404 -0.01461
O23 0.01075 0.01015 -0.03778
O24 0.00149 -0.00105 -0.00658
O25 0.00510 -0.00007 -0.00814
O26 -0.01615 0.00209 0.00901
Al1 0.00258 -0.00175 -0.00588
Al2 0.00248 0.00456 0.01515
Al3 -0.00259 0.00400 -0.00834
Al4 -0.04692 0.01565 -0.05427
Zn1 -0.00611 -0.00167 0.01178
Zn2 -0.00159 -0.00405 0.00863
W1 -0.04497 0.17383 -0.14074
W2 -0.00461 -0.00435 0.00835
W3 0.01372 -0.01034 -0.01561
W4 0.02485 0.00712 -0.02054
W5 -0.01439 0.01034 0.02649
W6 -0.01739 -0.00375 0.01857

O15 moved by 0.01500 0.00000 0.00001
O1 0.03652 0.03142 -0.01677
O2 0.00313 -0.01059 0.01363
O3 0.01150 -0.00306 -0.01833
O4 0.01628 0.02407 0.03590
O5 0.01143 -0.01791 -0.00786
O6 0.04160 0.02497 -0.00321
O7 0.00349 0.00071 0.00137
O8 -0.00932 -0.00437 -0.00847
O9 0.01025 0.03946 0.00883
O10 0.00194 -0.00455 0.00194
O11 0.00441 -0.00168 0.00253
O12 0.00522 0.00178 -0.00436
O13 -0.00042 0.01303 -0.00008
O14 0.01412 -0.02986 0.00424
O15 -0.27074 -0.02671 -0.07442
O16 0.00675 -0.00005 0.00155
O17 0.00108 0.00542 -0.00472
O18 0.00108 0.00082 -0.00213
O19 -0.00398 0.00345 -0.00878
O20 0.00532 -0.00671 0.01193
O21 -0.00136 -0.00560 0.00576
O22 0.00097 -0.00012 0.00143
O23 0.00417 -0.00084 -0.00357
O24 -0.00396 0.00021 0.00460
O25 0.00027 -0.00131 -0.00053
O26 -0.00060 0.00634 -0.00166
Al1 0.01090 -0.00014 0.00088
Al2 -0.00350 0.00765 -0.00853
Al3 -0.01418 -0.01245 0.00913
Al4 0.03644 -0.02955 -0.01657
Zn1 -0.00462 -0.00569 -0.00140
Zn2 -0.00077 -0.00268 -0.00374
W1 0.00167 0.02264 0.00513
W2 -0.00811 -0.01411 -0.00942
W3 0.09742 0.01313 0.05854
W4 0.00866 -0.03254 0.02887
W5 -0.00251 0.00875 -0.00350
W6 -0.01061 0.00670 0.00174

O15 moved by -0.01500 0.00000 -0.00001
O1 -0.03662 -0.04334 0.02480
O2 -0.00202 0.01435 -0.01609
O3 -0.00308 0.00177 0.01350
O4 -0.01244 -0.02122 -0.02833
O5 -0.01329 0.01991 0.00626
O6 -0.04335 -0.02174 0.00181
O7 -0.00004 -0.00306 -0.00475
O8 0.00977 0.00938 0.00830
O9 -0.01382 -0.04347 -0.01254
O10 -0.00086 0.00192 -0.00265
O11 -0.00188 0.00333 0.00045
O12 -0.00367 -0.00068 0.00223
O13 -0.00279 -0.01276 0.00281
O14 -0.01651 0.02637 -0.00085
O15 0.27253 0.02108 0.07252
O16 -0.00472 0.00114 0.00105
O17 0.00198 -0.00270 -0.00081
O18 0.00044 0.00269 -0.00033
O19 -0.00042 -0.00333 0.00476
O20 -0.00906 0.01579 -0.01799
O21 -0.00337 -0.00408 0.00144
O22 -0.00256 -0.00150 -0.00392
O23 0.00327 0.00155 -0.00576
O24 0.00194 -0.00028 -0.00504
O25 -0.00115 0.00225 -0.00123
O26 0.00185 -0.00421 0.00138
Al1 -0.01385 -0.00036 -0.00161
Al2 0.00397 -0.00726 0.00708
Al3 0.00374 0.00935 -0.00938
Al4 -0.03606 0.03069 0.01254
Zn1 0.00101 0.00351 0.00961
Zn2 -0.00011 -0.00269 0.00049
W1 -0.00019 -0.01704 -0.00067
W2 0.00663 0.00439 0.01405
W3 -0.08690 -0.01163 -0.04709
W4 -0.00431 0.04071 -0.03396
W5 0.00291 -0.00874 0.01046
W6 0.00299 -0.00008 -0.00257

O15 moved by 0.00729 0.01311 -0.00001
O1 0.03258 0.01878 -0.01271
O2 -0.00219 0.00149 -0.00504
O3 -0.00156 -0.00393 0.00124
O4 0.02696 0.02729 0.04845
O5 -0.00116 0.00064 -0.00377
O6 0.03930 0.01891 -0.00653
O7 0.00627 0.00188 0.00085
O8 -0.01713 0.01675 0.01812
O9 0.00693 0.03446 0.00597
O10 0.00225 -0.00138 0.00252
O11 0.00338 -0.00172 0.00482
O12 0.00618 0.00445 -0.00406
O13 0.00869 0.03167 -0.00277
O14 -0.01644 0.01136 -0.00608
O15 -0.15610 -0.20940 -0.13498
O16 0.00352 -0.00150 -0.00056
O17 0.00152 0.00615 -0.00416
O18 -0.00225 0.00426 0.00064
O19 -0.00079 0.00425 -0.00832
O20 0.00413 -0.01886 0.01535
O21 -0.00166 -0.00652 0.00745
O22 0.00033 0.00104 0.00203
O23 0.00284 0.00026 -0.00483
O24 -0.00509 0.00048 0.00608
O25 0.00154 0.00071 -0.00008
O26 -0.00088 0.02389 0.00416
Al1 -0.00480 0.02504 0.00022
Al2 -0.00344 0.00809 -0.01028
Al3 -0.00946 -0.01528 0.00847
Al4 0.01206 0.02892 0.01151
Zn1 -0.00381 -0.00600 -0.00079
Zn2 0.00190 -0.00185 -0.00761
W1 0.01472 -0.01367 0.01196
W2 -0.01212 -0.01839 -0.01416
W3 0.07928 0.05355 0.05231
W4 -0.01197 -0.02972 0.02837
W5 -0.00051 -0.00139 0.00074
W6 -0.00305 0.00527 -0.00455

O15 moved by -0.00729 -0.01311 0.00001
O1 -0.03235 -0.03000 0.02053
O2 0.00325 0.00214 0.00270
O3 0.00982 0.00272 -0.00565
O4 -0.02336 -0.02438 -0.04122
O5 -0.00042 0.00086 0.00203
O6 -0.04139 -0.01623 0.00510
O7 -0.00285 -0.00424 -0.00422
O8 0.01729 -0.01174 -0.01814
O9 -0.01075 -0.03847 -0.00973
O10 -0.00116 -0.00124 -0.00318
O11 -0.00089 0.00340 -0.00182
O12 -0.00466 -0.00337 0.00192
O13 -0.01216 -0.03240 0.00553
O14 0.01384 -0.01439 0.00947
O15 0.14940 0.20775 0.13033
O16 -0.00146 0.00259 0.00321
O17 0.00153 -0.00344 -0.00139
O18 0.00382 -0.00078 -0.00313
O19 -0.00368 -0.00425 0.00442
O20 -0.00791 0.02747 -0.02129
O21 -0.00306 -0.00317 -0.00023
O22 -0.00190 -0.00265 -0.00448
O23 0.00462 0.00045 -0.00453
O24 0.00305 -0.00055 -0.00650
O25 -0.00243 0.00023 -0.00168
O26 0.00206 -0.02117 -0.00429
Al1 0.00638 -0.02645 0.00212
Al2 0.00385 -0.00765 0.00876
Al3 -0.00105 0.01226 -0.00871
Al4 -0.00958 -0.03009 -0.01731
Zn1 0.00020 0.00384 0.00898
Zn2 -0.00276 -0.00353 0.00434
W1 -0.01301 0.01944 -0.00733
W2 0.01070 0.00867 0.01881
W3 -0.06609 -0.05227 -0.03971
W4 0.01673 0.03787 -0.03351
W5 0.00088 0.00146 0.00614
W6 -0.00453 0.00130 0.00361

O15 moved by 0.00228 0.00130 0.01477
O1 0.00934 0.01089 -0.01527
O2 0.00974 -0.02063 0.02342
O3 -0.02581 0.00529 0.02978
O4 0.03685 0.04163 0.05616
O5 0.00129 -0.00811 -0.01168
O6 0.02042 0.01240 -0.02338
O7 0.00467 0.00257 0.00499
O8 -0.02482 0.03976 0.03145
O9 0.01093 0.04569 0.01279
O10 0.00393 -0.00140 0.00785
O11 0.00051 -0.00080 0.00781
O12 0.00302 0.00395 -0.00328
O13 0.00646 0.01186 -0.00930
O14 -0.00492 0.00011 -0.00867
O15 -0.11903 -0.13518 -0.27824
O16 0.00219 -0.00258 -0.00338
O17 0.00063 0.00616 -0.00587
O18 0.00112 0.00346 -0.00340
O19 -0.00682 -0.00122 -0.00341
O20 0.01108 -0.01268 0.02044
O21 -0.00124 -0.01001 0.01315
O22 0.00284 0.00346 0.00853
O23 0.00247 0.00011 -0.00282
O24 -0.00672 0.00095 0.00997
O25 -0.00014 0.00054 -0.00079
O26 -0.00208 0.00793 -0.00458
Al1 -0.01755 0.00846 0.02288
Al2 -0.00448 0.00932 -0.01956
Al3 -0.01046 -0.00977 0.01596
Al4 0.00893 0.00847 0.03538
Zn1 -0.00686 -0.00448 -0.00853
Zn2 0.00403 -0.00248 -0.01517
W1 0.01249 -0.00736 0.02354
W2 -0.01242 -0.02139 -0.01937
W3 0.08482 0.01984 0.10776
W4 0.00344 -0.01825 0.03143
W5 -0.00543 0.00949 -0.01081
W6 0.00756 0.00404 -0.01584

O15 moved by -0.00228 -0.00130 -0.01477
O1 -0.00797 -0.02176 0.02297
O2 -0.00887 0.02465 -0.02613
O3 0.03474 -0.00672 -0.03482
O4 -0.03379 -0.03940 -0.04930
O5 -0.00289 0.00955 0.00994
O6 -0.02362 -0.01005 0.02143
O7 -0.00126 -0.00493 -0.00838
O8 0.02449 -0.03365 -0.03084
O9 -0.01463 -0.04893 -0.01619
O10 -0.00285 -0.00122 -0.00857
O11 0.00204 0.00243 -0.00483
O12 -0.00141 -0.00278 0.00098
O13 -0.00966 -0.01146 0.01213
O14 0.00208 -0.00290 0.01196
O15 0.11209 0.13036 0.27370
O16 -0.00010 0.00372 0.00612
O17 0.00246 -0.00350 0.00041
O18 0.00036 0.00004 0.00103
O19 0.00233 0.00128 -0.00079
O20 -0.01460 0.02159 -0.02619
O21 -0.00348 0.00036 -0.00599
O22 -0.00443 -0.00505 -0.01102
O23 0.00500 0.00062 -0.00668
O24 0.00471 -0.00103 -0.01044
O25 -0.00074 0.00038 -0.00094
O26 0.00327 -0.00578 0.00421
Al1 0.01660 -0.00962 -0.02197
Al2 0.00489 -0.00878 0.01815
Al3 0.00002 0.00670 -0.01652
Al4 -0.00669 -0.01032 -0.04093
Zn1 0.00320 0.00223 0.01679
Zn2 -0.00487 -0.00288 0.01190
W1 -0.01076 0.01279 -0.01846
W2 0.01100 0.01176 0.02398
W3 -0.06828 -0.01664 -0.09356
W4 0.00096 0.02584 -0.03582
W5 0.00589 -0.00948 0.01770
W6 -0.01528 0.00258 0.01492

O16 moved by 0.01500 0.00000 0.00001
O1 0.00388 -0.01856 0.01988
O2 0.03580 0.04013 -0.01966
O3 0.03886 0.01896 -0.00347
O4 0.01658 -0.01927 -0.00386
O5 0.01239 0.02426 0.03122
O6 0.00708 -0.00128 -0.01714
O7 0.00520 -0.00027 -0.00412
O8 0.00256 0.00039 0.00128
O9 -0.00096 -0.00602 -0.00016
O10 0.01622 0.03295 0.01847
O11 -0.00697 -0.00657 -0.00726
O12 0.00085 0.00244 0.00346
O13 -0.00164 -0.00085 0.00074
O14 -0.00191 0.00211 -0.00011
O15 0.00500 -0.00129 -0.00022
O16 -0.26407 -0.03389 -0.08279
O17 0.01324 -0.02443 0.00081
O18 0.00279 0.01296 -0.00303
O19 -0.00026 0.00046 0.00061
O20 -0.00081 0.00408 -0.00099
O21 0.00024 -0.01480 0.02358
O22 -0.00201 0.00349 -0.00629
O23 0.00106 0.00026 0.00025
O24 -0.00011 -0.00051 -0.00053
O25 -0.00225 0.01147 -0.00253
O26 0.00223 -0.00008 0.00020
Al1 0.01416 -0.00273 0.00294
Al2 -0.00426 -0.00552 -0.00969
Al3 0.02985 -0.02790 -0.01428
Al4 -0.00794 -0.00893 0.00619
Zn1 -0.00462 0.00431 -0.00095
Zn2 0.00491 -0.00220 -0.00223
W1 -0.00639 -0.00679 -0.00966
W2 0.00114 0.01492 0.00664
W3 -0.00190 0.00197 0.00492
W4 -0.00116 0.01263 -0.01126
W5 0.00119 -0.03890 0.03032
W6 0.09199 0.03303 0.04865

O16 moved by -0.01500 0.00000 -0.00001
O1 -0.00299 0.00740 -0.01216
O2 -0.03381 -0.03564 0.01692
O3 -0.03142 -0.02098 -0.00133
O4 -0.01270 0.02184 0.01155
O5 -0.01434 -0.02257 -0.03275
O6 -0.01007 0.00370 0.01586
O7 -0.00168 -0.00207 0.00070
O8 -0.00211 0.00474 -0.00141
O9 -0.00300 0.00165 -0.00371
O10 -0.01548 -0.03582 -0.01942
O11 0.00951 0.00829 0.01026
O12 0.00074 -0.00131 -0.00564
O13 -0.00172 0.00087 0.00207
O14 -0.00048 -0.00544 0.00362
O15 -0.00648 -0.00061 -0.00084
O16 0.26270 0.03933 0.08610
O17 -0.01012 0.02718 -0.00620
O18 -0.00140 -0.00964 0.00066
O19 -0.00422 -0.00047 -0.00471
O20 -0.00300 0.00520 -0.00532
O21 -0.00486 0.00535 -0.01665
O22 0.00039 -0.00518 0.00372
O23 0.00639 0.00048 -0.00962
O24 -0.00193 0.00045 0.00006
O25 0.00147 -0.01040 0.00085
O26 -0.00095 0.00231 -0.00042
Al1 -0.00652 0.00002 0.00344
Al2 0.00474 0.00588 0.00840
Al3 -0.03977 0.02588 0.01450
Al4 0.00901 0.01091 -0.00986
Zn1 0.00106 -0.00649 0.00928
Zn2 -0.00579 -0.00315 -0.00102
W1 0.00797 0.01254 0.01413
W2 -0.00259 -0.02443 -0.00202
W3 0.01014 -0.00369 0.00179
W4 0.00574 -0.00449 0.00629
W5 -0.00062 0.03883 -0.02330
W6 -0.10184 -0.03046 -0.05389

O16 moved by 0.00729 0.01311 -0.00001
O1 -0.00174 -0.00716 0.00166
O2 0.03097 0.02977 -0.01764
O3 0.03889 0.01392 -0.00862
O4 0.00216 0.00042 0.00027
O5 0.02521 0.02910 0.04620
O6 -0.00805 -0.00246 0.00417
O7 0.00482 0.00415 -0.00386
O8 0.00109 0.00094 0.00353
O9 -0.00026 -0.00165 0.00062
O10 0.01147 0.03354 0.01389
O11 -0.01618 0.01523 0.01501
O12 0.00328 0.00366 0.00351
O13 -0.00436 0.00292 0.00295
O14 -0.00183 0.00345 -0.00037
O15 0.00151 -0.00287 -0.00295
O16 -0.15568 -0.20773 -0.13307
O17 -0.01375 0.01700 -0.01269
O18 0.01521 0.02982 -0.00824
O19 -0.00113 0.00095 0.00067
O20 -0.00030 0.00310 0.00059
O21 -0.00407 -0.02499 0.02222
O22 -0.00026 0.00313 -0.00517
O23 0.00026 0.00054 0.00182
O24 0.00023 0.00083 -0.00135
O25 0.00365 0.03554 0.00394
O26 0.00349 0.00116 0.00029
Al1 -0.00876 0.02272 -0.00179
Al2 -0.00470 -0.00548 -0.00970
Al3 0.00808 0.01259 0.00485
Al4 -0.00395 -0.01147 0.00784
Zn1 -0.00401 0.00386 -0.00202
Zn2 0.00487 0.00148 -0.00524
W1 -0.01124 -0.01231 -0.01442
W2 0.01136 -0.02461 0.01567
W3 0.00591 0.00031 -0.00172
W4 0.00145 0.00302 -0.00669
W5 -0.01802 -0.03781 0.03166
W6 0.08435 0.06544 0.05416

O16 moved by -0.00729 -0.01311 0.00001
O1 0.00268 -0.00387 0.00594
O2 -0.02933 -0.02596 0.01511
O3 -0.03123 -0.01546 0.00394
O4 0.00136 0.00269 0.00757
O5 -0.02690 -0.02741 -0.04731
O6 0.00530 0.00479 -0.00594
O7 -0.00121 -0.00645 0.00044
O8 -0.00059 0.00416 -0.00367
O9 -0.00370 -0.00274 -0.00451
O10 -0.01053 -0.03671 -0.01482
O11 0.01899 -0.01346 -0.01208
O12 -0.00165 -0.00252 -0.00571
O13 0.00096 -0.00287 -0.00011
O14 -0.00056 -0.00676 0.00390
O15 -0.00302 0.00097 0.00186
O16 0.16405 0.21059 0.14118
O17 0.01699 -0.01460 0.00730
O18 -0.01352 -0.02568 0.00580
O19 -0.00336 -0.00096 -0.00479
O20 -0.00353 0.00620 -0.00693
O21 -0.00044 0.01588 -0.01527
O22 -0.00132 -0.00476 0.00251
O23 0.00719 0.00021 -0.01121
O24 -0.00230 -0.00088 0.00092
O25 -0.00449 -0.03528 -0.00584
O26 -0.00217 0.00108 -0.00051
Al1 0.01194 -0.02438 0.00516
Al2 0.00522 0.00581 0.00845
Al3 -0.01968 -0.01298 -0.00338
Al4 0.00513 0.01339 -0.01151
Zn1 0.00048 -0.00608 0.01038
Zn2 -0.00579 -0.00681 0.00201
W1 0.01276 0.01805 0.01886
W2 -0.01300 0.01488 -0.01124
W3 0.00227 -0.00197 0.00854
W4 0.00313 0.00505 0.00179
W5 0.01826 0.03792 -0.02457
W6 -0.09842 -0.06306 -0.06232

O16 moved by 0.00228 0.00130 0.01477
O1 0.01121 -0.02882 0.02943
O2 0.00901 0.01778 -0.01781
O3 0.02523 0.00870 -0.02266
O4 0.00505 -0.00786 -0.00797
O5 0.03470 0.04365 0.05312
O6 -0.03328 0.00565 0.03203
O7 0.00375 0.00348 -0.00364
O8 -0.00240 0.00248 0.00674
O9 0.00111 -0.00259 0.00500
O10 0.01672 0.03750 0.02197
O11 -0.02157 0.03414 0.02408
O12 0.00151 0.00398 0.00792
O13 -0.00139 0.00195 -0.00138
O14 -0.00272 0.00314 -0.00187
O15 0.00030 -0.00346 -0.00539
O16 -0.12236 -0.13034 -0.27584
O17 -0.00201 0.00439 -0.01373
O18 0.00948 0.01154 -0.01166
O19 0.00135 0.00190 0.00524
O20 0.00158 -0.00030 0.00552
O21 0.00789 -0.01726 0.03489
O22 -0.00184 0.00170 -0.00053
O23 -0.00091 0.00057 0.00612
O24 -0.00098 0.00043 0.00083
O25 -0.00154 0.01430 -0.00593
O26 0.00243 0.00071 0.00000
Al1 -0.01408 0.00608 0.02382
Al2 -0.00721 -0.00349 -0.01973
Al3 0.00344 -0.00161 0.03045
Al4 -0.00457 -0.00678 0.01466
Zn1 -0.00578 0.00582 -0.00836
Zn2 0.00671 0.00072 -0.01449
W1 -0.01121 -0.01436 -0.01856
W2 0.01219 -0.01933 0.02394
W3 0.01519 -0.00100 -0.01169
W4 -0.00409 0.01405 -0.01684
W5 -0.00496 -0.02360 0.02989
W6 0.07402 0.03617 0.10241

O16 moved by -0.00228 -0.00130 -0.01477
O1 -0.01005 0.01733 -0.02140
O2 -0.00833 -0.01429 0.01535
O3 -0.01668 -0.00990 0.01846
O4 -0.00153 0.01101 0.01580
O5 -0.03585 -0.04124 -0.05383
O6 0.02979 -0.00313 -0.03316
O7 -0.00029 -0.00586 0.00037
O8 0.00282 0.00266 -0.00685
O9 -0.00506 -0.00180 -0.00885
O10 -0.01591 -0.04099 -0.02327
O11 0.02479 -0.03328 -0.02164
O12 0.00012 -0.00284 -0.01006
O13 -0.00193 -0.00191 0.00411
O14 0.00029 -0.00641 0.00531
O15 -0.00183 0.00152 0.00420
O16 0.13009 0.13598 0.28189
O17 0.00548 -0.00224 0.00844
O18 -0.00808 -0.00831 0.00919
O19 -0.00581 -0.00191 -0.00931
O20 -0.00537 0.00953 -0.01177
O21 -0.01292 0.00783 -0.02849
O22 0.00025 -0.00338 -0.00185
O23 0.00835 0.00020 -0.01544
O24 -0.00113 -0.00050 -0.00115
O25 0.00078 -0.01326 0.00437
O26 -0.00112 0.00153 -0.00025
Al1 0.01977 -0.00810 -0.01902
Al2 0.00778 0.00393 0.01832
Al3 -0.01491 0.00173 -0.02905
Al4 0.00565 0.00872 -0.01804
Zn1 0.00225 -0.00811 0.01665
Zn2 -0.00767 -0.00614 0.01117
W1 0.01272 0.02000 0.02301
W2 -0.01385 0.00998 -0.01991
W3 -0.00685 -0.00068 0.01845
W4 0.00858 -0.00588 0.01191
W5 0.00551 0.02406 -0.02335
W6 -0.08991 -0.03584 -0.11037

O17 moved by 0.01500 0.00000 0.00001
O1 0.00030 -0.00568 0.00423
O2 0.00540 0.00182 -0.00210
O3 0.00377 0.00101 -0.00376
O4 -0.00421 0.00147 0.00010
O5 0.00230 0.00173 0.00141
O6 -0.00586 -0.00129 0.00397
O7 0.03216 -0.00437 0.02389
O8 -0.00032 0.00278 0.00056
O9 -0.00193 -0.00189 -0.00032
O10 0.00309 -0.00353 -0.00101
O11 0.01602 -0.00836 0.00377
O12 -0.00010 0.00040 -0.00007
O13 -0.00427 0.00967 0.01807
O14 -0.00035 -0.00201 0.00244
O15 -0.00120 -0.00073 -0.00146
O16 0.01279 -0.02378 -0.00216
O17 -0.19234 0.10134 -0.15080
O18 0.05652 0.01350 -0.01085
O19 -0.00176 0.00044 0.00160
O20 -0.00158 0.00375 -0.00167
O21 -0.00300 -0.00675 0.00231
O22 -0.00084 -0.00110 -0.00408
O23 0.00322 0.00086 -0.00307
O24 -0.01680 0.01300 0.00014
O25 0.01893 -0.00971 0.00195
O26 0.00272 0.00047 -0.00349
Al1 -0.00367 0.00024 0.00132
Al2 0.00212 -0.00033 -0.00369
Al3 0.06906 -0.03099 0.06412
Al4 0.00014 -0.00494 -0.00179
Zn1 0.00066 -0.00307 0.00000
Zn2 -0.00021 -0.00112 -0.00231
W1 -0.00308 0.00242 0.00051
W2 0.03254 -0.06601 0.03569
W3 0.00736 -0.00127 0.00059
W4 0.00891 0.00281 -0.00879
W5 -0.03802 0.00097 0.02479
W6 0.00153 0.01829 0.00990

O17 moved by -0.01500 0.00000 -0.00001
O1 0.00070 -0.00557 0.00358
O2 -0.00451 0.00194 -0.00044
O3 0.00488 -0.00221 -0.00111
O4 0.00787 0.00127 0.00762
O5 -0.00407 -0.00003 -0.00305
O6 0.00273 0.00374 -0.00548
O7 -0.02886 0.00208 -0.02793
O8 0.00076 0.00232 -0.00067
O9 -0.00202 -0.00251 -0.00353
O10 -0.00201 0.00096 0.00023
O11 -0.01313 0.00919 -0.00049
O12 0.00167 0.00074 -0.00210
O13 0.00082 -0.00962 -0.01520
O14 -0.00206 -0.00130 0.00105
O15 -0.00030 -0.00121 0.00031
O16 -0.01057 0.02441 0.00481
O17 0.18870 -0.09510 0.13879
O18 -0.05370 -0.00949 0.00834
O19 -0.00269 -0.00043 -0.00566
O20 -0.00221 0.00550 -0.00460
O21 -0.00167 -0.00290 0.00479
O22 -0.00085 -0.00060 0.00143
O23 0.00421 -0.00012 -0.00626
O24 0.01476 -0.01317 -0.00069
O25 -0.01995 0.01106 -0.00384
O26 -0.00147 0.00177 0.00336
Al1 0.00605 -0.00170 0.00153
Al2 -0.00157 0.00064 0.00231
Al3 -0.07519 0.02572 -0.05885
Al4 0.00091 0.00674 -0.00167
Zn1 -0.00427 0.00092 0.00827
Zn2 -0.00064 -0.00412 -0.00099
W1 0.00465 0.00326 0.00387
W2 -0.03234 0.05567 -0.02978
W3 0.00095 -0.00037 0.00611
W4 -0.00438 0.00538 0.00376
W5 0.03829 -0.00103 -0.01758
W6 -0.00950 -0.01182 -0.01030

O17 moved by 0.00729 0.01311 -0.00001
O1 -0.00024 -0.00563 0.00505
O2 0.00481 0.00242 0.00200
O3 0.00331 0.00977 0.00133
O4 0.00897 0.04393 0.01817
O5 -0.00170 0.00053 -0.00117
O6 0.00199 0.00981 -0.02051
O7 0.00167 -0.01741 0.00627
O8 0.00267 0.00259 -0.00306
O9 -0.00222 -0.00416 -0.00324
O10 0.00111 0.00160 0.00134
O11 -0.02019 0.03621 -0.00857
O12 0.00071 -0.00029 -0.00229
O13 -0.00069 -0.00090 0.01019
O14 -0.00081 -0.00165 0.00210
O15 0.00259 0.00199 0.00252
O16 -0.01581 0.01728 0.00362
O17 -0.00251 -0.28808 0.13677
O18 0.02391 0.00219 -0.00009
O19 -0.00344 -0.00066 -0.00413
O20 -0.00200 0.00809 -0.00785
O21 -0.00853 0.00175 0.01219
O22 0.00074 -0.00127 -0.00145
O23 0.00468 -0.00117 -0.00801
O24 0.01098 0.00029 -0.01996
O25 -0.00528 -0.00171 0.00254
O26 0.00389 -0.00073 -0.00438
Al1 0.00673 -0.00974 -0.00568
Al2 -0.00590 -0.00059 0.00722
Al3 0.03330 -0.00565 0.03238
Al4 -0.01003 -0.00027 -0.00759
Zn1 -0.00132 0.00266 0.00452
Zn2 0.00177 -0.00680 0.00323
W1 -0.00313 0.00433 0.00603
W2 -0.03938 0.21365 -0.15281
W3 -0.00642 -0.00387 0.01655
W4 0.00487 0.00819 -0.00031
W5 -0.00741 0.00530 0.00103
W6 0.01826 -0.02197 -0.02400

O17 moved by -0.00729 -0.01311 0.00001
O1 0.00124 -0.00564 0.00278
O2 -0.00394 0.00152 -0.00459
O3 0.00529 -0.01140 -0.00614
O4 -0.00513 -0.03981 -0.01010
O5 -0.00012 0.00117 -0.00050
O6 -0.00507 -0.00742 0.01922
O7 0.00207 0.01492 -0.00944
O8 -0.00224 0.00256 0.00294
O9 -0.00173 -0.00020 -0.00061
O10 -0.00003 -0.00426 -0.00208
O11 0.02264 -0.03422 0.01145
O12 0.00088 0.00143 0.00011
O13 -0.00265 0.00089 -0.00735
O14 -0.00160 -0.00168 0.00139
O15 -0.00407 -0.00390 -0.00361
O16 0.01796 -0.01602 -0.00085
O17 0.01074 0.28178 -0.13361
O18 -0.02225 0.00126 -0.00225
O19 -0.00104 0.00064 0.00004
O20 -0.00179 0.00116 0.00156
O21 0.00387 -0.01143 -0.00524
O22 -0.00230 -0.00035 -0.00104
O23 0.00276 0.00191 -0.00135
O24 -0.01280 -0.00048 0.01919
O25 0.00445 0.00252 -0.00422
O26 -0.00257 0.00298 0.00412
Al1 -0.00425 0.00810 0.00839
Al2 0.00635 0.00096 -0.00853
Al3 -0.04420 0.00243 -0.03317
Al4 0.01103 0.00234 0.00408
Zn1 -0.00224 -0.00485 0.00377
Zn2 -0.00266 0.00142 -0.00645
W1 0.00468 0.00136 -0.00154
W2 0.03272 -0.21530 0.14880
W3 0.01474 0.00216 -0.00987
W4 -0.00039 0.00006 -0.00459
W5 0.00797 -0.00548 0.00594
W6 -0.02634 0.02887 0.02332

O17 moved by 0.00228 0.00130 0.01477
O1 -0.00033 -0.00373 0.00293
O2 0.00112 0.00587 -0.00712
O3 0.00857 0.00007 -0.00929
O4 -0.00302 0.00807 -0.01344
O5 0.00207 0.00008 -0.00117
O6 -0.00817 -0.01377 0.02421
O7 0.04740 -0.00173 0.02459
O8 -0.00403 0.00223 0.00532
O9 -0.00143 -0.00111 0.00283
O10 0.00318 -0.00368 -0.00194
O11 0.02834 -0.03261 0.01661
O12 -0.00304 0.00131 0.00391
O13 0.00536 0.02770 0.04383
O14 -0.00026 -0.00151 0.00097
O15 -0.00240 -0.00115 -0.00319
O16 0.00397 -0.01342 -0.00928
O17 -0.16382 0.21064 -0.33797
O18 0.02882 0.00609 -0.01621
O19 0.00024 0.00211 0.00799
O20 -0.00104 -0.00071 0.00534
O21 -0.00107 -0.00171 0.00461
O22 -0.00179 -0.00071 -0.00279
O23 0.00144 0.00186 0.00320
O24 -0.01905 -0.00954 0.02751
O25 0.00754 0.00164 -0.00777
O26 -0.00611 0.00191 0.00648
Al1 -0.00032 -0.00031 0.00833
Al2 0.00825 -0.00017 -0.01563
Al3 0.04852 -0.02200 0.07169
Al4 -0.00339 -0.00602 0.00720
Zn1 -0.00143 -0.00365 -0.00784
Zn2 0.00075 0.00231 -0.00943
W1 0.00493 0.00210 -0.00549
W2 0.02741 -0.16470 0.16274
W3 0.01758 0.00323 -0.01593
W4 0.01608 -0.00453 -0.02482
W5 -0.02777 -0.00189 0.03222
W6 -0.01313 0.01147 0.02675

O17 moved by -0.00228 -0.00130 -0.01477
O1 0.00133 -0.00748 0.00483
O2 -0.00011 -0.00210 0.00465
O3 0.00006 -0.00133 0.00445
O4 0.00678 -0.00532 0.02123
O5 -0.00385 0.00159 -0.00051
O6 0.00504 0.01589 -0.02528
O7 -0.04512 -0.00062 -0.02868
O8 0.00442 0.00290 -0.00540
O9 -0.00252 -0.00327 -0.00666
O10 -0.00214 0.00112 0.00125
O11 -0.02606 0.03430 -0.01399
O12 0.00457 -0.00017 -0.00603
O13 -0.00834 -0.02696 -0.03997
O14 -0.00215 -0.00179 0.00248
O15 0.00088 -0.00079 0.00199
O16 -0.00199 0.01462 0.01190
O17 0.16173 -0.21517 0.33010
O18 -0.02756 -0.00262 0.01369
O19 -0.00468 -0.00208 -0.01196
O20 -0.00274 0.00993 -0.01158
O21 -0.00364 -0.00796 0.00250
O22 0.00015 -0.00090 0.00031
O23 0.00598 -0.00112 -0.01250
O24 0.01711 0.00981 -0.02821
O25 -0.00820 -0.00083 0.00612
O26 0.00730 0.00033 -0.00663
Al1 0.00271 -0.00118 -0.00536
Al2 -0.00777 0.00055 0.01418
Al3 -0.05211 0.01607 -0.06712
Al4 0.00440 0.00785 -0.01053
Zn1 -0.00219 0.00152 0.01604
Zn2 -0.00162 -0.00769 0.00611
W1 -0.00334 0.00357 0.00992
W2 -0.02955 0.16480 -0.16042
W3 -0.00911 -0.00486 0.02251
W4 -0.01140 0.01264 0.01967
W5 0.02837 0.00177 -0.02558
W6 0.00532 -0.00501 -0.02760

O18 moved by 0.01500 0.00000 0.00001
O1 0.00241 -0.00734 0.00408
O2 0.01808 -0.03576 0.00519
O3 -0.00257 -0.00341 0.00303
O4 0.02489 -0.01454 0.00842
O5 -0.01157 0.00295 -0.00590
O6 0.00095 0.00345 -0.00313
O7 0.05041 0.00990 -0.01333
O8 0.00064 0.00324 -0.00449
O9 -0.00147 -0.00055 -0.00540
O10 0.00260 0.01338 -0.00964
O11 0.00641 0.00092 0.00213
O12 0.00544 0.00133 -0.00783
O13 0.02886 -0.00630 -0.03628
O14 -0.00486 0.00208 0.00623
O15 -0.00041 -0.00462 0.00010
O16 0.00314 0.01595 0.00861
O17 0.05597 -0.00308 0.01770
O18 -0.29654 0.07240 0.12179
O19 -0.00343 -0.00066 -0.00704
O20 -0.00279 0.00545 -0.00505
O21 -0.00235 -0.00500 0.00399
O22 -0.01883 -0.00670 -0.02368
O23 0.00351 0.00055 -0.01000
O24 0.00528 0.00227 0.00755
O25 0.04018 0.02534 -0.00567
O26 0.00208 0.00231 -0.00004
Al1 0.00833 0.01145 -0.00804
Al2 0.00704 -0.00502 0.00783
Al3 -0.01812 -0.03548 0.01942
Al4 0.01513 0.02403 0.00750
Zn1 -0.00432 -0.00143 0.01071
Zn2 0.00160 0.00304 0.00389
W1 0.00694 0.00394 0.01101
W2 -0.04949 0.00396 -0.03264
W3 0.00140 -0.00117 0.00691
W4 -0.01449 0.00589 0.01280
W5 0.14447 -0.06532 -0.07992
W6 -0.00455 -0.01742 -0.01087

O18 moved by -0.01500 0.00000 -0.00001
O1 -0.00142 -0.00388 0.00374
O2 -0.01680 0.03868 -0.00750
O3 0.01092 0.00176 -0.00767
O4 -0.02143 0.01790 -0.00052
O5 0.00959 -0.00106 0.00381
O6 -0.00408 -0.00110 0.00184
O7 -0.04623 -0.01207 0.00966
O8 -0.00027 0.00194 0.00431
O9 -0.00250 -0.00383 0.00154
O10 -0.00172 -0.01597 0.00893
O11 -0.00398 0.00085 0.00080
O12 -0.00393 -0.00022 0.00562
O13 -0.03231 0.00636 0.03953
O14 0.00227 -0.00531 -0.00305
O15 -0.00105 0.00267 -0.00121
O16 -0.00105 -0.01458 -0.00587
O17 -0.05422 0.00529 -0.02332
O18 0.28937 -0.06335 -0.11539
O19 -0.00106 0.00066 0.00293
O20 -0.00099 0.00380 -0.00125
O21 -0.00238 -0.00470 0.00320
O22 0.01663 0.00509 0.02103
O23 0.00396 0.00017 0.00052
O24 -0.00723 -0.00231 -0.00837
O25 -0.04011 -0.02378 0.00377
O26 -0.00088 -0.00006 -0.00018
Al1 -0.00576 -0.01302 0.01066
Al2 -0.00660 0.00531 -0.00911
Al3 0.00634 0.03140 -0.01886
Al4 -0.01450 -0.02144 -0.01041
Zn1 0.00071 -0.00069 -0.00236
Zn2 -0.00244 -0.00837 -0.00706
W1 -0.00516 0.00168 -0.00617
W2 0.04807 -0.01386 0.03763
W3 0.00702 -0.00050 -0.00025
W4 0.01910 0.00234 -0.01778
W5 -0.13300 0.06030 0.07688
W6 -0.00287 0.02392 0.00988

O18 moved by 0.00729 0.01311 -0.00001
O1 0.00102 -0.00592 0.00421
O2 -0.00978 -0.00063 0.00781
O3 0.01986 0.02804 -0.01192
O4 -0.00356 0.00011 0.00290
O5 -0.01472 0.00489 -0.02259
O6 0.00050 0.00285 -0.00253
O7 -0.00028 0.00111 0.00279
O8 -0.00033 0.00249 -0.00110
O9 -0.00169 -0.00147 -0.00220
O10 0.00722 0.00682 -0.01229
O11 0.00721 0.00117 0.00046
O12 0.00342 0.00007 -0.00232
O13 0.00807 -0.00666 -0.01131
O14 0.00822 -0.00521 0.02840
O15 -0.00142 0.00023 0.00112
O16 0.01188 0.02986 0.01015
O17 0.03791 -0.00571 0.00987
O18 -0.08035 -0.13830 -0.00774
O19 -0.00242 -0.00060 -0.00305
O20 -0.00252 0.00541 -0.00411
O21 -0.00227 -0.00178 0.00153
O22 -0.01091 -0.00096 0.00295
O23 0.00344 -0.00012 -0.00465
O24 -0.00146 -0.00128 0.00020
O25 0.03132 0.01018 -0.00811
O26 0.00173 0.00120 -0.00023
Al1 0.00492 -0.00367 0.00015
Al2 0.00305 0.00279 0.00172
Al3 -0.01765 -0.00972 0.01607
Al4 0.00413 0.04079 0.00969
Zn1 -0.00102 -0.00227 0.00423
Zn2 -0.00097 -0.00375 -0.00088
W1 0.00471 0.02139 0.00280
W2 -0.01131 0.01955 -0.00229
W3 0.00266 -0.00256 0.00387
W4 -0.00424 0.00469 0.00163
W5 0.03367 0.02546 -0.01321
W6 -0.02808 -0.01846 -0.00207

O18 moved by -0.00729 -0.01311 0.00001
O1 -0.00001 -0.00534 0.00362
O2 0.01093 0.00453 -0.01032
O3 -0.01105 -0.02844 0.00691
O4 0.00742 0.00270 0.00484
O5 0.01311 -0.00316 0.02119
O6 -0.00369 -0.00051 0.00128
O7 0.00307 -0.00373 -0.00600
O8 0.00078 0.00264 0.00102
O9 -0.00225 -0.00287 -0.00163
O10 -0.00615 -0.00952 0.01136
O11 -0.00459 0.00044 0.00247
O12 -0.00180 0.00108 0.00017
O13 -0.01122 0.00676 0.01392
O14 -0.01059 0.00191 -0.02461
O15 -0.00010 -0.00217 -0.00228
O16 -0.00993 -0.02952 -0.00756
O17 -0.03571 0.00859 -0.01562
O18 0.08587 0.14033 0.00097
O19 -0.00204 0.00058 -0.00100
O20 -0.00127 0.00384 -0.00215
O21 -0.00248 -0.00778 0.00551
O22 0.00944 -0.00057 -0.00542
O23 0.00398 0.00087 -0.00465
O24 -0.00047 0.00118 -0.00073
O25 -0.03152 -0.00933 0.00613
O26 -0.00043 0.00105 0.00001
Al1 -0.00261 0.00215 0.00271
Al2 -0.00258 -0.00239 -0.00313
Al3 0.00582 0.00510 -0.01527
Al4 -0.00419 -0.03685 -0.01139
Zn1 -0.00251 0.00004 0.00400
Zn2 0.00006 -0.00166 -0.00238
W1 -0.00320 -0.01580 0.00158
W2 0.00979 -0.02921 0.00739
W3 0.00576 0.00088 0.00274
W4 0.00868 0.00352 -0.00662
W5 -0.03470 -0.02462 0.02131
W6 0.02037 0.02530 0.00157

O18 moved by 0.00228 0.00130 0.01477
O1 -0.00052 -0.00402 0.00177
O2 -0.00398 0.01558 -0.01866
O3 0.01113 0.00771 -0.01325
O4 -0.00424 -0.00040 -0.00579
O5 0.01137 -0.01479 0.02135
O6 -0.00302 0.00013 -0.00086
O7 -0.03267 -0.00795 0.01235
O8 0.00270 -0.00132 0.00706
O9 -0.00104 -0.00345 0.00227
O10 -0.00938 -0.01935 0.01200
O11 0.00014 -0.00033 0.00009
O12 0.00073 0.00160 0.00842
O13 -0.03419 0.00556 0.03227
O14 0.01906 -0.00025 0.04508
O15 -0.00168 0.00139 -0.00267
O16 0.00054 -0.00172 -0.00655
O17 0.00152 0.00665 -0.01339
O18 0.07729 -0.07557 -0.23344
O19 0.00018 0.00060 0.00475
O20 -0.00083 0.00362 0.00102
O21 -0.00241 -0.00503 0.00391
O22 -0.00472 0.00926 0.02932
O23 0.00080 0.00081 0.00664
O24 0.00316 -0.00211 0.00482
O25 -0.00081 -0.00514 -0.00870
O26 0.00371 -0.00035 -0.00004
Al1 -0.00260 -0.00185 0.01658
Al2 -0.00385 0.00340 -0.01853
Al3 0.01428 0.02134 0.01044
Al4 0.00201 0.00209 0.02483
Zn1 0.00068 -0.00209 -0.00613
Zn2 -0.00211 -0.00759 -0.01018
W1 -0.01201 0.01456 -0.02058
W2 0.00891 0.00513 0.02320
W3 0.00329 0.00009 -0.00033
W4 0.01134 0.00100 -0.01635
W5 -0.04817 0.03946 0.09104
W6 -0.00463 0.01336 0.01623

O18 moved by -0.00228 -0.00130 -0.01477
O1 0.00152 -0.00720 0.00599
O2 0.00479 -0.01175 0.01648
O3 -0.00266 -0.00920 0.00852
O4 0.00810 0.00322 0.01350
O5 -0.01307 0.01601 -0.02258
O6 -0.00011 0.00223 -0.00047
O7 0.03639 0.00565 -0.01603
O8 -0.00224 0.00640 -0.00717
O9 -0.00289 -0.00093 -0.00611
O10 0.01067 0.01706 -0.01295
O11 0.00241 0.00194 0.00296
O12 0.00090 -0.00044 -0.01055
O13 0.03040 -0.00549 -0.02914
O14 -0.02096 -0.00268 -0.04052
O15 0.00016 -0.00333 0.00148
O16 0.00157 0.00305 0.00928
O17 0.00170 -0.00396 0.00796
O18 -0.07910 0.07815 0.22949
O19 -0.00462 -0.00060 -0.00880
O20 -0.00296 0.00563 -0.00727
O21 -0.00232 -0.00465 0.00334
O22 0.00345 -0.01118 -0.03248
O23 0.00659 -0.00007 -0.01591
O24 -0.00529 0.00209 -0.00536
O25 -0.00029 0.00600 0.00706
O26 -0.00239 0.00258 -0.00020
Al1 0.00502 0.00034 -0.01360
Al2 0.00439 -0.00312 0.01708
Al3 -0.02506 -0.02463 -0.01034
Al4 -0.00192 0.00224 -0.02695
Zn1 -0.00427 -0.00006 0.01434
Zn2 0.00129 0.00230 0.00689
W1 0.01368 -0.00876 0.02522
W2 -0.01056 -0.01480 -0.01876
W3 0.00506 -0.00173 0.00701
W4 -0.00686 0.00720 0.01138
W5 0.05263 -0.04066 -0.08546
W6 -0.00315 -0.00683 -0.01738

O19 moved by 0.01500 0.00000 0.00001
O1 0.00371 -0.02417 0.02494
O2 0.00013 0.00149 -0.00022
O3 0.00408 -0.00104 -0.00182
O4 0.00169 0.00419 0.00923
O5 -0.00032 0.00084 0.00085
O6 0.00088 0.00269 -0.00245
O7 -0.00254 0.00043 0.00177
O8 0.00022 0.00872 -0.00434
O9 -0.00990 0.00385 -0.00875
O10 0.00066 -0.00186 -0.00140
O11 -0.00042 0.00129 0.00277
O12 0.03773 0.01428 -0.00072
O13 -0.02078 -0.00355 -0.00293
O14 -0.00063 -0.00156 0.00164
O15 -0.00254 0.00167 -0.00518
O16 0.00300 0.00074 0.00465
O17 0.00200 -0.00028 -0.00019
O18 -0.00041 0.00218 0.00134
O19 -0.25638 -0.13119 -0.24640
O20 0.00711 0.01167 -0.00700
O21 -0.00261 -0.00540 0.00424
O22 -0.00040 -0.00022 -0.00222
O23 0.03068 -0.00933 -0.01911
O24 0.00084 0.00133 0.01294
O25 -0.00163 0.00114 0.00124
O26 0.02635 0.02026 0.00156
Al1 0.00864 0.00398 -0.00769
Al2 -0.01138 0.00200 0.00372
Al3 -0.00695 -0.00312 -0.00433
Al4 0.00099 0.00462 -0.00387
Zn1 -0.00070 0.01145 -0.00074
Zn2 0.00015 -0.00503 -0.00235
W1 -0.02192 -0.00397 0.01833
W2 0.00362 -0.00738 -0.01177
W3 0.00152 -0.01598 0.01470
W4 0.20576 0.11166 0.23285
W5 0.00353 -0.00023 0.00087
W6 -0.00379 0.00385 -0.00417

O19 moved by -0.01500 0.00000 -0.00001
O1 -0.00268 0.01309 -0.01722
O2 0.00089 0.00235 -0.00232
O3 0.00454 -0.00020 -0.00302
O4 0.00207 -0.00129 -0.00150
O5 -0.00147 0.00078 -0.00257
O6 -0.00404 -0.00033 0.00117
O7 0.00608 -0.00281 -0.00528
O8 0.00023 -0.00363 0.00423
O9 0.00613 -0.00789 0.00506
O10 0.00042 -0.00076 0.00067
O11 0.00299 0.00034 0.00019
O12 -0.03692 -0.01347 -0.00156
O13 0.01770 0.00362 0.00569
O14 -0.00179 -0.00171 0.00184
O15 0.00102 -0.00359 0.00402
O16 -0.00095 0.00037 -0.00198
O17 0.00107 0.00298 -0.00533
O18 0.00196 0.00129 -0.00383
O19 0.25473 0.13740 0.25395
O20 -0.01062 -0.00218 0.00069
O21 -0.00215 -0.00424 0.00290
O22 -0.00118 -0.00140 -0.00028
O23 -0.02286 0.00979 0.00969
O24 -0.00282 -0.00139 -0.01325
O25 0.00076 -0.00021 -0.00302
O26 -0.02508 -0.01794 -0.00174
Al1 -0.00629 -0.00553 0.01052
Al2 0.01185 -0.00166 -0.00516
Al3 -0.00339 0.00019 0.00391
Al4 0.00002 -0.00282 0.00045
Zn1 -0.00282 -0.01377 0.00908
Zn2 -0.00101 -0.00031 -0.00089
W1 0.02329 0.00977 -0.01371
W2 -0.00505 -0.00222 0.01650
W3 0.00689 0.01410 -0.00802
W4 -0.20439 -0.10959 -0.24953
W5 -0.00318 0.00020 0.00618
W6 -0.00399 0.00271 0.00342

O19 moved by 0.00729 0.01311 -0.00001
O1 -0.00454 -0.04082 0.00980
O2 0.00021 0.00172 -0.00072
O3 0.00372 -0.00125 -0.00125
O4 0.00234 0.00239 0.00781
O5 -0.00210 0.00035 0.00014
O6 0.00036 0.00306 -0.00072
O7 0.00275 -0.00224 -0.00751
O8 0.00508 0.01601 -0.00689
O9 0.01072 0.03546 0.00641
O10 0.00014 -0.00206 0.00012
O11 -0.00059 0.00099 0.01025
O12 0.02198 0.00402 -0.00234
O13 -0.01466 0.00115 0.00861
O14 -0.00122 -0.00156 0.00152
O15 0.00135 0.00294 -0.00470
O16 0.00239 0.00138 0.00450
O17 0.00214 -0.00029 0.00037
O18 -0.00039 0.00169 0.00066
O19 -0.23969 -0.22717 -0.26379
O20 0.00648 0.01242 -0.00806
O21 -0.00289 -0.00492 0.00438
O22 -0.00031 0.00004 -0.00169
O23 0.00597 -0.00201 -0.00753
O24 -0.00038 -0.00125 0.00650
O25 -0.00124 -0.00089 0.00032
O26 0.00954 0.01243 -0.00153
Al1 0.00679 0.00267 -0.00518
Al2 -0.00550 0.00324 0.00219
Al3 -0.00545 -0.00480 -0.00463
Al4 0.00176 0.00534 -0.00342
Zn1 -0.00724 0.02580 -0.00835
Zn2 -0.00011 -0.01091 -0.00494
W1 -0.00419 -0.00483 0.00902
W2 0.00095 0.00049 -0.00921
W3 -0.01254 -0.02244 0.00809
W4 0.21866 0.19025 0.26606
W5 0.00050 0.00119 0.00193
W6 -0.00081 0.00243 -0.00626

O19 moved by -0.00729 -0.01311 0.00001
O1 0.00559 0.03035 -0.00207
O2 0.00080 0.00213 -0.00183
O3 0.00491 0.00000 -0.00360
O4 0.00141 0.00049 -0.00010
O5 0.00034 0.00141 -0.00180
O6 -0.00348 -0.00066 -0.00062
O7 0.00072 -0.00012 0.00419
O8 -0.00464 -0.01044 0.00665
O9 -0.01494 -0.04065 -0.01049
O10 0.00093 -0.00058 -0.00087
O11 0.00313 0.00061 -0.00719
O12 -0.02059 -0.00285 0.00015
O13 0.01140 -0.00100 -0.00560
O14 -0.00121 -0.00175 0.00196
O15 -0.00287 -0.00482 0.00336
O16 -0.00034 -0.00025 -0.00183
O17 0.00094 0.00300 -0.00586
O18 0.00191 0.00179 -0.00312
O19 0.24283 0.23096 0.27348
O20 -0.00996 -0.00308 0.00180
O21 -0.00188 -0.00468 0.00273
O22 -0.00128 -0.00165 -0.00082
O23 0.00135 0.00280 -0.00179
O24 -0.00165 0.00115 -0.00699
O25 0.00037 0.00181 -0.00209
O26 -0.00801 -0.00995 0.00134
Al1 -0.00441 -0.00428 0.00814
Al2 0.00596 -0.00284 -0.00359
Al3 -0.00488 0.00178 0.00418
Al4 -0.00077 -0.00342 -0.00004
Zn1 0.00428 -0.02894 0.01735
Zn2 -0.00074 0.00545 0.00161
W1 0.00567 0.01041 -0.00452
W2 -0.00246 -0.01006 0.01397
W3 0.02086 0.02048 -0.00127
W4 -0.22228 -0.18548 -0.28549
W5 -0.00011 -0.00124 0.00511
W6 -0.00695 0.00413 0.00552

O19 moved by 0.00228 0.00130 0.01477
O1 0.00919 -0.03191 0.03703
O2 -0.00026 -0.00101 0.00335
O3 0.00202 -0.00143 0.00154
O4 0.00422 0.00644 0.01520
O5 -0.00056 -0.00072 0.00088
O6 0.00101 0.00343 -0.00323
O7 -0.00832 -0.00317 0.02616
O8 0.00338 0.01009 -0.00925
O9 -0.01237 -0.00266 -0.02031
O10 -0.00047 -0.00128 0.00037
O11 -0.00134 0.00445 0.01368
O12 0.01497 -0.00129 -0.02123
O13 -0.02390 0.01473 0.03160
O14 -0.00252 -0.00128 0.00123
O15 -0.00736 -0.00380 -0.00135
O16 0.00397 0.00230 0.00872
O17 0.00521 -0.00331 0.00763
O18 -0.00438 0.00337 0.00663
O19 -0.28768 -0.19500 -0.44310
O20 0.00090 0.00969 -0.00919
O21 -0.00296 -0.00458 0.00376
O22 -0.00145 -0.00063 -0.00305
O23 0.02374 -0.00402 -0.02326
O24 0.00325 0.00149 0.01505
O25 -0.00258 0.00226 0.00366
O26 0.04279 0.03744 0.00633
Al1 0.00806 0.00645 -0.01752
Al2 -0.00653 0.00202 0.00778
Al3 -0.00404 -0.01033 -0.01345
Al4 0.00548 0.00803 -0.01494
Zn1 -0.00673 0.01833 0.00317
Zn2 -0.00101 -0.01061 -0.00060
W1 -0.02646 0.00171 0.03107
W2 -0.00567 -0.00769 -0.02815
W3 0.00686 -0.01208 0.02376
W4 0.25823 0.16315 0.38160
W5 0.01298 0.00095 -0.00915
W6 0.00028 0.00046 -0.01246

O19 moved by -0.00228 -0.00130 -0.01477
O1 -0.00846 0.02129 -0.02983
O2 0.00127 0.00482 -0.00586
O3 0.00657 0.00020 -0.00634
O4 -0.00044 -0.00352 -0.00740
O5 -0.00127 0.00241 -0.00253
O6 -0.00423 -0.00111 0.00204
O7 0.01163 0.00065 -0.02923
O8 -0.00296 -0.00511 0.00921
O9 0.00876 -0.00114 0.01681
O10 0.00153 -0.00134 -0.00115
O11 0.00384 -0.00267 -0.01051
O12 -0.01328 0.00268 0.01956
O13 0.02104 -0.01493 -0.02922
O14 0.00010 -0.00200 0.00229
O15 0.00592 0.00182 0.00036
O16 -0.00194 -0.00116 -0.00604
O17 -0.00214 0.00600 -0.01313
O18 0.00591 0.00012 -0.00907
O19 0.30601 0.21093 0.46277
O20 -0.00471 -0.00045 0.00291
O21 -0.00181 -0.00505 0.00332
O22 -0.00016 -0.00102 0.00049
O23 -0.01655 0.00483 0.01404
O24 -0.00506 -0.00155 -0.01531
O25 0.00169 -0.00130 -0.00544
O26 -0.04243 -0.03620 -0.00690
Al1 -0.00579 -0.00803 0.02041
Al2 0.00701 -0.00170 -0.00905
Al3 -0.00630 0.00746 0.01297
Al4 -0.00449 -0.00630 0.01140
Zn1 0.00346 -0.02121 0.00560
Zn2 0.00015 0.00525 -0.00255
W1 0.02845 0.00388 -0.02716
W2 0.00417 -0.00196 0.03290
W3 0.00154 0.01056 -0.01743
W4 -0.27656 -0.17021 -0.41086
W5 -0.01253 -0.00100 0.01619
W6 -0.00797 0.00607 0.01173

O20 moved by 0.01500 0.00000 0.00001
O1 0.00184 -0.00455 0.00264
O2 0.00114 -0.00075 0.00147
O3 0.00269 -0.00011 0.00061
O4 0.00308 0.00262 0.00610
O5 -0.00103 -0.00133 -0.00080
O6 -0.02269 0.01165 -0.00199
O7 0.00275 -0.00149 -0.00215
O8 0.01391 -0.01206 0.00142
O9 -0.01047 -0.00346 -0.01075
O10 0.00943 -0.00296 0.01532
O11 0.00272 0.00111 0.00094
O12 0.02271 -0.02510 -0.01490
O13 -0.00141 -0.00051 0.00133
O14 -0.00161 -0.00468 0.00195
O15 0.00645 0.00203 0.01111
O16 0.00213 0.00181 0.00461
O17 0.00185 0.00105 -0.00191
O18 -0.00014 0.00152 0.00002
O19 0.00655 0.00442 -0.00094
O20 -0.13979 0.13652 -0.11471
O21 -0.00120 -0.00384 0.00429
O22 -0.00055 -0.00282 -0.00107
O23 0.00228 -0.00145 -0.00729
O24 -0.00301 0.00231 -0.00390
O25 0.00158 -0.00029 0.00057
O26 0.00628 -0.01041 -0.00101
Al1 -0.00349 -0.00042 -0.00258
Al2 0.01883 0.00178 0.00415
Al3 -0.00322 0.00065 -0.00432
Al4 0.00268 -0.00293 -0.00711
Zn1 -0.00061 -0.00330 0.00551
Zn2 -0.00318 -0.00124 0.00231
W1 -0.00164 0.01862 0.00838
W2 -0.00209 -0.00532 0.00130
W3 0.11092 -0.10525 0.10682
W4 -0.01252 0.00555 0.00479
W5 -0.00102 0.00630 -0.00075
W6 -0.01018 -0.00366 -0.00952

O20 moved by -0.01500 0.00000 -0.00001
O1 -0.00084 -0.00670 0.00517
O2 -0.00013 0.00457 -0.00399
O3 0.00591 -0.00114 -0.00542
O4 0.00069 0.00028 0.00166
O5 -0.00076 0.00301 -0.00086
O6 0.01961 -0.00939 0.00065
O7 0.00074 -0.00087 -0.00125
O8 -0.01360 0.01749 -0.00178
O9 0.00644 -0.00117 0.00691
O10 -0.00827 0.00030 -0.01585
O11 -0.00014 0.00052 0.00204
O12 -0.02084 0.02572 0.01256
O13 -0.00192 0.00055 0.00146
O14 -0.00082 0.00147 0.00156
O15 -0.00795 -0.00379 -0.01227
O16 -0.00006 -0.00068 -0.00190
O17 0.00122 0.00165 -0.00359
O18 0.00166 0.00195 -0.00247
O19 -0.01117 -0.00453 -0.00312
O20 0.13460 -0.12754 0.10929
O21 -0.00352 -0.00579 0.00287
O22 -0.00105 0.00119 -0.00145
O23 0.00516 0.00225 -0.00206
O24 0.00104 -0.00239 0.00346
O25 -0.00243 0.00120 -0.00232
O26 -0.00495 0.01254 0.00076
Al1 0.00586 -0.00112 0.00541
Al2 -0.01846 -0.00198 -0.00502
Al3 -0.00710 -0.00357 0.00383
Al4 -0.00168 0.00476 0.00361
Zn1 -0.00297 0.00112 0.00279
Zn2 0.00229 -0.00414 -0.00556
W1 0.00318 -0.01297 -0.00382
W2 0.00057 -0.00431 0.00338
W3 -0.10111 0.10487 -0.10134
W4 0.01701 0.00276 -0.00977
W5 0.00141 -0.00629 0.00773
W6 0.00234 0.01017 0.00865

O20 moved by 0.00729 0.01311 -0.00001
O1 -0.00058 -0.00559 0.00281
O2 0.00020 0.00294 -0.00243
O3 0.00529 -0.00116 -0.00435
O4 0.00001 -0.00100 -0.00001
O5 0.00154 0.00465 0.00071
O6 0.01143 0.00896 -0.01934
O7 0.00245 0.00025 -0.00039
O8 -0.01275 0.00610 0.00738
O9 0.00114 0.04429 -0.00384
O10 -0.00185 -0.00381 -0.00270
O11 0.00266 -0.00047 0.00114
O12 -0.01540 0.00997 0.00631
O13 -0.00209 0.00219 0.00131
O14 -0.00337 0.00472 0.00534
O15 -0.00714 -0.01737 -0.00709
O16 0.00107 -0.00012 -0.00125
O17 0.00093 0.00509 -0.00731
O18 0.00105 0.00202 -0.00167
O19 0.00804 0.00654 0.00169
O20 0.04827 -0.26554 0.17501
O21 -0.00142 -0.00465 0.00449
O22 -0.00199 0.00076 -0.00211
O23 0.00227 0.02920 0.00546
O24 0.01201 0.00855 -0.02389
O25 0.00165 0.00029 -0.00140
O26 -0.01078 0.01510 -0.00043
Al1 0.00328 -0.00172 0.00504
Al2 0.00528 0.01957 -0.00586
Al3 -0.01078 -0.00831 0.00754
Al4 -0.00227 0.00528 0.00075
Zn1 -0.00896 -0.00823 0.00068
Zn2 -0.00043 -0.00273 -0.00315
W1 0.01706 -0.01263 -0.01212
W2 -0.01006 -0.00558 0.01378
W3 -0.03864 0.16916 -0.14130
W4 0.00594 -0.01181 -0.00584
W5 0.00118 -0.00166 0.00479
W6 -0.00427 0.00675 0.00220

O20 moved by -0.00729 -0.01311 0.00001
O1 0.00154 -0.00559 0.00495
O2 0.00081 0.00089 -0.00010
O3 0.00333 -0.00008 -0.00048
O4 0.00374 0.00391 0.00775
O5 -0.00332 -0.00297 -0.00239
O6 -0.01464 -0.00649 0.01791
O7 0.00102 -0.00261 -0.00301
O8 0.01328 -0.00106 -0.00746
O9 -0.00518 -0.04772 -0.00021
O10 0.00290 0.00120 0.00194
O11 -0.00011 0.00213 0.00183
O12 0.01692 -0.00873 -0.00844
O13 -0.00125 -0.00217 0.00148
O14 0.00099 -0.00802 -0.00190
O15 0.00557 0.01526 0.00588
O16 0.00098 0.00125 0.00395
O17 0.00215 -0.00239 0.00180
O18 0.00048 0.00146 -0.00079
O19 -0.01268 -0.00660 -0.00576
O20 -0.04924 0.27438 -0.17776
O21 -0.00331 -0.00500 0.00268
O22 0.00041 -0.00238 -0.00039
O23 0.00517 -0.02925 -0.01496
O24 -0.01406 -0.00867 0.02369
O25 -0.00253 0.00064 -0.00035
O26 0.01222 -0.01297 0.00023
Al1 -0.00089 0.00016 -0.00219
Al2 -0.00366 -0.02043 0.00578
Al3 0.00044 0.00538 -0.00801
Al4 0.00324 -0.00345 -0.00421
Zn1 0.00539 0.00608 0.00755
Zn2 -0.00046 -0.00262 -0.00008
W1 -0.01575 0.01827 0.01675
W2 0.00860 -0.00406 -0.00912
W3 0.04340 -0.16911 0.14321
W4 -0.00124 0.01997 0.00094
W5 -0.00078 0.00161 0.00222
W6 -0.00352 -0.00018 -0.00299

O20 moved by 0.00228 0.00130 0.01477
O1 0.00130 -0.00363 0.00289
O2 0.00138 -0.00271 0.00458
O3 0.00114 -0.00031 0.00444
O4 0.00544 0.00582 0.01194
O5 -0.00083 -0.00011 0.00072
O6 -0.02503 -0.00895 0.02307
O7 0.00113 -0.00285 -0.00304
O8 0.01340 0.00056 -0.01609
O9 -0.01397 -0.00979 -0.02535
O10 0.01663 -0.00365 0.02257
O11 0.00048 0.00184 0.00240
O12 0.00945 -0.01047 -0.01431
O13 -0.00086 -0.00142 0.00236
O14 -0.00280 0.00941 0.00585
O15 0.01403 0.01020 0.01985
O16 0.00330 0.00369 0.00949
O17 0.00295 -0.00440 0.00567
O18 -0.00118 0.00169 0.00332
O19 -0.00402 -0.00231 -0.00670
O20 -0.11906 0.24535 -0.31347
O21 -0.00097 -0.00320 0.00361
O22 -0.00021 -0.00344 -0.00158
O23 0.00598 -0.00948 -0.01712
O24 -0.02252 -0.01670 0.02972
O25 -0.00134 -0.00109 0.00293
O26 0.01455 -0.02330 -0.00058
Al1 -0.00542 -0.00139 -0.01001
Al2 0.00494 0.01128 0.01987
Al3 0.00162 0.00665 -0.01605
Al4 0.00184 -0.00572 -0.01635
Zn1 0.00121 -0.00073 0.01100
Zn2 0.00124 -0.00429 0.00449
W1 -0.01325 0.00977 0.02440
W2 0.01123 -0.00242 -0.01754
W3 0.10962 -0.19725 0.25750
W4 0.00007 0.01227 0.00972
W5 0.00025 0.01034 -0.00574
W6 -0.01176 -0.00925 -0.01851

O20 moved by -0.00228 -0.00130 -0.01477
O1 -0.00029 -0.00766 0.00499
O2 -0.00037 0.00653 -0.00709
O3 0.00746 -0.00094 -0.00921
O4 -0.00168 -0.00290 -0.00413
O5 -0.00095 0.00183 -0.00233
O6 0.02215 0.01145 -0.02471
O7 0.00234 0.00048 -0.00038
O8 -0.01302 0.00445 0.01617
O9 0.01017 0.00508 0.02182
O10 -0.01529 0.00097 -0.02301
O11 0.00208 -0.00020 0.00057
O12 -0.00801 0.01179 0.01219
O13 -0.00253 0.00152 0.00053
O14 0.00040 -0.01278 -0.00244
O15 -0.01566 -0.01210 -0.02117
O16 -0.00120 -0.00255 -0.00676
O17 0.00013 0.00709 -0.01115
O18 0.00269 0.00180 -0.00573
O19 -0.00034 0.00237 0.00265
O20 0.11991 -0.24761 0.31525
O21 -0.00374 -0.00642 0.00351
O22 -0.00138 0.00180 -0.00096
O23 0.00145 0.01036 0.00777
O24 0.02027 0.01633 -0.02989
O25 0.00047 0.00199 -0.00465
O26 -0.01348 0.02597 0.00025
Al1 0.00785 -0.00013 0.01277
Al2 -0.00336 -0.01344 -0.01991
Al3 -0.01204 -0.00964 0.01554
Al4 -0.00088 0.00760 0.01279
Zn1 -0.00479 -0.00146 -0.00262
Zn2 -0.00211 -0.00109 -0.00767
W1 0.01493 -0.00434 -0.02011
W2 -0.01268 -0.00718 0.02215
W3 -0.10705 0.20976 -0.26045
W4 0.00446 -0.00409 -0.01497
W5 0.00017 -0.01032 0.01271
W6 0.00390 0.01572 0.01763

O21 moved by 0.01500 0.00000 0.00001
O1 0.00118 -0.00688 0.00535
O2 0.00167 0.00332 -0.00187
O3 -0.00895 0.01196 -0.00979
O4 0.00291 0.00008 0.00453
O5 -0.00053 0.00160 -0.00024
O6 -0.00237 0.00164 0.00101
O7 0.01143 -0.01501 -0.01134
O8 0.00527 0.00300 -0.00449
O9 0.00593 -0.00075 0.00832
O10 -0.00362 0.01436 -0.00351
O11 0.02319 -0.03481 0.01906
O12 0.00125 0.00088 -0.00100
O13 -0.00200 -0.00008 0.00196
O14 -0.00123 -0.00066 0.00072
O15 0.00025 -0.00073 0.00037
O16 0.00354 -0.00298 0.01185
O17 0.00087 -0.00543 -0.00073
O18 0.00078 0.00186 -0.00129
O19 -0.00246 -0.00047 -0.00254
O20 -0.00073 0.00505 -0.00194
O21 -0.11195 0.07941 -0.07467
O22 0.01514 0.01342 0.00663
O23 0.00092 0.00459 -0.00874
O24 -0.00069 -0.00125 -0.00180
O25 0.00213 0.00276 -0.00239
O26 0.00308 0.00120 0.00028
Al1 -0.00184 -0.00051 -0.00037
Al2 -0.00039 -0.00507 -0.00085
Al3 -0.00414 -0.00334 -0.00234
Al4 0.00015 0.00034 -0.00200
Zn1 0.01536 -0.01550 0.02073
Zn2 0.00509 -0.00320 -0.00801
W1 -0.00104 -0.00010 0.00555
W2 0.00096 0.01663 -0.00320
W3 -0.00388 -0.00514 -0.00063
W4 0.00123 0.00785 -0.00478
W5 -0.01237 -0.00772 0.00167
W6 0.05582 -0.06028 0.06043

O21 moved by -0.01500 0.00000 -0.00001
O1 -0.00019 -0.00435 0.00243
O2 -0.00065 0.00054 -0.00066
O3 0.01744 -0.01320 0.00519
O4 0.00082 0.00284 0.00323
O5 -0.00126 0.00009 -0.00145
O6 -0.00075 0.00073 -0.00234
O7 -0.00812 0.01291 0.00811
O8 -0.00477 0.00215 0.00434
O9 -0.00997 -0.00363 -0.01231
O10 0.00486 -0.01673 0.00283
O11 -0.02029 0.03565 -0.01565
O12 0.00030 0.00027 -0.00115
O13 -0.00134 0.00013 0.00084
O14 -0.00118 -0.00266 0.00276
O15 -0.00177 -0.00122 -0.00156
O16 -0.00158 0.00396 -0.00914
O17 0.00220 0.00802 -0.00473
O18 0.00074 0.00163 -0.00117
O19 -0.00200 0.00044 -0.00152
O20 -0.00305 0.00417 -0.00432
O21 0.10677 -0.09137 0.08488
O22 -0.01627 -0.01460 -0.00892
O23 0.00637 -0.00383 -0.00053
O24 -0.00133 0.00117 0.00136
O25 -0.00317 -0.00101 0.00057
O26 -0.00183 0.00107 -0.00053
Al1 0.00430 -0.00105 0.00327
Al2 0.00084 0.00541 -0.00056
Al3 -0.00626 0.00042 0.00196
Al4 0.00085 0.00152 -0.00144
Zn1 -0.01891 0.01434 -0.01329
Zn2 -0.00450 -0.00235 0.00384
W1 0.00265 0.00571 -0.00109
W2 -0.00232 -0.02616 0.00758
W3 0.01229 0.00352 0.00738
W4 0.00334 0.00030 -0.00020
W5 0.01259 0.00732 0.00502
W6 -0.06489 0.06788 -0.06302

O21 moved by 0.00729 0.01311 -0.00001
O1 -0.00002 -0.00414 0.00175
O2 0.00035 0.00381 -0.00305
O3 0.02327 0.00348 -0.01846
O4 0.00362 0.00540 0.00516
O5 -0.00325 -0.00214 -0.00546
O6 -0.00011 0.00088 -0.00370
O7 -0.00950 0.00680 0.00776
O8 0.00387 0.00130 -0.00255
O9 -0.00363 -0.00298 -0.00396
O10 0.00709 0.04849 -0.00144
O11 -0.01186 -0.00205 0.01040
O12 0.00287 0.00230 0.00004
O13 -0.00109 0.00031 0.00019
O14 -0.00242 0.00271 -0.00387
O15 -0.00093 -0.00216 -0.00450
O16 -0.00653 -0.01657 -0.00201
O17 -0.00049 0.00561 0.00059
O18 0.00062 0.00489 -0.00167
O19 -0.00285 -0.00006 -0.00201
O20 -0.00049 0.00455 -0.00124
O21 0.01781 -0.25344 0.18762
O22 0.01911 0.01540 0.01047
O23 0.01984 0.01146 -0.02881
O24 -0.00272 0.01014 0.00697
O25 -0.00723 0.02747 -0.00058
O26 0.00401 0.00177 -0.00095
Al1 0.00330 -0.00098 0.00692
Al2 -0.00919 -0.01095 -0.00843
Al3 -0.00750 0.00262 0.00413
Al4 -0.00549 -0.00610 0.00800
Zn1 -0.00912 0.00923 -0.00809
Zn2 -0.01434 0.00605 -0.00278
W1 -0.00833 0.00266 0.01794
W2 0.01114 -0.01761 -0.00796
W3 0.00181 0.00358 0.00807
W4 0.00302 0.00170 -0.00025
W5 -0.00234 -0.02351 -0.00726
W6 -0.01234 0.16013 -0.15700

O21 moved by -0.00729 -0.01311 0.00001
O1 0.00102 -0.00710 0.00607
O2 0.00069 -0.00005 0.00057
O3 -0.01480 -0.00483 0.01381
O4 0.00011 -0.00250 0.00259
O5 0.00146 0.00383 0.00381
O6 -0.00305 0.00148 0.00241
O7 0.01305 -0.00921 -0.01121
O8 -0.00345 0.00382 0.00247
O9 -0.00027 -0.00137 0.00019
O10 -0.00609 -0.05218 0.00080
O11 0.01423 0.00400 -0.00760
O12 -0.00129 -0.00117 -0.00220
O13 -0.00228 -0.00026 0.00263
O14 0.00002 -0.00603 0.00737
O15 -0.00057 0.00023 0.00336
O16 0.00865 0.01792 0.00470
O17 0.00352 -0.00289 -0.00609
O18 0.00087 -0.00139 -0.00077
O19 -0.00162 0.00006 -0.00206
O20 -0.00331 0.00471 -0.00504
O21 -0.02518 0.24740 -0.18721
O22 -0.02030 -0.01684 -0.01291
O23 -0.01235 -0.01062 0.01924
O24 0.00064 -0.00995 -0.00733
O25 0.00629 -0.02653 -0.00122
O26 -0.00271 0.00047 0.00073
Al1 -0.00088 -0.00054 -0.00409
Al2 0.00969 0.01128 0.00714
Al3 -0.00282 -0.00556 -0.00460
Al4 0.00652 0.00797 -0.01149
Zn1 0.00483 -0.01110 0.01573
Zn2 0.01363 -0.01138 -0.00052
W1 0.00986 0.00303 -0.01353
W2 -0.01243 0.00791 0.01262
W3 0.00658 -0.00529 -0.00146
W4 0.00152 0.00650 -0.00479
W5 0.00253 0.02345 0.01409
W6 0.00766 -0.15724 0.16376

O21 moved by 0.00228 0.00130 0.01477
O1 0.00220 -0.01012 0.01099
O2 0.00098 0.00367 -0.00169
O3 -0.02305 -0.00434 0.01698
O4 0.00152 -0.00039 0.00403
O5 0.00325 0.00616 0.00793
O6 -0.00602 0.00094 0.00783
O7 0.00988 -0.01155 -0.01535
O8 -0.00460 0.00334 0.00441
O9 0.01002 -0.00057 0.01288
O10 -0.00671 -0.00275 -0.02221
O11 0.01183 0.00507 -0.01867
O12 -0.00184 -0.00036 -0.00098
O13 -0.00346 0.00008 0.00596
O14 0.00092 -0.00734 0.01001
O15 0.00144 0.00209 0.00810
O16 0.02055 0.00866 0.03011
O17 0.00005 0.01160 -0.00193
O18 0.00115 -0.00042 -0.00087
O19 -0.00164 0.00048 -0.00198
O20 -0.00094 0.00527 -0.00292
O21 -0.09040 0.23933 -0.30285
O22 -0.00784 -0.00720 -0.01325
O23 -0.01603 -0.01462 0.01867
O24 0.00313 -0.00447 -0.00995
O25 0.01372 -0.04316 0.00193
O26 -0.00116 -0.00094 0.00347
Al1 -0.00809 -0.00105 -0.01184
Al2 0.00433 0.00273 0.01012
Al3 -0.00232 -0.00954 -0.01629
Al4 0.00759 0.00836 -0.01794
Zn1 0.01015 -0.00879 0.02387
Zn2 0.02618 -0.00714 0.00613
W1 0.00879 0.00403 -0.02133
W2 -0.01163 -0.00205 0.02568
W3 0.00133 -0.01154 -0.01453
W4 0.00174 0.01154 -0.01204
W5 0.00763 0.01502 0.02668
W6 0.03731 -0.18000 0.25079

O21 moved by -0.00228 -0.00130 -0.01477
O1 -0.00119 -0.00115 -0.00315
O2 0.00002 0.00020 -0.00090
O3 0.03119 0.00309 -0.02146
O4 0.00219 0.00322 0.00362
O5 -0.00503 -0.00445 -0.00960
O6 0.00286 0.00143 -0.00914
O7 -0.00627 0.00907 0.01183
O8 0.00506 0.00181 -0.00454
O9 -0.01413 -0.00380 -0.01683
O10 0.00774 0.00049 0.02119
O11 -0.00949 -0.00297 0.02125
O12 0.00341 0.00149 -0.00116
O13 0.00011 -0.00004 -0.00319
O14 -0.00333 0.00402 -0.00652
O15 -0.00298 -0.00403 -0.00925
O16 -0.01807 -0.00748 -0.02688
O17 0.00302 -0.00884 -0.00364
O18 0.00040 0.00385 -0.00166
O19 -0.00279 -0.00053 -0.00202
O20 -0.00286 0.00394 -0.00332
O21 0.08475 -0.23745 0.30037
O22 0.00609 0.00546 0.01064
O23 0.02357 0.01556 -0.02806
O24 -0.00515 0.00439 0.00950
O25 -0.01422 0.04332 -0.00346
O26 0.00245 0.00319 -0.00371
Al1 0.01038 -0.00048 0.01471
Al2 -0.00385 -0.00234 -0.01163
Al3 -0.00795 0.00648 0.01590
Al4 -0.00648 -0.00642 0.01445
Zn1 -0.01494 0.00894 -0.01668
Zn2 -0.02693 0.00173 -0.00963
W1 -0.00723 0.00161 0.02574
W2 0.01007 -0.00751 -0.02072
W3 0.00711 0.00989 0.02117
W4 0.00276 -0.00335 0.00698
W5 -0.00713 -0.01493 -0.01926
W6 -0.04318 0.17260 -0.24099

O22 moved by 0.01500 0.00000 0.00001
O1 0.00040 -0.00603 0.00504
O2 0.00251 -0.00883 0.01556
O3 0.00663 0.00074 -0.00391
O4 0.00148 0.00211 0.00584
O5 -0.00039 0.00340 0.00402
O6 -0.00211 0.00074 0.00038
O7 0.04123 0.01588 0.00315
O8 -0.00336 0.00487 0.00386
O9 -0.00220 -0.00298 -0.00327
O10 -0.00536 0.01486 -0.00116
O11 0.00265 0.00929 -0.00393
O12 -0.00315 0.00173 -0.00407
O13 -0.00247 0.00011 0.00385
O14 -0.00051 -0.00423 0.00597
O15 0.00102 -0.00066 0.00284
O16 -0.00018 0.00183 0.00035
O17 0.00156 0.00306 -0.00387
O18 -0.01706 -0.00007 -0.00251
O19 -0.00185 0.00034 -0.00278
O20 -0.00164 0.00310 -0.00244
O21 0.01319 0.00882 -0.00709
O22 -0.19688 -0.09125 -0.17701
O23 0.01530 -0.00030 0.02989
O24 0.03061 -0.01765 -0.01511
O25 0.01844 0.02358 -0.00074
O26 -0.00340 0.00106 0.00190
Al1 0.00597 0.00287 -0.00599
Al2 0.01275 0.01418 -0.00476
Al3 -0.00345 0.00168 -0.00334
Al4 -0.00040 -0.00157 -0.00664
Zn1 -0.01099 0.00042 0.00762
Zn2 0.00223 0.00467 0.00467
W1 0.01145 0.00168 -0.01703
W2 -0.02200 -0.01637 0.01448
W3 0.00629 -0.00085 0.00015
W4 0.00361 0.00488 -0.00320
W5 0.10487 0.03997 0.14434
W6 -0.00483 -0.01506 0.01493

O22 moved by -0.01500 0.00000 -0.00001
O1 0.00059 -0.00523 0.00280
O2 -0.00154 0.01249 -0.01785
O3 0.00198 -0.00199 -0.00092
O4 0.00227 0.00084 0.00198
O5 -0.00140 -0.00170 -0.00565
O6 -0.00105 0.00161 -0.00166
O7 -0.03689 -0.01784 -0.00633
O8 0.00375 0.00028 -0.00387
O9 -0.00176 -0.00139 -0.00058
O10 0.00610 -0.01788 0.00020
O11 -0.00013 -0.00749 0.00683
O12 0.00461 -0.00061 0.00205
O13 -0.00090 -0.00005 -0.00101
O14 -0.00190 0.00092 -0.00249
O15 -0.00251 -0.00126 -0.00395
O16 0.00222 -0.00071 0.00232
O17 0.00156 -0.00041 -0.00160
O18 0.01841 0.00351 -0.00001
O19 -0.00263 -0.00034 -0.00129
O20 -0.00214 0.00613 -0.00382
O21 -0.01824 -0.01878 0.01433
O22 0.19435 0.08606 0.16886
O23 -0.00797 0.00108 -0.03962
O24 -0.03306 0.01806 0.01472
O25 -0.01911 -0.02270 -0.00105
O26 0.00469 0.00119 -0.00211
Al1 -0.00352 -0.00440 0.00878
Al2 -0.01245 -0.01319 0.00299
Al3 -0.00692 -0.00461 0.00283
Al4 0.00136 0.00343 0.00315
Zn1 0.00741 -0.00257 0.00072
Zn2 -0.00273 -0.00998 -0.00795
W1 -0.00994 0.00397 0.02139
W2 0.02061 0.00660 -0.00989
W3 0.00216 -0.00082 0.00644
W4 0.00102 0.00330 -0.00189
W5 -0.10340 -0.03730 -0.13123
W6 -0.00294 0.02177 -0.01567

O22 moved by 0.00729 0.01311 -0.00001
O1 0.00060 -0.00568 0.00479
O2 -0.00202 -0.02502 0.00450
O3 0.00672 0.00163 -0.00229
O4 0.00074 0.00216 0.00508
O5 0.00079 0.00220 0.00430
O6 -0.00317 0.00022 0.00206
O7 0.02704 0.00595 -0.00102
O8 -0.00584 0.00680 0.02070
O9 -0.00330 -0.00398 -0.00142
O10 0.02295 0.07366 0.02072
O11 0.00834 0.02506 -0.01116
O12 0.00227 0.00071 -0.01368
O13 -0.00294 -0.00016 0.00398
O14 0.00012 -0.00472 0.00663
O15 0.00071 0.00069 0.00463
O16 0.00426 0.00302 0.00244
O17 0.00133 0.00186 -0.00316
O18 -0.01304 0.00348 0.00766
O19 -0.00153 0.00072 -0.00234
O20 -0.00352 0.00642 -0.00508
O21 0.01729 0.01109 -0.00988
O22 -0.17377 -0.28822 -0.19664
O23 0.00849 -0.00594 0.01282
O24 -0.00164 -0.00184 -0.00386
O25 0.00995 0.02001 -0.00198
O26 -0.00207 -0.00131 0.00156
Al1 0.00499 0.00274 -0.00572
Al2 0.00292 0.04023 -0.01009
Al3 -0.00289 0.00277 -0.00451
Al4 0.00069 -0.00346 -0.00803
Zn1 -0.00644 0.00179 0.00669
Zn2 0.00729 0.05669 0.02538
W1 0.00476 0.01224 -0.01370
W2 -0.00474 -0.02035 0.01043
W3 0.01419 -0.00441 -0.00457
W4 0.00038 0.00619 -0.00321
W5 0.10430 0.10053 0.15157
W6 -0.02426 -0.02377 0.00638

O22 moved by -0.00729 -0.01311 0.00001
O1 0.00040 -0.00559 0.00306
O2 0.00303 0.02833 -0.00685
O3 0.00183 -0.00290 -0.00245
O4 0.00299 0.00067 0.00267
O5 -0.00257 -0.00047 -0.00589
O6 0.00001 0.00215 -0.00334
O7 -0.02334 -0.00832 -0.00232
O8 0.00625 -0.00172 -0.02092
O9 -0.00066 -0.00037 -0.00240
O10 -0.02149 -0.07416 -0.02105
O11 -0.00583 -0.02389 0.01430
O12 -0.00075 0.00040 0.01152
O13 -0.00042 0.00021 -0.00115
O14 -0.00254 0.00140 -0.00316
O15 -0.00221 -0.00262 -0.00575
O16 -0.00217 -0.00191 0.00039
O17 0.00176 0.00085 -0.00235
O18 0.01446 -0.00010 -0.01031
O19 -0.00293 -0.00072 -0.00172
O20 -0.00026 0.00280 -0.00118
O21 -0.02247 -0.02091 0.01716
O22 0.17098 0.29005 0.19209
O23 -0.00092 0.00682 -0.02197
O24 -0.00005 0.00160 0.00328
O25 -0.01094 -0.01952 0.00036
O26 0.00333 0.00357 -0.00176
Al1 -0.00256 -0.00420 0.00841
Al2 -0.00357 -0.03806 0.00719
Al3 -0.00747 -0.00578 0.00404
Al4 0.00028 0.00539 0.00454
Zn1 0.00287 -0.00399 0.00163
Zn2 -0.00952 -0.06942 -0.03264
W1 -0.00315 -0.00668 0.01799
W2 0.00316 0.01083 -0.00570
W3 -0.00578 0.00272 0.01116
W4 0.00423 0.00200 -0.00189
W5 -0.10036 -0.09894 -0.13760
W6 0.01633 0.03052 -0.00740

O22 moved by 0.00228 0.00130 0.01477
O1 -0.00015 -0.00981 0.01050
O2 0.00916 -0.01982 0.02931
O3 0.00641 0.00206 -0.00406
O4 0.00163 0.00072 0.00605
O5 0.00301 0.00656 0.01202
O6 -0.00505 -0.00008 0.00547
O7 0.02128 0.00161 -0.01658
O8 -0.00747 0.00956 0.02548
O9 -0.00463 -0.00221 -0.00098
O10 -0.00149 0.01167 -0.01704
O11 0.00620 0.01521 -0.00992
O12 -0.01305 -0.00887 0.03350
O13 -0.00729 0.00146 0.01099
O14 0.00427 -0.00888 0.01576
O15 0.00223 0.00143 0.00950
O16 -0.00377 -0.00064 0.00282
O17 -0.00122 0.00290 -0.00423
O18 -0.02482 0.01890 0.03267
O19 -0.00306 0.00015 -0.00374
O20 -0.00183 0.00355 -0.00346
O21 0.00895 0.00714 -0.01284
O22 -0.21504 -0.16803 -0.40320
O23 0.02446 -0.00064 0.03667
O24 0.01568 -0.00642 -0.01685
O25 0.03183 0.05405 0.00097
O26 -0.00469 0.00202 0.00559
Al1 0.00704 0.00756 -0.01921
Al2 -0.00589 0.02650 0.01185
Al3 0.00197 0.00561 -0.01688
Al4 0.00346 -0.00948 -0.01883
Zn1 -0.00753 -0.00005 0.01244
Zn2 -0.00026 0.01777 0.00977
W1 0.00078 0.00294 -0.04078
W2 -0.02071 -0.01441 0.02618
W3 0.01509 -0.00683 -0.01094
W4 0.01796 0.00705 -0.01634
W5 0.14763 0.06890 0.28840
W6 -0.00112 -0.01914 0.02992

O22 moved by -0.00228 -0.00130 -0.01477
O1 0.00116 -0.00142 -0.00269
O2 -0.00786 0.02281 -0.03095
O3 0.00230 -0.00325 -0.00091
O4 0.00210 0.00206 0.00158
O5 -0.00481 -0.00486 -0.01364
O6 0.00190 0.00243 -0.00677
O7 -0.01790 -0.00417 0.01270
O8 0.00795 -0.00455 -0.02576
O9 0.00069 -0.00216 -0.00280
O10 0.00213 -0.01511 0.01562
O11 -0.00354 -0.01312 0.01252
O12 0.01480 0.01027 -0.03601
O13 0.00388 -0.00141 -0.00816
O14 -0.00665 0.00556 -0.01222
O15 -0.00369 -0.00338 -0.01058
O16 0.00569 0.00178 -0.00030
O17 0.00425 -0.00011 -0.00143
O18 0.02563 -0.01506 -0.03444
O19 -0.00138 -0.00013 -0.00027
O20 -0.00194 0.00565 -0.00273
O21 -0.01358 -0.01667 0.01989
O22 0.20039 0.15732 0.38317
O23 -0.01763 0.00147 -0.04655
O24 -0.01715 0.00614 0.01615
O25 -0.03167 -0.05147 -0.00254
O26 0.00604 0.00021 -0.00579
Al1 -0.00446 -0.00891 0.02188
Al2 0.00544 -0.02396 -0.01465
Al3 -0.01219 -0.00841 0.01642
Al4 -0.00240 0.01114 0.01532
Zn1 0.00393 -0.00209 -0.00424
Zn2 -0.00146 -0.02595 -0.01356
W1 0.00073 0.00278 0.04500
W2 0.01878 0.00468 -0.02071
W3 -0.00673 0.00518 0.01743
W4 -0.01345 0.00111 0.01118
W5 -0.13275 -0.05974 -0.26138
W6 -0.00658 0.02537 -0.02983

O23 moved by 0.01500 0.00000 0.00001
O1 0.00267 -0.00668 0.00437
O2 0.00093 0.00258 -0.00340
O3 0.00686 0.00053 -0.00564
O4 0.00081 -0.00085 0.00061
O5 -0.01445 -0.01182 -0.00699
O6 -0.00156 0.00205 -0.00113
O7 0.00508 -0.00025 -0.00196
O8 0.01805 -0.01671 -0.00339
O9 0.01713 0.00446 0.00947
O10 0.00187 0.00257 0.00177
O11 0.00091 0.00053 0.00176
O12 0.07419 0.02220 -0.02255
O13 0.00301 -0.00354 0.00135
O14 -0.01194 0.01093 -0.00479
O15 -0.00029 -0.00223 -0.00182
O16 -0.00164 -0.00193 -0.00274
O17 0.00104 0.00273 -0.00513
O18 0.00055 0.00156 -0.00414
O19 0.02433 -0.01203 0.01530
O20 -0.00333 0.00361 -0.00048
O21 -0.00502 0.01501 -0.01780
O22 0.01086 -0.00190 0.01855
O23 -0.28125 0.00347 0.14817
O24 0.00052 -0.01141 -0.01871
O25 0.00197 0.00484 -0.00251
O26 0.02882 0.00357 0.00017
Al1 0.00101 0.00496 0.00663
Al2 0.03772 0.01824 0.00839
Al3 -0.00035 -0.00278 0.00396
Al4 0.00654 -0.00038 0.00414
Zn1 0.01957 0.00571 -0.00669
Zn2 0.00806 -0.00350 -0.00256
W1 0.10835 -0.01769 -0.12343
W2 -0.00862 -0.00305 0.01331
W3 -0.00938 -0.00442 -0.00398
W4 -0.03268 0.00409 -0.01212
W5 -0.00739 -0.00604 0.00440
W6 -0.00296 -0.00641 0.00959

O23 moved by -0.01500 0.00000 -0.00001
O1 -0.00167 -0.00452 0.00337
O2 0.00008 0.00128 0.00083
O3 0.00175 -0.00177 0.00081
O4 0.00294 0.00374 0.00710
O5 0.01244 0.01329 0.00518
O6 -0.00165 0.00029 -0.00016
O7 -0.00155 -0.00215 -0.00151
O8 -0.01759 0.02153 0.00323
O9 -0.02143 -0.00901 -0.01346
O10 -0.00082 -0.00522 -0.00253
O11 0.00167 0.00111 0.00121
O12 -0.07078 -0.02019 0.01987
O13 -0.00635 0.00356 0.00130
O14 0.00936 -0.01412 0.00855
O15 -0.00119 0.00031 0.00066
O16 0.00368 0.00304 0.00539
O17 0.00202 0.00000 -0.00044
O18 0.00101 0.00192 0.00163
O19 -0.02917 0.01238 -0.01952
O20 -0.00044 0.00533 -0.00567
O21 0.00041 -0.02477 0.02505
O22 -0.01243 0.00021 -0.02082
O23 0.28797 -0.00253 -0.15489
O24 -0.00227 0.01125 0.01799
O25 -0.00281 -0.00392 0.00075
O26 -0.02797 -0.00140 -0.00060
Al1 0.00134 -0.00647 -0.00368
Al2 -0.03629 -0.01601 -0.00832
Al3 -0.00994 -0.00017 -0.00430
Al4 -0.00561 0.00220 -0.00758
Zn1 -0.02734 -0.00871 0.01764
Zn2 -0.00886 -0.00210 -0.00058
W1 -0.10374 0.02202 0.12170
W2 0.00704 -0.00660 -0.00850
W3 0.01784 0.00287 0.01058
W4 0.03731 0.00430 0.00731
W5 0.00781 0.00600 0.00271
W6 -0.00481 0.01299 -0.01031

O23 moved by 0.00729 0.01311 -0.00001
O1 0.00125 -0.00408 0.00239
O2 0.00050 0.00197 -0.00111
O3 0.00662 0.00052 -0.00452
O4 0.00195 0.00174 0.00366
O5 -0.01088 -0.00463 0.00450
O6 -0.00206 0.00095 0.00056
O7 0.00167 -0.00133 -0.00140
O8 -0.02130 0.00904 0.01009
O9 0.01060 0.00135 0.00530
O10 0.00324 0.00307 0.00329
O11 -0.00063 0.00326 0.00053
O12 0.06592 0.00829 -0.02320
O13 0.00386 -0.00461 -0.00007
O14 0.00202 -0.00351 -0.01103
O15 -0.00159 -0.00112 -0.00130
O16 -0.00036 -0.00043 -0.00047
O17 0.00172 0.00026 -0.00250
O18 0.00083 0.00106 -0.00222
O19 0.00244 -0.00370 0.00359
O20 -0.00420 0.03465 -0.01315
O21 -0.00003 0.01370 -0.02135
O22 0.00413 -0.00739 0.00788
O23 -0.13277 -0.10435 0.02712
O24 -0.01078 0.00319 0.01514
O25 -0.00165 0.00474 -0.00134
O26 0.00363 0.00937 0.00111
Al1 0.00220 -0.00185 0.00264
Al2 0.01959 0.02483 0.00476
Al3 -0.00517 -0.00025 -0.00045
Al4 0.00191 -0.00024 0.00084
Zn1 0.01692 0.00888 -0.00433
Zn2 0.00866 -0.00584 0.00405
W1 0.04094 0.03258 -0.02580
W2 0.00460 -0.00585 0.00005
W3 0.00913 -0.01515 0.00378
W4 -0.01610 0.01230 0.00268
W5 -0.00369 -0.00247 0.00170
W6 -0.00314 -0.00893 0.00857

O23 moved by -0.00729 -0.01311 0.00001
O1 -0.00027 -0.00718 0.00541
O2 0.00052 0.00187 -0.00144
O3 0.00195 -0.00178 -0.00026
O4 0.00180 0.00115 0.00407
O5 0.00909 0.00624 -0.00646
O6 -0.00110 0.00142 -0.00187
O7 0.00183 -0.00104 -0.00202
O8 0.02171 -0.00366 -0.01025
O9 -0.01478 -0.00574 -0.00926
O10 -0.00215 -0.00573 -0.00401
O11 0.00323 -0.00165 0.00245
O12 -0.06287 -0.00710 0.02060
O13 -0.00717 0.00462 0.00284
O14 -0.00441 0.00001 0.01447
O15 0.00006 -0.00085 0.00013
O16 0.00244 0.00156 0.00318
O17 0.00135 0.00247 -0.00302
O18 0.00070 0.00242 -0.00023
O19 -0.00687 0.00370 -0.00768
O20 0.00040 -0.02470 0.00673
O21 -0.00478 -0.02363 0.02904
O22 -0.00589 0.00572 -0.01055
O23 0.13885 0.10076 -0.04217
O24 0.00879 -0.00339 -0.01571
O25 0.00080 -0.00389 -0.00040
O26 -0.00316 -0.00717 -0.00144
Al1 0.00017 0.00035 0.00023
Al2 -0.01607 -0.02074 -0.00297
Al3 -0.00513 -0.00275 0.00003
Al4 -0.00098 0.00212 -0.00438
Zn1 -0.02190 -0.01089 0.01345
Zn2 -0.00969 0.00046 -0.00732
W1 -0.03999 -0.02675 0.03271
W2 -0.00617 -0.00377 0.00469
W3 -0.00053 0.01336 0.00302
W4 0.02074 -0.00394 -0.00747
W5 0.00412 0.00249 0.00531
W6 -0.00468 0.01564 -0.00950

O23 moved by 0.00228 0.00130 0.01477
O1 -0.00036 -0.00493 0.00362
O2 0.00030 -0.00261 0.00793
O3 0.00040 -0.00257 0.00482
O4 0.00480 0.00589 0.01270
O5 0.00652 0.02020 0.02397
O6 0.00072 0.00296 -0.00210
O7 0.00057 -0.00148 -0.00200
O8 -0.00307 0.01085 -0.01581
O9 -0.00867 -0.00269 -0.01067
O10 0.00221 0.00019 0.00087
O11 0.00055 0.00117 0.00143
O12 0.00799 -0.00365 -0.02427
O13 0.00559 -0.00364 0.00518
O14 -0.00019 -0.02234 0.03447
O15 0.00032 -0.00185 0.00113
O16 0.00546 0.00484 0.01035
O17 0.00308 -0.00323 0.00505
O18 -0.00445 0.00454 0.01019
O19 -0.01307 0.00297 -0.01648
O20 -0.00482 0.02020 -0.01697
O21 -0.00654 -0.02579 0.02504
O22 0.03552 -0.00101 0.03831
O23 0.10425 -0.05397 -0.31225
O24 -0.01955 0.02411 0.04238
O25 -0.00106 0.00204 0.00319
O26 -0.06276 0.00642 0.00078
Al1 0.00333 -0.01118 -0.01418
Al2 -0.00755 -0.00863 0.02003
Al3 -0.01316 -0.00153 -0.01846
Al4 -0.01036 0.00541 -0.02281
Zn1 0.00261 -0.00086 0.01047
Zn2 -0.00890 0.01083 0.00294
W1 -0.04733 0.02567 0.19603
W2 0.01285 -0.00674 -0.02060
W3 0.01000 -0.01215 0.02455
W4 0.01431 0.02022 0.02712
W5 -0.00502 -0.00743 -0.01915
W6 -0.00456 0.00978 -0.01687

O23 moved by -0.00228 -0.00130 -0.01477
O1 0.00137 -0.00639 0.00430
O2 0.00072 0.00644 -0.01048
O3 0.00822 0.00135 -0.00967
O4 -0.00103 -0.00295 -0.00488
O5 -0.00846 -0.01894 -0.02610
O6 -0.00396 -0.00068 0.00096
O7 0.00295 -0.00088 -0.00145
O8 0.00305 -0.00548 0.01601
O9 0.00491 -0.00162 0.00702
O10 -0.00115 -0.00279 -0.00167
O11 0.00201 0.00052 0.00149
O12 -0.00744 0.00467 0.02262
O13 -0.00907 0.00380 -0.00227
O14 -0.00217 0.01955 -0.03165
O15 -0.00177 -0.00003 -0.00214
O16 -0.00343 -0.00374 -0.00768
O17 0.00001 0.00593 -0.01055
O18 0.00594 -0.00106 -0.01264
O19 0.00881 -0.00302 0.01255
O20 0.00107 -0.01134 0.01084
O21 0.00167 0.01594 -0.01786
O22 -0.03631 -0.00074 -0.04017
O23 -0.10859 0.05427 0.31179
O24 0.01738 -0.02363 -0.04228
O25 0.00023 -0.00105 -0.00499
O26 0.06568 -0.00441 -0.00120
Al1 -0.00097 0.00981 0.01700
Al2 0.01020 0.01185 -0.01933
Al3 0.00294 -0.00143 0.01798
Al4 0.01153 -0.00363 0.01937
Zn1 -0.00676 -0.00129 -0.00194
Zn2 0.00810 -0.01628 -0.00594
W1 0.05813 -0.02219 -0.20348
W2 -0.01438 -0.00298 0.02531
W3 -0.00164 0.01071 -0.01856
W4 -0.00994 -0.01231 -0.03288
W5 0.00534 0.00732 0.02629
W6 -0.00322 -0.00328 0.01623

O24 moved by 0.01500 0.00000 0.00001
O1 0.00091 -0.00452 0.00062
O2 0.00239 -0.00119 -0.00020
O3 0.00430 0.00017 -0.00225
O4 -0.01550 -0.01297 -0.00695
O5 -0.00179 -0.00082 -0.00309
O6 0.00141 0.00345 -0.00583
O7 0.03979 0.01465 0.00082
O8 0.00000 0.00189 0.00021
O9 -0.00005 0.00107 -0.00023
O10 0.04618 0.01418 0.01813
O11 0.02636 -0.02338 0.00385
O12 0.00576 -0.00005 -0.00492
O13 -0.00154 -0.00079 -0.00375
O14 -0.00212 -0.00012 -0.00077
O15 -0.00369 -0.00398 -0.00563
O16 0.00196 0.00150 0.00121
O17 -0.01396 0.02344 -0.02067
O18 0.00699 -0.00229 0.00252
O19 -0.00039 -0.00027 0.00194
O20 -0.00395 0.02061 -0.02594
O21 -0.00205 -0.00685 0.00786
O22 0.03126 -0.01964 0.01219
O23 0.00501 -0.01158 -0.02248
O24 -0.42097 0.02524 0.29264
O25 0.03696 -0.00167 0.00017
O26 0.00421 0.00221 -0.00197
Al1 0.00000 0.00619 0.00835
Al2 0.03155 0.00232 -0.01849
Al3 0.00459 -0.00390 0.01116
Al4 0.00769 -0.00123 0.00344
Zn1 0.00961 0.00476 0.00363
Zn2 0.00082 0.00407 -0.00433
W1 -0.00618 0.00501 0.01224
W2 0.26260 -0.01968 -0.24252
W3 0.00688 -0.01025 0.01567
W4 -0.00310 0.00186 0.00262
W5 -0.03712 -0.00265 -0.01226
W6 -0.02484 -0.00476 -0.01702

O24 moved by -0.01500 0.00000 -0.00001
O1 0.00009 -0.00674 0.00722
O2 -0.00139 0.00501 -0.00228
O3 0.00432 -0.00144 -0.00255
O4 0.01971 0.01614 0.01472
O5 0.00002 0.00253 0.00146
O6 -0.00457 -0.00110 0.00456
O7 -0.03684 -0.01732 -0.00427
O8 0.00041 0.00325 -0.00032
O9 -0.00386 -0.00541 -0.00357
O10 -0.04418 -0.01642 -0.01867
O11 -0.02391 0.02534 -0.00090
O12 -0.00416 0.00117 0.00272
O13 -0.00184 0.00085 0.00662
O14 -0.00028 -0.00321 0.00428
O15 0.00220 0.00207 0.00453
O16 0.00014 -0.00038 0.00151
O17 0.01758 -0.02124 0.01510
O18 -0.00552 0.00579 -0.00485
O19 -0.00405 0.00030 -0.00599
O20 0.00008 -0.01139 0.01969
O21 -0.00269 -0.00266 -0.00081
O22 -0.03239 0.01752 -0.01462
O23 0.00223 0.01238 0.01333
O24 0.42574 -0.02593 -0.30592
O25 -0.03788 0.00262 -0.00201
O26 -0.00293 0.00004 0.00175
Al1 0.00242 -0.00774 -0.00559
Al2 -0.02568 -0.00231 0.01213
Al3 -0.01498 0.00094 -0.01169
Al4 -0.00673 0.00309 -0.00695
Zn1 -0.01343 -0.00730 0.00439
Zn2 -0.00170 -0.00940 0.00111
W1 0.00779 0.00067 -0.00788
W2 -0.27740 0.01179 0.26531
W3 0.00150 0.00858 -0.00912
W4 0.00760 0.00630 -0.00774
W5 0.03755 0.00239 0.01906
W6 0.01699 0.01127 0.01622

O24 moved by 0.00729 0.01311 -0.00001
O1 0.00033 -0.00604 0.00443
O2 0.00140 0.00212 -0.00175
O3 0.00393 -0.00151 -0.00032
O4 -0.01128 -0.00218 0.01235
O5 -0.00070 0.00125 -0.00096
O6 0.00093 0.00316 -0.00412
O7 0.03388 0.00456 -0.00742
O8 -0.00154 0.00404 -0.00006
O9 0.00009 0.00142 0.00016
O10 0.03257 0.00531 0.01135
O11 -0.00786 -0.00176 0.00795
O12 0.00171 -0.00062 -0.00277
O13 -0.00160 -0.00111 -0.00059
O14 -0.00118 -0.00245 0.00147
O15 -0.00198 -0.00204 -0.00226
O16 0.00107 0.00212 0.00166
O17 0.00523 0.00630 -0.02122
O18 0.00575 -0.00254 -0.00141
O19 -0.00019 -0.00198 0.00118
O20 -0.00080 0.01991 -0.03007
O21 -0.00324 0.00464 0.00103
O22 -0.00097 -0.00284 0.00149
O23 -0.00541 0.00336 0.00844
O24 -0.18482 -0.06571 0.13251
O25 0.01628 -0.00104 0.00050
O26 -0.00071 0.00303 -0.00133
Al1 0.00178 -0.00220 0.00218
Al2 0.01252 0.01581 -0.00414
Al3 -0.00074 -0.00392 0.00559
Al4 0.00040 0.00251 -0.00263
Zn1 -0.00146 -0.00036 0.00097
Zn2 0.00226 -0.00491 -0.00133
W1 0.00451 0.00225 0.00229
W2 0.12153 0.02939 -0.11636
W3 0.00698 -0.01235 0.01353
W4 -0.00036 0.00410 -0.00191
W5 -0.01818 0.00657 0.00309
W6 -0.01015 -0.00626 -0.01155

O24 moved by -0.00729 -0.01311 0.00001
O1 0.00067 -0.00520 0.00335
O2 -0.00039 0.00170 -0.00077
O3 0.00467 0.00025 -0.00449
O4 0.01502 0.00507 -0.00458
O5 -0.00109 0.00043 -0.00072
O6 -0.00406 -0.00079 0.00280
O7 -0.03107 -0.00694 0.00430
O8 0.00195 0.00110 -0.00004
O9 -0.00400 -0.00576 -0.00395
O10 -0.03092 -0.00790 -0.01195
O11 0.01058 0.00321 -0.00494
O12 -0.00014 0.00175 0.00061
O13 -0.00174 0.00117 0.00339
O14 -0.00123 -0.00086 0.00200
O15 0.00046 0.00010 0.00108
O16 0.00102 -0.00097 0.00104
O17 -0.00233 -0.00348 0.01587
O18 -0.00431 0.00606 -0.00105
O19 -0.00432 0.00202 -0.00530
O20 -0.00297 -0.01059 0.02345
O21 -0.00145 -0.01456 0.00621
O22 -0.00071 0.00133 -0.00399
O23 0.01302 -0.00258 -0.01796
O24 0.18227 0.06412 -0.13365
O25 -0.01691 0.00183 -0.00230
O26 0.00200 -0.00078 0.00111
Al1 0.00061 0.00069 0.00071
Al2 -0.01154 -0.01586 0.00223
Al3 -0.00961 0.00094 -0.00595
Al4 0.00061 -0.00066 -0.00078
Zn1 -0.00229 -0.00202 0.00707
Zn2 -0.00313 -0.00046 -0.00195
W1 -0.00296 0.00342 0.00215
W2 -0.12289 -0.03661 0.12256
W3 0.00144 0.01062 -0.00682
W4 0.00493 0.00409 -0.00306
W5 0.01857 -0.00675 0.00371
W6 0.00220 0.01289 0.01059

O24 moved by 0.00228 0.00130 0.01477
O1 0.00019 -0.00953 0.01216
O2 0.00025 0.00239 -0.00072
O3 0.00633 0.00058 -0.00326
O4 0.00720 0.02179 0.03331
O5 0.00139 0.00414 0.00523
O6 -0.00553 -0.00137 0.00683
O7 0.00644 -0.01134 -0.02338
O8 -0.00006 0.00363 -0.00095
O9 -0.00252 -0.00369 -0.00251
O10 -0.00494 -0.00218 -0.01037
O11 -0.00091 0.00987 -0.01162
O12 -0.00311 0.00039 0.00015
O13 -0.00438 0.00125 0.00994
O14 0.00085 -0.00554 0.00778
O15 0.00356 0.00307 0.00779
O16 0.00082 -0.00031 0.00246
O17 0.00059 -0.01821 0.02349
O18 0.00977 -0.00296 0.00337
O19 0.01090 0.00025 0.01171
O20 -0.00554 -0.01680 0.02427
O21 -0.00397 0.00481 -0.00649
O22 -0.01227 0.00123 -0.01420
O23 -0.01493 0.02655 0.03708
O24 0.23625 -0.01800 -0.32783
O25 -0.03942 0.00376 0.00097
O26 -0.00341 0.00182 0.00262
Al1 0.00346 -0.01074 -0.01262
Al2 0.00043 0.00151 0.02347
Al3 -0.01305 0.00337 -0.01869
Al4 -0.00890 0.00168 -0.01769
Zn1 -0.01565 -0.01364 0.00519
Zn2 -0.00061 -0.00488 0.00442
W1 0.01319 0.00005 -0.01590
W2 -0.17952 0.00679 0.23098
W3 0.00015 0.00773 -0.01313
W4 0.00084 0.00389 -0.01714
W5 0.01364 0.01528 0.02640
W6 0.00244 -0.00661 0.01683

O24 moved by -0.00228 -0.00130 -0.01477
O1 0.00080 -0.00170 -0.00437
O2 0.00075 0.00147 -0.00185
O3 0.00228 -0.00179 -0.00160
O4 -0.00358 -0.01865 -0.02516
O5 -0.00321 -0.00248 -0.00696
O6 0.00240 0.00373 -0.00816
O7 -0.00265 0.00901 0.01984
O8 0.00048 0.00149 0.00087
O9 -0.00140 -0.00067 -0.00127
O10 0.00595 -0.00044 0.00960
O11 0.00380 -0.00836 0.01445
O12 0.00469 0.00076 -0.00228
O13 0.00105 -0.00120 -0.00720
O14 -0.00329 0.00228 -0.00436
O15 -0.00508 -0.00501 -0.00899
O16 0.00121 0.00142 0.00016
O17 0.00233 0.02066 -0.02865
O18 -0.00819 0.00638 -0.00580
O19 -0.01568 -0.00018 -0.01606
O20 0.00194 0.02633 -0.03079
O21 -0.00076 -0.01447 0.01367
O22 0.01053 -0.00276 0.01169
O23 0.02277 -0.02650 -0.04723
O24 -0.22913 0.01794 0.32210
O25 0.03793 -0.00274 -0.00253
O26 0.00472 0.00038 -0.00284
Al1 -0.00108 0.00915 0.01555
Al2 0.00232 -0.00124 -0.02576
Al3 0.00265 -0.00632 0.01830
Al4 0.00988 0.00020 0.01436
Zn1 0.01207 0.01148 0.00290
Zn2 -0.00027 -0.00047 -0.00777
W1 -0.01172 0.00566 0.02041
W2 0.16677 -0.01609 -0.21959
W3 0.00825 -0.00941 0.01978
W4 0.00375 0.00433 0.01215
W5 -0.01306 -0.01523 -0.01919
W6 -0.01027 0.01310 -0.01745

O25 moved by 0.01500 0.00000 0.00001
O1 0.00125 -0.00578 0.00774
O2 -0.00393 0.01950 -0.01312
O3 0.01540 -0.01701 0.00155
O4 0.02830 0.01408 0.01155
O5 -0.00104 0.00065 -0.00380
O6 -0.00134 0.00053 -0.00012
O7 -0.01655 -0.02362 -0.02080
O8 -0.00064 0.00451 -0.00092
O9 -0.00212 -0.00288 -0.00193
O10 0.01993 -0.00255 0.03487
O11 0.00062 0.03539 -0.03400
O12 -0.00210 0.00077 0.00258
O13 0.00090 -0.00040 0.00170
O14 -0.00076 0.00018 -0.00404
O15 -0.00002 0.00093 -0.00051
O16 -0.00086 0.00610 -0.00007
O17 0.02122 -0.01529 0.00376
O18 0.04033 0.01511 -0.00874
O19 -0.00344 -0.00026 -0.00400
O20 0.00011 0.00592 -0.00450
O21 0.00020 -0.01415 0.01836
O22 0.01791 0.00071 0.02803
O23 0.00611 -0.00240 -0.00546
O24 0.03691 -0.00188 -0.04571
O25 -0.23801 -0.03251 -0.01473
O26 -0.00239 0.00026 0.00146
Al1 -0.00179 -0.01533 0.00312
Al2 -0.01775 0.00330 -0.00238
Al3 -0.01746 -0.00423 -0.00019
Al4 -0.01310 0.00760 0.00080
Zn1 -0.00362 0.00534 0.00650
Zn2 0.00177 -0.01364 -0.00133
W1 0.00485 -0.00009 0.00568
W2 0.00740 -0.00641 0.04912
W3 0.00496 -0.00104 0.00420
W4 0.00550 0.00702 -0.00651
W5 0.06593 0.03702 0.00256
W6 0.04728 -0.00538 -0.01074

O25 moved by -0.01500 0.00000 -0.00001
O1 -0.00030 -0.00545 0.00008
O2 0.00499 -0.01579 0.01082
O3 -0.00694 0.01620 -0.00638
O4 -0.02362 -0.01069 -0.00353
O5 -0.00073 0.00105 0.00218
O6 -0.00180 0.00180 -0.00116
O7 0.01955 0.02130 0.01742
O8 0.00104 0.00065 0.00082
O9 -0.00183 -0.00147 -0.00189
O10 -0.01873 0.00007 -0.03598
O11 0.00154 -0.03349 0.03673
O12 0.00364 0.00035 -0.00472
O13 -0.00430 0.00047 0.00122
O14 -0.00160 -0.00344 0.00751
O15 -0.00144 -0.00282 -0.00057
O16 0.00287 -0.00526 0.00271
O17 -0.01767 0.01742 -0.00911
O18 -0.03996 -0.01215 0.00657
O19 -0.00105 0.00025 -0.00008
O20 -0.00390 0.00337 -0.00183
O21 -0.00508 0.00424 -0.01085
O22 -0.01961 -0.00238 -0.03037
O23 0.00133 0.00307 -0.00390
O24 -0.03798 0.00183 0.04407
O25 0.23352 0.03713 0.01856
O26 0.00363 0.00200 -0.00173
Al1 0.00434 0.01368 -0.00036
Al2 0.01802 -0.00290 0.00109
Al3 0.00701 0.00150 -0.00051
Al4 0.01382 -0.00584 -0.00441
Zn1 0.00005 -0.00739 0.00177
Zn2 -0.00258 0.00825 -0.00193
W1 -0.00334 0.00567 -0.00117
W2 -0.00366 -0.00452 -0.04574
W3 0.00346 -0.00069 0.00243
W4 -0.00081 0.00117 0.00147
W5 -0.06691 -0.04078 0.00176
W6 -0.05498 0.01362 0.00897

O25 moved by 0.00729 0.01311 -0.00001
O1 0.00271 -0.00788 0.00962
O2 0.00264 0.03043 -0.01309
O3 -0.01120 -0.00291 0.00393
O4 0.02205 0.00439 0.00596
O5 0.00058 0.00187 -0.00252
O6 -0.00279 0.00173 0.00144
O7 -0.03489 0.00458 0.03352
O8 0.00045 0.00585 -0.00152
O9 -0.00247 -0.00077 -0.00038
O10 -0.00103 -0.02280 0.00453
O11 0.02473 0.03447 -0.05313
O12 -0.00114 -0.00067 0.00270
O13 0.00102 -0.00084 -0.00022
O14 -0.00149 -0.00292 -0.00036
O15 -0.00195 0.00104 -0.00032
O16 0.00968 0.03386 0.00886
O17 0.00172 -0.00360 0.00260
O18 0.04106 0.00615 -0.01280
O19 -0.00222 -0.00181 -0.00136
O20 -0.00156 0.00540 -0.00504
O21 0.00066 0.01681 -0.03021
O22 0.02811 0.00830 0.05508
O23 0.00867 0.00126 -0.00449
O24 0.01511 -0.00122 -0.01854
O25 -0.14130 -0.25882 -0.04099
O26 -0.00077 0.00207 -0.00264
Al1 -0.01140 -0.01511 0.00369
Al2 -0.00858 0.01343 -0.00347
Al3 -0.01099 -0.01446 -0.00024
Al4 -0.00309 0.01480 -0.00327
Zn1 0.00555 -0.00623 0.00334
Zn2 -0.00562 -0.02017 -0.00012
W1 0.00056 0.00149 0.00613
W2 -0.00472 0.03993 0.02954
W3 0.00584 -0.00359 0.00366
W4 0.00302 0.00891 -0.00680
W5 0.06057 0.11006 -0.00928
W6 0.01245 0.01702 0.03612

O25 moved by -0.00729 -0.01311 0.00001
O1 -0.00174 -0.00336 -0.00182
O2 -0.00173 -0.02758 0.01088
O3 0.01975 0.00153 -0.00862
O4 -0.01799 -0.00155 0.00180
O5 -0.00233 -0.00011 0.00099
O6 -0.00037 0.00063 -0.00274
O7 0.03889 -0.00635 -0.03700
O8 0.00003 -0.00071 0.00128
O9 -0.00146 -0.00358 -0.00344
O10 0.00259 0.02047 -0.00483
O11 -0.02189 -0.03260 0.05503
O12 0.00274 0.00184 -0.00491
O13 -0.00446 0.00090 0.00309
O14 -0.00083 -0.00032 0.00376
O15 0.00048 -0.00300 -0.00077
O16 -0.00764 -0.03188 -0.00602
O17 0.00099 0.00643 -0.00814
O18 -0.04090 -0.00273 0.01075
O19 -0.00224 0.00179 -0.00271
O20 -0.00220 0.00380 -0.00116
O21 -0.00525 -0.02633 0.03750
O22 -0.03056 -0.01037 -0.05924
O23 -0.00131 -0.00047 -0.00490
O24 -0.01751 0.00136 0.01863
O25 0.14878 0.26707 0.04820
O26 0.00210 0.00022 0.00234
Al1 0.01391 0.01384 -0.00111
Al2 0.00922 -0.01340 0.00212
Al3 0.00091 0.01160 -0.00042
Al4 0.00407 -0.01316 -0.00033
Zn1 -0.00914 0.00409 0.00488
Zn2 0.00487 0.01502 -0.00305
W1 0.00088 0.00400 -0.00159
W2 0.00491 -0.04991 -0.02610
W3 0.00246 0.00192 0.00297
W4 0.00160 -0.00075 0.00188
W5 -0.06803 -0.12048 0.01137
W6 -0.02165 -0.00786 -0.03859

O25 moved by 0.00228 0.00130 0.01477
O1 0.00424 -0.00668 0.01092
O2 -0.00445 0.01084 -0.01360
O3 0.00574 0.00381 -0.01102
O4 0.01335 0.00285 -0.00063
O5 -0.00094 0.00027 -0.00163
O6 -0.00273 0.00098 0.00079
O7 -0.02324 0.02827 0.03186
O8 -0.00029 0.00080 0.00338
O9 -0.00051 -0.00208 0.00185
O10 0.02719 -0.00305 0.02978
O11 -0.01463 -0.02048 0.01922
O12 -0.00039 0.00136 0.00334
O13 -0.00137 -0.00026 0.00145
O14 -0.00484 -0.00515 0.00907
O15 -0.00045 0.00014 -0.00059
O16 0.00003 0.01084 -0.00355
O17 0.00644 0.00138 -0.00917
O18 0.00434 -0.00183 -0.00985
O19 -0.00025 -0.00001 0.00206
O20 -0.00024 0.00345 0.00023
O21 -0.00324 -0.00254 0.00459
O22 0.00420 -0.00115 0.00928
O23 0.00284 0.00054 -0.00037
O24 0.00547 0.00064 -0.00512
O25 -0.05425 -0.06905 -0.23674
O26 0.00082 -0.00187 0.00605
Al1 -0.00431 -0.00740 0.00347
Al2 -0.00535 -0.00226 -0.00699
Al3 -0.00601 -0.00277 -0.00105
Al4 0.00157 0.00054 -0.00148
Zn1 0.00215 -0.00085 -0.00146
Zn2 -0.00208 -0.00189 -0.00527
W1 0.00322 0.00836 -0.00852
W2 -0.02979 0.00436 0.06115
W3 0.00387 0.00031 -0.00198
W4 -0.00221 0.00721 -0.01469
W5 0.06364 0.07274 0.08190
W6 0.01244 -0.03036 0.05327

O25 moved by -0.00228 -0.00130 -0.01477
O1 -0.00317 -0.00452 -0.00299
O2 0.00563 -0.00711 0.01126
O3 0.00294 -0.00510 0.00620
O4 -0.00951 0.00008 0.00833
O5 -0.00086 0.00142 -0.00004
O6 -0.00041 0.00138 -0.00211
O7 0.02742 -0.03156 -0.03607
O8 0.00069 0.00433 -0.00346
O9 -0.00344 -0.00230 -0.00570
O10 -0.02705 0.00056 -0.03146
O11 0.01761 0.02255 -0.01644
O12 0.00196 -0.00023 -0.00549
O13 -0.00198 0.00031 0.00134
O14 0.00233 0.00182 -0.00544
O15 -0.00105 -0.00207 -0.00056
O16 0.00202 -0.00972 0.00618
O17 -0.00337 0.00133 0.00360
O18 -0.00281 0.00535 0.00744
O19 -0.00420 0.00001 -0.00610
O20 -0.00356 0.00578 -0.00650
O21 -0.00146 -0.00726 0.00266
O22 -0.00581 -0.00053 -0.01182
O23 0.00457 0.00020 -0.00887
O24 -0.00767 -0.00069 0.00486
O25 0.05603 0.07304 0.23744
O26 0.00046 0.00404 -0.00615
Al1 0.00672 0.00588 -0.00061
Al2 0.00593 0.00268 0.00559
Al3 -0.00433 -0.00016 0.00067
Al4 -0.00057 0.00129 -0.00193
Zn1 -0.00581 -0.00131 0.00973
Zn2 0.00125 -0.00345 0.00201
W1 -0.00163 -0.00266 0.01289
W2 0.02911 -0.01412 -0.05645
W3 0.00453 -0.00196 0.00861
W4 0.00673 0.00099 0.00961
W5 -0.06658 -0.07670 -0.07604
W6 -0.02069 0.03844 -0.05424

O26 moved by 0.01500 0.00000 0.00001
O1 -0.00140 0.01256 -0.00427
O2 -0.00051 0.00158 0.00212
O3 0.00443 -0.00219 -0.00064
O4 0.00200 0.00159 0.00089
O5 0.03388 0.02267 0.01283
O6 0.01392 -0.01490 0.00061
O7 -0.00267 -0.00046 0.00341
O8 -0.01027 0.02739 -0.02471
O9 0.02561 -0.01059 0.04401
O10 0.00054 -0.00208 0.00050
O11 -0.00028 0.00329 0.00073
O12 -0.02343 -0.01115 -0.00888
O13 0.03500 0.00893 -0.00656
O14 0.02844 -0.03295 0.01662
O15 -0.00199 -0.00174 -0.00301
O16 0.00260 0.00289 0.00265
O17 0.00362 0.00386 -0.01012
O18 0.00228 0.00214 0.00154
O19 0.02361 -0.00420 0.03762
O20 0.00369 -0.01150 0.01158
O21 0.00009 -0.00240 0.00121
O22 -0.00480 -0.00166 -0.00599
O23 0.03169 -0.01149 -0.07223
O24 0.00254 -0.00353 -0.00454
O25 -0.00342 0.00046 -0.00018
O26 -0.34061 0.00423 0.07615
Al1 0.00193 -0.01885 0.00122
Al2 0.00503 0.01611 0.00394
Al3 -0.02579 0.00468 -0.00034
Al4 -0.01784 0.00153 -0.00686
Zn1 -0.01881 -0.00061 0.00216
Zn2 0.00132 -0.00740 0.00335
W1 0.19163 -0.01172 -0.00086
W2 -0.00037 -0.00977 0.00927
W3 0.02812 0.04341 -0.02876
W4 0.00451 -0.00325 -0.05151
W5 0.00840 0.00311 -0.00149
W6 -0.00273 0.00202 -0.00150

O26 moved by -0.01500 0.00000 -0.00001
O1 0.00227 -0.02370 0.01192
O2 0.00163 0.00224 -0.00455
O3 0.00418 0.00098 -0.00424
O4 0.00174 0.00133 0.00686
O5 -0.03657 -0.02169 -0.01497
O6 -0.01697 0.01688 -0.00187
O7 0.00614 -0.00188 -0.00680
O8 0.01138 -0.02221 0.02422
O9 -0.02958 0.00605 -0.04723
O10 0.00054 -0.00058 -0.00130
O11 0.00285 -0.00166 0.00220
O12 0.02561 0.01191 0.00614
O13 -0.03755 -0.00848 0.00924
O14 -0.03145 0.03062 -0.01363
O15 0.00046 0.00028 0.00188
O16 -0.00058 -0.00182 -0.00005
O17 -0.00057 -0.00118 0.00458
O18 -0.00068 0.00131 -0.00414
O19 -0.02778 0.00420 -0.04173
O20 -0.00752 0.02102 -0.01803
O21 -0.00482 -0.00736 0.00606
O22 0.00328 0.00004 0.00351
O23 -0.02516 0.01247 0.06487
O24 -0.00459 0.00355 0.00419
O25 0.00260 0.00039 -0.00148
O26 0.35823 -0.00684 -0.08715
Al1 0.00022 0.01744 0.00174
Al2 -0.00481 -0.01602 -0.00534
Al3 0.01574 -0.00758 0.00010
Al4 0.01909 0.00009 0.00368
Zn1 0.01549 -0.00150 0.00601
Zn2 -0.00229 0.00214 -0.00654
W1 -0.20914 0.02081 0.01309
W2 -0.00100 0.00014 -0.00470
W3 -0.01869 -0.04659 0.03619
W4 0.00156 0.01359 0.04806
W5 -0.00821 -0.00309 0.00843
W6 -0.00509 0.00469 0.00074

O26 moved by 0.00729 0.01311 -0.00001
O1 0.00552 0.01796 -0.00236
O2 0.00187 0.00049 0.00338
O3 0.00369 -0.00056 -0.00095
O4 0.00291 0.00210 0.00198
O5 0.02136 0.00605 0.00200
O6 -0.00738 0.00000 0.00101
O7 -0.00067 -0.00140 0.00217
O8 0.01578 0.02431 -0.04520
O9 0.00025 -0.02189 0.00835
O10 -0.00015 -0.00025 0.00135
O11 0.00064 0.00378 -0.00010
O12 -0.02947 0.00789 0.03213
O13 0.02512 0.00158 -0.00689
O14 -0.00344 -0.01298 0.01050
O15 0.00329 0.01830 0.00183
O16 0.00074 0.00233 0.00172
O17 0.00198 0.00103 -0.00541
O18 0.00254 0.00144 -0.00128
O19 0.02738 0.00006 0.04792
O20 -0.00916 0.01624 -0.01793
O21 -0.00113 -0.00299 0.00049
O22 -0.00284 -0.00362 -0.00255
O23 0.01969 0.00138 -0.03439
O24 0.00170 -0.00040 -0.00199
O25 -0.00267 0.00180 -0.00319
O26 -0.16620 -0.14222 0.00415
Al1 -0.00606 -0.01418 0.00320
Al2 0.01011 0.00005 -0.00116
Al3 -0.01148 0.00733 -0.00142
Al4 -0.00693 -0.00600 -0.00271
Zn1 -0.00971 0.00604 0.00227
Zn2 -0.00103 -0.00385 0.00558
W1 0.07338 0.03864 0.00719
W2 -0.00140 -0.00728 0.00595
W3 0.03429 -0.00017 0.02670
W4 0.00671 0.05432 -0.04225
W5 0.00355 0.00485 -0.00045
W6 -0.00281 -0.00011 0.00035

O26 moved by -0.00729 -0.01311 0.00001
O1 -0.00434 -0.02834 0.01003
O2 -0.00083 0.00333 -0.00587
O3 0.00492 -0.00069 -0.00386
O4 0.00084 0.00078 0.00571
O5 -0.02364 -0.00429 -0.00369
O6 0.00415 0.00246 -0.00231
O7 0.00412 -0.00098 -0.00554
O8 -0.01558 -0.01924 0.04589
O9 -0.00462 0.01735 -0.01260
O10 0.00122 -0.00239 -0.00208
O11 0.00190 -0.00215 0.00313
O12 0.03060 -0.00699 -0.03395
O13 -0.02778 -0.00156 0.00948
O14 0.00125 0.00959 -0.00711
O15 -0.00476 -0.02066 -0.00304
O16 0.00129 -0.00119 0.00092
O17 0.00107 0.00165 -0.00009
O18 -0.00097 0.00203 -0.00121
O19 -0.03096 0.00022 -0.05052
O20 0.00542 -0.00713 0.01180
O21 -0.00363 -0.00663 0.00664
O22 0.00121 0.00201 0.00003
O23 -0.01226 -0.00112 0.02448
O24 -0.00367 0.00029 0.00151
O25 0.00178 -0.00092 0.00145
O26 0.16370 0.13928 -0.00939
Al1 0.00833 0.01246 -0.00015
Al2 -0.00956 0.00042 -0.00017
Al3 0.00117 -0.01020 0.00104
Al4 0.00778 0.00779 -0.00070
Zn1 0.00606 -0.00801 0.00600
Zn2 0.00017 -0.00159 -0.00881
W1 -0.07225 -0.03116 -0.00150
W2 -0.00006 -0.00228 -0.00129
W3 -0.02528 -0.00287 -0.01955
W4 0.00131 -0.04114 0.03907
W5 -0.00318 -0.00483 0.00734
W6 -0.00492 0.00670 -0.00114

O26 moved by 0.00228 0.00130 0.01477
O1 -0.00159 0.00091 -0.00570
O2 0.00407 0.00095 0.00558
O3 0.00353 -0.00078 -0.00131
O4 0.00202 0.00118 0.00330
O5 0.00765 0.00021 -0.00673
O6 -0.00234 0.00621 -0.00850
O7 0.00032 -0.00007 0.00309
O8 -0.01632 -0.01609 0.01920
O9 0.02823 -0.01068 0.03079
O10 0.00189 -0.00089 0.00431
O11 0.00114 -0.00129 0.00469
O12 -0.02058 0.02833 0.03478
O13 0.00038 -0.00383 -0.00544
O14 0.00690 -0.00122 -0.00618
O15 -0.00196 0.00644 -0.00522
O16 0.00148 0.00126 0.00159
O17 -0.00153 -0.00131 0.00349
O18 0.00115 0.00158 -0.00084
O19 0.00498 -0.00296 0.01368
O20 -0.00294 0.00424 -0.00338
O21 -0.00158 -0.00554 0.00664
O22 0.00053 -0.00041 0.00340
O23 0.00863 0.00045 -0.01409
O24 -0.00218 -0.00080 0.00215
O25 0.00059 -0.00302 0.00508
O26 0.02771 -0.05034 -0.21621
Al1 -0.00277 -0.00653 0.00356
Al2 0.00718 0.00211 -0.00764
Al3 -0.00376 -0.00217 0.00002
Al4 -0.00072 0.00066 -0.00217
Zn1 -0.00682 -0.00221 -0.00035
Zn2 0.00025 -0.00427 -0.00632
W1 -0.06960 0.01616 0.09442
W2 0.00044 -0.00009 -0.00727
W3 0.00928 -0.00390 0.04083
W4 0.02388 0.03936 0.03312
W5 -0.00313 0.00317 -0.00970
W6 -0.00448 0.00520 -0.00669

O26 moved by -0.00228 -0.00130 -0.01477
O1 0.00256 -0.01206 0.01341
O2 -0.00315 0.00282 -0.00825
O3 0.00507 -0.00047 -0.00350
O4 0.00174 0.00173 0.00446
O5 -0.00949 0.00152 0.00516
O6 -0.00085 -0.00380 0.00722
O7 0.00315 -0.00228 -0.00647
O8 0.01634 0.02078 -0.01910
O9 -0.03110 0.00602 -0.03360
O10 -0.00083 -0.00173 -0.00503
O11 0.00142 0.00295 -0.00173
O12 0.02155 -0.02623 -0.03599
O13 -0.00375 0.00380 0.00823
O14 -0.00926 -0.00213 0.00977
O15 0.00048 -0.00838 0.00411
O16 0.00059 -0.00012 0.00112
O17 0.00470 0.00405 -0.00913
O18 0.00036 0.00191 -0.00159
O19 -0.00937 0.00294 -0.01747
O20 -0.00090 0.00505 -0.00291
O21 -0.00313 -0.00409 0.00049
O22 -0.00217 -0.00123 -0.00599
O23 -0.00118 0.00022 0.00429
O24 0.00021 0.00071 -0.00269
O25 -0.00148 0.00405 -0.00696
O26 -0.02795 0.05091 0.21404
Al1 0.00517 0.00495 -0.00072
Al2 -0.00656 -0.00166 0.00631
Al3 -0.00664 -0.00077 -0.00054
Al4 0.00167 0.00119 -0.00139
Zn1 0.00314 0.00002 0.00864
Zn2 -0.00112 -0.00114 0.00311
W1 0.07076 -0.01047 -0.09045
W2 -0.00199 -0.00961 0.01204
W3 -0.00064 0.00152 -0.03398
W4 -0.01766 -0.02903 -0.03766
W5 0.00359 -0.00323 0.01677
W6 -0.00330 0.00132 0.00592

Al1 moved by 0.01500 0.00000 0.00001
O1 0.04210 0.00819 -0.01582
O2 0.03378 0.00498 -0.00978
O3 -0.01390 -0.00383 0.00725
O4 0.03623 -0.00964 0.00286
O5 0.03092 -0.00391 0.00121
O6 -0.02046 -0.00337 0.00952
O7 0.00212 -0.00247 0.00084
O8 0.00702 -0.00516 -0.00353
O9 -0.00624 -0.02212 -0.00430
O10 -0.00345 -0.01700 -0.00372
O11 0.00884 -0.00750 -0.00056
O12 -0.00038 0.00001 0.00315
O13 0.00516 0.00125 -0.00385
O14 -0.00681 0.00698 0.00040
O15 0.01413 -0.01473 -0.01713
O16 0.00894 -0.01651 -0.01733
O17 -0.00331 0.01027 -0.00431
O18 0.00778 0.00213 -0.00620
O19 0.00525 0.00228 0.00366
O20 -0.00658 0.00963 -0.00963
O21 -0.00542 -0.00076 -0.00567
O22 0.00393 0.00086 0.00369
O23 0.00354 0.00162 -0.00255
O24 -0.00221 0.00131 0.00213
O25 -0.00349 -0.01224 -0.00486
O26 0.00153 -0.00764 -0.00354
Al1 -0.22635 0.02983 0.04815
Al2 0.00441 -0.00206 -0.00149
Al3 0.02483 -0.03613 -0.00636
Al4 0.03328 -0.03873 -0.00881
Zn1 0.00057 -0.00194 0.00380
Zn2 -0.00433 -0.00416 0.00082
W1 -0.01549 -0.00228 -0.00640
W2 -0.01606 -0.01024 -0.00823
W3 0.04892 0.03498 0.04655
W4 -0.01773 0.03292 -0.02209
W5 -0.01338 0.03298 -0.01353
W6 0.04229 0.04221 0.04559

Al1 moved by -0.01500 0.00000 -0.00001
O1 -0.04135 -0.02082 0.02514
O2 -0.03241 -0.00001 0.00606
O3 0.02234 0.00261 -0.01189
O4 -0.03266 0.01226 0.00470
O5 -0.03261 0.00596 -0.00263
O6 0.01749 0.00570 -0.01102
O7 0.00136 0.00010 -0.00427
O8 -0.00651 0.01020 0.00338
O9 0.00229 0.01770 0.00047
O10 0.00450 0.01444 0.00295
O11 -0.00638 0.00924 0.00356
O12 0.00190 0.00111 -0.00527
O13 -0.00847 -0.00120 0.00662
O14 0.00438 -0.01018 0.00303
O15 -0.01063 0.01184 0.01896
O16 -0.01174 0.01869 0.01708
O17 0.00641 -0.00769 -0.00115
O18 -0.00630 0.00135 0.00377
O19 -0.00967 -0.00225 -0.00769
O20 0.00276 -0.00032 0.00330
O21 0.00070 -0.00893 0.01288
O22 -0.00555 -0.00251 -0.00621
O23 0.00387 -0.00088 -0.00674
O24 0.00021 -0.00139 -0.00262
O25 0.00264 0.01330 0.00315
O26 -0.00019 0.00977 0.00325
Al1 0.22855 -0.03107 -0.04564
Al2 -0.00391 0.00235 0.00012
Al3 -0.03555 0.03401 0.00593
Al4 -0.03188 0.03964 0.00533
Zn1 -0.00416 -0.00017 0.00445
Zn2 0.00347 -0.00119 -0.00407
W1 0.01682 0.00770 0.01066
W2 0.01475 0.00084 0.01311
W3 -0.04041 -0.03658 -0.03933
W4 0.02231 -0.02451 0.01688
W5 0.01373 -0.03329 0.02065
W6 -0.05016 -0.03584 -0.04691

Al1 moved by 0.00729 0.01311 -0.00001
O1 0.05634 0.02342 -0.02444
O2 0.04412 0.01503 -0.01487
O3 0.00013 -0.00173 0.00122
O4 -0.00679 0.03055 0.01060
O5 -0.01163 0.02091 0.00201
O6 -0.00585 0.00000 0.00230
O7 -0.01694 -0.01204 0.00054
O8 -0.00442 0.00362 -0.00454
O9 -0.00628 -0.01783 -0.00131
O10 -0.00099 -0.01239 0.00181
O11 -0.00358 0.00139 -0.00264
O12 -0.01602 -0.00890 0.00262
O13 0.01310 -0.00959 -0.00351
O14 -0.00206 -0.00615 0.00242
O15 0.00549 0.01830 -0.00348
O16 0.00473 0.01621 -0.00283
O17 0.00001 -0.00368 -0.00243
O18 0.01490 -0.00694 -0.00549
O19 0.00552 0.00228 0.00640
O20 -0.00385 0.00591 -0.00676
O21 -0.00362 -0.00319 -0.00119
O22 0.00472 0.00173 0.00789
O23 0.00863 -0.00291 -0.01337
O24 0.00449 -0.00422 -0.00841
O25 -0.01459 -0.01318 -0.00605
O26 -0.01479 -0.00764 -0.00409
Al1 -0.08264 -0.26815 0.03666
Al2 -0.00066 0.00369 -0.00100
Al3 -0.02670 -0.00330 -0.00637
Al4 -0.02417 -0.00133 -0.00855
Zn1 -0.00338 0.00195 0.00392
Zn2 -0.00285 -0.00800 0.00003
W1 0.02644 0.04799 0.04371
W2 0.02154 0.03917 0.04498
W3 0.03065 0.01007 0.02528
W4 -0.00809 0.06628 -0.04863
W5 -0.00362 0.06514 -0.04215
W6 0.02272 0.01753 0.01967

Al1 moved by -0.00729 -0.01311 0.00001
O1 -0.05869 -0.03882 0.03786
O2 -0.04032 -0.00778 0.00802
O3 0.00842 0.00045 -0.00603
O4 0.01172 -0.02994 -0.00473
O5 0.00887 -0.01706 -0.00203
O6 0.00276 0.00240 -0.00362
O7 0.02031 0.00961 -0.00392
O8 0.00482 0.00156 0.00445
O9 0.00233 0.01357 -0.00250
O10 0.00206 0.00971 -0.00259
O11 0.00615 0.00021 0.00560
O12 0.01763 0.01008 -0.00478
O13 -0.01646 0.00965 0.00628
O14 -0.00030 0.00286 0.00103
O15 -0.00670 -0.02019 0.00264
O16 -0.00289 -0.01515 0.00527
O17 0.00303 0.00635 -0.00305
O18 -0.01336 0.01040 0.00307
O19 -0.01006 -0.00227 -0.01052
O20 0.00007 0.00331 0.00052
O21 -0.00112 -0.00644 0.00831
O22 -0.00626 -0.00334 -0.01031
O23 -0.00120 0.00365 0.00404
O24 -0.00650 0.00415 0.00794
O25 0.01376 0.01410 0.00442
O26 0.01611 0.00984 0.00373
Al1 0.08533 0.26732 -0.03495
Al2 0.00113 -0.00331 -0.00038
Al3 0.01644 0.00008 0.00590
Al4 0.02504 0.00348 0.00510
Zn1 -0.00020 -0.00413 0.00435
Zn2 0.00197 0.00261 -0.00327
W1 -0.02517 -0.04220 -0.03896
W2 -0.02277 -0.04879 -0.04051
W3 -0.02232 -0.01204 -0.01869
W4 0.01289 -0.05845 0.04411
W5 0.00388 -0.06482 0.04863
W6 -0.03044 -0.01063 -0.02043

Al1 moved by 0.00228 0.00130 0.01477
O1 -0.03525 -0.02277 0.04749
O2 -0.02020 0.00180 0.02882
O3 -0.00384 -0.00431 0.00787
O4 -0.01011 0.02412 0.03892
O5 -0.01330 0.01370 0.02888
O6 -0.01051 -0.00298 0.01004
O7 0.00447 -0.00466 -0.01215
O8 0.00004 0.00056 -0.01352
O9 -0.00728 -0.00385 -0.00979
O10 -0.00537 -0.00268 -0.01201
O11 -0.00102 0.00007 -0.00906
O12 0.00576 -0.00104 -0.01297
O13 -0.00778 0.00313 0.01794
O14 -0.00122 -0.00788 0.00941
O15 0.00363 -0.00232 0.02046
O16 0.00088 -0.00321 0.02012
O17 0.00077 -0.00607 0.00467
O18 -0.00633 0.00461 0.01404
O19 -0.00964 -0.00205 -0.01795
O20 -0.00650 0.01151 -0.01549
O21 -0.00459 0.00295 -0.01151
O22 -0.00703 -0.00435 -0.01892
O23 0.00926 -0.00132 -0.02153
O24 0.00629 -0.00331 -0.01570
O25 -0.00044 -0.00045 -0.00019
O26 -0.00105 0.00137 0.00114
Al1 0.01584 -0.00945 -0.25063
Al2 0.00142 -0.00146 0.02997
Al3 -0.00768 -0.00810 -0.04772
Al4 -0.00282 -0.00620 -0.05098
Zn1 0.00016 -0.00365 0.02465
Zn2 -0.00310 -0.00248 0.01994
W1 0.01206 0.04240 0.03086
W2 0.00706 0.03501 0.03771
W3 0.03875 0.01559 0.03532
W4 0.01613 -0.03403 0.02909
W5 0.00959 -0.03874 0.02853
W6 0.03291 0.02056 0.03419

Al1 moved by -0.00228 -0.00130 -0.01477
O1 0.03448 0.00924 -0.03804
O2 0.02251 0.00369 -0.03270
O3 0.01245 0.00307 -0.01268
O4 0.01497 -0.02408 -0.03264
O5 0.01068 -0.00974 -0.02933
O6 0.00736 0.00532 -0.01136
O7 -0.00100 0.00228 0.00869
O8 0.00027 0.00448 0.01340
O9 0.00332 -0.00051 0.00601
O10 0.00642 0.00007 0.01118
O11 0.00365 0.00169 0.01202
O12 -0.00422 0.00218 0.01087
O13 0.00442 -0.00307 -0.01519
O14 -0.00117 0.00455 -0.00594
O15 -0.00252 0.00000 -0.01998
O16 -0.00145 0.00478 -0.01909
O17 0.00230 0.00879 -0.01017
O18 0.00784 -0.00114 -0.01644
O19 0.00519 0.00210 0.01392
O20 0.00271 -0.00226 0.00924
O21 -0.00014 -0.01259 0.01862
O22 0.00544 0.00268 0.01640
O23 -0.00185 0.00205 0.01225
O24 -0.00828 0.00325 0.01518
O25 -0.00042 0.00140 -0.00156
O26 0.00236 0.00084 -0.00138
Al1 -0.01317 0.00907 0.25351
Al2 -0.00092 0.00182 -0.03135
Al3 -0.00246 0.00501 0.04730
Al4 0.00355 0.00822 0.04749
Zn1 -0.00375 0.00149 -0.01638
Zn2 0.00220 -0.00286 -0.02320
W1 -0.01059 -0.03639 -0.02651
W2 -0.00843 -0.04495 -0.03296
W3 -0.03001 -0.01730 -0.02867
W4 -0.01158 0.04203 -0.03414
W5 -0.00916 0.03883 -0.02149
W6 -0.04101 -0.01401 -0.03495

Al2 moved by 0.01500 0.00000 0.00001
O1 -0.00256 -0.00946 0.00952
O2 -0.00153 0.01004 -0.00819
O3 0.00781 -0.00359 -0.01031
O4 0.00485 0.00922 0.01204
O5 -0.00004 0.00269 -0.00276
O6 0.00249 0.00285 -0.00436
O7 -0.01731 -0.00577 -0.00436
O8 0.00037 0.00538 0.00144
O9 -0.00254 0.00937 0.00060
O10 0.03262 0.01356 0.01023
O11 -0.01300 0.00950 -0.00023
O12 0.04610 0.00221 -0.01823
O13 -0.00641 0.00354 0.00649
O14 0.00131 -0.00064 -0.00098
O15 -0.00451 -0.00309 -0.00460
O16 -0.00344 -0.00263 -0.00528
O17 0.00338 -0.00665 0.00575
O18 0.00757 0.00117 -0.00643
O19 -0.01377 -0.00008 -0.00700
O20 0.01673 -0.00032 -0.00158
O21 -0.00299 -0.01524 0.00872
O22 0.01190 -0.00416 -0.00856
O23 0.04021 -0.00055 -0.01989
O24 0.02508 -0.00201 -0.00333
O25 -0.01829 0.00022 -0.00383
O26 0.00557 0.00964 0.00533
Al1 0.00536 -0.00408 0.00229
Al2 -0.23600 0.00635 0.00561
Al3 -0.01181 -0.00142 0.00003
Al4 -0.00413 0.00342 0.00141
Zn1 0.01619 0.01066 0.00415
Zn2 -0.00234 -0.00611 -0.00634
W1 -0.05239 -0.01143 0.01625
W2 0.05965 -0.00992 -0.04301
W3 0.01211 -0.02517 0.01986
W4 0.04768 -0.00402 -0.02792
W5 0.02324 -0.01751 0.05304
W6 0.02281 0.03404 0.02441

Al2 moved by -0.01500 0.00000 -0.00001
O1 0.00355 -0.00180 -0.00169
O2 0.00256 -0.00621 0.00569
O3 0.00078 0.00233 0.00546
O4 -0.00110 -0.00636 -0.00437
O5 -0.00173 -0.00099 0.00107
O6 -0.00560 -0.00049 0.00304
O7 0.02085 0.00343 0.00085
O8 0.00002 -0.00023 -0.00152
O9 -0.00139 -0.01364 -0.00438
O10 -0.02960 -0.01434 -0.00818
O11 0.01564 -0.00793 0.00315
O12 -0.04140 -0.00223 0.01223
O13 0.00305 -0.00351 -0.00371
O14 -0.00372 -0.00268 0.00448
O15 0.00296 0.00112 0.00342
O16 0.00556 0.00374 0.00801
O17 -0.00030 0.00938 -0.01135
O18 -0.00609 0.00233 0.00396
O19 0.00945 0.00014 0.00316
O20 -0.02055 0.01017 -0.00518
O21 -0.00176 0.00566 -0.00164
O22 -0.01329 0.00243 0.00625
O23 -0.03381 -0.00010 0.00950
O24 -0.03215 0.00223 0.00709
O25 0.01748 0.00073 0.00208
O26 -0.00426 -0.00741 -0.00560
Al1 -0.00296 0.00260 0.00057
Al2 0.23806 -0.00591 -0.00973
Al3 0.00149 -0.00156 -0.00044
Al4 0.00515 -0.00158 -0.00483
Zn1 -0.01997 -0.01311 0.00407
Zn2 0.00148 0.00087 0.00308
W1 0.05385 0.01730 -0.01145
W2 -0.06162 0.00037 0.04846
W3 -0.00368 0.02341 -0.01320
W4 -0.04318 0.01206 0.02249
W5 -0.02316 0.01724 -0.04583
W6 -0.03068 -0.02745 -0.02506

Al2 moved by 0.00729 0.01311 -0.00001
O1 0.00031 -0.00508 0.00498
O2 0.00091 0.00604 -0.00164
O3 0.00627 -0.00214 -0.01027
O4 0.00334 0.00605 0.00804
O5 -0.00336 -0.00387 -0.00636
O6 -0.00818 -0.00160 0.00539
O7 -0.00034 0.00120 -0.00332
O8 0.01467 -0.00701 -0.00530
O9 -0.00534 -0.01169 -0.00411
O10 0.02674 0.03770 0.01011
O11 -0.00976 0.00489 -0.00001
O12 0.01926 0.01767 -0.00078
O13 -0.00471 0.00045 0.00204
O14 -0.00187 0.00643 -0.00384
O15 0.00396 0.00228 0.00416
O16 -0.00611 -0.00387 -0.00413
O17 0.00201 -0.00312 0.00121
O18 -0.00043 0.00656 -0.00060
O19 -0.00624 0.00211 -0.00326
O20 0.00840 0.02181 0.00624
O21 -0.00726 -0.01839 0.00967
O22 0.01759 0.02930 0.01336
O23 0.03520 0.01280 -0.02588
O24 0.01472 0.01377 -0.00297
O25 -0.00641 0.01225 -0.00595
O26 0.01703 -0.00276 0.00275
Al1 0.00129 0.00217 0.00024
Al2 -0.10900 -0.17244 -0.01700
Al3 -0.00172 0.00499 -0.00309
Al4 0.00139 -0.00638 0.00011
Zn1 0.01957 0.01050 0.00192
Zn2 -0.00048 0.01828 -0.00251
W1 -0.05213 0.01350 0.06335
W2 0.02274 -0.01421 -0.01554
W3 -0.01658 0.03340 -0.02732
W4 0.01370 0.00274 -0.01304
W5 -0.01968 -0.05540 -0.00888
W6 0.03048 0.04108 0.03218

Al2 moved by -0.00729 -0.01311 0.00001
O1 0.00069 -0.00613 0.00281
O2 0.00012 -0.00217 -0.00088
O3 0.00233 0.00087 0.00541
O4 0.00044 -0.00312 -0.00028
O5 0.00156 0.00552 0.00465
O6 0.00506 0.00395 -0.00669
O7 0.00377 -0.00358 -0.00012
O8 -0.01434 0.01217 0.00525
O9 0.00144 0.00728 0.00032
O10 -0.02251 -0.03808 -0.00690
O11 0.01226 -0.00321 0.00293
O12 -0.01824 -0.01644 -0.00084
O13 0.00138 -0.00043 0.00075
O14 -0.00057 -0.00975 0.00737
O15 -0.00546 -0.00421 -0.00530
O16 0.00821 0.00497 0.00683
O17 0.00107 0.00578 -0.00671
O18 0.00198 -0.00308 -0.00188
O19 0.00185 -0.00209 -0.00074
O20 -0.01298 -0.01131 -0.01357
O21 0.00251 0.00887 -0.00277
O22 -0.01858 -0.03257 -0.01480
O23 -0.03075 -0.01588 0.01373
O24 -0.01712 -0.01359 0.00287
O25 0.00552 -0.01131 0.00422
O26 -0.01582 0.00493 -0.00301
Al1 0.00110 -0.00372 0.00260
Al2 0.11065 0.17438 0.01393
Al3 -0.00865 -0.00794 0.00264
Al4 -0.00044 0.00821 -0.00357
Zn1 -0.02351 -0.01269 0.00636
Zn2 -0.00025 -0.02391 -0.00067
W1 0.05406 -0.00754 -0.05913
W2 -0.02412 0.00460 0.02025
W3 0.02489 -0.03499 0.03375
W4 -0.00936 0.00543 0.00802
W5 0.01991 0.05533 0.01565
W6 -0.03813 -0.03455 -0.03254

Al2 moved by 0.00228 0.00130 0.01477
O1 0.00144 0.00235 -0.00948
O2 -0.00138 0.01403 -0.01677
O3 0.00959 -0.00191 -0.01890
O4 -0.00325 -0.00690 -0.01402
O5 -0.00772 -0.01156 -0.02034
O6 0.00779 0.00428 -0.01517
O7 -0.00258 0.00246 0.00350
O8 -0.00119 -0.00247 0.00689
O9 0.00359 0.00040 0.00394
O10 0.02822 0.02145 0.04264
O11 -0.00379 -0.00191 0.00350
O12 -0.01603 0.00605 0.03676
O13 0.00654 -0.00509 -0.01608
O14 -0.00711 0.00427 -0.01439
O15 -0.00835 -0.00734 -0.01763
O16 -0.00902 -0.00550 -0.01704
O17 -0.00116 0.01056 -0.01684
O18 0.00967 0.00026 -0.02062
O19 0.00055 0.00103 0.00501
O20 0.00515 -0.00228 0.01743
O21 -0.00307 -0.01594 0.01635
O22 -0.00126 -0.00614 0.01431
O23 0.01833 0.00051 0.00944
O24 -0.01238 0.00593 0.02588
O25 -0.00460 -0.00059 -0.00749
O26 0.00733 -0.00150 -0.00671
Al1 0.00082 -0.00070 0.03216
Al2 -0.03006 -0.03868 -0.30454
Al3 -0.00572 -0.00420 0.03205
Al4 0.00214 0.00077 0.03280
Zn1 0.00358 0.00036 -0.02348
Zn2 -0.00149 -0.00354 -0.02616
W1 -0.00874 0.05123 0.08177
W2 -0.02125 -0.00596 0.03439
W3 0.01578 -0.02457 0.03594
W4 -0.03119 0.00479 0.02283
W5 0.03582 -0.02780 0.07105
W6 0.02499 0.04384 0.03698

Al2 moved by -0.00228 -0.00130 -0.01477
O1 -0.00046 -0.01358 0.01727
O2 0.00239 -0.01018 0.01428
O3 -0.00105 0.00061 0.01409
O4 0.00703 0.00981 0.02180
O5 0.00591 0.01326 0.01862
O6 -0.01090 -0.00194 0.01383
O7 0.00601 -0.00481 -0.00691
O8 0.00157 0.00765 -0.00699
O9 -0.00755 -0.00475 -0.00775
O10 -0.02241 -0.02045 -0.03837
O11 0.00630 0.00355 -0.00056
O12 0.02068 -0.00596 -0.04170
O13 -0.00985 0.00512 0.01883
O14 0.00468 -0.00750 0.01785
O15 0.00685 0.00539 0.01646
O16 0.01114 0.00663 0.01980
O17 0.00426 -0.00788 0.01136
O18 -0.00819 0.00328 0.01818
O19 -0.00498 -0.00104 -0.00903
O20 -0.00985 0.01361 -0.02489
O21 -0.00168 0.00629 -0.00928
O22 0.00018 0.00357 -0.01598
O23 -0.01233 -0.00183 -0.02046
O24 0.00861 -0.00592 -0.02549
O25 0.00369 0.00154 0.00580
O26 -0.00609 0.00371 0.00640
Al1 0.00155 -0.00085 -0.02932
Al2 0.02569 0.03835 0.30223
Al3 -0.00468 0.00121 -0.03250
Al4 -0.00120 0.00111 -0.03624
Zn1 -0.00713 -0.00248 0.03181
Zn2 0.00062 -0.00178 0.02290
W1 0.01048 -0.04650 -0.07808
W2 0.01968 -0.00368 -0.02968
W3 -0.00744 0.02306 -0.02933
W4 0.03573 0.00338 -0.02789
W5 -0.03474 0.02712 -0.06351
W6 -0.03258 -0.03709 -0.03761

Al3 moved by 0.01500 0.00000 0.00001
O1 -0.00210 0.00167 0.00087
O2 -0.00660 0.00556 0.00264
O3 0.00803 -0.00519 -0.00461
O4 0.00572 0.01181 0.00779
O5 0.02660 -0.03343 -0.00357
O6 0.02456 0.03761 -0.01677
O7 -0.01902 -0.00587 -0.00221
O8 -0.01874 0.01248 -0.00087
O9 -0.00343 0.00649 0.00343
O10 -0.00062 -0.00248 0.00507
O11 -0.01014 0.01425 -0.00203
O12 -0.00925 -0.00344 -0.00314
O13 0.01743 -0.00514 -0.00199
O14 -0.00004 -0.01284 -0.00009
O15 -0.00972 -0.00077 -0.00455
O16 0.03580 -0.00305 0.00552
O17 0.07146 0.00677 0.03414
O18 -0.01094 -0.00455 0.02089
O19 -0.00402 0.00067 -0.00066
O20 0.00005 -0.00287 0.00417
O21 -0.00132 -0.00807 0.00654
O22 0.00094 0.00085 0.00552
O23 0.00853 -0.00234 -0.01339
O24 0.00879 -0.00043 -0.00968
O25 -0.01266 0.00044 0.00016
O26 -0.02008 0.00540 0.00409
Al1 0.03156 -0.04260 -0.00224
Al2 -0.00640 0.00785 -0.00086
Al3 -0.27879 0.03023 -0.03257
Al4 -0.01612 0.02084 0.00294
Zn1 -0.00549 0.00029 0.00502
Zn2 0.00003 -0.00719 -0.00217
W1 0.05567 0.04165 0.05228
W2 0.02005 -0.05834 0.04823
W3 0.05582 0.00436 -0.04252
W4 0.02532 -0.01262 -0.01585
W5 0.05294 0.00062 -0.03802
W6 -0.01384 0.00143 -0.01152

Al3 moved by -0.01500 0.00000 -0.00001
O1 0.00307 -0.01281 0.00692
O2 0.00764 -0.00188 -0.00498
O3 0.00047 0.00394 -0.00012
O4 -0.00197 -0.00889 -0.00003
O5 -0.02256 0.03388 0.00542
O6 -0.02871 -0.03765 0.01776
O7 0.02241 0.00347 -0.00117
O8 0.01903 -0.00726 0.00075
O9 -0.00054 -0.01086 -0.00725
O10 0.00168 -0.00017 -0.00580
O11 0.01268 -0.01267 0.00497
O12 0.01072 0.00450 0.00095
O13 -0.02069 0.00490 0.00470
O14 -0.00238 0.00954 0.00350
O15 0.00818 -0.00111 0.00334
O16 -0.03382 0.00384 -0.00305
O17 -0.07283 -0.00182 -0.04513
O18 0.01351 0.00868 -0.02398
O19 -0.00046 -0.00066 -0.00339
O20 -0.00383 0.01210 -0.01042
O21 -0.00343 -0.00155 0.00058
O22 -0.00253 -0.00246 -0.00802
O23 -0.00107 0.00306 0.00398
O24 -0.01079 0.00032 0.00923
O25 0.01181 0.00043 -0.00190
O26 0.02145 -0.00322 -0.00448
Al1 -0.02881 0.04031 0.00507
Al2 0.00689 -0.00747 -0.00052
Al3 0.26603 -0.03156 0.03236
Al4 0.01691 -0.01910 -0.00637
Zn1 0.00189 -0.00246 0.00324
Zn2 -0.00091 0.00180 -0.00107
W1 -0.05395 -0.03580 -0.04722
W2 -0.02142 0.04902 -0.04373
W3 -0.04730 -0.00625 0.04946
W4 -0.02036 0.02086 0.01081
W5 -0.05243 -0.00039 0.04462
W6 0.00638 0.00539 0.01092

Al3 moved by 0.00729 0.01311 -0.00001
O1 0.00559 -0.01620 0.00859
O2 -0.00336 0.01341 -0.00375
O3 -0.00235 -0.00981 -0.00258
O4 0.00737 -0.00242 0.00682
O5 0.01052 0.00690 0.00232
O6 0.03006 0.07505 -0.03345
O7 -0.00880 -0.00496 0.00281
O8 -0.01631 0.01379 0.00212
O9 0.00099 0.01831 0.00350
O10 -0.00341 -0.01537 -0.00014
O11 0.00416 -0.00496 -0.00243
O12 0.00710 0.00124 -0.00555
O13 0.01948 0.04641 0.00765
O14 -0.00667 -0.00597 -0.00327
O15 -0.01460 -0.00936 -0.00762
O16 -0.00515 0.02371 0.00246
O17 0.01221 0.01313 0.00286
O18 -0.03377 0.00833 0.03330
O19 -0.00454 -0.00217 -0.00880
O20 0.00089 -0.00687 0.00805
O21 -0.00349 -0.00142 -0.00225
O22 0.00280 0.00277 0.00764
O23 0.00489 0.00095 -0.00889
O24 0.00167 -0.00146 -0.00010
O25 -0.00893 -0.01118 -0.00011
O26 -0.00405 0.00899 0.00001
Al1 -0.01484 -0.00545 -0.00274
Al2 -0.00295 0.01032 -0.00378
Al3 -0.10937 -0.24054 -0.00852
Al4 0.01159 0.06015 -0.00267
Zn1 -0.00234 -0.00667 0.00500
Zn2 -0.00228 -0.00658 -0.00219
W1 0.03039 0.00606 0.03008
W2 -0.00569 -0.00334 -0.00285
W3 0.06551 -0.00370 -0.05280
W4 -0.03271 0.00859 0.02809
W5 0.05484 -0.00623 -0.03868
W6 0.01553 0.04661 0.04183

Al3 moved by -0.00729 -0.01311 0.00001
O1 -0.00463 0.00502 -0.00083
O2 0.00436 -0.00959 0.00126
O3 0.01081 0.00857 -0.00204
O4 -0.00351 0.00540 0.00103
O5 -0.01205 -0.00515 -0.00370
O6 -0.03802 -0.07828 0.03869
O7 0.01210 0.00256 -0.00621
O8 0.01666 -0.00862 -0.00222
O9 -0.00490 -0.02276 -0.00743
O10 0.00447 0.01274 -0.00057
O11 -0.00165 0.00664 0.00536
O12 -0.00556 -0.00007 0.00343
O13 -0.02394 -0.04311 -0.00254
O14 0.00415 0.00286 0.00657
O15 0.01318 0.00744 0.00644
O16 0.00802 -0.02460 -0.00135
O17 -0.00818 -0.01045 -0.00763
O18 0.03662 -0.00296 -0.03672
O19 0.00007 0.00217 0.00475
O20 -0.00468 0.01615 -0.01436
O21 -0.00124 -0.00824 0.00941
O22 -0.00438 -0.00436 -0.01009
O23 0.00252 -0.00020 -0.00042
O24 -0.00358 0.00141 -0.00044
O25 0.00797 0.01210 -0.00163
O26 0.00540 -0.00677 -0.00024
Al1 0.01713 0.00412 0.00561
Al2 0.00339 -0.00999 0.00241
Al3 0.10136 0.23948 0.00055
Al4 -0.01051 -0.05718 -0.00075
Zn1 -0.00122 0.00453 0.00329
Zn2 0.00140 0.00119 -0.00106
W1 -0.02885 -0.00087 -0.02554
W2 0.00427 -0.00670 0.00780
W3 -0.05744 0.00196 0.06003
W4 0.03739 -0.00050 -0.03319
W5 -0.05402 0.00616 0.04529
W6 -0.02292 -0.04011 -0.04301

Al3 moved by 0.00228 0.00130 0.01477
O1 0.00539 -0.01216 0.01290
O2 0.00331 -0.00160 0.00792
O3 -0.00259 -0.00467 0.00523
O4 0.00925 0.01265 0.02248
O5 0.01015 -0.01358 0.02544
O6 -0.01567 -0.03496 0.04016
O7 -0.00393 -0.00534 -0.01278
O8 0.00522 0.00395 -0.01054
O9 -0.00195 -0.00596 -0.01276
O10 -0.00341 -0.00525 -0.01000
O11 -0.00064 0.00837 -0.00849
O12 0.00522 -0.00226 -0.01134
O13 0.00479 0.02452 0.03757
O14 -0.00130 -0.00853 0.00953
O15 0.00605 0.00285 0.01274
O16 -0.00984 0.01395 0.03206
O17 0.06733 0.00766 0.05919
O18 0.01500 0.00890 0.01118
O19 -0.00669 -0.00288 -0.01489
O20 -0.00541 0.01364 -0.01738
O21 -0.00448 0.00129 -0.01302
O22 -0.00332 -0.00344 -0.01559
O23 0.00837 -0.00242 -0.02460
O24 0.01152 -0.00002 -0.02144
O25 -0.00236 -0.00068 -0.00157
O26 -0.00220 0.00109 0.00076
Al1 -0.00339 -0.00906 -0.04565
Al2 -0.00052 -0.00131 0.03151
Al3 -0.07309 -0.01056 -0.29136
Al4 0.00408 0.00706 -0.04608
Zn1 0.00039 -0.00171 0.02803
Zn2 -0.00410 -0.00310 0.01730
W1 0.03546 0.03283 0.03641
W2 0.01224 -0.06090 0.04819
W3 -0.03282 -0.01440 0.03441
W4 -0.02856 0.02610 0.02765
W5 -0.01682 0.00552 0.01879
W6 0.01930 0.03442 0.03799

Al3 moved by -0.00228 -0.00130 -0.01477
O1 -0.00439 0.00095 -0.00512
O2 -0.00229 0.00535 -0.01039
O3 0.01117 0.00344 -0.01001
O4 -0.00552 -0.00979 -0.01468
O5 -0.00907 0.01485 -0.02556
O6 0.01095 0.03549 -0.04070
O7 0.00743 0.00296 0.00932
O8 -0.00488 0.00121 0.01050
O9 -0.00191 0.00165 0.00899
O10 0.00449 0.00264 0.00922
O11 0.00320 -0.00677 0.01140
O12 -0.00370 0.00339 0.00924
O13 -0.00898 -0.02161 -0.03322
O14 -0.00113 0.00525 -0.00608
O15 -0.00755 -0.00477 -0.01391
O16 0.01264 -0.01524 -0.03087
O17 -0.07068 -0.00230 -0.06962
O18 -0.01319 -0.00527 -0.01412
O19 0.00224 0.00286 0.01087
O20 0.00164 -0.00444 0.01118
O21 -0.00026 -0.01084 0.02013
O22 0.00168 0.00180 0.01305
O23 -0.00100 0.00313 0.01528
O24 -0.01354 -0.00010 0.02097
O25 0.00153 0.00161 -0.00017
O26 0.00346 0.00116 -0.00099
Al1 0.00562 0.00767 0.04847
Al2 0.00105 0.00171 -0.03291
Al3 0.06783 0.00643 0.29409
Al4 -0.00312 -0.00543 0.04259
Zn1 -0.00401 -0.00043 -0.01973
Zn2 0.00326 -0.00230 -0.02057
W1 -0.03351 -0.02711 -0.03191
W2 -0.01386 0.05174 -0.04374
W3 0.04115 0.01258 -0.02785
W4 0.03306 -0.01779 -0.03271
W5 0.01720 -0.00545 -0.01168
W6 -0.02700 -0.02823 -0.03881

Al4 moved by 0.01500 0.00000 0.00001
O1 -0.00688 -0.00257 0.00879
O2 -0.00160 0.00999 -0.00380
O3 0.02159 0.02766 -0.01386
O4 0.03484 -0.02869 -0.00085
O5 0.00586 0.01053 0.00309
O6 0.00157 -0.00331 -0.00326
O7 -0.01324 -0.00579 -0.00262
O8 -0.00948 0.01434 -0.00361
O9 -0.00570 -0.00498 0.00111
O10 0.00023 0.00508 0.00530
O11 -0.01789 0.01036 -0.00095
O12 -0.01624 -0.00384 -0.00126
O13 0.00307 0.00276 0.01253
O14 0.07440 0.00981 0.03752
O15 0.03562 -0.00865 0.00251
O16 -0.00741 0.00006 -0.00246
O17 0.00115 -0.01049 -0.00555
O18 0.01561 -0.00176 -0.00126
O19 -0.00176 0.00117 0.00284
O20 0.00029 0.00024 -0.00169
O21 -0.00272 -0.01148 0.01135
O22 -0.00168 -0.00009 0.00178
O23 0.00980 -0.00136 -0.01661
O24 0.00620 -0.00416 -0.01051
O25 -0.01387 0.00388 0.00205
O26 -0.01785 0.00299 0.00135
Al1 0.03357 -0.04660 -0.00275
Al2 -0.00439 0.00382 0.00143
Al3 -0.02160 0.02037 0.00403
Al4 -0.29119 0.03566 -0.02906
Zn1 -0.00616 0.00404 0.00345
Zn2 0.00191 -0.00623 -0.00064
W1 0.02585 -0.05477 0.04704
W2 0.04725 0.03408 0.06175
W3 -0.00422 -0.00289 -0.00211
W4 0.05264 0.00780 -0.04044
W5 0.02494 -0.01916 -0.01848
W6 0.04742 0.01224 -0.04620

Al4 moved by -0.01500 0.00000 -0.00001
O1 0.00786 -0.00853 -0.00121
O2 0.00263 -0.00626 0.00129
O3 -0.01214 -0.02705 0.00712
O4 -0.03720 0.03290 0.00471
O5 -0.00766 -0.00886 -0.00477
O6 -0.00463 0.00567 0.00186
O7 0.01684 0.00350 -0.00076
O8 0.00990 -0.00914 0.00355
O9 0.00176 0.00064 -0.00494
O10 0.00084 -0.00770 -0.00606
O11 0.02055 -0.00877 0.00391
O12 0.01785 0.00500 -0.00092
O13 -0.00763 -0.00381 -0.00865
O14 -0.07091 -0.01525 -0.02842
O15 -0.03689 0.00683 -0.00360
O16 0.00952 0.00104 0.00521
O17 0.00193 0.01318 0.00014
O18 -0.01400 0.00517 -0.00134
O19 -0.00272 -0.00119 -0.00692
O20 -0.00406 0.00896 -0.00454
O21 -0.00201 0.00184 -0.00421
O22 0.00009 -0.00154 -0.00431
O23 -0.00236 0.00212 0.00721
O24 -0.00822 0.00413 0.01007
O25 0.01304 -0.00289 -0.00368
O26 0.01908 -0.00071 -0.00160
Al1 -0.03159 0.04592 0.00563
Al2 0.00489 -0.00345 -0.00277
Al3 0.01142 -0.02322 -0.00450
Al4 0.29335 -0.03407 0.02529
Zn1 0.00257 -0.00621 0.00482
Zn2 -0.00277 0.00087 -0.00260
W1 -0.02434 0.06008 -0.04233
W2 -0.04897 -0.04382 -0.05758
W3 0.01230 0.00103 0.00858
W4 -0.04807 0.00006 0.03581
W5 -0.02490 0.01902 0.02550
W6 -0.05524 -0.00549 0.04511

Al4 moved by 0.00729 0.01311 -0.00001
O1 -0.00328 0.00581 0.00153
O2 0.00525 -0.00807 0.00370
O3 0.02285 0.06022 -0.02845
O4 0.01755 0.01108 0.00808
O5 0.00575 -0.00294 0.00147
O6 -0.00923 -0.00906 -0.00106
O7 0.00610 -0.00047 -0.00655
O8 0.00238 -0.00217 -0.00643
O9 -0.00773 -0.02007 -0.00203
O10 0.00277 0.01449 0.00481
O11 -0.01527 0.01182 0.00202
O12 -0.01037 -0.00256 0.00313
O13 -0.01696 0.02310 0.02324
O14 0.01406 0.01115 0.00771
O15 -0.01001 0.04066 0.01040
O16 -0.01181 -0.00730 -0.00540
O17 -0.00370 -0.00296 -0.00954
O18 0.02822 0.02675 -0.00756
O19 0.00126 0.00314 0.00597
O20 -0.00419 0.00872 -0.00836
O21 -0.00306 -0.01483 0.01464
O22 -0.00340 -0.00368 -0.00830
O23 0.00551 -0.00103 -0.00616
O24 0.00061 0.00058 -0.00451
O25 -0.00111 0.01284 -0.00168
O26 -0.00763 -0.00524 0.00090
Al1 -0.01717 -0.00673 -0.00315
Al2 0.00014 -0.00659 0.00054
Al3 0.00423 0.05751 0.00043
Al4 -0.11093 -0.22960 -0.00782
Zn1 -0.00396 0.00590 0.00185
Zn2 0.00267 -0.00085 -0.00061
W1 -0.00466 0.00022 0.00165
W2 0.02503 -0.00433 0.03434
W3 0.02538 0.03792 0.04931
W4 0.05300 -0.00453 -0.04657
W5 -0.03721 0.00143 0.03013
W6 0.05883 -0.00031 -0.05174

Al4 moved by -0.00729 -0.01311 0.00001
O1 0.00428 -0.01703 0.00624
O2 -0.00420 0.01184 -0.00618
O3 -0.01060 -0.05709 0.01833
O4 -0.01393 -0.00822 -0.00056
O5 -0.00768 0.00456 -0.00322
O6 0.00621 0.01141 -0.00047
O7 -0.00259 -0.00193 0.00312
O8 -0.00194 0.00729 0.00638
O9 0.00380 0.01567 -0.00182
O10 -0.00171 -0.01704 -0.00547
O11 0.01791 -0.01019 0.00090
O12 0.01206 0.00373 -0.00529
O13 0.01108 -0.02626 -0.01808
O14 -0.01720 -0.01465 -0.00463
O15 0.00742 -0.04006 -0.00948
O16 0.01378 0.00842 0.00811
O17 0.00689 0.00547 0.00426
O18 -0.02590 -0.02541 0.00363
O19 -0.00571 -0.00317 -0.01007
O20 0.00040 0.00052 0.00211
O21 -0.00167 0.00513 -0.00743
O22 0.00181 0.00206 0.00578
O23 0.00188 0.00176 -0.00311
O24 -0.00260 -0.00067 0.00402
O25 0.00021 -0.01188 -0.00009
O26 0.00904 0.00746 -0.00115
Al1 0.01967 0.00494 0.00600
Al2 0.00030 0.00691 -0.00195
Al3 -0.01467 -0.06160 -0.00088
Al4 0.11213 0.23079 0.00737
Zn1 0.00039 -0.00804 0.00642
Zn2 -0.00352 -0.00451 -0.00265
W1 0.00609 0.00586 0.00259
W2 -0.02654 -0.00476 -0.02979
W3 -0.01736 -0.03947 -0.04224
W4 -0.04875 0.01272 0.04180
W5 0.03748 -0.00136 -0.02302
W6 -0.06626 0.00680 0.05050

Al4 moved by 0.00228 0.00130 0.01477
O1 0.00380 -0.00908 0.01295
O2 0.00545 -0.00539 0.00820
O3 0.00001 -0.02833 0.03398
O4 0.02161 -0.01104 0.03213
O5 0.00637 0.01106 0.01577
O6 -0.00884 -0.00238 0.00682
O7 0.00470 -0.00563 -0.01155
O8 0.00149 0.00717 -0.01268
O9 -0.00661 -0.00718 -0.01065
O10 -0.00004 -0.00438 -0.01271
O11 0.00335 0.00425 -0.00681
O12 -0.00048 -0.00217 -0.01232
O13 0.00418 0.00051 0.02381
O14 0.05682 0.01192 0.05013
O15 -0.01263 0.02795 0.03981
O16 0.00678 0.00625 0.01484
O17 0.00092 -0.00682 0.00574
O18 0.01418 0.00990 0.02146
O19 -0.00392 -0.00029 -0.01348
O20 -0.00717 0.01023 -0.01773
O21 -0.00274 0.00462 -0.01169
O22 -0.00597 -0.00543 -0.01761
O23 0.01029 -0.00022 -0.02802
O24 0.00508 -0.00428 -0.01822
O25 0.00069 -0.00105 -0.00057
O26 -0.00731 0.00244 0.00038
Al1 -0.00411 -0.01010 -0.04727
Al2 0.00285 0.00028 0.03366
Al3 -0.00132 0.00312 -0.04441
Al4 -0.06892 -0.01296 -0.28262
Zn1 -0.00131 -0.00259 0.02514
Zn2 -0.00349 -0.00364 0.01646
W1 0.02230 -0.05200 0.03927
W2 0.02915 0.02761 0.04593
W3 0.02787 0.02849 0.04527
W4 -0.01779 0.00998 0.01878
W5 -0.03388 0.01965 0.03148
W6 -0.04141 -0.01041 0.02626

Al4 moved by -0.00228 -0.00130 -0.01477
O1 -0.00281 -0.00211 -0.00520
O2 -0.00443 0.00918 -0.01068
O3 0.01004 0.02884 -0.03986
O4 -0.02120 0.01442 -0.02619
O5 -0.00815 -0.00938 -0.01748
O6 0.00570 0.00472 -0.00815
O7 -0.00115 0.00328 0.00810
O8 -0.00108 -0.00200 0.01266
O9 0.00265 0.00279 0.00686
O10 0.00104 0.00174 0.01193
O11 -0.00072 -0.00262 0.00969
O12 0.00203 0.00332 0.01020
O13 -0.00803 -0.00080 -0.02046
O14 -0.05382 -0.01693 -0.04330
O15 0.01030 -0.02695 -0.03926
O16 -0.00473 -0.00514 -0.01214
O17 0.00217 0.00952 -0.01121
O18 -0.01187 -0.00857 -0.02528
O19 -0.00047 0.00031 0.00947
O20 0.00338 -0.00110 0.01153
O21 -0.00200 -0.01423 0.01878
O22 0.00436 0.00383 0.01505
O23 -0.00288 0.00100 0.01866
O24 -0.00697 0.00426 0.01770
O25 -0.00153 0.00196 -0.00120
O26 0.00854 -0.00019 -0.00063
Al1 0.00670 0.00839 0.05016
Al2 -0.00230 0.00006 -0.03505
Al3 -0.00897 -0.00586 0.04401
Al4 0.06688 0.01393 0.27784
Zn1 -0.00231 0.00040 -0.01685
Zn2 0.00263 -0.00174 -0.01971
W1 -0.02056 0.05729 -0.03471
W2 -0.03118 -0.03728 -0.04136
W3 -0.01955 -0.02969 -0.03858
W4 0.02230 -0.00194 -0.02394
W5 0.03434 -0.01975 -0.02440
W6 0.03373 0.01704 -0.02693

Zn1 moved by 0.01500 0.00000 0.00001
O1 -0.00173 0.00011 -0.00182
O2 -0.00129 0.00068 0.00102
O3 0.00784 -0.00012 -0.00474
O4 0.00092 0.00183 0.00259
O5 0.00061 0.00505 0.00292
O6 0.00107 -0.00074 -0.00665
O7 0.02086 0.00051 -0.00848
O8 -0.01163 0.00794 0.00138
O9 0.03735 0.01699 0.03456
O10 0.00009 0.00443 0.00072
O11 -0.00089 0.00519 0.00146
O12 -0.01329 -0.00137 -0.00094
O13 0.00288 -0.00027 -0.00188
O14 -0.00049 -0.00590 0.00642
O15 -0.00358 -0.00170 -0.00520
O16 -0.00180 -0.00043 -0.00221
O17 0.00399 0.00053 -0.00270
O18 -0.00174 0.00399 0.00146
O19 -0.00122 -0.00710 -0.00686
O20 -0.00071 -0.00428 0.00056
O21 0.01481 -0.02295 0.01576
O22 -0.01003 -0.00106 -0.00572
O23 0.02921 0.01003 -0.00567
O24 0.01061 -0.00597 -0.01558
O25 -0.00226 0.00986 0.00261
O26 -0.01658 0.00162 -0.00258
Al1 0.00355 -0.00391 0.00335
Al2 0.01846 0.01494 0.00067
Al3 -0.00887 -0.00007 0.00248
Al4 -0.00388 0.00086 -0.00053
Zn1 -0.16031 0.01459 -0.04220
Zn2 0.01312 -0.00982 -0.00047
W1 0.04018 -0.00367 -0.03231
W2 -0.03371 -0.01834 0.00497
W3 0.02374 0.02260 0.02136
W4 0.02095 -0.01288 0.03671
W5 0.02440 -0.00524 -0.00973
W6 -0.00067 -0.01590 0.01525

Zn1 moved by -0.01500 0.00000 -0.00001
O1 0.00271 -0.01135 0.00959
O2 0.00230 0.00316 -0.00357
O3 0.00073 -0.00112 -0.00007
O4 0.00284 0.00106 0.00513
O5 -0.00241 -0.00338 -0.00460
O6 -0.00422 0.00310 0.00535
O7 -0.01831 -0.00216 0.00679
O8 0.01195 -0.00275 -0.00141
O9 -0.04353 -0.02339 -0.04196
O10 0.00097 -0.00712 -0.00149
O11 0.00350 -0.00357 0.00150
O12 0.01484 0.00248 -0.00112
O13 -0.00621 0.00031 0.00467
O14 -0.00192 0.00257 -0.00289
O15 0.00206 -0.00022 0.00403
O16 0.00388 0.00157 0.00491
O17 -0.00093 0.00221 -0.00286
O18 0.00328 -0.00051 -0.00394
O19 -0.00332 0.00727 0.00256
O20 -0.00307 0.01343 -0.00675
O21 -0.01946 0.01205 -0.00754
O22 0.00836 -0.00062 0.00305
O23 -0.01768 -0.00838 -0.00629
O24 -0.01244 0.00592 0.01506
O25 0.00141 -0.00899 -0.00438
O26 0.01773 0.00061 0.00234
Al1 -0.00117 0.00235 -0.00046
Al2 -0.01770 -0.01425 -0.00205
Al3 -0.00148 -0.00290 -0.00290
Al4 0.00486 0.00100 -0.00292
Zn1 0.15500 -0.01556 0.05447
Zn2 -0.01388 0.00424 -0.00274
W1 -0.03839 0.00932 0.03649
W2 0.03210 0.00859 -0.00031
W3 -0.01525 -0.02420 -0.01480
W4 -0.01607 0.02130 -0.04181
W5 -0.02395 0.00533 0.01699
W6 -0.00714 0.02260 -0.01610

Zn1 moved by 0.00729 0.01311 -0.00001
O1 0.00034 -0.00721 0.00540
O2 0.00023 0.00222 -0.00073
O3 0.00046 -0.00165 0.00043
O4 -0.00064 -0.00265 -0.00015
O5 0.00064 0.00426 0.00163
O6 0.00023 0.00038 -0.00658
O7 0.00616 0.00544 0.00196
O8 -0.00871 0.00651 -0.00053
O9 0.02766 0.01555 0.02243
O10 -0.00101 -0.00710 -0.00091
O11 0.00892 -0.00595 0.00128
O12 -0.00100 0.00163 -0.00264
O13 -0.00301 0.00344 0.00279
O14 -0.00131 -0.00472 0.00469
O15 -0.00614 -0.00400 -0.00493
O16 0.00438 0.00244 0.00488
O17 0.00100 0.00569 -0.00518
O18 -0.00081 0.00188 -0.00067
O19 0.00909 0.01823 0.00936
O20 -0.00324 -0.00581 -0.00011
O21 -0.00685 0.00405 0.00206
O22 -0.00398 0.00124 -0.00289
O23 0.02224 0.01119 -0.00638
O24 0.01009 -0.00492 -0.01954
O25 0.00426 -0.00320 0.00091
O26 -0.00729 0.00817 -0.00296
Al1 0.00156 0.00119 -0.00012
Al2 0.01962 0.01310 -0.00088
Al3 -0.00575 -0.00706 0.00087
Al4 0.00287 0.00536 -0.00357
Zn1 -0.06508 -0.07411 -0.01623
Zn2 -0.00277 -0.00370 0.00006
W1 0.02061 -0.00600 -0.01535
W2 -0.02822 0.00387 0.03907
W3 0.02935 0.02803 0.02660
W4 -0.01462 -0.02885 -0.01441
W5 0.00363 0.00054 0.00053
W6 -0.01297 0.02254 -0.02023

Zn1 moved by -0.00729 -0.01311 0.00001
O1 0.00065 -0.00401 0.00238
O2 0.00078 0.00159 -0.00180
O3 0.00812 0.00041 -0.00525
O4 0.00437 0.00554 0.00787
O5 -0.00245 -0.00261 -0.00333
O6 -0.00339 0.00199 0.00531
O7 -0.00246 -0.00789 -0.00551
O8 0.00915 -0.00139 0.00044
O9 -0.03400 -0.02058 -0.02919
O10 0.00202 0.00448 0.00012
O11 -0.00629 0.00756 0.00166
O12 0.00263 -0.00047 0.00048
O13 -0.00035 -0.00338 0.00001
O14 -0.00111 0.00144 -0.00121
O15 0.00463 0.00208 0.00378
O16 -0.00231 -0.00131 -0.00219
O17 0.00208 -0.00292 -0.00038
O18 0.00230 0.00164 -0.00179
O19 -0.01398 -0.01734 -0.01402
O20 -0.00051 0.01494 -0.00596
O21 0.00260 -0.01380 0.00555
O22 0.00234 -0.00287 0.00035
O23 -0.01312 -0.01052 -0.00400
O24 -0.01166 0.00508 0.01891
O25 -0.00508 0.00415 -0.00265
O26 0.00859 -0.00594 0.00272
Al1 0.00081 -0.00271 0.00301
Al2 -0.01872 -0.01272 -0.00056
Al3 -0.00456 0.00411 -0.00129
Al4 -0.00185 -0.00353 0.00014
Zn1 0.06160 0.07185 0.02841
Zn2 0.00181 -0.00162 -0.00332
W1 -0.01914 0.01170 0.01991
W2 0.02611 -0.01369 -0.03388
W3 -0.02111 -0.02962 -0.02026
W4 0.01927 0.03691 0.00960
W5 -0.00306 -0.00060 0.00643
W6 0.00522 -0.01590 0.01949

Zn1 moved by 0.00228 0.00130 0.01477
O1 -0.00175 0.00342 -0.00813
O2 0.00157 0.00613 -0.00875
O3 0.01022 0.00086 -0.01060
O4 -0.00242 -0.00715 -0.01094
O5 -0.00288 -0.00316 -0.01069
O6 0.00172 0.00019 -0.01247
O7 -0.01471 0.00454 0.01596
O8 -0.00654 0.00178 0.00277
O9 0.04610 0.01984 0.04499
O10 0.00314 0.00103 0.00381
O11 0.00010 -0.00228 0.00337
O12 -0.00252 0.00237 0.00164
O13 0.00367 -0.00008 -0.01334
O14 -0.00295 0.00242 -0.00526
O15 -0.00701 -0.00386 -0.01311
O16 -0.00396 -0.00354 -0.01003
O17 -0.00233 0.00434 -0.01455
O18 0.00677 -0.00147 -0.01181
O19 -0.00591 -0.01048 -0.00089
O20 -0.00056 -0.00194 0.00457
O21 0.01629 -0.02953 0.02477
O22 0.00133 0.00035 0.00586
O23 -0.00392 -0.00094 0.00366
O24 0.00101 -0.00430 -0.00223
O25 0.00218 -0.00109 -0.00608
O26 -0.00384 0.00082 -0.00479
Al1 0.00115 -0.00093 0.02205
Al2 0.00406 0.00040 -0.02803
Al3 -0.00473 -0.00140 0.02386
Al4 -0.00037 -0.00079 0.01951
Zn1 -0.06892 -0.00447 -0.17941
Zn2 0.00557 -0.00283 -0.01656
W1 -0.00552 0.00395 0.02304
W2 0.00103 0.03408 0.05096
W3 0.02626 0.02872 0.02775
W4 0.03332 -0.02180 0.04395
W5 -0.02415 0.00008 0.02067
W6 -0.00051 -0.01325 0.02442

Zn1 moved by -0.00228 -0.00130 -0.01477
O1 0.00274 -0.01469 0.01590
O2 -0.00055 -0.00232 0.00623
O3 -0.00167 -0.00209 0.00580
O4 0.00617 0.01001 0.01870
O5 0.00105 0.00483 0.00900
O6 -0.00480 0.00221 0.01113
O7 0.01628 -0.00594 -0.01776
O8 0.00698 0.00336 -0.00287
O9 -0.05515 -0.02709 -0.05272
O10 -0.00207 -0.00367 -0.00455
O11 0.00253 0.00386 -0.00040
O12 0.00414 -0.00124 -0.00380
O13 -0.00699 0.00007 0.01615
O14 0.00052 -0.00571 0.00872
O15 0.00548 0.00191 0.01191
O16 0.00603 0.00469 0.01273
O17 0.00540 -0.00169 0.00901
O18 -0.00527 0.00495 0.00937
O19 0.00126 0.01104 -0.00338
O20 -0.00321 0.01115 -0.01078
O21 -0.01979 0.01772 -0.01668
O22 -0.00293 -0.00196 -0.00837
O23 0.01161 0.00172 -0.01285
O24 -0.00278 0.00437 0.00179
O25 -0.00303 0.00203 0.00437
O26 0.00507 0.00142 0.00451
Al1 0.00124 -0.00060 -0.01917
Al2 -0.00359 -0.00006 0.02657
Al3 -0.00558 -0.00160 -0.02431
Al4 0.00143 0.00268 -0.02296
Zn1 0.07147 0.00473 0.18890
Zn2 -0.00649 -0.00252 0.01327
W1 0.00713 0.00173 -0.01853
W2 -0.00283 -0.04308 -0.04582
W3 -0.01799 -0.03042 -0.02110
W4 -0.02921 0.03053 -0.04916
W5 0.02456 -0.00008 -0.01366
W6 -0.00722 0.01976 -0.02522

Zn2 moved by 0.01500 0.00000 0.00001
O1 0.00120 -0.00729 0.00544
O2 0.00098 0.00114 -0.00293
O3 -0.00316 -0.00217 0.00367
O4 0.00268 0.00185 0.00477
O5 0.00167 0.00074 0.00131
O6 -0.00523 0.00028 0.00371
O7 -0.00219 -0.00239 -0.00163
O8 0.01939 -0.00224 -0.04872
O9 -0.00710 -0.00523 -0.00053
O10 -0.00303 -0.01320 -0.00110
O11 0.01050 0.01471 -0.01309
O12 0.00133 -0.00173 0.00007
O13 -0.00214 -0.00018 0.00217
O14 0.00023 -0.00365 0.00284
O15 -0.00107 0.00188 0.00374
O16 0.00634 0.00369 0.00752
O17 0.00175 0.00374 -0.00178
O18 0.00277 0.00004 -0.00311
O19 -0.00166 0.00001 -0.00272
O20 -0.00461 0.00614 -0.00109
O21 0.00159 -0.02320 0.03158
O22 0.00160 0.00731 -0.00171
O23 0.01212 0.00616 -0.01510
O24 0.00027 0.00235 -0.00083
O25 0.00171 -0.00672 -0.00226
O26 0.00247 -0.00055 0.00045
Al1 -0.00269 -0.00136 -0.00061
Al2 -0.00165 0.00101 -0.00154
Al3 -0.00470 -0.00383 -0.00382
Al4 0.00283 0.00315 -0.00538
Zn1 0.01162 -0.01107 0.00904
Zn2 -0.05510 -0.04354 0.07603
W1 -0.01885 0.01484 0.00611
W2 -0.00172 -0.01056 0.00604
W3 0.02250 -0.00339 -0.01774
W4 0.00342 0.00854 -0.00493
W5 0.00950 0.01901 0.01986
W6 -0.00361 0.04572 -0.05375

Zn2 moved by -0.01500 0.00000 -0.00001
O1 -0.00019 -0.00395 0.00237
O2 0.00005 0.00265 0.00044
O3 0.01177 0.00092 -0.00849
O4 0.00109 0.00106 0.00300
O5 -0.00347 0.00095 -0.00297
O6 0.00209 0.00209 -0.00501
O7 0.00569 -0.00003 -0.00180
O8 -0.01946 0.00728 0.04810
O9 0.00319 0.00086 -0.00319
O10 0.00410 0.01073 0.00032
O11 -0.00748 -0.01229 0.01539
O12 0.00025 0.00289 -0.00223
O13 -0.00121 0.00023 0.00065
O14 -0.00264 0.00036 0.00064
O15 -0.00041 -0.00383 -0.00490
O16 -0.00436 -0.00257 -0.00486
O17 0.00132 -0.00111 -0.00369
O18 -0.00127 0.00346 0.00066
O19 -0.00282 -0.00006 -0.00137
O20 0.00086 0.00306 -0.00506
O21 -0.00796 0.01403 -0.02417
O22 -0.00337 -0.00910 -0.00071
O23 -0.00482 -0.00541 0.00580
O24 -0.00224 -0.00243 0.00032
O25 -0.00264 0.00769 0.00052
O26 -0.00115 0.00282 -0.00068
Al1 0.00511 -0.00018 0.00345
Al2 0.00216 -0.00082 0.00019
Al3 -0.00566 0.00091 0.00336
Al4 -0.00186 -0.00133 0.00194
Zn1 -0.01537 0.00915 -0.00083
Zn2 0.05635 0.03759 -0.07895
W1 0.02050 -0.00935 -0.00155
W2 0.00013 0.00116 -0.00145
W3 -0.01438 0.00173 0.02415
W4 0.00113 -0.00028 -0.00012
W5 -0.00926 -0.01916 -0.01297
W6 -0.00383 -0.03971 0.05364

Zn2 moved by 0.00729 0.01311 -0.00001
O1 0.00046 -0.00628 0.00422
O2 -0.00056 0.00560 -0.00598
O3 -0.00322 -0.00430 0.00474
O4 0.00567 0.00143 0.00825
O5 0.00115 0.00253 0.00055
O6 -0.00269 0.00104 0.00185
O7 -0.01016 -0.00871 -0.00103
O8 0.01436 -0.00314 -0.03987
O9 -0.00485 -0.00310 0.00017
O10 -0.00681 -0.01716 -0.00105
O11 0.00301 0.06591 -0.05588
O12 -0.00469 -0.00324 0.00428
O13 0.00000 -0.00071 0.00152
O14 -0.00043 -0.00389 0.00362
O15 -0.00091 0.00126 0.00164
O16 0.00405 0.00601 0.00701
O17 0.00294 -0.00233 0.00240
O18 0.00671 -0.00292 -0.00696
O19 -0.00401 -0.00697 -0.00841
O20 -0.00194 0.00461 -0.00373
O21 -0.00058 -0.00494 0.01251
O22 0.00757 0.06615 0.01366
O23 0.00722 0.00044 0.00262
O24 0.00553 -0.00439 -0.00294
O25 -0.00899 -0.01537 0.00173
O26 -0.00264 0.00150 -0.00067
Al1 -0.00199 -0.00563 0.00116
Al2 -0.00380 0.02357 -0.00340
Al3 -0.00888 -0.00434 -0.00162
Al4 -0.00145 0.00558 -0.00423
Zn1 -0.00134 -0.00365 0.00717
Zn2 -0.06341 -0.17603 0.09468
W1 0.00350 0.00455 -0.01790
W2 -0.00974 0.02635 -0.01455
W3 0.00805 -0.00557 -0.00299
W4 0.01121 0.01229 0.00059
W5 0.03247 0.03634 0.04397
W6 0.02916 0.01755 -0.04722

Zn2 moved by -0.00729 -0.01311 0.00001
O1 0.00054 -0.00501 0.00366
O2 0.00157 -0.00182 0.00349
O3 0.01179 0.00303 -0.00952
O4 -0.00194 0.00147 -0.00050
O5 -0.00294 -0.00082 -0.00221
O6 -0.00045 0.00134 -0.00315
O7 0.01359 0.00632 -0.00244
O8 -0.01481 0.00743 0.04097
O9 0.00090 -0.00120 -0.00397
O10 0.00791 0.01453 0.00020
O11 0.00012 -0.06827 0.06378
O12 0.00627 0.00437 -0.00633
O13 -0.00340 0.00078 0.00134
O14 -0.00198 0.00059 -0.00014
O15 -0.00060 -0.00320 -0.00279
O16 -0.00197 -0.00488 -0.00431
O17 0.00012 0.00499 -0.00786
O18 -0.00521 0.00639 0.00449
O19 -0.00045 0.00707 0.00445
O20 -0.00181 0.00462 -0.00255
O21 -0.00448 -0.00468 -0.00521
O22 -0.00770 -0.06078 -0.01229
O23 0.00024 0.00043 -0.01198
O24 -0.00747 0.00429 0.00240
O25 0.00804 0.01618 -0.00342
O26 0.00395 0.00078 0.00048
Al1 0.00440 0.00412 0.00163
Al2 0.00414 -0.02289 0.00203
Al3 -0.00148 0.00136 0.00111
Al4 0.00247 -0.00370 0.00073
Zn1 -0.00216 0.00142 0.00115
Zn2 0.06195 0.16791 -0.10858
W1 -0.00207 0.00095 0.02226
W2 0.00822 -0.03588 0.01928
W3 0.00021 0.00381 0.00969
W4 -0.00665 -0.00418 -0.00586
W5 -0.03194 -0.03613 -0.03671
W6 -0.03696 -0.01072 0.04663

Zn2 moved by 0.00228 0.00130 0.01477
O1 0.00035 -0.00398 -0.00179
O2 -0.00063 0.00355 -0.00925
O3 0.01025 0.00153 -0.01090
O4 -0.00142 -0.00013 -0.00540
O5 -0.00562 -0.00198 -0.01284
O6 0.00621 0.00526 -0.01256
O7 -0.00165 0.00036 0.00063
O8 -0.03609 0.00357 0.14606
O9 0.00427 0.00298 0.00080
O10 0.00240 -0.00438 0.00259
O11 0.00348 -0.07416 0.06319
O12 0.00270 0.00393 0.00238
O13 0.00144 -0.00010 -0.00611
O14 -0.00496 0.00716 -0.00837
O15 -0.00289 -0.00606 -0.01265
O16 0.00133 -0.00233 -0.00987
O17 0.00105 0.00703 -0.01031
O18 0.00695 -0.00107 -0.01116
O19 -0.00307 -0.00397 -0.00137
O20 0.00170 0.00088 0.00285
O21 -0.00755 -0.00482 0.01594
O22 0.00665 0.03646 0.00809
O23 0.00393 0.00796 -0.00109
O24 -0.00290 0.00162 0.00579
O25 -0.00077 -0.00037 -0.00457
O26 0.00539 0.00642 -0.00606
Al1 0.00290 -0.00078 0.02236
Al2 -0.00499 0.00408 -0.02500
Al3 -0.00607 -0.00230 0.01832
Al4 0.00150 0.00225 0.01553
Zn1 0.00078 -0.00113 -0.01023
Zn2 0.06143 0.04859 -0.29823
W1 0.00637 -0.03267 0.04309
W2 0.00859 -0.02610 0.01700
W3 -0.03436 0.00565 0.02956
W4 -0.00011 0.00282 0.00502
W5 0.01435 0.02002 0.03276
W6 -0.04096 -0.00579 0.02579

Zn2 moved by -0.00228 -0.00130 -0.01477
O1 0.00065 -0.00723 0.00959
O2 0.00163 0.00018 0.00678
O3 -0.00166 -0.00277 0.00611
O4 0.00517 0.00308 0.01317
O5 0.00381 0.00363 0.01118
O6 -0.00931 -0.00291 0.01121
O7 0.00511 -0.00273 -0.00402
O8 0.04225 0.00214 -0.15920
O9 -0.00824 -0.00733 -0.00464
O10 -0.00131 0.00175 -0.00332
O11 -0.00133 0.07144 -0.05833
O12 -0.00113 -0.00282 -0.00454
O13 -0.00479 0.00015 0.00892
O14 0.00258 -0.01051 0.01185
O15 0.00136 0.00409 0.01147
O16 0.00081 0.00348 0.01255
O17 0.00203 -0.00435 0.00484
O18 -0.00544 0.00453 0.00872
O19 -0.00139 0.00399 -0.00270
O20 -0.00546 0.00830 -0.00909
O21 0.00272 -0.00488 -0.00880
O22 -0.00783 -0.03617 -0.01064
O23 0.00343 -0.00713 -0.00834
O24 0.00090 -0.00170 -0.00625
O25 -0.00012 0.00127 0.00284
O26 -0.00407 -0.00409 0.00581
Al1 -0.00046 -0.00079 -0.01948
Al2 0.00546 -0.00373 0.02363
Al3 -0.00434 -0.00063 -0.01876
Al4 -0.00051 -0.00040 -0.01899
Zn1 -0.00435 -0.00106 0.01855
Zn2 -0.06763 -0.05235 0.30668
W1 -0.00471 0.03864 -0.03893
W2 -0.01013 0.01647 -0.01242
W3 0.04271 -0.00722 -0.02296
W4 0.00465 0.00529 -0.01006
W5 -0.01383 -0.01979 -0.02580
W6 0.03274 0.01216 -0.02666

W1 moved by 0.01500 0.00000 0.00001
O1 -0.00646 -0.03422 0.02145
O2 0.00720 0.00406 -0.00619
O3 0.00378 0.00207 -0.00485
O4 0.00087 0.00326 0.00802
O5 0.08550 0.08128 0.05572
O6 -0.02355 0.00098 0.01032
O7 0.00464 -0.00104 -0.00669
O8 0.02924 -0.01284 -0.00323
O9 -0.03082 0.00264 -0.01878
O10 -0.00028 -0.00472 -0.01080
O11 0.00395 0.00109 -0.00364
O12 0.05166 0.01526 0.00982
O13 -0.04894 0.01510 0.01508
O14 0.04405 -0.10045 0.05113
O15 0.00018 0.01445 0.00980
O16 -0.00617 -0.00921 -0.00885
O17 -0.00232 -0.00099 0.00235
O18 0.00679 0.00283 -0.01541
O19 -0.02494 0.00696 -0.02713
O20 -0.00431 0.02481 -0.01882
O21 -0.00423 -0.01435 0.01298
O22 0.00997 -0.00225 -0.00282
O23 0.10706 -0.01161 -0.06855
O24 -0.00806 0.00824 0.01292
O25 0.00373 -0.00202 0.00115
O26 0.21104 -0.02909 -0.10538
Al1 -0.01499 0.03806 0.01205
Al2 -0.05336 -0.03127 0.00056
Al3 0.04988 0.00176 0.02589
Al4 0.02600 -0.01919 0.01797
Zn1 0.03783 -0.00019 -0.00841
Zn2 -0.02032 0.01164 0.00588
W1 -0.66703 0.05749 -0.00952
W2 0.00764 -0.00445 -0.00933
W3 0.07118 -0.09679 0.02227
W4 0.17588 0.06849 0.01179
W5 -0.01748 -0.00223 0.01683
W6 -0.00487 0.01645 0.00435

W1 moved by -0.01500 0.00000 -0.00001
O1 0.00746 0.02258 -0.01349
O2 -0.00609 -0.00018 0.00356
O3 0.00479 -0.00327 0.00002
O4 0.00292 -0.00034 -0.00006
O5 -0.08932 -0.08526 -0.06153
O6 0.02015 0.00150 -0.01149
O7 -0.00107 -0.00130 0.00320
O8 -0.02934 0.01894 0.00200
O9 0.02672 -0.00677 0.01466
O10 0.00134 0.00204 0.00987
O11 -0.00130 0.00059 0.00650
O12 -0.04888 -0.01277 -0.01080
O13 0.04612 -0.01545 -0.01178
O14 -0.04361 0.09731 -0.04734
O15 -0.00167 -0.01628 -0.01083
O16 0.00819 0.01029 0.01152
O17 0.00541 0.00364 -0.00764
O18 -0.00533 0.00056 0.01277
O19 0.02024 -0.00682 0.02286
O20 0.00050 -0.01535 0.01258
O21 -0.00053 0.00438 -0.00550
O22 -0.01140 0.00061 0.00020
O23 -0.10501 0.01384 0.06876
O24 0.00591 -0.00810 -0.01307
O25 -0.00447 0.00290 -0.00293
O26 -0.18980 0.02707 0.09419
Al1 0.01730 -0.03894 -0.00913
Al2 0.05288 0.03113 -0.00183
Al3 -0.05972 -0.00518 -0.02666
Al4 -0.02422 0.02098 -0.02142
Zn1 -0.04072 -0.00198 0.01668
Zn2 0.01903 -0.01660 -0.00899
W1 0.64862 -0.04566 0.01812
W2 -0.00911 -0.00525 0.01366
W3 -0.06161 0.09333 -0.01585
W4 -0.16910 -0.05866 -0.01625
W5 0.01768 0.00220 -0.00950
W6 -0.00300 -0.00970 -0.00511

W1 moved by 0.00729 0.01311 -0.00001
O1 -0.01038 -0.03986 0.02315
O2 0.00501 0.01056 -0.01555
O3 0.00027 -0.00684 0.00652
O4 0.00196 0.00018 0.00698
O5 0.12124 0.17382 0.10409
O6 -0.01158 -0.00143 -0.00320
O7 0.00317 0.00037 -0.00412
O8 0.04186 0.01783 -0.01916
O9 -0.00220 0.02383 -0.00641
O10 -0.00153 -0.00537 -0.01274
O11 -0.00013 -0.00475 0.00637
O12 0.00370 0.03624 0.02427
O13 -0.01389 0.02759 0.01241
O14 -0.05844 0.25203 -0.14871
O15 0.01696 -0.01970 -0.00489
O16 -0.01086 -0.01466 -0.01655
O17 -0.00069 0.00192 -0.00107
O18 0.00471 0.02025 0.00050
O19 -0.01922 -0.00082 -0.01385
O20 0.01079 -0.00876 -0.00451
O21 -0.00579 -0.00826 0.00954
O22 0.00341 0.00851 -0.00273
O23 0.03771 0.03298 -0.01851
O24 -0.00250 0.00233 0.00349
O25 -0.00096 -0.00057 0.00540
O26 0.08380 0.02914 -0.03914
Al1 -0.01091 0.06518 0.03764
Al2 -0.03846 0.00242 0.04377
Al3 0.05499 -0.01508 0.03502
Al4 -0.03747 0.01605 -0.03521
Zn1 0.01183 -0.00630 0.00028
Zn2 0.00051 0.00019 -0.03080
W1 -0.26768 -0.61093 0.04803
W2 0.00262 -0.00171 -0.00521
W3 -0.06803 0.00424 0.04400
W4 0.14987 0.01405 -0.03398
W5 -0.00458 -0.01707 0.00998
W6 0.01084 0.02240 -0.00514

W1 moved by -0.00729 -0.01311 0.00001
O1 0.01125 0.02910 -0.01546
O2 -0.00406 -0.00679 0.01317
O3 0.00833 0.00561 -0.01132
O4 0.00179 0.00278 0.00085
O5 -0.13387 -0.18498 -0.11893
O6 0.00860 0.00373 0.00195
O7 0.00034 -0.00271 0.00070
O8 -0.04118 -0.01340 0.01939
O9 -0.00190 -0.02815 0.00254
O10 0.00259 0.00272 0.01191
O11 0.00272 0.00646 -0.00348
O12 0.00176 -0.03127 -0.02293
O13 0.01040 -0.02773 -0.00948
O14 0.05003 -0.24614 0.14370
O15 -0.01861 0.01780 0.00374
O16 0.01299 0.01580 0.01936
O17 0.00379 0.00080 -0.00445
O18 -0.00313 -0.01697 -0.00307
O19 0.01476 0.00105 0.00981
O20 -0.01446 0.01791 -0.00156
O21 0.00109 -0.00158 -0.00221
O22 -0.00501 -0.01015 -0.00004
O23 -0.03089 -0.03323 0.00775
O24 0.00051 -0.00234 -0.00391
O25 0.00011 0.00152 -0.00715
O26 -0.08230 -0.02919 0.03738
Al1 0.01347 -0.06723 -0.03551
Al2 0.03831 -0.00224 -0.04476
Al3 -0.06583 0.01220 -0.03595
Al4 0.03859 -0.01454 0.03171
Zn1 -0.01504 0.00421 0.00780
Zn2 -0.00154 -0.00535 0.02791
W1 0.28140 0.62096 -0.02192
W2 -0.00412 -0.00809 0.00984
W3 0.07684 -0.00558 -0.03799
W4 -0.14402 -0.00635 0.02905
W5 0.00497 0.01719 -0.00279
W6 -0.01873 -0.01580 0.00431

W1 moved by 0.00228 0.00130 0.01477
O1 -0.00130 -0.03253 0.02961
O2 0.00294 0.01147 -0.02304
O3 0.01003 0.00566 -0.01533
O4 -0.00126 -0.00123 0.00042
O5 0.08394 0.10849 0.11162
O6 -0.02658 -0.00929 0.02603
O7 0.00798 -0.00206 -0.01038
O8 -0.02770 -0.00047 0.04406
O9 0.00010 0.00494 0.02022
O10 -0.00357 -0.00479 -0.01612
O11 0.00438 0.00589 -0.00862
O12 -0.02768 0.02090 0.07733
O13 -0.03898 0.01737 0.02574
O14 0.04098 -0.18090 0.14576
O15 0.00390 0.00808 0.01977
O16 -0.01262 -0.01422 -0.01946
O17 -0.00072 0.00639 -0.01007
O18 0.01034 -0.00043 -0.02648
O19 0.00965 -0.00044 0.02124
O20 0.00521 -0.01440 0.01846
O21 0.00043 0.00977 -0.02036
O22 -0.01833 -0.00741 -0.04115
O23 -0.10867 0.03774 0.20864
O24 0.00815 -0.00447 -0.01785
O25 0.00329 0.00254 -0.01150
O26 0.02390 0.00965 0.07817
Al1 -0.01009 0.06091 0.03174
Al2 0.00455 0.05953 0.07690
Al3 0.05528 0.00160 0.03239
Al4 0.04328 -0.02456 0.02963
Zn1 -0.03048 -0.00251 0.02855
Zn2 0.00134 -0.02584 0.03907
W1 -0.09903 -0.00790 -0.73361
W2 -0.00877 -0.00940 0.02776
W3 0.04649 -0.00218 -0.10893
W4 0.05787 -0.02553 -0.14425
W5 -0.00416 0.00250 0.07433
W6 -0.00413 -0.00284 0.03967

W1 moved by -0.00228 -0.00130 -0.01477
O1 0.00221 0.02138 -0.02186
O2 -0.00196 -0.00758 0.02055
O3 -0.00139 -0.00693 0.01048
O4 0.00498 0.00409 0.00720
O5 -0.09345 -0.11739 -0.11918
O6 0.02343 0.01153 -0.02723
O7 -0.00457 -0.00031 0.00698
O8 0.02749 0.00508 -0.04377
O9 -0.00393 -0.00925 -0.02374
O10 0.00460 0.00204 0.01524
O11 -0.00181 -0.00416 0.01150
O12 0.03124 -0.01690 -0.07647
O13 0.03599 -0.01725 -0.02298
O14 -0.04526 0.18627 -0.14326
O15 -0.00553 -0.00997 -0.02098
O16 0.01466 0.01533 0.02202
O17 0.00382 -0.00358 0.00438
O18 -0.00863 0.00373 0.02379
O19 -0.01382 0.00052 -0.02481
O20 -0.00879 0.02323 -0.02412
O21 -0.00507 -0.01938 0.02744
O22 0.01644 0.00580 0.03809
O23 0.10429 -0.03491 -0.20522
O24 -0.00993 0.00428 0.01714
O25 -0.00420 -0.00167 0.00972
O26 -0.02044 -0.00785 -0.07903
Al1 0.01245 -0.06271 -0.02863
Al2 -0.00409 -0.05747 -0.07695
Al3 -0.06601 -0.00468 -0.03259
Al4 -0.04231 0.02643 -0.03261
Zn1 0.02650 0.00037 -0.02029
Zn2 -0.00229 0.02000 -0.04185
W1 0.11854 0.01141 0.72977
W2 0.00722 -0.00035 -0.02279
W3 -0.03785 0.00107 0.11404
W4 -0.05376 0.03266 0.13744
W5 0.00483 -0.00227 -0.06722
W6 -0.00364 0.00944 -0.04022

W2 moved by 0.01500 0.00000 0.00001
O1 0.00523 -0.00355 -0.00191
O2 -0.00644 -0.02326 0.01616
O3 -0.01714 -0.00138 0.00876
O4 0.05524 0.03314 0.02569
O5 -0.00175 0.00252 0.00293
O6 -0.00306 0.00301 -0.00161
O7 0.10090 0.06125 0.04679
O8 0.00415 0.00276 -0.00636
O9 -0.00390 -0.00675 -0.01068
O10 -0.03385 -0.00221 -0.01600
O11 0.03935 -0.05031 0.02901
O12 0.00195 0.00121 -0.00470
O13 0.00162 0.00136 -0.01223
O14 -0.00344 -0.00346 0.00604
O15 -0.00804 -0.00984 -0.01041
O16 0.00290 0.01335 0.01309
O17 0.03341 -0.05799 0.02587
O18 -0.04851 0.01697 0.01459
O19 0.00207 -0.00046 -0.00761
O20 -0.00321 -0.00524 0.01001
O21 -0.00071 0.00769 -0.00878
O22 -0.02198 0.00650 -0.01847
O23 -0.00405 0.01081 0.00935
O24 0.27676 -0.01143 -0.22677
O25 0.00276 -0.00776 -0.02959
O26 0.00091 0.00019 0.00115
Al1 -0.01408 0.03277 0.00854
Al2 0.06059 -0.00666 -0.03025
Al3 0.01521 -0.01866 0.01122
Al4 0.04818 0.00402 0.02133
Zn1 -0.03449 -0.01370 0.01226
Zn2 -0.00132 -0.01244 0.00879
W1 0.00915 0.00201 -0.00701
W2 -0.67037 0.03322 0.10177
W3 0.00052 0.01379 0.00444
W4 -0.00903 0.00331 0.01315
W5 0.16208 0.05864 -0.00774
W6 0.06236 -0.07340 0.00913

W2 moved by -0.01500 0.00000 -0.00001
O1 -0.00430 -0.00773 0.00982
O2 0.00741 0.02766 -0.01885
O3 0.02603 0.00013 -0.01374
O4 -0.04963 -0.02735 -0.01560
O5 -0.00005 -0.00081 -0.00472
O6 -0.00006 -0.00066 0.00029
O7 -0.10090 -0.06872 -0.05451
O8 -0.00381 0.00241 0.00634
O9 -0.00003 0.00244 0.00698
O10 0.03505 -0.00052 0.01553
O11 -0.03587 0.05252 -0.02662
O12 -0.00047 -0.00009 0.00265
O13 -0.00493 -0.00128 0.01537
O14 0.00105 0.00020 -0.00274
O15 0.00670 0.00810 0.00952
O16 -0.00082 -0.01252 -0.01052
O17 -0.03150 0.06065 -0.03267
O18 0.04911 -0.01314 -0.01757
O19 -0.00659 0.00048 0.00366
O20 -0.00054 0.01459 -0.01642
O21 -0.00398 -0.01743 0.01596
O22 0.02060 -0.00810 0.01634
O23 0.01161 -0.01024 -0.01885
O24 -0.26324 0.00948 0.20631
O25 -0.00835 0.00945 0.03046
O26 0.00028 0.00207 -0.00138
Al1 0.01671 -0.03505 -0.00595
Al2 -0.06066 0.00718 0.02876
Al3 -0.02629 0.01579 -0.01200
Al4 -0.04803 -0.00160 -0.02464
Zn1 0.03132 0.01183 -0.00406
Zn2 0.00052 0.00710 -0.01226
W1 -0.00759 0.00362 0.01165
W2 0.66357 -0.04092 -0.07447
W3 0.00791 -0.01567 0.00212
W4 0.01387 0.00487 -0.01853
W5 -0.16322 -0.06021 0.01420
W6 -0.07089 0.08149 -0.00990

W2 moved by 0.00729 0.01311 -0.00001
O1 0.00420 0.00300 -0.01322
O2 -0.01274 -0.03246 0.01699
O3 -0.00356 0.00009 -0.00950
O4 0.07754 0.13182 0.09425
O5 -0.00118 -0.00103 0.00188
O6 -0.00596 -0.00615 0.00950
O7 0.05237 0.07702 0.05879
O8 -0.00172 -0.00245 0.00535
O9 -0.00601 -0.00775 -0.01259
O10 -0.00644 0.01908 -0.00571
O11 0.03438 0.02592 -0.02614
O12 0.00237 0.00275 -0.00318
O13 0.00100 0.01866 0.00337
O14 -0.00293 -0.00079 0.00338
O15 -0.01239 -0.01433 -0.01807
O16 0.01915 -0.02246 -0.00598
O17 -0.03386 0.21252 -0.14439
O18 -0.01510 0.02917 0.01237
O19 -0.00239 0.00631 -0.00745
O20 -0.00299 -0.00069 0.00550
O21 0.01711 -0.02182 -0.00092
O22 -0.02117 -0.00740 -0.01579
O23 0.00149 0.00354 0.00040
O24 0.11684 0.03457 -0.09755
O25 0.00179 0.04157 -0.01123
O26 -0.00354 0.00056 0.00541
Al1 -0.01117 0.06251 0.03729
Al2 0.02505 -0.01010 -0.01459
Al3 -0.04199 0.01801 -0.03981
Al4 0.05797 -0.01640 0.03481
Zn1 -0.02926 0.00814 0.04258
Zn2 -0.00604 0.02664 -0.01774
W1 0.00518 0.00547 -0.00664
W2 -0.29296 -0.59124 0.09813
W3 0.01875 0.01684 -0.00275
W4 0.00273 -0.01073 0.00942
W5 0.15565 0.00534 -0.04054
W6 -0.08019 -0.00372 0.05434

W2 moved by -0.00729 -0.01311 0.00001
O1 -0.00318 -0.01421 0.02093
O2 0.01383 0.03581 -0.01938
O3 0.01197 -0.00139 0.00480
O4 -0.06758 -0.11975 -0.07551
O5 -0.00060 0.00270 -0.00358
O6 0.00283 0.00854 -0.01089
O7 -0.05721 -0.08635 -0.06837
O8 0.00214 0.00755 -0.00542
O9 0.00211 0.00341 0.00890
O10 0.00766 -0.02172 0.00504
O11 -0.03285 -0.02347 0.02839
O12 -0.00083 -0.00163 0.00105
O13 -0.00439 -0.01848 -0.00041
O14 0.00052 -0.00250 0.00006
O15 0.01091 0.01246 0.01693
O16 -0.01703 0.02364 0.00875
O17 0.04093 -0.21795 0.14680
O18 0.01664 -0.02554 -0.01495
O19 -0.00213 -0.00630 0.00350
O20 -0.00080 0.00999 -0.01183
O21 -0.02188 0.01226 0.00799
O22 0.01962 0.00555 0.01325
O23 0.00602 -0.00289 -0.00988
O24 -0.11848 -0.03658 0.09582
O25 -0.00185 -0.04084 0.00935
O26 0.00483 0.00165 -0.00565
Al1 0.01345 -0.06373 -0.03394
Al2 -0.02493 0.01044 0.01357
Al3 0.03175 -0.02071 0.03945
Al4 -0.05671 0.01823 -0.03786
Zn1 0.02627 -0.01009 -0.03468
Zn2 0.00507 -0.03179 0.01427
W1 -0.00368 0.00025 0.01116
W2 0.29070 0.58821 -0.10462
W3 -0.01036 -0.01859 0.00941
W4 0.00193 0.01887 -0.01457
W5 -0.15714 -0.00523 0.04740
W6 0.07243 0.01021 -0.05530

W2 moved by 0.00228 0.00130 0.01477
O1 0.00318 0.00508 -0.02274
O2 -0.00553 -0.02629 0.02013
O3 -0.02689 -0.01098 0.02274
O4 0.05639 0.10753 0.13773
O5 -0.00431 -0.00159 -0.00382
O6 0.00424 0.00838 -0.01500
O7 0.00265 0.03766 0.09144
O8 0.00519 0.00465 -0.01066
O9 -0.00500 -0.00411 -0.01497
O10 0.00261 0.00698 0.01824
O11 -0.01907 -0.00949 0.05014
O12 0.00773 0.00051 -0.01033
O13 0.00533 -0.00081 -0.02853
O14 -0.00460 0.00281 -0.00358
O15 -0.01428 -0.01546 -0.02220
O16 0.00734 0.01244 0.02212
O17 0.03388 -0.17581 0.16024
O18 -0.04082 0.01989 0.02703
O19 -0.01567 -0.00470 -0.03093
O20 -0.00318 0.01649 -0.02177
O21 -0.00557 -0.01380 0.02651
O22 0.00691 0.00171 0.01679
O23 0.01341 -0.00680 -0.02656
O24 -0.20544 0.00678 0.22785
O25 0.04729 0.00907 0.04641
O26 0.00720 0.00123 -0.01020
Al1 -0.01217 0.06345 0.03791
Al2 -0.03589 0.00335 0.03361
Al3 0.03875 -0.03251 0.03869
Al4 0.07033 0.00307 0.03862
Zn1 -0.00525 0.03793 0.05314
Zn2 0.00258 -0.02178 0.01393
W1 -0.00930 0.00085 0.02757
W2 -0.02020 0.00678 -0.73770
W3 0.00430 -0.00081 0.04012
W4 0.00013 0.00187 0.06317
W5 0.07006 -0.03809 -0.13761
W6 0.04360 0.00455 -0.11754

W2 moved by -0.00228 -0.00130 -0.01477
O1 -0.00211 -0.01632 0.03031
O2 0.00654 0.02981 -0.02231
O3 0.03529 0.00965 -0.02733
O4 -0.04620 -0.09360 -0.12147
O5 0.00253 0.00332 0.00226
O6 -0.00739 -0.00594 0.01362
O7 -0.00365 -0.04436 -0.09771
O8 -0.00472 0.00046 0.01048
O9 0.00110 -0.00021 0.01118
O10 -0.00153 -0.00951 -0.01903
O11 0.02141 0.01204 -0.04747
O12 -0.00610 0.00064 0.00811
O13 -0.00881 0.00101 0.03157
O14 0.00220 -0.00613 0.00709
O15 0.01266 0.01340 0.02098
O16 -0.00516 -0.01127 -0.01914
O17 -0.02970 0.16878 -0.16326
O18 0.04162 -0.01625 -0.02920
O19 0.01129 0.00485 0.02716
O20 -0.00066 -0.00728 0.01553
O21 0.00086 0.00421 -0.01961
O22 -0.00862 -0.00340 -0.01947
O23 -0.00600 0.00760 0.01721
O24 0.21542 -0.00730 -0.23499
O25 -0.04762 -0.00821 -0.04762
O26 -0.00579 0.00105 0.00992
Al1 0.01445 -0.06413 -0.03505
Al2 0.03669 -0.00301 -0.03457
Al3 -0.04871 0.02940 -0.03931
Al4 -0.06849 -0.00109 -0.04193
Zn1 0.00188 -0.04063 -0.04521
Zn2 -0.00347 0.01659 -0.01707
W1 0.01075 0.00479 -0.02314
W2 0.00200 -0.01414 0.74016
W3 0.00403 -0.00084 -0.03340
W4 0.00434 0.00601 -0.06809
W5 -0.06913 0.03814 0.14420
W6 -0.05126 0.00188 0.11657

W3 moved by 0.01500 0.00000 0.00001
O1 -0.00644 -0.01846 0.01488
O2 -0.00236 0.00815 -0.01043
O3 0.01198 0.00031 -0.00863
O4 -0.00503 -0.00753 -0.00534
O5 -0.03554 0.00195 -0.01555
O6 0.28185 0.00523 -0.21049
O7 0.00588 -0.00412 -0.00771
O8 0.09957 0.00426 -0.04353
O9 0.04619 -0.00837 0.02434
O10 -0.00210 0.00386 -0.00474
O11 -0.00148 -0.00613 0.01326
O12 0.01439 0.01429 0.00341
O13 -0.00884 -0.02986 0.00623
O14 -0.00262 0.02911 -0.01024
O15 0.09038 0.02952 0.05796
O16 -0.00496 0.00599 0.01299
O17 0.00472 -0.01247 0.01148
O18 -0.00204 0.00152 -0.00166
O19 -0.00488 -0.01742 0.00262
O20 0.10383 -0.10261 0.10127
O21 -0.01041 -0.00306 0.00172
O22 0.00125 0.00940 0.00852
O23 -0.00988 0.01335 0.00214
O24 0.00164 0.00161 -0.00483
O25 0.00032 0.00198 -0.00145
O26 0.02394 0.02192 -0.00045
Al1 0.04554 0.00474 0.02866
Al2 0.00800 -0.02764 0.01221
Al3 0.04632 0.04017 -0.04950
Al4 -0.00770 0.02985 0.02092
Zn1 0.01764 0.01694 0.02200
Zn2 0.01782 -0.00844 -0.04262
W1 0.06671 -0.11592 0.04524
W2 -0.00439 0.01378 0.00135
W3 -0.74304 0.05073 0.07010
W4 -0.03001 0.06741 -0.04229
W5 -0.00648 -0.01076 0.00685
W6 0.00022 -0.00323 -0.00873

W3 moved by -0.01500 0.00000 -0.00001
O1 0.00735 0.00773 -0.00737
O2 0.00338 -0.00442 0.00805
O3 -0.00337 -0.00158 0.00384
O4 0.00884 0.01060 0.01327
O5 0.03381 -0.00056 0.01397
O6 -0.26826 -0.00110 0.18998
O7 -0.00245 0.00179 0.00438
O8 -0.10961 0.00463 0.04859
O9 -0.04941 0.00583 -0.02740
O10 0.00325 -0.00656 0.00408
O11 0.00410 0.00786 -0.01048
O12 -0.01284 -0.01330 -0.00569
O13 0.00562 0.03015 -0.00356
O14 0.00034 -0.03229 0.01385
O15 -0.09396 -0.03445 -0.06344
O16 0.00708 -0.00489 -0.01029
O17 -0.00166 0.01524 -0.01706
O18 0.00358 0.00195 -0.00076
O19 0.00049 0.01778 -0.00673
O20 -0.10821 0.10908 -0.10503
O21 0.00576 -0.00658 0.00541
O22 -0.00287 -0.01118 -0.01119
O23 0.01734 -0.01285 -0.01159
O24 -0.00376 -0.00175 0.00453
O25 -0.00119 -0.00106 -0.00027
O26 -0.02285 -0.02025 0.00037
Al1 -0.04377 -0.00630 -0.02644
Al2 -0.00779 0.02859 -0.01393
Al3 -0.05682 -0.04302 0.04881
Al4 0.00882 -0.02828 -0.02466
Zn1 -0.02135 -0.01915 -0.01376
Zn2 -0.01907 0.00319 0.04030
W1 -0.06605 0.12346 -0.04100
W2 0.00299 -0.02360 0.00321
W3 0.74868 -0.05511 -0.04801
W4 0.03498 -0.06027 0.03790
W5 0.00699 0.01092 0.00008
W6 -0.00814 0.00980 0.00799

W3 moved by 0.00729 0.01311 -0.00001
O1 -0.00704 -0.03418 0.02606
O2 -0.00211 0.01068 -0.01107
O3 0.01694 -0.00152 -0.01569
O4 -0.00856 -0.01201 -0.00936
O5 -0.01587 0.00766 -0.00149
O6 0.16541 0.04922 -0.15477
O7 0.00331 -0.00875 -0.01294
O8 -0.00637 0.04352 -0.00995
O9 0.07554 0.11874 0.08361
O10 0.00492 -0.00103 0.00363
O11 0.00011 -0.00242 0.00472
O12 0.02940 -0.01340 -0.00823
O13 -0.01600 -0.02697 0.01539
O14 0.01730 -0.02730 0.00497
O15 0.05184 0.05916 0.03548
O16 0.00059 0.00300 0.00656
O17 0.00270 -0.00821 0.00814
O18 -0.00091 0.00008 -0.00042
O19 -0.01644 -0.02253 -0.00650
O20 -0.04024 0.17206 -0.13636
O21 -0.01011 0.00262 -0.00688
O22 0.00020 0.00065 -0.00146
O23 -0.00615 -0.00583 -0.01000
O24 -0.00799 -0.00617 0.00702
O25 -0.00022 -0.00149 0.00013
O26 0.05166 -0.00887 -0.00711
Al1 0.05421 -0.00442 0.02501
Al2 -0.01723 0.03277 -0.01635
Al3 0.02460 0.01331 -0.03643
Al4 -0.00531 0.05473 0.03170
Zn1 0.02838 0.02531 0.03471
Zn2 0.00636 -0.00898 -0.01547
W1 -0.05012 -0.00476 0.03053
W2 0.01041 0.01494 -0.00105
W3 -0.31664 -0.55615 0.17404
W4 -0.00074 0.15217 -0.04313
W5 -0.00528 -0.00139 0.01016
W6 -0.01059 -0.00418 0.00276

W3 moved by -0.00729 -0.01311 0.00001
O1 0.00808 0.02272 -0.01800
O2 0.00311 -0.00682 0.00852
O3 -0.00827 0.00022 0.01079
O4 0.01214 0.01476 0.01692
O5 0.01407 -0.00584 -0.00019
O6 -0.16588 -0.04956 0.14936
O7 0.00017 0.00629 0.00937
O8 0.00767 -0.03901 0.00961
O9 -0.07279 -0.10940 -0.07827
O10 -0.00377 -0.00163 -0.00430
O11 0.00245 0.00400 -0.00172
O12 -0.02761 0.01454 0.00593
O13 0.01263 0.02711 -0.01251
O14 -0.01997 0.02467 -0.00145
O15 -0.05930 -0.06570 -0.04409
O16 0.00150 -0.00183 -0.00376
O17 0.00039 0.01087 -0.01356
O18 0.00241 0.00340 -0.00197
O19 0.01251 0.02290 0.00255
O20 0.04049 -0.16553 0.13579
O21 0.00530 -0.01213 0.01390
O22 -0.00178 -0.00223 -0.00103
O23 0.01344 0.00644 0.00050
O24 0.00589 0.00601 -0.00744
O25 -0.00064 0.00238 -0.00184
O26 -0.04981 0.01178 0.00668
Al1 -0.05163 0.00285 -0.02237
Al2 0.01756 -0.03194 0.01488
Al3 -0.03488 -0.01634 0.03583
Al4 0.00612 -0.05273 -0.03555
Zn1 -0.03141 -0.02716 -0.02574
Zn2 -0.00712 0.00356 0.01214
W1 0.05164 0.00940 -0.02532
W2 -0.01177 -0.02435 0.00574
W3 0.31599 0.54872 -0.17000
W4 0.00479 -0.14248 0.03724
W5 0.00561 0.00140 -0.00317
W6 0.00267 0.01067 -0.00353

W3 moved by 0.00228 0.00130 0.01477
O1 -0.00182 -0.03913 0.03421
O2 -0.00418 0.01735 -0.02032
O3 0.02242 -0.00362 -0.02872
O4 -0.00997 -0.01186 -0.01475
O5 0.00656 0.01403 0.01355
O6 -0.16982 -0.02856 0.20686
O7 0.00204 -0.00721 -0.01335
O8 0.00847 -0.02622 0.05145
O9 0.03785 0.02745 0.10203
O10 -0.00799 -0.00325 -0.01761
O11 0.00497 0.00438 -0.00988
O12 -0.00035 0.00429 0.02111
O13 -0.01856 -0.00423 0.02265
O14 0.01071 -0.03052 0.02065
O15 0.06239 0.02873 0.09623
O16 0.00184 -0.00526 -0.01163
O17 -0.00073 0.01527 -0.02040
O18 0.00385 0.00022 -0.00533
O19 0.00726 -0.00491 0.01698
O20 0.11045 -0.21389 0.26146
O21 -0.00791 0.00361 -0.01553
O22 -0.00355 -0.00673 -0.01328
O23 -0.00585 0.00558 0.01778
O24 0.01081 0.00422 -0.01874
O25 0.00054 0.00032 -0.00627
O26 -0.02372 0.04595 0.03728
Al1 0.05290 0.00072 0.03191
Al2 0.01564 -0.04308 0.03300
Al3 -0.04200 -0.03389 0.03271
Al4 -0.00616 0.06333 0.04171
Zn1 0.02107 0.02000 0.02916
Zn2 -0.01856 0.00043 0.02168
W1 0.02141 0.02506 -0.10760
W2 0.00106 -0.00834 0.03910
W3 -0.05187 0.11763 -0.78569
W4 -0.01987 0.07040 -0.12221
W5 0.00187 -0.00809 0.03259
W6 -0.01125 0.00983 0.04715

W3 moved by -0.00228 -0.00130 -0.01477
O1 0.00279 0.02818 -0.02671
O2 0.00529 -0.01371 0.01796
O3 -0.01399 0.00237 0.02404
O4 0.01381 0.01488 0.02254
O5 -0.00828 -0.01244 -0.01549
O6 0.17653 0.03209 -0.21260
O7 0.00142 0.00483 0.00997
O8 -0.00816 0.03113 -0.05109
O9 -0.03836 -0.02550 -0.10250
O10 0.00904 0.00064 0.01687
O11 -0.00239 -0.00276 0.01291
O12 0.00178 -0.00305 -0.02328
O13 0.01537 0.00439 -0.02008
O14 -0.01339 0.02784 -0.01745
O15 -0.07180 -0.03643 -0.10550
O16 0.00009 0.00643 0.01437
O17 0.00379 -0.01269 0.01498
O18 -0.00229 0.00325 0.00280
O19 -0.01167 0.00508 -0.02100
O20 -0.10823 0.20836 -0.25754
O21 0.00315 -0.01328 0.02273
O22 0.00201 0.00515 0.01087
O23 0.01326 -0.00479 -0.02713
O24 -0.01279 -0.00423 0.01828
O25 -0.00140 0.00060 0.00451
O26 0.02531 -0.04406 -0.03821
Al1 -0.05138 -0.00230 -0.02923
Al2 -0.01503 0.04308 -0.03451
Al3 0.03204 0.03122 -0.03292
Al4 0.00720 -0.06241 -0.04554
Zn1 -0.02450 -0.02199 -0.02099
Zn2 0.01756 -0.00583 -0.02510
W1 -0.01984 -0.01998 0.11298
W2 -0.00263 -0.00124 -0.03452
W3 0.04891 -0.10514 0.79157
W4 0.02471 -0.06258 0.11775
W5 -0.00158 0.00821 -0.02568
W6 0.00362 -0.00327 -0.04810

W4 moved by 0.01500 0.00000 0.00001
O1 0.06343 -0.10703 0.08132
O2 0.00069 0.00218 -0.00364
O3 0.00224 0.00049 -0.00199
O4 0.01277 -0.00644 0.00983
O5 -0.02799 -0.00878 -0.01699
O6 0.00542 0.01422 -0.00298
O7 0.01261 -0.00168 -0.01095
O8 0.00854 -0.02445 0.00987
O9 0.03135 0.03234 0.00681
O10 0.00333 0.00349 0.01233
O11 0.00757 -0.00400 0.00052
O12 0.09675 -0.02313 -0.06448
O13 0.09894 -0.02716 -0.04223
O14 -0.03653 0.01284 -0.01701
O15 0.00580 -0.02107 0.00159
O16 -0.00244 0.00152 -0.00464
O17 0.00817 0.00068 0.01025
O18 -0.01594 0.00370 0.01034
O19 0.20527 0.14157 0.23163
O20 -0.01654 0.01690 -0.00414
O21 -0.00344 -0.00335 0.00304
O22 0.00047 -0.00371 0.01463
O23 -0.03120 -0.00118 0.01314
O24 -0.00630 -0.00010 -0.00095
O25 0.00269 -0.00048 -0.00582
O26 0.00186 0.00282 0.02010
Al1 -0.01893 -0.00198 0.01886
Al2 0.04532 -0.01185 -0.04018
Al3 0.01767 -0.05424 -0.03045
Al4 0.05083 0.03101 -0.03270
Zn1 0.01665 -0.03063 0.03580
Zn2 0.00069 0.00681 -0.00503
W1 0.17207 0.07425 0.02565
W2 -0.01216 0.00208 0.00149
W3 -0.02827 0.01390 -0.01576
W4 -0.65848 -0.02607 -0.20960
W5 -0.00463 -0.00114 -0.00214
W6 -0.00831 -0.00230 0.00445

W4 moved by -0.01500 0.00000 -0.00001
O1 -0.06118 0.09554 -0.07297
O2 0.00035 0.00162 0.00117
O3 0.00636 -0.00174 -0.00280
O4 -0.00890 0.00921 -0.00234
O5 0.02638 0.01067 0.01540
O6 -0.00868 -0.01187 0.00171
O7 -0.00923 -0.00073 0.00758
O8 -0.00808 0.02975 -0.01009
O9 -0.03560 -0.03491 -0.01119
O10 -0.00232 -0.00616 -0.01326
O11 -0.00509 0.00572 0.00246
O12 -0.10661 0.02485 0.07052
O13 -0.09232 0.02334 0.03685
O14 0.03424 -0.01601 0.02059
O15 -0.00719 0.01894 -0.00248
O16 0.00448 -0.00039 0.00735
O17 -0.00511 0.00202 -0.01572
O18 0.01764 -0.00021 -0.01296
O19 -0.20495 -0.13553 -0.22371
O20 0.01298 -0.00772 -0.00207
O21 -0.00134 -0.00623 0.00402
O22 -0.00211 0.00210 -0.01737
O23 0.03882 0.00204 -0.02257
O24 0.00439 0.00001 0.00036
O25 -0.00362 0.00142 0.00407
O26 -0.00107 -0.00164 -0.02125
Al1 0.02116 -0.00021 -0.01565
Al2 -0.04554 0.01235 0.03964
Al3 -0.02800 0.05136 0.02983
Al4 -0.04988 -0.02931 0.02884
Zn1 -0.02037 0.02863 -0.02727
Zn2 -0.00159 -0.01233 0.00184
W1 -0.17291 -0.07031 -0.02177
W2 0.01072 -0.01157 0.00340
W3 0.03675 -0.01572 0.02223
W4 0.66156 0.03307 0.19351
W5 0.00513 0.00114 0.00923
W6 0.00068 0.00885 -0.00518

W4 moved by 0.00729 0.01311 -0.00001
O1 -0.06691 0.25308 -0.13875
O2 -0.00056 0.00117 -0.00337
O3 0.00418 0.00012 -0.00387
O4 -0.00197 0.00749 0.01740
O5 -0.01882 -0.02129 -0.01477
O6 0.00599 -0.00533 -0.01519
O7 0.00869 0.00361 -0.00663
O8 -0.01709 -0.01805 0.00920
O9 0.00381 0.02282 -0.01157
O10 0.00369 0.00145 0.00536
O11 0.00448 -0.00182 -0.00130
O12 0.08432 0.02033 -0.04076
O13 0.00151 0.04230 0.02208
O14 -0.01799 0.01321 -0.01069
O15 -0.02987 -0.02696 -0.01261
O16 0.00679 -0.00412 0.00656
O17 0.00361 0.00566 -0.00431
O18 -0.00575 0.00239 0.00141
O19 0.19892 0.20391 0.23784
O20 -0.00792 -0.00581 0.00477
O21 0.00039 -0.00832 0.00974
O22 0.00050 -0.00053 0.00882
O23 -0.01323 0.00772 0.01759
O24 -0.00549 0.00103 -0.00052
O25 0.00362 0.00341 -0.00120
O26 -0.00741 0.05181 0.03514
Al1 0.01627 0.04703 -0.03215
Al2 0.01525 -0.00309 -0.01845
Al3 -0.00870 -0.01418 0.00578
Al4 0.02816 0.00467 -0.01104
Zn1 -0.00778 -0.03961 0.00061
Zn2 0.00395 0.00798 -0.00543
W1 0.13880 0.01753 -0.01859
W2 -0.00694 -0.01587 0.00141
W3 0.04453 0.12188 0.03459
W4 -0.34235 -0.67264 -0.06450
W5 -0.00495 -0.00513 0.00197
W6 -0.01376 0.00218 -0.00460

W4 moved by -0.00729 -0.01311 0.00001
O1 0.06147 -0.25355 0.13777
O2 0.00163 0.00257 0.00098
O3 0.00435 -0.00133 -0.00083
O4 0.00578 -0.00452 -0.00989
O5 0.01731 0.02314 0.01325
O6 -0.00951 0.00758 0.01417
O7 -0.00535 -0.00606 0.00332
O8 0.01775 0.02318 -0.00958
O9 -0.00749 -0.02966 0.00908
O10 -0.00266 -0.00407 -0.00615
O11 -0.00202 0.00358 0.00430
O12 -0.08427 -0.01798 0.03989
O13 -0.00467 -0.04145 -0.01892
O14 0.01599 -0.01669 0.01436
O15 0.02794 0.02456 0.01193
O16 -0.00484 0.00528 -0.00394
O17 -0.00061 -0.00304 -0.00124
O18 0.00748 0.00105 -0.00402
O19 -0.19324 -0.19886 -0.22494
O20 0.00402 0.01533 -0.01127
O21 -0.00519 -0.00126 -0.00275
O22 -0.00213 -0.00114 -0.01152
O23 0.02094 -0.00708 -0.02716
O24 0.00359 -0.00110 0.00006
O25 -0.00457 -0.00250 -0.00055
O26 0.00571 -0.05411 -0.03878
Al1 -0.01455 -0.04893 0.03497
Al2 -0.01489 0.00355 0.01741
Al3 -0.00164 0.01181 -0.00611
Al4 -0.02759 -0.00369 0.00753
Zn1 0.00420 0.03830 0.00760
Zn2 -0.00488 -0.01348 0.00238
W1 -0.13990 -0.01135 0.02321
W2 0.00558 0.00636 0.00339
W3 -0.03566 -0.12531 -0.02758
W4 0.35026 0.67130 0.05068
W5 0.00539 0.00525 0.00504
W6 0.00621 0.00431 0.00385

W4 moved by 0.00228 0.00130 0.01477
O1 0.08431 -0.19131 0.17811
O2 0.00125 0.00677 -0.00870
O3 0.00779 0.00079 -0.00765
O4 0.00040 -0.00541 -0.01919
O5 0.00624 0.01252 0.00802
O6 -0.01685 -0.00583 0.02622
O7 0.00503 -0.00742 -0.02937
O8 0.00438 -0.00851 0.02322
O9 0.02617 0.05167 0.03953
O10 -0.00126 -0.00398 -0.01333
O11 -0.00038 0.00358 -0.01171
O12 -0.00089 0.02831 0.07308
O13 -0.04216 0.02919 0.08806
O14 0.01112 -0.00499 0.01445
O15 0.02800 0.01207 0.02568
O16 -0.00739 0.00015 -0.01181
O17 -0.00374 0.00755 -0.02332
O18 0.01342 -0.00174 -0.01566
O19 0.28783 0.22197 0.40079
O20 0.00315 -0.00296 0.00956
O21 -0.00447 -0.00122 -0.00535
O22 -0.00116 -0.00149 -0.01219
O23 -0.01140 0.01200 0.03006
O24 0.00306 -0.00214 -0.01561
O25 -0.00357 -0.00205 -0.01269
O26 -0.04969 -0.01275 0.04947
Al1 -0.01849 -0.03742 0.03831
Al2 -0.01836 0.00055 0.02225
Al3 -0.01612 0.03347 0.02589
Al4 -0.02894 -0.02443 0.02402
Zn1 0.03850 -0.04331 0.05096
Zn2 -0.00224 0.00436 0.00504
W1 0.04654 -0.03135 -0.13640
W2 0.01304 -0.00021 0.06495
W3 -0.03478 -0.01053 -0.10748
W4 -0.31075 -0.03362 -0.83487
W5 -0.00890 0.00195 0.03848
W6 0.00127 0.00579 0.02911

W4 moved by -0.00228 -0.00130 -0.01477
O1 -0.08620 0.19047 -0.17303
O2 -0.00021 -0.00291 0.00609
O3 0.00085 -0.00201 0.00275
O4 0.00328 0.00823 0.02682
O5 -0.00814 -0.01105 -0.01000
O6 0.01381 0.00829 -0.02767
O7 -0.00150 0.00506 0.02575
O8 -0.00390 0.01354 -0.02326
O9 -0.02992 -0.05561 -0.04272
O10 0.00239 0.00137 0.01262
O11 0.00297 -0.00201 0.01463
O12 0.00091 -0.02703 -0.07399
O13 0.04369 -0.03033 -0.08775
O14 -0.01355 0.00195 -0.01118
O15 -0.02945 -0.01407 -0.02691
O16 0.00945 0.00087 0.01447
O17 0.00680 -0.00481 0.01790
O18 -0.01191 0.00521 0.01311
O19 -0.26877 -0.20511 -0.38004
O20 -0.00693 0.01217 -0.01567
O21 -0.00031 -0.00840 0.01250
O22 -0.00041 -0.00014 0.00973
O23 0.01839 -0.01127 -0.03907
O24 -0.00515 0.00207 0.01506
O25 0.00281 0.00300 0.01100
O26 0.04938 0.01332 -0.05132
Al1 0.02100 0.03626 -0.03506
Al2 0.01890 -0.00022 -0.02395
Al3 0.00610 -0.03669 -0.02609
Al4 0.03022 0.02624 -0.02716
Zn1 -0.04140 0.04045 -0.04225
Zn2 0.00138 -0.00966 -0.00841
W1 -0.04453 0.03750 0.14117
W2 -0.01451 -0.00927 -0.06025
W3 0.04289 0.00879 0.11397
W4 0.29162 0.01711 0.80931
W5 0.00905 -0.00208 -0.03134
W6 -0.00915 0.00080 -0.02982

W5 moved by 0.01500 0.00000 0.00001
O1 0.00031 -0.00528 0.00109
O2 0.05375 -0.09079 0.06065
O3 0.01783 0.01313 -0.00835
O4 -0.01583 -0.00593 -0.01418
O5 0.00954 -0.00542 0.00852
O6 -0.00308 0.00174 -0.00124
O7 0.05331 -0.03613 -0.05938
O8 0.00662 -0.00274 -0.00493
O9 0.00278 0.00142 0.00701
O10 0.03611 0.02170 0.01726
O11 0.00659 -0.03464 0.01404
O12 0.00917 0.00221 -0.00901
O13 -0.01950 0.00259 0.01432
O14 0.00744 -0.00232 0.01521
O15 -0.00345 -0.00029 -0.00597
O16 0.00184 -0.02064 -0.00234
O17 -0.03671 0.01364 -0.02653
O18 0.13279 -0.03393 -0.06515
O19 0.00114 -0.00150 0.01061
O20 -0.00308 0.00640 -0.00301
O21 -0.01494 -0.00068 0.01261
O22 0.10214 0.05704 0.11659
O23 -0.00391 0.00012 -0.00868
O24 -0.03828 -0.00026 0.01912
O25 0.06672 0.03875 0.05312
O26 0.00900 0.00036 -0.00474
Al1 -0.01228 0.00284 0.01263
Al2 0.02344 -0.03545 0.03452
Al3 0.04753 0.03147 -0.02833
Al4 0.02542 -0.05566 -0.03510
Zn1 0.02257 -0.01077 -0.02370
Zn2 0.00907 0.02908 0.00848
W1 -0.01684 0.00707 -0.00009
W2 0.16281 0.08457 0.04031
W3 -0.00263 -0.00330 0.00630
W4 -0.00267 0.00086 -0.01063
W5 -0.58902 -0.00574 -0.10789
W6 -0.04571 0.03650 -0.03321

W5 moved by -0.01500 0.00000 -0.00001
O1 0.00068 -0.00595 0.00667
O2 -0.05415 0.09630 -0.06416
O3 -0.00917 -0.01445 0.00346
O4 0.01945 0.00862 0.02171
O5 -0.01143 0.00730 -0.00992
O6 -0.00006 0.00063 -0.00009
O7 -0.04130 0.03311 0.04957
O8 -0.00612 0.00780 0.00477
O9 -0.00664 -0.00574 -0.01073
O10 -0.03444 -0.02567 -0.01743
O11 -0.00408 0.03606 -0.01099
O12 -0.00751 -0.00101 0.00685
O13 0.01602 -0.00254 -0.01144
O14 -0.00984 -0.00101 -0.01175
O15 0.00198 -0.00171 0.00483
O16 0.00000 0.02185 0.00480
O17 0.03956 -0.01108 0.02089
O18 -0.14474 0.04222 0.07344
O19 -0.00556 0.00150 -0.01452
O20 -0.00065 0.00281 -0.00314
O21 0.01001 -0.00900 -0.00549
O22 -0.10620 -0.06168 -0.12549
O23 0.01127 0.00063 -0.00053
O24 0.03643 0.00024 -0.01955
O25 -0.06610 -0.03442 -0.05223
O26 -0.00760 0.00189 0.00452
Al1 0.01486 -0.00360 -0.01007
Al2 -0.02295 0.03551 -0.03630
Al3 -0.05784 -0.03442 0.02825
Al4 -0.02439 0.05751 0.03188
Zn1 -0.02578 0.00851 0.03151
Zn2 -0.00971 -0.03419 -0.01168
W1 0.01831 -0.00156 0.00433
W2 -0.16245 -0.09260 -0.03525
W3 0.01084 0.00166 0.00026
W4 0.00708 0.00728 0.00550
W5 0.59424 -0.00099 0.11455
W6 0.03795 -0.02980 0.03293

W5 moved by 0.00729 0.01311 -0.00001
O1 -0.00185 -0.00591 0.00042
O2 -0.05897 0.29378 -0.15436
O3 0.01941 -0.00622 -0.01694
O4 -0.01242 -0.01771 -0.00897
O5 -0.00353 0.00803 0.01286
O6 -0.00106 0.00119 -0.00280
O7 0.06209 0.01807 -0.03341
O8 0.00448 -0.00113 -0.00669
O9 0.00190 -0.00022 0.00115
O10 0.01530 0.00916 0.00942
O11 -0.01946 -0.02880 0.01743
O12 0.00724 0.00846 -0.00651
O13 -0.00930 0.00126 0.00505
O14 0.00143 0.00472 -0.00117
O15 0.00559 -0.00632 0.00454
O16 -0.03241 -0.02871 -0.01484
O17 -0.01632 0.01233 -0.01658
O18 0.01351 0.03847 0.00393
O19 -0.00077 0.00060 0.00494
O20 0.00305 0.00079 0.00572
O21 -0.01506 -0.02274 0.02419
O22 0.08070 0.10729 0.09685
O23 -0.00533 0.00069 -0.01249
O24 -0.02148 0.00778 0.02240
O25 0.07006 0.11981 0.08107
O26 0.00747 0.00411 -0.00023
Al1 0.02381 0.04978 -0.03617
Al2 -0.00378 -0.06447 -0.00147
Al3 0.02108 0.00847 -0.00864
Al4 -0.00399 -0.01620 0.00105
Zn1 0.00540 -0.00265 -0.00893
Zn2 0.02093 0.03995 0.01591
W1 -0.00981 -0.01118 0.00494
W2 0.13155 0.01455 -0.01898
W3 -0.00869 0.00188 -0.00135
W4 -0.00112 -0.00220 -0.00411
W5 -0.29613 -0.70607 0.04054
W6 0.02645 0.16937 0.00215

W5 moved by -0.00729 -0.01311 0.00001
O1 0.00278 -0.00524 0.00723
O2 0.06755 -0.30307 0.16234
O3 -0.01052 0.00507 0.01195
O4 0.01593 0.02059 0.01659
O5 0.00173 -0.00641 -0.01439
O6 -0.00201 0.00115 0.00137
O7 -0.05835 -0.02137 0.02936
O8 -0.00393 0.00614 0.00635
O9 -0.00578 -0.00414 -0.00496
O10 -0.01395 -0.01046 -0.01063
O11 0.02174 0.03025 -0.01406
O12 -0.00553 -0.00720 0.00426
O13 0.00579 -0.00116 -0.00215
O14 -0.00374 -0.00792 0.00471
O15 -0.00707 0.00432 -0.00573
O16 0.03473 0.02999 0.01716
O17 0.01901 -0.00951 0.01090
O18 -0.01164 -0.03566 -0.00691
O19 -0.00366 -0.00059 -0.00885
O20 -0.00677 0.00841 -0.01184
O21 0.01023 0.01280 -0.01666
O22 -0.08777 -0.11223 -0.10960
O23 0.01256 0.00006 0.00298
O24 0.01918 -0.00776 -0.02270
O25 -0.06268 -0.10864 -0.07532
O26 -0.00603 -0.00182 -0.00002
Al1 -0.02103 -0.05111 0.03929
Al2 0.00419 0.06381 0.00007
Al3 -0.03106 -0.01070 0.00815
Al4 0.00514 0.01747 -0.00461
Zn1 -0.00888 0.00045 0.01693
Zn2 -0.02154 -0.04466 -0.01927
W1 0.01118 0.01673 -0.00043
W2 -0.13036 -0.02435 0.02355
W3 0.01681 -0.00342 0.00803
W4 0.00560 0.01019 -0.00090
W5 0.28285 0.70994 -0.03842
W6 -0.03474 -0.15990 -0.00379

W5 moved by 0.00228 0.00130 0.01477
O1 -0.00023 -0.00017 -0.00418
O2 0.07059 -0.19088 0.15873
O3 -0.00663 -0.00857 0.02121
O4 0.00945 0.01585 0.02044
O5 -0.00414 -0.00526 -0.02052
O6 0.00240 0.00242 -0.00674
O7 0.01727 0.02844 0.05610
O8 0.00194 0.00313 -0.01977
O9 -0.00356 -0.00502 -0.01324
O10 0.03199 0.04401 0.05391
O11 -0.00351 -0.01724 0.03115
O12 0.00635 -0.00187 -0.03037
O13 0.01152 -0.00278 -0.01152
O14 -0.00802 0.00622 -0.01945
O15 -0.00724 -0.00064 -0.01380
O16 0.02407 0.01251 0.02042
O17 0.01658 -0.01067 0.02041
O18 -0.06344 0.02537 0.09095
O19 -0.00437 -0.00045 -0.01229
O20 -0.00566 0.00815 -0.01113
O21 -0.00656 -0.01717 0.03054
O22 0.14630 0.09860 0.25742
O23 0.00298 -0.00213 -0.02836
O24 -0.02202 0.00891 0.02817
O25 0.01545 0.00597 0.09343
O26 -0.00274 -0.00034 -0.01299
Al1 -0.01481 -0.03715 0.02984
Al2 0.05020 -0.05005 0.06570
Al3 -0.03784 -0.02173 0.01944
Al4 -0.01910 0.03544 0.02245
Zn1 -0.01171 0.00177 0.01889
Zn2 0.01868 0.04091 0.02465
W1 0.01078 0.00190 0.07102
W2 0.01802 -0.03746 -0.13081
W3 0.00559 0.00482 0.03118
W4 -0.00403 0.00461 0.03202
W5 -0.19115 0.04130 -0.72215
W6 -0.04344 0.01929 -0.14079

W5 moved by -0.00228 -0.00130 -0.01477
O1 0.00121 -0.01115 0.01212
O2 -0.06771 0.18603 -0.15987
O3 0.01517 0.00724 -0.02603
O4 -0.00561 -0.01289 -0.01256
O5 0.00245 0.00710 0.01913
O6 -0.00560 -0.00007 0.00556
O7 -0.01354 -0.03094 -0.06040
O8 -0.00155 0.00208 0.01974
O9 -0.00045 0.00068 0.00941
O10 -0.03148 -0.04714 -0.05562
O11 0.00596 0.01919 -0.02845
O12 -0.00492 0.00298 0.02865
O13 -0.01486 0.00284 0.01442
O14 0.00570 -0.00960 0.02305
O15 0.00580 -0.00125 0.01282
O16 -0.02225 -0.01131 -0.01776
O17 -0.01370 0.01324 -0.02585
O18 0.05966 -0.02113 -0.09193
O19 -0.00014 0.00046 0.00821
O20 0.00195 0.00102 0.00494
O21 0.00185 0.00766 -0.02379
O22 -0.16355 -0.11128 -0.28066
O23 0.00465 0.00291 0.01928
O24 0.02061 -0.00907 -0.02921
O25 -0.01222 -0.00068 -0.09291
O26 0.00396 0.00261 0.01266
Al1 0.01724 0.03561 -0.02757
Al2 -0.05108 0.05159 -0.06824
Al3 0.02747 0.01885 -0.02040
Al4 0.01995 -0.03348 -0.02633
Zn1 0.00818 -0.00394 -0.01050
Zn2 -0.01981 -0.04701 -0.02807
W1 -0.00938 0.00362 -0.06660
W2 -0.02012 0.02773 0.13641
W3 0.00286 -0.00658 -0.02477
W4 0.00888 0.00365 -0.03729
W5 0.20794 -0.02653 0.74700
W6 0.03645 -0.01301 0.14139

W6 moved by 0.01500 0.00000 0.00001
O1 -0.00335 0.00163 -0.00698
O2 -0.00832 -0.01320 0.00596
O3 0.34463 -0.01619 -0.21318
O4 -0.03413 0.00289 -0.01396
O5 -0.00830 -0.00898 -0.01081
O6 0.00784 0.00294 -0.00716
O7 0.01861 0.01636 0.00052
O8 -0.00410 -0.00158 0.01143
O9 -0.00303 0.00279 -0.00324
O10 0.03391 -0.02646 0.00471
O11 0.07344 0.00006 -0.03517
O12 0.00471 -0.00343 -0.00943
O13 -0.00401 -0.00065 -0.00020
O14 0.00382 -0.01591 0.01591
O15 -0.00758 0.00368 0.01164
O16 0.09909 0.05327 0.06745
O17 0.00705 0.02371 -0.01498
O18 -0.00012 -0.02551 0.00060
O19 -0.00214 0.00349 0.00186
O20 -0.00817 0.00766 -0.01039
O21 0.05803 -0.04981 0.03966
O22 -0.00171 -0.02360 0.00367
O23 0.00470 0.00076 -0.00559
O24 -0.02193 0.00460 0.00910
O25 0.05053 -0.00831 0.00898
O26 0.00183 0.00167 -0.00096
Al1 0.04766 0.00397 0.03172
Al2 0.02698 0.02459 0.02227
Al3 -0.01536 0.02624 0.02252
Al4 0.05183 0.04379 -0.05138
Zn1 0.00157 -0.01352 0.00827
Zn2 -0.00063 0.03542 -0.04270
W1 -0.00018 0.02034 0.00064
W2 0.06618 -0.12989 0.05123
W3 0.00848 -0.01075 -0.00398
W4 -0.00224 -0.00490 0.00433
W5 -0.04173 0.05856 -0.03610
W6 -0.74389 0.01426 0.14370

W6 moved by -0.01500 0.00000 -0.00001
O1 0.00434 -0.01281 0.01468
O2 0.00933 0.01650 -0.00828
O3 -0.35910 0.01480 0.23003
O4 0.03791 0.00026 0.02164
O5 0.00647 0.01053 0.00900
O6 -0.01101 -0.00057 0.00582
O7 -0.01513 -0.01855 -0.00380
O8 0.00445 0.00664 -0.01136
O9 -0.00102 -0.00713 -0.00069
O10 -0.03370 0.02240 -0.00609
O11 -0.06267 -0.00142 0.03407
O12 -0.00309 0.00456 0.00721
O13 0.00066 0.00071 0.00295
O14 -0.00622 0.01257 -0.01239
O15 0.00602 -0.00560 -0.01283
O16 -0.09476 -0.04819 -0.06017
O17 -0.00401 -0.02114 0.00940
O18 0.00157 0.02896 -0.00296
O19 -0.00233 -0.00342 -0.00587
O20 0.00434 0.00158 0.00413
O21 -0.06271 0.04028 -0.03172
O22 0.00018 0.02175 -0.00618
O23 0.00284 0.00002 -0.00386
O24 0.01990 -0.00454 -0.00946
O25 -0.05171 0.00940 -0.01054
O26 -0.00054 0.00057 0.00071
Al1 -0.04478 -0.00554 -0.02828
Al2 -0.02649 -0.02423 -0.02364
Al3 0.00488 -0.02906 -0.02276
Al4 -0.05084 -0.04212 0.04830
Zn1 -0.00491 0.01091 0.00029
Zn2 -0.00084 -0.03996 0.03881
W1 0.00168 -0.01450 0.00389
W2 -0.06701 0.11857 -0.04642
W3 0.00012 0.00908 0.01063
W4 0.00675 0.01295 -0.00924
W5 0.04192 -0.05770 0.04251
W6 0.74944 -0.00654 -0.16756

W6 moved by 0.00729 0.01311 -0.00001
O1 -0.00228 0.00438 -0.00630
O2 -0.00900 -0.03597 0.02076
O3 0.18711 0.03413 -0.13697
O4 -0.01434 0.00688 0.00114
O5 -0.01223 -0.01381 -0.01432
O6 0.01208 0.00152 -0.01489
O7 0.03546 -0.01033 -0.01480
O8 -0.00351 -0.00126 0.00627
O9 0.00194 -0.00106 0.00079
O10 0.04725 0.04295 0.04469
O11 -0.01781 0.05032 -0.00781
O12 0.00287 -0.00704 -0.01504
O13 -0.00386 -0.00195 0.00248
O14 0.00134 -0.01298 0.01521
O15 -0.00111 0.00162 0.00553
O16 0.07948 0.07712 0.05997
O17 0.01746 -0.02073 -0.00052
O18 -0.01771 -0.02336 0.01237
O19 -0.00168 0.00055 -0.00260
O20 -0.01091 0.01283 -0.01730
O21 -0.03034 0.16558 -0.14800
O22 -0.01737 -0.02990 -0.01453
O23 -0.00430 -0.00699 0.00272
O24 -0.01802 -0.00347 -0.00291
O25 0.01647 0.01266 -0.02649
O26 0.00005 -0.00136 0.00162
Al1 0.05767 -0.00332 0.02657
Al2 0.03972 0.03466 0.03973
Al3 -0.01176 0.05620 0.03505
Al4 0.03325 0.01402 -0.03862
Zn1 -0.01701 0.02146 -0.00850
Zn2 0.03696 0.00893 -0.03477
W1 0.01171 0.02397 -0.00696
W2 -0.03612 -0.03409 0.03484
W3 0.00060 -0.00989 0.00670
W4 -0.00475 0.00140 0.00355
W5 0.00904 0.17545 -0.01842
W6 -0.35639 -0.52910 0.20969

W6 moved by -0.00729 -0.01311 0.00001
O1 0.00329 -0.01568 0.01416
O2 0.00993 0.03994 -0.02341
O3 -0.18128 -0.03140 0.13532
O4 0.01815 -0.00409 0.00667
O5 0.01056 0.01562 0.01282
O6 -0.01528 0.00088 0.01369
O7 -0.03220 0.00798 0.01153
O8 0.00393 0.00644 -0.00634
O9 -0.00594 -0.00326 -0.00465
O10 -0.05094 -0.05309 -0.05248
O11 0.01972 -0.04777 0.01115
O12 -0.00130 0.00826 0.01305
O13 0.00053 0.00201 0.00028
O14 -0.00374 0.00968 -0.01177
O15 -0.00042 -0.00358 -0.00671
O16 -0.07016 -0.06983 -0.04862
O17 -0.01418 0.02286 -0.00497
O18 0.01926 0.02675 -0.01490
O19 -0.00279 -0.00055 -0.00145
O20 0.00723 -0.00372 0.01123
O21 0.02304 -0.17041 0.14708
O22 0.01578 0.02857 0.01210
O23 0.01178 0.00778 -0.01202
O24 0.01627 0.00347 0.00246
O25 -0.01661 -0.01267 0.02568
O26 0.00123 0.00362 -0.00188
Al1 -0.05534 0.00177 -0.02355
Al2 -0.03995 -0.03483 -0.04204
Al3 0.00150 -0.05924 -0.03520
Al4 -0.03222 -0.01202 0.03524
Zn1 0.01350 -0.02384 0.01683
Zn2 -0.03796 -0.01448 0.03118
W1 -0.01025 -0.01845 0.01137
W2 0.03462 0.02537 -0.03068
W3 0.00793 0.00826 -0.00023
W4 0.00937 0.00676 -0.00861
W5 -0.00846 -0.17803 0.02589
W6 0.35141 0.53092 -0.20828

W6 moved by 0.00228 0.00130 0.01477
O1 -0.00633 0.01082 -0.01730
O2 -0.00601 -0.03121 0.02235
O3 -0.17861 -0.01094 0.17663
O4 0.00853 0.01701 0.02460
O5 -0.01305 -0.01398 -0.02054
O6 0.01742 -0.00007 -0.02829
O7 -0.00372 0.00306 0.02606
O8 0.00793 0.00393 -0.01479
O9 -0.00865 -0.00489 -0.01554
O10 0.02443 -0.00214 0.08565
O11 0.01727 -0.03107 0.04999
O12 0.00309 -0.00651 -0.01633
O13 0.00169 -0.00132 -0.00162
O14 -0.00474 0.01235 -0.01517
O15 0.00070 -0.00603 -0.01388
O16 0.07309 0.05457 0.11265
O17 0.01370 -0.03084 0.02477
O18 -0.01146 0.00007 0.01847
O19 -0.00592 -0.00415 -0.01281
O20 -0.01233 0.01362 -0.02264
O21 0.06094 -0.19949 0.24254
O22 0.01248 -0.00670 0.02542
O23 0.01276 0.00434 -0.02247
O24 -0.02115 -0.00324 0.02034
O25 -0.00309 0.04824 0.04899
O26 -0.00039 0.00238 -0.00628
Al1 0.05746 -0.00318 0.03484
Al2 0.03111 0.02890 0.03724
Al3 -0.01790 0.06142 0.04101
Al4 -0.03598 -0.02597 0.02566
Zn1 0.01238 -0.03083 0.02850
Zn2 -0.04936 -0.02092 0.02730
W1 0.00644 -0.00117 0.04102
W2 0.01190 0.03590 -0.11285
W3 -0.00406 0.00540 0.05107
W4 0.00590 -0.00451 0.02817
W5 -0.03577 0.04497 -0.14073
W6 0.03927 0.09220 -0.73205

W6 moved by -0.00228 -0.00130 -0.01477
O1 0.00724 -0.02195 0.02503
O2 0.00698 0.03479 -0.02467
O3 0.17934 0.00978 -0.18030
O4 -0.00485 -0.01406 -0.01667
O5 0.01121 0.01560 0.01892
O6 -0.02045 0.00245 0.02694
O7 0.00731 -0.00551 -0.02957
O8 -0.00749 0.00122 0.01464
O9 0.00475 0.00054 0.01175
O10 -0.02648 -0.00579 -0.09062
O11 -0.01529 0.03331 -0.04748
O12 -0.00152 0.00771 0.01423
O13 -0.00510 0.00138 0.00454
O14 0.00236 -0.01559 0.01867
O15 -0.00208 0.00409 0.01276
O16 -0.06287 -0.04588 -0.10197
O17 -0.01044 0.03311 -0.03011
O18 0.01282 0.00339 -0.02072
O19 0.00142 0.00417 0.00874
O20 0.00864 -0.00440 0.01647
O21 -0.06755 0.20479 -0.24639
O22 -0.01413 0.00494 -0.02817
O23 -0.00544 -0.00369 0.01321
O24 0.01932 0.00322 -0.02097
O25 0.00244 -0.04748 -0.04998
O26 0.00168 -0.00013 0.00608
Al1 -0.05438 0.00170 -0.03194
Al2 -0.03103 -0.02896 -0.03868
Al3 0.00759 -0.06367 -0.04134
Al4 0.03684 0.02766 -0.02948
Zn1 -0.01610 0.02902 -0.02016
Zn2 0.04896 0.01580 -0.03060
W1 -0.00483 0.00674 -0.03667
W2 -0.01371 -0.04527 0.11751
W3 0.01229 -0.00709 -0.04448
W4 -0.00122 0.01258 -0.03322
W5 0.03615 -0.04468 0.14773
W6 -0.04242 -0.10382 0.73694
```

### The stretched cell

Its vectors, as rows in Å, are:

```
7.3044  0.0020  0.0009
3.6009  6.4945  0.0060
1.4245  0.8391  9.2392
```

It returned this stress in GPa, positive in tension:

```
 1.6581  -0.0053   0.0011
-0.0053   1.6657  -0.0085
 0.0011  -0.0085   1.6679
```

So its pressure is -1.6603 GPa from the relaxed cell's -0.0036, at a volume +1.20% from it. The largest force left on an atom is 6.6 meV/Å. Its displaced cells returned these forces in eV/Å, with the shifts in Å:

```
at rest
O1 0.00014 -0.00562 0.00345
O2 0.00071 0.00179 -0.00094
O3 0.00413 -0.00042 -0.00237
O4 0.00194 0.00152 0.00393
O5 -0.00098 0.00073 -0.00088
O6 -0.00131 0.00106 -0.00074
O7 0.00178 -0.00106 -0.00170
O8 0.00029 0.00241 -0.00040
O9 -0.00195 -0.00237 -0.00183
O10 0.00038 -0.00135 -0.00055
O11 0.00124 0.00082 0.00143
O12 0.00061 0.00055 -0.00081
O13 -0.00160 0.00001 0.00128
O14 -0.00096 -0.00137 0.00153
O15 -0.00082 -0.00100 -0.00060
O16 0.00112 0.00063 0.00138
O17 0.00115 0.00117 -0.00259
O18 0.00068 0.00154 -0.00099
O19 -0.00222 0.00044 -0.00223
O20 -0.00192 0.00467 -0.00296
O21 -0.00213 -0.00497 0.00350
O22 -0.00091 -0.00079 -0.00117
O23 0.00364 0.00036 -0.00463
O24 -0.00105 -0.00006 -0.00025
O25 -0.00051 0.00028 -0.00078
O26 0.00067 0.00125 -0.00026
Al1 0.00118 -0.00077 0.00151
Al2 0.00033 0.00030 -0.00070
Al3 -0.00495 -0.00150 -0.00029
Al4 0.00047 0.00100 -0.00170
Zn1 -0.00167 -0.00109 0.00409
Zn2 -0.00082 -0.00277 -0.00137
W1 0.00086 0.00277 0.00227
W2 -0.00060 -0.00497 0.00230
W3 0.00428 -0.00107 0.00320
W4 0.00268 0.00408 -0.00205
W5 0.00008 0.00025 0.00332
W6 -0.00391 0.00356 -0.00036

O1 moved by 0.01500 0.00000 0.00000
O1 -0.14889 0.06234 -0.02009
O2 0.00030 0.00308 -0.00205
O3 0.00572 -0.00044 -0.00317
O4 0.00417 -0.00256 -0.00980
O5 -0.00209 0.00064 -0.00057
O6 0.00766 -0.00230 -0.00397
O7 0.00006 -0.00083 -0.00052
O8 -0.00176 0.00565 -0.00040
O9 0.00024 -0.01004 -0.00140
O10 0.00103 -0.00065 -0.00013
O11 -0.00012 0.00173 0.00162
O12 0.00236 0.01607 -0.01184
O13 0.01511 -0.01880 -0.00559
O14 0.00349 0.00053 0.00073
O15 0.03533 0.01561 0.00134
O16 0.00468 -0.00375 0.01186
O17 0.00095 0.00047 -0.00342
O18 0.00257 0.00109 -0.00224
O19 0.00058 -0.00794 0.00722
O20 -0.00049 0.00282 -0.00211
O21 -0.00145 -0.00593 0.00516
O22 -0.00100 -0.00061 -0.00187
O23 0.00572 0.00006 -0.00567
O24 -0.00062 -0.00048 -0.00064
O25 0.00024 0.00236 0.00256
O26 -0.00124 0.00744 -0.00268
Al1 0.03975 0.03803 -0.03956
Al2 -0.00271 0.00176 0.00062
Al3 -0.00767 0.00583 0.00461
Al4 -0.00686 0.00057 0.00280
Zn1 -0.00372 0.00010 0.00217
Zn2 -0.00018 -0.00317 -0.00161
W1 -0.00584 -0.00516 0.00189
W2 0.00415 -0.00342 0.00431
W3 -0.00248 -0.00635 0.00118
W4 0.06091 -0.09381 0.07492
W5 -0.00015 -0.00227 0.00291
W6 -0.00768 0.00234 -0.00652

O1 moved by -0.01500 0.00000 0.00000
O1 0.14984 -0.07517 0.02915
O2 0.00112 0.00048 0.00018
O3 0.00254 -0.00040 -0.00158
O4 -0.00027 0.00557 0.01744
O5 0.00008 0.00055 -0.00124
O6 -0.01043 0.00451 0.00255
O7 0.00350 -0.00130 -0.00290
O8 0.00233 -0.00085 -0.00039
O9 -0.00417 0.00581 -0.00230
O10 -0.00025 -0.00204 -0.00096
O11 0.00261 -0.00009 0.00125
O12 -0.00118 -0.01505 0.01037
O13 -0.01806 0.01835 0.00803
O14 -0.00548 -0.00339 0.00236
O15 -0.03592 -0.01719 -0.00256
O16 -0.00232 0.00497 -0.00901
O17 0.00136 0.00188 -0.00177
O18 -0.00121 0.00198 0.00026
O19 -0.00511 0.00863 -0.01153
O20 -0.00333 0.00654 -0.00379
O21 -0.00282 -0.00400 0.00183
O22 -0.00082 -0.00097 -0.00047
O23 0.00154 0.00066 -0.00355
O24 -0.00148 0.00037 0.00014
O25 -0.00127 -0.00180 -0.00414
O26 0.00262 -0.00500 0.00216
Al1 -0.03733 -0.03822 0.04111
Al2 0.00338 -0.00115 -0.00205
Al3 -0.00227 -0.00880 -0.00510
Al4 0.00787 0.00137 -0.00619
Zn1 0.00043 -0.00225 0.00604
Zn2 -0.00147 -0.00236 -0.00113
W1 0.00760 0.01086 0.00265
W2 -0.00535 -0.00653 0.00031
W3 0.01096 0.00400 0.00492
W4 -0.05734 0.10252 -0.07954
W5 0.00032 0.00280 0.00375
W6 -0.00019 0.00471 0.00577

O1 moved by 0.00727 0.01312 0.00001
O1 -0.01675 -0.37375 0.23687
O2 0.00157 0.00606 -0.00428
O3 0.00449 -0.00101 -0.00340
O4 0.00681 -0.01008 -0.01181
O5 0.00612 0.04961 0.00774
O6 -0.00169 0.00602 0.00291
O7 0.00127 -0.00265 -0.00532
O8 0.00336 0.00694 0.00146
O9 0.00273 0.03349 -0.00852
O10 -0.00061 -0.00344 -0.00373
O11 0.00177 -0.00002 -0.00088
O12 0.02672 0.01595 -0.01975
O13 -0.02311 0.00728 0.01392
O14 0.00115 -0.00048 0.00372
O15 0.05000 0.01373 0.00956
O16 -0.00863 0.00309 -0.01240
O17 0.00105 0.00073 -0.00119
O18 0.00007 0.00183 0.00004
O19 -0.01771 -0.02880 -0.01690
O20 -0.00026 0.00348 -0.00096
O21 -0.00303 -0.00324 0.00020
O22 -0.00132 -0.00061 -0.00518
O23 0.00369 0.00225 -0.00456
O24 0.00014 -0.00126 -0.00399
O25 -0.00034 -0.00101 0.00001
O26 0.01587 0.01775 0.00078
Al1 0.03055 0.04073 -0.03514
Al2 -0.00432 0.00341 0.00737
Al3 0.00015 -0.01228 -0.00379
Al4 -0.00058 0.01104 -0.00398
Zn1 0.00238 -0.00490 0.01104
Zn2 -0.00192 -0.00311 0.00023
W1 -0.02709 -0.02177 -0.01577
W2 0.00361 0.00373 0.01179
W3 -0.01163 -0.02675 -0.02407
W4 -0.04535 0.25983 -0.13946
W5 0.00031 -0.00136 0.00780
W6 0.00062 0.00958 0.00970

O1 moved by -0.00727 -0.01312 -0.00001
O1 0.00764 0.36593 -0.23275
O2 -0.00014 -0.00245 0.00238
O3 0.00376 0.00017 -0.00134
O4 -0.00305 0.01313 0.01985
O5 -0.00810 -0.04713 -0.00951
O6 -0.00084 -0.00386 -0.00442
O7 0.00231 0.00054 0.00191
O8 -0.00275 -0.00212 -0.00223
O9 -0.00671 -0.03803 0.00483
O10 0.00138 0.00075 0.00263
O11 0.00072 0.00165 0.00377
O12 -0.02563 -0.01480 0.01847
O13 0.01987 -0.00707 -0.01142
O14 -0.00309 -0.00214 -0.00071
O15 -0.05076 -0.01567 -0.01073
O16 0.01087 -0.00189 0.01518
O17 0.00125 0.00162 -0.00399
O18 0.00128 0.00125 -0.00202
O19 0.01339 0.03044 0.01268
O20 -0.00354 0.00585 -0.00493
O21 -0.00125 -0.00670 0.00679
O22 -0.00050 -0.00096 0.00286
O23 0.00355 -0.00152 -0.00463
O24 -0.00225 0.00115 0.00352
O25 -0.00067 0.00158 -0.00157
O26 -0.01454 -0.01560 -0.00127
Al1 -0.02519 -0.03809 0.03245
Al2 0.00499 -0.00284 -0.00879
Al3 -0.01000 0.00924 0.00323
Al4 0.00162 -0.00904 0.00058
Zn1 -0.00568 0.00276 -0.00287
Zn2 0.00029 -0.00244 -0.00300
W1 0.02870 0.02698 0.02021
W2 -0.00483 -0.01371 -0.00729
W3 0.01987 0.02443 0.03029
W4 0.05672 -0.26074 0.14345
W5 -0.00017 0.00182 -0.00114
W6 -0.00845 -0.00248 -0.01044

O1 moved by 0.00228 0.00134 0.01477
O1 -0.04288 0.24509 -0.26937
O2 -0.00044 -0.00090 0.00022
O3 0.00484 -0.00010 -0.00297
O4 -0.01736 0.01651 0.03679
O5 -0.00503 -0.01034 -0.01055
O6 0.00320 -0.00123 -0.00806
O7 0.00243 0.00281 0.00538
O8 -0.00167 0.00095 -0.00208
O9 -0.00538 -0.03946 0.00640
O10 0.00266 0.00119 0.00493
O11 0.00112 0.00061 0.00555
O12 -0.02522 -0.01631 0.01338
O13 0.00361 0.00437 -0.01723
O14 -0.00166 0.00282 -0.00350
O15 -0.01261 -0.00554 -0.01456
O16 0.01575 -0.01006 0.02350
O17 0.00144 0.00218 -0.00358
O18 0.00102 0.00178 -0.00308
O19 0.01730 -0.00971 0.02819
O20 -0.00286 0.00380 -0.00342
O21 -0.00064 -0.00813 0.01024
O22 0.00014 -0.00032 0.00451
O23 0.00435 -0.00134 -0.00481
O24 -0.00405 0.00212 0.00749
O25 0.00325 0.00460 0.00535
O26 -0.00638 0.00074 -0.00831
Al1 -0.00725 -0.01117 0.03686
Al2 0.00476 -0.00117 -0.01337
Al3 -0.00762 0.00495 0.00848
Al4 0.00467 -0.00349 0.00717
Zn1 -0.00691 0.00354 -0.00695
Zn2 0.00058 -0.00299 -0.00689
W1 0.01424 0.01143 0.02119
W2 -0.00563 -0.01962 -0.01991
W3 0.01317 0.01478 0.02685
W4 0.07185 -0.17839 0.16786
W5 -0.00265 -0.00253 -0.00333
W6 -0.01406 -0.00147 -0.01830

O1 moved by -0.00228 -0.00134 -0.01477
O1 0.03873 -0.24927 0.27598
O2 0.00187 0.00446 -0.00206
O3 0.00339 -0.00074 -0.00173
O4 0.02176 -0.01364 -0.02949
O5 0.00305 0.01168 0.00879
O6 -0.00584 0.00332 0.00660
O7 0.00112 -0.00495 -0.00882
O8 0.00225 0.00382 0.00124
O9 0.00139 0.03440 -0.00980
O10 -0.00191 -0.00390 -0.00607
O11 0.00137 0.00103 -0.00270
O12 0.02609 0.01722 -0.01490
O13 -0.00686 -0.00411 0.01970
O14 -0.00027 -0.00554 0.00654
O15 0.01060 0.00338 0.01336
O16 -0.01371 0.01160 -0.02105
O17 0.00087 0.00015 -0.00157
O18 0.00033 0.00130 0.00114
O19 -0.02143 0.00993 -0.03213
O20 -0.00099 0.00555 -0.00255
O21 -0.00363 -0.00178 -0.00331
O22 -0.00197 -0.00127 -0.00689
O23 0.00297 0.00204 -0.00451
O24 0.00199 -0.00225 -0.00806
O25 -0.00434 -0.00410 -0.00702
O26 0.00780 0.00185 0.00777
Al1 0.01141 0.01218 -0.03557
Al2 -0.00410 0.00177 0.01203
Al3 -0.00228 -0.00798 -0.00919
Al4 -0.00368 0.00545 -0.01071
Zn1 0.00359 -0.00567 0.01516
Zn2 -0.00223 -0.00255 0.00420
W1 -0.01258 -0.00583 -0.01649
W2 0.00442 0.00976 0.02463
W3 -0.00448 -0.01679 -0.02027
W4 -0.06381 0.17782 -0.16986
W5 0.00287 0.00309 0.00998
W6 0.00633 0.00859 0.01768

O2 moved by 0.01500 0.00000 0.00000
O1 -0.00027 -0.00441 0.00223
O2 -0.13255 0.07895 -0.02678
O3 0.01158 -0.00458 -0.00396
O4 0.00027 0.00441 0.00494
O5 0.00087 -0.00421 -0.01377
O6 0.00011 0.00115 -0.00145
O7 0.00782 0.01472 -0.01057
O8 -0.00079 0.00315 -0.00006
O9 -0.00161 -0.00158 -0.00168
O10 0.00371 -0.00299 -0.00094
O11 -0.00057 0.00442 0.00197
O12 -0.00033 0.00067 0.00005
O13 0.00009 -0.00050 0.00008
O14 -0.00126 -0.00169 0.00074
O15 0.00165 -0.00532 0.00838
O16 0.03339 0.01482 0.00364
O17 0.00549 0.00286 -0.00265
O18 0.01820 -0.02106 -0.00631
O19 -0.00259 0.00033 -0.00301
O20 -0.00131 0.00399 -0.00216
O21 -0.00091 -0.00588 0.00398
O22 0.00109 -0.00488 0.00797
O23 0.00411 0.00013 -0.00490
O24 0.00083 -0.00008 -0.00080
O25 -0.00518 0.00514 -0.00585
O26 -0.00045 0.00331 0.00330
Al1 0.03170 0.02448 -0.02233
Al2 -0.00165 0.00203 -0.00238
Al3 -0.01213 -0.00198 0.00363
Al4 -0.00176 0.00755 0.00311
Zn1 -0.00347 -0.00039 0.00544
Zn2 -0.00036 -0.00430 -0.00250
W1 0.00740 0.00425 0.00370
W2 -0.00748 -0.01603 -0.00205
W3 0.00158 -0.00251 -0.00099
W4 0.00282 0.00270 -0.00122
W5 0.05425 -0.09450 0.06869
W6 -0.01222 -0.00218 -0.00548

O2 moved by -0.01500 0.00000 0.00000
O1 0.00055 -0.00682 0.00466
O2 0.13343 -0.07293 0.02236
O3 -0.00316 0.00362 -0.00086
O4 0.00365 -0.00109 0.00299
O5 -0.00286 0.00572 0.01223
O6 -0.00275 0.00096 -0.00001
O7 -0.00418 -0.01670 0.00701
O8 0.00137 0.00165 -0.00074
O9 -0.00231 -0.00318 -0.00198
O10 -0.00283 -0.00020 -0.00005
O11 0.00304 -0.00276 0.00088
O12 0.00155 0.00045 -0.00167
O13 -0.00330 0.00053 0.00248
O14 -0.00066 -0.00106 0.00233
O15 -0.00338 0.00334 -0.00964
O16 -0.03217 -0.01398 -0.00086
O17 -0.00314 -0.00041 -0.00257
O18 -0.01720 0.02479 0.00449
O19 -0.00184 0.00056 -0.00144
O20 -0.00251 0.00533 -0.00375
O21 -0.00338 -0.00409 0.00298
O22 -0.00287 0.00349 -0.01036
O23 0.00317 0.00059 -0.00434
O24 -0.00290 -0.00003 0.00028
O25 0.00411 -0.00452 0.00431
O26 0.00180 -0.00081 -0.00379
Al1 -0.02956 -0.02705 0.02646
Al2 0.00225 -0.00149 0.00091
Al3 0.00219 -0.00099 -0.00424
Al4 0.00275 -0.00559 -0.00661
Zn1 0.00014 -0.00178 0.00276
Zn2 -0.00128 -0.00126 -0.00023
W1 -0.00568 0.00128 0.00081
W2 0.00623 0.00591 0.00662
W3 0.00703 0.00042 0.00740
W4 0.00254 0.00543 -0.00290
W5 -0.05229 0.09308 -0.06102
W6 0.00453 0.00957 0.00514

O2 moved by 0.00727 0.01312 0.00001
O1 0.00107 -0.00142 -0.00001
O2 0.00761 -0.40068 0.22236
O3 0.00206 0.00492 0.00199
O4 0.00773 0.04859 0.01366
O5 0.00348 -0.01179 -0.01668
O6 -0.00104 0.00059 -0.00192
O7 0.02863 0.01412 -0.01730
O8 0.00130 0.00132 -0.00396
O9 -0.00293 -0.00455 -0.00418
O10 -0.00110 0.03541 -0.01571
O11 0.00512 0.00655 0.00310
O12 0.00073 -0.00076 -0.00405
O13 -0.00243 0.00060 0.00289
O14 -0.00090 -0.00202 0.00318
O15 -0.01043 0.00254 -0.01470
O16 0.04923 0.01732 0.01094
O17 0.00312 0.00241 0.00086
O18 -0.02443 0.00648 0.01280
O19 -0.00282 0.00035 -0.00510
O20 -0.00400 0.00671 -0.00659
O21 -0.00034 -0.00372 0.00463
O22 -0.00884 -0.02420 -0.01207
O23 0.00446 -0.00006 -0.00896
O24 -0.00276 0.00152 0.00005
O25 0.01299 0.02305 0.00056
O26 -0.00019 0.00088 0.00072
Al1 0.01367 0.01689 -0.00583
Al2 0.00649 0.00167 0.00828
Al3 -0.00518 0.00808 -0.00297
Al4 0.00664 -0.00985 -0.00604
Zn1 -0.00341 0.00019 0.00852
Zn2 -0.00138 0.00051 -0.00080
W1 0.00584 0.01138 0.01057
W2 -0.02584 -0.03114 -0.01833
W3 0.00853 0.00394 0.01362
W4 0.00310 0.00272 0.00244
W5 -0.05257 0.30207 -0.14890
W6 -0.02113 -0.03064 -0.02703

O2 moved by -0.00727 -0.01312 -0.00001
O1 -0.00080 -0.00984 0.00694
O2 0.00348 0.39639 -0.21839
O3 0.00609 -0.00580 -0.00668
O4 -0.00384 -0.04654 -0.00580
O5 -0.00533 0.01326 0.01478
O6 -0.00158 0.00153 0.00044
O7 -0.02493 -0.01628 0.01361
O8 -0.00072 0.00350 0.00313
O9 -0.00099 -0.00021 0.00052
O10 0.00193 -0.03779 0.01440
O11 -0.00265 -0.00493 -0.00026
O12 0.00049 0.00185 0.00242
O13 -0.00078 -0.00058 -0.00032
O14 -0.00102 -0.00073 -0.00013
O15 0.00880 -0.00451 0.01351
O16 -0.04778 -0.01615 -0.00817
O17 -0.00082 -0.00019 -0.00600
O18 0.02572 -0.00363 -0.01461
O19 -0.00162 0.00054 0.00063
O20 0.00017 0.00262 0.00065
O21 -0.00394 -0.00618 0.00231
O22 0.00706 0.02218 0.00972
O23 0.00284 0.00077 -0.00031
O24 0.00071 -0.00165 -0.00058
O25 -0.01402 -0.02213 -0.00216
O26 0.00153 0.00160 -0.00127
Al1 -0.01386 -0.02199 0.01330
Al2 -0.00585 -0.00105 -0.00967
Al3 -0.00478 -0.01108 0.00236
Al4 -0.00574 0.01187 0.00259
Zn1 0.00008 -0.00235 -0.00033
Zn2 -0.00026 -0.00607 -0.00191
W1 -0.00413 -0.00580 -0.00591
W2 0.02471 0.02148 0.02300
W3 0.00006 -0.00609 -0.00719
W4 0.00230 0.00548 -0.00655
W5 0.04604 -0.28935 0.14557
W6 0.01349 0.03783 0.02637

O2 moved by 0.00228 0.00134 0.01477
O1 -0.00091 -0.00820 0.00455
O2 -0.03556 0.22747 -0.23346
O3 0.00805 -0.00280 -0.00801
O4 -0.00132 -0.00652 -0.00556
O5 -0.01628 0.01577 0.02719
O6 -0.00037 0.00143 -0.00128
O7 -0.01996 -0.01514 0.00785
O8 -0.00075 0.00273 0.00526
O9 0.00019 0.00042 0.00232
O10 0.00127 -0.02494 0.01037
O11 0.00048 -0.00121 0.00031
O12 0.00020 0.00283 0.00502
O13 -0.00166 0.00006 -0.00135
O14 -0.00094 -0.00040 -0.00009
O15 0.01262 -0.01304 0.02119
O16 -0.00795 -0.00458 -0.01010
O17 0.00089 0.00540 -0.00807
O18 0.00608 0.00682 -0.01949
O19 -0.00124 0.00048 0.00165
O20 0.00058 0.00204 0.00222
O21 -0.00240 -0.00669 0.00366
O22 0.01484 -0.00668 0.02646
O23 0.00175 0.00167 0.00424
O24 -0.00011 -0.00091 0.00036
O25 -0.01160 -0.00408 -0.01089
O26 0.00371 0.00477 0.00615
Al1 0.00112 -0.00110 0.02673
Al2 -0.00591 0.00382 -0.01450
Al3 -0.00214 -0.00552 0.00881
Al4 -0.00164 0.00747 0.00751
Zn1 0.00002 -0.00155 -0.00284
Zn2 -0.00257 -0.00702 -0.00869
W1 -0.00258 -0.00941 -0.01634
W2 0.01269 0.00156 0.01583
W3 -0.00439 -0.00659 -0.01282
W4 0.00025 0.00250 -0.00796
W5 0.05550 -0.18099 0.15780
W6 0.00012 0.02014 0.01602

O2 moved by -0.00228 -0.00134 -0.01477
O1 0.00118 -0.00302 0.00233
O2 0.03969 -0.22979 0.23023
O3 0.00022 0.00197 0.00323
O4 0.00521 0.00969 0.01344
O5 0.01388 -0.01411 -0.02842
O6 -0.00223 0.00069 -0.00023
O7 0.02374 0.01316 -0.01128
O8 0.00132 0.00207 -0.00602
O9 -0.00407 -0.00515 -0.00593
O10 -0.00045 0.02212 -0.01160
O11 0.00197 0.00287 0.00257
O12 0.00103 -0.00170 -0.00662
O13 -0.00154 -0.00003 0.00387
O14 -0.00098 -0.00232 0.00310
O15 -0.01404 0.01072 -0.02205
O16 0.01042 0.00594 0.01285
O17 0.00141 -0.00306 0.00289
O18 -0.00472 -0.00398 0.01761
O19 -0.00318 0.00041 -0.00607
O20 -0.00438 0.00727 -0.00809
O21 -0.00186 -0.00329 0.00336
O22 -0.01698 0.00559 -0.02924
O23 0.00550 -0.00095 -0.01342
O24 -0.00200 0.00082 -0.00082
O25 0.01062 0.00460 0.00938
O26 -0.00226 -0.00221 -0.00653
Al1 -0.00008 -0.00222 -0.02239
Al2 0.00654 -0.00331 0.01302
Al3 -0.00778 0.00254 -0.00929
Al4 0.00259 -0.00545 -0.01079
Zn1 -0.00335 -0.00061 0.01097
Zn2 0.00095 0.00150 0.00591
W1 0.00426 0.01490 0.02082
W2 -0.01385 -0.01154 -0.01130
W3 0.01286 0.00442 0.01909
W4 0.00507 0.00562 0.00383
W5 -0.05669 0.18887 -0.15164
W6 -0.00791 -0.01301 -0.01671

O3 moved by 0.01500 0.00000 0.00000
O1 0.00173 -0.00608 0.00398
O2 0.00805 -0.00452 0.00248
O3 -0.46216 -0.04929 0.30152
O4 0.04854 0.01907 0.01584
O5 0.00114 0.00293 0.00200
O6 -0.00412 0.00031 0.00048
O7 -0.00016 -0.00196 0.00056
O8 0.00338 0.00103 -0.00582
O9 -0.00406 -0.00605 -0.00560
O10 -0.01318 -0.01356 -0.00657
O11 0.04468 -0.02025 -0.00609
O12 0.00108 -0.00021 -0.00284
O13 0.00076 0.00137 -0.00048
O14 -0.00589 0.00549 -0.00505
O15 0.00654 -0.01199 -0.03071
O16 0.03665 0.02171 0.01571
O17 0.00089 0.00019 0.00191
O18 -0.00662 0.02341 0.00569
O19 -0.00251 -0.00009 -0.00433
O20 -0.00353 0.00670 -0.00610
O21 -0.01588 0.02441 -0.02427
O22 0.00132 0.00061 0.00036
O23 0.00621 0.00158 -0.00924
O24 -0.00092 -0.00051 0.00160
O25 0.01090 -0.02387 0.00062
O26 0.00078 0.00049 -0.00099
Al1 -0.01707 0.00459 -0.00455
Al2 0.00380 0.00064 0.00423
Al3 -0.00108 -0.01108 -0.00722
Al4 0.01663 0.00710 -0.00711
Zn1 0.00199 -0.00735 0.01050
Zn2 -0.00819 -0.00745 0.00628
W1 0.00040 -0.00176 0.00868
W2 -0.02219 -0.00189 -0.02551
W3 0.01184 0.00925 0.01971
W4 0.00073 0.00522 0.00152
W5 0.01455 0.00949 -0.01058
W6 0.34508 0.02234 -0.24058

O3 moved by -0.01500 0.00000 0.00000
O1 -0.00145 -0.00514 0.00292
O2 -0.00670 0.00827 -0.00436
O3 0.45185 0.04924 -0.28883
O4 -0.04560 -0.01644 -0.00802
O5 -0.00307 -0.00142 -0.00372
O6 0.00151 0.00177 -0.00210
O7 0.00363 -0.00017 -0.00397
O8 -0.00281 0.00381 0.00497
O9 0.00014 0.00128 0.00191
O10 0.01360 0.01106 0.00580
O11 -0.04137 0.02159 0.00888
O12 0.00014 0.00133 0.00121
O13 -0.00396 -0.00134 0.00305
O14 0.00393 -0.00805 0.00792
O15 -0.00812 0.01004 0.02976
O16 -0.03357 -0.01990 -0.01262
O17 0.00142 0.00196 -0.00700
O18 0.00802 -0.02003 -0.00760
O19 -0.00194 0.00098 -0.00014
O20 -0.00030 0.00265 0.00015
O21 0.01100 -0.03366 0.03090
O22 -0.00313 -0.00216 -0.00271
O23 0.00112 -0.00086 -0.00008
O24 -0.00107 0.00038 -0.00216
O25 -0.01190 0.02418 -0.00211
O26 0.00055 0.00201 0.00046
Al1 0.01934 -0.00610 0.00741
Al2 -0.00323 -0.00008 -0.00562
Al3 -0.00874 0.00808 0.00661
Al4 -0.01703 -0.00751 0.00624
Zn1 -0.00529 0.00512 -0.00223
Zn2 0.00650 0.00185 -0.00893
W1 0.00133 0.00716 -0.00402
W2 0.02095 -0.00767 0.03010
W3 -0.00336 -0.01137 -0.01313
W4 0.00468 0.00293 -0.00560
W5 -0.01419 -0.00928 0.01716
W6 -0.33281 -0.01445 0.21955

O3 moved by 0.00727 0.01312 0.00001
O1 0.00089 -0.00642 0.00405
O2 0.00072 0.00604 -0.00152
O3 -0.26003 -0.14269 0.17372
O4 0.03650 0.01141 0.01267
O5 0.00085 0.00371 0.00142
O6 -0.00301 0.00154 0.00455
O7 -0.00316 -0.00125 0.00147
O8 0.00074 0.00428 -0.00442
O9 -0.00310 -0.00283 -0.00340
O10 -0.01374 -0.00304 0.01270
O11 0.04210 -0.01692 -0.00655
O12 0.00012 0.00056 -0.00138
O13 0.00121 0.00132 -0.00063
O14 -0.00637 0.01129 -0.01439
O15 0.00062 -0.00831 -0.00964
O16 0.03659 0.01579 0.01365
O17 0.00217 0.00838 -0.00082
O18 -0.00535 0.04150 0.00791
O19 -0.00271 -0.00016 -0.00380
O20 -0.00223 0.00484 -0.00413
O21 0.00249 0.00739 -0.01546
O22 0.00143 0.00157 0.00174
O23 0.00589 0.00158 -0.00884
O24 -0.00043 -0.00151 0.00179
O25 -0.00981 -0.00553 0.00571
O26 -0.00065 0.00172 -0.00061
Al1 -0.01063 0.00229 -0.00428
Al2 -0.00051 0.00043 0.00091
Al3 -0.00692 -0.01324 -0.00601
Al4 0.02859 0.04409 -0.03113
Zn1 0.00061 -0.00550 0.00853
Zn2 -0.00584 -0.00811 0.00468
W1 0.00299 -0.00684 0.01121
W2 -0.01156 -0.00139 -0.02040
W3 0.00885 0.00258 0.00834
W4 0.00265 0.00475 0.00071
W5 0.01898 -0.00721 -0.01148
W6 0.15113 0.05391 -0.12680

O3 moved by -0.00727 -0.01312 -0.00001
O1 -0.00062 -0.00480 0.00285
O2 0.00075 -0.00247 -0.00036
O3 0.26869 0.14960 -0.17996
O4 -0.03313 -0.00843 -0.00482
O5 -0.00280 -0.00224 -0.00316
O6 0.00041 0.00059 -0.00598
O7 0.00672 -0.00087 -0.00492
O8 -0.00016 0.00052 0.00361
O9 -0.00081 -0.00192 -0.00023
O10 0.01452 0.00061 -0.01374
O11 -0.03920 0.01882 0.00935
O12 0.00111 0.00056 -0.00023
O13 -0.00445 -0.00130 0.00321
O14 0.00451 -0.01402 0.01752
O15 -0.00215 0.00627 0.00834
O16 -0.03367 -0.01447 -0.01076
O17 0.00014 -0.00594 -0.00437
O18 0.00683 -0.03954 -0.01002
O19 -0.00173 0.00105 -0.00064
O20 -0.00159 0.00450 -0.00179
O21 -0.00655 -0.01746 0.02237
O22 -0.00328 -0.00314 -0.00413
O23 0.00138 -0.00087 -0.00040
O24 -0.00162 0.00139 -0.00231
O25 0.00870 0.00631 -0.00724
O26 0.00201 0.00077 0.00010
Al1 0.01298 -0.00382 0.00722
Al2 0.00110 0.00012 -0.00235
Al3 -0.00293 0.01029 0.00540
Al4 -0.03142 -0.04600 0.03302
Zn1 -0.00394 0.00337 -0.00036
Zn2 0.00424 0.00258 -0.00743
W1 -0.00130 0.01237 -0.00671
W2 0.01046 -0.00846 0.02513
W3 -0.00029 -0.00474 -0.00194
W4 0.00274 0.00339 -0.00484
W5 -0.01905 0.00751 0.01833
W6 -0.15653 -0.05014 0.12229

O3 moved by 0.00228 0.00134 0.01477
O1 -0.00041 -0.00646 0.00312
O2 -0.00007 0.00727 -0.00655
O3 0.21759 0.01854 -0.28323
O4 -0.00323 -0.00098 -0.00569
O5 -0.00278 -0.00106 -0.00384
O6 0.00046 0.00590 0.00698
O7 0.00114 0.00086 -0.00449
O8 -0.00255 0.00292 0.00716
O9 0.00018 0.00265 0.00286
O10 -0.00655 0.03521 0.02894
O11 -0.03083 0.01853 0.01151
O12 0.00106 0.00281 0.00371
O13 -0.00330 -0.00079 0.00071
O14 0.00450 -0.02351 0.02449
O15 -0.01533 0.01005 0.02746
O16 0.00730 -0.00186 -0.01546
O17 -0.00022 0.00657 -0.00888
O18 0.00487 -0.00553 -0.01019
O19 -0.00163 0.00130 0.00095
O20 0.00083 0.00112 0.00312
O21 -0.01003 -0.01548 0.02034
O22 -0.00183 0.00064 -0.00210
O23 0.00097 0.00000 0.00240
O24 -0.00078 0.00199 -0.00083
O25 0.00338 0.00224 -0.00956
O26 0.00231 0.00187 0.00038
Al1 0.00747 -0.00108 0.00916
Al2 -0.00713 -0.00424 -0.01471
Al3 -0.00704 -0.00282 0.00632
Al4 -0.00315 -0.01026 0.03130
Zn1 -0.00347 0.00230 -0.00318
Zn2 0.00388 0.00116 -0.00984
W1 -0.00145 0.01267 -0.00970
W2 0.00716 -0.01808 0.02118
W3 -0.00033 -0.01106 -0.01877
W4 0.00268 0.00227 -0.00625
W5 -0.00270 -0.01251 0.02587
W6 -0.16089 -0.02316 0.17538

O3 moved by -0.00228 -0.00134 -0.01477
O1 0.00068 -0.00475 0.00375
O2 0.00148 -0.00375 0.00469
O3 -0.21574 -0.01810 0.27930
O4 0.00713 0.00402 0.01354
O5 0.00078 0.00248 0.00203
O6 -0.00302 -0.00363 -0.00824
O7 0.00245 -0.00300 0.00112
O8 0.00311 0.00188 -0.00792
O9 -0.00406 -0.00734 -0.00648
O10 0.00755 -0.03863 -0.03066
O11 0.03355 -0.01712 -0.00897
O12 0.00017 -0.00170 -0.00533
O13 0.00009 0.00082 0.00182
O14 -0.00637 0.02039 -0.02104
O15 0.01337 -0.01193 -0.02836
O16 -0.00535 0.00306 0.01817
O17 0.00253 -0.00429 0.00370
O18 -0.00351 0.00876 0.00825
O19 -0.00280 -0.00042 -0.00539
O20 -0.00465 0.00819 -0.00902
O21 0.00607 0.00552 -0.01348
O22 0.00001 -0.00222 -0.00019
O23 0.00630 0.00072 -0.01161
O24 -0.00130 -0.00210 0.00037
O25 -0.00456 -0.00153 0.00805
O26 -0.00093 0.00062 -0.00091
Al1 -0.00505 -0.00046 -0.00602
Al2 0.00783 0.00486 0.01326
Al3 -0.00288 -0.00012 -0.00679
Al4 0.00254 0.01048 -0.03379
Zn1 0.00013 -0.00448 0.01131
Zn2 -0.00551 -0.00670 0.00705
W1 0.00317 -0.00705 0.01419
W2 -0.00837 0.00821 -0.01663
W3 0.00890 0.00889 0.02517
W4 0.00266 0.00584 0.00218
W5 0.00287 0.01301 -0.01943
W6 0.16084 0.03155 -0.17761

O4 moved by 0.01500 0.00000 0.00000
O1 0.00235 -0.00116 -0.01707
O2 -0.00099 0.00919 -0.00464
O3 0.05174 0.01351 -0.01619
O4 -0.21018 -0.02009 -0.07755
O5 -0.00122 -0.00006 -0.00164
O6 0.00092 0.00198 -0.00287
O7 0.01594 0.00237 -0.00039
O8 -0.00198 0.00364 0.00289
O9 -0.00167 0.00140 0.00007
O10 0.00335 -0.00106 -0.00143
O11 0.02483 -0.00958 0.02199
O12 0.00094 0.00140 -0.00012
O13 -0.01003 -0.00948 0.01564
O14 0.00214 -0.00427 0.00405
O15 0.01295 0.01949 0.03060
O16 0.01551 -0.00657 0.00305
O17 -0.00502 0.01204 -0.00753
O18 0.02267 -0.01644 -0.00904
O19 -0.00240 0.00104 -0.00006
O20 -0.00070 0.00191 0.00062
O21 -0.00104 -0.00347 0.00277
O22 -0.00130 -0.00174 -0.00125
O23 0.00258 0.00107 -0.00164
O24 -0.01825 -0.00509 0.00809
O25 0.02382 0.00850 0.00579
O26 0.00084 0.00239 -0.00020
Al1 0.03578 -0.02665 -0.01138
Al2 0.00330 0.00027 -0.00626
Al3 -0.00146 0.00232 0.00633
Al4 0.03622 -0.00080 0.01429
Zn1 -0.00254 -0.00337 0.00023
Zn2 0.00002 0.00103 -0.00512
W1 -0.00008 0.00347 -0.00077
W2 0.04950 0.03982 0.03347
W3 -0.00259 -0.00917 -0.00704
W4 0.01302 -0.00645 -0.00390
W5 -0.01720 -0.00583 0.01414
W6 -0.03971 0.00444 0.01209

O4 moved by -0.01500 0.00000 0.00000
O1 -0.00208 -0.01000 0.02414
O2 0.00240 -0.00596 0.00285
O3 -0.04240 -0.01396 0.01135
O4 0.20763 0.02461 0.08211
O5 -0.00074 0.00151 -0.00012
O6 -0.00356 0.00015 0.00139
O7 -0.01192 -0.00435 -0.00301
O8 0.00257 0.00117 -0.00370
O9 -0.00225 -0.00616 -0.00372
O10 -0.00260 -0.00173 0.00028
O11 -0.02232 0.01129 -0.01950
O12 0.00030 -0.00030 -0.00152
O13 0.00674 0.00961 -0.01318
O14 -0.00403 0.00149 -0.00095
O15 -0.01478 -0.02146 -0.03174
O16 -0.01341 0.00806 -0.00026
O17 0.00734 -0.00956 0.00243
O18 -0.02094 0.01912 0.00699
O19 -0.00203 -0.00016 -0.00439
O20 -0.00314 0.00743 -0.00656
O21 -0.00323 -0.00638 0.00415
O22 -0.00050 0.00016 -0.00113
O23 0.00470 -0.00034 -0.00760
O24 0.01621 0.00510 -0.00862
O25 -0.02528 -0.00827 -0.00756
O26 0.00052 0.00010 -0.00032
Al1 -0.03319 0.02577 0.01484
Al2 -0.00259 0.00035 0.00488
Al3 -0.00840 -0.00535 -0.00696
Al4 -0.02946 0.00147 -0.01368
Zn1 -0.00076 0.00115 0.00794
Zn2 -0.00169 -0.00660 0.00239
W1 0.00178 0.00210 0.00529
W2 -0.05100 -0.05097 -0.02978
W3 0.01119 0.00705 0.01349
W4 -0.00768 0.01457 -0.00014
W5 0.01706 0.00660 -0.00732
W6 0.03162 0.00267 -0.01270

O4 moved by 0.00727 0.01312 0.00001
O1 -0.00230 -0.01307 0.00810
O2 0.00226 0.05212 -0.01452
O3 0.04264 0.00752 -0.01375
O4 -0.11645 -0.27292 -0.15248
O5 -0.00159 0.00399 0.00029
O6 0.00175 0.00369 -0.00393
O7 0.04052 0.02077 0.00653
O8 -0.00216 0.00453 0.00319
O9 -0.00021 0.00324 0.00189
O10 -0.00078 -0.00332 -0.00349
O11 0.01356 -0.01570 0.00899
O12 -0.00056 0.00055 0.00114
O13 -0.00415 -0.00085 -0.00701
O14 0.00101 -0.00379 0.00249
O15 0.02527 0.02357 0.04587
O16 -0.00915 0.00551 -0.00380
O17 -0.00145 0.04781 -0.00235
O18 -0.00212 -0.00101 -0.00461
O19 0.00006 0.00038 0.00278
O20 -0.00027 0.00031 0.00270
O21 -0.00281 0.00035 0.00121
O22 -0.00062 -0.00072 -0.00185
O23 0.00119 0.00216 0.00079
O24 -0.02169 0.00089 0.02292
O25 0.02179 0.00146 0.00229
O26 0.00089 0.00247 -0.00054
Al1 0.01013 0.01809 0.01150
Al2 0.00853 0.00099 -0.01170
Al3 0.00555 -0.00891 0.01219
Al4 -0.00851 0.02577 -0.00336
Zn1 -0.00168 -0.00645 -0.00481
Zn2 -0.00002 -0.00117 -0.00450
W1 0.00195 0.00089 -0.00159
W2 0.04022 0.11564 0.07762
W3 -0.00695 -0.01411 -0.01160
W4 0.00070 0.00848 -0.00797
W5 -0.01416 -0.01814 0.02279
W6 -0.02029 0.00900 0.01866

O4 moved by -0.00727 -0.01312 -0.00001
O1 0.00268 0.00195 -0.00160
O2 -0.00089 -0.04772 0.01266
O3 -0.03407 -0.00843 0.00908
O4 0.12518 0.28135 0.16747
O5 -0.00039 -0.00251 -0.00202
O6 -0.00437 -0.00158 0.00248
O7 -0.03763 -0.02339 -0.01009
O8 0.00274 0.00030 -0.00402
O9 -0.00369 -0.00791 -0.00558
O10 0.00158 0.00070 0.00239
O11 -0.01094 0.01752 -0.00608
O12 0.00188 0.00058 -0.00283
O13 0.00104 0.00114 0.00932
O14 -0.00296 0.00107 0.00054
O15 -0.02681 -0.02554 -0.04659
O16 0.01165 -0.00439 0.00667
O17 0.00383 -0.04719 -0.00282
O18 0.00309 0.00440 0.00284
O19 -0.00455 0.00050 -0.00734
O20 -0.00357 0.00904 -0.00867
O21 -0.00143 -0.01032 0.00574
O22 -0.00123 -0.00088 -0.00052
O23 0.00611 -0.00145 -0.01011
O24 0.02017 -0.00074 -0.02369
O25 -0.02307 -0.00086 -0.00384
O26 0.00049 0.00005 0.00002
Al1 -0.00928 -0.01695 -0.00628
Al2 -0.00796 -0.00036 0.01048
Al3 -0.01566 0.00586 -0.01304
Al4 0.01031 -0.02388 0.00048
Zn1 -0.00165 0.00430 0.01314
Zn2 -0.00163 -0.00436 0.00181
W1 -0.00024 0.00459 0.00618
W2 -0.04586 -0.13293 -0.08242
W3 0.01559 0.01194 0.01807
W4 0.00454 -0.00048 0.00425
W5 0.01475 0.01849 -0.01644
W6 0.01234 -0.00189 -0.01956

O4 moved by 0.00228 0.00134 0.01477
O1 -0.01346 -0.01632 0.03811
O2 0.00162 0.01788 -0.01325
O3 0.02437 0.00507 -0.01660
O4 -0.10876 -0.16170 -0.30168
O5 -0.00126 0.00251 -0.00286
O6 0.00222 0.00257 -0.00513
O7 0.04406 0.02194 0.01091
O8 -0.00442 0.00392 0.00630
O9 -0.00140 -0.00052 0.00540
O10 0.00269 -0.00184 -0.00162
O11 0.04094 -0.01724 0.02607
O12 -0.00724 -0.00128 0.00557
O13 -0.00483 -0.02439 0.02443
O14 0.00195 -0.00394 0.00165
O15 0.03414 0.03620 0.05164
O16 -0.00576 0.00043 -0.00942
O17 -0.00310 0.02557 -0.02080
O18 0.00695 -0.00390 -0.01177
O19 0.00336 0.00187 0.00871
O20 0.00058 -0.00163 0.00602
O21 -0.00151 -0.00323 0.00319
O22 0.00085 -0.00051 0.00074
O23 0.00016 0.00222 0.00516
O24 -0.01550 0.01435 0.03137
O25 0.01160 -0.00031 -0.00491
O26 -0.00232 0.00101 -0.00035
Al1 0.00604 0.00509 0.03498
Al2 0.00946 0.00033 -0.02130
Al3 0.00009 -0.00102 0.01964
Al4 0.00063 0.00999 0.02939
Zn1 -0.00288 -0.00555 -0.01133
Zn2 0.00024 0.00220 -0.01173
W1 0.00496 0.00389 -0.00256
W2 0.01906 0.07991 0.11855
W3 -0.00663 -0.01301 -0.01556
W4 0.00965 0.01559 -0.02714
W5 -0.02010 -0.00668 0.02511
W6 -0.02639 0.01053 0.02511

O4 moved by -0.00228 -0.00134 -0.01477
O1 0.01341 0.00515 -0.03096
O2 -0.00027 -0.01471 0.01147
O3 -0.01657 -0.00605 0.01199
O4 0.11567 0.17204 0.31302
O5 -0.00072 -0.00108 0.00103
O6 -0.00480 -0.00045 0.00359
O7 -0.04150 -0.02456 -0.01473
O8 0.00497 0.00090 -0.00711
O9 -0.00251 -0.00419 -0.00905
O10 -0.00195 -0.00085 0.00063
O11 -0.03944 0.01939 -0.02388
O12 0.00841 0.00238 -0.00718
O13 0.00170 0.02407 -0.02162
O14 -0.00389 0.00123 0.00135
O15 -0.03524 -0.03750 -0.05201
O16 0.00833 0.00067 0.01231
O17 0.00553 -0.02327 0.01619
O18 -0.00594 0.00727 0.00991
O19 -0.00781 -0.00097 -0.01320
O20 -0.00440 0.01095 -0.01193
O21 -0.00275 -0.00679 0.00392
O22 -0.00267 -0.00105 -0.00297
O23 0.00716 -0.00154 -0.01447
O24 0.01368 -0.01481 -0.03253
O25 -0.01254 0.00098 0.00355
O26 0.00366 0.00149 -0.00019
Al1 -0.00486 -0.00330 -0.03017
Al2 -0.00894 0.00030 0.01992
Al3 -0.01009 -0.00197 -0.02014
Al4 0.00425 -0.00867 -0.03070
Zn1 -0.00046 0.00346 0.01955
Zn2 -0.00190 -0.00782 0.00897
W1 -0.00322 0.00166 0.00721
W2 -0.02463 -0.09942 -0.12160
W3 0.01524 0.01082 0.02202
W4 -0.00430 -0.00757 0.02336
W5 0.02065 0.00725 -0.01902
W6 0.01882 -0.00346 -0.02648

O5 moved by 0.01500 0.00000 0.00000
O1 -0.00095 0.00332 -0.00133
O2 0.00258 0.00577 -0.01695
O3 0.00624 0.00050 -0.00459
O4 0.00169 0.00098 0.00374
O5 -0.22962 -0.07478 -0.10382
O6 0.04318 0.01543 -0.01560
O7 0.00197 -0.00012 -0.00036
O8 0.01989 -0.00832 0.01907
O9 0.00348 -0.00235 -0.00244
O10 0.00104 0.00181 0.00306
O11 -0.00033 0.00163 0.00411
O12 0.01786 0.00931 0.00684
O13 0.02420 -0.02458 -0.00707
O14 -0.01077 0.01381 -0.00586
O15 0.01135 -0.00803 0.00025
O16 0.01444 0.02283 0.03262
O17 0.00420 -0.00160 0.00023
O18 -0.00984 -0.00804 0.01304
O19 -0.00168 -0.00119 -0.00176
O20 -0.00200 0.00744 -0.00310
O21 -0.00170 -0.00794 0.00794
O22 -0.00035 0.00089 0.00251
O23 -0.01002 -0.00351 0.00606
O24 -0.00204 0.00067 0.00214
O25 -0.00064 0.00207 -0.00094
O26 0.03606 0.00757 0.00230
Al1 0.03223 -0.02604 -0.01054
Al2 0.00094 -0.00311 -0.00741
Al3 0.01175 -0.00031 0.00028
Al4 0.00701 0.00468 0.00438
Zn1 0.00002 -0.00010 0.00171
Zn2 0.00162 -0.00186 -0.00672
W1 0.08424 0.09287 0.06556
W2 -0.00134 -0.00480 -0.00105
W3 -0.02961 0.00085 0.01583
W4 -0.02384 -0.00175 0.00940
W5 0.01013 -0.00861 -0.00064
W6 -0.01135 -0.00539 -0.01085

O5 moved by -0.01500 0.00000 0.00000
O1 0.00122 -0.01419 0.00814
O2 -0.00115 -0.00226 0.01499
O3 0.00203 -0.00135 -0.00016
O4 0.00217 0.00208 0.00412
O5 0.23310 0.07179 0.10279
O6 -0.04672 -0.01370 0.01423
O7 0.00156 -0.00199 -0.00303
O8 -0.01940 0.01307 -0.01955
O9 -0.00739 -0.00233 -0.00116
O10 -0.00026 -0.00451 -0.00416
O11 0.00280 0.00001 -0.00123
O12 -0.01688 -0.00841 -0.00862
O13 -0.02778 0.02509 0.00967
O14 0.00873 -0.01654 0.00874
O15 -0.01294 0.00586 -0.00149
O16 -0.01195 -0.02154 -0.02982
O17 -0.00192 0.00398 -0.00548
O18 0.01125 0.01097 -0.01489
O19 -0.00277 0.00208 -0.00261
O20 -0.00179 0.00181 -0.00275
O21 -0.00255 -0.00203 -0.00090
O22 -0.00146 -0.00244 -0.00483
O23 0.01710 0.00411 -0.01510
O24 -0.00006 -0.00077 -0.00261
O25 -0.00040 -0.00151 -0.00062
O26 -0.03387 -0.00476 -0.00270
Al1 -0.03007 0.02375 0.01306
Al2 -0.00040 0.00373 0.00600
Al3 -0.02740 -0.00148 -0.00445
Al4 -0.00607 -0.00268 -0.00771
Zn1 -0.00332 -0.00208 0.00642
Zn2 -0.00325 -0.00369 0.00395
W1 -0.08169 -0.08322 -0.05769
W2 0.00018 -0.00520 0.00567
W3 0.03839 -0.00291 -0.00960
W4 0.02947 0.00959 -0.01381
W5 -0.00990 0.00918 0.00719
W6 0.00346 0.01247 0.01005

O5 moved by 0.00727 0.01312 0.00001
O1 -0.00032 0.04662 -0.01304
O2 -0.00280 -0.00647 0.00642
O3 0.00705 0.00195 -0.00551
O4 0.00114 0.00488 0.00520
O5 -0.18190 -0.30893 -0.16630
O6 0.03564 0.00994 -0.01345
O7 0.00066 -0.00083 0.00043
O8 0.00885 -0.01264 0.00721
O9 0.00095 -0.00565 -0.00263
O10 0.00271 0.00369 0.00605
O11 -0.00066 0.00267 0.00422
O12 0.03384 0.02449 0.01563
O13 -0.00335 -0.00431 -0.00335
O14 -0.00593 0.04223 -0.00243
O15 -0.01112 0.00451 -0.00613
O16 0.02765 0.02806 0.04865
O17 0.00339 -0.00094 -0.00184
O18 -0.00226 -0.00033 -0.00760
O19 -0.00190 -0.00089 -0.00327
O20 -0.00387 0.01088 -0.00404
O21 -0.00122 -0.00980 0.01058
O22 0.00162 0.00020 0.00539
O23 -0.01410 -0.00107 0.01965
O24 -0.00300 0.00150 0.00392
O25 -0.00078 0.00225 -0.00141
O26 0.03725 -0.00126 -0.00222
Al1 0.01588 0.00001 -0.00133
Al2 0.00220 -0.00710 -0.01470
Al3 -0.02366 0.02162 -0.00863
Al4 0.01218 -0.00587 0.01002
Zn1 0.00296 0.00087 -0.00129
Zn2 0.00017 -0.00046 -0.00674
W1 0.10962 0.18211 0.10724
W2 0.00043 -0.00748 -0.00153
W3 -0.01130 0.00600 0.02053
W4 -0.01937 -0.01579 0.01661
W5 -0.00055 0.00605 -0.00383
W6 -0.01604 -0.01072 -0.01641

O5 moved by -0.00727 -0.01312 -0.00001
O1 0.00068 -0.05861 0.01992
O2 0.00409 0.00992 -0.00786
O3 0.00120 -0.00279 0.00073
O4 0.00275 -0.00184 0.00265
O5 0.17071 0.30128 0.15502
O6 -0.03855 -0.00779 0.01192
O7 0.00282 -0.00131 -0.00377
O8 -0.00849 0.01730 -0.00807
O9 -0.00484 0.00082 -0.00100
O10 -0.00194 -0.00646 -0.00709
O11 0.00316 -0.00106 -0.00133
O12 -0.03187 -0.02280 -0.01684
O13 0.00063 0.00392 0.00570
O14 0.00387 -0.04337 0.00535
O15 0.00921 -0.00637 0.00482
O16 -0.02549 -0.02685 -0.04639
O17 -0.00104 0.00327 -0.00333
O18 0.00347 0.00315 0.00595
O19 -0.00246 0.00180 -0.00111
O20 0.00002 -0.00151 -0.00183
O21 -0.00304 -0.00018 -0.00353
O22 -0.00339 -0.00175 -0.00759
O23 0.02084 0.00159 -0.02848
O24 0.00089 -0.00160 -0.00434
O25 -0.00029 -0.00175 -0.00015
O26 -0.03520 0.00363 0.00154
Al1 -0.01231 -0.00414 0.00243
Al2 -0.00154 0.00767 0.01309
Al3 0.01272 -0.02458 0.00740
Al4 -0.01098 0.00792 -0.01320
Zn1 -0.00621 -0.00302 0.00937
Zn2 -0.00184 -0.00508 0.00395
W1 -0.09905 -0.16536 -0.09113
W2 -0.00161 -0.00243 0.00607
W3 0.02001 -0.00808 -0.01406
W4 0.02410 0.02394 -0.02045
W5 0.00094 -0.00534 0.01006
W6 0.00814 0.01788 0.01564

O5 moved by 0.00228 0.00134 0.01477
O1 0.00033 0.01035 -0.00935
O2 -0.01210 -0.00928 0.02876
O3 0.00743 0.00094 -0.00636
O4 0.00109 0.00354 0.00209
O5 -0.14652 -0.16557 -0.26600
O6 0.01654 0.00648 -0.01417
O7 -0.00495 -0.00221 0.00354
O8 0.03240 -0.01322 0.02305
O9 0.00319 -0.00248 -0.00224
O10 0.00259 0.00143 0.00956
O11 -0.00199 0.00136 0.00639
O12 0.02947 0.01929 0.01612
O13 0.00428 -0.00615 -0.01042
O14 -0.00941 0.02092 -0.01653
O15 -0.00771 -0.00035 -0.01072
O16 0.03569 0.03979 0.05323
O17 0.00381 -0.00098 -0.00260
O18 -0.00611 -0.02023 0.02232
O19 -0.00047 0.00019 -0.00110
O20 -0.00220 0.00737 -0.00188
O21 -0.00130 -0.01137 0.01373
O22 0.00424 0.00261 0.01170
O23 -0.00567 0.00899 0.02387
O24 -0.00369 0.00130 0.00657
O25 -0.00354 0.00028 -0.00113
O26 0.02178 -0.00282 -0.00800
Al1 0.01045 -0.00893 0.02479
Al2 -0.00117 -0.00628 -0.02142
Al3 -0.01432 0.00779 0.02242
Al4 0.00613 0.00082 0.01588
Zn1 0.00278 -0.00005 -0.00705
Zn2 0.00145 -0.00203 -0.01483
W1 0.07391 0.11909 0.11551
W2 0.00327 -0.00426 -0.00220
W3 -0.01506 0.00726 0.02277
W4 -0.01877 -0.00543 0.01376
W5 0.00989 0.01038 -0.01959
W6 -0.01564 -0.00852 -0.02043

O5 moved by -0.00228 -0.00134 -0.01477
O1 -0.00001 -0.02125 0.01616
O2 0.01381 0.01284 -0.03091
O3 0.00078 -0.00178 0.00166
O4 0.00280 -0.00047 0.00585
O5 0.14004 0.16016 0.26321
O6 -0.01889 -0.00427 0.01262
O7 0.00859 0.00010 -0.00697
O8 -0.03113 0.01768 -0.02335
O9 -0.00705 -0.00225 -0.00147
O10 -0.00183 -0.00416 -0.01071
O11 0.00450 0.00026 -0.00352
O12 -0.02775 -0.01795 -0.01738
O13 -0.00714 0.00588 0.01291
O14 0.00722 -0.02355 0.01904
O15 0.00579 -0.00149 0.00945
O16 -0.03403 -0.03935 -0.05135
O17 -0.00150 0.00332 -0.00255
O18 0.00747 0.02369 -0.02465
O19 -0.00399 0.00070 -0.00343
O20 -0.00165 0.00202 -0.00411
O21 -0.00297 0.00145 -0.00676
O22 -0.00606 -0.00419 -0.01404
O23 0.01289 -0.00805 -0.03269
O24 0.00157 -0.00140 -0.00705
O25 0.00254 0.00027 -0.00041
O26 -0.02034 0.00513 0.00723
Al1 -0.00722 0.00480 -0.02325
Al2 0.00180 0.00681 0.02003
Al3 0.00112 -0.01030 -0.02467
Al4 -0.00506 0.00116 -0.01939
Zn1 -0.00604 -0.00214 0.01527
Zn2 -0.00307 -0.00349 0.01209
W1 -0.06610 -0.10455 -0.10577
W2 -0.00451 -0.00571 0.00673
W3 0.02350 -0.00933 -0.01599
W4 0.02387 0.01346 -0.01753
W5 -0.00970 -0.00974 0.02601
W6 0.00780 0.01569 0.01973

O6 moved by 0.01500 0.00000 0.00000
O1 0.00921 -0.01119 0.00716
O2 0.00213 0.00131 -0.00017
O3 0.00130 -0.00081 -0.00008
O4 0.00417 0.00375 0.00692
O5 0.04441 0.01842 0.00861
O6 -0.38698 -0.08102 0.28250
O7 0.00173 -0.00221 -0.00364
O8 0.03826 -0.01913 -0.00820
O9 -0.01600 -0.02007 -0.00943
O10 -0.00193 -0.00402 -0.00481
O11 0.00350 0.00004 -0.00310
O12 -0.00295 0.00185 0.00200
O13 -0.00549 0.02127 0.00681
O14 -0.00073 -0.00210 0.00545
O15 0.04113 0.02161 0.01333
O16 0.00989 -0.01221 -0.03063
O17 -0.00298 0.00797 -0.00946
O18 0.00313 0.00246 -0.00283
O19 0.00007 0.00097 0.00006
O20 -0.02282 0.03086 -0.02522
O21 -0.00306 -0.00280 -0.00100
O22 -0.00145 -0.00232 -0.00443
O23 0.00368 -0.00030 -0.00228
O24 0.00200 0.00110 -0.00489
O25 -0.00028 -0.00126 -0.00184
O26 0.01571 -0.01356 -0.00216
Al1 -0.01788 0.00475 -0.00521
Al2 0.00442 -0.00921 0.00911
Al3 0.02330 0.02264 -0.02041
Al4 0.00344 -0.00973 -0.00880
Zn1 0.00110 -0.00038 0.00710
Zn2 -0.00435 -0.00195 0.00711
W1 -0.02085 0.00321 -0.01959
W2 -0.00212 -0.00920 0.00873
W3 0.26272 0.03616 -0.20137
W4 0.01053 0.00913 -0.01900
W5 -0.00131 0.00177 0.00728
W6 0.00541 0.01419 0.01644

O6 moved by -0.01500 0.00000 0.00000
O1 -0.00888 -0.00020 -0.00024
O2 -0.00072 0.00227 -0.00171
O3 0.00693 -0.00001 -0.00455
O4 -0.00031 -0.00075 0.00090
O5 -0.04549 -0.01657 -0.01036
O6 0.39644 0.08292 -0.29783
O7 0.00185 0.00009 0.00024
O8 -0.03818 0.02414 0.00733
O9 0.01246 0.01514 0.00542
O10 0.00271 0.00133 0.00374
O11 -0.00100 0.00154 0.00600
O12 0.00426 -0.00078 -0.00363
O13 0.00220 -0.02149 -0.00430
O14 -0.00121 -0.00044 -0.00248
O15 -0.04383 -0.02427 -0.01485
O16 -0.00767 0.01339 0.03308
O17 0.00529 -0.00580 0.00446
O18 -0.00178 0.00062 0.00085
O19 -0.00450 -0.00010 -0.00449
O20 0.01973 -0.02207 0.01945
O21 -0.00122 -0.00715 0.00802
O22 -0.00036 0.00074 0.00211
O23 0.00355 0.00101 -0.00692
O24 -0.00413 -0.00122 0.00444
O25 -0.00073 0.00182 0.00029
O26 -0.01434 0.01625 0.00161
Al1 0.02031 -0.00630 0.00841
Al2 -0.00377 0.00987 -0.01061
Al3 -0.03172 -0.02266 0.01693
Al4 -0.00257 0.01174 0.00543
Zn1 -0.00438 -0.00178 0.00108
Zn2 0.00273 -0.00361 -0.00992
W1 0.02246 0.00207 0.02417
W2 0.00091 -0.00060 -0.00424
W3 -0.26795 -0.04013 0.22529
W4 -0.00532 -0.00069 0.01490
W5 0.00144 -0.00125 -0.00065
W6 -0.01313 -0.00709 -0.01732

O6 moved by 0.00727 0.01312 0.00001
O1 0.00150 -0.00167 0.00308
O2 0.00149 0.00103 -0.00021
O3 0.00211 0.00020 0.00295
O4 0.00382 0.00480 0.00641
O5 0.03380 0.01106 0.00637
O6 -0.26336 -0.18806 0.20067
O7 0.00067 -0.00139 -0.00267
O8 0.03764 -0.01854 -0.00686
O9 -0.02047 -0.00658 0.01594
O10 -0.00116 -0.00176 -0.00294
O11 0.00074 0.00341 -0.00211
O12 -0.00514 0.00215 0.00235
O13 -0.00289 0.03939 0.00858
O14 0.00002 0.00806 0.00298
O15 0.04041 0.01637 0.01270
O16 0.00317 -0.00796 -0.00986
O17 -0.00276 0.01431 -0.01913
O18 0.00381 0.00253 -0.00316
O19 0.00018 0.00168 0.00072
O20 -0.00332 0.02045 -0.02497
O21 -0.00221 -0.00444 0.00114
O22 -0.00155 -0.00227 -0.00373
O23 0.00440 -0.00065 -0.00186
O24 0.00249 0.00141 -0.00526
O25 -0.00094 0.00040 -0.00148
O26 -0.00552 0.00013 0.00480
Al1 -0.01222 0.00289 -0.00495
Al2 0.00386 -0.00806 0.00704
Al3 0.04240 0.06732 -0.05076
Al4 -0.00203 -0.01255 -0.00697
Zn1 -0.00198 -0.00056 0.00494
Zn2 -0.00329 -0.00194 0.00653
W1 -0.00995 0.00157 -0.01776
W2 0.00024 -0.01527 0.01225
W3 0.13582 0.06937 -0.12971
W4 0.01817 -0.00577 -0.01776
W5 -0.00014 0.00070 0.00632
W6 0.00224 0.00826 0.00645

O6 moved by -0.00727 -0.01312 -0.00001
O1 -0.00130 -0.00953 0.00383
O2 -0.00006 0.00254 -0.00167
O3 0.00612 -0.00108 -0.00775
O4 0.00005 -0.00176 0.00145
O5 -0.03523 -0.00949 -0.00811
O6 0.25931 0.18224 -0.20016
O7 0.00289 -0.00074 -0.00075
O8 -0.03743 0.02317 0.00603
O9 0.01657 0.00148 -0.01968
O10 0.00192 -0.00096 0.00181
O11 0.00175 -0.00177 0.00496
O12 0.00636 -0.00104 -0.00394
O13 -0.00033 -0.03834 -0.00590
O14 -0.00194 -0.01096 0.00008
O15 -0.04282 -0.01845 -0.01402
O16 -0.00102 0.00921 0.01267
O17 0.00502 -0.01194 0.01385
O18 -0.00242 0.00056 0.00116
O19 -0.00459 -0.00081 -0.00511
O20 -0.00069 -0.01103 0.01917
O21 -0.00207 -0.00548 0.00584
O22 -0.00028 0.00068 0.00136
O23 0.00287 0.00137 -0.00735
O24 -0.00458 -0.00152 0.00474
O25 -0.00008 0.00016 -0.00008
O26 0.00705 0.00222 -0.00538
Al1 0.01455 -0.00441 0.00804
Al2 -0.00319 0.00861 -0.00839
Al3 -0.04743 -0.06516 0.04361
Al4 0.00291 0.01447 0.00358
Zn1 -0.00129 -0.00157 0.00327
Zn2 0.00163 -0.00360 -0.00925
W1 0.01145 0.00389 0.02219
W2 -0.00142 0.00531 -0.00759
W3 -0.12985 -0.06902 0.14096
W4 -0.01259 0.01405 0.01337
W5 0.00028 -0.00018 0.00036
W6 -0.01004 -0.00112 -0.00715

O6 moved by 0.00228 0.00134 0.01477
O1 -0.00201 0.00019 -0.00361
O2 0.00022 0.00072 -0.00109
O3 0.00487 0.00473 0.00523
O4 0.00028 -0.00033 0.00071
O5 -0.00754 -0.00257 -0.00974
O6 0.22156 0.04106 -0.32366
O7 0.00323 0.00166 0.00258
O8 -0.03299 0.02456 0.00940
O9 -0.01108 0.04593 0.03374
O10 0.00307 0.00285 0.00544
O11 -0.00058 -0.00006 0.00788
O12 -0.00063 0.00200 -0.00384
O13 0.00208 -0.00757 -0.00845
O14 -0.00285 0.00454 -0.00445
O15 0.00532 -0.00192 -0.01934
O16 -0.01381 0.01332 0.02944
O17 0.00424 -0.02116 0.01986
O18 -0.00104 0.00105 -0.00118
O19 -0.00346 0.00182 -0.00433
O20 -0.00528 -0.01165 0.01816
O21 -0.00045 -0.00905 0.01120
O22 -0.00002 0.00144 0.00391
O23 0.00323 0.00188 -0.00565
O24 -0.00552 -0.00083 0.00712
O25 -0.00008 0.00220 0.00024
O26 0.00281 0.00085 -0.00795
Al1 0.00792 -0.00211 0.00944
Al2 -0.00260 0.00706 -0.01353
Al3 -0.01193 -0.01873 0.03567
Al4 -0.00193 -0.00029 0.00475
Zn1 -0.00745 -0.00456 -0.00615
Zn2 0.00280 -0.00226 -0.01230
W1 0.00835 -0.00580 0.02342
W2 -0.00158 0.00536 -0.01095
W3 -0.15010 -0.05390 0.20986
W4 0.00219 -0.01147 0.02329
W5 -0.00082 -0.00159 -0.00166
W6 -0.00836 -0.00738 -0.02341

O6 moved by -0.00228 -0.00134 -0.01477
O1 0.00227 -0.01131 0.01046
O2 0.00119 0.00284 -0.00075
O3 0.00333 -0.00575 -0.01020
O4 0.00363 0.00342 0.00722
O5 0.00557 0.00401 0.00799
O6 -0.21601 -0.03945 0.31766
O7 0.00032 -0.00378 -0.00599
O8 0.03323 -0.01941 -0.00998
O9 0.00693 -0.04969 -0.03663
O10 -0.00231 -0.00560 -0.00657
O11 0.00308 0.00171 -0.00504
O12 0.00182 -0.00086 0.00216
O13 -0.00528 0.00748 0.01097
O14 0.00092 -0.00719 0.00749
O15 -0.00651 0.00001 0.01823
O16 0.01637 -0.01217 -0.02691
O17 -0.00193 0.02384 -0.02535
O18 0.00239 0.00203 -0.00075
O19 -0.00099 -0.00092 -0.00017
O20 0.00123 0.02080 -0.02379
O21 -0.00382 -0.00086 -0.00424
O22 -0.00181 -0.00301 -0.00626
O23 0.00404 -0.00117 -0.00367
O24 0.00344 0.00071 -0.00763
O25 -0.00095 -0.00165 -0.00178
O26 -0.00125 0.00152 0.00735
Al1 -0.00564 0.00060 -0.00657
Al2 0.00325 -0.00642 0.01219
Al3 0.00376 0.01765 -0.03694
Al4 0.00290 0.00221 -0.00831
Zn1 0.00409 0.00237 0.01436
Zn2 -0.00444 -0.00329 0.00958
W1 -0.00663 0.01130 -0.01871
W2 0.00037 -0.01540 0.01557
W3 0.14882 0.04929 -0.19871
W4 0.00319 0.01951 -0.02713
W5 0.00101 0.00214 0.00826
W6 0.00050 0.01447 0.02263

O7 moved by 0.01500 0.00000 0.00000
O1 -0.00158 -0.00528 0.00437
O2 0.00682 0.02878 -0.02627
O3 0.00229 -0.00500 -0.00235
O4 0.01610 0.03857 0.04210
O5 -0.00077 -0.00059 -0.00758
O6 -0.00138 -0.00018 0.00089
O7 -0.28608 -0.05114 0.00593
O8 -0.00195 0.00445 0.00104
O9 -0.00487 -0.00367 -0.00335
O10 0.01757 -0.03231 0.00197
O11 -0.01304 0.02122 0.00103
O12 -0.00259 0.00010 0.00313
O13 0.00281 0.00103 0.00420
O14 -0.00175 -0.00055 -0.00255
O15 0.00111 0.00324 0.00209
O16 0.00431 0.00169 0.00253
O17 0.03197 -0.01652 0.04157
O18 0.04767 -0.02656 -0.04000
O19 -0.00660 0.00380 -0.01161
O20 -0.00098 0.00508 -0.00391
O21 0.00665 -0.02271 0.01163
O22 0.03510 0.00565 0.01116
O23 0.00695 -0.00154 -0.00623
O24 0.03700 0.01564 -0.00379
O25 -0.01773 -0.03255 -0.02152
O26 -0.00358 0.00090 -0.00086
Al1 0.00197 -0.02183 0.00542
Al2 -0.01875 0.00817 -0.00245
Al3 -0.02527 -0.00102 -0.00387
Al4 -0.01490 0.01406 0.00199
Zn1 0.01638 -0.00596 -0.01151
Zn2 -0.00464 -0.01370 -0.00315
W1 0.00358 0.00259 0.00805
W2 0.10550 0.00730 -0.00737
W3 0.00803 -0.00220 0.00255
W4 0.01360 0.00625 -0.00156
W5 0.02882 0.04223 0.01892
W6 0.01228 0.03254 -0.01060

O7 moved by -0.01500 0.00000 0.00000
O1 0.00186 -0.00600 0.00257
O2 -0.00517 -0.02586 0.02493
O3 0.00608 0.00419 -0.00244
O4 -0.01173 -0.03530 -0.03383
O5 -0.00118 0.00210 0.00599
O6 -0.00126 0.00230 -0.00232
O7 0.29177 0.04416 -0.01778
O8 0.00257 0.00033 -0.00186
O9 0.00113 -0.00091 0.00000
O10 -0.01698 0.03022 -0.00319
O11 0.01546 -0.01993 0.00175
O12 0.00389 0.00103 -0.00477
O13 -0.00615 -0.00095 -0.00143
O14 -0.00014 -0.00220 0.00564
O15 -0.00267 -0.00523 -0.00315
O16 -0.00212 -0.00055 0.00018
O17 -0.02962 0.01846 -0.04603
O18 -0.04735 0.03008 0.03874
O19 0.00222 -0.00297 0.00754
O20 -0.00287 0.00430 -0.00206
O21 -0.01108 0.01291 -0.00479
O22 -0.03829 -0.00756 -0.01406
O23 0.00025 0.00223 -0.00306
O24 -0.03820 -0.01520 0.00321
O25 0.01726 0.03315 0.01983
O26 0.00503 0.00162 0.00039
Al1 0.00051 0.02053 -0.00260
Al2 0.01931 -0.00771 0.00133
Al3 0.01545 -0.00182 0.00310
Al4 0.01580 -0.01217 -0.00556
Zn1 -0.01841 0.00294 0.01753
Zn2 0.00306 0.00838 0.00047
W1 -0.00199 0.00289 -0.00361
W2 -0.10211 -0.01143 0.01603
W3 0.00040 -0.00014 0.00370
W4 -0.00837 0.00184 -0.00295
W5 -0.03596 -0.04224 -0.00750
W6 -0.02034 -0.02550 0.01011

O7 moved by 0.00727 0.01312 0.00001
O1 -0.00049 -0.00719 0.00750
O2 0.01722 0.02252 -0.02843
O3 0.00244 -0.00242 -0.00054
O4 0.01176 0.04029 0.04105
O5 -0.00006 -0.00011 -0.00527
O6 -0.00236 0.00069 0.00262
O7 -0.18359 -0.17791 -0.07340
O8 -0.00025 0.00406 0.00026
O9 0.00024 0.00125 0.00791
O10 0.00154 -0.01274 0.00058
O11 -0.01304 0.04380 0.00161
O12 -0.00115 -0.00026 0.00200
O13 0.00100 0.00006 0.00454
O14 -0.00133 -0.00197 0.00042
O15 0.00178 0.00321 0.00365
O16 0.00336 0.00580 0.00539
O17 0.01317 -0.02299 0.02053
O18 0.03313 -0.01546 -0.02732
O19 -0.00277 -0.00017 -0.00761
O20 -0.00173 0.00648 -0.00507
O21 -0.01018 0.00154 -0.00143
O22 0.03058 0.00141 0.00518
O23 0.00594 -0.00123 -0.00572
O24 0.03212 0.00562 -0.01353
O25 -0.02931 0.00095 0.01801
O26 -0.00073 0.00060 0.00038
Al1 0.00060 -0.02119 0.00117
Al2 -0.01339 0.00873 0.00209
Al3 -0.01910 -0.00245 -0.00530
Al4 -0.01129 0.01037 -0.00358
Zn1 0.00977 0.00320 -0.00070
Zn2 -0.00379 -0.01497 -0.00007
W1 0.00225 0.00395 0.00425
W2 0.11212 0.05556 0.02308
W3 0.00349 -0.00780 -0.00149
W4 0.00745 0.00983 -0.00835
W5 -0.01467 0.05857 0.03778
W6 0.01938 0.00036 -0.00213

O7 moved by -0.00727 -0.01312 -0.00001
O1 0.00077 -0.00410 -0.00052
O2 -0.01606 -0.01915 0.02714
O3 0.00584 0.00154 -0.00421
O4 -0.00760 -0.03642 -0.03248
O5 -0.00190 0.00161 0.00357
O6 -0.00028 0.00142 -0.00405
O7 0.17986 0.16829 0.06191
O8 0.00084 0.00076 -0.00109
O9 -0.00404 -0.00587 -0.01141
O10 -0.00050 0.00978 -0.00169
O11 0.01519 -0.04104 0.00123
O12 0.00242 0.00138 -0.00363
O13 -0.00425 -0.00001 -0.00187
O14 -0.00059 -0.00076 0.00260
O15 -0.00335 -0.00520 -0.00475
O16 -0.00117 -0.00456 -0.00260
O17 -0.01114 0.02474 -0.02566
O18 -0.03186 0.01820 0.02525
O19 -0.00161 0.00098 0.00341
O20 -0.00210 0.00289 -0.00090
O21 0.00571 -0.01128 0.00831
O22 -0.03312 -0.00294 -0.00771
O23 0.00133 0.00192 -0.00360
O24 -0.03328 -0.00558 0.01261
O25 0.02804 -0.00072 -0.01955
O26 0.00214 0.00192 -0.00087
Al1 0.00184 0.01963 0.00166
Al2 0.01381 -0.00819 -0.00326
Al3 0.00910 -0.00052 0.00459
Al4 0.01206 -0.00827 0.00009
Zn1 -0.01288 -0.00531 0.00886
Zn2 0.00221 0.00942 -0.00254
W1 -0.00060 0.00151 0.00030
W2 -0.10424 -0.05950 -0.01221
W3 0.00499 0.00551 0.00783
W4 -0.00219 -0.00172 0.00392
W5 0.01355 -0.05741 -0.03003
W6 -0.02686 0.00702 0.00138

O7 moved by 0.00228 0.00134 0.01477
O1 0.00106 -0.01044 0.01128
O2 -0.00567 -0.00591 0.00563
O3 0.00598 0.00127 -0.00556
O4 0.00567 0.01787 0.02348
O5 0.00044 0.00213 0.00284
O6 -0.00333 0.00086 0.00433
O7 -0.03712 -0.10791 -0.23680
O8 0.00186 0.00220 -0.00019
O9 0.00484 0.00766 0.01629
O10 0.00475 -0.00767 -0.00838
O11 -0.00245 0.00651 -0.00773
O12 0.00283 0.00109 0.00105
O13 -0.00673 0.00232 0.01145
O14 0.00028 -0.00337 0.00544
O15 0.00244 0.00101 0.00587
O16 -0.00051 0.00028 0.00046
O17 0.03162 -0.00828 0.02733
O18 -0.00175 0.00767 0.00645
O19 0.00103 -0.00756 0.02548
O20 -0.00221 0.00654 -0.00468
O21 -0.01147 0.00992 -0.00968
O22 0.01064 -0.00172 -0.01355
O23 0.00371 0.00032 -0.00506
O24 0.00946 -0.00565 -0.02331
O25 -0.02517 0.04865 0.03247
O26 0.00511 0.00292 0.00341
Al1 0.00352 -0.00404 -0.00861
Al2 -0.00588 0.00190 0.00502
Al3 -0.00910 0.00367 -0.01251
Al4 -0.00314 -0.00143 -0.01061
Zn1 -0.00125 0.00525 0.01498
Zn2 -0.00152 -0.00461 0.00075
W1 -0.00349 0.00285 -0.00446
W2 0.07221 0.04768 0.08678
W3 -0.00097 -0.01073 -0.00674
W4 -0.00503 0.00352 -0.02868
W5 -0.04294 0.00558 0.06906
W6 0.00234 -0.01035 0.02674

O7 moved by -0.00228 -0.00134 -0.01477
O1 -0.00081 -0.00075 -0.00442
O2 0.00701 0.00946 -0.00754
O3 0.00226 -0.00211 0.00078
O4 -0.00173 -0.01478 -0.01547
O5 -0.00241 -0.00069 -0.00467
O6 0.00071 0.00124 -0.00583
O7 0.03570 0.10191 0.23197
O8 -0.00131 0.00262 -0.00060
O9 -0.00882 -0.01255 -0.02021
O10 -0.00382 0.00475 0.00732
O11 0.00491 -0.00509 0.01053
O12 -0.00165 0.00001 -0.00268
O13 0.00358 -0.00230 -0.00895
O14 -0.00221 0.00063 -0.00242
O15 -0.00409 -0.00303 -0.00713
O16 0.00277 0.00097 0.00225
O17 -0.02843 0.01028 -0.03173
O18 0.00346 -0.00470 -0.00862
O19 -0.00542 0.00867 -0.03034
O20 -0.00161 0.00278 -0.00123
O21 0.00720 -0.01984 0.01665
O22 -0.01250 0.00012 0.01126
O23 0.00355 0.00036 -0.00417
O24 -0.01132 0.00547 0.02250
O25 0.02348 -0.04684 -0.03327
O26 -0.00382 -0.00045 -0.00396
Al1 -0.00122 0.00241 0.01174
Al2 0.00646 -0.00128 -0.00650
Al3 -0.00091 -0.00666 0.01195
Al4 0.00404 0.00349 0.00729
Zn1 -0.00016 -0.00833 -0.00837
Zn2 -0.00012 -0.00095 -0.00356
W1 0.00528 0.00272 0.00904
W2 -0.06860 -0.05324 -0.08034
W3 0.00960 0.00864 0.01319
W4 0.01046 0.00465 0.02469
W5 0.04073 -0.00510 -0.06195
W6 -0.01016 0.01749 -0.02714

O8 moved by 0.01500 0.00000 0.00000
O1 -0.00193 -0.00099 0.00134
O2 -0.00037 0.00357 -0.00201
O3 0.00724 -0.00164 -0.00563
O4 -0.00035 -0.00003 -0.00038
O5 0.01870 -0.00024 0.02827
O6 0.03745 0.02309 -0.04275
O7 -0.00050 -0.00042 0.00022
O8 -0.25093 0.06218 0.10507
O9 0.04281 0.03692 0.00046
O10 0.00138 -0.00253 0.00077
O11 0.00058 0.00377 -0.00656
O12 -0.00884 -0.00441 -0.00099
O13 0.00378 0.00458 -0.00296
O14 0.01469 -0.02902 0.02141
O15 -0.01044 -0.01486 -0.02217
O16 0.00352 0.00024 -0.00158
O17 0.00065 0.00435 -0.00698
O18 0.00101 0.00076 0.00156
O19 -0.00215 0.00556 0.00014
O20 0.01210 -0.01794 0.01009
O21 0.00246 -0.00357 -0.00150
O22 -0.00434 -0.00544 -0.00773
O23 0.02100 -0.03320 -0.00731
O24 -0.00129 -0.00190 -0.00023
O25 -0.00126 0.00098 -0.00123
O26 -0.01085 0.02457 -0.01636
Al1 0.00792 -0.00968 0.00116
Al2 0.00031 0.01681 -0.00377
Al3 -0.02403 -0.00977 0.00842
Al4 -0.00929 0.00901 0.00018
Zn1 -0.01350 -0.00503 -0.00096
Zn2 0.01722 0.00080 -0.03585
W1 0.02885 0.03599 -0.03493
W2 0.00358 -0.00960 0.00710
W3 0.10556 -0.06635 0.00024
W4 0.01146 -0.02025 0.00348
W5 0.00638 0.00158 0.00394
W6 -0.00852 0.00208 0.00809

O8 moved by -0.01500 0.00000 0.00000
O1 0.00216 -0.01024 0.00553
O2 0.00179 0.00006 0.00009
O3 0.00105 0.00077 0.00086
O4 0.00419 0.00305 0.00817
O5 -0.02059 0.00177 -0.03039
O6 -0.03899 -0.02045 0.04026
O7 0.00402 -0.00168 -0.00359
O8 0.24014 -0.05513 -0.10024
O9 -0.04537 -0.04040 -0.00391
O10 -0.00059 -0.00023 -0.00185
O11 0.00203 -0.00198 0.00915
O12 0.00987 0.00517 -0.00062
O13 -0.00695 -0.00442 0.00544
O14 -0.01672 0.02595 -0.01811
O15 0.00846 0.01276 0.02080
O16 -0.00125 0.00096 0.00424
O17 0.00163 -0.00194 0.00171
O18 0.00040 0.00232 -0.00356
O19 -0.00231 -0.00449 -0.00458
O20 -0.01553 0.02665 -0.01560
O21 -0.00669 -0.00640 0.00856
O22 0.00249 0.00360 0.00512
O23 -0.01392 0.03459 -0.00168
O24 -0.00085 0.00178 -0.00018
O25 0.00025 -0.00042 -0.00033
O26 0.01186 -0.02199 0.01584
Al1 -0.00555 0.00810 0.00191
Al2 0.00017 -0.01593 0.00218
Al3 0.01395 0.00661 -0.00874
Al4 0.01006 -0.00691 -0.00353
Zn1 0.01012 0.00275 0.00895
Zn2 -0.01862 -0.00616 0.03408
W1 -0.02723 -0.02895 0.03848
W2 -0.00464 -0.00052 -0.00241
W3 -0.08754 0.05911 0.00134
W4 -0.00565 0.02810 -0.00748
W5 -0.00610 -0.00099 0.00286
W6 0.00053 0.00513 -0.00869

O8 moved by 0.00727 0.01312 0.00001
O1 0.00200 -0.00039 0.00041
O2 0.00084 0.00118 -0.00111
O3 0.00439 0.00155 -0.00350
O4 0.00193 0.00230 0.00290
O5 -0.00078 -0.00954 0.00197
O6 -0.00187 0.00109 0.00274
O7 0.00249 -0.00011 -0.00130
O8 -0.06717 -0.11308 0.07260
O9 0.02434 0.00689 -0.00208
O10 0.00115 0.00019 0.00026
O11 0.00290 0.00818 -0.01032
O12 0.00850 0.01988 -0.00098
O13 -0.00015 0.00181 -0.00136
O14 -0.00756 0.02022 -0.01112
O15 -0.01051 0.00901 0.01919
O16 0.00036 -0.00001 0.00026
O17 0.00104 0.00253 -0.00492
O18 0.00145 0.00077 -0.00314
O19 0.00258 0.01088 0.00370
O20 -0.00838 0.00463 0.00250
O21 0.00037 -0.00572 0.00194
O22 -0.00049 0.00035 0.00141
O23 -0.00411 -0.00079 0.00233
O24 -0.00171 0.00085 0.00052
O25 0.00080 0.00299 -0.00295
O26 0.01667 0.02230 -0.02890
Al1 -0.00225 -0.00055 0.00024
Al2 0.00291 -0.00289 -0.00576
Al3 -0.00536 0.00104 0.00305
Al4 0.00573 -0.00563 0.00257
Zn1 -0.00268 -0.00147 0.00022
Zn2 0.00232 -0.00247 -0.01257
W1 0.00246 0.03905 -0.01504
W2 0.00143 -0.01204 0.00679
W3 0.05356 0.01082 -0.02629
W4 -0.01597 -0.01453 -0.00435
W5 -0.00157 -0.00035 0.00469
W6 -0.00961 0.00107 0.00541

O8 moved by -0.00727 -0.01312 -0.00001
O1 -0.00170 -0.01079 0.00640
O2 0.00058 0.00239 -0.00075
O3 0.00383 -0.00239 -0.00119
O4 0.00197 0.00076 0.00497
O5 -0.00116 0.01099 -0.00371
O6 -0.00107 0.00076 -0.00381
O7 0.00108 -0.00201 -0.00210
O8 0.06811 0.11542 -0.07045
O9 -0.02775 -0.01168 -0.00157
O10 -0.00039 -0.00289 -0.00134
O11 -0.00042 -0.00661 0.01327
O12 -0.00708 -0.01809 -0.00067
O13 -0.00301 -0.00183 0.00387
O14 0.00577 -0.02268 0.01414
O15 0.00898 -0.01080 -0.02033
O16 0.00187 0.00129 0.00254
O17 0.00126 -0.00022 -0.00023
O18 -0.00010 0.00231 0.00117
O19 -0.00701 -0.01017 -0.00814
O20 0.00453 0.00480 -0.00846
O21 -0.00465 -0.00422 0.00509
O22 -0.00136 -0.00196 -0.00375
O23 0.01142 0.00139 -0.01154
O24 -0.00038 -0.00096 -0.00102
O25 -0.00183 -0.00243 0.00140
O26 -0.01500 -0.01955 0.02754
Al1 0.00453 -0.00101 0.00278
Al2 -0.00214 0.00348 0.00435
Al3 -0.00446 -0.00392 -0.00371
Al4 -0.00479 0.00753 -0.00601
Zn1 -0.00065 -0.00069 0.00796
Zn2 -0.00346 -0.00264 0.00876
W1 -0.00220 -0.03246 0.01831
W2 -0.00265 0.00213 -0.00222
W3 -0.04532 -0.01299 0.03238
W4 0.02115 0.02284 0.00038
W5 0.00175 0.00088 0.00196
W6 0.00181 0.00602 -0.00622

O8 moved by 0.00228 0.00134 0.01477
O1 0.00012 -0.00253 0.00109
O2 0.00095 -0.00230 0.00493
O3 -0.00085 -0.00193 0.00569
O4 0.00495 0.00370 0.00940
O5 0.01970 -0.00231 0.02257
O6 -0.00526 0.00011 0.00671
O7 0.00307 -0.00093 -0.00149
O8 0.07217 0.02059 -0.31284
O9 0.00916 0.00225 -0.01409
O10 0.00031 0.00059 -0.00011
O11 -0.00491 -0.00703 0.01930
O12 0.00104 0.00325 -0.00854
O13 0.00045 -0.00008 0.00015
O14 0.00897 -0.01701 0.01846
O15 -0.01001 0.02170 0.02745
O16 0.00257 0.00392 0.00741
O17 0.00175 -0.00221 0.00232
O18 -0.00357 0.00261 0.00660
O19 -0.00577 -0.00208 -0.00905
O20 0.00010 0.01022 -0.01804
O21 -0.00556 -0.00532 0.00740
O22 0.00237 0.01925 0.02039
O23 0.00107 0.01025 -0.02096
O24 -0.00084 -0.00035 -0.00112
O25 -0.00144 -0.00067 0.00258
O26 -0.02180 -0.03177 0.02069
Al1 -0.00199 -0.00460 -0.01134
Al2 0.00203 -0.00514 0.00604
Al3 -0.00732 0.00089 -0.00984
Al4 -0.00316 -0.00408 -0.01285
Zn1 -0.00150 -0.00283 0.00613
Zn2 -0.04039 -0.01543 0.14528
W1 -0.00092 -0.00640 0.04159
W2 -0.00645 0.00375 -0.00722
W3 -0.02294 0.00753 0.05701
W4 0.01115 0.00486 0.01845
W5 -0.00402 -0.00424 -0.01467
W6 0.00684 0.00374 -0.01546

O8 moved by -0.00228 -0.00134 -0.01477
O1 0.00017 -0.00870 0.00583
O2 0.00047 0.00583 -0.00676
O3 0.00909 0.00108 -0.01041
O4 -0.00107 -0.00065 -0.00152
O5 -0.02237 0.00390 -0.02490
O6 0.00230 0.00168 -0.00775
O7 0.00053 -0.00119 -0.00193
O8 -0.06598 -0.01764 0.30090
O9 -0.01328 -0.00713 0.01032
O10 0.00046 -0.00326 -0.00101
O11 0.00729 0.00859 -0.01623
O12 0.00017 -0.00219 0.00691
O13 -0.00368 0.00007 0.00245
O14 -0.01081 0.01422 -0.01557
O15 0.00871 -0.02436 -0.02925
O16 -0.00035 -0.00266 -0.00460
O17 0.00056 0.00452 -0.00746
O18 0.00491 0.00049 -0.00856
O19 0.00138 0.00300 0.00463
O20 -0.00392 -0.00097 0.01208
O21 0.00129 -0.00459 -0.00041
O22 -0.00421 -0.02043 -0.02238
O23 0.00617 -0.00956 0.01168
O24 -0.00125 0.00023 0.00060
O25 0.00043 0.00126 -0.00412
O26 0.02384 0.03495 -0.02152
Al1 0.00433 0.00313 0.01430
Al2 -0.00134 0.00573 -0.00734
Al3 -0.00242 -0.00381 0.00917
Al4 0.00410 0.00604 0.00933
Zn1 -0.00182 0.00067 0.00213
Zn2 0.03378 0.00950 -0.13590
W1 0.00192 0.01358 -0.03709
W2 0.00521 -0.01365 0.01179
W3 0.03185 -0.00907 -0.05056
W4 -0.00586 0.00336 -0.02274
W5 0.00413 0.00472 0.02123
W6 -0.01463 0.00333 0.01472

O9 moved by 0.01500 0.00000 0.00000
O1 0.00237 -0.00158 -0.00060
O2 0.00106 0.00047 0.00130
O3 0.00201 -0.00057 0.00014
O4 0.00224 0.00337 0.00432
O5 0.00442 0.00099 0.00341
O6 -0.01561 -0.01211 -0.00637
O7 -0.00122 0.00305 0.00533
O8 0.04379 0.00755 0.00364
O9 -0.18386 -0.07794 -0.10452
O10 -0.00068 -0.00286 -0.00171
O11 0.00206 0.00165 0.00024
O12 0.01195 -0.01178 0.00039
O13 0.00447 0.00811 -0.01289
O14 0.00325 -0.00559 0.00503
O15 0.01144 0.00253 0.01062
O16 0.00217 0.00204 0.00431
O17 0.00120 0.00088 -0.00209
O18 0.00115 0.00156 -0.00015
O19 -0.01070 0.02066 -0.01378
O20 -0.01056 0.01324 -0.01468
O21 0.00571 -0.01127 0.01511
O22 -0.00110 -0.00218 -0.00359
O23 0.02166 0.00368 -0.01441
O24 0.00089 0.00120 -0.00129
O25 -0.00067 -0.00031 0.00073
O26 0.02732 -0.01170 0.02533
Al1 -0.00319 -0.00322 -0.00295
Al2 0.00001 -0.00322 0.00528
Al3 -0.00633 0.00266 -0.00041
Al4 -0.00316 -0.00360 -0.00554
Zn1 0.03400 0.00915 0.04303
Zn2 -0.00592 -0.00304 0.00588
W1 -0.02708 0.01859 0.00709
W2 -0.00263 -0.00867 -0.00006
W3 0.05256 0.05398 0.02806
W4 0.03756 -0.00671 0.02246
W5 0.00464 0.00215 0.00095
W6 -0.00513 0.00881 -0.00760

O9 moved by -0.01500 0.00000 0.00000
O1 -0.00203 -0.00995 0.00774
O2 0.00036 0.00308 -0.00316
O3 0.00621 -0.00027 -0.00484
O4 0.00166 -0.00028 0.00361
O5 -0.00645 0.00041 -0.00526
O6 0.01284 0.01445 0.00510
O7 0.00479 -0.00516 -0.00874
O8 -0.04441 -0.00311 -0.00460
O9 0.17912 0.07279 0.09905
O10 0.00146 0.00015 0.00062
O11 0.00045 -0.00003 0.00265
O12 -0.01086 0.01324 -0.00207
O13 -0.00775 -0.00796 0.01531
O14 -0.00520 0.00295 -0.00205
O15 -0.01297 -0.00451 -0.01158
O16 0.00010 -0.00078 -0.00149
O17 0.00110 0.00147 -0.00308
O18 0.00020 0.00152 -0.00183
O19 0.00611 -0.01970 0.00932
O20 0.00675 -0.00387 0.00887
O21 -0.00988 0.00126 -0.00793
O22 -0.00071 0.00061 0.00127
O23 -0.01409 -0.00284 0.00509
O24 -0.00300 -0.00132 0.00079
O25 -0.00032 0.00086 -0.00228
O26 -0.02608 0.01435 -0.02646
Al1 0.00552 0.00182 0.00589
Al2 0.00066 0.00382 -0.00673
Al3 -0.00349 -0.00562 -0.00019
Al4 0.00417 0.00552 0.00211
Zn1 -0.03535 -0.00972 -0.03163
Zn2 0.00424 -0.00250 -0.00869
W1 0.02859 -0.01321 -0.00231
W2 0.00140 -0.00129 0.00463
W3 -0.04378 -0.05773 -0.02286
W4 -0.03207 0.01486 -0.02666
W5 -0.00450 -0.00163 0.00570
W6 -0.00273 -0.00167 0.00676

O9 moved by 0.00727 0.01312 0.00001
O1 -0.00576 0.03630 -0.03404
O2 0.00158 -0.00138 0.00271
O3 -0.00004 0.00082 0.00359
O4 0.00535 0.00609 0.00479
O5 0.00166 -0.00231 0.00140
O6 -0.02325 -0.00056 0.04077
O7 -0.00090 0.00508 0.01042
O8 0.05492 -0.00433 0.00146
O9 -0.15402 -0.29842 -0.13162
O10 -0.00181 -0.00028 -0.00169
O11 0.00095 0.00334 0.00055
O12 -0.02832 0.00495 0.00074
O13 0.01773 0.00601 -0.02845
O14 -0.00011 -0.00044 0.00228
O15 0.03971 0.01718 0.03890
O16 -0.00174 0.00369 0.00280
O17 0.00134 -0.00102 -0.00145
O18 0.00235 0.00148 -0.00189
O19 -0.00109 0.04703 -0.01299
O20 -0.00687 0.05384 -0.01832
O21 0.00299 -0.00962 0.01070
O22 -0.00166 -0.00279 -0.00204
O23 0.01794 0.00196 -0.01072
O24 0.00274 0.00251 -0.00280
O25 -0.00122 0.00173 -0.00001
O26 0.00665 -0.02036 0.00782
Al1 -0.01808 -0.00795 0.00120
Al2 0.00986 -0.01613 0.00445
Al3 0.00206 0.01668 -0.00611
Al4 -0.00385 -0.01760 -0.00606
Zn1 0.03128 0.01208 0.03862
Zn2 -0.00591 -0.00192 0.00718
W1 -0.00894 0.03354 0.00766
W2 -0.00556 -0.01034 0.00054
W3 0.01833 0.13125 0.02346
W4 0.04691 0.00354 0.05384
W5 0.00523 0.00134 -0.00069
W6 -0.00035 0.00499 -0.00693

O9 moved by -0.00727 -0.01312 -0.00001
O1 0.00597 -0.04703 0.04067
O2 -0.00016 0.00502 -0.00466
O3 0.00840 -0.00167 -0.00846
O4 -0.00155 -0.00316 0.00287
O5 -0.00359 0.00387 -0.00318
O6 0.02137 0.00334 -0.04259
O7 0.00444 -0.00736 -0.01398
O8 -0.05545 0.00942 -0.00215
O9 0.15388 0.30089 0.13533
O10 0.00262 -0.00241 0.00063
O11 0.00150 -0.00169 0.00232
O12 0.02963 -0.00405 -0.00229
O13 -0.02078 -0.00596 0.03062
O14 -0.00173 -0.00239 0.00078
O15 -0.04230 -0.01966 -0.04107
O16 0.00396 -0.00248 -0.00014
O17 0.00093 0.00339 -0.00380
O18 -0.00092 0.00157 -0.00015
O19 -0.00309 -0.04480 0.00870
O20 0.00341 -0.04613 0.01313
O21 -0.00748 -0.00006 -0.00404
O22 -0.00014 0.00118 -0.00035
O23 -0.01070 -0.00136 0.00148
O24 -0.00489 -0.00270 0.00234
O25 0.00019 -0.00118 -0.00156
O26 -0.00453 0.02296 -0.00788
Al1 0.02062 0.00635 0.00201
Al2 -0.00938 0.01710 -0.00611
Al3 -0.01205 -0.01978 0.00570
Al4 0.00467 0.01978 0.00287
Zn1 -0.03161 -0.01300 -0.02688
Zn2 0.00424 -0.00371 -0.01002
W1 0.01033 -0.02815 -0.00299
W2 0.00454 0.00055 0.00423
W3 -0.01529 -0.14649 -0.02530
W4 -0.04234 0.00857 -0.06005
W5 -0.00517 -0.00078 0.00753
W6 -0.00747 0.00198 0.00648

O9 moved by 0.00228 0.00134 0.01477
O1 0.00020 -0.00882 0.00802
O2 0.00098 -0.00141 0.00403
O3 -0.00023 -0.00005 0.00372
O4 0.00419 0.00536 0.01075
O5 -0.00078 -0.00014 -0.00041
O6 -0.01212 0.02320 0.03660
O7 -0.00047 0.01187 0.01785
O8 0.01274 0.00082 -0.01213
O9 -0.13746 -0.13388 -0.24838
O10 -0.00052 -0.00159 -0.00083
O11 0.00216 0.00091 0.00195
O12 -0.00213 0.00161 -0.00883
O13 -0.00642 -0.00673 0.00941
O14 0.00004 -0.00144 0.00138
O15 0.01525 0.00438 0.01736
O16 0.00265 0.00309 0.00832
O17 0.00271 -0.00151 0.00222
O18 -0.00238 0.00300 0.00335
O19 -0.00967 0.02149 -0.02371
O20 -0.01197 0.01411 -0.02810
O21 0.00931 -0.01407 0.01948
O22 -0.00227 0.00023 -0.00038
O23 0.01752 0.00259 -0.01659
O24 0.00121 0.00171 -0.00162
O25 -0.00065 0.00186 0.00293
O26 0.04646 -0.01565 0.02738
Al1 -0.00380 0.00023 -0.00657
Al2 0.00373 -0.00557 0.00640
Al3 0.00120 0.00419 -0.01284
Al4 0.00268 -0.00328 -0.01144
Zn1 0.03840 0.00743 0.05109
Zn2 -0.00023 -0.00115 0.00260
W1 -0.01858 0.01159 0.02654
W2 -0.00998 -0.01302 -0.00896
W3 0.03381 0.08905 0.09799
W4 0.02046 -0.00804 0.04644
W5 0.00908 -0.00070 -0.00926
W6 -0.00503 0.00831 -0.01572

O9 moved by -0.00228 -0.00134 -0.01477
O1 0.00007 -0.00265 -0.00096
O2 0.00044 0.00497 -0.00588
O3 0.00846 -0.00080 -0.00845
O4 -0.00030 -0.00228 -0.00281
O5 -0.00117 0.00157 -0.00129
O6 0.00999 -0.02184 -0.03900
O7 0.00400 -0.01378 -0.02095
O8 -0.01185 0.00406 0.01146
O9 0.13144 0.13162 0.24453
O10 0.00130 -0.00114 -0.00027
O11 0.00035 0.00071 0.00090
O12 0.00360 -0.00063 0.00720
O13 0.00327 0.00687 -0.00687
O14 -0.00197 -0.00131 0.00172
O15 -0.01681 -0.00647 -0.01857
O16 -0.00037 -0.00183 -0.00552
O17 -0.00040 0.00386 -0.00739
O18 0.00370 0.00009 -0.00527
O19 0.00528 -0.02058 0.01922
O20 0.00837 -0.00496 0.02254
O21 -0.01340 0.00407 -0.01235
O22 0.00041 -0.00180 -0.00198
O23 -0.01025 -0.00187 0.00736
O24 -0.00331 -0.00186 0.00108
O25 -0.00036 -0.00127 -0.00445
O26 -0.04632 0.01857 -0.02881
Al1 0.00617 -0.00169 0.00945
Al2 -0.00311 0.00629 -0.00774
Al3 -0.01114 -0.00729 0.01219
Al4 -0.00168 0.00531 0.00798
Zn1 -0.03678 -0.00703 -0.03897
Zn2 -0.00140 -0.00439 -0.00525
W1 0.02034 -0.00601 -0.02232
W2 0.00866 0.00301 0.01353
W3 -0.02828 -0.09723 -0.09384
W4 -0.01525 0.01767 -0.05096
W5 -0.00882 0.00120 0.01583
W6 -0.00284 -0.00119 0.01496

O10 moved by 0.01500 0.00000 0.00000
O1 0.00077 -0.00710 0.00581
O2 0.00400 -0.00157 -0.00037
O3 -0.00922 -0.00926 -0.00676
O4 0.00498 -0.00142 0.00617
O5 -0.00034 0.00301 0.00102
O6 -0.00362 0.00058 0.00238
O7 0.01913 -0.00965 0.00077
O8 0.00127 0.00275 -0.00066
O9 -0.00303 -0.00431 -0.00241
O10 -0.17402 -0.06682 -0.08540
O11 0.03613 0.00466 0.00550
O12 -0.00282 0.00292 0.00405
O13 -0.00139 -0.00005 0.00228
O14 -0.00087 -0.00169 0.00242
O15 0.00054 0.00016 0.00247
O16 0.01642 0.00460 0.01495
O17 0.00365 0.00047 -0.00033
O18 0.00257 0.00781 -0.01191
O19 -0.00214 -0.00003 -0.00315
O20 0.00649 -0.00270 0.01162
O21 -0.00654 0.00439 -0.00384
O22 -0.00649 0.02801 -0.00443
O23 0.00495 0.00262 -0.00342
O24 0.04232 0.01025 -0.01360
O25 0.01850 -0.01274 0.02482
O26 0.00063 0.00056 0.00117
Al1 -0.00283 -0.00027 -0.00373
Al2 0.02556 0.00593 0.01101
Al3 -0.00596 -0.00527 -0.00372
Al4 0.00018 0.00364 -0.00241
Zn1 -0.00195 -0.00239 0.00698
Zn2 -0.00436 -0.00938 0.00148
W1 -0.00004 0.00080 -0.00147
W2 -0.03438 0.00540 0.00863
W3 0.00167 0.00527 -0.00528
W4 0.00557 0.00614 -0.00460
W5 0.03557 -0.00127 0.02981
W6 0.02918 0.03594 0.01421

O10 moved by -0.01500 0.00000 0.00000
O1 -0.00051 -0.00411 0.00109
O2 -0.00254 0.00550 -0.00175
O3 0.01756 0.00820 0.00181
O4 -0.00097 0.00458 0.00183
O5 -0.00165 -0.00159 -0.00285
O6 0.00102 0.00153 -0.00389
O7 -0.01541 0.00718 -0.00414
O8 -0.00071 0.00208 -0.00015
O9 -0.00089 -0.00043 -0.00125
O10 0.17578 0.06496 0.08526
O11 -0.03279 -0.00273 -0.00252
O12 0.00405 -0.00178 -0.00559
O13 -0.00181 0.00007 0.00029
O14 -0.00105 -0.00106 0.00062
O15 -0.00218 -0.00216 -0.00370
O16 -0.01413 -0.00350 -0.01234
O17 -0.00129 0.00175 -0.00476
O18 -0.00112 -0.00479 0.00997
O19 -0.00231 0.00091 -0.00132
O20 -0.01038 0.01209 -0.01772
O21 0.00224 -0.01437 0.01072
O22 0.00492 -0.02935 0.00207
O23 0.00236 -0.00193 -0.00585
O24 -0.04535 -0.01069 0.01317
O25 -0.01940 0.01312 -0.02574
O26 0.00070 0.00195 -0.00168
Al1 0.00520 -0.00141 0.00681
Al2 -0.02658 -0.00706 -0.01517
Al3 -0.00405 0.00234 0.00314
Al4 0.00068 -0.00165 -0.00098
Zn1 -0.00138 0.00024 0.00125
Zn2 0.00273 0.00373 -0.00422
W1 0.00177 0.00474 0.00605
W2 0.03330 -0.01522 -0.00429
W3 0.00693 -0.00745 0.01176
W4 -0.00014 0.00200 0.00047
W5 -0.03551 0.00143 -0.02275
W6 -0.03700 -0.02713 -0.01364

O10 moved by 0.00727 0.01312 0.00001
O1 0.00106 -0.00880 0.00702
O2 0.00105 0.03734 -0.02476
O3 -0.01344 -0.00074 0.02981
O4 0.00367 -0.00213 0.00470
O5 0.00213 0.00544 0.00186
O6 -0.00482 0.00172 0.00487
O7 -0.01733 -0.00118 -0.00222
O8 -0.00021 0.00466 0.00111
O9 -0.00381 -0.00153 -0.00229
O10 -0.14259 -0.26030 -0.11107
O11 0.04535 -0.00374 0.00414
O12 -0.00283 0.00525 0.01248
O13 -0.00055 -0.00005 0.00075
O14 -0.00056 -0.00351 0.00302
O15 -0.00294 0.00107 0.00120
O16 0.03742 0.02110 0.03592
O17 0.00050 0.00478 -0.00363
O18 0.01424 0.00538 -0.02447
O19 -0.00265 -0.00015 -0.00245
O20 0.00111 -0.00076 0.00301
O21 0.00881 0.04198 -0.00684
O22 0.01056 0.07816 0.00132
O23 0.00769 0.00398 -0.00352
O24 0.03307 0.00404 -0.00951
O25 0.00729 -0.02730 0.01198
O26 -0.00002 0.00236 0.00079
Al1 -0.01436 -0.00400 0.00027
Al2 0.01983 0.03180 0.01336
Al3 -0.00641 -0.01678 -0.00413
Al4 0.00603 0.01489 -0.00664
Zn1 0.00319 -0.01036 0.00784
Zn2 -0.01284 -0.01645 -0.00035
W1 -0.00252 -0.00072 -0.00178
W2 -0.01782 0.02054 0.01065
W3 0.00751 0.00001 -0.00336
W4 0.00818 0.00542 -0.00633
W5 0.03789 -0.00566 0.05427
W6 -0.01081 0.07426 0.00301

O10 moved by -0.00727 -0.01312 -0.00001
O1 -0.00078 -0.00248 -0.00006
O2 0.00033 -0.03380 0.02276
O3 0.02110 -0.00054 -0.03423
O4 0.00021 0.00512 0.00318
O5 -0.00403 -0.00389 -0.00350
O6 0.00211 0.00039 -0.00623
O7 0.02059 -0.00081 -0.00127
O8 0.00084 0.00014 -0.00199
O9 -0.00014 -0.00324 -0.00140
O10 0.14233 0.25631 0.10646
O11 -0.04203 0.00512 -0.00125
O12 0.00407 -0.00394 -0.01386
O13 -0.00270 0.00010 0.00186
O14 -0.00134 0.00075 0.00007
O15 0.00131 -0.00304 -0.00233
O16 -0.03440 -0.01927 -0.03240
O17 0.00173 -0.00237 -0.00158
O18 -0.01293 -0.00228 0.02268
O19 -0.00180 0.00106 -0.00197
O20 -0.00465 0.00989 -0.00851
O21 -0.01289 -0.05016 0.01332
O22 -0.01268 -0.08215 -0.00409
O23 -0.00034 -0.00320 -0.00582
O24 -0.03520 -0.00404 0.00891
O25 -0.00859 0.02762 -0.01375
O26 0.00142 0.00015 -0.00128
Al1 0.01651 0.00249 0.00261
Al2 -0.02278 -0.03388 -0.01930
Al3 -0.00341 0.01361 0.00337
Al4 -0.00499 -0.01279 0.00310
Zn1 -0.00636 0.00800 0.00049
Zn2 0.01112 0.01099 -0.00220
W1 0.00405 0.00613 0.00629
W2 0.01667 -0.03019 -0.00594
W3 0.00097 -0.00196 0.00953
W4 -0.00268 0.00269 0.00205
W5 -0.03693 0.00355 -0.04564
W6 0.00637 -0.06008 0.00199

O10 moved by 0.00228 0.00134 0.01477
O1 0.00071 -0.00990 0.00982
O2 0.00066 -0.01155 0.00927
O3 -0.00530 0.01721 0.02991
O4 0.00158 -0.00200 0.00344
O5 0.00294 0.00684 0.00864
O6 -0.00610 0.00074 0.00682
O7 0.00402 -0.00202 -0.00976
O8 0.00161 0.00286 -0.00001
O9 -0.00339 -0.00314 -0.00196
O10 -0.11557 -0.11018 -0.24998
O11 0.01539 0.00052 -0.00780
O12 -0.00305 0.01635 0.02542
O13 -0.00546 0.00156 0.00653
O14 0.00117 -0.00406 0.00666
O15 0.00126 0.00131 0.00741
O16 0.02427 0.00911 0.02494
O17 0.00063 0.00373 -0.00429
O18 -0.00684 -0.00570 0.01004
O19 -0.00320 0.00153 -0.00139
O20 0.01384 -0.00745 0.01946
O21 -0.00459 0.00187 -0.01916
O22 -0.00089 0.03452 -0.01932
O23 0.00615 0.00377 -0.00373
O24 0.02516 0.00438 -0.01539
O25 0.03688 -0.01809 0.02948
O26 0.00144 0.00276 0.00426
Al1 -0.00414 0.00337 -0.01032
Al2 0.00492 0.00199 0.03173
Al3 0.00023 -0.00619 -0.01086
Al4 0.00685 0.00527 -0.01539
Zn1 -0.00004 -0.00327 0.00886
Zn2 -0.00329 -0.00546 0.00199
W1 -0.00954 -0.00572 -0.01158
W2 -0.02112 0.00108 0.02426
W3 0.00011 0.00655 -0.01505
W4 0.01535 0.00384 -0.01724
W5 0.02481 0.00347 0.06276
W6 0.00262 0.06010 0.08159

O10 moved by -0.00228 -0.00134 -0.01477
O1 -0.00042 -0.00132 -0.00295
O2 0.00079 0.01533 -0.01115
O3 0.01316 -0.01745 -0.03391
O4 0.00230 0.00505 0.00431
O5 -0.00493 -0.00542 -0.01049
O6 0.00350 0.00139 -0.00833
O7 -0.00072 -0.00001 0.00629
O8 -0.00107 0.00196 -0.00074
O9 -0.00050 -0.00158 -0.00167
O10 0.11729 0.10731 0.24787
O11 -0.01314 0.00109 0.01051
O12 0.00436 -0.01552 -0.02748
O13 0.00230 -0.00155 -0.00405
O14 -0.00311 0.00131 -0.00364
O15 -0.00294 -0.00333 -0.00865
O16 -0.02187 -0.00792 -0.02196
O17 0.00166 -0.00134 -0.00099
O18 0.00809 0.00867 -0.01197
O19 -0.00121 -0.00065 -0.00302
O20 -0.01791 0.01690 -0.02565
O21 0.00028 -0.01175 0.02586
O22 -0.00086 -0.03581 0.01722
O23 0.00111 -0.00308 -0.00550
O24 -0.02707 -0.00445 0.01491
O25 -0.03668 0.01818 -0.03006
O26 -0.00010 -0.00029 -0.00482
Al1 0.00644 -0.00497 0.01352
Al2 -0.00896 -0.00498 -0.03799
Al3 -0.01017 0.00315 0.01038
Al4 -0.00585 -0.00319 0.01207
Zn1 -0.00327 0.00105 -0.00076
Zn2 0.00160 -0.00012 -0.00486
W1 0.01136 0.01137 0.01621
W2 0.01987 -0.01108 -0.01921
W3 0.00852 -0.00878 0.02152
W4 -0.01016 0.00432 0.01321
W5 -0.02401 -0.00534 -0.05496
W6 -0.00759 -0.04715 -0.07898

O11 moved by 0.01500 0.00000 0.00000
O1 -0.00123 -0.00428 0.00342
O2 -0.00108 0.00722 -0.00192
O3 0.04658 0.02203 -0.04333
O4 0.02550 0.00242 0.04126
O5 -0.00253 -0.00057 -0.00379
O6 0.00092 -0.00076 -0.00277
O7 -0.01240 -0.00911 -0.00252
O8 -0.00048 0.00464 -0.00658
O9 -0.00117 -0.00313 -0.00097
O10 0.03434 0.02907 0.00571
O11 -0.21916 0.07742 0.03186
O12 -0.00133 0.00109 0.00114
O13 -0.00184 -0.00056 0.00680
O14 -0.00151 0.00152 -0.00191
O15 0.00234 -0.00035 -0.00186
O16 -0.00710 -0.01470 -0.01918
O17 0.01607 -0.03023 0.02527
O18 0.00559 0.00570 -0.00316
O19 -0.00379 -0.00056 -0.00416
O20 -0.00055 0.00547 -0.00410
O21 0.01922 -0.03114 0.01294
O22 0.00052 0.00681 0.00305
O23 0.00320 -0.00162 -0.00508
O24 0.02324 -0.02356 -0.00422
O25 -0.00093 0.02685 -0.01853
O26 -0.00083 0.00144 -0.00023
Al1 0.00886 -0.01042 -0.00115
Al2 -0.01374 -0.00426 -0.00310
Al3 -0.01596 0.00840 -0.00132
Al4 -0.01904 -0.00720 0.00398
Zn1 -0.00411 0.00858 0.00207
Zn2 0.01000 -0.00548 -0.00105
W1 0.00364 -0.00042 0.00540
W2 0.03429 0.01561 -0.02786
W3 0.00120 -0.00091 0.00771
W4 0.00904 0.00417 -0.00472
W5 0.00524 -0.02635 -0.00031
W6 0.05905 -0.05283 0.01324

O11 moved by -0.01500 0.00000 0.00000
O1 0.00150 -0.00699 0.00351
O2 0.00253 -0.00366 0.00004
O3 -0.03946 -0.02331 0.03945
O4 -0.02164 0.00062 -0.03295
O5 0.00060 0.00205 0.00208
O6 -0.00358 0.00289 0.00132
O7 0.01608 0.00734 -0.00092
O8 0.00097 0.00004 0.00600
O9 -0.00277 -0.00161 -0.00270
O10 -0.03456 -0.03264 -0.00705
O11 0.23150 -0.07636 -0.03603
O12 0.00258 0.00000 -0.00279
O13 -0.00141 0.00058 -0.00421
O14 -0.00039 -0.00432 0.00502
O15 -0.00398 -0.00161 0.00074
O16 0.00968 0.01599 0.02203
O17 -0.01355 0.03264 -0.03051
O18 -0.00421 -0.00272 0.00121
O19 -0.00064 0.00154 -0.00018
O20 -0.00332 0.00390 -0.00188
O21 -0.02395 0.02206 -0.00647
O22 -0.00235 -0.00870 -0.00546
O23 0.00413 0.00232 -0.00423
O24 -0.02482 0.02274 0.00357
O25 0.00009 -0.02643 0.01714
O26 0.00219 0.00104 -0.00027
Al1 -0.00651 0.00889 0.00416
Al2 0.01438 0.00498 0.00192
Al3 0.00617 -0.01146 0.00071
Al4 0.02008 0.00930 -0.00758
Zn1 0.00087 -0.01087 0.00622
Zn2 -0.01214 -0.00037 -0.00104
W1 -0.00203 0.00608 -0.00094
W2 -0.03552 -0.02747 0.03345
W3 0.00753 -0.00132 -0.00139
W4 -0.00372 0.00394 0.00053
W5 -0.00534 0.02713 0.00702
W6 -0.07491 0.06376 -0.00946

O11 moved by 0.00727 0.01312 0.00001
O1 0.00028 -0.00623 0.00323
O2 0.00297 0.00839 -0.00402
O3 0.00688 0.00295 -0.00328
O4 0.00418 -0.00958 0.00805
O5 -0.00104 0.00157 -0.00205
O6 -0.00087 0.00313 -0.00270
O7 0.01278 0.02695 -0.00264
O8 0.00244 0.00954 -0.01135
O9 -0.00083 -0.00064 -0.00163
O10 0.02014 0.00741 0.00234
O11 -0.04112 -0.22286 0.13016
O12 0.00140 0.00131 -0.00077
O13 -0.00104 -0.00100 -0.00117
O14 -0.00167 0.00079 -0.00128
O15 -0.00144 -0.00203 -0.00229
O16 -0.00907 0.01033 0.01972
O17 -0.00070 0.02385 -0.02120
O18 0.00307 0.00384 -0.00303
O19 -0.00239 0.00010 -0.00035
O20 -0.00095 0.00355 -0.00234
O21 -0.02153 -0.00508 0.01546
O22 0.00699 0.02296 0.01028
O23 0.00314 0.00202 -0.00475
O24 -0.00988 -0.00259 0.00799
O25 0.02887 0.03034 -0.03384
O26 0.00215 0.00323 -0.00256
Al1 -0.00228 -0.00086 0.00014
Al2 0.00102 -0.00232 -0.00543
Al3 0.00115 -0.00898 0.00518
Al4 -0.00068 0.00319 0.00240
Zn1 0.00095 -0.00507 0.00070
Zn2 0.01648 0.05552 -0.06790
W1 0.00258 -0.00455 0.00871
W2 -0.02089 0.04876 -0.01286
W3 -0.00353 -0.00053 0.00935
W4 0.00123 0.00358 -0.00040
W5 -0.02731 -0.02538 -0.00897
W6 0.02861 0.02441 -0.02686

O11 moved by -0.00727 -0.01312 -0.00001
O1 0.00000 -0.00499 0.00365
O2 -0.00157 -0.00489 0.00225
O3 0.00176 -0.00353 -0.00188
O4 -0.00047 0.01262 -0.00034
O5 -0.00094 -0.00011 0.00030
O6 -0.00173 -0.00101 0.00118
O7 -0.00938 -0.02996 -0.00072
O8 -0.00189 -0.00469 0.01046
O9 -0.00307 -0.00411 -0.00204
O10 -0.01974 -0.01007 -0.00346
O11 0.04271 0.22303 -0.12433
O12 -0.00016 -0.00020 -0.00087
O13 -0.00217 0.00103 0.00370
O14 -0.00026 -0.00351 0.00431
O15 -0.00018 -0.00002 0.00104
O16 0.01118 -0.00924 -0.01691
O17 0.00271 -0.02167 0.01597
O18 -0.00183 -0.00071 0.00113
O19 -0.00203 0.00079 -0.00411
O20 -0.00289 0.00579 -0.00361
O21 0.01721 -0.00499 -0.00841
O22 -0.00877 -0.02416 -0.01254
O23 0.00412 -0.00132 -0.00449
O24 0.00780 0.00252 -0.00860
O25 -0.03036 -0.03011 0.03333
O26 -0.00079 -0.00073 0.00205
Al1 0.00468 -0.00059 0.00287
Al2 -0.00035 0.00290 0.00408
Al3 -0.01101 0.00605 -0.00575
Al4 0.00162 -0.00133 -0.00574
Zn1 -0.00434 0.00293 0.00749
Zn2 -0.01840 -0.05718 0.06012
W1 -0.00084 0.01006 -0.00417
W2 0.02198 -0.05996 0.01879
W3 0.01206 -0.00160 -0.00286
W4 0.00411 0.00455 -0.00369
W5 0.02760 0.02574 0.01546
W6 -0.03627 -0.01737 0.02639

O11 moved by 0.00228 0.00134 0.01477
O1 0.00019 -0.00825 0.00776
O2 0.00130 0.00462 -0.00273
O3 0.00157 -0.00257 0.00500
O4 0.02538 -0.00247 0.03058
O5 0.00149 0.00234 0.00309
O6 -0.00551 -0.00041 0.00612
O7 0.00114 0.00151 -0.01100
O8 -0.00722 -0.00560 0.01747
O9 -0.00294 -0.00262 -0.00097
O10 0.00992 0.00357 -0.00940
O11 0.00692 0.10967 -0.20481
O12 0.00073 0.00076 0.00016
O13 -0.00426 0.00041 0.00807
O14 0.00035 -0.00459 0.00538
O15 0.00044 0.00219 0.00490
O16 -0.00920 0.02005 0.02348
O17 0.00472 -0.01079 0.01286
O18 0.00203 0.00066 -0.00286
O19 -0.00101 0.00761 0.00652
O20 -0.00223 0.00458 -0.00213
O21 0.01389 -0.00575 -0.01651
O22 -0.00511 -0.00855 -0.00856
O23 0.00383 -0.00094 -0.00460
O24 0.00254 0.00335 -0.01302
O25 -0.03129 -0.03504 0.01965
O26 -0.00022 -0.00026 0.00280
Al1 -0.00069 -0.00513 -0.00856
Al2 -0.00242 -0.00103 0.00076
Al3 -0.00842 -0.00383 -0.00869
Al4 -0.00370 0.00235 -0.00855
Zn1 -0.00172 -0.00072 0.00541
Zn2 -0.01170 -0.04768 0.04978
W1 -0.00381 0.01014 -0.00678
W2 0.02425 -0.03874 0.04367
W3 0.01513 -0.00389 -0.00861
W4 0.00279 0.00215 -0.01389
W5 0.00960 0.00591 0.02783
W6 -0.02667 0.00696 0.05042

O11 moved by -0.00228 -0.00134 -0.01477
O1 0.00008 -0.00296 -0.00088
O2 0.00013 -0.00103 0.00082
O3 0.00698 0.00189 -0.01002
O4 -0.02076 0.00533 -0.02204
O5 -0.00345 -0.00088 -0.00487
O6 0.00290 0.00254 -0.00764
O7 0.00250 -0.00347 0.00758
O8 0.00795 0.01049 -0.01857
O9 -0.00096 -0.00214 -0.00267
O10 -0.00909 -0.00623 0.00839
O11 -0.00516 -0.11027 0.20859
O12 0.00048 0.00034 -0.00177
O13 0.00107 -0.00041 -0.00554
O14 -0.00227 0.00186 -0.00236
O15 -0.00205 -0.00420 -0.00614
O16 0.01114 -0.01823 -0.02018
O17 -0.00252 0.01332 -0.01809
O18 -0.00066 0.00243 0.00085
O19 -0.00341 -0.00687 -0.01112
O20 -0.00159 0.00474 -0.00378
O21 -0.01817 -0.00416 0.02360
O22 0.00325 0.00691 0.00615
O23 0.00344 0.00165 -0.00462
O24 -0.00459 -0.00342 0.01248
O25 0.02968 0.03496 -0.02090
O26 0.00157 0.00276 -0.00334
Al1 0.00304 0.00356 0.01164
Al2 0.00307 0.00164 -0.00225
Al3 -0.00144 0.00081 0.00820
Al4 0.00455 -0.00042 0.00523
Zn1 -0.00162 -0.00142 0.00269
Zn2 0.01048 0.04605 -0.05426
W1 0.00557 -0.00467 0.01136
W2 -0.02478 0.02707 -0.03916
W3 -0.00665 0.00176 0.01508
W4 0.00260 0.00605 0.00985
W5 -0.00947 -0.00541 -0.02101
W6 0.01824 -0.00001 -0.05127

O12 moved by 0.01500 0.00000 0.00000
O1 0.00169 0.02373 -0.02580
O2 -0.00023 0.00247 -0.00128
O3 0.00461 -0.00126 -0.00194
O4 0.00226 -0.00006 -0.00401
O5 0.01626 0.02875 0.02303
O6 -0.00495 -0.00354 -0.00100
O7 -0.00151 -0.00132 0.00110
O8 -0.00909 0.01665 0.00023
O9 0.00946 -0.04217 -0.00290
O10 -0.00309 -0.00349 -0.00383
O11 -0.00074 0.00281 0.00168
O12 -0.34588 -0.01176 0.10714
O13 0.03693 -0.02625 -0.03557
O14 0.02099 -0.01035 0.02756
O15 0.00366 0.00262 0.00075
O16 0.00125 0.00343 0.00192
O17 0.00020 0.00164 -0.00651
O18 0.00512 0.00197 -0.00156
O19 0.03541 0.00308 0.00594
O20 0.01883 -0.02505 0.00531
O21 -0.00164 -0.00288 0.00056
O22 -0.00489 0.00275 -0.01473
O23 0.07329 0.03338 -0.01104
O24 0.00386 -0.00169 -0.00471
O25 -0.00336 -0.00031 -0.00147
O26 -0.02413 -0.02015 -0.01611
Al1 0.00014 -0.01943 0.00830
Al2 0.03782 -0.00075 -0.01874
Al3 -0.01501 0.01131 0.00449
Al4 -0.01655 -0.00214 -0.00048
Zn1 -0.01552 0.00491 0.00217
Zn2 -0.00011 -0.00900 0.00130
W1 0.05018 -0.02546 -0.03630
W2 0.00080 -0.00411 0.00908
W3 0.01757 0.02335 -0.00238
W4 0.09836 0.04165 -0.01864
W5 0.00830 0.00306 0.00717
W6 -0.00021 0.00360 0.00132

O12 moved by -0.01500 0.00000 0.00000
O1 -0.00183 -0.03423 0.03213
O2 0.00164 0.00115 -0.00062
O3 0.00367 0.00040 -0.00285
O4 0.00162 0.00307 0.01171
O5 -0.01847 -0.02711 -0.02468
O6 0.00225 0.00562 -0.00045
O7 0.00496 -0.00082 -0.00449
O8 0.00964 -0.01154 -0.00098
O9 -0.01336 0.03674 -0.00072
O10 0.00377 0.00058 0.00226
O11 0.00317 -0.00114 0.00119
O12 0.34351 0.01478 -0.10345
O13 -0.03913 0.02575 0.03725
O14 -0.02293 0.00776 -0.02491
O15 -0.00525 -0.00450 -0.00191
O16 0.00095 -0.00216 0.00078
O17 0.00207 0.00071 0.00127
O18 -0.00362 0.00106 -0.00059
O19 -0.03836 -0.00193 -0.00998
O20 -0.02252 0.03446 -0.01107
O21 -0.00261 -0.00714 0.00651
O22 0.00314 -0.00421 0.01197
O23 -0.06807 -0.03382 0.00237
O24 -0.00591 0.00159 0.00424
O25 0.00226 0.00084 -0.00012
O26 0.02499 0.02278 0.01590
Al1 0.00214 0.01757 -0.00508
Al2 -0.04067 0.00262 0.02181
Al3 0.00506 -0.01413 -0.00492
Al4 0.01733 0.00398 -0.00275
Zn1 0.01225 -0.00692 0.00579
Zn2 -0.00162 0.00336 -0.00404
W1 -0.05085 0.02791 0.03796
W2 -0.00187 -0.00579 -0.00441
W3 -0.00881 -0.02550 0.00864
W4 -0.08302 -0.03299 0.00837
W5 -0.00801 -0.00253 -0.00018
W6 -0.00744 0.00373 -0.00190

O12 moved by 0.00727 0.01312 0.00001
O1 0.01467 0.01639 -0.02861
O2 0.00035 0.00076 0.00101
O3 0.00369 -0.00046 -0.00010
O4 0.00284 0.00032 -0.00161
O5 0.01506 0.03332 0.02414
O6 -0.00191 -0.00020 0.00014
O7 -0.00021 -0.00179 0.00025
O8 -0.00837 0.03014 0.00101
O9 -0.00745 -0.01082 -0.00061
O10 0.00074 0.00106 0.01142
O11 0.00076 0.00226 0.00163
O12 -0.17637 -0.13364 0.00302
O13 0.02428 -0.01450 -0.02236
O14 0.01020 -0.01651 0.01553
O15 0.00232 0.00386 0.00237
O16 0.00286 0.00421 0.00428
O17 0.00058 0.00063 -0.00379
O18 0.00332 0.00096 -0.00021
O19 0.02763 -0.00189 -0.00164
O20 -0.01348 0.01161 -0.00742
O21 -0.00164 -0.00238 0.00108
O22 -0.00201 0.00013 -0.01558
O23 0.05555 0.01393 -0.01431
O24 0.00078 -0.00170 -0.00238
O25 -0.00171 -0.00131 -0.00029
O26 -0.02155 0.00463 0.01736
Al1 0.00034 -0.01888 0.00418
Al2 0.02291 0.01597 -0.00854
Al3 -0.01334 0.00709 -0.00024
Al4 -0.01153 -0.00130 -0.00299
Zn1 -0.01014 0.00374 0.00477
Zn2 -0.00232 -0.00828 0.00348
W1 0.03466 0.01537 -0.00739
W2 0.00061 -0.00284 0.00527
W3 0.02251 -0.00980 0.00377
W4 0.02556 0.05346 0.01626
W5 0.00547 0.00855 0.00185
W6 -0.00560 -0.00210 -0.00473

O12 moved by -0.00727 -0.01312 -0.00001
O1 -0.01423 -0.02739 0.03486
O2 0.00107 0.00285 -0.00292
O3 0.00458 -0.00039 -0.00469
O4 0.00105 0.00269 0.00940
O5 -0.01728 -0.03245 -0.02620
O6 -0.00072 0.00233 -0.00159
O7 0.00373 -0.00035 -0.00366
O8 0.00910 -0.02614 -0.00182
O9 0.00337 0.00632 -0.00299
O10 -0.00005 -0.00388 -0.01272
O11 0.00170 -0.00063 0.00126
O12 0.18084 0.13952 0.00132
O13 -0.02734 0.01462 0.02484
O14 -0.01209 0.01415 -0.01257
O15 -0.00390 -0.00585 -0.00358
O16 -0.00066 -0.00296 -0.00158
O17 0.00172 0.00172 -0.00141
O18 -0.00191 0.00210 -0.00186
O19 -0.03130 0.00267 -0.00262
O20 0.00989 -0.00257 0.00163
O21 -0.00262 -0.00759 0.00594
O22 0.00019 -0.00163 0.01312
O23 -0.04955 -0.01339 0.00549
O24 -0.00284 0.00159 0.00188
O25 0.00066 0.00185 -0.00129
O26 0.02308 -0.00207 -0.01794
Al1 0.00194 0.01729 -0.00101
Al2 -0.02245 -0.01524 0.00715
Al3 0.00351 -0.01010 -0.00030
Al4 0.01252 0.00325 -0.00032
Zn1 0.00688 -0.00584 0.00332
Zn2 0.00066 0.00265 -0.00631
W1 -0.03711 -0.01297 0.00764
W2 -0.00178 -0.00706 -0.00063
W3 -0.01433 0.00758 0.00253
W4 -0.01890 -0.04599 -0.02150
W5 -0.00523 -0.00803 0.00504
W6 -0.00212 0.00935 0.00410

O12 moved by 0.00228 0.00134 0.01477
O1 -0.00906 -0.01585 0.01449
O2 0.00143 -0.00239 0.00531
O3 0.00213 -0.00005 0.00272
O4 0.00275 0.00310 0.00871
O5 0.01001 0.02084 0.01825
O6 0.00105 0.00247 -0.00425
O7 0.00516 -0.00014 -0.00004
O8 -0.00172 0.00671 -0.00785
O9 -0.00021 -0.00606 -0.01010
O10 0.00482 0.01098 0.02520
O11 0.00295 0.00014 0.00223
O12 0.05321 -0.06945 -0.25547
O13 -0.00669 0.00731 0.01047
O14 0.01986 -0.00803 0.02162
O15 -0.00326 -0.00172 -0.00164
O16 0.00565 0.00396 0.00957
O17 0.00205 -0.00075 0.00184
O18 -0.00525 0.00379 0.00921
O19 0.00488 -0.00089 -0.02142
O20 -0.01401 0.01790 -0.01490
O21 -0.00198 -0.00336 0.00299
O22 -0.00437 -0.01246 0.03274
O23 -0.00518 -0.00858 -0.02515
O24 -0.00410 -0.00017 0.00088
O25 0.00264 0.00241 0.00274
O26 -0.01127 0.04144 0.03296
Al1 0.00497 -0.00240 -0.01000
Al2 -0.00466 0.00932 0.03433
Al3 -0.00866 -0.00343 -0.00929
Al4 -0.00232 0.00531 -0.01324
Zn1 -0.00375 -0.00182 0.00682
Zn2 0.00038 0.00154 0.00209
W1 0.01560 0.01913 0.06762
W2 -0.00399 -0.00498 -0.00518
W3 0.01185 -0.01030 0.02438
W4 -0.04299 0.00531 0.07878
W5 -0.00629 -0.00089 -0.02414
W6 -0.01153 -0.00794 -0.01325

O12 moved by -0.00228 -0.00134 -0.01477
O1 0.00948 0.00468 -0.00755
O2 0.00000 0.00593 -0.00716
O3 0.00611 -0.00078 -0.00742
O4 0.00113 -0.00004 -0.00075
O5 -0.01205 -0.01967 -0.02037
O6 -0.00363 -0.00036 0.00285
O7 -0.00154 -0.00197 -0.00336
O8 0.00233 -0.00179 0.00711
O9 -0.00386 0.00168 0.00647
O10 -0.00403 -0.01346 -0.02587
O11 -0.00043 0.00149 0.00063
O12 -0.04701 0.07360 0.25450
O13 0.00305 -0.00704 -0.00758
O14 -0.02246 0.00553 -0.01914
O15 0.00163 -0.00031 0.00051
O16 -0.00340 -0.00271 -0.00676
O17 0.00027 0.00309 -0.00700
O18 0.00652 -0.00070 -0.01110
O19 -0.00916 0.00181 0.01707
O20 0.01028 -0.00869 0.00897
O21 -0.00229 -0.00654 0.00395
O22 0.00237 0.01057 -0.03452
O23 0.01275 0.00946 0.01598
O24 0.00199 0.00006 -0.00139
O25 -0.00362 -0.00180 -0.00427
O26 0.01331 -0.04039 -0.03455
Al1 -0.00259 0.00101 0.01290
Al2 0.00188 -0.00750 -0.03282
Al3 -0.00120 0.00035 0.00855
Al4 0.00343 -0.00331 0.00979
Zn1 0.00041 -0.00034 0.00148
Zn2 -0.00203 -0.00708 -0.00475
W1 -0.01726 -0.01671 -0.06534
W2 0.00272 -0.00500 0.00972
W3 -0.00346 0.00812 -0.01837
W4 0.05041 0.00250 -0.08345
W5 0.00641 0.00137 0.03062
W6 0.00364 0.01492 0.01247

O13 moved by 0.01500 0.00000 0.00000
O1 0.01657 -0.03898 0.00918
O2 0.00241 -0.00011 -0.00109
O3 0.00648 0.00151 -0.00463
O4 -0.00634 0.00309 0.00194
O5 0.02512 -0.01620 0.00234
O6 -0.00503 0.00190 0.00343
O7 0.00632 -0.00051 -0.00764
O8 0.00571 0.00102 0.00100
O9 0.00421 0.01619 -0.00936
O10 0.00060 -0.00022 -0.00461
O11 0.00107 0.00155 -0.00127
O12 0.03835 0.00892 -0.01228
O13 -0.24123 0.04968 0.10046
O14 0.05314 -0.00674 0.01826
O15 0.00041 0.00967 0.00625
O16 0.00121 -0.00234 0.00200
O17 -0.00194 0.00378 0.00428
O18 0.03088 -0.00391 -0.03625
O19 -0.02123 -0.00306 -0.02202
O20 -0.00151 0.00411 -0.00220
O21 -0.00248 -0.00406 0.00169
O22 -0.00180 -0.00177 -0.00668
O23 0.00763 0.00411 0.00121
O24 -0.00080 -0.00013 -0.00301
O25 0.00208 0.00201 -0.00092
O26 0.03579 0.01098 -0.00457
Al1 0.00784 0.01232 -0.00711
Al2 -0.00425 -0.00030 0.00851
Al3 0.01421 0.01330 0.00279
Al4 0.00358 -0.02012 0.00666
Zn1 0.00278 -0.00530 0.00938
Zn2 -0.00129 -0.00091 0.00159
W1 -0.04526 0.01502 -0.02943
W2 0.00272 -0.00360 0.00896
W3 -0.00316 -0.01323 -0.01115
W4 0.09065 -0.04145 -0.04779
W5 -0.01727 0.00151 0.01889
W6 -0.00608 0.00225 0.00323

O13 moved by -0.01500 0.00000 0.00000
O1 -0.01661 0.02858 -0.00247
O2 -0.00098 0.00366 -0.00079
O3 0.00176 -0.00235 -0.00011
O4 0.01043 -0.00027 0.00631
O5 -0.02686 0.01719 -0.00427
O6 0.00265 0.00055 -0.00510
O7 -0.00264 -0.00156 0.00430
O8 -0.00502 0.00370 -0.00178
O9 -0.00801 -0.02108 0.00575
O10 0.00018 -0.00247 0.00354
O11 0.00150 0.00001 0.00421
O12 -0.03768 -0.00795 0.01086
O13 0.24254 -0.05471 -0.10367
O14 -0.05388 0.00442 -0.01517
O15 -0.00206 -0.01191 -0.00753
O16 0.00099 0.00362 0.00072
O17 0.00443 -0.00151 -0.00911
O18 -0.02942 0.00698 0.03387
O19 0.01758 0.00388 0.01776
O20 -0.00234 0.00528 -0.00376
O21 -0.00178 -0.00589 0.00533
O22 -0.00001 0.00019 0.00438
O23 -0.00034 -0.00339 -0.01025
O24 -0.00137 0.00003 0.00264
O25 -0.00306 -0.00145 -0.00063
O26 -0.03500 -0.00882 0.00419
Al1 -0.00567 -0.01384 0.01037
Al2 0.00496 0.00085 -0.01005
Al3 -0.02391 -0.01684 -0.00375
Al4 -0.00114 0.02376 -0.01141
Zn1 -0.00609 0.00320 -0.00128
Zn2 -0.00035 -0.00462 -0.00439
W1 0.04693 -0.00918 0.03385
W2 -0.00414 -0.00628 -0.00480
W3 0.01146 0.01110 0.01785
W4 -0.09261 0.05325 0.05065
W5 0.01740 -0.00102 -0.01225
W6 -0.00178 0.00486 -0.00395

O13 moved by 0.00727 0.01312 0.00001
O1 -0.00813 -0.00586 0.01108
O2 0.00107 0.00172 -0.00099
O3 0.00648 0.00117 -0.00445
O4 -0.01054 0.00595 -0.01778
O5 -0.01016 0.00062 -0.00200
O6 0.01541 0.02951 -0.01075
O7 0.00481 -0.00126 -0.00263
O8 0.00679 0.00142 -0.00035
O9 0.00802 0.00878 -0.01268
O10 0.00043 -0.00087 -0.00114
O11 0.00063 0.00045 0.00060
O12 -0.00346 0.00280 0.00357
O13 -0.07559 -0.17297 -0.01228
O14 0.03682 -0.00989 0.01289
O15 0.01035 0.02792 0.00906
O16 0.00036 0.00249 0.00318
O17 0.00809 -0.00349 0.02491
O18 0.01024 -0.00465 -0.01254
O19 -0.01474 0.00098 0.00202
O20 -0.00229 0.00696 -0.00415
O21 -0.00238 -0.00422 0.00261
O22 -0.00128 -0.00150 -0.00260
O23 0.00268 -0.00066 -0.00408
O24 -0.00167 -0.00085 -0.00033
O25 0.00039 0.00050 -0.00102
O26 0.02479 0.00305 -0.00663
Al1 0.00534 -0.00463 0.00066
Al2 0.00114 -0.00138 -0.00100
Al3 0.00130 0.04825 0.01423
Al4 0.00239 0.01109 0.00260
Zn1 0.00025 0.00049 0.00623
Zn2 -0.00125 -0.00231 0.00013
W1 -0.00901 0.02877 -0.00224
W2 0.00192 0.01347 0.00302
W3 -0.02508 -0.01911 -0.00166
W4 0.02777 0.03507 -0.00426
W5 -0.00627 0.00082 0.00825
W6 -0.00558 0.00135 0.00055

O13 moved by -0.00727 -0.01312 -0.00001
O1 0.00829 -0.00549 -0.00415
O2 0.00034 0.00187 -0.00090
O3 0.00182 -0.00200 -0.00034
O4 0.01426 -0.00295 0.02543
O5 0.00808 0.00095 0.00024
O6 -0.01825 -0.02817 0.00944
O7 -0.00127 -0.00087 -0.00078
O8 -0.00628 0.00344 -0.00042
O9 -0.01194 -0.01343 0.00926
O10 0.00033 -0.00186 0.00002
O11 0.00183 0.00119 0.00223
O12 0.00520 -0.00146 -0.00534
O13 0.06746 0.17439 0.02073
O14 -0.03793 0.00700 -0.00967
O15 -0.01190 -0.02922 -0.01017
O16 0.00191 -0.00124 -0.00041
O17 -0.00577 0.00584 -0.03029
O18 -0.00901 0.00768 0.01066
O19 0.01019 -0.00021 -0.00655
O20 -0.00150 0.00228 -0.00168
O21 -0.00188 -0.00572 0.00438
O22 -0.00055 -0.00007 0.00024
O23 0.00462 0.00142 -0.00511
O24 -0.00042 0.00073 -0.00018
O25 -0.00142 0.00004 -0.00053
O26 -0.02373 -0.00052 0.00625
Al1 -0.00289 0.00311 0.00234
Al2 -0.00056 0.00207 -0.00035
Al3 -0.00989 -0.05432 -0.01725
Al4 0.00089 -0.00635 -0.00832
Zn1 -0.00358 -0.00273 0.00199
Zn2 -0.00039 -0.00324 -0.00288
W1 0.01072 -0.02316 0.00653
W2 -0.00306 -0.02331 0.00164
W3 0.03361 0.01680 0.00772
W4 -0.02149 -0.02801 -0.00090
W5 0.00649 -0.00032 -0.00161
W6 -0.00226 0.00579 -0.00124

O13 moved by 0.00228 0.00134 0.01477
O1 -0.00564 0.00891 -0.01444
O2 -0.00026 0.00403 -0.00358
O3 0.00285 -0.00126 -0.00297
O4 0.01396 -0.01474 0.02375
O5 -0.00757 -0.00145 -0.01098
O6 0.00556 0.00932 -0.01240
O7 0.00527 0.00102 0.00716
O8 -0.00263 0.00152 -0.00074
O9 -0.01430 -0.02508 0.00896
O10 0.00139 -0.00235 0.00422
O11 0.00655 -0.00487 0.00755
O12 -0.03197 -0.00512 0.01374
O13 0.06844 -0.08607 -0.23026
O14 -0.00075 0.00289 -0.00805
O15 -0.00103 -0.00109 -0.00871
O16 0.00035 0.00246 -0.00123
O17 0.01832 0.00141 0.04249
O18 -0.03019 0.00616 0.02699
O19 -0.01051 0.01033 0.02757
O20 -0.00210 0.00480 -0.00215
O21 -0.00159 -0.00649 0.00762
O22 0.00132 0.00059 0.00698
O23 0.00354 -0.00103 -0.00050
O24 -0.00633 0.00036 0.00862
O25 0.00014 -0.00146 -0.00065
O26 -0.00114 -0.00269 -0.00643
Al1 -0.00287 -0.00264 0.01801
Al2 0.00502 -0.00217 -0.01756
Al3 -0.00488 0.00892 0.03394
Al4 0.01410 0.01987 0.01630
Zn1 -0.00419 0.00221 -0.00961
Zn2 -0.00019 -0.00252 -0.00832
W1 0.00861 0.01174 0.01970
W2 -0.01399 0.00725 -0.02586
W3 0.00543 0.00885 0.02048
W4 -0.02205 0.04543 0.08133
W5 0.00941 -0.00253 -0.00841
W6 -0.00602 0.00548 -0.00249

O13 moved by -0.00228 -0.00134 -0.01477
O1 0.00605 -0.02013 0.02095
O2 0.00168 -0.00049 0.00177
O3 0.00537 0.00041 -0.00173
O4 -0.01017 0.01816 -0.01616
O5 0.00545 0.00303 0.00926
O6 -0.00804 -0.00696 0.01082
O7 -0.00180 -0.00318 -0.01060
O8 0.00321 0.00330 -0.00013
O9 0.01017 0.01996 -0.01245
O10 -0.00063 -0.00034 -0.00532
O11 -0.00412 0.00656 -0.00470
O12 0.03281 0.00613 -0.01513
O13 -0.06843 0.08690 0.23349
O14 -0.00145 -0.00557 0.01097
O15 -0.00066 -0.00115 0.00744
O16 0.00189 -0.00119 0.00404
O17 -0.01646 0.00063 -0.04870
O18 0.03193 -0.00308 -0.02926
O19 0.00561 -0.00910 -0.03131
O20 -0.00176 0.00457 -0.00386
O21 -0.00267 -0.00345 -0.00064
O22 -0.00317 -0.00218 -0.00934
O23 0.00378 0.00174 -0.00879
O24 0.00429 -0.00047 -0.00916
O25 -0.00118 0.00203 -0.00088
O26 0.00263 0.00520 0.00581
Al1 0.00518 0.00107 -0.01511
Al2 -0.00433 0.00277 0.01624
Al3 -0.00406 -0.01504 -0.03598
Al4 -0.01250 -0.01729 -0.02037
Zn1 0.00083 -0.00433 0.01784
Zn2 -0.00145 -0.00305 0.00563
W1 -0.00670 -0.00625 -0.01486
W2 0.01277 -0.01732 0.03031
W3 0.00313 -0.01091 -0.01369
W4 0.02379 -0.03563 -0.08304
W5 -0.00917 0.00303 0.01497
W6 -0.00174 0.00160 0.00170

O14 moved by 0.01500 0.00000 0.00000
O1 0.00466 -0.00565 0.00205
O2 0.00041 0.00203 -0.00090
O3 -0.00079 -0.00396 0.00430
O4 0.00502 0.00207 0.00635
O5 -0.01071 0.00059 -0.00783
O6 -0.00110 0.00204 -0.00275
O7 0.00099 -0.00104 -0.00032
O8 0.01591 -0.01364 0.00858
O9 0.00226 -0.00382 -0.00131
O10 0.00047 -0.00094 0.00158
O11 0.00068 0.00034 0.00288
O12 0.02263 0.00109 0.01744
O13 0.05125 0.01283 -0.00776
O14 -0.20065 0.12987 -0.13663
O15 0.01255 -0.02558 -0.00450
O16 0.00046 0.00030 0.00005
O17 0.00197 0.00115 -0.00166
O18 -0.00349 0.01400 0.01898
O19 -0.00165 0.00021 -0.00368
O20 -0.00225 0.00235 -0.00412
O21 -0.00214 -0.00632 0.00570
O22 -0.00013 0.00039 0.00430
O23 -0.00720 0.01001 -0.00279
O24 -0.00205 0.00047 0.00195
O25 -0.00042 -0.00032 -0.00375
O26 0.03075 -0.01780 0.00494
Al1 -0.00414 0.00117 0.00216
Al2 0.00287 -0.00188 -0.00693
Al3 -0.00389 -0.00830 -0.00011
Al4 0.06253 -0.01930 0.03720
Zn1 -0.00091 -0.00165 0.00230
Zn2 0.00059 -0.00276 -0.00555
W1 0.04904 -0.08849 0.05027
W2 -0.00260 -0.00556 -0.00082
W3 0.00230 0.02008 0.01369
W4 -0.03255 0.00389 0.01606
W5 0.00859 -0.00162 -0.00486
W6 0.00080 0.00377 -0.00451

O14 moved by -0.01500 0.00000 0.00000
O1 -0.00432 -0.00553 0.00484
O2 0.00101 0.00156 -0.00099
O3 0.00903 0.00304 -0.00889
O4 -0.00116 0.00096 0.00147
O5 0.00879 0.00094 0.00603
O6 -0.00158 0.00005 0.00132
O7 0.00259 -0.00108 -0.00309
O8 -0.01549 0.01901 -0.00963
O9 -0.00619 -0.00099 -0.00230
O10 0.00030 -0.00174 -0.00267
O11 0.00180 0.00133 -0.00004
O12 -0.02129 -0.00001 -0.01867
O13 -0.05577 -0.01334 0.01040
O14 0.20671 -0.13441 0.14505
O15 -0.01434 0.02402 0.00333
O16 0.00177 0.00096 0.00270
O17 0.00033 0.00120 -0.00354
O18 0.00496 -0.01094 -0.02103
O19 -0.00268 0.00071 -0.00067
O20 -0.00159 0.00696 -0.00177
O21 -0.00211 -0.00361 0.00128
O22 -0.00173 -0.00201 -0.00669
O23 0.01455 -0.00920 -0.00663
O24 -0.00003 -0.00059 -0.00247
O25 -0.00057 0.00089 0.00211
O26 -0.02903 0.01967 -0.00534
Al1 0.00649 -0.00275 0.00087
Al2 -0.00213 0.00252 0.00554
Al3 -0.00605 0.00533 -0.00046
Al4 -0.06665 0.02353 -0.04596
Zn1 -0.00248 -0.00050 0.00588
Zn2 -0.00225 -0.00278 0.00292
W1 -0.04985 0.09377 -0.04567
W2 0.00141 -0.00440 0.00549
W3 0.00652 -0.02224 -0.00766
W4 0.03801 0.00420 -0.02038
W5 -0.00840 0.00215 0.01156
W6 -0.00855 0.00332 0.00378

O14 moved by 0.00727 0.01312 0.00001
O1 0.00409 -0.00582 0.00625
O2 0.00029 0.00143 0.00002
O3 0.00763 0.00724 -0.02041
O4 0.00094 0.00075 0.00330
O5 0.00749 0.03550 0.01014
O6 -0.00193 0.01163 0.00270
O7 0.00211 -0.00205 -0.00282
O8 -0.01612 0.02916 -0.00924
O9 -0.00363 0.00000 -0.00133
O10 0.00016 -0.00314 -0.00167
O11 0.00352 0.00131 -0.00118
O12 0.00330 -0.01008 0.00408
O13 0.01936 0.00061 0.00185
O14 0.01276 -0.30128 0.12647
O15 -0.01725 0.01315 0.00065
O16 0.00412 0.00379 0.00426
O17 0.00127 0.00127 -0.00203
O18 0.00195 0.00200 0.00925
O19 -0.00196 0.00031 -0.00266
O20 -0.00475 0.01163 0.00542
O21 -0.00132 -0.00171 -0.00088
O22 -0.00283 -0.00212 -0.00445
O23 0.00893 -0.00284 -0.02323
O24 -0.00015 -0.00130 -0.00261
O25 0.00111 -0.00196 -0.00522
O26 -0.01212 -0.00452 0.00678
Al1 0.00605 -0.00832 -0.00432
Al2 0.00244 0.00661 0.00060
Al3 -0.01403 -0.00345 -0.00511
Al4 0.04326 -0.00209 0.02908
Zn1 -0.00493 -0.00230 0.00744
Zn2 -0.00170 -0.00396 0.00483
W1 -0.06075 0.24648 -0.14317
W2 -0.00308 -0.00356 0.00474
W3 0.02821 -0.02931 -0.01678
W4 -0.00145 0.01172 0.00102
W5 0.00323 0.00600 0.00607
W6 -0.01411 -0.00083 0.01219

O14 moved by -0.00727 -0.01312 -0.00001
O1 -0.00369 -0.00551 0.00069
O2 0.00113 0.00218 -0.00190
O3 0.00055 -0.00813 0.01568
O4 0.00297 0.00228 0.00457
O5 -0.00955 -0.03518 -0.01210
O6 -0.00071 -0.00915 -0.00416
O7 0.00145 -0.00007 -0.00057
O8 0.01670 -0.02454 0.00854
O9 -0.00027 -0.00472 -0.00230
O10 0.00061 0.00042 0.00059
O11 -0.00104 0.00031 0.00405
O12 -0.00220 0.01124 -0.00583
O13 -0.02280 -0.00059 0.00061
O14 -0.02088 0.30734 -0.13096
O15 0.01555 -0.01531 -0.00191
O16 -0.00190 -0.00256 -0.00155
O17 0.00104 0.00109 -0.00316
O18 -0.00062 0.00112 -0.01126
O19 -0.00247 0.00059 -0.00179
O20 0.00086 -0.00223 -0.01111
O21 -0.00293 -0.00823 0.00788
O22 0.00101 0.00055 0.00213
O23 -0.00176 0.00372 0.01413
O24 -0.00196 0.00119 0.00214
O25 -0.00216 0.00249 0.00368
O26 0.01357 0.00723 -0.00756
Al1 -0.00380 0.00688 0.00748
Al2 -0.00180 -0.00598 -0.00204
Al3 0.00413 0.00026 0.00460
Al4 -0.04191 0.00439 -0.03234
Zn1 0.00161 0.00012 0.00072
Zn2 0.00005 -0.00158 -0.00758
W1 0.06861 -0.24906 0.15546
W2 0.00188 -0.00640 -0.00017
W3 -0.01928 0.02686 0.02301
W4 0.00663 -0.00351 -0.00514
W5 -0.00294 -0.00554 0.00045
W6 0.00637 0.00800 -0.01292

O14 moved by 0.00228 0.00134 0.01477
O1 0.00018 -0.00268 -0.00158
O2 -0.00014 0.00406 -0.00249
O3 -0.00241 -0.01430 0.02139
O4 0.00461 0.00124 0.00393
O5 -0.00835 0.00394 -0.01714
O6 0.00253 0.00169 -0.00711
O7 -0.00226 -0.00016 0.00276
O8 0.01968 -0.02145 0.01600
O9 0.00177 -0.00340 -0.00237
O10 0.00125 -0.00032 0.00445
O11 -0.00198 -0.00044 0.00581
O12 0.02930 0.00099 0.01802
O13 0.02256 0.00501 -0.01191
O14 -0.15683 0.20623 -0.28299
O15 0.00156 -0.01239 -0.01035
O16 -0.00043 -0.00050 -0.00151
O17 0.00193 0.00119 -0.00310
O18 0.00374 0.02997 0.04301
O19 -0.00220 0.00027 -0.00306
O20 -0.00197 0.00896 0.00105
O21 -0.00305 -0.01051 0.01195
O22 0.00328 0.00260 0.01222
O23 -0.00298 -0.01015 0.02956
O24 -0.00358 0.00096 0.00583
O25 -0.00537 0.00039 0.00520
O26 0.01708 0.00082 -0.00966
Al1 -0.00021 -0.00001 0.00840
Al2 -0.00183 -0.00435 -0.01610
Al3 -0.00752 -0.00698 0.00718
Al4 0.03663 -0.01152 0.04413
Zn1 0.00269 -0.00060 -0.00328
Zn2 -0.00002 -0.00135 -0.01169
W1 0.05081 -0.17273 0.14659
W2 0.00305 -0.00532 -0.00351
W3 -0.00554 0.00884 0.02231
W4 -0.02019 0.00113 0.01636
W5 0.01502 -0.00965 -0.01960
W6 0.00919 0.01051 -0.01867

O14 moved by -0.00228 -0.00134 -0.01477
O1 0.00008 -0.00853 0.00845
O2 0.00157 -0.00051 0.00067
O3 0.01065 0.01372 -0.02639
O4 -0.00073 0.00182 0.00396
O5 0.00627 -0.00247 0.01528
O6 -0.00520 0.00042 0.00566
O7 0.00590 -0.00196 -0.00622
O8 -0.01908 0.02643 -0.01661
O9 -0.00572 -0.00142 -0.00135
O10 -0.00049 -0.00237 -0.00557
O11 0.00450 0.00208 -0.00298
O12 -0.02739 0.00009 -0.01921
O13 -0.02558 -0.00495 0.01456
O14 0.15870 -0.20253 0.28874
O15 -0.00306 0.01027 0.00923
O16 0.00269 0.00177 0.00432
O17 0.00039 0.00114 -0.00204
O18 -0.00271 -0.02765 -0.04609
O19 -0.00221 0.00062 -0.00141
O20 -0.00191 0.00049 -0.00687
O21 -0.00122 0.00059 -0.00499
O22 -0.00515 -0.00422 -0.01471
O23 0.01012 0.01041 -0.03832
O24 0.00149 -0.00107 -0.00636
O25 0.00445 0.00019 -0.00685
O26 -0.01597 0.00184 0.00902
Al1 0.00253 -0.00153 -0.00549
Al2 0.00254 0.00491 0.01482
Al3 -0.00235 0.00397 -0.00786
Al4 -0.04119 0.01560 -0.05091
Zn1 -0.00600 -0.00159 0.01153
Zn2 -0.00165 -0.00415 0.00904
W1 -0.04754 0.17031 -0.14142
W2 -0.00432 -0.00462 0.00810
W3 0.01428 -0.01095 -0.01587
W4 0.02545 0.00711 -0.02022
W5 -0.01496 0.01020 0.02635
W6 -0.01708 -0.00345 0.01802

O15 moved by 0.01500 0.00000 0.00000
O1 0.03523 0.03193 -0.01716
O2 0.00327 -0.01064 0.01337
O3 0.01137 -0.00292 -0.01785
O4 0.01585 0.02357 0.03496
O5 0.01113 -0.01747 -0.00791
O6 0.04186 0.02554 -0.00352
O7 0.00366 0.00083 0.00116
O8 -0.00916 -0.00354 -0.00793
O9 0.01043 0.03791 0.00900
O10 0.00175 -0.00454 0.00168
O11 0.00440 -0.00165 0.00244
O12 0.00506 0.00162 -0.00407
O13 -0.00031 0.01216 -0.00023
O14 0.01247 -0.02764 0.00413
O15 -0.25566 -0.02825 -0.06694
O16 0.00683 -0.00001 0.00158
O17 0.00076 0.00524 -0.00448
O18 0.00109 0.00057 -0.00190
O19 -0.00418 0.00380 -0.00872
O20 0.00529 -0.00623 0.01184
O21 -0.00113 -0.00570 0.00556
O22 0.00080 -0.00010 0.00149
O23 0.00421 -0.00072 -0.00366
O24 -0.00400 0.00016 0.00449
O25 0.00011 -0.00156 -0.00039
O26 -0.00056 0.00629 -0.00171
Al1 0.00597 0.00047 -0.00204
Al2 -0.00329 0.00765 -0.00836
Al3 -0.01428 -0.01239 0.00916
Al4 0.03544 -0.02617 -0.01421
Zn1 -0.00460 -0.00579 -0.00139
Zn2 -0.00115 -0.00286 -0.00352
W1 0.00178 0.02137 0.00570
W2 -0.00789 -0.01407 -0.00921
W3 0.09146 0.00846 0.05188
W4 0.00925 -0.03138 0.02832
W5 -0.00251 0.00903 -0.00345
W6 -0.01066 0.00703 0.00193

O15 moved by -0.01500 0.00000 0.00000
O1 -0.03601 -0.04383 0.02428
O2 -0.00176 0.01416 -0.01518
O3 -0.00329 0.00202 0.01310
O4 -0.01188 -0.02057 -0.02726
O5 -0.01317 0.01923 0.00622
O6 -0.04312 -0.02254 0.00192
O7 -0.00012 -0.00294 -0.00455
O8 0.00975 0.00824 0.00708
O9 -0.01396 -0.04233 -0.01253
O10 -0.00097 0.00183 -0.00275
O11 -0.00193 0.00329 0.00043
O12 -0.00386 -0.00055 0.00247
O13 -0.00277 -0.01192 0.00271
O14 -0.01441 0.02477 -0.00117
O15 0.25717 0.02274 0.06501
O16 -0.00461 0.00123 0.00111
O17 0.00153 -0.00287 -0.00072
O18 0.00027 0.00253 -0.00007
O19 -0.00020 -0.00279 0.00431
O20 -0.00909 0.01540 -0.01756
O21 -0.00313 -0.00427 0.00148
O22 -0.00262 -0.00148 -0.00381
O23 0.00308 0.00142 -0.00558
O24 0.00189 -0.00027 -0.00496
O25 -0.00114 0.00213 -0.00116
O26 0.00188 -0.00390 0.00113
Al1 -0.00865 -0.00102 0.00173
Al2 0.00394 -0.00700 0.00689
Al3 0.00430 0.00924 -0.00954
Al4 -0.03503 0.02749 0.01027
Zn1 0.00125 0.00360 0.00950
Zn2 -0.00050 -0.00268 0.00078
W1 -0.00012 -0.01592 -0.00114
W2 0.00670 0.00405 0.01375
W3 -0.08096 -0.00764 -0.04100
W4 -0.00407 0.03950 -0.03248
W5 0.00268 -0.00848 0.01004
W6 0.00299 0.00014 -0.00269

O15 moved by 0.00727 0.01312 0.00001
O1 0.03138 0.01953 -0.01339
O2 -0.00183 0.00130 -0.00438
O3 -0.00214 -0.00356 0.00177
O4 0.02651 0.02686 0.04745
O5 -0.00107 0.00055 -0.00371
O6 0.03990 0.01918 -0.00666
O7 0.00638 0.00201 0.00073
O8 -0.01652 0.01610 0.01684
O9 0.00710 0.03400 0.00627
O10 0.00207 -0.00140 0.00233
O11 0.00330 -0.00168 0.00480
O12 0.00586 0.00419 -0.00378
O13 0.00837 0.02887 -0.00301
O14 -0.01622 0.01233 -0.00636
O15 -0.14985 -0.19900 -0.12258
O16 0.00358 -0.00152 -0.00062
O17 0.00116 0.00602 -0.00399
O18 -0.00221 0.00395 0.00077
O19 -0.00113 0.00451 -0.00797
O20 0.00402 -0.01856 0.01497
O21 -0.00140 -0.00671 0.00728
O22 0.00018 0.00102 0.00202
O23 0.00286 0.00044 -0.00479
O24 -0.00517 0.00044 0.00601
O25 0.00140 0.00055 0.00004
O26 -0.00086 0.02292 0.00388
Al1 -0.00641 0.02537 -0.00031
Al2 -0.00326 0.00808 -0.01026
Al3 -0.00964 -0.01508 0.00880
Al4 0.01396 0.02452 0.00828
Zn1 -0.00384 -0.00606 -0.00093
Zn2 0.00151 -0.00213 -0.00746
W1 0.01470 -0.01381 0.01183
W2 -0.01189 -0.01848 -0.01393
W3 0.07314 0.04964 0.04599
W4 -0.01032 -0.02886 0.02793
W5 -0.00066 -0.00109 0.00065
W6 -0.00289 0.00558 -0.00446

O15 moved by -0.00727 -0.01312 -0.00001
O1 -0.03184 -0.03073 0.02030
O2 0.00329 0.00208 0.00270
O3 0.01005 0.00275 -0.00611
O4 -0.02278 -0.02380 -0.04008
O5 -0.00070 0.00073 0.00187
O6 -0.04145 -0.01673 0.00504
O7 -0.00286 -0.00413 -0.00411
O8 0.01685 -0.01141 -0.01755
O9 -0.01088 -0.03839 -0.00984
O10 -0.00128 -0.00129 -0.00337
O11 -0.00087 0.00335 -0.00192
O12 -0.00469 -0.00314 0.00218
O13 -0.01169 -0.02951 0.00552
O14 0.01413 -0.01480 0.00930
O15 0.14334 0.19727 0.11807
O16 -0.00134 0.00275 0.00334
O17 0.00113 -0.00367 -0.00123
O18 0.00360 -0.00087 -0.00277
O19 -0.00331 -0.00362 0.00367
O20 -0.00784 0.02727 -0.02058
O21 -0.00285 -0.00327 -0.00022
O22 -0.00199 -0.00258 -0.00431
O23 0.00444 0.00025 -0.00448
O24 0.00305 -0.00056 -0.00646
O25 -0.00245 0.00002 -0.00159
O26 0.00212 -0.01998 -0.00432
Al1 0.00794 -0.02680 0.00282
Al2 0.00386 -0.00737 0.00871
Al3 -0.00043 0.01201 -0.00917
Al4 -0.01164 -0.02550 -0.01394
Zn1 0.00048 0.00388 0.00904
Zn2 -0.00314 -0.00342 0.00469
W1 -0.01283 0.01944 -0.00710
W2 0.01076 0.00847 0.01850
W3 -0.06003 -0.04888 -0.03388
W4 0.01585 0.03693 -0.03212
W5 0.00080 0.00171 0.00587
W6 -0.00474 0.00155 0.00358

O15 moved by 0.00228 0.00134 0.01477
O1 0.00910 0.01139 -0.01565
O2 0.00952 -0.02025 0.02223
O3 -0.02537 0.00527 0.02828
O4 0.03621 0.04103 0.05507
O5 0.00119 -0.00790 -0.01154
O6 0.02101 0.01271 -0.02353
O7 0.00500 0.00274 0.00464
O8 -0.02390 0.03761 0.02945
O9 0.01126 0.04492 0.01307
O10 0.00373 -0.00139 0.00751
O11 0.00050 -0.00087 0.00771
O12 0.00293 0.00368 -0.00303
O13 0.00639 0.01146 -0.00906
O14 -0.00520 0.00118 -0.00862
O15 -0.10948 -0.12450 -0.26050
O16 0.00235 -0.00257 -0.00332
O17 0.00031 0.00612 -0.00561
O18 0.00113 0.00313 -0.00315
O19 -0.00635 0.00004 -0.00417
O20 0.01149 -0.01251 0.02044
O21 -0.00092 -0.01023 0.01288
O22 0.00265 0.00343 0.00843
O23 0.00247 0.00029 -0.00276
O24 -0.00687 0.00088 0.00986
O25 -0.00034 0.00033 -0.00062
O26 -0.00208 0.00826 -0.00444
Al1 -0.02131 0.00907 0.02108
Al2 -0.00438 0.00939 -0.01943
Al3 -0.01060 -0.00985 0.01592
Al4 0.01050 0.00383 0.03270
Zn1 -0.00685 -0.00473 -0.00858
Zn2 0.00358 -0.00268 -0.01492
W1 0.01286 -0.00768 0.02310
W2 -0.01220 -0.02152 -0.01920
W3 0.07627 0.01413 0.10065
W4 0.00353 -0.01856 0.03106
W5 -0.00537 0.00967 -0.01039
W6 0.00729 0.00469 -0.01555

O15 moved by -0.00228 -0.00134 -0.01477
O1 -0.00847 -0.02223 0.02242
O2 -0.00822 0.02400 -0.02424
O3 0.03391 -0.00630 -0.03319
O4 -0.03300 -0.03864 -0.04806
O5 -0.00297 0.00913 0.00971
O6 -0.02371 -0.01061 0.02141
O7 -0.00149 -0.00486 -0.00805
O8 0.02377 -0.03190 -0.02958
O9 -0.01490 -0.04855 -0.01628
O10 -0.00295 -0.00132 -0.00859
O11 0.00198 0.00249 -0.00483
O12 -0.00167 -0.00255 0.00127
O13 -0.00946 -0.01111 0.01164
O14 0.00286 -0.00340 0.01148
O15 0.10268 0.11974 0.25596
O16 -0.00008 0.00384 0.00614
O17 0.00201 -0.00382 0.00049
O18 0.00018 -0.00003 0.00126
O19 0.00189 0.00091 -0.00041
O20 -0.01504 0.02151 -0.02585
O21 -0.00334 0.00029 -0.00588
O22 -0.00447 -0.00499 -0.01076
O23 0.00485 0.00042 -0.00665
O24 0.00478 -0.00102 -0.01037
O25 -0.00070 0.00023 -0.00090
O26 0.00335 -0.00584 0.00378
Al1 0.02052 -0.01026 -0.01992
Al2 0.00496 -0.00859 0.01799
Al3 0.00061 0.00675 -0.01660
Al4 -0.00842 -0.00537 -0.03816
Zn1 0.00344 0.00246 0.01674
Zn2 -0.00519 -0.00286 0.01215
W1 -0.01096 0.01297 -0.01792
W2 0.01109 0.01159 0.02373
W3 -0.06002 -0.01162 -0.08691
W4 0.00171 0.02613 -0.03457
W5 0.00559 -0.00912 0.01691
W6 -0.01504 0.00247 0.01469

O16 moved by 0.01500 0.00000 0.00000
O1 0.00358 -0.01868 0.01902
O2 0.03393 0.03942 -0.01882
O3 0.03867 0.01990 -0.00323
O4 0.01646 -0.01854 -0.00368
O5 0.01213 0.02379 0.03048
O6 0.00754 -0.00138 -0.01718
O7 0.00502 -0.00024 -0.00395
O8 0.00268 0.00022 0.00091
O9 -0.00092 -0.00621 -0.00012
O10 0.01551 0.03114 0.01748
O11 -0.00715 -0.00606 -0.00696
O12 0.00077 0.00248 0.00358
O13 -0.00150 -0.00095 0.00057
O14 -0.00160 0.00243 -0.00029
O15 0.00492 -0.00135 -0.00016
O16 -0.24710 -0.03101 -0.07217
O17 0.01131 -0.02287 0.00088
O18 0.00262 0.01193 -0.00281
O19 -0.00023 0.00082 0.00045
O20 -0.00094 0.00422 -0.00104
O21 0.00086 -0.01464 0.02356
O22 -0.00205 0.00349 -0.00570
O23 0.00100 0.00023 0.00027
O24 0.00000 -0.00050 -0.00067
O25 -0.00221 0.01110 -0.00233
O26 0.00222 0.00004 0.00004
Al1 0.01018 -0.00201 0.00022
Al2 -0.00410 -0.00538 -0.00949
Al3 0.02952 -0.02513 -0.01233
Al4 -0.00826 -0.00865 0.00616
Zn1 -0.00444 0.00432 -0.00107
Zn2 0.00424 -0.00220 -0.00188
W1 -0.00629 -0.00681 -0.00957
W2 0.00127 0.01369 0.00716
W3 -0.00195 0.00169 0.00517
W4 -0.00071 0.01274 -0.01060
W5 0.00099 -0.03775 0.02870
W6 0.08411 0.02669 0.03946

O16 moved by -0.01500 0.00000 0.00000
O1 -0.00342 0.00753 -0.01221
O2 -0.03161 -0.03522 0.01674
O3 -0.03156 -0.02153 -0.00148
O4 -0.01246 0.02126 0.01148
O5 -0.01426 -0.02232 -0.03212
O6 -0.01001 0.00355 0.01572
O7 -0.00141 -0.00186 0.00052
O8 -0.00208 0.00459 -0.00173
O9 -0.00299 0.00147 -0.00356
O10 -0.01503 -0.03403 -0.01877
O11 0.00963 0.00776 0.00985
O12 0.00047 -0.00138 -0.00522
O13 -0.00172 0.00095 0.00199
O14 -0.00030 -0.00519 0.00337
O15 -0.00652 -0.00063 -0.00094
O16 0.24593 0.03624 0.07536
O17 -0.00894 0.02523 -0.00594
O18 -0.00139 -0.00900 0.00093
O19 -0.00422 0.00006 -0.00493
O20 -0.00291 0.00514 -0.00493
O21 -0.00500 0.00490 -0.01680
O22 0.00021 -0.00513 0.00331
O23 0.00630 0.00049 -0.00955
O24 -0.00213 0.00039 0.00018
O25 0.00128 -0.01041 0.00086
O26 -0.00086 0.00245 -0.00056
Al1 -0.00276 -0.00062 0.00609
Al2 0.00476 0.00600 0.00816
Al3 -0.03904 0.02302 0.01239
Al4 0.00929 0.01078 -0.00977
Zn1 0.00113 -0.00652 0.00930
Zn2 -0.00589 -0.00333 -0.00086
W1 0.00803 0.01241 0.01415
W2 -0.00243 -0.02350 -0.00261
W3 0.01035 -0.00390 0.00130
W4 0.00610 -0.00464 0.00654
W5 -0.00067 0.03822 -0.02204
W6 -0.09378 -0.02322 -0.04418

O16 moved by 0.00727 0.01312 0.00001
O1 -0.00201 -0.00727 0.00148
O2 0.02947 0.02964 -0.01707
O3 0.03887 0.01452 -0.00818
O4 0.00244 0.00047 0.00040
O5 0.02488 0.02861 0.04524
O6 -0.00807 -0.00254 0.00434
O7 0.00438 0.00400 -0.00368
O8 0.00117 0.00085 0.00324
O9 -0.00022 -0.00184 0.00076
O10 0.01126 0.03242 0.01352
O11 -0.01614 0.01476 0.01486
O12 0.00316 0.00372 0.00369
O13 -0.00417 0.00286 0.00267
O14 -0.00156 0.00382 -0.00062
O15 0.00141 -0.00300 -0.00298
O16 -0.14488 -0.19625 -0.11991
O17 -0.01420 0.01763 -0.01269
O18 0.01457 0.02663 -0.00820
O19 -0.00109 0.00127 0.00037
O20 -0.00037 0.00313 0.00061
O21 -0.00342 -0.02503 0.02188
O22 -0.00040 0.00322 -0.00458
O23 0.00019 0.00052 0.00189
O24 0.00032 0.00088 -0.00141
O25 0.00351 0.03424 0.00393
O26 0.00353 0.00130 0.00011
Al1 -0.00979 0.02323 -0.00203
Al2 -0.00468 -0.00531 -0.00971
Al3 0.00979 0.00985 0.00261
Al4 -0.00437 -0.01099 0.00812
Zn1 -0.00389 0.00385 -0.00221
Zn2 0.00425 0.00152 -0.00494
W1 -0.01110 -0.01245 -0.01433
W2 0.01152 -0.02482 0.01552
W3 0.00605 0.00013 -0.00174
W4 0.00183 0.00309 -0.00605
W5 -0.01722 -0.03723 0.03012
W6 0.07505 0.06055 0.04498

O16 moved by -0.00727 -0.01312 -0.00001
O1 0.00221 -0.00375 0.00520
O2 -0.02749 -0.02609 0.01520
O3 -0.03159 -0.01567 0.00358
O4 0.00122 0.00278 0.00755
O5 -0.02674 -0.02715 -0.04646
O6 0.00585 0.00463 -0.00628
O7 -0.00069 -0.00607 0.00024
O8 -0.00051 0.00392 -0.00408
O9 -0.00370 -0.00292 -0.00448
O10 -0.01064 -0.03566 -0.01482
O11 0.01888 -0.01300 -0.01203
O12 -0.00188 -0.00261 -0.00535
O13 0.00092 -0.00283 -0.00008
O14 -0.00034 -0.00656 0.00370
O15 -0.00305 0.00102 0.00185
O16 0.15299 0.19918 0.12769
O17 0.01664 -0.01557 0.00763
O18 -0.01306 -0.02300 0.00624
O19 -0.00337 -0.00039 -0.00486
O20 -0.00350 0.00625 -0.00661
O21 -0.00062 0.01562 -0.01508
O22 -0.00143 -0.00482 0.00210
O23 0.00711 0.00021 -0.01119
O24 -0.00246 -0.00099 0.00095
O25 -0.00450 -0.03430 -0.00561
O26 -0.00214 0.00119 -0.00064
Al1 0.01298 -0.02485 0.00558
Al2 0.00539 0.00590 0.00843
Al3 -0.02087 -0.01033 -0.00133
Al4 0.00550 0.01306 -0.01174
Zn1 0.00061 -0.00609 0.01048
Zn2 -0.00594 -0.00703 0.00222
W1 0.01278 0.01804 0.01887
W2 -0.01287 0.01479 -0.01116
W3 0.00229 -0.00227 0.00832
W4 0.00357 0.00494 0.00207
W5 0.01725 0.03793 -0.02341
W6 -0.08872 -0.05751 -0.05263

O16 moved by 0.00228 0.00134 0.01477
O1 0.01062 -0.02848 0.02756
O2 0.00902 0.01781 -0.01704
O3 0.02523 0.00928 -0.02226
O4 0.00500 -0.00730 -0.00767
O5 0.03403 0.04270 0.05170
O6 -0.03264 0.00520 0.03076
O7 0.00352 0.00339 -0.00349
O8 -0.00224 0.00233 0.00653
O9 0.00118 -0.00266 0.00508
O10 0.01635 0.03603 0.02106
O11 -0.02137 0.03299 0.02375
O12 0.00147 0.00406 0.00791
O13 -0.00121 0.00188 -0.00158
O14 -0.00240 0.00357 -0.00199
O15 0.00022 -0.00360 -0.00537
O16 -0.10924 -0.11981 -0.25928
O17 -0.00281 0.00508 -0.01347
O18 0.00917 0.01075 -0.01109
O19 0.00141 0.00213 0.00487
O20 0.00150 -0.00025 0.00542
O21 0.00886 -0.01749 0.03476
O22 -0.00180 0.00200 -0.00037
O23 -0.00100 0.00056 0.00622
O24 -0.00096 0.00048 0.00076
O25 -0.00150 0.01439 -0.00552
O26 0.00238 0.00083 -0.00016
Al1 -0.01730 0.00679 0.02239
Al2 -0.00708 -0.00352 -0.01958
Al3 0.00490 -0.00470 0.02878
Al4 -0.00494 -0.00655 0.01464
Zn1 -0.00568 0.00589 -0.00855
Zn2 0.00610 0.00095 -0.01419
W1 -0.01101 -0.01445 -0.01855
W2 0.01254 -0.01985 0.02342
W3 0.01512 -0.00089 -0.01176
W4 -0.00358 0.01408 -0.01582
W5 -0.00512 -0.02350 0.02868
W6 0.06332 0.02987 0.09353

O16 moved by -0.00228 -0.00134 -0.01477
O1 -0.01021 0.01703 -0.02049
O2 -0.00792 -0.01458 0.01525
O3 -0.01703 -0.01009 0.01814
O4 -0.00135 0.01058 0.01561
O5 -0.03538 -0.04054 -0.05255
O6 0.02971 -0.00293 -0.03212
O7 0.00003 -0.00552 0.00021
O8 0.00283 0.00249 -0.00733
O9 -0.00509 -0.00211 -0.00875
O10 -0.01586 -0.03956 -0.02269
O11 0.02451 -0.03212 -0.02141
O12 -0.00019 -0.00295 -0.00952
O13 -0.00197 -0.00186 0.00406
O14 0.00046 -0.00626 0.00499
O15 -0.00187 0.00158 0.00414
O16 0.11672 0.12527 0.26534
O17 0.00549 -0.00328 0.00852
O18 -0.00793 -0.00791 0.00912
O19 -0.00584 -0.00125 -0.00932
O20 -0.00533 0.00957 -0.01134
O21 -0.01343 0.00779 -0.02853
O22 -0.00002 -0.00364 -0.00184
O23 0.00830 0.00018 -0.01546
O24 -0.00123 -0.00060 -0.00111
O25 0.00058 -0.01374 0.00416
O26 -0.00100 0.00166 -0.00039
Al1 0.02275 -0.00875 -0.01752
Al2 0.00783 0.00421 0.01815
Al3 -0.01584 0.00467 -0.02752
Al4 0.00598 0.00863 -0.01797
Zn1 0.00241 -0.00820 0.01675
Zn2 -0.00783 -0.00655 0.01138
W1 0.01267 0.01995 0.02310
W2 -0.01391 0.01020 -0.01945
W3 -0.00663 -0.00127 0.01828
W4 0.00889 -0.00595 0.01181
W5 0.00543 0.02450 -0.02248
W6 -0.07865 -0.02867 -0.10114

O17 moved by 0.01500 0.00000 0.00000
O1 -0.00007 -0.00562 0.00377
O2 0.00499 0.00162 -0.00185
O3 0.00388 0.00090 -0.00387
O4 -0.00428 0.00186 0.00044
O5 0.00208 0.00157 0.00129
O6 -0.00543 -0.00106 0.00313
O7 0.03248 -0.00423 0.02401
O8 -0.00019 0.00253 0.00027
O9 -0.00190 -0.00219 -0.00028
O10 0.00285 -0.00340 -0.00128
O11 0.01619 -0.00972 0.00388
O12 -0.00032 0.00043 0.00024
O13 -0.00485 0.00969 0.01858
O14 -0.00014 -0.00169 0.00221
O15 -0.00119 -0.00078 -0.00142
O16 0.01130 -0.02284 -0.00231
O17 -0.18628 0.10425 -0.14961
O18 0.05604 0.01338 -0.01055
O19 -0.00171 0.00087 0.00160
O20 -0.00161 0.00385 -0.00159
O21 -0.00265 -0.00684 0.00234
O22 -0.00117 -0.00117 -0.00417
O23 0.00308 0.00086 -0.00299
O24 -0.01754 0.01310 -0.00038
O25 0.01834 -0.00884 0.00181
O26 0.00239 0.00068 -0.00300
Al1 -0.00348 0.00024 0.00139
Al2 0.00233 -0.00033 -0.00367
Al3 0.06079 -0.02994 0.05778
Al4 -0.00004 -0.00484 -0.00185
Zn1 0.00079 -0.00307 -0.00008
Zn2 -0.00056 -0.00100 -0.00211
W1 -0.00269 0.00239 0.00043
W2 0.03933 -0.07047 0.04084
W3 0.00701 -0.00142 0.00076
W4 0.00933 0.00279 -0.00844
W5 -0.03755 0.00091 0.02448
W6 0.00053 0.01751 0.01023

O17 moved by -0.01500 0.00000 0.00000
O1 0.00035 -0.00561 0.00313
O2 -0.00365 0.00189 -0.00002
O3 0.00441 -0.00172 -0.00091
O4 0.00807 0.00101 0.00738
O5 -0.00404 -0.00010 -0.00302
O6 0.00283 0.00326 -0.00480
O7 -0.02911 0.00218 -0.02807
O8 0.00078 0.00224 -0.00106
O9 -0.00201 -0.00259 -0.00339
O10 -0.00208 0.00074 0.00014
O11 -0.01342 0.01058 -0.00075
O12 0.00155 0.00068 -0.00187
O13 0.00153 -0.00967 -0.01598
O14 -0.00178 -0.00104 0.00084
O15 -0.00043 -0.00124 0.00023
O16 -0.00894 0.02364 0.00503
O17 0.18247 -0.09886 0.13878
O18 -0.05338 -0.00977 0.00853
O19 -0.00271 0.00003 -0.00604
O20 -0.00223 0.00549 -0.00434
O21 -0.00156 -0.00308 0.00460
O22 -0.00077 -0.00048 0.00169
O23 0.00419 -0.00014 -0.00625
O24 0.01541 -0.01333 -0.00019
O25 -0.01951 0.00979 -0.00348
O26 -0.00107 0.00181 0.00255
Al1 0.00582 -0.00169 0.00164
Al2 -0.00160 0.00089 0.00226
Al3 -0.06713 0.02470 -0.05318
Al4 0.00104 0.00679 -0.00156
Zn1 -0.00414 0.00090 0.00826
Zn2 -0.00106 -0.00441 -0.00068
W1 0.00442 0.00315 0.00405
W2 -0.03872 0.06021 -0.03526
W3 0.00146 -0.00070 0.00569
W4 -0.00399 0.00536 0.00433
W5 0.03760 -0.00041 -0.01764
W6 -0.00854 -0.01049 -0.01059

O17 moved by 0.00727 0.01312 0.00001
O1 -0.00058 -0.00574 0.00462
O2 0.00418 0.00229 0.00208
O3 0.00323 0.00765 0.00116
O4 0.00840 0.04458 0.01880
O5 -0.00195 0.00039 -0.00131
O6 0.00273 0.00982 -0.02059
O7 0.00161 -0.01804 0.00657
O8 0.00280 0.00233 -0.00348
O9 -0.00219 -0.00433 -0.00323
O10 0.00103 0.00151 0.00108
O11 -0.01910 0.03402 -0.00739
O12 0.00057 -0.00028 -0.00200
O13 -0.00083 -0.00124 0.01025
O14 -0.00058 -0.00143 0.00187
O15 0.00255 0.00199 0.00264
O16 -0.01496 0.01766 0.00402
O17 0.00306 -0.28125 0.13204
O18 0.02265 0.00196 0.00040
O19 -0.00342 -0.00015 -0.00422
O20 -0.00206 0.00816 -0.00765
O21 -0.00775 0.00161 0.01129
O22 0.00050 -0.00128 -0.00140
O23 0.00454 -0.00118 -0.00786
O24 0.01055 0.00055 -0.02044
O25 -0.00493 -0.00187 0.00264
O26 0.00373 -0.00041 -0.00415
Al1 0.00680 -0.00954 -0.00580
Al2 -0.00576 -0.00027 0.00720
Al3 0.03000 -0.00450 0.02919
Al4 -0.00967 0.00038 -0.00790
Zn1 -0.00135 0.00242 0.00453
Zn2 0.00110 -0.00677 0.00334
W1 -0.00273 0.00426 0.00601
W2 -0.03970 0.20728 -0.14734
W3 -0.00651 -0.00416 0.01640
W4 0.00494 0.00817 0.00037
W5 -0.00647 0.00497 0.00058
W6 0.01565 -0.01958 -0.02225

O17 moved by -0.00727 -0.01312 -0.00001
O1 0.00085 -0.00552 0.00229
O2 -0.00287 0.00141 -0.00401
O3 0.00503 -0.00880 -0.00590
O4 -0.00446 -0.04033 -0.01062
O5 -0.00004 0.00109 -0.00046
O6 -0.00529 -0.00768 0.01914
O7 0.00225 0.01581 -0.00974
O8 -0.00222 0.00249 0.00266
O9 -0.00172 -0.00040 -0.00043
O10 -0.00025 -0.00425 -0.00219
O11 0.02149 -0.03209 0.01019
O12 0.00067 0.00138 0.00037
O13 -0.00238 0.00122 -0.00764
O14 -0.00134 -0.00132 0.00117
O15 -0.00416 -0.00398 -0.00378
O16 0.01730 -0.01629 -0.00119
O17 0.00424 0.27498 -0.12902
O18 -0.02114 0.00110 -0.00225
O19 -0.00103 0.00103 -0.00024
O20 -0.00177 0.00118 0.00170
O21 0.00356 -0.01159 -0.00450
O22 -0.00229 -0.00030 -0.00092
O23 0.00276 0.00190 -0.00141
O24 -0.01246 -0.00076 0.01963
O25 0.00394 0.00232 -0.00412
O26 -0.00235 0.00291 0.00360
Al1 -0.00438 0.00793 0.00870
Al2 0.00638 0.00090 -0.00855
Al3 -0.04045 0.00138 -0.03018
Al4 0.01064 0.00184 0.00446
Zn1 -0.00195 -0.00462 0.00367
Zn2 -0.00275 0.00121 -0.00606
W1 0.00444 0.00127 -0.00143
W2 0.03342 -0.20981 0.14378
W3 0.01501 0.00197 -0.00998
W4 0.00037 0.00002 -0.00437
W5 0.00678 -0.00460 0.00605
W6 -0.02376 0.02701 0.02164

O17 moved by 0.00228 0.00134 0.01477
O1 -0.00077 -0.00358 0.00251
O2 0.00147 0.00568 -0.00652
O3 0.00840 0.00012 -0.00909
O4 -0.00293 0.00880 -0.01292
O5 0.00205 0.00006 -0.00110
O6 -0.00817 -0.01316 0.02274
O7 0.04742 -0.00105 0.02416
O8 -0.00379 0.00214 0.00494
O9 -0.00149 -0.00151 0.00283
O10 0.00286 -0.00360 -0.00220
O11 0.02799 -0.03295 0.01512
O12 -0.00334 0.00124 0.00413
O13 0.00492 0.02862 0.04662
O14 0.00009 -0.00128 0.00093
O15 -0.00237 -0.00120 -0.00310
O16 0.00384 -0.01327 -0.00906
O17 -0.16200 0.20546 -0.33701
O18 0.02917 0.00600 -0.01582
O19 0.00029 0.00244 0.00807
O20 -0.00107 -0.00058 0.00524
O21 -0.00067 -0.00190 0.00404
O22 -0.00198 -0.00076 -0.00284
O23 0.00142 0.00190 0.00302
O24 -0.01936 -0.01033 0.02806
O25 0.00725 0.00177 -0.00765
O26 -0.00538 0.00173 0.00534
Al1 -0.00029 -0.00047 0.00812
Al2 0.00857 -0.00033 -0.01551
Al3 0.04256 -0.02227 0.06845
Al4 -0.00374 -0.00617 0.00687
Zn1 -0.00119 -0.00367 -0.00772
Zn2 0.00040 0.00240 -0.00904
W1 0.00458 0.00220 -0.00526
W2 0.03216 -0.16120 0.16526
W3 0.01712 0.00295 -0.01524
W4 0.01734 -0.00426 -0.02462
W5 -0.02785 -0.00157 0.03167
W6 -0.01344 0.01160 0.02666

O17 moved by -0.00228 -0.00134 -0.01477
O1 0.00104 -0.00761 0.00433
O2 -0.00005 -0.00216 0.00470
O3 -0.00014 -0.00097 0.00434
O4 0.00682 -0.00595 0.02080
O5 -0.00400 0.00140 -0.00067
O6 0.00555 0.01506 -0.02402
O7 -0.04504 -0.00108 -0.02822
O8 0.00434 0.00268 -0.00572
O9 -0.00242 -0.00325 -0.00647
O10 -0.00213 0.00095 0.00115
O11 -0.02581 0.03467 -0.01261
O12 0.00452 -0.00013 -0.00572
O13 -0.00775 -0.02787 -0.04292
O14 -0.00201 -0.00145 0.00209
O15 0.00072 -0.00082 0.00186
O16 -0.00166 0.01458 0.01177
O17 0.15979 -0.21031 0.32963
O18 -0.02806 -0.00292 0.01378
O19 -0.00470 -0.00152 -0.01241
O20 -0.00275 0.00989 -0.01114
O21 -0.00358 -0.00806 0.00292
O22 0.00011 -0.00081 0.00053
O23 0.00585 -0.00118 -0.01223
O24 0.01734 0.01057 -0.02880
O25 -0.00807 -0.00132 0.00621
O26 0.00666 0.00076 -0.00581
Al1 0.00264 -0.00100 -0.00497
Al2 -0.00790 0.00096 0.01403
Al3 -0.04613 0.01614 -0.06405
Al4 0.00471 0.00815 -0.01015
Zn1 -0.00218 0.00152 0.01583
Zn2 -0.00203 -0.00795 0.00624
W1 -0.00283 0.00332 0.00980
W2 -0.03425 0.16102 -0.16321
W3 -0.00850 -0.00507 0.02158
W4 -0.01185 0.01233 0.02039
W5 0.02821 0.00200 -0.02537
W6 0.00560 -0.00458 -0.02746

O18 moved by 0.01500 0.00000 0.00000
O1 0.00202 -0.00734 0.00367
O2 0.01853 -0.03717 0.00543
O3 -0.00332 -0.00353 0.00337
O4 0.02361 -0.01335 0.00855
O5 -0.01161 0.00341 -0.00658
O6 0.00115 0.00326 -0.00306
O7 0.04961 0.00986 -0.01278
O8 0.00057 0.00315 -0.00485
O9 -0.00149 -0.00077 -0.00514
O10 0.00213 0.01318 -0.00972
O11 0.00608 0.00096 0.00202
O12 0.00495 0.00111 -0.00753
O13 0.02848 -0.00566 -0.03419
O14 -0.00526 0.00248 0.00496
O15 -0.00039 -0.00456 0.00017
O16 0.00313 0.01541 0.00844
O17 0.05521 -0.00437 0.01846
O18 -0.29445 0.07487 0.11968
O19 -0.00351 -0.00010 -0.00733
O20 -0.00278 0.00550 -0.00486
O21 -0.00201 -0.00505 0.00380
O22 -0.01951 -0.00652 -0.02352
O23 0.00355 0.00045 -0.01028
O24 0.00465 0.00228 0.00643
O25 0.03932 0.02556 -0.00535
O26 0.00197 0.00243 -0.00010
Al1 0.00835 0.01147 -0.00828
Al2 0.00697 -0.00480 0.00798
Al3 -0.02208 -0.03797 0.02123
Al4 0.01391 0.02590 0.00922
Zn1 -0.00397 -0.00128 0.01067
Zn2 0.00124 0.00296 0.00423
W1 0.00719 0.00355 0.01165
W2 -0.04773 0.00311 -0.03159
W3 0.00161 -0.00151 0.00652
W4 -0.01358 0.00592 0.01283
W5 0.15150 -0.06584 -0.08353
W6 -0.00396 -0.01697 -0.01058

O18 moved by -0.01500 0.00000 0.00000
O1 -0.00176 -0.00386 0.00323
O2 -0.01688 0.03982 -0.00708
O3 0.01130 0.00227 -0.00793
O4 -0.01999 0.01680 -0.00055
O5 0.00948 -0.00174 0.00444
O6 -0.00376 -0.00115 0.00158
O7 -0.04537 -0.01180 0.00911
O8 -0.00004 0.00171 0.00399
O9 -0.00244 -0.00399 0.00147
O10 -0.00156 -0.01586 0.00865
O11 -0.00373 0.00079 0.00081
O12 -0.00379 -0.00004 0.00587
O13 -0.03182 0.00570 0.03718
O14 0.00318 -0.00514 -0.00223
O15 -0.00120 0.00254 -0.00132
O16 -0.00088 -0.01395 -0.00564
O17 -0.05420 0.00625 -0.02378
O18 0.28667 -0.06632 -0.11230
O19 -0.00095 0.00099 0.00286
O20 -0.00105 0.00384 -0.00110
O21 -0.00224 -0.00494 0.00322
O22 0.01707 0.00496 0.02106
O23 0.00376 0.00025 0.00089
O24 -0.00668 -0.00238 -0.00725
O25 -0.03944 -0.02439 0.00366
O26 -0.00070 0.00007 -0.00042
Al1 -0.00582 -0.01302 0.01109
Al2 -0.00635 0.00535 -0.00930
Al3 0.01091 0.03406 -0.02098
Al4 -0.01337 -0.02313 -0.01204
Zn1 0.00062 -0.00085 -0.00242
Zn2 -0.00286 -0.00847 -0.00690
W1 -0.00526 0.00191 -0.00673
W2 0.04655 -0.01327 0.03647
W3 0.00697 -0.00064 -0.00010
W4 0.01901 0.00227 -0.01690
W5 -0.13982 0.06131 0.07976
W6 -0.00349 0.02404 0.00967

O18 moved by 0.00727 0.01312 0.00001
O1 0.00067 -0.00596 0.00378
O2 -0.01069 -0.00066 0.00851
O3 0.01967 0.02860 -0.01173
O4 -0.00299 0.00009 0.00302
O5 -0.01431 0.00487 -0.02188
O6 0.00066 0.00266 -0.00245
O7 -0.00031 0.00095 0.00268
O8 -0.00023 0.00236 -0.00144
O9 -0.00170 -0.00164 -0.00213
O10 0.00678 0.00641 -0.01239
O11 0.00733 0.00108 0.00033
O12 0.00315 0.00005 -0.00205
O13 0.00832 -0.00624 -0.01092
O14 0.00792 -0.00515 0.02786
O15 -0.00148 0.00015 0.00103
O16 0.01119 0.02712 0.00983
O17 0.03735 -0.00649 0.01039
O18 -0.07657 -0.12712 -0.00911
O19 -0.00242 -0.00011 -0.00322
O20 -0.00252 0.00541 -0.00394
O21 -0.00206 -0.00176 0.00121
O22 -0.01104 -0.00088 0.00322
O23 0.00343 -0.00011 -0.00462
O24 -0.00164 -0.00117 0.00013
O25 0.03047 0.00987 -0.00787
O26 0.00176 0.00137 -0.00037
Al1 0.00463 -0.00354 0.00007
Al2 0.00309 0.00295 0.00165
Al3 -0.02235 -0.01460 0.01924
Al4 0.00503 0.03632 0.00688
Zn1 -0.00084 -0.00241 0.00423
Zn2 -0.00141 -0.00391 -0.00060
W1 0.00447 0.02050 0.00305
W2 -0.01114 0.01877 -0.00239
W3 0.00283 -0.00271 0.00370
W4 -0.00374 0.00464 0.00203
W5 0.03598 0.02772 -0.01465
W6 -0.02721 -0.01745 -0.00106

O18 moved by -0.00727 -0.01312 -0.00001
O1 -0.00038 -0.00529 0.00312
O2 0.01225 0.00431 -0.01036
O3 -0.01123 -0.02859 0.00681
O4 0.00697 0.00287 0.00483
O5 0.01253 -0.00338 0.02040
O6 -0.00332 -0.00056 0.00101
O7 0.00321 -0.00332 -0.00591
O8 0.00083 0.00245 0.00067
O9 -0.00220 -0.00308 -0.00152
O10 -0.00602 -0.00919 0.01110
O11 -0.00479 0.00053 0.00249
O12 -0.00189 0.00107 0.00043
O13 -0.01135 0.00632 0.01331
O14 -0.00982 0.00242 -0.02453
O15 -0.00016 -0.00217 -0.00223
O16 -0.00904 -0.02658 -0.00716
O17 -0.03592 0.00902 -0.01582
O18 0.08148 0.12861 0.00344
O19 -0.00201 0.00098 -0.00120
O20 -0.00131 0.00392 -0.00199
O21 -0.00222 -0.00810 0.00568
O22 0.00934 -0.00061 -0.00551
O23 0.00384 0.00084 -0.00459
O24 -0.00039 0.00102 -0.00068
O25 -0.03086 -0.00939 0.00610
O26 -0.00038 0.00113 -0.00015
Al1 -0.00236 0.00203 0.00296
Al2 -0.00244 -0.00229 -0.00310
Al3 0.01134 0.01027 -0.01896
Al4 -0.00503 -0.03247 -0.00872
Zn1 -0.00244 0.00017 0.00390
Zn2 -0.00027 -0.00168 -0.00215
W1 -0.00281 -0.01507 0.00143
W2 0.00993 -0.02873 0.00740
W3 0.00574 0.00055 0.00267
W4 0.00901 0.00353 -0.00611
W5 -0.03725 -0.02639 0.02237
W6 0.01947 0.02484 0.00060

O18 moved by 0.00228 0.00134 0.01477
O1 -0.00085 -0.00397 0.00139
O2 -0.00407 0.01600 -0.01855
O3 0.01143 0.00855 -0.01351
O4 -0.00418 -0.00002 -0.00536
O5 0.01035 -0.01407 0.01934
O6 -0.00266 0.00002 -0.00098
O7 -0.03217 -0.00782 0.01173
O8 0.00281 -0.00138 0.00658
O9 -0.00104 -0.00358 0.00212
O10 -0.00944 -0.01948 0.01174
O11 0.00021 -0.00031 0.00000
O12 0.00087 0.00176 0.00851
O13 -0.03222 0.00484 0.02942
O14 0.01946 -0.00060 0.04660
O15 -0.00174 0.00124 -0.00266
O16 0.00054 -0.00213 -0.00619
O17 0.00116 0.00654 -0.01301
O18 0.07523 -0.07482 -0.22641
O19 0.00015 0.00093 0.00443
O20 -0.00088 0.00368 0.00094
O21 -0.00222 -0.00514 0.00367
O22 -0.00465 0.00938 0.02949
O23 0.00073 0.00078 0.00676
O24 0.00241 -0.00197 0.00395
O25 -0.00079 -0.00554 -0.00869
O26 0.00381 -0.00010 -0.00021
Al1 -0.00266 -0.00220 0.01631
Al2 -0.00393 0.00335 -0.01830
Al3 0.01630 0.02260 0.00820
Al4 0.00327 -0.00189 0.02123
Zn1 0.00080 -0.00215 -0.00589
Zn2 -0.00268 -0.00772 -0.00985
W1 -0.01204 0.01502 -0.02072
W2 0.00985 0.00500 0.02264
W3 0.00328 0.00009 -0.00008
W4 0.01109 0.00099 -0.01522
W5 -0.05064 0.04032 0.09401
W6 -0.00483 0.01379 0.01664

O18 moved by -0.00228 -0.00134 -0.01477
O1 0.00112 -0.00723 0.00545
O2 0.00528 -0.01240 0.01704
O3 -0.00332 -0.00965 0.00885
O4 0.00815 0.00298 0.01318
O5 -0.01224 0.01511 -0.02072
O6 0.00005 0.00210 -0.00054
O7 0.03597 0.00576 -0.01541
O8 -0.00220 0.00614 -0.00738
O9 -0.00285 -0.00117 -0.00577
O10 0.01041 0.01711 -0.01305
O11 0.00227 0.00191 0.00294
O12 0.00042 -0.00063 -0.01011
O13 0.02863 -0.00480 -0.02659
O14 -0.02087 -0.00178 -0.04242
O15 0.00011 -0.00326 0.00143
O16 0.00174 0.00357 0.00898
O17 0.00127 -0.00421 0.00791
O18 -0.07747 0.07713 0.22313
O19 -0.00457 -0.00004 -0.00886
O20 -0.00296 0.00565 -0.00685
O21 -0.00203 -0.00483 0.00341
O22 0.00315 -0.01126 -0.03247
O23 0.00650 -0.00007 -0.01594
O24 -0.00461 0.00189 -0.00451
O25 -0.00047 0.00602 0.00724
O26 -0.00242 0.00258 -0.00034
Al1 0.00503 0.00070 -0.01315
Al2 0.00465 -0.00280 0.01682
Al3 -0.02656 -0.02587 -0.00826
Al4 -0.00319 0.00616 -0.02336
Zn1 -0.00414 -0.00001 0.01401
Zn2 0.00109 0.00225 0.00707
W1 0.01386 -0.00936 0.02545
W2 -0.01120 -0.01497 -0.01826
W3 0.00523 -0.00221 0.00652
W4 -0.00580 0.00717 0.01117
W5 0.05502 -0.04097 -0.08887
W6 -0.00298 -0.00669 -0.01771

O19 moved by 0.01500 0.00000 0.00000
O1 0.00301 -0.02491 0.02439
O2 0.00034 0.00131 0.00015
O3 0.00384 -0.00082 -0.00170
O4 0.00176 0.00425 0.00937
O5 -0.00044 0.00072 0.00080
O6 0.00097 0.00252 -0.00247
O7 -0.00259 0.00070 0.00204
O8 0.00039 0.00783 -0.00454
O9 -0.01026 0.00361 -0.00857
O10 0.00047 -0.00189 -0.00152
O11 -0.00033 0.00148 0.00283
O12 0.03712 0.01365 -0.00063
O13 -0.02088 -0.00346 -0.00361
O14 -0.00045 -0.00134 0.00144
O15 -0.00281 0.00135 -0.00469
O16 0.00311 0.00082 0.00474
O17 0.00165 -0.00047 0.00002
O18 -0.00059 0.00201 0.00155
O19 -0.25552 -0.12400 -0.24618
O20 0.00560 0.01103 -0.00654
O21 -0.00238 -0.00566 0.00421
O22 -0.00049 -0.00020 -0.00215
O23 0.03072 -0.00902 -0.01926
O24 0.00049 0.00153 0.01211
O25 -0.00168 0.00099 0.00137
O26 0.02676 0.02048 0.00113
Al1 0.00838 0.00415 -0.00763
Al2 -0.01103 0.00200 0.00375
Al3 -0.00667 -0.00316 -0.00439
Al4 0.00108 0.00458 -0.00387
Zn1 -0.00004 0.01117 -0.00072
Zn2 -0.00056 -0.00480 -0.00192
W1 -0.02171 -0.00364 0.01877
W2 0.00330 -0.00768 -0.01177
W3 0.00224 -0.01515 0.01400
W4 0.20747 0.10581 0.23331
W5 0.00357 0.00009 0.00056
W6 -0.00377 0.00411 -0.00431

O19 moved by -0.01500 0.00000 0.00000
O1 -0.00269 0.01387 -0.01759
O2 0.00109 0.00227 -0.00203
O3 0.00442 -0.00002 -0.00305
O4 0.00213 -0.00122 -0.00153
O5 -0.00153 0.00068 -0.00260
O6 -0.00360 -0.00040 0.00100
O7 0.00622 -0.00285 -0.00555
O8 0.00023 -0.00307 0.00374
O9 0.00654 -0.00802 0.00508
O10 0.00030 -0.00081 0.00043
O11 0.00282 0.00015 0.00002
O12 -0.03664 -0.01285 -0.00112
O13 0.01794 0.00352 0.00613
O14 -0.00148 -0.00136 0.00159
O15 0.00117 -0.00335 0.00349
O16 -0.00088 0.00043 -0.00198
O17 0.00065 0.00282 -0.00520
O18 0.00197 0.00106 -0.00355
O19 0.25422 0.13092 0.25356
O20 -0.00922 -0.00148 0.00057
O21 -0.00190 -0.00429 0.00278
O22 -0.00133 -0.00138 -0.00019
O23 -0.02305 0.00948 0.00992
O24 -0.00256 -0.00163 -0.01246
O25 0.00066 -0.00044 -0.00293
O26 -0.02544 -0.01791 -0.00161
Al1 -0.00607 -0.00568 0.01064
Al2 0.01168 -0.00140 -0.00521
Al3 -0.00321 0.00017 0.00383
Al4 -0.00011 -0.00262 0.00050
Zn1 -0.00322 -0.01352 0.00899
Zn2 -0.00108 -0.00072 -0.00081
W1 0.02325 0.00930 -0.01405
W2 -0.00443 -0.00222 0.01642
W3 0.00632 0.01280 -0.00758
W4 -0.20556 -0.10364 -0.24934
W5 -0.00345 0.00043 0.00613
W6 -0.00405 0.00301 0.00362

O19 moved by 0.00727 0.01312 0.00001
O1 -0.00568 -0.04027 0.00834
O2 0.00043 0.00152 -0.00036
O3 0.00352 -0.00097 -0.00118
O4 0.00238 0.00249 0.00777
O5 -0.00213 0.00022 -0.00001
O6 0.00028 0.00277 -0.00055
O7 0.00260 -0.00240 -0.00727
O8 0.00473 0.01331 -0.00613
O9 0.01146 0.03611 0.00741
O10 0.00002 -0.00200 0.00003
O11 -0.00045 0.00128 0.00872
O12 0.02060 0.00350 -0.00194
O13 -0.01402 0.00065 0.00793
O14 -0.00094 -0.00138 0.00136
O15 0.00109 0.00262 -0.00372
O16 0.00242 0.00137 0.00440
O17 0.00177 -0.00043 0.00047
O18 -0.00042 0.00149 0.00079
O19 -0.23379 -0.21871 -0.25593
O20 0.00498 0.01207 -0.00766
O21 -0.00243 -0.00532 0.00440
O22 -0.00046 -0.00011 -0.00166
O23 0.00624 -0.00220 -0.00746
O24 -0.00040 -0.00095 0.00673
O25 -0.00121 -0.00095 0.00030
O26 0.00887 0.01151 -0.00152
Al1 0.00627 0.00268 -0.00488
Al2 -0.00512 0.00310 0.00207
Al3 -0.00514 -0.00452 -0.00450
Al4 0.00172 0.00494 -0.00319
Zn1 -0.00771 0.02765 -0.00983
Zn2 -0.00073 -0.00977 -0.00395
W1 -0.00426 -0.00386 0.00860
W2 0.00137 -0.00037 -0.00923
W3 -0.01129 -0.02153 0.00686
W4 0.21623 0.18226 0.25919
W5 0.00048 0.00147 0.00169
W6 -0.00119 0.00272 -0.00602

O19 moved by -0.00727 -0.01312 -0.00001
O1 0.00602 0.02976 -0.00151
O2 0.00099 0.00207 -0.00153
O3 0.00474 0.00012 -0.00358
O4 0.00150 0.00053 0.00005
O5 0.00019 0.00131 -0.00175
O6 -0.00287 -0.00062 -0.00098
O7 0.00096 0.00029 0.00393
O8 -0.00414 -0.00816 0.00524
O9 -0.01566 -0.04175 -0.01132
O10 0.00075 -0.00072 -0.00115
O11 0.00291 0.00033 -0.00578
O12 -0.01954 -0.00236 0.00029
O13 0.01090 -0.00052 -0.00517
O14 -0.00100 -0.00135 0.00167
O15 -0.00273 -0.00459 0.00236
O16 -0.00018 -0.00011 -0.00165
O17 0.00054 0.00277 -0.00562
O18 0.00177 0.00159 -0.00276
O19 0.23657 0.22301 0.26439
O20 -0.00856 -0.00265 0.00173
O21 -0.00187 -0.00456 0.00254
O22 -0.00137 -0.00146 -0.00069
O23 0.00094 0.00297 -0.00177
O24 -0.00171 0.00081 -0.00723
O25 0.00018 0.00151 -0.00186
O26 -0.00729 -0.00877 0.00101
Al1 -0.00393 -0.00427 0.00801
Al2 0.00575 -0.00245 -0.00349
Al3 -0.00473 0.00145 0.00392
Al4 -0.00077 -0.00288 -0.00022
Zn1 0.00504 -0.03082 0.01880
Zn2 -0.00088 0.00414 0.00114
W1 0.00591 0.00931 -0.00400
W2 -0.00258 -0.00950 0.01389
W3 0.01979 0.01909 -0.00029
W4 -0.21863 -0.17696 -0.27693
W5 -0.00033 -0.00097 0.00499
W6 -0.00661 0.00439 0.00534

O19 moved by 0.00228 0.00134 0.01477
O1 0.00893 -0.03263 0.03651
O2 -0.00013 -0.00111 0.00347
O3 0.00196 -0.00115 0.00138
O4 0.00411 0.00642 0.01513
O5 -0.00065 -0.00077 0.00062
O6 0.00128 0.00340 -0.00345
O7 -0.00810 -0.00210 0.02775
O8 0.00308 0.00937 -0.00906
O9 -0.01262 -0.00338 -0.02057
O10 -0.00055 -0.00124 0.00033
O11 -0.00107 0.00418 0.01122
O12 0.01433 -0.00144 -0.02078
O13 -0.02419 0.01524 0.03226
O14 -0.00239 -0.00102 0.00089
O15 -0.00720 -0.00342 -0.00186
O16 0.00409 0.00220 0.00858
O17 0.00502 -0.00349 0.00804
O18 -0.00458 0.00323 0.00673
O19 -0.28682 -0.18373 -0.44290
O20 0.00051 0.00952 -0.00861
O21 -0.00260 -0.00494 0.00372
O22 -0.00159 -0.00067 -0.00297
O23 0.02398 -0.00406 -0.02335
O24 0.00268 0.00170 0.01399
O25 -0.00257 0.00249 0.00380
O26 0.04322 0.03817 0.00564
Al1 0.00805 0.00681 -0.01704
Al2 -0.00622 0.00217 0.00748
Al3 -0.00359 -0.01059 -0.01332
Al4 0.00576 0.00829 -0.01458
Zn1 -0.00606 0.01739 0.00348
Zn2 -0.00145 -0.00939 -0.00009
W1 -0.02647 0.00207 0.03160
W2 -0.00641 -0.00920 -0.02791
W3 0.00755 -0.01195 0.02295
W4 0.25811 0.15170 0.38231
W5 0.01318 0.00109 -0.00933
W6 -0.00052 0.00084 -0.01200

O19 moved by -0.00228 -0.00134 -0.01477
O1 -0.00892 0.02207 -0.03021
O2 0.00154 0.00466 -0.00533
O3 0.00628 0.00031 -0.00610
O4 -0.00020 -0.00336 -0.00721
O5 -0.00136 0.00224 -0.00237
O6 -0.00398 -0.00132 0.00207
O7 0.01149 -0.00018 -0.03079
O8 -0.00249 -0.00470 0.00832
O9 0.00906 -0.00075 0.01726
O10 0.00130 -0.00145 -0.00146
O11 0.00351 -0.00244 -0.00822
O12 -0.01297 0.00280 0.01963
O13 0.02150 -0.01548 -0.03015
O14 0.00046 -0.00169 0.00219
O15 0.00564 0.00136 0.00083
O16 -0.00188 -0.00093 -0.00583
O17 -0.00272 0.00583 -0.01321
O18 0.00594 -0.00014 -0.00869
O19 0.30546 0.19990 0.46260
O20 -0.00437 -0.00019 0.00268
O21 -0.00169 -0.00498 0.00320
O22 -0.00026 -0.00093 0.00057
O23 -0.01692 0.00485 0.01421
O24 -0.00460 -0.00180 -0.01430
O25 0.00152 -0.00190 -0.00537
O26 -0.04280 -0.03670 -0.00649
Al1 -0.00582 -0.00838 0.02011
Al2 0.00688 -0.00159 -0.00878
Al3 -0.00630 0.00767 0.01272
Al4 -0.00481 -0.00641 0.01110
Zn1 0.00309 -0.02039 0.00525
Zn2 -0.00019 0.00385 -0.00257
W1 0.02862 0.00337 -0.02759
W2 0.00520 -0.00074 0.03257
W3 0.00097 0.00992 -0.01687
W4 -0.27595 -0.15805 -0.41107
W5 -0.01295 -0.00059 0.01601
W6 -0.00722 0.00625 0.01133

O20 moved by 0.01500 0.00000 0.00000
O1 0.00155 -0.00453 0.00218
O2 0.00131 -0.00094 0.00175
O3 0.00250 0.00010 0.00062
O4 0.00316 0.00273 0.00617
O5 -0.00108 -0.00144 -0.00095
O6 -0.02255 0.01129 -0.00171
O7 0.00274 -0.00137 -0.00213
O8 0.01405 -0.01249 0.00076
O9 -0.01065 -0.00356 -0.01073
O10 0.00886 -0.00276 0.01450
O11 0.00264 0.00116 0.00087
O12 0.02143 -0.02450 -0.01417
O13 -0.00118 -0.00067 0.00110
O14 -0.00130 -0.00434 0.00183
O15 0.00637 0.00186 0.01150
O16 0.00212 0.00187 0.00460
O17 0.00146 0.00083 -0.00175
O18 -0.00019 0.00133 0.00023
O19 0.00514 0.00403 -0.00121
O20 -0.13897 0.13272 -0.10920
O21 -0.00109 -0.00403 0.00414
O22 -0.00067 -0.00279 -0.00094
O23 0.00235 -0.00175 -0.00721
O24 -0.00329 0.00200 -0.00350
O25 0.00138 -0.00043 0.00061
O26 0.00620 -0.01037 -0.00130
Al1 -0.00362 -0.00044 -0.00236
Al2 0.01783 0.00612 0.00112
Al3 -0.00292 0.00079 -0.00429
Al4 0.00265 -0.00301 -0.00703
Zn1 -0.00043 -0.00307 0.00545
Zn2 -0.00336 -0.00122 0.00259
W1 -0.00171 0.01850 0.00823
W2 -0.00178 -0.00549 0.00116
W3 0.11349 -0.10546 0.10388
W4 -0.01138 0.00601 0.00525
W5 -0.00101 0.00654 -0.00084
W6 -0.00996 -0.00322 -0.00917

O20 moved by -0.01500 0.00000 0.00000
O1 -0.00129 -0.00671 0.00471
O2 0.00011 0.00451 -0.00361
O3 0.00574 -0.00095 -0.00535
O4 0.00073 0.00031 0.00170
O5 -0.00088 0.00290 -0.00081
O6 0.01999 -0.00928 0.00020
O7 0.00084 -0.00075 -0.00128
O8 -0.01358 0.01759 -0.00180
O9 0.00666 -0.00144 0.00708
O10 -0.00801 0.00003 -0.01541
O11 -0.00013 0.00047 0.00200
O12 -0.01993 0.02512 0.01237
O13 -0.00200 0.00069 0.00145
O14 -0.00064 0.00170 0.00123
O15 -0.00800 -0.00370 -0.01272
O16 0.00014 -0.00061 -0.00181
O17 0.00084 0.00151 -0.00342
O18 0.00154 0.00175 -0.00219
O19 -0.00969 -0.00323 -0.00323
O20 0.13376 -0.12388 0.10422
O21 -0.00316 -0.00589 0.00287
O22 -0.00116 0.00121 -0.00141
O23 0.00494 0.00251 -0.00205
O24 0.00123 -0.00213 0.00303
O25 -0.00239 0.00098 -0.00215
O26 -0.00481 0.01276 0.00074
Al1 0.00596 -0.00109 0.00537
Al2 -0.01721 -0.00603 -0.00203
Al3 -0.00695 -0.00376 0.00367
Al4 -0.00169 0.00498 0.00357
Zn1 -0.00289 0.00088 0.00276
Zn2 0.00171 -0.00434 -0.00532
W1 0.00340 -0.01299 -0.00356
W2 0.00056 -0.00443 0.00343
W3 -0.10363 0.10475 -0.09873
W4 0.01669 0.00226 -0.00931
W5 0.00118 -0.00598 0.00746
W6 0.00208 0.01029 0.00837

O20 moved by 0.00727 0.01312 0.00001
O1 -0.00082 -0.00533 0.00230
O2 0.00042 0.00284 -0.00208
O3 0.00511 -0.00098 -0.00426
O4 0.00012 -0.00091 0.00008
O5 0.00143 0.00451 0.00064
O6 0.01147 0.00902 -0.01950
O7 0.00257 0.00040 -0.00044
O8 -0.01244 0.00578 0.00723
O9 0.00127 0.04339 -0.00311
O10 -0.00198 -0.00376 -0.00295
O11 0.00260 -0.00051 0.00112
O12 -0.01540 0.01007 0.00663
O13 -0.00191 0.00230 0.00113
O14 -0.00313 0.00522 0.00499
O15 -0.00680 -0.01739 -0.00679
O16 0.00120 -0.00010 -0.00123
O17 0.00059 0.00489 -0.00707
O18 0.00098 0.00178 -0.00141
O19 0.00677 0.00650 0.00133
O20 0.04568 -0.25889 0.16635
O21 -0.00119 -0.00484 0.00434
O22 -0.00210 0.00073 -0.00201
O23 0.00214 0.02725 0.00483
O24 0.01181 0.00781 -0.02359
O25 0.00156 0.00008 -0.00132
O26 -0.01066 0.01508 -0.00034
Al1 0.00316 -0.00170 0.00501
Al2 0.00858 0.01411 -0.00135
Al3 -0.01071 -0.00831 0.00745
Al4 -0.00226 0.00525 0.00071
Zn1 -0.00868 -0.00811 0.00052
Zn2 -0.00062 -0.00293 -0.00292
W1 0.01670 -0.01270 -0.01161
W2 -0.00986 -0.00569 0.01358
W3 -0.03843 0.17129 -0.13796
W4 0.00628 -0.01181 -0.00519
W5 0.00092 -0.00137 0.00462
W6 -0.00426 0.00704 0.00231

O20 moved by -0.00727 -0.01312 -0.00001
O1 0.00106 -0.00583 0.00454
O2 0.00101 0.00074 0.00021
O3 0.00315 0.00013 -0.00048
O4 0.00376 0.00395 0.00778
O5 -0.00339 -0.00305 -0.00242
O6 -0.01415 -0.00679 0.01788
O7 0.00099 -0.00252 -0.00297
O8 0.01313 -0.00107 -0.00800
O9 -0.00526 -0.04723 -0.00075
O10 0.00274 0.00106 0.00184
O11 -0.00011 0.00216 0.00174
O12 0.01658 -0.00886 -0.00822
O13 -0.00129 -0.00229 0.00141
O14 0.00123 -0.00795 -0.00199
O15 0.00512 0.01521 0.00554
O16 0.00104 0.00136 0.00401
O17 0.00172 -0.00255 0.00189
O18 0.00038 0.00130 -0.00056
O19 -0.01135 -0.00566 -0.00578
O20 -0.04647 0.26732 -0.16852
O21 -0.00307 -0.00510 0.00267
O22 0.00028 -0.00231 -0.00033
O23 0.00516 -0.02725 -0.01423
O24 -0.01394 -0.00796 0.02334
O25 -0.00260 0.00048 -0.00023
O26 0.01216 -0.01268 -0.00016
Al1 -0.00082 0.00016 -0.00199
Al2 -0.00695 -0.01456 0.00108
Al3 0.00082 0.00534 -0.00804
Al4 0.00319 -0.00328 -0.00412
Zn1 0.00537 0.00595 0.00762
Zn2 -0.00104 -0.00259 0.00020
W1 -0.01521 0.01820 0.01634
W2 0.00869 -0.00425 -0.00900
W3 0.04325 -0.17145 0.13957
W4 -0.00078 0.01993 0.00120
W5 -0.00075 0.00187 0.00203
W6 -0.00357 0.00007 -0.00304

O20 moved by 0.00228 0.00134 0.01477
O1 0.00101 -0.00373 0.00251
O2 0.00152 -0.00290 0.00467
O3 0.00098 -0.00005 0.00427
O4 0.00542 0.00584 0.01182
O5 -0.00091 -0.00024 0.00054
O6 -0.02405 -0.00967 0.02260
O7 0.00105 -0.00279 -0.00304
O8 0.01302 0.00033 -0.01634
O9 -0.01402 -0.00927 -0.02522
O10 0.01557 -0.00331 0.02134
O11 0.00043 0.00204 0.00222
O12 0.00910 -0.01049 -0.01370
O13 -0.00084 -0.00162 0.00218
O14 -0.00238 0.00892 0.00511
O15 0.01371 0.00960 0.01976
O16 0.00316 0.00368 0.00927
O17 0.00249 -0.00452 0.00558
O18 -0.00124 0.00147 0.00330
O19 -0.00399 -0.00187 -0.00655
O20 -0.11404 0.23245 -0.29812
O21 -0.00092 -0.00340 0.00345
O22 -0.00034 -0.00343 -0.00149
O23 0.00574 -0.00949 -0.01643
O24 -0.02244 -0.01586 0.02965
O25 -0.00154 -0.00119 0.00284
O26 0.01410 -0.02236 -0.00104
Al1 -0.00543 -0.00137 -0.00945
Al2 0.00275 0.01677 0.01628
Al3 0.00201 0.00662 -0.01562
Al4 0.00193 -0.00571 -0.01587
Zn1 0.00133 -0.00058 0.01076
Zn2 0.00076 -0.00428 0.00457
W1 -0.01249 0.00983 0.02345
W2 0.01141 -0.00279 -0.01705
W3 0.10757 -0.19068 0.24731
W4 0.00061 0.01210 0.00965
W5 0.00036 0.01059 -0.00549
W6 -0.01132 -0.00866 -0.01768

O20 moved by -0.00228 -0.00134 -0.01477
O1 -0.00074 -0.00755 0.00445
O2 -0.00010 0.00647 -0.00652
O3 0.00726 -0.00080 -0.00896
O4 -0.00153 -0.00278 -0.00390
O5 -0.00104 0.00173 -0.00225
O6 0.02165 0.01194 -0.02441
O7 0.00251 0.00066 -0.00039
O8 -0.01247 0.00436 0.01571
O9 0.01026 0.00419 0.02185
O10 -0.01455 0.00056 -0.02216
O11 0.00206 -0.00040 0.00064
O12 -0.00800 0.01176 0.01211
O13 -0.00240 0.00169 0.00045
O14 0.00046 -0.01170 -0.00213
O15 -0.01547 -0.01156 -0.02111
O16 -0.00089 -0.00242 -0.00646
O17 -0.00017 0.00684 -0.01072
O18 0.00258 0.00162 -0.00523
O19 -0.00036 0.00282 0.00212
O20 0.11466 -0.23417 0.29936
O21 -0.00332 -0.00650 0.00352
O22 -0.00149 0.00183 -0.00088
O23 0.00155 0.01033 0.00715
O24 0.02010 0.01545 -0.02984
O25 0.00051 0.00172 -0.00436
O26 -0.01294 0.02526 0.00042
Al1 0.00782 -0.00014 0.01239
Al2 -0.00103 -0.01844 -0.01634
Al3 -0.01197 -0.00965 0.01499
Al4 -0.00100 0.00773 0.01235
Zn1 -0.00465 -0.00163 -0.00248
Zn2 -0.00240 -0.00128 -0.00724
W1 0.01431 -0.00453 -0.01903
W2 -0.01256 -0.00712 0.02157
W3 -0.10454 0.20202 -0.24961
W4 0.00474 -0.00395 -0.01396
W5 -0.00018 -0.01001 0.01210
W6 0.00342 0.01569 0.01686

O21 moved by 0.01500 0.00000 0.00000
O1 0.00081 -0.00700 0.00497
O2 0.00194 0.00318 -0.00153
O3 -0.00936 0.01221 -0.00951
O4 0.00303 0.00013 0.00453
O5 -0.00056 0.00153 -0.00018
O6 -0.00222 0.00149 0.00105
O7 0.01057 -0.01492 -0.01120
O8 0.00490 0.00275 -0.00464
O9 0.00579 -0.00072 0.00828
O10 -0.00392 0.01363 -0.00367
O11 0.02300 -0.03371 0.01769
O12 0.00109 0.00085 -0.00075
O13 -0.00196 -0.00007 0.00188
O14 -0.00097 -0.00044 0.00051
O15 0.00017 -0.00074 0.00043
O16 0.00400 -0.00268 0.01256
O17 0.00061 -0.00505 -0.00044
O18 0.00079 0.00157 -0.00110
O19 -0.00245 0.00025 -0.00263
O20 -0.00088 0.00515 -0.00195
O21 -0.10546 0.07801 -0.07579
O22 0.01292 0.01191 0.00593
O23 0.00093 0.00459 -0.00892
O24 -0.00067 -0.00113 -0.00168
O25 0.00246 0.00132 -0.00212
O26 0.00311 0.00129 0.00015
Al1 -0.00213 -0.00049 -0.00036
Al2 -0.00025 -0.00477 -0.00076
Al3 -0.00381 -0.00354 -0.00256
Al4 0.00015 0.00048 -0.00201
Zn1 0.01432 -0.01152 0.01782
Zn2 -0.00041 -0.00282 -0.00441
W1 -0.00114 0.00013 0.00543
W2 0.00066 0.01594 -0.00264
W3 -0.00350 -0.00548 -0.00084
W4 0.00165 0.00776 -0.00445
W5 -0.01163 -0.00677 0.00203
W6 0.05847 -0.06235 0.06092

O21 moved by -0.01500 0.00000 0.00000
O1 -0.00055 -0.00421 0.00189
O2 -0.00052 0.00043 -0.00035
O3 0.01751 -0.01305 0.00499
O4 0.00084 0.00292 0.00335
O5 -0.00141 -0.00007 -0.00160
O6 -0.00038 0.00063 -0.00257
O7 -0.00716 0.01305 0.00796
O8 -0.00425 0.00207 0.00379
O9 -0.00979 -0.00403 -0.01209
O10 0.00485 -0.01608 0.00262
O11 -0.02017 0.03455 -0.01441
O12 0.00012 0.00026 -0.00087
O13 -0.00125 0.00010 0.00066
O14 -0.00094 -0.00230 0.00253
O15 -0.00182 -0.00129 -0.00167
O16 -0.00186 0.00379 -0.00977
O17 0.00170 0.00728 -0.00468
O18 0.00057 0.00151 -0.00087
O19 -0.00198 0.00062 -0.00182
O20 -0.00295 0.00415 -0.00397
O21 0.10130 -0.09009 0.08541
O22 -0.01434 -0.01308 -0.00805
O23 0.00622 -0.00384 -0.00029
O24 -0.00144 0.00100 0.00121
O25 -0.00364 0.00006 0.00051
O26 -0.00178 0.00123 -0.00070
Al1 0.00455 -0.00106 0.00344
Al2 0.00088 0.00536 -0.00068
Al3 -0.00614 0.00057 0.00206
Al4 0.00080 0.00152 -0.00137
Zn1 -0.01768 0.01024 -0.01043
Zn2 -0.00016 -0.00283 0.00097
W1 0.00290 0.00533 -0.00085
W2 -0.00172 -0.02577 0.00694
W3 0.01206 0.00338 0.00734
W4 0.00373 0.00035 0.00039
W5 0.01161 0.00691 0.00429
W6 -0.06764 0.07035 -0.06325

O21 moved by 0.00727 0.01312 0.00001
O1 -0.00038 -0.00409 0.00131
O2 0.00054 0.00409 -0.00274
O3 0.02291 0.00400 -0.01887
O4 0.00373 0.00547 0.00518
O5 -0.00336 -0.00225 -0.00551
O6 0.00014 0.00074 -0.00373
O7 -0.00946 0.00716 0.00788
O8 0.00374 0.00113 -0.00281
O9 -0.00362 -0.00330 -0.00390
O10 0.00641 0.04686 -0.00104
O11 -0.01164 -0.00273 0.01083
O12 0.00271 0.00226 0.00019
O13 -0.00098 0.00028 0.00008
O14 -0.00215 0.00299 -0.00406
O15 -0.00096 -0.00223 -0.00453
O16 -0.00596 -0.01640 -0.00169
O17 -0.00078 0.00571 0.00076
O18 0.00067 0.00476 -0.00145
O19 -0.00294 0.00031 -0.00231
O20 -0.00061 0.00460 -0.00120
O21 0.01988 -0.24926 0.17883
O22 0.01709 0.01445 0.01010
O23 0.01949 0.01087 -0.02852
O24 -0.00267 0.00896 0.00632
O25 -0.00720 0.02784 -0.00042
O26 0.00399 0.00190 -0.00111
Al1 0.00316 -0.00102 0.00694
Al2 -0.00885 -0.01066 -0.00830
Al3 -0.00727 0.00247 0.00395
Al4 -0.00569 -0.00602 0.00800
Zn1 -0.00544 0.00645 -0.00475
Zn2 -0.01657 0.00611 -0.00154
W1 -0.00802 0.00280 0.01804
W2 0.01071 -0.01790 -0.00766
W3 0.00206 0.00333 0.00804
W4 0.00336 0.00179 0.00028
W5 -0.00232 -0.02341 -0.00724
W6 -0.01364 0.16196 -0.15329

O21 moved by -0.00727 -0.01312 -0.00001
O1 0.00065 -0.00713 0.00559
O2 0.00091 -0.00058 0.00092
O3 -0.01479 -0.00495 0.01431
O4 0.00013 -0.00244 0.00268
O5 0.00139 0.00371 0.00377
O6 -0.00277 0.00138 0.00226
O7 0.01309 -0.00932 -0.01132
O8 -0.00316 0.00367 0.00203
O9 -0.00024 -0.00143 0.00031
O10 -0.00570 -0.05056 0.00002
O11 0.01393 0.00466 -0.00812
O12 -0.00148 -0.00116 -0.00182
O13 -0.00224 -0.00025 0.00248
O14 0.00023 -0.00574 0.00712
O15 -0.00067 0.00023 0.00334
O16 0.00824 0.01788 0.00443
O17 0.00304 -0.00335 -0.00592
O18 0.00066 -0.00166 -0.00050
O19 -0.00151 0.00058 -0.00215
O20 -0.00323 0.00475 -0.00474
O21 -0.02693 0.24320 -0.17868
O22 -0.01856 -0.01585 -0.01238
O23 -0.01215 -0.01006 0.01904
O24 0.00051 -0.00886 -0.00672
O25 0.00612 -0.02729 -0.00117
O26 -0.00261 0.00060 0.00059
Al1 -0.00078 -0.00050 -0.00393
Al2 0.00953 0.01124 0.00697
Al3 -0.00259 -0.00546 -0.00454
Al4 0.00668 0.00803 -0.01144
Zn1 0.00153 -0.00837 0.01239
Zn2 0.01507 -0.01157 -0.00124
W1 0.00970 0.00274 -0.01353
W2 -0.01170 0.00791 0.01225
W3 0.00649 -0.00551 -0.00167
W4 0.00199 0.00638 -0.00440
W5 0.00228 0.02389 0.01370
W6 0.00904 -0.15878 0.16013

O21 moved by 0.00228 0.00134 0.01477
O1 0.00180 -0.01024 0.01033
O2 0.00131 0.00322 -0.00123
O3 -0.02268 -0.00494 0.01702
O4 0.00154 -0.00043 0.00401
O5 0.00317 0.00604 0.00779
O6 -0.00570 0.00088 0.00754
O7 0.00968 -0.01165 -0.01526
O8 -0.00383 0.00329 0.00349
O9 0.00993 -0.00030 0.01292
O10 -0.00663 -0.00203 -0.02178
O11 0.01158 0.00533 -0.01840
O12 -0.00204 -0.00036 -0.00062
O13 -0.00337 0.00003 0.00560
O14 0.00109 -0.00697 0.00954
O15 0.00126 0.00200 0.00789
O16 0.02076 0.00834 0.03017
O17 -0.00022 0.01053 -0.00220
O18 0.00099 -0.00082 -0.00075
O19 -0.00159 0.00104 -0.00215
O20 -0.00106 0.00529 -0.00285
O21 -0.09021 0.22966 -0.29094
O22 -0.00766 -0.00692 -0.01259
O23 -0.01591 -0.01393 0.01848
O24 0.00293 -0.00415 -0.00928
O25 0.01329 -0.04312 0.00202
O26 -0.00104 -0.00075 0.00313
Al1 -0.00817 -0.00099 -0.01129
Al2 0.00433 0.00290 0.00967
Al3 -0.00197 -0.00960 -0.01589
Al4 0.00773 0.00838 -0.01744
Zn1 0.00777 -0.00443 0.02160
Zn2 0.02546 -0.00692 0.00588
W1 0.00861 0.00346 -0.02089
W2 -0.01075 -0.00158 0.02447
W3 0.00109 -0.01182 -0.01418
W4 0.00227 0.01150 -0.01132
W5 0.00747 0.01529 0.02583
W6 0.03886 -0.17520 0.24170

O21 moved by -0.00228 -0.00134 -0.01477
O1 -0.00151 -0.00102 -0.00342
O2 0.00011 0.00040 -0.00070
O3 0.03051 0.00407 -0.02143
O4 0.00230 0.00340 0.00376
O5 -0.00512 -0.00456 -0.00955
O6 0.00307 0.00125 -0.00905
O7 -0.00601 0.00943 0.01175
O8 0.00444 0.00154 -0.00431
O9 -0.01399 -0.00445 -0.01669
O10 0.00736 -0.00033 0.02044
O11 -0.00932 -0.00326 0.02092
O12 0.00327 0.00146 -0.00099
O13 0.00016 0.00000 -0.00309
O14 -0.00302 0.00423 -0.00649
O15 -0.00292 -0.00402 -0.00909
O16 -0.01810 -0.00703 -0.02688
O17 0.00251 -0.00814 -0.00304
O18 0.00039 0.00386 -0.00129
O19 -0.00281 -0.00020 -0.00223
O20 -0.00278 0.00401 -0.00305
O21 0.08494 -0.22833 0.28911
O22 0.00571 0.00524 0.01016
O23 0.02330 0.01484 -0.02779
O24 -0.00504 0.00403 0.00880
O25 -0.01396 0.04295 -0.00335
O26 0.00241 0.00326 -0.00367
Al1 0.01042 -0.00053 0.01435
Al2 -0.00367 -0.00226 -0.01120
Al3 -0.00785 0.00650 0.01538
Al4 -0.00667 -0.00631 0.01401
Zn1 -0.01226 0.00440 -0.01453
Zn2 -0.02702 0.00135 -0.00888
W1 -0.00690 0.00203 0.02542
W2 0.00951 -0.00828 -0.01963
W3 0.00751 0.00969 0.02059
W4 0.00305 -0.00336 0.00719
W5 -0.00722 -0.01467 -0.01881
W6 -0.04472 0.16881 -0.23266

O22 moved by 0.01500 0.00000 0.00000
O1 0.00004 -0.00604 0.00458
O2 0.00267 -0.00851 0.01596
O3 0.00635 0.00104 -0.00378
O4 0.00154 0.00212 0.00576
O5 -0.00043 0.00329 0.00406
O6 -0.00186 0.00063 0.00030
O7 0.03887 0.01520 0.00304
O8 -0.00314 0.00481 0.00330
O9 -0.00215 -0.00314 -0.00310
O10 -0.00549 0.01494 -0.00129
O11 0.00266 0.00912 -0.00382
O12 -0.00345 0.00152 -0.00363
O13 -0.00251 0.00009 0.00371
O14 -0.00016 -0.00401 0.00591
O15 0.00090 -0.00071 0.00275
O16 -0.00002 0.00184 0.00053
O17 0.00097 0.00285 -0.00376
O18 -0.01770 0.00000 -0.00201
O19 -0.00181 0.00073 -0.00299
O20 -0.00167 0.00316 -0.00228
O21 0.01137 0.00773 -0.00653
O22 -0.18763 -0.08558 -0.16751
O23 0.01528 0.00043 0.03025
O24 0.02924 -0.01670 -0.01472
O25 0.01801 0.02255 -0.00077
O26 -0.00346 0.00116 0.00170
Al1 0.00575 0.00290 -0.00572
Al2 0.01341 0.01392 -0.00459
Al3 -0.00315 0.00166 -0.00349
Al4 -0.00027 -0.00163 -0.00675
Zn1 -0.01048 0.00034 0.00758
Zn2 0.00266 0.00375 0.00445
W1 0.01160 0.00145 -0.01716
W2 -0.02133 -0.01614 0.01447
W3 0.00637 -0.00113 0.00004
W4 0.00414 0.00494 -0.00274
W5 0.10017 0.03584 0.13430
W6 -0.00523 -0.01443 0.01397

O22 moved by -0.01500 0.00000 0.00000
O1 0.00022 -0.00520 0.00234
O2 -0.00130 0.01192 -0.01760
O3 0.00191 -0.00189 -0.00096
O4 0.00234 0.00097 0.00216
O5 -0.00154 -0.00181 -0.00578
O6 -0.00077 0.00148 -0.00177
O7 -0.03451 -0.01695 -0.00623
O8 0.00370 0.00003 -0.00402
O9 -0.00176 -0.00161 -0.00056
O10 0.00592 -0.01801 -0.00004
O11 -0.00021 -0.00734 0.00662
O12 0.00457 -0.00042 0.00215
O13 -0.00072 -0.00005 -0.00112
O14 -0.00176 0.00127 -0.00288
O15 -0.00251 -0.00129 -0.00391
O16 0.00224 -0.00059 0.00221
O17 0.00138 -0.00056 -0.00138
O18 0.01889 0.00302 -0.00003
O19 -0.00264 0.00016 -0.00146
O20 -0.00216 0.00616 -0.00364
O21 -0.01589 -0.01794 0.01360
O22 0.18493 0.08059 0.15994
O23 -0.00810 0.00032 -0.03991
O24 -0.03176 0.01702 0.01430
O25 -0.01885 -0.02204 -0.00081
O26 0.00483 0.00134 -0.00221
Al1 -0.00335 -0.00441 0.00868
Al2 -0.01293 -0.01266 0.00279
Al3 -0.00678 -0.00464 0.00285
Al4 0.00117 0.00364 0.00331
Zn1 0.00716 -0.00250 0.00067
Zn2 -0.00396 -0.00923 -0.00722
W1 -0.00994 0.00404 0.02163
W2 0.02024 0.00608 -0.00995
W3 0.00224 -0.00103 0.00632
W4 0.00130 0.00320 -0.00143
W5 -0.09894 -0.03277 -0.12195
W6 -0.00258 0.02170 -0.01465

O22 moved by 0.00727 0.01312 0.00001
O1 0.00025 -0.00575 0.00440
O2 -0.00198 -0.02457 0.00434
O3 0.00639 0.00196 -0.00209
O4 0.00091 0.00231 0.00512
O5 0.00075 0.00216 0.00433
O6 -0.00292 0.00012 0.00203
O7 0.02546 0.00570 -0.00106
O8 -0.00533 0.00687 0.01927
O9 -0.00327 -0.00404 -0.00122
O10 0.02286 0.07393 0.02070
O11 0.00869 0.02440 -0.01074
O12 0.00167 0.00021 -0.01280
O13 -0.00290 -0.00019 0.00385
O14 0.00047 -0.00457 0.00670
O15 0.00062 0.00060 0.00455
O16 0.00436 0.00314 0.00279
O17 0.00076 0.00168 -0.00306
O18 -0.01328 0.00341 0.00816
O19 -0.00150 0.00097 -0.00259
O20 -0.00354 0.00642 -0.00492
O21 0.01522 0.01029 -0.00925
O22 -0.16450 -0.28219 -0.18635
O23 0.00900 -0.00578 0.01425
O24 -0.00134 -0.00194 -0.00392
O25 0.01006 0.01988 -0.00169
O26 -0.00216 -0.00120 0.00133
Al1 0.00468 0.00270 -0.00542
Al2 0.00301 0.04089 -0.01041
Al3 -0.00259 0.00264 -0.00468
Al4 0.00082 -0.00341 -0.00820
Zn1 -0.00609 0.00158 0.00672
Zn2 0.00616 0.05543 0.02407
W1 0.00518 0.01174 -0.01431
W2 -0.00479 -0.01988 0.01038
W3 0.01406 -0.00471 -0.00474
W4 0.00104 0.00636 -0.00281
W5 0.09840 0.09653 0.14178
W6 -0.02455 -0.02368 0.00553

O22 moved by -0.00727 -0.01312 -0.00001
O1 0.00002 -0.00551 0.00253
O2 0.00340 0.02767 -0.00605
O3 0.00181 -0.00283 -0.00257
O4 0.00296 0.00067 0.00274
O5 -0.00271 -0.00065 -0.00602
O6 0.00029 0.00200 -0.00349
O7 -0.02169 -0.00783 -0.00230
O8 0.00590 -0.00212 -0.02018
O9 -0.00064 -0.00068 -0.00241
O10 -0.02172 -0.07450 -0.02140
O11 -0.00625 -0.02322 0.01376
O12 -0.00051 0.00087 0.01120
O13 -0.00031 0.00022 -0.00128
O14 -0.00240 0.00183 -0.00367
O15 -0.00225 -0.00261 -0.00572
O16 -0.00208 -0.00189 0.00010
O17 0.00156 0.00067 -0.00211
O18 0.01453 -0.00043 -0.01032
O19 -0.00294 -0.00009 -0.00185
O20 -0.00028 0.00289 -0.00099
O21 -0.01986 -0.02037 0.01635
O22 0.16158 0.28408 0.18221
O23 -0.00159 0.00666 -0.02334
O24 -0.00045 0.00166 0.00331
O25 -0.01120 -0.01974 0.00029
O26 0.00350 0.00372 -0.00183
Al1 -0.00230 -0.00415 0.00829
Al2 -0.00348 -0.03853 0.00748
Al3 -0.00732 -0.00571 0.00408
Al4 0.00010 0.00549 0.00476
Zn1 0.00278 -0.00381 0.00150
Zn2 -0.00912 -0.06835 -0.03075
W1 -0.00343 -0.00633 0.01871
W2 0.00351 0.01005 -0.00574
W3 -0.00549 0.00253 0.01110
W4 0.00438 0.00180 -0.00137
W5 -0.09481 -0.09446 -0.12850
W6 0.01659 0.03099 -0.00648

O22 moved by 0.00228 0.00134 0.01477
O1 -0.00055 -0.00981 0.00984
O2 0.00982 -0.01965 0.02979
O3 0.00614 0.00247 -0.00398
O4 0.00172 0.00088 0.00611
O5 0.00286 0.00644 0.01201
O6 -0.00475 -0.00017 0.00533
O7 0.02030 0.00157 -0.01574
O8 -0.00694 0.00945 0.02370
O9 -0.00449 -0.00225 -0.00073
O10 -0.00133 0.01234 -0.01702
O11 0.00640 0.01484 -0.00950
O12 -0.01275 -0.00816 0.03395
O13 -0.00730 0.00142 0.01067
O14 0.00469 -0.00868 0.01577
O15 0.00213 0.00129 0.00930
O16 -0.00317 -0.00029 0.00289
O17 -0.00182 0.00277 -0.00420
O18 -0.02493 0.01882 0.03303
O19 -0.00306 0.00053 -0.00393
O20 -0.00182 0.00360 -0.00330
O21 0.00798 0.00681 -0.01214
O22 -0.20400 -0.16040 -0.39070
O23 0.02440 0.00021 0.03686
O24 0.01527 -0.00628 -0.01641
O25 0.03161 0.05328 0.00045
O26 -0.00473 0.00229 0.00538
Al1 0.00688 0.00772 -0.01866
Al2 -0.00541 0.02585 0.01243
Al3 0.00228 0.00550 -0.01667
Al4 0.00371 -0.00938 -0.01885
Zn1 -0.00698 -0.00014 0.01237
Zn2 -0.00101 0.01648 0.00981
W1 0.00071 0.00218 -0.04061
W2 -0.02006 -0.01432 0.02566
W3 0.01471 -0.00707 -0.01091
W4 0.01849 0.00704 -0.01578
W5 0.13674 0.06189 0.27533
W6 -0.00170 -0.01909 0.02851

O22 moved by -0.00228 -0.00134 -0.01477
O1 0.00082 -0.00140 -0.00295
O2 -0.00809 0.02237 -0.03075
O3 0.00221 -0.00325 -0.00091
O4 0.00213 0.00204 0.00164
O5 -0.00483 -0.00496 -0.01372
O6 0.00213 0.00228 -0.00681
O7 -0.01682 -0.00387 0.01189
O8 0.00756 -0.00475 -0.02463
O9 0.00060 -0.00250 -0.00286
O10 0.00167 -0.01583 0.01523
O11 -0.00380 -0.01276 0.01199
O12 0.01414 0.00951 -0.03593
O13 0.00403 -0.00138 -0.00808
O14 -0.00658 0.00594 -0.01266
O15 -0.00372 -0.00332 -0.01043
O16 0.00528 0.00155 -0.00029
O17 0.00408 -0.00035 -0.00113
O18 0.02555 -0.01537 -0.03428
O19 -0.00135 0.00038 -0.00045
O20 -0.00199 0.00569 -0.00256
O21 -0.01214 -0.01663 0.01901
O22 0.18988 0.15005 0.37151
O23 -0.01771 0.00057 -0.04664
O24 -0.01684 0.00596 0.01568
O25 -0.03160 -0.05109 -0.00183
O26 0.00615 0.00020 -0.00588
Al1 -0.00435 -0.00905 0.02150
Al2 0.00511 -0.02299 -0.01530
Al3 -0.01205 -0.00835 0.01608
Al4 -0.00269 0.01118 0.01538
Zn1 0.00364 -0.00201 -0.00425
Zn2 -0.00147 -0.02482 -0.01308
W1 0.00095 0.00339 0.04492
W2 0.01844 0.00429 -0.02029
W3 -0.00619 0.00493 0.01715
W4 -0.01317 0.00109 0.01154
W5 -0.12285 -0.05260 -0.24936
W6 -0.00604 0.02588 -0.02837

O23 moved by 0.01500 0.00000 0.00000
O1 0.00222 -0.00667 0.00388
O2 0.00118 0.00247 -0.00299
O3 0.00667 0.00075 -0.00558
O4 0.00088 -0.00071 0.00073
O5 -0.01465 -0.01181 -0.00715
O6 -0.00128 0.00189 -0.00123
O7 0.00515 -0.00029 -0.00224
O8 0.01776 -0.01630 -0.00402
O9 0.01576 0.00399 0.00886
O10 0.00167 0.00251 0.00145
O11 0.00078 0.00052 0.00173
O12 0.07216 0.02191 -0.02300
O13 0.00239 -0.00332 0.00077
O14 -0.01191 0.01083 -0.00441
O15 -0.00024 -0.00222 -0.00178
O16 -0.00153 -0.00186 -0.00272
O17 0.00059 0.00251 -0.00490
O18 0.00059 0.00136 -0.00390
O19 0.02447 -0.01128 0.01540
O20 -0.00320 0.00353 -0.00050
O21 -0.00471 0.01454 -0.01773
O22 0.01079 -0.00126 0.01858
O23 -0.26281 0.00702 0.13938
O24 0.00064 -0.01065 -0.01705
O25 0.00185 0.00481 -0.00241
O26 0.02731 0.00398 -0.00046
Al1 0.00097 0.00489 0.00668
Al2 0.03461 0.01461 0.00536
Al3 -0.00008 -0.00274 0.00395
Al4 0.00617 -0.00046 0.00403
Zn1 0.01067 0.00396 -0.00124
Zn2 0.00771 -0.00343 -0.00230
W1 0.10656 -0.01704 -0.11688
W2 -0.00778 -0.00311 0.01276
W3 -0.00920 -0.00450 -0.00336
W4 -0.03167 0.00396 -0.01159
W5 -0.00765 -0.00597 0.00428
W6 -0.00276 -0.00643 0.00967

O23 moved by -0.01500 0.00000 0.00000
O1 -0.00195 -0.00452 0.00293
O2 0.00024 0.00114 0.00109
O3 0.00158 -0.00160 0.00084
O4 0.00300 0.00374 0.00710
O5 0.01247 0.01308 0.00526
O6 -0.00141 0.00021 -0.00024
O7 -0.00155 -0.00186 -0.00122
O8 -0.01715 0.02082 0.00318
O9 -0.01999 -0.00891 -0.01267
O10 -0.00092 -0.00524 -0.00257
O11 0.00172 0.00112 0.00113
O12 -0.06920 -0.01995 0.02082
O13 -0.00558 0.00332 0.00164
O14 0.00983 -0.01346 0.00774
O15 -0.00137 0.00021 0.00058
O16 0.00376 0.00310 0.00546
O17 0.00170 -0.00014 -0.00033
O18 0.00080 0.00172 0.00189
O19 -0.02929 0.01251 -0.02002
O20 -0.00061 0.00553 -0.00533
O21 0.00058 -0.02461 0.02484
O22 -0.01259 -0.00037 -0.02069
O23 0.26904 -0.00618 -0.14574
O24 -0.00249 0.01045 0.01632
O25 -0.00285 -0.00426 0.00086
O26 -0.02642 -0.00158 -0.00027
Al1 0.00134 -0.00639 -0.00356
Al2 -0.03306 -0.01226 -0.00547
Al3 -0.00977 -0.00025 -0.00443
Al4 -0.00529 0.00244 -0.00744
Zn1 -0.01757 -0.00683 0.01160
Zn2 -0.00926 -0.00235 -0.00032
W1 -0.10195 0.02130 0.11557
W2 0.00650 -0.00685 -0.00805
W3 0.01783 0.00246 0.00973
W4 0.03714 0.00439 0.00770
W5 0.00785 0.00649 0.00246
W6 -0.00505 0.01357 -0.01035

O23 moved by 0.00727 0.01312 0.00001
O1 0.00087 -0.00411 0.00202
O2 0.00074 0.00181 -0.00070
O3 0.00640 0.00077 -0.00444
O4 0.00204 0.00190 0.00383
O5 -0.01088 -0.00481 0.00402
O6 -0.00186 0.00079 0.00051
O7 0.00177 -0.00134 -0.00166
O8 -0.02090 0.00887 0.00979
O9 0.00944 0.00083 0.00486
O10 0.00301 0.00300 0.00295
O11 -0.00068 0.00328 0.00045
O12 0.06498 0.00809 -0.02399
O13 0.00363 -0.00447 -0.00043
O14 0.00218 -0.00353 -0.01112
O15 -0.00149 -0.00100 -0.00115
O16 -0.00026 -0.00034 -0.00042
O17 0.00131 0.00004 -0.00223
O18 0.00071 0.00094 -0.00197
O19 0.00273 -0.00341 0.00345
O20 -0.00442 0.03281 -0.01296
O21 0.00023 0.01280 -0.02067
O22 0.00475 -0.00728 0.00870
O23 -0.12009 -0.09695 0.02558
O24 -0.01086 0.00378 0.01522
O25 -0.00162 0.00467 -0.00126
O26 0.00230 0.00917 0.00070
Al1 0.00213 -0.00177 0.00259
Al2 0.01426 0.01854 -0.00013
Al3 -0.00484 -0.00020 -0.00059
Al4 0.00171 -0.00030 0.00064
Zn1 0.01099 0.00863 -0.00061
Zn2 0.00870 -0.00557 0.00469
W1 0.04090 0.03447 -0.02210
W2 0.00518 -0.00594 -0.00027
W3 0.00923 -0.01515 0.00337
W4 -0.01522 0.01241 0.00333
W5 -0.00397 -0.00259 0.00145
W6 -0.00305 -0.00883 0.00859

O23 moved by -0.00727 -0.01312 -0.00001
O1 -0.00062 -0.00713 0.00486
O2 0.00069 0.00178 -0.00119
O3 0.00181 -0.00163 -0.00025
O4 0.00184 0.00113 0.00402
O5 0.00892 0.00620 -0.00606
O6 -0.00078 0.00134 -0.00201
O7 0.00182 -0.00078 -0.00177
O8 0.02145 -0.00381 -0.01064
O9 -0.01357 -0.00559 -0.00863
O10 -0.00223 -0.00573 -0.00402
O11 0.00321 -0.00168 0.00242
O12 -0.06231 -0.00694 0.02190
O13 -0.00680 0.00447 0.00294
O14 -0.00408 0.00059 0.01413
O15 -0.00016 -0.00105 -0.00006
O16 0.00252 0.00161 0.00320
O17 0.00098 0.00232 -0.00295
O18 0.00065 0.00215 0.00001
O19 -0.00714 0.00431 -0.00793
O20 0.00057 -0.02282 0.00688
O21 -0.00457 -0.02301 0.02817
O22 -0.00674 0.00564 -0.01119
O23 0.12600 0.09358 -0.03997
O24 0.00877 -0.00401 -0.01579
O25 0.00062 -0.00419 -0.00026
O26 -0.00175 -0.00674 -0.00134
Al1 0.00020 0.00028 0.00045
Al2 -0.01084 -0.01443 0.00151
Al3 -0.00502 -0.00285 0.00005
Al4 -0.00083 0.00234 -0.00413
Zn1 -0.01547 -0.01071 0.00947
Zn2 -0.01050 0.00000 -0.00744
W1 -0.03970 -0.02871 0.02911
W2 -0.00645 -0.00398 0.00492
W3 -0.00047 0.01287 0.00317
W4 0.02069 -0.00409 -0.00721
W5 0.00417 0.00316 0.00519
W6 -0.00482 0.01610 -0.00946

O23 moved by 0.00228 0.00134 0.01477
O1 -0.00061 -0.00499 0.00335
O2 0.00049 -0.00287 0.00817
O3 0.00012 -0.00243 0.00498
O4 0.00479 0.00585 0.01258
O5 0.00695 0.01999 0.02352
O6 0.00088 0.00290 -0.00209
O7 0.00059 -0.00134 -0.00195
O8 -0.00307 0.01063 -0.01631
O9 -0.00845 -0.00290 -0.01030
O10 0.00197 0.00013 0.00063
O11 0.00058 0.00115 0.00140
O12 0.00725 -0.00407 -0.02400
O13 0.00491 -0.00328 0.00462
O14 0.00015 -0.02217 0.03492
O15 0.00015 -0.00180 0.00116
O16 0.00553 0.00493 0.01044
O17 0.00272 -0.00334 0.00501
O18 -0.00485 0.00449 0.01054
O19 -0.01321 0.00358 -0.01675
O20 -0.00483 0.01936 -0.01617
O21 -0.00646 -0.02566 0.02484
O22 0.03579 0.00043 0.03841
O23 0.09857 -0.04938 -0.30015
O24 -0.01905 0.02278 0.03903
O25 -0.00094 0.00161 0.00308
O26 -0.06233 0.00540 0.00078
Al1 0.00331 -0.01094 -0.01409
Al2 -0.01126 -0.01350 0.01681
Al3 -0.01303 -0.00138 -0.01842
Al4 -0.01025 0.00564 -0.02277
Zn1 0.00766 -0.00002 0.00940
Zn2 -0.01010 0.01134 0.00284
W1 -0.04216 0.02570 0.19283
W2 0.01217 -0.00674 -0.01973
W3 0.01002 -0.01251 0.02319
W4 0.01530 0.02016 0.02668
W5 -0.00462 -0.00721 -0.01938
W6 -0.00458 0.01044 -0.01706

O23 moved by -0.00228 -0.00134 -0.01477
O1 0.00089 -0.00631 0.00365
O2 0.00094 0.00644 -0.01007
O3 0.00814 0.00161 -0.00974
O4 -0.00089 -0.00278 -0.00466
O5 -0.00907 -0.01893 -0.02572
O6 -0.00359 -0.00086 0.00077
O7 0.00302 -0.00078 -0.00151
O8 0.00322 -0.00559 0.01582
O9 0.00473 -0.00179 0.00683
O10 -0.00122 -0.00282 -0.00178
O11 0.00191 0.00053 0.00141
O12 -0.00703 0.00506 0.02290
O13 -0.00825 0.00341 -0.00196
O14 -0.00204 0.01997 -0.03257
O15 -0.00173 -0.00015 -0.00221
O16 -0.00331 -0.00370 -0.00769
O17 -0.00040 0.00568 -0.01018
O18 0.00617 -0.00141 -0.01250
O19 0.00900 -0.00274 0.01245
O20 0.00103 -0.01040 0.01037
O21 0.00207 0.01554 -0.01783
O22 -0.03683 -0.00211 -0.04012
O23 -0.10274 0.04993 0.30015
O24 0.01681 -0.02240 -0.03904
O25 -0.00004 -0.00099 -0.00467
O26 0.06532 -0.00310 -0.00149
Al1 -0.00099 0.00958 0.01709
Al2 0.01385 0.01670 -0.01632
Al3 0.00327 -0.00163 0.01782
Al4 0.01137 -0.00371 0.01940
Zn1 -0.01146 -0.00212 -0.00092
Zn2 0.00853 -0.01698 -0.00533
W1 0.05291 -0.02245 -0.20038
W2 -0.01341 -0.00327 0.02436
W3 -0.00150 0.01058 -0.01742
W4 -0.01012 -0.01229 -0.03152
W5 0.00472 0.00766 0.02617
W6 -0.00323 -0.00338 0.01648

O24 moved by 0.01500 0.00000 0.00000
O1 0.00057 -0.00449 0.00022
O2 0.00257 -0.00123 0.00004
O3 0.00420 0.00020 -0.00216
O4 -0.01507 -0.01272 -0.00692
O5 -0.00196 -0.00094 -0.00323
O6 0.00174 0.00340 -0.00597
O7 0.03912 0.01532 0.00153
O8 0.00006 0.00177 -0.00010
O9 0.00000 0.00092 -0.00011
O10 0.04465 0.01354 0.01799
O11 0.02522 -0.02247 0.00346
O12 0.00551 -0.00009 -0.00462
O13 -0.00133 -0.00085 -0.00405
O14 -0.00196 0.00022 -0.00103
O15 -0.00375 -0.00406 -0.00576
O16 0.00220 0.00162 0.00128
O17 -0.01503 0.02323 -0.02075
O18 0.00632 -0.00231 0.00212
O19 -0.00067 0.00036 0.00127
O20 -0.00422 0.02066 -0.02568
O21 -0.00175 -0.00694 0.00762
O22 0.02980 -0.01845 0.01206
O23 0.00512 -0.01169 -0.02190
O24 -0.40405 0.02301 0.28038
O25 0.03635 -0.00179 0.00009
O26 0.00420 0.00239 -0.00203
Al1 -0.00009 0.00607 0.00847
Al2 0.02422 0.00239 -0.01175
Al3 0.00454 -0.00435 0.01136
Al4 0.00766 -0.00101 0.00358
Zn1 0.00903 0.00325 0.00223
Zn2 0.00050 0.00396 -0.00412
W1 -0.00585 0.00489 0.01234
W2 0.25974 -0.01866 -0.23573
W3 0.00698 -0.01068 0.01545
W4 -0.00293 0.00183 0.00324
W5 -0.03683 -0.00246 -0.01231
W6 -0.02475 -0.00386 -0.01646

O24 moved by -0.01500 0.00000 0.00000
O1 -0.00029 -0.00676 0.00669
O2 -0.00116 0.00480 -0.00186
O3 0.00405 -0.00107 -0.00256
O4 0.01939 0.01601 0.01478
O5 0.00001 0.00242 0.00151
O6 -0.00438 -0.00129 0.00451
O7 -0.03608 -0.01776 -0.00498
O8 0.00051 0.00304 -0.00070
O9 -0.00388 -0.00565 -0.00350
O10 -0.04300 -0.01589 -0.01889
O11 -0.02283 0.02438 -0.00062
O12 -0.00426 0.00118 0.00295
O13 -0.00190 0.00088 0.00667
O14 0.00005 -0.00297 0.00410
O15 0.00213 0.00206 0.00461
O16 0.00008 -0.00038 0.00151
O17 0.01791 -0.02139 0.01550
O18 -0.00501 0.00541 -0.00397
O19 -0.00373 0.00056 -0.00568
O20 0.00031 -0.01134 0.01975
O21 -0.00252 -0.00287 -0.00072
O22 -0.03119 0.01641 -0.01432
O23 0.00199 0.01245 0.01280
O24 0.40906 -0.02363 -0.29392
O25 -0.03741 0.00237 -0.00171
O26 -0.00285 0.00011 0.00151
Al1 0.00246 -0.00761 -0.00553
Al2 -0.01851 -0.00219 0.00580
Al3 -0.01447 0.00134 -0.01202
Al4 -0.00674 0.00303 -0.00704
Zn1 -0.01257 -0.00576 0.00574
Zn2 -0.00216 -0.00947 0.00140
W1 0.00761 0.00064 -0.00787
W2 -0.27424 0.01040 0.25821
W3 0.00156 0.00853 -0.00913
W4 0.00824 0.00628 -0.00743
W5 0.03702 0.00276 0.01874
W6 0.01686 0.01092 0.01572

O24 moved by 0.00727 0.01312 0.00001
O1 -0.00003 -0.00606 0.00396
O2 0.00159 0.00192 -0.00138
O3 0.00377 -0.00136 -0.00027
O4 -0.01087 -0.00216 0.01203
O5 -0.00083 0.00112 -0.00104
O6 0.00120 0.00310 -0.00421
O7 0.03318 0.00507 -0.00685
O8 -0.00143 0.00390 -0.00042
O9 0.00010 0.00122 0.00025
O10 0.03105 0.00476 0.01106
O11 -0.00728 -0.00196 0.00777
O12 0.00154 -0.00061 -0.00245
O13 -0.00153 -0.00115 -0.00087
O14 -0.00098 -0.00210 0.00124
O15 -0.00206 -0.00210 -0.00234
O16 0.00126 0.00227 0.00177
O17 0.00464 0.00628 -0.02182
O18 0.00543 -0.00254 -0.00133
O19 -0.00011 -0.00123 0.00093
O20 -0.00121 0.01933 -0.02892
O21 -0.00286 0.00336 0.00121
O22 -0.00092 -0.00281 0.00147
O23 -0.00475 0.00353 0.00756
O24 -0.17771 -0.06630 0.12778
O25 0.01587 -0.00134 0.00044
O26 -0.00054 0.00316 -0.00141
Al1 0.00171 -0.00209 0.00226
Al2 0.00904 0.01666 -0.00111
Al3 -0.00052 -0.00420 0.00569
Al4 0.00051 0.00266 -0.00253
Zn1 -0.00211 -0.00198 -0.00025
Zn2 0.00184 -0.00504 -0.00114
W1 0.00445 0.00215 0.00234
W2 0.12002 0.03168 -0.11258
W3 0.00700 -0.01251 0.01312
W4 -0.00008 0.00396 -0.00130
W5 -0.01806 0.00659 0.00283
W6 -0.01025 -0.00521 -0.01142

O24 moved by -0.00727 -0.01312 -0.00001
O1 0.00030 -0.00516 0.00290
O2 -0.00017 0.00165 -0.00049
O3 0.00447 0.00049 -0.00445
O4 0.01473 0.00518 -0.00416
O5 -0.00114 0.00033 -0.00073
O6 -0.00380 -0.00097 0.00270
O7 -0.03025 -0.00721 0.00372
O8 0.00200 0.00092 -0.00037
O9 -0.00398 -0.00594 -0.00386
O10 -0.02974 -0.00743 -0.01202
O11 0.00992 0.00341 -0.00488
O12 -0.00032 0.00171 0.00083
O13 -0.00166 0.00118 0.00341
O14 -0.00094 -0.00063 0.00178
O15 0.00041 0.00007 0.00112
O16 0.00101 -0.00100 0.00101
O17 -0.00250 -0.00383 0.01680
O18 -0.00415 0.00565 -0.00064
O19 -0.00437 0.00217 -0.00544
O20 -0.00262 -0.00994 0.02267
O21 -0.00137 -0.01353 0.00587
O22 -0.00098 0.00133 -0.00380
O23 0.01222 -0.00280 -0.01701
O24 0.17519 0.06460 -0.12916
O25 -0.01667 0.00177 -0.00202
O26 0.00190 -0.00065 0.00088
Al1 0.00063 0.00060 0.00081
Al2 -0.00796 -0.01640 -0.00075
Al3 -0.00938 0.00118 -0.00617
Al4 0.00046 -0.00066 -0.00082
Zn1 -0.00132 -0.00034 0.00829
Zn2 -0.00348 -0.00051 -0.00164
W1 -0.00275 0.00337 0.00222
W2 -0.12117 -0.03928 0.11872
W3 0.00157 0.01031 -0.00665
W4 0.00547 0.00419 -0.00275
W5 0.01821 -0.00622 0.00362
W6 0.00227 0.01240 0.01053

O24 moved by 0.00228 0.00134 0.01477
O1 -0.00023 -0.00955 0.01135
O2 0.00045 0.00215 -0.00029
O3 0.00595 0.00084 -0.00316
O4 0.00702 0.02143 0.03255
O5 0.00126 0.00393 0.00498
O6 -0.00533 -0.00158 0.00672
O7 0.00557 -0.01150 -0.02319
O8 0.00006 0.00336 -0.00129
O9 -0.00256 -0.00399 -0.00240
O10 -0.00523 -0.00227 -0.01034
O11 -0.00086 0.00956 -0.01099
O12 -0.00320 0.00042 0.00045
O13 -0.00434 0.00125 0.00966
O14 0.00110 -0.00514 0.00731
O15 0.00340 0.00300 0.00767
O16 0.00081 -0.00021 0.00248
O17 -0.00035 -0.01869 0.02426
O18 0.00849 -0.00258 0.00278
O19 0.01010 0.00143 0.01050
O20 -0.00520 -0.01672 0.02442
O21 -0.00359 0.00381 -0.00586
O22 -0.01214 0.00113 -0.01375
O23 -0.01333 0.02567 0.03365
O24 0.22652 -0.01602 -0.31796
O25 -0.03828 0.00308 0.00101
O26 -0.00312 0.00174 0.00229
Al1 0.00340 -0.01036 -0.01218
Al2 0.00564 0.00153 0.01977
Al3 -0.01265 0.00356 -0.01849
Al4 -0.00875 0.00183 -0.01729
Zn1 -0.01547 -0.01373 0.00516
Zn2 -0.00105 -0.00493 0.00463
W1 0.01232 0.00014 -0.01531
W2 -0.17451 0.00641 0.22938
W3 0.00028 0.00798 -0.01310
W4 0.00183 0.00411 -0.01614
W5 0.01373 0.01509 0.02490
W6 0.00229 -0.00615 0.01586

O24 moved by -0.00228 -0.00134 -0.01477
O1 0.00049 -0.00166 -0.00448
O2 0.00096 0.00145 -0.00162
O3 0.00230 -0.00166 -0.00162
O4 -0.00327 -0.01817 -0.02431
O5 -0.00325 -0.00249 -0.00680
O6 0.00273 0.00370 -0.00823
O7 -0.00171 0.00941 0.01965
O8 0.00051 0.00143 0.00053
O9 -0.00132 -0.00074 -0.00120
O10 0.00595 -0.00042 0.00921
O11 0.00365 -0.00805 0.01371
O12 0.00443 0.00070 -0.00205
O13 0.00116 -0.00123 -0.00717
O14 -0.00305 0.00245 -0.00433
O15 -0.00504 -0.00502 -0.00891
O16 0.00141 0.00144 0.00022
O17 0.00248 0.02076 -0.02907
O18 -0.00710 0.00560 -0.00474
O19 -0.01483 -0.00049 -0.01521
O20 0.00154 0.02634 -0.03062
O21 -0.00066 -0.01377 0.01288
O22 0.01018 -0.00262 0.01141
O23 0.02096 -0.02558 -0.04362
O24 -0.21944 0.01596 0.31208
O25 0.03666 -0.00244 -0.00237
O26 0.00450 0.00072 -0.00281
Al1 -0.00106 0.00879 0.01528
Al2 -0.00291 -0.00103 -0.02204
Al3 0.00270 -0.00656 0.01797
Al4 0.00968 0.00019 0.01401
Zn1 0.01218 0.01160 0.00288
Zn2 -0.00060 -0.00059 -0.00746
W1 -0.01068 0.00542 0.01993
W2 0.16222 -0.01606 -0.21809
W3 0.00828 -0.01014 0.01951
W4 0.00356 0.00406 0.01207
W5 -0.01340 -0.01449 -0.01807
W6 -0.01015 0.01320 -0.01643

O25 moved by 0.01500 0.00000 0.00000
O1 0.00087 -0.00584 0.00721
O2 -0.00391 0.01975 -0.01302
O3 0.01545 -0.01712 0.00145
O4 0.02692 0.01378 0.01144
O5 -0.00109 0.00053 -0.00391
O6 -0.00109 0.00043 -0.00027
O7 -0.01595 -0.02411 -0.02159
O8 -0.00048 0.00434 -0.00141
O9 -0.00213 -0.00307 -0.00188
O10 0.01939 -0.00274 0.03384
O11 0.00053 0.03511 -0.03268
O12 -0.00221 0.00074 0.00279
O13 0.00095 -0.00037 0.00164
O14 -0.00086 0.00048 -0.00365
O15 -0.00017 0.00086 -0.00065
O16 -0.00066 0.00605 0.00007
O17 0.02031 -0.01467 0.00376
O18 0.03950 0.01452 -0.00828
O19 -0.00339 0.00030 -0.00411
O20 -0.00003 0.00602 -0.00445
O21 0.00085 -0.01441 0.01788
O22 0.01746 0.00110 0.02800
O23 0.00600 -0.00226 -0.00523
O24 0.03630 -0.00186 -0.04440
O25 -0.23072 -0.03342 -0.01713
O26 -0.00242 0.00045 0.00120
Al1 -0.00194 -0.01533 0.00333
Al2 -0.01754 0.00359 -0.00247
Al3 -0.01707 -0.00403 -0.00039
Al4 -0.01301 0.00758 0.00094
Zn1 -0.00380 0.00517 0.00641
Zn2 0.00091 -0.01380 -0.00115
W1 0.00495 -0.00010 0.00579
W2 0.00203 -0.00561 0.05013
W3 0.00508 -0.00135 0.00425
W4 0.00599 0.00705 -0.00614
W5 0.06824 0.03764 0.00324
W6 0.04683 -0.00542 -0.01050

O25 moved by -0.01500 0.00000 0.00000
O1 -0.00064 -0.00537 -0.00031
O2 0.00538 -0.01632 0.01139
O3 -0.00736 0.01670 -0.00617
O4 -0.02219 -0.01028 -0.00333
O5 -0.00086 0.00095 0.00219
O6 -0.00153 0.00166 -0.00120
O7 0.01904 0.02203 0.01821
O8 0.00103 0.00050 0.00061
O9 -0.00178 -0.00166 -0.00176
O10 -0.01850 0.00018 -0.03530
O11 0.00157 -0.03325 0.03533
O12 0.00341 0.00034 -0.00440
O13 -0.00420 0.00042 0.00102
O14 -0.00101 -0.00318 0.00668
O15 -0.00142 -0.00284 -0.00048
O16 0.00283 -0.00506 0.00264
O17 -0.01755 0.01647 -0.00879
O18 -0.03927 -0.01195 0.00660
O19 -0.00106 0.00059 -0.00035
O20 -0.00380 0.00335 -0.00154
O21 -0.00525 0.00420 -0.01053
O22 -0.01941 -0.00272 -0.03021
O23 0.00129 0.00291 -0.00405
O24 -0.03749 0.00175 0.04278
O25 0.22662 0.03770 0.02103
O26 0.00374 0.00207 -0.00176
Al1 0.00445 0.01371 -0.00039
Al2 0.01799 -0.00294 0.00114
Al3 0.00708 0.00124 -0.00042
Al4 0.01370 -0.00567 -0.00450
Zn1 0.00048 -0.00724 0.00176
Zn2 -0.00249 0.00825 -0.00161
W1 -0.00328 0.00553 -0.00118
W2 0.00169 -0.00548 -0.04670
W3 0.00350 -0.00087 0.00215
W4 -0.00048 0.00109 0.00202
W5 -0.06961 -0.04103 0.00068
W6 -0.05456 0.01421 0.00880

O25 moved by 0.00727 0.01312 0.00001
O1 0.00231 -0.00804 0.00905
O2 0.00262 0.03031 -0.01304
O3 -0.01138 -0.00297 0.00394
O4 0.02132 0.00442 0.00607
O5 0.00054 0.00179 -0.00263
O6 -0.00256 0.00163 0.00133
O7 -0.03520 0.00481 0.03397
O8 0.00056 0.00571 -0.00212
O9 -0.00254 -0.00097 -0.00053
O10 -0.00147 -0.02309 0.00401
O11 0.02441 0.03483 -0.05182
O12 -0.00124 -0.00064 0.00297
O13 0.00111 -0.00078 -0.00027
O14 -0.00141 -0.00238 -0.00066
O15 -0.00210 0.00103 -0.00042
O16 0.00966 0.03277 0.00923
O17 0.00201 -0.00390 0.00284
O18 0.04093 0.00545 -0.01266
O19 -0.00215 -0.00121 -0.00114
O20 -0.00161 0.00544 -0.00484
O21 -0.00003 0.01788 -0.03035
O22 0.02711 0.00888 0.05467
O23 0.00870 0.00136 -0.00459
O24 0.01482 -0.00138 -0.01833
O25 -0.13824 -0.25363 -0.04304
O26 -0.00074 0.00223 -0.00278
Al1 -0.01146 -0.01534 0.00384
Al2 -0.00860 0.01359 -0.00360
Al3 -0.01096 -0.01444 -0.00046
Al4 -0.00320 0.01501 -0.00304
Zn1 0.00577 -0.00667 0.00340
Zn2 -0.00637 -0.02073 0.00019
W1 0.00072 0.00114 0.00652
W2 -0.00690 0.03976 0.03049
W3 0.00596 -0.00374 0.00365
W4 0.00343 0.00875 -0.00647
W5 0.06277 0.10886 -0.01004
W6 0.01344 0.01425 0.03673

O25 moved by -0.00727 -0.01312 -0.00001
O1 -0.00207 -0.00319 -0.00218
O2 -0.00129 -0.02770 0.01150
O3 0.01958 0.00197 -0.00854
O4 -0.01716 -0.00145 0.00180
O5 -0.00247 -0.00026 0.00101
O6 -0.00008 0.00049 -0.00281
O7 0.03927 -0.00631 -0.03741
O8 0.00007 -0.00089 0.00118
O9 -0.00134 -0.00376 -0.00310
O10 0.00272 0.02069 -0.00467
O11 -0.02164 -0.03296 0.05364
O12 0.00249 0.00177 -0.00465
O13 -0.00441 0.00082 0.00289
O14 -0.00042 -0.00029 0.00364
O15 0.00051 -0.00308 -0.00072
O16 -0.00744 -0.03073 -0.00632
O17 -0.00007 0.00637 -0.00804
O18 -0.04094 -0.00242 0.01112
O19 -0.00228 0.00209 -0.00331
O20 -0.00220 0.00385 -0.00102
O21 -0.00408 -0.02769 0.03746
O22 -0.02976 -0.01090 -0.05864
O23 -0.00150 -0.00060 -0.00472
O24 -0.01731 0.00147 0.01837
O25 0.14571 0.26149 0.05031
O26 0.00215 0.00031 0.00218
Al1 0.01391 0.01410 -0.00108
Al2 0.00941 -0.01330 0.00222
Al3 0.00134 0.01153 -0.00031
Al4 0.00415 -0.01322 -0.00051
Zn1 -0.00909 0.00451 0.00471
Zn2 0.00485 0.01541 -0.00285
W1 0.00087 0.00421 -0.00188
W2 0.00746 -0.04997 -0.02712
W3 0.00248 0.00158 0.00274
W4 0.00200 -0.00064 0.00247
W5 -0.07072 -0.11875 0.01180
W6 -0.02265 -0.00457 -0.03912

O25 moved by 0.00228 0.00134 0.01477
O1 0.00377 -0.00681 0.01022
O2 -0.00448 0.01086 -0.01310
O3 0.00509 0.00413 -0.01095
O4 0.01303 0.00287 -0.00035
O5 -0.00100 0.00019 -0.00165
O6 -0.00246 0.00085 0.00070
O7 -0.02383 0.02908 0.03257
O8 -0.00021 0.00073 0.00296
O9 -0.00055 -0.00226 0.00176
O10 0.02654 -0.00300 0.02885
O11 -0.01382 -0.02011 0.01801
O12 -0.00053 0.00137 0.00347
O13 -0.00120 -0.00031 0.00129
O14 -0.00393 -0.00472 0.00761
O15 -0.00050 0.00009 -0.00058
O16 0.00024 0.01069 -0.00315
O17 0.00580 0.00143 -0.00897
O18 0.00445 -0.00208 -0.00972
O19 -0.00021 0.00030 0.00196
O20 -0.00034 0.00351 0.00021
O21 -0.00289 -0.00253 0.00431
O22 0.00388 -0.00074 0.00882
O23 0.00278 0.00053 -0.00054
O24 0.00516 0.00051 -0.00501
O25 -0.05586 -0.06996 -0.23136
O26 0.00064 -0.00165 0.00570
Al1 -0.00428 -0.00747 0.00350
Al2 -0.00512 -0.00223 -0.00696
Al3 -0.00580 -0.00286 -0.00101
Al4 0.00134 0.00080 -0.00145
Zn1 0.00224 -0.00099 -0.00165
Zn2 -0.00238 -0.00197 -0.00499
W1 0.00337 0.00789 -0.00805
W2 -0.02740 0.00419 0.05971
W3 0.00397 0.00012 -0.00190
W4 -0.00178 0.00729 -0.01419
W5 0.06465 0.07167 0.08183
W6 0.01170 -0.02941 0.05213

O25 moved by -0.00228 -0.00134 -0.01477
O1 -0.00342 -0.00438 -0.00322
O2 0.00608 -0.00739 0.01142
O3 0.00323 -0.00502 0.00621
O4 -0.00906 0.00019 0.00816
O5 -0.00097 0.00127 -0.00011
O6 -0.00015 0.00127 -0.00220
O7 0.02811 -0.03216 -0.03678
O8 0.00078 0.00407 -0.00374
O9 -0.00336 -0.00249 -0.00541
O10 -0.02668 0.00043 -0.03085
O11 0.01668 0.02216 -0.01532
O12 0.00175 -0.00027 -0.00508
O13 -0.00200 0.00033 0.00125
O14 0.00193 0.00195 -0.00445
O15 -0.00113 -0.00211 -0.00062
O16 0.00199 -0.00943 0.00586
O17 -0.00349 0.00092 0.00373
O18 -0.00310 0.00520 0.00781
O19 -0.00421 0.00059 -0.00638
O20 -0.00351 0.00581 -0.00613
O21 -0.00134 -0.00756 0.00278
O22 -0.00573 -0.00090 -0.01118
O23 0.00448 0.00019 -0.00862
O24 -0.00744 -0.00061 0.00470
O25 0.05745 0.07363 0.23221
O26 0.00071 0.00408 -0.00611
Al1 0.00665 0.00595 -0.00047
Al2 0.00587 0.00291 0.00553
Al3 -0.00408 -0.00012 0.00049
Al4 -0.00039 0.00118 -0.00191
Zn1 -0.00564 -0.00117 0.00983
Zn2 0.00078 -0.00355 0.00223
W1 -0.00162 -0.00235 0.01251
W2 0.02702 -0.01425 -0.05510
W3 0.00459 -0.00225 0.00829
W4 0.00711 0.00088 0.01002
W5 -0.06785 -0.07501 -0.07628
W6 -0.01996 0.03799 -0.05301

O26 moved by 0.01500 0.00000 0.00000
O1 -0.00186 0.01291 -0.00522
O2 -0.00036 0.00142 0.00235
O3 0.00424 -0.00199 -0.00062
O4 0.00210 0.00167 0.00086
O5 0.03353 0.02241 0.01289
O6 0.01375 -0.01464 0.00043
O7 -0.00253 -0.00031 0.00343
O8 -0.01072 0.02685 -0.02424
O9 0.02474 -0.01092 0.04223
O10 0.00035 -0.00217 0.00029
O11 -0.00026 0.00333 0.00051
O12 -0.02364 -0.01152 -0.00870
O13 0.03417 0.00833 -0.00690
O14 0.02862 -0.03216 0.01630
O15 -0.00204 -0.00180 -0.00306
O16 0.00263 0.00299 0.00260
O17 0.00287 0.00368 -0.00921
O18 0.00206 0.00200 0.00186
O19 0.02404 -0.00481 0.03790
O20 0.00357 -0.01131 0.01129
O21 0.00032 -0.00261 0.00120
O22 -0.00502 -0.00172 -0.00595
O23 0.03009 -0.01203 -0.07151
O24 0.00246 -0.00337 -0.00430
O25 -0.00357 0.00030 -0.00029
O26 -0.32964 -0.00018 0.07232
Al1 0.00182 -0.01898 0.00154
Al2 0.00493 0.01625 0.00356
Al3 -0.02549 0.00468 -0.00049
Al4 -0.01785 0.00189 -0.00692
Zn1 -0.01870 -0.00020 0.00164
Zn2 0.00114 -0.00732 0.00376
W1 0.18421 -0.00775 0.00218
W2 -0.00015 -0.00986 0.00904
W3 0.02841 0.04277 -0.02826
W4 0.00615 -0.00168 -0.04960
W5 0.00850 0.00357 -0.00161
W6 -0.00276 0.00226 -0.00125

O26 moved by -0.01500 0.00000 0.00000
O1 0.00200 -0.02402 0.01194
O2 0.00189 0.00214 -0.00413
O3 0.00401 0.00118 -0.00417
O4 0.00178 0.00138 0.00700
O5 -0.03639 -0.02164 -0.01512
O6 -0.01629 0.01640 -0.00188
O7 0.00609 -0.00179 -0.00684
O8 0.01198 -0.02199 0.02305
O9 -0.02866 0.00599 -0.04531
O10 0.00042 -0.00057 -0.00144
O11 0.00276 -0.00170 0.00232
O12 0.02548 0.01226 0.00649
O13 -0.03663 -0.00793 0.00933
O14 -0.03116 0.03039 -0.01375
O15 0.00039 0.00024 0.00190
O16 -0.00044 -0.00179 0.00008
O17 -0.00059 -0.00136 0.00401
O18 -0.00061 0.00104 -0.00397
O19 -0.02817 0.00573 -0.04239
O20 -0.00744 0.02092 -0.01740
O21 -0.00457 -0.00744 0.00590
O22 0.00327 0.00014 0.00364
O23 -0.02367 0.01301 0.06419
O24 -0.00460 0.00334 0.00391
O25 0.00259 0.00019 -0.00116
O26 0.34669 -0.00199 -0.08340
Al1 0.00029 0.01759 0.00160
Al2 -0.00452 -0.01590 -0.00497
Al3 0.01588 -0.00763 0.00012
Al4 0.01905 -0.00013 0.00379
Zn1 0.01564 -0.00192 0.00645
Zn2 -0.00287 0.00188 -0.00644
W1 -0.20100 0.01637 0.00993
W2 -0.00093 -0.00007 -0.00455
W3 -0.01883 -0.04642 0.03544
W4 0.00088 0.01209 0.04716
W5 -0.00854 -0.00300 0.00818
W6 -0.00510 0.00501 0.00055

O26 moved by 0.00727 0.01312 0.00001
O1 0.00472 0.01742 -0.00337
O2 0.00198 0.00025 0.00361
O3 0.00352 -0.00035 -0.00092
O4 0.00302 0.00224 0.00198
O5 0.02112 0.00602 0.00203
O6 -0.00710 -0.00024 0.00097
O7 -0.00064 -0.00120 0.00240
O8 0.01503 0.02386 -0.04512
O9 -0.00058 -0.02190 0.00717
O10 -0.00024 -0.00030 0.00120
O11 0.00067 0.00392 -0.00052
O12 -0.03032 0.00841 0.03369
O13 0.02456 0.00092 -0.00734
O14 -0.00272 -0.01337 0.01054
O15 0.00307 0.01729 0.00202
O16 0.00080 0.00244 0.00171
O17 0.00148 0.00099 -0.00516
O18 0.00238 0.00132 -0.00089
O19 0.02768 -0.00118 0.04859
O20 -0.00934 0.01630 -0.01731
O21 -0.00093 -0.00315 0.00051
O22 -0.00302 -0.00365 -0.00234
O23 0.01909 0.00065 -0.03499
O24 0.00168 -0.00035 -0.00207
O25 -0.00272 0.00163 -0.00310
O26 -0.16427 -0.14210 0.00087
Al1 -0.00602 -0.01442 0.00338
Al2 0.01040 0.00023 -0.00128
Al3 -0.01130 0.00734 -0.00154
Al4 -0.00722 -0.00578 -0.00290
Zn1 -0.00972 0.00658 0.00193
Zn2 -0.00130 -0.00351 0.00614
W1 0.07178 0.04156 0.00903
W2 -0.00124 -0.00777 0.00595
W3 0.03540 -0.00278 0.02640
W4 0.00968 0.05734 -0.04095
W5 0.00369 0.00518 -0.00074
W6 -0.00296 0.00015 0.00046

O26 moved by -0.00727 -0.01312 -0.00001
O1 -0.00428 -0.02782 0.01011
O2 -0.00053 0.00332 -0.00544
O3 0.00474 -0.00051 -0.00380
O4 0.00086 0.00078 0.00581
O5 -0.02357 -0.00449 -0.00381
O6 0.00439 0.00245 -0.00244
O7 0.00417 -0.00094 -0.00576
O8 -0.01466 -0.01911 0.04509
O9 -0.00375 0.01698 -0.01123
O10 0.00101 -0.00241 -0.00228
O11 0.00179 -0.00229 0.00343
O12 0.03110 -0.00754 -0.03496
O13 -0.02709 -0.00093 0.00967
O14 0.00104 0.01054 -0.00758
O15 -0.00465 -0.01969 -0.00327
O16 0.00142 -0.00117 0.00101
O17 0.00080 0.00133 -0.00002
O18 -0.00098 0.00175 -0.00110
O19 -0.03123 0.00232 -0.05156
O20 0.00555 -0.00710 0.01150
O21 -0.00336 -0.00677 0.00646
O22 0.00116 0.00208 -0.00002
O23 -0.01183 -0.00042 0.02519
O24 -0.00374 0.00020 0.00155
O25 0.00168 -0.00112 0.00158
O26 0.16182 0.13925 -0.00648
Al1 0.00825 0.01270 -0.00016
Al2 -0.00966 0.00049 -0.00008
Al3 0.00143 -0.01025 0.00102
Al4 0.00802 0.00773 -0.00048
Zn1 0.00632 -0.00856 0.00624
Zn2 -0.00033 -0.00211 -0.00885
W1 -0.07067 -0.03426 -0.00320
W2 0.00009 -0.00210 -0.00137
W3 -0.02626 -0.00069 -0.01954
W4 -0.00060 -0.04404 0.03872
W5 -0.00355 -0.00460 0.00726
W6 -0.00481 0.00699 -0.00120

O26 moved by 0.00228 0.00134 0.01477
O1 -0.00201 0.00111 -0.00606
O2 0.00417 0.00075 0.00567
O3 0.00336 -0.00058 -0.00128
O4 0.00213 0.00127 0.00337
O5 0.00732 0.00007 -0.00678
O6 -0.00224 0.00612 -0.00841
O7 0.00048 0.00004 0.00293
O8 -0.01539 -0.01612 0.01831
O9 0.02694 -0.01068 0.02870
O10 0.00172 -0.00094 0.00401
O11 0.00105 -0.00121 0.00443
O12 -0.02112 0.02924 0.03599
O13 0.00034 -0.00395 -0.00545
O14 0.00699 -0.00054 -0.00656
O15 -0.00194 0.00617 -0.00494
O16 0.00154 0.00132 0.00161
O17 -0.00133 -0.00143 0.00267
O18 0.00113 0.00136 -0.00060
O19 0.00484 -0.00245 0.01317
O20 -0.00314 0.00469 -0.00360
O21 -0.00133 -0.00572 0.00638
O22 0.00035 -0.00048 0.00345
O23 0.00788 0.00030 -0.01382
O24 -0.00214 -0.00076 0.00196
O25 0.00040 -0.00314 0.00498
O26 0.02529 -0.05197 -0.21343
Al1 -0.00279 -0.00657 0.00373
Al2 0.00731 0.00208 -0.00776
Al3 -0.00362 -0.00215 -0.00006
Al4 -0.00069 0.00072 -0.00211
Zn1 -0.00655 -0.00203 -0.00041
Zn2 -0.00011 -0.00427 -0.00591
W1 -0.06650 0.01560 0.09419
W2 0.00046 -0.00062 -0.00673
W3 0.00911 -0.00433 0.04000
W4 0.02585 0.03997 0.03460
W5 -0.00321 0.00359 -0.00976
W6 -0.00450 0.00555 -0.00640

O26 moved by -0.00228 -0.00134 -0.01477
O1 0.00223 -0.01225 0.01286
O2 -0.00283 0.00277 -0.00767
O3 0.00489 -0.00027 -0.00344
O4 0.00176 0.00178 0.00450
O5 -0.00932 0.00144 0.00512
O6 -0.00042 -0.00396 0.00696
O7 0.00308 -0.00216 -0.00632
O8 0.01559 0.02048 -0.01891
O9 -0.02984 0.00566 -0.03142
O10 -0.00095 -0.00175 -0.00510
O11 0.00144 0.00286 -0.00158
O12 0.02174 -0.02713 -0.03665
O13 -0.00355 0.00391 0.00798
O14 -0.00885 -0.00224 0.00971
O15 0.00032 -0.00820 0.00379
O16 0.00071 -0.00005 0.00118
O17 0.00371 0.00380 -0.00796
O18 0.00021 0.00173 -0.00134
O19 -0.00921 0.00334 -0.01737
O20 -0.00074 0.00469 -0.00236
O21 -0.00291 -0.00420 0.00059
O22 -0.00222 -0.00112 -0.00587
O23 -0.00059 0.00034 0.00412
O24 0.00008 0.00063 -0.00252
O25 -0.00144 0.00379 -0.00665
O26 -0.02538 0.05272 0.21103
Al1 0.00514 0.00501 -0.00071
Al2 -0.00651 -0.00137 0.00640
Al3 -0.00633 -0.00084 -0.00058
Al4 0.00159 0.00128 -0.00139
Zn1 0.00313 -0.00018 0.00861
Zn2 -0.00152 -0.00131 0.00322
W1 0.06775 -0.01004 -0.09009
W2 -0.00171 -0.00938 0.01142
W3 -0.00032 0.00150 -0.03342
W4 -0.01875 -0.02971 -0.03822
W5 0.00344 -0.00310 0.01648
W6 -0.00331 0.00152 0.00569

Al1 moved by 0.01500 0.00000 0.00000
O1 0.03858 0.00427 -0.01226
O2 0.03152 0.00104 -0.00544
O3 -0.01416 -0.00382 0.00720
O4 0.03636 -0.00662 0.00480
O5 0.03017 -0.00023 0.00352
O6 -0.02032 -0.00368 0.00942
O7 0.00251 -0.00219 0.00067
O8 0.00706 -0.00525 -0.00399
O9 -0.00630 -0.02212 -0.00443
O10 -0.00364 -0.01674 -0.00392
O11 0.00888 -0.00738 -0.00089
O12 -0.00041 0.00018 0.00323
O13 0.00517 0.00098 -0.00395
O14 -0.00629 0.00726 0.00015
O15 0.00885 -0.01366 -0.02047
O16 0.00525 -0.01545 -0.01979
O17 -0.00349 0.01008 -0.00415
O18 0.00774 0.00161 -0.00597
O19 0.00503 0.00229 0.00356
O20 -0.00672 0.00963 -0.00943
O21 -0.00546 -0.00088 -0.00578
O22 0.00362 0.00067 0.00369
O23 0.00345 0.00156 -0.00251
O24 -0.00232 0.00126 0.00207
O25 -0.00370 -0.01239 -0.00465
O26 0.00146 -0.00738 -0.00366
Al1 -0.21004 0.02695 0.04256
Al2 0.00455 -0.00204 -0.00132
Al3 0.02443 -0.03542 -0.00680
Al4 0.03242 -0.03806 -0.00879
Zn1 0.00081 -0.00193 0.00397
Zn2 -0.00472 -0.00421 0.00126
W1 -0.01520 -0.00263 -0.00655
W2 -0.01588 -0.01057 -0.00843
W3 0.04832 0.03534 0.04601
W4 -0.01618 0.03316 -0.02113
W5 -0.01267 0.03334 -0.01308
W6 0.04139 0.04302 0.04532

Al1 moved by -0.01500 0.00000 0.00000
O1 -0.03851 -0.01671 0.02046
O2 -0.02975 0.00356 0.00254
O3 0.02225 0.00300 -0.01176
O4 -0.03260 0.00936 0.00286
O5 -0.03211 0.00204 -0.00505
O6 0.01787 0.00577 -0.01111
O7 0.00105 0.00006 -0.00411
O8 -0.00640 0.00997 0.00314
O9 0.00240 0.01731 0.00078
O10 0.00438 0.01411 0.00279
O11 -0.00649 0.00910 0.00379
O12 0.00159 0.00092 -0.00483
O13 -0.00834 -0.00095 0.00647
O14 0.00435 -0.00989 0.00285
O15 -0.00579 0.01077 0.02200
O16 -0.00771 0.01769 0.01983
O17 0.00582 -0.00786 -0.00098
O18 -0.00643 0.00147 0.00404
O19 -0.00942 -0.00136 -0.00797
O20 0.00286 -0.00024 0.00345
O21 0.00122 -0.00910 0.01283
O22 -0.00547 -0.00227 -0.00605
O23 0.00382 -0.00085 -0.00670
O24 0.00023 -0.00138 -0.00260
O25 0.00269 0.01308 0.00315
O26 -0.00006 0.00978 0.00308
Al1 0.21232 -0.02821 -0.03979
Al2 -0.00388 0.00259 -0.00007
Al3 -0.03468 0.03322 0.00625
Al4 -0.03109 0.03914 0.00535
Zn1 -0.00415 -0.00020 0.00420
Zn2 0.00310 -0.00132 -0.00400
W1 0.01670 0.00793 0.01092
W2 0.01487 0.00085 0.01322
W3 -0.03965 -0.03742 -0.03905
W4 0.02157 -0.02480 0.01685
W5 0.01280 -0.03309 0.01982
W6 -0.04930 -0.03608 -0.04655

Al1 moved by 0.00727 0.01312 0.00001
O1 0.05062 0.01840 -0.01929
O2 0.03938 0.00977 -0.00847
O3 -0.00006 -0.00164 0.00120
O4 -0.00377 0.02680 0.00806
O5 -0.00808 0.01533 -0.00207
O6 -0.00571 -0.00025 0.00220
O7 -0.01644 -0.01178 0.00037
O8 -0.00423 0.00328 -0.00478
O9 -0.00627 -0.01782 -0.00135
O10 -0.00107 -0.01238 0.00173
O11 -0.00348 0.00135 -0.00268
O12 -0.01602 -0.00872 0.00294
O13 0.01310 -0.00972 -0.00374
O14 -0.00180 -0.00576 0.00204
O15 0.00352 0.01882 -0.00459
O16 0.00349 0.01692 -0.00357
O17 -0.00027 -0.00371 -0.00239
O18 0.01483 -0.00716 -0.00553
O19 0.00554 0.00242 0.00652
O20 -0.00395 0.00596 -0.00657
O21 -0.00351 -0.00336 -0.00125
O22 0.00451 0.00157 0.00803
O23 0.00849 -0.00281 -0.01315
O24 0.00432 -0.00408 -0.00814
O25 -0.01474 -0.01358 -0.00591
O26 -0.01492 -0.00762 -0.00421
Al1 -0.07690 -0.24778 0.03414
Al2 -0.00061 0.00377 -0.00111
Al3 -0.02613 -0.00338 -0.00649
Al4 -0.02418 -0.00111 -0.00867
Zn1 -0.00337 0.00194 0.00384
Zn2 -0.00323 -0.00798 0.00033
W1 0.02613 0.04617 0.04282
W2 0.02149 0.03734 0.04332
W3 0.03040 0.01027 0.02495
W4 -0.00620 0.06640 -0.04708
W5 -0.00306 0.06565 -0.04086
W6 0.02225 0.01843 0.01948

Al1 moved by -0.00727 -0.01312 -0.00001
O1 -0.05342 -0.03362 0.03142
O2 -0.03539 -0.00291 0.00265
O3 0.00826 0.00075 -0.00593
O4 0.00870 -0.02593 -0.00195
O5 0.00530 -0.01187 0.00180
O6 0.00315 0.00240 -0.00370
O7 0.01989 0.00959 -0.00376
O8 0.00479 0.00158 0.00399
O9 0.00236 0.01316 -0.00227
O10 0.00183 0.00962 -0.00288
O11 0.00597 0.00024 0.00554
O12 0.01729 0.00987 -0.00457
O13 -0.01632 0.00977 0.00626
O14 -0.00008 0.00304 0.00097
O15 -0.00483 -0.02077 0.00371
O16 -0.00152 -0.01575 0.00608
O17 0.00254 0.00602 -0.00275
O18 -0.01346 0.01021 0.00360
O19 -0.01004 -0.00152 -0.01102
O20 0.00013 0.00335 0.00067
O21 -0.00076 -0.00656 0.00821
O22 -0.00628 -0.00314 -0.01028
O23 -0.00120 0.00353 0.00391
O24 -0.00642 0.00395 0.00764
O25 0.01375 0.01412 0.00448
O26 0.01631 0.01008 0.00356
Al1 0.07946 0.24698 -0.03222
Al2 0.00126 -0.00312 -0.00029
Al3 0.01631 0.00011 0.00590
Al4 0.02501 0.00341 0.00527
Zn1 0.00005 -0.00414 0.00434
Zn2 0.00157 0.00241 -0.00307
W1 -0.02469 -0.04054 -0.03799
W2 -0.02242 -0.04725 -0.03891
W3 -0.02192 -0.01272 -0.01861
W4 0.01179 -0.05863 0.04347
W5 0.00310 -0.06475 0.04699
W6 -0.03001 -0.01097 -0.02018

Al1 moved by 0.00228 0.00134 0.01477
O1 -0.03113 -0.01897 0.04376
O2 -0.01580 0.00562 0.02550
O3 -0.00405 -0.00411 0.00776
O4 -0.00758 0.01918 0.03681
O5 -0.01049 0.00736 0.02540
O6 -0.01042 -0.00317 0.00996
O7 0.00394 -0.00473 -0.01183
O8 0.00009 0.00046 -0.01387
O9 -0.00719 -0.00401 -0.00953
O10 -0.00537 -0.00247 -0.01197
O11 -0.00103 0.00001 -0.00892
O12 0.00538 -0.00115 -0.01238
O13 -0.00801 0.00293 0.01775
O14 -0.00095 -0.00795 0.00891
O15 -0.00033 -0.00113 0.01844
O16 -0.00209 -0.00188 0.01874
O17 0.00041 -0.00651 0.00457
O18 -0.00670 0.00430 0.01394
O19 -0.00967 -0.00140 -0.01770
O20 -0.00642 0.01136 -0.01486
O21 -0.00448 0.00279 -0.01114
O22 -0.00698 -0.00419 -0.01839
O23 0.00915 -0.00143 -0.02148
O24 0.00627 -0.00332 -0.01536
O25 -0.00046 -0.00068 -0.00016
O26 -0.00086 0.00146 0.00103
Al1 0.01238 -0.00768 -0.23120
Al2 0.00148 -0.00088 0.02946
Al3 -0.00762 -0.00787 -0.04723
Al4 -0.00286 -0.00592 -0.05054
Zn1 0.00020 -0.00364 0.02441
Zn2 -0.00328 -0.00293 0.01997
W1 0.01198 0.04132 0.03131
W2 0.00736 0.03408 0.03722
W3 0.03811 0.01535 0.03422
W4 0.01593 -0.03312 0.02762
W5 0.00922 -0.03761 0.02669
W6 0.03192 0.02054 0.03315

Al1 moved by -0.00228 -0.00134 -0.01477
O1 0.02979 0.00558 -0.03529
O2 0.01835 -0.00055 -0.02862
O3 0.01230 0.00327 -0.01248
O4 0.01249 -0.01886 -0.03042
O5 0.00777 -0.00380 -0.02592
O6 0.00779 0.00528 -0.01147
O7 -0.00039 0.00259 0.00837
O8 0.00038 0.00426 0.01306
O9 0.00328 -0.00074 0.00594
O10 0.00612 -0.00022 0.01078
O11 0.00359 0.00174 0.01177
O12 -0.00418 0.00226 0.01082
O13 0.00481 -0.00289 -0.01524
O14 -0.00096 0.00519 -0.00589
O15 0.00110 -0.00122 -0.01808
O16 0.00191 0.00352 -0.01752
O17 0.00189 0.00886 -0.00974
O18 0.00803 -0.00123 -0.01584
O19 0.00525 0.00234 0.01329
O20 0.00258 -0.00203 0.00896
O21 0.00023 -0.01272 0.01809
O22 0.00515 0.00257 0.01603
O23 -0.00188 0.00213 0.01228
O24 -0.00836 0.00321 0.01482
O25 -0.00056 0.00126 -0.00139
O26 0.00223 0.00101 -0.00157
Al1 -0.00976 0.00739 0.23416
Al2 -0.00080 0.00150 -0.03087
Al3 -0.00208 0.00473 0.04668
Al4 0.00357 0.00809 0.04709
Zn1 -0.00353 0.00146 -0.01622
Zn2 0.00161 -0.00258 -0.02273
W1 -0.01035 -0.03547 -0.02684
W2 -0.00844 -0.04431 -0.03257
W3 -0.02923 -0.01755 -0.02781
W4 -0.01056 0.04111 -0.03175
W5 -0.00902 0.03824 -0.02001
W6 -0.04004 -0.01343 -0.03384

Al2 moved by 0.01500 0.00000 0.00000
O1 -0.00292 -0.00926 0.00876
O2 -0.00123 0.00994 -0.00769
O3 0.00763 -0.00329 -0.01027
O4 0.00488 0.00928 0.01208
O5 -0.00030 0.00250 -0.00266
O6 0.00280 0.00283 -0.00452
O7 -0.01721 -0.00605 -0.00463
O8 0.00034 0.00526 0.00106
O9 -0.00227 0.00885 0.00071
O10 0.02736 0.00939 0.00278
O11 -0.01278 0.00936 0.00000
O12 0.04128 0.00419 -0.01229
O13 -0.00622 0.00352 0.00640
O14 0.00154 -0.00033 -0.00117
O15 -0.00444 -0.00309 -0.00461
O16 -0.00329 -0.00267 -0.00519
O17 0.00312 -0.00685 0.00615
O18 0.00732 0.00102 -0.00633
O19 -0.01350 0.00057 -0.00702
O20 0.01555 0.00413 -0.00392
O21 -0.00270 -0.01514 0.00854
O22 0.01237 -0.00442 -0.00811
O23 0.03700 -0.00469 -0.02266
O24 0.01795 -0.00198 0.00286
O25 -0.01824 -0.00015 -0.00357
O26 0.00542 0.01009 0.00520
Al1 0.00539 -0.00414 0.00234
Al2 -0.21275 0.00969 0.00665
Al3 -0.01165 -0.00138 -0.00010
Al4 -0.00428 0.00357 0.00137
Zn1 0.01474 0.00960 0.00404
Zn2 -0.00315 -0.00649 -0.00631
W1 -0.05078 -0.01132 0.01669
W2 0.05942 -0.00960 -0.04247
W3 0.01218 -0.02557 0.01942
W4 0.04636 -0.00442 -0.02684
W5 0.02282 -0.01658 0.05163
W6 0.02231 0.03364 0.02373

Al2 moved by -0.01500 0.00000 0.00000
O1 0.00317 -0.00198 -0.00185
O2 0.00267 -0.00636 0.00584
O3 0.00060 0.00243 0.00550
O4 -0.00100 -0.00629 -0.00430
O5 -0.00164 -0.00103 0.00089
O6 -0.00538 -0.00070 0.00301
O7 0.02084 0.00395 0.00112
O8 0.00020 -0.00043 -0.00183
O9 -0.00161 -0.01350 -0.00430
O10 -0.02477 -0.01043 -0.00142
O11 0.01535 -0.00780 0.00281
O12 -0.03721 -0.00416 0.00720
O13 0.00300 -0.00352 -0.00388
O14 -0.00346 -0.00241 0.00423
O15 0.00278 0.00104 0.00339
O16 0.00559 0.00392 0.00800
O17 -0.00081 0.00922 -0.01142
O18 -0.00600 0.00207 0.00435
O19 0.00921 0.00039 0.00280
O20 -0.01949 0.00578 -0.00250
O21 -0.00157 0.00527 -0.00162
O22 -0.01399 0.00272 0.00599
O23 -0.03069 0.00416 0.01250
O24 -0.02477 0.00222 0.00046
O25 0.01728 0.00073 0.00203
O26 -0.00403 -0.00761 -0.00578
Al1 -0.00304 0.00267 0.00070
Al2 0.21508 -0.00906 -0.01056
Al3 0.00177 -0.00165 -0.00043
Al4 0.00525 -0.00157 -0.00474
Zn1 -0.01824 -0.01204 0.00410
Zn2 0.00152 0.00107 0.00356
W1 0.05241 0.01703 -0.01182
W2 -0.06110 -0.00024 0.04781
W3 -0.00360 0.02334 -0.01301
W4 -0.04106 0.01242 0.02235
W5 -0.02297 0.01686 -0.04479
W6 -0.03021 -0.02651 -0.02432

Al2 moved by 0.00727 0.01312 0.00001
O1 -0.00007 -0.00493 0.00428
O2 0.00131 0.00627 -0.00134
O3 0.00614 -0.00184 -0.01031
O4 0.00334 0.00599 0.00784
O5 -0.00366 -0.00416 -0.00661
O6 -0.00764 -0.00181 0.00503
O7 -0.00053 0.00112 -0.00319
O8 0.01459 -0.00732 -0.00569
O9 -0.00516 -0.01187 -0.00402
O10 0.02017 0.03426 0.00180
O11 -0.00965 0.00462 0.00020
O12 0.01790 0.01905 0.00096
O13 -0.00433 0.00026 0.00176
O14 -0.00170 0.00650 -0.00426
O15 0.00383 0.00215 0.00407
O16 -0.00599 -0.00383 -0.00423
O17 0.00158 -0.00303 0.00120
O18 -0.00052 0.00636 -0.00064
O19 -0.00620 0.00244 -0.00330
O20 0.01157 0.01619 0.01005
O21 -0.00684 -0.01836 0.00959
O22 0.01738 0.02994 0.01284
O23 0.03047 0.00641 -0.03046
O24 0.01111 0.01445 -0.00004
O25 -0.00629 0.01194 -0.00592
O26 0.01699 -0.00242 0.00246
Al1 0.00119 0.00215 0.00077
Al2 -0.09474 -0.15861 -0.01303
Al3 -0.00138 0.00492 -0.00274
Al4 0.00139 -0.00637 0.00041
Zn1 0.01831 0.00988 0.00162
Zn2 -0.00135 0.01837 -0.00268
W1 -0.05078 0.01436 0.06293
W2 0.02216 -0.01397 -0.01481
W3 -0.01620 0.03304 -0.02575
W4 0.01288 0.00277 -0.01200
W5 -0.01905 -0.05558 -0.00819
W6 0.02981 0.04063 0.03144

Al2 moved by -0.00727 -0.01312 -0.00001
O1 0.00034 -0.00626 0.00260
O2 0.00013 -0.00266 -0.00052
O3 0.00210 0.00097 0.00554
O4 0.00056 -0.00293 0.00003
O5 0.00168 0.00559 0.00480
O6 0.00505 0.00392 -0.00652
O7 0.00404 -0.00326 -0.00025
O8 -0.01410 0.01216 0.00495
O9 0.00129 0.00709 0.00042
O10 -0.01649 -0.03475 0.00068
O11 0.01208 -0.00296 0.00262
O12 -0.01718 -0.01783 -0.00208
O13 0.00114 -0.00026 0.00078
O14 -0.00026 -0.00925 0.00735
O15 -0.00546 -0.00417 -0.00526
O16 0.00827 0.00507 0.00701
O17 0.00074 0.00533 -0.00637
O18 0.00189 -0.00327 -0.00135
O19 0.00183 -0.00154 -0.00108
O20 -0.01603 -0.00576 -0.01688
O21 0.00256 0.00855 -0.00285
O22 -0.01860 -0.03310 -0.01413
O23 -0.02591 -0.00926 0.01879
O24 -0.01355 -0.01438 -0.00016
O25 0.00524 -0.01136 0.00440
O26 -0.01571 0.00485 -0.00302
Al1 0.00115 -0.00369 0.00224
Al2 0.09622 0.16077 0.00988
Al3 -0.00854 -0.00791 0.00216
Al4 -0.00048 0.00835 -0.00382
Zn1 -0.02197 -0.01208 0.00656
Zn2 -0.00014 -0.02418 0.00001
W1 0.05289 -0.00857 -0.05865
W2 -0.02323 0.00405 0.01943
W3 0.02467 -0.03512 0.03196
W4 -0.00772 0.00536 0.00791
W5 0.01905 0.05604 0.01461
W6 -0.03750 -0.03355 -0.03176

Al2 moved by 0.00228 0.00134 0.01477
O1 0.00111 0.00247 -0.00960
O2 -0.00105 0.01410 -0.01616
O3 0.00951 -0.00173 -0.01863
O4 -0.00308 -0.00665 -0.01373
O5 -0.00779 -0.01154 -0.02029
O6 0.00818 0.00425 -0.01521
O7 -0.00228 0.00269 0.00353
O8 -0.00118 -0.00235 0.00672
O9 0.00359 0.00046 0.00413
O10 0.01993 0.01605 0.03387
O11 -0.00380 -0.00190 0.00340
O12 -0.01209 0.00454 0.03341
O13 0.00680 -0.00502 -0.01599
O14 -0.00693 0.00449 -0.01432
O15 -0.00821 -0.00740 -0.01750
O16 -0.00871 -0.00554 -0.01687
O17 -0.00151 0.01041 -0.01656
O18 0.00972 -0.00002 -0.02017
O19 0.00063 0.00133 0.00457
O20 0.00240 0.00441 0.01400
O21 -0.00271 -0.01597 0.01583
O22 -0.00108 -0.00650 0.01509
O23 0.01470 -0.00411 0.00642
O24 -0.00699 0.00579 0.02211
O25 -0.00471 -0.00085 -0.00732
O26 0.00702 -0.00123 -0.00692
Al1 0.00098 -0.00097 0.03178
Al2 -0.02517 -0.03255 -0.27786
Al3 -0.00577 -0.00434 0.03158
Al4 0.00170 0.00090 0.03237
Zn1 0.00348 0.00023 -0.02282
Zn2 -0.00235 -0.00369 -0.02598
W1 -0.00688 0.05024 0.07872
W2 -0.02056 -0.00638 0.03356
W3 0.01569 -0.02516 0.03514
W4 -0.03078 0.00467 0.02334
W5 0.03417 -0.02659 0.07006
W6 0.02409 0.04346 0.03636

Al2 moved by -0.00228 -0.00134 -0.01477
O1 -0.00086 -0.01368 0.01647
O2 0.00247 -0.01050 0.01433
O3 -0.00132 0.00082 0.01391
O4 0.00699 0.00970 0.02162
O5 0.00581 0.01302 0.01848
O6 -0.01077 -0.00215 0.01369
O7 0.00580 -0.00480 -0.00695
O8 0.00173 0.00721 -0.00751
O9 -0.00751 -0.00520 -0.00776
O10 -0.01496 -0.01546 -0.03039
O11 0.00624 0.00353 -0.00056
O12 0.01622 -0.00447 -0.03780
O13 -0.00997 0.00504 0.01849
O14 0.00499 -0.00714 0.01733
O15 0.00658 0.00537 0.01628
O16 0.01101 0.00680 0.01970
O17 0.00384 -0.00809 0.01142
O18 -0.00841 0.00316 0.01822
O19 -0.00504 -0.00045 -0.00897
O20 -0.00711 0.00682 -0.02115
O21 -0.00157 0.00603 -0.00891
O22 -0.00020 0.00392 -0.01655
O23 -0.00863 0.00304 -0.01716
O24 0.00331 -0.00581 -0.02179
O25 0.00365 0.00143 0.00583
O26 -0.00569 0.00370 0.00631
Al1 0.00135 -0.00057 -0.02877
Al2 0.02125 0.03273 0.27574
Al3 -0.00418 0.00132 -0.03216
Al4 -0.00080 0.00113 -0.03577
Zn1 -0.00679 -0.00237 0.03105
Zn2 0.00070 -0.00180 0.02323
W1 0.00876 -0.04562 -0.07486
W2 0.01929 -0.00357 -0.02894
W3 -0.00719 0.02316 -0.02877
W4 0.03614 0.00345 -0.02748
W5 -0.03334 0.02648 -0.06289
W6 -0.03172 -0.03617 -0.03693

Al3 moved by 0.01500 0.00000 0.00000
O1 -0.00258 0.00174 0.00048
O2 -0.00644 0.00546 0.00279
O3 0.00790 -0.00484 -0.00463
O4 0.00541 0.01172 0.00765
O5 0.02136 -0.03146 -0.00719
O6 0.02559 0.03590 -0.01504
O7 -0.01862 -0.00592 -0.00228
O8 -0.01877 0.01246 -0.00088
O9 -0.00338 0.00648 0.00387
O10 -0.00058 -0.00256 0.00499
O11 -0.00984 0.01388 -0.00161
O12 -0.00947 -0.00355 -0.00269
O13 0.01749 -0.00423 -0.00172
O14 0.00011 -0.01234 -0.00031
O15 -0.01013 -0.00110 -0.00487
O16 0.03537 -0.00100 0.00667
O17 0.06321 0.00703 0.02969
O18 -0.01538 -0.00837 0.02403
O19 -0.00395 0.00117 -0.00063
O20 0.00010 -0.00306 0.00453
O21 -0.00097 -0.00828 0.00658
O22 0.00090 0.00091 0.00568
O23 0.00850 -0.00223 -0.01346
O24 0.00846 -0.00028 -0.00948
O25 -0.01258 -0.00009 0.00025
O26 -0.01997 0.00540 0.00384
Al1 0.03091 -0.04178 -0.00219
Al2 -0.00638 0.00813 -0.00119
Al3 -0.26126 0.03005 -0.02944
Al4 -0.01597 0.02017 0.00299
Zn1 -0.00566 0.00022 0.00472
Zn2 -0.00033 -0.00729 -0.00213
W1 0.05477 0.04058 0.05232
W2 0.02082 -0.05662 0.04642
W3 0.05665 0.00386 -0.04319
W4 0.02618 -0.01254 -0.01552
W5 0.05199 0.00091 -0.03746
W6 -0.01340 0.00147 -0.01156

Al3 moved by -0.01500 0.00000 0.00000
O1 0.00282 -0.01286 0.00639
O2 0.00788 -0.00202 -0.00447
O3 0.00024 0.00398 -0.00002
O4 -0.00153 -0.00867 0.00022
O5 -0.01780 0.03178 0.00872
O6 -0.02942 -0.03629 0.01595
O7 0.02210 0.00375 -0.00111
O8 0.01922 -0.00758 0.00007
O9 -0.00054 -0.01123 -0.00750
O10 0.00134 -0.00018 -0.00608
O11 0.01230 -0.01229 0.00444
O12 0.01059 0.00459 0.00105
O13 -0.02064 0.00403 0.00421
O14 -0.00205 0.00962 0.00328
O15 0.00846 -0.00087 0.00362
O16 -0.03318 0.00192 -0.00412
O17 -0.06470 -0.00252 -0.03979
O18 0.01764 0.01192 -0.02646
O19 -0.00049 -0.00027 -0.00379
O20 -0.00393 0.01238 -0.01045
O21 -0.00330 -0.00163 0.00037
O22 -0.00273 -0.00247 -0.00801
O23 -0.00119 0.00293 0.00414
O24 -0.01055 0.00012 0.00900
O25 0.01157 0.00059 -0.00178
O26 0.02140 -0.00297 -0.00453
Al1 -0.02821 0.03952 0.00518
Al2 0.00705 -0.00750 -0.00022
Al3 0.24902 -0.03121 0.02845
Al4 0.01673 -0.01826 -0.00638
Zn1 0.00232 -0.00240 0.00344
Zn2 -0.00132 0.00173 -0.00060
W1 -0.05289 -0.03490 -0.04719
W2 -0.02190 0.04699 -0.04199
W3 -0.04801 -0.00623 0.04990
W4 -0.02041 0.02075 0.01139
W5 -0.05168 -0.00014 0.04369
W6 0.00590 0.00590 0.01102

Al3 moved by 0.00727 0.01312 0.00001
O1 0.00521 -0.01636 0.00805
O2 -0.00321 0.01342 -0.00356
O3 -0.00247 -0.00968 -0.00264
O4 0.00704 -0.00274 0.00654
O5 0.00915 0.00824 0.00130
O6 0.02941 0.07113 -0.02937
O7 -0.00783 -0.00460 0.00265
O8 -0.01612 0.01373 0.00198
O9 0.00099 0.01810 0.00395
O10 -0.00342 -0.01528 -0.00028
O11 0.00454 -0.00514 -0.00235
O12 0.00686 0.00102 -0.00532
O13 0.02025 0.04357 0.00558
O14 -0.00645 -0.00514 -0.00351
O15 -0.01473 -0.00934 -0.00782
O16 -0.00297 0.02068 0.00036
O17 0.00877 0.01374 0.00038
O18 -0.03833 0.00241 0.03689
O19 -0.00451 -0.00138 -0.00915
O20 0.00104 -0.00699 0.00827
O21 -0.00337 -0.00161 -0.00234
O22 0.00273 0.00269 0.00766
O23 0.00490 0.00105 -0.00879
O24 0.00113 -0.00146 0.00021
O25 -0.00871 -0.01160 -0.00007
O26 -0.00394 0.00908 -0.00018
Al1 -0.01456 -0.00548 -0.00262
Al2 -0.00283 0.01043 -0.00402
Al3 -0.10042 -0.22538 -0.00679
Al4 0.01110 0.05777 -0.00256
Zn1 -0.00231 -0.00690 0.00491
Zn2 -0.00263 -0.00689 -0.00203
W1 0.02978 0.00536 0.03004
W2 -0.00545 -0.00207 -0.00397
W3 0.06516 -0.00374 -0.05321
W4 -0.03198 0.00817 0.02840
W5 0.05326 -0.00551 -0.03771
W6 0.01501 0.04671 0.04118

Al3 moved by -0.00727 -0.01312 -0.00001
O1 -0.00499 0.00520 -0.00121
O2 0.00461 -0.00984 0.00172
O3 0.01057 0.00884 -0.00190
O4 -0.00306 0.00586 0.00142
O5 -0.01081 -0.00670 -0.00276
O6 -0.03690 -0.07437 0.03417
O7 0.01121 0.00243 -0.00605
O8 0.01662 -0.00888 -0.00277
O9 -0.00486 -0.02292 -0.00769
O10 0.00416 0.01257 -0.00079
O11 -0.00210 0.00681 0.00517
O12 -0.00567 0.00011 0.00374
O13 -0.02455 -0.04039 -0.00084
O14 0.00442 0.00261 0.00638
O15 0.01319 0.00734 0.00660
O16 0.00595 -0.02144 0.00088
O17 -0.00559 -0.01152 -0.00480
O18 0.04062 0.00221 -0.03944
O19 0.00008 0.00227 0.00473
O20 -0.00488 0.01635 -0.01425
O21 -0.00089 -0.00834 0.00933
O22 -0.00454 -0.00424 -0.00994
O23 0.00236 -0.00031 -0.00043
O24 -0.00313 0.00136 -0.00079
O25 0.00760 0.01215 -0.00146
O26 0.00536 -0.00660 -0.00036
Al1 0.01680 0.00415 0.00567
Al2 0.00345 -0.00984 0.00262
Al3 0.09339 0.22467 -0.00139
Al4 -0.01008 -0.05473 -0.00080
Zn1 -0.00100 0.00475 0.00328
Zn2 0.00098 0.00132 -0.00072
W1 -0.02807 -0.00032 -0.02540
W2 0.00434 -0.00826 0.00884
W3 -0.05694 0.00150 0.06020
W4 0.03749 -0.00012 -0.03259
W5 -0.05265 0.00598 0.04395
W6 -0.02245 -0.03964 -0.04228

Al3 moved by 0.00228 0.00134 0.01477
O1 0.00515 -0.01256 0.01230
O2 0.00346 -0.00183 0.00811
O3 -0.00296 -0.00447 0.00522
O4 0.00934 0.01265 0.02252
O5 0.00567 -0.01223 0.02339
O6 -0.01422 -0.03154 0.03780
O7 -0.00469 -0.00558 -0.01271
O8 0.00508 0.00373 -0.01090
O9 -0.00186 -0.00592 -0.01252
O10 -0.00348 -0.00523 -0.00986
O11 -0.00055 0.00824 -0.00819
O12 0.00483 -0.00234 -0.01084
O13 0.00542 0.02112 0.03504
O14 -0.00124 -0.00844 0.00881
O15 0.00601 0.00313 0.01261
O16 -0.00766 0.01042 0.03038
O17 0.06002 0.00742 0.05632
O18 0.01585 0.01055 0.00939
O19 -0.00667 -0.00216 -0.01491
O20 -0.00532 0.01357 -0.01670
O21 -0.00442 0.00114 -0.01264
O22 -0.00350 -0.00345 -0.01519
O23 0.00836 -0.00248 -0.02446
O24 0.01165 0.00006 -0.02117
O25 -0.00255 -0.00107 -0.00134
O26 -0.00223 0.00121 0.00060
Al1 -0.00390 -0.00871 -0.04495
Al2 -0.00050 -0.00071 0.03100
Al3 -0.06693 -0.00917 -0.27621
Al4 0.00428 0.00730 -0.04490
Zn1 0.00035 -0.00174 0.02776
Zn2 -0.00434 -0.00349 0.01739
W1 0.03458 0.03215 0.03671
W2 0.01291 -0.05998 0.04741
W3 -0.03185 -0.01477 0.03339
W4 -0.02767 0.02551 0.02747
W5 -0.01516 0.00578 0.01713
W6 0.01880 0.03389 0.03679

Al3 moved by -0.00228 -0.00134 -0.01477
O1 -0.00489 0.00137 -0.00545
O2 -0.00203 0.00534 -0.00993
O3 0.01119 0.00364 -0.00992
O4 -0.00548 -0.00966 -0.01461
O5 -0.00495 0.01332 -0.02364
O6 0.01011 0.03199 -0.03860
O7 0.00828 0.00344 0.00926
O8 -0.00458 0.00111 0.01017
O9 -0.00196 0.00124 0.00893
O10 0.00425 0.00254 0.00873
O11 0.00303 -0.00664 0.01100
O12 -0.00366 0.00345 0.00927
O13 -0.00945 -0.01842 -0.03104
O14 -0.00070 0.00573 -0.00580
O15 -0.00764 -0.00513 -0.01383
O16 0.01059 -0.01148 -0.02910
O17 -0.06375 -0.00231 -0.06639
O18 -0.01426 -0.00738 -0.01181
O19 0.00225 0.00304 0.01052
O20 0.00151 -0.00428 0.01085
O21 0.00015 -0.01098 0.01958
O22 0.00162 0.00186 0.01282
O23 -0.00114 0.00317 0.01523
O24 -0.01375 -0.00023 0.02068
O25 0.00156 0.00161 -0.00019
O26 0.00356 0.00130 -0.00112
Al1 0.00609 0.00733 0.04796
Al2 0.00120 0.00137 -0.03243
Al3 0.06191 0.00479 0.27898
Al4 -0.00336 -0.00551 0.04146
Zn1 -0.00371 -0.00042 -0.01956
Zn2 0.00273 -0.00209 -0.02016
W1 -0.03248 -0.02658 -0.03210
W2 -0.01423 0.05052 -0.04306
W3 0.04034 0.01248 -0.02708
W4 0.03299 -0.01725 -0.03161
W5 0.01529 -0.00516 -0.01038
W6 -0.02654 -0.02712 -0.03753

Al4 moved by 0.01500 0.00000 0.00000
O1 -0.00724 -0.00271 0.00846
O2 -0.00153 0.01006 -0.00348
O3 0.02147 0.02550 -0.01111
O4 0.03188 -0.02678 -0.00218
O5 0.00555 0.01034 0.00292
O6 0.00174 -0.00343 -0.00330
O7 -0.01350 -0.00587 -0.00254
O8 -0.00938 0.01381 -0.00361
O9 -0.00562 -0.00521 0.00121
O10 0.00013 0.00509 0.00534
O11 -0.01827 0.01033 -0.00062
O12 -0.01631 -0.00380 -0.00074
O13 0.00016 -0.00097 0.01496
O14 0.06622 0.01046 0.03248
O15 0.03451 -0.00583 0.00408
O16 -0.00763 -0.00017 -0.00271
O17 0.00062 -0.01015 -0.00572
O18 0.01440 -0.00032 0.00028
O19 -0.00163 0.00152 0.00295
O20 0.00027 0.00033 -0.00141
O21 -0.00245 -0.01187 0.01149
O22 -0.00164 0.00001 0.00209
O23 0.00937 -0.00134 -0.01637
O24 0.00615 -0.00400 -0.01035
O25 -0.01384 0.00351 0.00193
O26 -0.01780 0.00279 0.00128
Al1 0.03273 -0.04608 -0.00249
Al2 -0.00443 0.00402 0.00098
Al3 -0.02123 0.01974 0.00417
Al4 -0.27450 0.03542 -0.02986
Zn1 -0.00620 0.00408 0.00304
Zn2 0.00160 -0.00617 -0.00056
W1 0.02651 -0.05294 0.04578
W2 0.04679 0.03227 0.06092
W3 -0.00327 -0.00349 -0.00238
W4 0.05288 0.00810 -0.03996
W5 0.02543 -0.01861 -0.01880
W6 0.04805 0.01235 -0.04617

Al4 moved by -0.01500 0.00000 0.00000
O1 0.00750 -0.00836 -0.00179
O2 0.00298 -0.00659 0.00163
O3 -0.01218 -0.02443 0.00439
O4 -0.03382 0.03109 0.00629
O5 -0.00753 -0.00889 -0.00469
O6 -0.00427 0.00555 0.00172
O7 0.01719 0.00381 -0.00085
O8 0.00997 -0.00895 0.00286
O9 0.00172 0.00049 -0.00486
O10 0.00063 -0.00778 -0.00646
O11 0.02086 -0.00874 0.00346
O12 0.01757 0.00493 -0.00092
O13 -0.00455 0.00000 -0.01143
O14 -0.06296 -0.01525 -0.02437
O15 -0.03595 0.00391 -0.00521
O16 0.00991 0.00139 0.00553
O17 0.00170 0.01247 0.00065
O18 -0.01290 0.00326 -0.00242
O19 -0.00282 -0.00065 -0.00740
O20 -0.00407 0.00897 -0.00449
O21 -0.00181 0.00193 -0.00450
O22 -0.00019 -0.00160 -0.00447
O23 -0.00208 0.00208 0.00705
O24 -0.00825 0.00391 0.00987
O25 0.01286 -0.00290 -0.00336
O26 0.01911 -0.00024 -0.00182
Al1 -0.03077 0.04538 0.00554
Al2 0.00510 -0.00339 -0.00236
Al3 0.01148 -0.02264 -0.00477
Al4 0.27646 -0.03373 0.02656
Zn1 0.00286 -0.00627 0.00515
Zn2 -0.00323 0.00062 -0.00217
W1 -0.02483 0.05809 -0.04097
W2 -0.04820 -0.04228 -0.05681
W3 0.01152 0.00114 0.00861
W4 -0.04750 -0.00029 0.03624
W5 -0.02560 0.01901 0.02546
W6 -0.05588 -0.00505 0.04512

Al4 moved by 0.00727 0.01312 0.00001
O1 -0.00378 0.00600 0.00107
O2 0.00539 -0.00827 0.00399
O3 0.02049 0.05522 -0.02257
O4 0.01680 0.01282 0.00791
O5 0.00534 -0.00331 0.00107
O6 -0.00918 -0.00943 -0.00098
O7 0.00583 -0.00046 -0.00636
O8 0.00258 -0.00252 -0.00657
O9 -0.00770 -0.02024 -0.00208
O10 0.00256 0.01436 0.00460
O11 -0.01541 0.01169 0.00219
O12 -0.01022 -0.00234 0.00354
O13 -0.02078 0.01763 0.02640
O14 0.01130 0.01198 0.00529
O15 -0.00772 0.03593 0.00692
O16 -0.01166 -0.00705 -0.00537
O17 -0.00413 -0.00232 -0.00977
O18 0.02909 0.02223 -0.00989
O19 0.00123 0.00311 0.00611
O20 -0.00436 0.00878 -0.00821
O21 -0.00274 -0.01511 0.01460
O22 -0.00357 -0.00356 -0.00809
O23 0.00513 -0.00109 -0.00588
O24 0.00069 0.00065 -0.00441
O25 -0.00121 0.01275 -0.00155
O26 -0.00732 -0.00527 0.00075
Al1 -0.01714 -0.00660 -0.00299
Al2 0.00025 -0.00652 0.00045
Al3 0.00388 0.05517 0.00068
Al4 -0.10288 -0.21042 -0.00744
Zn1 -0.00383 0.00604 0.00160
Zn2 0.00225 -0.00058 -0.00039
W1 -0.00443 0.00144 0.00099
W2 0.02437 -0.00588 0.03372
W3 0.02582 0.03778 0.04849
W4 0.05314 -0.00383 -0.04585
W5 -0.03620 0.00122 0.02939
W6 0.05818 0.00002 -0.05134

Al4 moved by -0.00727 -0.01312 -0.00001
O1 0.00406 -0.01721 0.00578
O2 -0.00392 0.01178 -0.00581
O3 -0.00862 -0.05198 0.01291
O4 -0.01304 -0.00984 -0.00026
O5 -0.00744 0.00470 -0.00292
O6 0.00669 0.01154 -0.00073
O7 -0.00223 -0.00169 0.00293
O8 -0.00197 0.00731 0.00582
O9 0.00382 0.01547 -0.00160
O10 -0.00181 -0.01699 -0.00562
O11 0.01798 -0.01007 0.00064
O12 0.01156 0.00349 -0.00516
O13 0.01527 -0.02059 -0.02179
O14 -0.01395 -0.01481 -0.00269
O15 0.00511 -0.03541 -0.00613
O16 0.01381 0.00831 0.00815
O17 0.00656 0.00447 0.00483
O18 -0.02701 -0.02108 0.00663
O19 -0.00564 -0.00226 -0.01059
O20 0.00053 0.00055 0.00230
O21 -0.00152 0.00513 -0.00755
O22 0.00175 0.00199 0.00573
O23 0.00211 0.00181 -0.00330
O24 -0.00277 -0.00079 0.00390
O25 0.00015 -0.01216 -0.00001
O26 0.00881 0.00775 -0.00130
Al1 0.01959 0.00483 0.00601
Al2 0.00037 0.00710 -0.00188
Al3 -0.01385 -0.05924 -0.00127
Al4 0.10377 0.21146 0.00688
Zn1 0.00052 -0.00820 0.00658
Zn2 -0.00387 -0.00496 -0.00237
W1 0.00601 0.00448 0.00336
W2 -0.02558 -0.00351 -0.02925
W3 -0.01763 -0.03981 -0.04168
W4 -0.04809 0.01197 0.04201
W5 0.03622 -0.00060 -0.02264
W6 -0.06565 0.00704 0.05016

Al4 moved by 0.00228 0.00134 0.01477
O1 0.00340 -0.00914 0.01241
O2 0.00574 -0.00592 0.00842
O3 0.00144 -0.02406 0.03106
O4 0.01893 -0.00982 0.03181
O5 0.00629 0.01106 0.01552
O6 -0.00881 -0.00254 0.00677
O7 0.00438 -0.00561 -0.01144
O8 0.00136 0.00690 -0.01304
O9 -0.00668 -0.00743 -0.01038
O10 -0.00015 -0.00418 -0.01260
O11 0.00326 0.00433 -0.00664
O12 -0.00113 -0.00229 -0.01184
O13 0.00548 0.00301 0.02220
O14 0.05034 0.01231 0.04658
O15 -0.01030 0.02269 0.03692
O16 0.00675 0.00658 0.01475
O17 0.00042 -0.00722 0.00552
O18 0.01577 0.00556 0.01807
O19 -0.00392 0.00038 -0.01328
O20 -0.00716 0.01021 -0.01713
O21 -0.00255 0.00444 -0.01127
O22 -0.00621 -0.00552 -0.01751
O23 0.01002 -0.00037 -0.02788
O24 0.00515 -0.00422 -0.01784
O25 0.00074 -0.00103 -0.00051
O26 -0.00734 0.00231 0.00030
Al1 -0.00432 -0.01005 -0.04672
Al2 0.00287 0.00067 0.03312
Al3 -0.00107 0.00310 -0.04328
Al4 -0.06740 -0.00994 -0.26566
Zn1 -0.00125 -0.00253 0.02486
Zn2 -0.00360 -0.00395 0.01665
W1 0.02257 -0.05091 0.03916
W2 0.02859 0.02669 0.04548
W3 0.02788 0.02752 0.04382
W4 -0.01579 0.00981 0.01758
W5 -0.03365 0.01946 0.03087
W6 -0.04006 -0.01025 0.02510

Al4 moved by -0.00228 -0.00134 -0.01477
O1 -0.00314 -0.00204 -0.00558
O2 -0.00431 0.00946 -0.01025
O3 0.00815 0.02476 -0.03675
O4 -0.01829 0.01335 -0.02578
O5 -0.00825 -0.00960 -0.01732
O6 0.00620 0.00464 -0.00828
O7 -0.00074 0.00349 0.00798
O8 -0.00079 -0.00207 0.01232
O9 0.00277 0.00266 0.00677
O10 0.00085 0.00146 0.01146
O11 -0.00071 -0.00271 0.00942
O12 0.00233 0.00341 0.01025
O13 -0.00912 -0.00325 -0.01913
O14 -0.04725 -0.01677 -0.04031
O15 0.00793 -0.02192 -0.03645
O16 -0.00452 -0.00533 -0.01197
O17 0.00191 0.00956 -0.01065
O18 -0.01367 -0.00442 -0.02134
O19 -0.00044 0.00054 0.00888
O20 0.00333 -0.00099 0.01126
O21 -0.00172 -0.01434 0.01820
O22 0.00437 0.00396 0.01512
O23 -0.00276 0.00113 0.01860
O24 -0.00714 0.00414 0.01729
O25 -0.00174 0.00158 -0.00105
O26 0.00863 0.00020 -0.00085
Al1 0.00685 0.00836 0.04978
Al2 -0.00214 -0.00007 -0.03453
Al3 -0.00877 -0.00590 0.04274
Al4 0.06540 0.01124 0.26079
Zn1 -0.00211 0.00033 -0.01666
Zn2 0.00197 -0.00162 -0.01939
W1 -0.02067 0.05604 -0.03448
W2 -0.03033 -0.03665 -0.04100
W3 -0.01940 -0.02924 -0.03738
W4 0.02114 -0.00181 -0.02183
W5 0.03388 -0.01901 -0.02417
W6 0.03233 0.01744 -0.02572

Zn1 moved by 0.01500 0.00000 0.00000
O1 -0.00195 0.00016 -0.00211
O2 -0.00109 0.00080 0.00113
O3 0.00775 0.00016 -0.00480
O4 0.00105 0.00198 0.00278
O5 0.00068 0.00505 0.00295
O6 0.00143 -0.00085 -0.00686
O7 0.01879 0.00255 -0.00452
O8 -0.01157 0.00781 0.00113
O9 0.03171 0.01341 0.02787
O10 0.00009 0.00423 0.00060
O11 -0.00122 0.00521 0.00136
O12 -0.01328 -0.00149 -0.00056
O13 0.00285 -0.00026 -0.00195
O14 -0.00017 -0.00555 0.00622
O15 -0.00375 -0.00184 -0.00531
O16 -0.00165 -0.00038 -0.00219
O17 0.00361 0.00016 -0.00240
O18 -0.00161 0.00372 0.00167
O19 -0.00066 -0.00762 -0.00651
O20 -0.00068 -0.00410 0.00071
O21 0.01395 -0.01842 0.01289
O22 -0.00977 -0.00100 -0.00527
O23 0.01952 0.00806 0.00116
O24 0.00984 -0.00650 -0.01542
O25 -0.00264 0.00992 0.00268
O26 -0.01657 0.00159 -0.00258
Al1 0.00365 -0.00411 0.00334
Al2 0.01695 0.01435 0.00071
Al3 -0.00894 -0.00005 0.00227
Al4 -0.00406 0.00103 -0.00057
Zn1 -0.13925 0.01515 -0.04344
Zn2 0.01260 -0.00933 -0.00011
W1 0.03949 -0.00403 -0.03255
W2 -0.03228 -0.01867 0.00445
W3 0.02392 0.02209 0.02098
W4 0.02109 -0.01213 0.03620
W5 0.02265 -0.00501 -0.00916
W6 -0.00038 -0.01607 0.01522

Zn1 moved by -0.01500 0.00000 0.00000
O1 0.00220 -0.01138 0.00896
O2 0.00251 0.00279 -0.00303
O3 0.00046 -0.00101 0.00008
O4 0.00283 0.00104 0.00505
O5 -0.00265 -0.00359 -0.00471
O6 -0.00406 0.00297 0.00538
O7 -0.01600 -0.00405 0.00252
O8 0.01205 -0.00295 -0.00186
O9 -0.03763 -0.02002 -0.03473
O10 0.00066 -0.00700 -0.00174
O11 0.00376 -0.00360 0.00149
O12 0.01448 0.00258 -0.00098
O13 -0.00602 0.00027 0.00448
O14 -0.00174 0.00280 -0.00312
O15 0.00210 -0.00016 0.00410
O16 0.00392 0.00166 0.00497
O17 -0.00132 0.00222 -0.00282
O18 0.00298 -0.00065 -0.00366
O19 -0.00385 0.00870 0.00180
O20 -0.00314 0.01334 -0.00657
O21 -0.01805 0.00731 -0.00486
O22 0.00787 -0.00064 0.00277
O23 -0.00872 -0.00658 -0.01253
O24 -0.01177 0.00636 0.01484
O25 0.00164 -0.00943 -0.00423
O26 0.01777 0.00089 0.00203
Al1 -0.00131 0.00255 -0.00029
Al2 -0.01603 -0.01343 -0.00211
Al3 -0.00097 -0.00296 -0.00282
Al4 0.00500 0.00099 -0.00283
Zn1 0.13435 -0.01611 0.05508
Zn2 -0.01412 0.00358 -0.00259
W1 -0.03751 0.00953 0.03680
W2 0.03097 0.00863 0.00013
W3 -0.01528 -0.02418 -0.01465
W4 -0.01539 0.02053 -0.04035
W5 -0.02243 0.00566 0.01604
W6 -0.00748 0.02333 -0.01601

Zn1 moved by 0.00727 0.01312 0.00001
O1 0.00016 -0.00721 0.00507
O2 0.00044 0.00223 -0.00053
O3 0.00043 -0.00156 0.00042
O4 -0.00048 -0.00254 0.00004
O5 0.00068 0.00427 0.00162
O6 0.00063 0.00031 -0.00689
O7 0.00641 0.00690 0.00260
O8 -0.00883 0.00650 -0.00082
O9 0.02202 0.01335 0.01644
O10 -0.00093 -0.00717 -0.00097
O11 0.00858 -0.00578 0.00118
O12 -0.00092 0.00150 -0.00234
O13 -0.00317 0.00356 0.00285
O14 -0.00109 -0.00431 0.00438
O15 -0.00635 -0.00410 -0.00520
O16 0.00451 0.00247 0.00495
O17 0.00061 0.00519 -0.00496
O18 -0.00063 0.00143 -0.00051
O19 0.00909 0.02019 0.00843
O20 -0.00303 -0.00569 0.00018
O21 -0.00368 0.00142 0.00441
O22 -0.00397 0.00113 -0.00267
O23 0.01590 0.01095 -0.00215
O24 0.00831 -0.00611 -0.01929
O25 0.00390 -0.00362 0.00093
O26 -0.00690 0.00857 -0.00298
Al1 0.00161 0.00110 -0.00004
Al2 0.01798 0.01278 -0.00090
Al3 -0.00571 -0.00726 0.00080
Al4 0.00282 0.00561 -0.00352
Zn1 -0.05410 -0.07085 -0.01624
Zn2 -0.00242 -0.00421 0.00024
W1 0.02000 -0.00629 -0.01514
W2 -0.02611 0.00419 0.03698
W3 0.02956 0.02786 0.02645
W4 -0.01451 -0.02879 -0.01423
W5 0.00231 0.00118 0.00110
W6 -0.01305 0.02280 -0.01963

Zn1 moved by -0.00727 -0.01312 -0.00001
O1 0.00011 -0.00400 0.00178
O2 0.00097 0.00133 -0.00134
O3 0.00779 0.00071 -0.00516
O4 0.00434 0.00556 0.00778
O5 -0.00266 -0.00283 -0.00341
O6 -0.00326 0.00182 0.00543
O7 -0.00266 -0.00912 -0.00611
O8 0.00944 -0.00171 0.00005
O9 -0.02815 -0.01880 -0.02280
O10 0.00164 0.00447 -0.00018
O11 -0.00601 0.00738 0.00166
O12 0.00220 -0.00037 0.00071
O13 -0.00004 -0.00352 -0.00030
O14 -0.00084 0.00160 -0.00134
O15 0.00471 0.00210 0.00401
O16 -0.00226 -0.00121 -0.00219
O17 0.00170 -0.00279 -0.00026
O18 0.00196 0.00168 -0.00145
O19 -0.01401 -0.01835 -0.01356
O20 -0.00077 0.01492 -0.00593
O21 -0.00020 -0.01145 0.00297
O22 0.00210 -0.00271 0.00030
O23 -0.00717 -0.01025 -0.00795
O24 -0.01005 0.00612 0.01855
O25 -0.00487 0.00420 -0.00246
O26 0.00826 -0.00609 0.00244
Al1 0.00071 -0.00260 0.00310
Al2 -0.01693 -0.01216 -0.00057
Al3 -0.00415 0.00426 -0.00135
Al4 -0.00184 -0.00364 0.00013
Zn1 0.05124 0.06857 0.02809
Zn2 0.00069 -0.00130 -0.00299
W1 -0.01835 0.01184 0.01979
W2 0.02430 -0.01429 -0.03187
W3 -0.02116 -0.02994 -0.02034
W4 0.02000 0.03684 0.01037
W5 -0.00197 -0.00069 0.00550
W6 0.00527 -0.01560 0.01895

Zn1 moved by 0.00228 0.00134 0.01477
O1 -0.00198 0.00369 -0.00854
O2 0.00182 0.00598 -0.00817
O3 0.01036 0.00107 -0.01067
O4 -0.00219 -0.00686 -0.01071
O5 -0.00298 -0.00318 -0.01062
O6 0.00216 0.00012 -0.01266
O7 -0.01113 0.00311 0.01279
O8 -0.00671 0.00172 0.00261
O9 0.03857 0.01610 0.03940
O10 0.00304 0.00119 0.00366
O11 -0.00028 -0.00213 0.00332
O12 -0.00272 0.00224 0.00183
O13 0.00396 -0.00019 -0.01338
O14 -0.00266 0.00268 -0.00529
O15 -0.00705 -0.00405 -0.01317
O16 -0.00392 -0.00358 -0.01008
O17 -0.00276 0.00422 -0.01422
O18 0.00674 -0.00163 -0.01130
O19 -0.00576 -0.01156 -0.00057
O20 -0.00057 -0.00203 0.00459
O21 0.01384 -0.02403 0.02247
O22 0.00127 0.00044 0.00596
O23 0.00007 0.00002 0.00275
O24 -0.00065 -0.00515 -0.00197
O25 0.00202 -0.00113 -0.00614
O26 -0.00425 0.00092 -0.00485
Al1 0.00136 -0.00114 0.02190
Al2 0.00377 0.00025 -0.02730
Al3 -0.00479 -0.00142 0.02359
Al4 -0.00076 -0.00076 0.01935
Zn1 -0.06672 -0.00345 -0.16524
Zn2 0.00509 -0.00259 -0.01612
W1 -0.00428 0.00381 0.02216
W2 0.00341 0.03287 0.04809
W3 0.02635 0.02851 0.02770
W4 0.03300 -0.02064 0.04444
W5 -0.02421 0.00010 0.02003
W6 -0.00040 -0.01355 0.02436

Zn1 moved by -0.00228 -0.00134 -0.01477
O1 0.00224 -0.01495 0.01539
O2 -0.00039 -0.00242 0.00630
O3 -0.00216 -0.00190 0.00596
O4 0.00606 0.00985 0.01857
O5 0.00097 0.00462 0.00883
O6 -0.00472 0.00205 0.01114
O7 0.01299 -0.00428 -0.01467
O8 0.00732 0.00309 -0.00341
O9 -0.04715 -0.02355 -0.04674
O10 -0.00227 -0.00391 -0.00477
O11 0.00283 0.00370 -0.00045
O12 0.00400 -0.00114 -0.00346
O13 -0.00713 0.00016 0.01593
O14 0.00072 -0.00540 0.00831
O15 0.00539 0.00202 0.01192
O16 0.00617 0.00486 0.01286
O17 0.00505 -0.00193 0.00901
O18 -0.00542 0.00471 0.00934
O19 0.00110 0.01310 -0.00412
O20 -0.00325 0.01133 -0.01046
O21 -0.01690 0.01205 -0.01449
O22 -0.00311 -0.00201 -0.00830
O23 0.00740 0.00072 -0.01190
O24 -0.00128 0.00512 0.00149
O25 -0.00302 0.00169 0.00463
O26 0.00555 0.00157 0.00427
Al1 0.00099 -0.00037 -0.01885
Al2 -0.00312 0.00034 0.02581
Al3 -0.00506 -0.00164 -0.02416
Al4 0.00177 0.00279 -0.02275
Zn1 0.06906 0.00345 0.17457
Zn2 -0.00677 -0.00295 0.01334
W1 0.00605 0.00174 -0.01754
W2 -0.00487 -0.04219 -0.04307
W3 -0.01792 -0.03069 -0.02131
W4 -0.02805 0.02931 -0.04873
W5 0.02438 0.00045 -0.01337
W6 -0.00737 0.02061 -0.02509

Zn2 moved by 0.01500 0.00000 0.00000
O1 0.00078 -0.00724 0.00493
O2 0.00118 0.00087 -0.00270
O3 -0.00321 -0.00212 0.00369
O4 0.00281 0.00197 0.00486
O5 0.00144 0.00053 0.00106
O6 -0.00484 0.00021 0.00355
O7 -0.00206 -0.00238 -0.00172
O8 0.01802 -0.00425 -0.04034
O9 -0.00701 -0.00535 -0.00012
O10 -0.00316 -0.01301 -0.00143
O11 0.01254 0.01498 -0.01305
O12 0.00137 -0.00156 0.00049
O13 -0.00208 -0.00022 0.00202
O14 0.00046 -0.00314 0.00229
O15 -0.00113 0.00182 0.00364
O16 0.00614 0.00364 0.00739
O17 0.00140 0.00319 -0.00156
O18 0.00272 -0.00024 -0.00305
O19 -0.00196 0.00036 -0.00291
O20 -0.00443 0.00629 -0.00106
O21 -0.00288 -0.02279 0.03183
O22 0.00232 0.00604 -0.00202
O23 0.01205 0.00665 -0.01595
O24 0.00031 0.00224 -0.00091
O25 0.00116 -0.00706 -0.00196
O26 0.00270 -0.00040 0.00029
Al1 -0.00272 -0.00134 -0.00032
Al2 -0.00200 0.00084 -0.00194
Al3 -0.00446 -0.00383 -0.00374
Al4 0.00288 0.00315 -0.00509
Zn1 0.01162 -0.01016 0.00885
Zn2 -0.05026 -0.04200 0.06523
W1 -0.01943 0.01447 0.00743
W2 -0.00188 -0.00966 0.00533
W3 0.02163 -0.00403 -0.01729
W4 0.00394 0.00850 -0.00465
W5 0.00941 0.01943 0.01975
W6 -0.00330 0.04563 -0.05076

Zn2 moved by -0.01500 0.00000 0.00000
O1 -0.00051 -0.00399 0.00197
O2 0.00026 0.00266 0.00086
O3 0.01148 0.00128 -0.00843
O4 0.00110 0.00108 0.00303
O5 -0.00342 0.00093 -0.00282
O6 0.00223 0.00192 -0.00504
O7 0.00565 0.00021 -0.00173
O8 -0.01784 0.00895 0.03916
O9 0.00315 0.00061 -0.00341
O10 0.00393 0.01046 0.00030
O11 -0.00959 -0.01269 0.01540
O12 -0.00014 0.00269 -0.00211
O13 -0.00114 0.00024 0.00055
O14 -0.00238 0.00043 0.00075
O15 -0.00048 -0.00385 -0.00485
O16 -0.00398 -0.00239 -0.00465
O17 0.00091 -0.00093 -0.00358
O18 -0.00139 0.00334 0.00110
O19 -0.00248 0.00048 -0.00156
O20 0.00063 0.00301 -0.00476
O21 -0.00263 0.01328 -0.02479
O22 -0.00430 -0.00777 -0.00022
O23 -0.00492 -0.00592 0.00674
O24 -0.00235 -0.00237 0.00037
O25 -0.00224 0.00767 0.00044
O26 -0.00131 0.00293 -0.00083
Al1 0.00510 -0.00019 0.00333
Al2 0.00268 -0.00038 0.00056
Al3 -0.00545 0.00086 0.00316
Al4 -0.00195 -0.00118 0.00170
Zn1 -0.01511 0.00822 -0.00074
Zn2 0.05024 0.03612 -0.06773
W1 0.02126 -0.00913 -0.00277
W2 0.00058 -0.00003 -0.00083
W3 -0.01337 0.00187 0.02348
W4 0.00142 -0.00029 0.00051
W5 -0.00941 -0.01903 -0.01323
W6 -0.00417 -0.03911 0.05071

Zn2 moved by 0.00727 0.01312 0.00001
O1 0.00009 -0.00656 0.00406
O2 -0.00039 0.00536 -0.00573
O3 -0.00351 -0.00435 0.00498
O4 0.00568 0.00148 0.00833
O5 0.00099 0.00251 0.00041
O6 -0.00229 0.00108 0.00164
O7 -0.00976 -0.00855 -0.00125
O8 0.01158 -0.00269 -0.03024
O9 -0.00465 -0.00276 0.00037
O10 -0.00705 -0.01757 -0.00155
O11 0.00455 0.06302 -0.04957
O12 -0.00442 -0.00295 0.00477
O13 -0.00023 -0.00052 0.00168
O14 -0.00027 -0.00342 0.00324
O15 -0.00105 0.00104 0.00148
O16 0.00408 0.00608 0.00719
O17 0.00276 -0.00266 0.00272
O18 0.00666 -0.00322 -0.00684
O19 -0.00387 -0.00551 -0.00757
O20 -0.00176 0.00453 -0.00353
O21 -0.00236 -0.00487 0.01282
O22 0.00709 0.06482 0.01250
O23 0.00729 0.00095 0.00274
O24 0.00550 -0.00447 -0.00292
O25 -0.00937 -0.01608 0.00202
O26 -0.00235 0.00199 -0.00081
Al1 -0.00198 -0.00552 0.00106
Al2 -0.00419 0.02388 -0.00375
Al3 -0.00865 -0.00457 -0.00181
Al4 -0.00131 0.00590 -0.00428
Zn1 -0.00079 -0.00390 0.00730
Zn2 -0.05947 -0.17332 0.07711
W1 0.00334 0.00285 -0.01691
W2 -0.00977 0.02636 -0.01454
W3 0.00692 -0.00587 -0.00230
W4 0.01105 0.01117 -0.00039
W5 0.03213 0.03725 0.04400
W6 0.02986 0.01910 -0.04639

Zn2 moved by -0.00727 -0.01312 -0.00001
O1 0.00018 -0.00471 0.00289
O2 0.00182 -0.00184 0.00390
O3 0.01173 0.00348 -0.00968
O4 -0.00182 0.00156 -0.00047
O5 -0.00296 -0.00102 -0.00216
O6 -0.00032 0.00105 -0.00312
O7 0.01328 0.00640 -0.00222
O8 -0.01184 0.00689 0.03085
O9 0.00074 -0.00192 -0.00399
O10 0.00784 0.01488 0.00035
O11 -0.00168 -0.06554 0.05722
O12 0.00565 0.00405 -0.00628
O13 -0.00302 0.00057 0.00093
O14 -0.00165 0.00069 -0.00020
O15 -0.00058 -0.00307 -0.00267
O16 -0.00182 -0.00483 -0.00441
O17 -0.00046 0.00497 -0.00785
O18 -0.00533 0.00629 0.00487
O19 -0.00056 0.00648 0.00322
O20 -0.00204 0.00479 -0.00241
O21 -0.00223 -0.00507 -0.00570
O22 -0.00747 -0.05937 -0.01102
O23 0.00001 -0.00008 -0.01203
O24 -0.00753 0.00433 0.00236
O25 0.00827 0.01652 -0.00350
O26 0.00374 0.00053 0.00032
Al1 0.00434 0.00403 0.00191
Al2 0.00472 -0.02294 0.00234
Al3 -0.00125 0.00154 0.00119
Al4 0.00229 -0.00387 0.00084
Zn1 -0.00246 0.00166 0.00092
Zn2 0.05741 0.16492 -0.09052
W1 -0.00175 0.00251 0.02140
W2 0.00855 -0.03620 0.01919
W3 0.00153 0.00362 0.00876
W4 -0.00566 -0.00308 -0.00393
W5 -0.03185 -0.03650 -0.03712
W6 -0.03772 -0.01175 0.04589

Zn2 moved by 0.00228 0.00134 0.01477
O1 -0.00004 -0.00391 -0.00203
O2 -0.00048 0.00326 -0.00883
O3 0.01007 0.00168 -0.01083
O4 -0.00129 0.00009 -0.00517
O5 -0.00579 -0.00222 -0.01292
O6 0.00663 0.00522 -0.01270
O7 -0.00158 0.00042 0.00056
O8 -0.02862 0.00823 0.13148
O9 0.00441 0.00300 0.00086
O10 0.00206 -0.00473 0.00231
O11 0.00248 -0.06512 0.05380
O12 0.00280 0.00402 0.00253
O13 0.00144 0.00000 -0.00604
O14 -0.00490 0.00752 -0.00880
O15 -0.00300 -0.00618 -0.01266
O16 0.00149 -0.00223 -0.00978
O17 0.00064 0.00666 -0.00998
O18 0.00697 -0.00130 -0.01089
O19 -0.00290 -0.00273 -0.00129
O20 0.00175 0.00087 0.00284
O21 -0.00484 -0.00554 0.01503
O22 0.00610 0.03478 0.00797
O23 0.00386 0.00846 -0.00152
O24 -0.00296 0.00150 0.00572
O25 -0.00103 -0.00056 -0.00439
O26 0.00561 0.00685 -0.00613
Al1 0.00306 -0.00086 0.02221
Al2 -0.00522 0.00396 -0.02510
Al3 -0.00606 -0.00237 0.01813
Al4 0.00133 0.00238 0.01553
Zn1 0.00102 -0.00117 -0.01010
Zn2 0.05125 0.03508 -0.27122
W1 0.00687 -0.03241 0.04407
W2 0.00884 -0.02531 0.01598
W3 -0.03417 0.00544 0.02973
W4 -0.00037 0.00183 0.00487
W5 0.01402 0.02060 0.03253
W6 -0.03938 -0.00522 0.02427

Zn2 moved by -0.00228 -0.00134 -0.01477
O1 0.00031 -0.00729 0.00892
O2 0.00189 0.00022 0.00700
O3 -0.00184 -0.00252 0.00612
O4 0.00516 0.00299 0.01304
O5 0.00380 0.00365 0.01116
O6 -0.00920 -0.00311 0.01117
O7 0.00513 -0.00254 -0.00396
O8 0.03435 -0.00334 -0.14466
O9 -0.00834 -0.00772 -0.00452
O10 -0.00129 0.00201 -0.00340
O11 -0.00042 0.06304 -0.04950
O12 -0.00158 -0.00293 -0.00416
O13 -0.00464 0.00003 0.00860
O14 0.00301 -0.01031 0.01183
O15 0.00134 0.00413 0.01143
O16 0.00084 0.00352 0.01254
O17 0.00167 -0.00435 0.00483
O18 -0.00563 0.00436 0.00894
O19 -0.00153 0.00364 -0.00317
O20 -0.00555 0.00840 -0.00875
O21 0.00048 -0.00444 -0.00800
O22 -0.00754 -0.03452 -0.01035
O23 0.00333 -0.00765 -0.00784
O24 0.00087 -0.00163 -0.00622
O25 -0.00002 0.00109 0.00287
O26 -0.00422 -0.00427 0.00558
Al1 -0.00067 -0.00069 -0.01915
Al2 0.00587 -0.00335 0.02370
Al3 -0.00389 -0.00060 -0.01870
Al4 -0.00038 -0.00038 -0.01894
Zn1 -0.00433 -0.00103 0.01832
Zn2 -0.05759 -0.03911 0.27998
W1 -0.00506 0.03823 -0.03981
W2 -0.01007 0.01537 -0.01147
W3 0.04267 -0.00750 -0.02337
W4 0.00573 0.00624 -0.00898
W5 -0.01375 -0.01983 -0.02593
W6 0.03117 0.01217 -0.02511

W1 moved by 0.01500 0.00000 0.00000
O1 -0.00659 -0.03400 0.02074
O2 0.00730 0.00389 -0.00566
O3 0.00364 0.00230 -0.00489
O4 0.00103 0.00329 0.00818
O5 0.08099 0.07132 0.04884
O6 -0.02309 0.00087 0.01030
O7 0.00462 -0.00096 -0.00664
O8 0.02815 -0.01003 -0.00553
O9 -0.02986 0.00217 -0.01784
O10 -0.00053 -0.00462 -0.01083
O11 0.00413 0.00122 -0.00386
O12 0.05175 0.01423 0.00748
O13 -0.04751 0.01412 0.01512
O14 0.04993 -0.10237 0.05305
O15 0.00015 0.01424 0.01004
O16 -0.00606 -0.00908 -0.00867
O17 -0.00240 -0.00099 0.00202
O18 0.00688 0.00222 -0.01526
O19 -0.02482 0.00719 -0.02745
O20 -0.00449 0.02444 -0.01796
O21 -0.00416 -0.01415 0.01266
O22 0.00993 -0.00184 -0.00291
O23 0.10533 -0.01059 -0.06326
O24 -0.00785 0.00788 0.01191
O25 0.00366 -0.00212 0.00133
O26 0.20298 -0.02588 -0.10132
Al1 -0.01484 0.03746 0.01192
Al2 -0.05173 -0.03059 0.00219
Al3 0.04914 0.00148 0.02504
Al4 0.02651 -0.01926 0.01813
Zn1 0.03718 -0.00051 -0.00713
Zn2 -0.02138 0.01161 0.00660
W1 -0.65451 0.06372 -0.00974
W2 0.00707 -0.00484 -0.00848
W3 0.07042 -0.09465 0.01941
W4 0.17166 0.06790 0.01167
W5 -0.01745 -0.00177 0.01650
W6 -0.00516 0.01666 0.00437

W1 moved by -0.01500 0.00000 0.00000
O1 0.00685 0.02238 -0.01370
O2 -0.00578 -0.00027 0.00370
O3 0.00457 -0.00311 0.00015
O4 0.00289 -0.00023 -0.00011
O5 -0.08498 -0.07516 -0.05452
O6 0.02022 0.00135 -0.01164
O7 -0.00096 -0.00114 0.00314
O8 -0.02798 0.01570 0.00368
O9 0.02580 -0.00669 0.01391
O10 0.00128 0.00187 0.00954
O11 -0.00154 0.00044 0.00662
O12 -0.04926 -0.01176 -0.00796
O13 0.04472 -0.01444 -0.01207
O14 -0.04900 0.10022 -0.04994
O15 -0.00175 -0.01615 -0.01111
O16 0.00826 0.01029 0.01142
O17 0.00471 0.00327 -0.00699
O18 -0.00558 0.00077 0.01310
O19 0.02014 -0.00615 0.02278
O20 0.00063 -0.01490 0.01204
O21 -0.00013 0.00389 -0.00535
O22 -0.01160 0.00025 0.00047
O23 -0.10317 0.01274 0.06320
O24 0.00561 -0.00779 -0.01210
O25 -0.00457 0.00262 -0.00290
O26 -0.18227 0.02444 0.09012
Al1 0.01709 -0.03835 -0.00883
Al2 0.05144 0.03072 -0.00345
Al3 -0.05853 -0.00492 -0.02592
Al4 -0.02481 0.02117 -0.02153
Zn1 -0.03981 -0.00168 0.01533
Zn2 0.01931 -0.01675 -0.00921
W1 0.63662 -0.05301 0.01850
W2 -0.00825 -0.00515 0.01274
W3 -0.06073 0.09075 -0.01320
W4 -0.16406 -0.05818 -0.01524
W5 0.01741 0.00229 -0.00954
W6 -0.00275 -0.00934 -0.00507

W1 moved by 0.00727 0.01312 0.00001
O1 -0.01019 -0.03956 0.02236
O2 0.00516 0.01065 -0.01485
O3 0.00000 -0.00655 0.00645
O4 0.00209 0.00022 0.00707
O5 0.11125 0.16123 0.09367
O6 -0.01125 -0.00053 -0.00292
O7 0.00303 0.00028 -0.00413
O8 0.04233 0.01589 -0.01754
O9 -0.00162 0.02293 -0.00594
O10 -0.00178 -0.00541 -0.01265
O11 -0.00020 -0.00469 0.00638
O12 0.00370 0.03591 0.02175
O13 -0.01349 0.02695 0.01248
O14 -0.05971 0.24576 -0.14403
O15 0.01589 -0.01926 -0.00480
O16 -0.01072 -0.01464 -0.01647
O17 -0.00089 0.00182 -0.00101
O18 0.00444 0.01917 0.00120
O19 -0.01876 0.00034 -0.01377
O20 0.01068 -0.00895 -0.00377
O21 -0.00536 -0.00814 0.00880
O22 0.00315 0.00836 -0.00340
O23 0.03699 0.03505 -0.01552
O24 -0.00244 0.00212 0.00309
O25 -0.00096 -0.00103 0.00519
O26 0.08362 0.03167 -0.03828
Al1 -0.01113 0.06330 0.03686
Al2 -0.03739 0.00372 0.04375
Al3 0.05396 -0.01538 0.03425
Al4 -0.03552 0.01643 -0.03440
Zn1 0.01125 -0.00654 0.00093
Zn2 -0.00044 -0.00133 -0.02980
W1 -0.25523 -0.58917 0.05135
W2 0.00226 -0.00175 -0.00472
W3 -0.06468 0.00189 0.04200
W4 0.14550 0.01296 -0.03454
W5 -0.00421 -0.01597 0.00957
W6 0.01075 0.02225 -0.00457

W1 moved by -0.00727 -0.01312 -0.00001
O1 0.01033 0.02881 -0.01559
O2 -0.00379 -0.00714 0.01314
O3 0.00824 0.00572 -0.01117
O4 0.00180 0.00287 0.00087
O5 -0.12338 -0.17185 -0.10790
O6 0.00878 0.00258 0.00149
O7 0.00057 -0.00238 0.00070
O8 -0.04157 -0.01171 0.01699
O9 -0.00243 -0.02763 0.00227
O10 0.00254 0.00268 0.01145
O11 0.00272 0.00639 -0.00360
O12 0.00141 -0.03091 -0.02001
O13 0.01012 -0.02709 -0.00980
O14 0.05189 -0.23993 0.13903
O15 -0.01766 0.01729 0.00362
O16 0.01304 0.01591 0.01935
O17 0.00322 0.00053 -0.00417
O18 -0.00302 -0.01629 -0.00330
O19 0.01432 0.00077 0.00933
O20 -0.01440 0.01819 -0.00196
O21 0.00113 -0.00199 -0.00162
O22 -0.00499 -0.00994 0.00079
O23 -0.03041 -0.03541 0.00495
O24 0.00035 -0.00219 -0.00355
O25 -0.00003 0.00161 -0.00673
O26 -0.08189 -0.03144 0.03618
Al1 0.01364 -0.06532 -0.03455
Al2 0.03743 -0.00325 -0.04474
Al3 -0.06434 0.01246 -0.03531
Al4 0.03661 -0.01478 0.03096
Zn1 -0.01418 0.00444 0.00707
Zn2 -0.00137 -0.00399 0.02739
W1 0.26836 0.59882 -0.02617
W2 -0.00346 -0.00834 0.00927
W3 0.07367 -0.00373 -0.03623
W4 -0.13886 -0.00530 0.03050
W5 0.00436 0.01664 -0.00272
W6 -0.01867 -0.01509 0.00380

W1 moved by 0.00228 0.00134 0.01477
O1 -0.00201 -0.03198 0.02781
O2 0.00324 0.01144 -0.02240
O3 0.00992 0.00584 -0.01525
O4 -0.00113 -0.00118 0.00043
O5 0.07647 0.09802 0.10596
O6 -0.02608 -0.00975 0.02554
O7 0.00790 -0.00187 -0.01000
O8 -0.02900 0.00350 0.04240
O9 -0.00008 0.00409 0.01969
O10 -0.00365 -0.00463 -0.01598
O11 0.00451 0.00587 -0.00869
O12 -0.02973 0.01838 0.07460
O13 -0.03849 0.01659 0.02474
O14 0.04469 -0.17698 0.14618
O15 0.00430 0.00747 0.01921
O16 -0.01250 -0.01412 -0.01945
O17 -0.00120 0.00624 -0.00977
O18 0.01083 -0.00075 -0.02644
O19 0.01009 -0.00075 0.02154
O20 0.00501 -0.01389 0.01776
O21 0.00047 0.00989 -0.02018
O22 -0.01863 -0.00793 -0.04093
O23 -0.10257 0.03827 0.20546
O24 0.00818 -0.00453 -0.01746
O25 0.00327 0.00272 -0.01102
O26 0.02619 0.01054 0.07772
Al1 -0.01034 0.05975 0.03217
Al2 0.00526 0.05896 0.07385
Al3 0.05535 0.00138 0.03246
Al4 0.04208 -0.02451 0.02972
Zn1 -0.03076 -0.00233 0.02780
Zn2 0.00214 -0.02581 0.04013
W1 -0.09704 -0.00114 -0.71858
W2 -0.00838 -0.00955 0.02693
W3 0.04542 -0.00040 -0.10632
W4 0.05556 -0.02641 -0.14148
W5 -0.00496 0.00237 0.07269
W6 -0.00426 -0.00282 0.03919

W1 moved by -0.00228 -0.00134 -0.01477
O1 0.00220 0.02089 -0.02102
O2 -0.00186 -0.00781 0.02057
O3 -0.00165 -0.00671 0.01049
O4 0.00499 0.00417 0.00730
O5 -0.08582 -0.10670 -0.11364
O6 0.02346 0.01174 -0.02693
O7 -0.00439 -0.00026 0.00660
O8 0.02895 0.00087 -0.04275
O9 -0.00372 -0.00880 -0.02304
O10 0.00438 0.00181 0.01476
O11 -0.00201 -0.00414 0.01146
O12 0.03281 -0.01454 -0.07334
O13 0.03563 -0.01649 -0.02224
O14 -0.04858 0.18286 -0.14418
O15 -0.00604 -0.00944 -0.02047
O16 0.01473 0.01537 0.02210
O17 0.00352 -0.00381 0.00444
O18 -0.00930 0.00365 0.02423
O19 -0.01423 0.00170 -0.02551
O20 -0.00865 0.02281 -0.02312
O21 -0.00463 -0.01979 0.02710
O22 0.01650 0.00635 0.03803
O23 0.09829 -0.03539 -0.20172
O24 -0.01006 0.00429 0.01673
O25 -0.00434 -0.00220 0.00946
O26 -0.02264 -0.00846 -0.07892
Al1 0.01267 -0.06158 -0.02892
Al2 -0.00456 -0.05668 -0.07402
Al3 -0.06567 -0.00448 -0.03283
Al4 -0.04117 0.02650 -0.03266
Zn1 0.02704 0.00018 -0.01963
Zn2 -0.00383 0.01978 -0.04239
W1 0.11637 0.00407 0.71480
W2 0.00713 -0.00050 -0.02206
W3 -0.03663 -0.00116 0.11128
W4 -0.05067 0.03350 0.13570
W5 0.00539 -0.00157 -0.06594
W6 -0.00355 0.00995 -0.03969

W2 moved by 0.01500 0.00000 0.00000
O1 0.00485 -0.00343 -0.00255
O2 -0.00616 -0.02307 0.01581
O3 -0.01732 -0.00106 0.00882
O4 0.05314 0.02422 0.01753
O5 -0.00174 0.00233 0.00299
O6 -0.00282 0.00284 -0.00166
O7 0.10370 0.06233 0.04566
O8 0.00436 0.00247 -0.00691
O9 -0.00396 -0.00699 -0.01050
O10 -0.03339 -0.00233 -0.01594
O11 0.03653 -0.04280 0.02466
O12 0.00191 0.00117 -0.00443
O13 0.00184 0.00099 -0.01277
O14 -0.00296 -0.00307 0.00565
O15 -0.00803 -0.00981 -0.01036
O16 0.00297 0.01339 0.01329
O17 0.03953 -0.06241 0.03034
O18 -0.04687 0.01579 0.01546
O19 0.00162 0.00057 -0.00867
O20 -0.00307 -0.00525 0.01023
O21 -0.00092 0.00714 -0.00806
O22 -0.02161 0.00602 -0.01796
O23 -0.00344 0.01087 0.00843
O24 0.27366 -0.01085 -0.22147
O25 -0.00253 -0.00763 -0.02652
O26 0.00102 0.00028 0.00087
Al1 -0.01408 0.03254 0.00875
Al2 0.06033 -0.00705 -0.02963
Al3 0.01606 -0.01889 0.01161
Al4 0.04758 0.00347 0.02079
Zn1 -0.03310 -0.01225 0.01416
Zn2 -0.00201 -0.01255 0.00920
W1 0.00852 0.00178 -0.00661
W2 -0.66409 0.03691 0.10260
W3 0.00052 0.01391 0.00435
W4 -0.00850 0.00354 0.01410
W5 0.15671 0.05767 -0.00790
W6 0.06181 -0.07079 0.00672

W2 moved by -0.01500 0.00000 0.00000
O1 -0.00465 -0.00783 0.00954
O2 0.00755 0.02718 -0.01783
O3 0.02584 0.00022 -0.01372
O4 -0.04739 -0.01850 -0.00750
O5 -0.00022 -0.00084 -0.00486
O6 0.00022 -0.00074 0.00017
O7 -0.10387 -0.06979 -0.05346
O8 -0.00387 0.00237 0.00620
O9 0.00007 0.00230 0.00698
O10 0.03428 -0.00046 0.01509
O11 -0.03331 0.04493 -0.02233
O12 -0.00077 -0.00008 0.00292
O13 -0.00503 -0.00094 0.01565
O14 0.00105 0.00038 -0.00277
O15 0.00656 0.00799 0.00943
O16 -0.00072 -0.01243 -0.01066
O17 -0.03854 0.06435 -0.03655
O18 0.04745 -0.01239 -0.01791
O19 -0.00611 0.00033 0.00435
O20 -0.00073 0.01469 -0.01629
O21 -0.00330 -0.01718 0.01509
O22 0.01997 -0.00757 0.01597
O23 0.01085 -0.01033 -0.01783
O24 -0.26033 0.00895 0.20128
O25 -0.00289 0.00885 0.02738
O26 0.00024 0.00224 -0.00140
Al1 0.01668 -0.03474 -0.00596
Al2 -0.06018 0.00782 0.02808
Al3 -0.02664 0.01600 -0.01252
Al4 -0.04742 -0.00094 -0.02404
Zn1 0.03015 0.01033 -0.00609
Zn2 0.00044 0.00704 -0.01216
W1 -0.00680 0.00371 0.01133
W2 0.65766 -0.04402 -0.07560
W3 0.00806 -0.01627 0.00196
W4 0.01414 0.00459 -0.01855
W5 -0.15800 -0.05858 0.01408
W6 -0.07037 0.07936 -0.00742

W2 moved by 0.00727 0.01312 0.00001
O1 0.00381 0.00346 -0.01354
O2 -0.01217 -0.03165 0.01651
O3 -0.00392 0.00138 -0.00910
O4 0.06892 0.11842 0.07938
O5 -0.00117 -0.00113 0.00186
O6 -0.00579 -0.00627 0.00931
O7 0.05597 0.08028 0.05805
O8 -0.00169 -0.00247 0.00522
O9 -0.00614 -0.00826 -0.01230
O10 -0.00693 0.01856 -0.00586
O11 0.03652 0.02386 -0.02359
O12 0.00199 0.00255 -0.00284
O13 0.00121 0.01828 0.00356
O14 -0.00244 -0.00049 0.00315
O15 -0.01227 -0.01437 -0.01807
O16 0.01832 -0.02190 -0.00601
O17 -0.03518 0.20689 -0.13866
O18 -0.01504 0.02823 0.01304
O19 -0.00277 0.00639 -0.00926
O20 -0.00295 -0.00059 0.00546
O21 0.01667 -0.02206 0.00011
O22 -0.02067 -0.00718 -0.01529
O23 0.00186 0.00356 0.00003
O24 0.11570 0.03672 -0.09503
O25 -0.00009 0.04109 -0.00973
O26 -0.00341 0.00029 0.00487
Al1 -0.01135 0.06079 0.03685
Al2 0.02524 -0.01005 -0.01450
Al3 -0.03982 0.01839 -0.03903
Al4 0.05629 -0.01723 0.03426
Zn1 -0.02866 0.00938 0.04257
Zn2 -0.00568 0.02621 -0.01677
W1 0.00467 0.00554 -0.00636
W2 -0.28543 -0.57246 0.10209
W3 0.01880 0.01665 -0.00252
W4 0.00382 -0.00969 0.01028
W5 0.15043 0.00484 -0.03978
W6 -0.07655 -0.00599 0.05170

W2 moved by -0.00727 -0.01312 -0.00001
O1 -0.00352 -0.01465 0.02032
O2 0.01366 0.03474 -0.01824
O3 0.01199 -0.00227 0.00446
O4 -0.05930 -0.10685 -0.06147
O5 -0.00079 0.00257 -0.00365
O6 0.00319 0.00841 -0.01086
O7 -0.06114 -0.08979 -0.06777
O8 0.00226 0.00725 -0.00597
O9 0.00227 0.00355 0.00878
O10 0.00785 -0.02127 0.00483
O11 -0.03493 -0.02151 0.02580
O12 -0.00079 -0.00146 0.00125
O13 -0.00446 -0.01812 -0.00086
O14 0.00052 -0.00223 -0.00015
O15 0.01066 0.01242 0.01689
O16 -0.01601 0.02318 0.00882
O17 0.04139 -0.21212 0.14090
O18 0.01643 -0.02500 -0.01512
O19 -0.00172 -0.00549 0.00494
O20 -0.00089 0.00999 -0.01144
O21 -0.02096 0.01220 0.00680
O22 0.01889 0.00538 0.01292
O23 0.00550 -0.00294 -0.00943
O24 -0.11738 -0.03873 0.09321
O25 -0.00018 -0.04074 0.00804
O26 0.00477 0.00217 -0.00541
Al1 0.01360 -0.06198 -0.03332
Al2 -0.02494 0.01063 0.01343
Al3 0.03000 -0.02114 0.03851
Al4 -0.05507 0.01919 -0.03725
Zn1 0.02590 -0.01138 -0.03479
Zn2 0.00395 -0.03151 0.01379
W1 -0.00302 0.00003 0.01097
W2 0.28427 0.56973 -0.10703
W3 -0.01024 -0.01888 0.00893
W4 0.00165 0.01777 -0.01451
W5 -0.15202 -0.00420 0.04627
W6 0.06866 0.01304 -0.05255

W2 moved by 0.00228 0.00134 0.01477
O1 0.00300 0.00522 -0.02248
O2 -0.00558 -0.02525 0.01885
O3 -0.02637 -0.01081 0.02228
O4 0.04774 0.09299 0.12509
O5 -0.00438 -0.00172 -0.00388
O6 0.00446 0.00817 -0.01478
O7 0.00456 0.03831 0.09133
O8 0.00521 0.00438 -0.01098
O9 -0.00487 -0.00422 -0.01460
O10 0.00252 0.00643 0.01752
O11 -0.02179 -0.00213 0.04730
O12 0.00756 0.00047 -0.00987
O13 0.00575 -0.00091 -0.02870
O14 -0.00442 0.00303 -0.00360
O15 -0.01408 -0.01532 -0.02207
O16 0.00793 0.01199 0.02156
O17 0.03939 -0.17357 0.16307
O18 -0.03959 0.01883 0.02674
O19 -0.01570 -0.00415 -0.03110
O20 -0.00329 0.01644 -0.02108
O21 -0.00479 -0.01406 0.02542
O22 0.00690 0.00162 0.01648
O23 0.01296 -0.00678 -0.02566
O24 -0.19900 0.00688 0.22600
O25 0.04744 0.00953 0.04535
O26 0.00705 0.00149 -0.00980
Al1 -0.01240 0.06155 0.03768
Al2 -0.03522 0.00381 0.03273
Al3 0.03737 -0.03271 0.03827
Al4 0.06940 0.00270 0.03834
Zn1 -0.00547 0.03610 0.05077
Zn2 0.00159 -0.02141 0.01335
W1 -0.00846 0.00082 0.02676
W2 -0.01774 0.01246 -0.72170
W3 0.00430 -0.00118 0.03903
W4 -0.00056 0.00160 0.06228
W5 0.06742 -0.03772 -0.13236
W6 0.04124 0.00711 -0.11347

W2 moved by -0.00228 -0.00134 -0.01477
O1 -0.00266 -0.01642 0.02911
O2 0.00698 0.02849 -0.02037
O3 0.03440 0.00988 -0.02679
O4 -0.03797 -0.07981 -0.10921
O5 0.00243 0.00321 0.00222
O6 -0.00708 -0.00597 0.01321
O7 -0.00557 -0.04484 -0.09758
O8 -0.00458 0.00040 0.01011
O9 0.00101 -0.00048 0.01098
O10 -0.00176 -0.00903 -0.01867
O11 0.02411 0.00446 -0.04481
O12 -0.00627 0.00065 0.00819
O13 -0.00909 0.00109 0.03148
O14 0.00250 -0.00577 0.00667
O15 0.01234 0.01317 0.02079
O16 -0.00557 -0.01071 -0.01852
O17 -0.03580 0.16612 -0.16566
O18 0.04026 -0.01557 -0.02840
O19 0.01135 0.00520 0.02694
O20 -0.00059 -0.00714 0.01518
O21 0.00054 0.00418 -0.01864
O22 -0.00884 -0.00326 -0.01897
O23 -0.00569 0.00755 0.01637
O24 0.20869 -0.00740 -0.23317
O25 -0.04792 -0.00903 -0.04635
O26 -0.00557 0.00105 0.00922
Al1 0.01463 -0.06218 -0.03460
Al2 0.03620 -0.00323 -0.03374
Al3 -0.04687 0.02956 -0.03901
Al4 -0.06755 -0.00059 -0.04156
Zn1 0.00234 -0.03878 -0.04288
Zn2 -0.00325 0.01603 -0.01597
W1 0.01007 0.00467 -0.02222
W2 0.00041 -0.01890 0.72450
W3 0.00419 -0.00094 -0.03254
W4 0.00585 0.00622 -0.06626
W5 -0.06669 0.03826 0.13852
W6 -0.04892 -0.00013 0.11249

W3 moved by 0.01500 0.00000 0.00000
O1 -0.00662 -0.01966 0.01461
O2 -0.00201 0.00810 -0.00979
O3 0.01173 0.00058 -0.00832
O4 -0.00492 -0.00747 -0.00521
O5 -0.03495 0.00155 -0.01526
O6 0.27210 0.00705 -0.20339
O7 0.00557 -0.00401 -0.00736
O8 0.09190 0.00721 -0.04094
O9 0.04662 -0.00899 0.02339
O10 -0.00221 0.00381 -0.00485
O11 -0.00189 -0.00631 0.01354
O12 0.01379 0.01422 0.00363
O13 -0.00885 -0.02938 0.00619
O14 -0.00301 0.02700 -0.01073
O15 0.08444 0.02588 0.05072
O16 -0.00500 0.00616 0.01288
O17 0.00392 -0.01265 0.01122
O18 -0.00199 0.00135 -0.00152
O19 -0.00422 -0.01605 0.00292
O20 0.10639 -0.10374 0.09896
O21 -0.00987 -0.00318 0.00126
O22 0.00113 0.00916 0.00815
O23 -0.00986 0.01327 0.00207
O24 0.00160 0.00151 -0.00479
O25 0.00028 0.00182 -0.00133
O26 0.02420 0.02313 -0.00105
Al1 0.04486 0.00473 0.02814
Al2 0.00809 -0.02715 0.01206
Al3 0.04730 0.03938 -0.04885
Al4 -0.00686 0.02981 0.02070
Zn1 0.01787 0.01701 0.02191
Zn2 0.01651 -0.00930 -0.04204
W1 0.06599 -0.11182 0.04422
W2 -0.00433 0.01364 0.00119
W3 -0.72054 0.05174 0.07157
W4 -0.03109 0.06543 -0.04182
W5 -0.00661 -0.01055 0.00667
W6 0.00060 -0.00330 -0.00868

W3 moved by -0.01500 0.00000 0.00000
O1 0.00682 0.00894 -0.00800
O2 0.00344 -0.00463 0.00805
O3 -0.00347 -0.00145 0.00360
O4 0.00886 0.01067 0.01324
O5 0.03304 -0.00037 0.01359
O6 -0.25862 -0.00301 0.18323
O7 -0.00205 0.00192 0.00402
O8 -0.10123 0.00112 0.04518
O9 -0.04978 0.00608 -0.02624
O10 0.00305 -0.00659 0.00383
O11 0.00444 0.00803 -0.01086
O12 -0.01260 -0.01326 -0.00536
O13 0.00577 0.02964 -0.00377
O14 0.00121 -0.02964 0.01389
O15 -0.08798 -0.03070 -0.05593
O16 0.00730 -0.00494 -0.01010
O17 -0.00163 0.01506 -0.01647
O18 0.00336 0.00171 -0.00041
O19 -0.00015 0.01726 -0.00741
O20 -0.11075 0.11015 -0.10234
O21 0.00569 -0.00675 0.00571
O22 -0.00299 -0.01088 -0.01063
O23 0.01718 -0.01279 -0.01143
O24 -0.00382 -0.00169 0.00447
O25 -0.00130 -0.00127 -0.00018
O26 -0.02305 -0.02119 0.00067
Al1 -0.04312 -0.00627 -0.02572
Al2 -0.00769 0.02833 -0.01378
Al3 -0.05734 -0.04227 0.04803
Al4 0.00794 -0.02807 -0.02439
Zn1 -0.02132 -0.01924 -0.01375
Zn2 -0.01850 0.00389 0.04020
W1 -0.06516 0.11915 -0.03986
W2 0.00322 -0.02376 0.00330
W3 0.72613 -0.05656 -0.05055
W4 0.03687 -0.05828 0.03833
W5 0.00688 0.01125 -0.00010
W6 -0.00857 0.01043 0.00800

W3 moved by 0.00727 0.01312 0.00001
O1 -0.00762 -0.03577 0.02588
O2 -0.00190 0.01063 -0.01050
O3 0.01687 -0.00129 -0.01544
O4 -0.00857 -0.01205 -0.00931
O5 -0.01582 0.00739 -0.00131
O6 0.16186 0.05296 -0.15188
O7 0.00273 -0.00870 -0.01246
O8 -0.00735 0.04586 -0.00932
O9 0.07364 0.11239 0.07996
O10 0.00471 -0.00096 0.00351
O11 -0.00011 -0.00225 0.00478
O12 0.02847 -0.01331 -0.00829
O13 -0.01581 -0.02632 0.01526
O14 0.01642 -0.02570 0.00499
O15 0.04526 0.05582 0.02801
O16 0.00060 0.00318 0.00681
O17 0.00219 -0.00846 0.00803
O18 -0.00101 0.00003 -0.00002
O19 -0.01518 -0.02101 -0.00624
O20 -0.03913 0.17370 -0.13149
O21 -0.00982 0.00255 -0.00722
O22 0.00005 0.00049 -0.00162
O23 -0.00603 -0.00568 -0.01008
O24 -0.00816 -0.00608 0.00747
O25 -0.00033 -0.00153 0.00028
O26 0.05141 -0.01033 -0.00728
Al1 0.05443 -0.00426 0.02474
Al2 -0.01729 0.03300 -0.01678
Al3 0.02484 0.01317 -0.03615
Al4 -0.00524 0.05504 0.03096
Zn1 0.02835 0.02552 0.03468
Zn2 0.00512 -0.00931 -0.01488
W1 -0.04843 -0.00593 0.03144
W2 0.01083 0.01465 -0.00127
W3 -0.30364 -0.55071 0.17468
W4 -0.00099 0.14889 -0.04231
W5 -0.00496 -0.00118 0.00956
W6 -0.01034 -0.00445 0.00286

W3 moved by -0.00727 -0.01312 -0.00001
O1 0.00794 0.02433 -0.01875
O2 0.00331 -0.00702 0.00860
O3 -0.00856 0.00039 0.01063
O4 0.01230 0.01493 0.01699
O5 0.01384 -0.00581 -0.00046
O6 -0.16175 -0.05336 0.14618
O7 0.00083 0.00648 0.00889
O8 0.00872 -0.04166 0.00830
O9 -0.07090 -0.10381 -0.07461
O10 -0.00386 -0.00178 -0.00454
O11 0.00260 0.00382 -0.00188
O12 -0.02704 0.01440 0.00654
O13 0.01258 0.02642 -0.01263
O14 -0.01858 0.02359 -0.00194
O15 -0.05253 -0.06237 -0.03633
O16 0.00167 -0.00188 -0.00393
O17 0.00013 0.01075 -0.01311
O18 0.00234 0.00305 -0.00189
O19 0.01122 0.02221 0.00192
O20 0.03939 -0.16731 0.13128
O21 0.00549 -0.01235 0.01408
O22 -0.00187 -0.00203 -0.00071
O23 0.01317 0.00630 0.00067
O24 0.00599 0.00588 -0.00792
O25 -0.00068 0.00205 -0.00178
O26 -0.04946 0.01345 0.00658
Al1 -0.05192 0.00271 -0.02194
Al2 0.01782 -0.03193 0.01530
Al3 -0.03465 -0.01625 0.03541
Al4 0.00602 -0.05290 -0.03476
Zn1 -0.03113 -0.02739 -0.02579
Zn2 -0.00666 0.00370 0.01206
W1 0.05010 0.01050 -0.02615
W2 -0.01190 -0.02437 0.00587
W3 0.30283 0.54326 -0.17101
W4 0.00586 -0.13923 0.03735
W5 0.00506 0.00174 -0.00293
W6 0.00238 0.01148 -0.00357

W3 moved by 0.00228 0.00134 0.01477
O1 -0.00318 -0.03959 0.03325
O2 -0.00391 0.01725 -0.01932
O3 0.02228 -0.00357 -0.02841
O4 -0.00989 -0.01181 -0.01456
O5 0.00657 0.01397 0.01379
O6 -0.16274 -0.02856 0.20193
O7 0.00170 -0.00707 -0.01279
O8 0.00874 -0.02570 0.05139
O9 0.03717 0.02443 0.10115
O10 -0.00784 -0.00336 -0.01733
O11 0.00527 0.00416 -0.00988
O12 -0.00069 0.00427 0.02076
O13 -0.01800 -0.00302 0.02214
O14 0.01100 -0.02895 0.02051
O15 0.05503 0.02470 0.08916
O16 0.00228 -0.00523 -0.01157
O17 -0.00089 0.01492 -0.01956
O18 0.00351 0.00014 -0.00467
O19 0.00686 -0.00527 0.01635
O20 0.10784 -0.20774 0.25083
O21 -0.00774 0.00368 -0.01526
O22 -0.00367 -0.00681 -0.01311
O23 -0.00518 0.00477 0.01648
O24 0.01062 0.00396 -0.01851
O25 0.00062 0.00020 -0.00597
O26 -0.02295 0.04530 0.03623
Al1 0.05252 0.00071 0.03100
Al2 0.01537 -0.04073 0.03216
Al3 -0.04217 -0.03413 0.03201
Al4 -0.00626 0.06273 0.04033
Zn1 0.02098 0.02015 0.02924
Zn2 -0.01856 0.00076 0.02217
W1 0.01857 0.02508 -0.10450
W2 0.00131 -0.00817 0.03803
W3 -0.04644 0.11744 -0.76260
W4 -0.01842 0.06934 -0.11842
W5 0.00190 -0.00798 0.03117
W6 -0.01153 0.00973 0.04646

W3 moved by -0.00228 -0.00134 -0.01477
O1 0.00345 0.02867 -0.02667
O2 0.00544 -0.01387 0.01763
O3 -0.01420 0.00272 0.02382
O4 0.01386 0.01497 0.02246
O5 -0.00846 -0.01260 -0.01580
O6 0.16974 0.03195 -0.20795
O7 0.00186 0.00494 0.00941
O8 -0.00838 0.03033 -0.05169
O9 -0.03759 -0.02287 -0.10136
O10 0.00859 0.00068 0.01624
O11 -0.00276 -0.00255 0.01280
O12 0.00179 -0.00307 -0.02240
O13 0.01495 0.00316 -0.01982
O14 -0.01317 0.02679 -0.01774
O15 -0.06411 -0.03227 -0.09824
O16 -0.00016 0.00652 0.01438
O17 0.00319 -0.01269 0.01447
O18 -0.00212 0.00293 0.00263
O19 -0.01127 0.00632 -0.02075
O20 -0.10593 0.20292 -0.24748
O21 0.00346 -0.01364 0.02230
O22 0.00189 0.00526 0.01086
O23 0.01244 -0.00400 -0.02573
O24 -0.01269 -0.00402 0.01801
O25 -0.00164 0.00036 0.00443
O26 0.02464 -0.04320 -0.03743
Al1 -0.05104 -0.00227 -0.02816
Al2 -0.01459 0.04102 -0.03370
Al3 0.03266 0.03142 -0.03235
Al4 0.00726 -0.06165 -0.04410
Zn1 -0.02415 -0.02215 -0.02116
Zn2 0.01679 -0.00632 -0.02507
W1 -0.01686 -0.02011 0.10995
W2 -0.00258 -0.00172 -0.03352
W3 0.04372 -0.10638 0.76887
W4 0.02406 -0.06157 0.11489
W5 -0.00184 0.00865 -0.02462
W6 0.00386 -0.00262 -0.04733

W4 moved by 0.01500 0.00000 0.00000
O1 0.05984 -0.09705 0.07189
O2 0.00086 0.00216 -0.00342
O3 0.00215 0.00061 -0.00214
O4 0.01235 -0.00649 0.01001
O5 -0.02755 -0.00923 -0.01747
O6 0.00656 0.01425 -0.00365
O7 0.01272 -0.00166 -0.01121
O8 0.00886 -0.02349 0.00923
O9 0.03269 0.03022 0.00782
O10 0.00321 0.00324 0.01145
O11 0.00759 -0.00433 0.00101
O12 0.08602 -0.02384 -0.05626
O13 0.09497 -0.02446 -0.03810
O14 -0.03618 0.01366 -0.01753
O15 0.00593 -0.01974 0.00112
O16 -0.00229 0.00153 -0.00450
O17 0.00780 0.00008 0.01132
O18 -0.01553 0.00328 0.00988
O19 0.20686 0.13738 0.23106
O20 -0.01585 0.01644 -0.00394
O21 -0.00319 -0.00358 0.00309
O22 0.00048 -0.00349 0.01482
O23 -0.03068 -0.00105 0.01368
O24 -0.00658 -0.00015 -0.00032
O25 0.00269 -0.00069 -0.00570
O26 0.00298 0.00500 0.02107
Al1 -0.01778 -0.00092 0.01803
Al2 0.04370 -0.01205 -0.03989
Al3 0.01837 -0.05408 -0.03000
Al4 0.05064 0.03101 -0.03113
Zn1 0.01652 -0.03090 0.03512
Zn2 0.00042 0.00602 -0.00544
W1 0.16758 0.07140 0.02376
W2 -0.01189 0.00262 0.00022
W3 -0.02968 0.01380 -0.01461
W4 -0.64118 -0.03263 -0.21195
W5 -0.00512 -0.00129 -0.00176
W6 -0.00823 -0.00161 0.00448

W4 moved by -0.01500 0.00000 0.00000
O1 -0.05841 0.08507 -0.06415
O2 0.00058 0.00139 0.00160
O3 0.00610 -0.00147 -0.00257
O4 -0.00835 0.00940 -0.00241
O5 0.02575 0.01090 0.01581
O6 -0.00928 -0.01213 0.00220
O7 -0.00926 -0.00051 0.00782
O8 -0.00824 0.02846 -0.01013
O9 -0.03692 -0.03327 -0.01197
O10 -0.00250 -0.00599 -0.01273
O11 -0.00518 0.00604 0.00185
O12 -0.09544 0.02566 0.06228
O13 -0.08833 0.02076 0.03271
O14 0.03438 -0.01625 0.02067
O15 -0.00739 0.01759 -0.00206
O16 0.00451 -0.00026 0.00728
O17 -0.00551 0.00226 -0.01646
O18 0.01705 -0.00019 -0.01199
O19 -0.20620 -0.13060 -0.22325
O20 0.01223 -0.00718 -0.00193
O21 -0.00111 -0.00630 0.00381
O22 -0.00236 0.00193 -0.01740
O23 0.03815 0.00188 -0.02303
O24 0.00458 0.00001 -0.00030
O25 -0.00378 0.00125 0.00415
O26 -0.00230 -0.00374 -0.02266
Al1 0.01996 -0.00127 -0.01465
Al2 -0.04372 0.01280 0.03931
Al3 -0.02823 0.05112 0.02923
Al4 -0.04972 -0.02913 0.02732
Zn1 -0.01996 0.02888 -0.02669
Zn2 -0.00209 -0.01170 0.00276
W1 -0.16812 -0.06758 -0.01974
W2 0.01075 -0.01241 0.00460
W3 0.03826 -0.01615 0.02077
W4 0.64424 0.04016 0.19666
W5 0.00539 0.00184 0.00849
W6 0.00057 0.00872 -0.00513

W4 moved by 0.00727 0.01312 0.00001
O1 -0.06035 0.26407 -0.14109
O2 -0.00038 0.00122 -0.00323
O3 0.00414 0.00022 -0.00396
O4 -0.00221 0.00727 0.01765
O5 -0.01872 -0.02118 -0.01494
O6 0.00664 -0.00488 -0.01532
O7 0.00897 0.00333 -0.00750
O8 -0.01658 -0.01717 0.00874
O9 0.00555 0.01470 -0.00667
O10 0.00355 0.00124 0.00476
O11 0.00439 -0.00218 -0.00047
O12 0.07651 0.02075 -0.03555
O13 0.00145 0.04394 0.02182
O14 -0.01798 0.01349 -0.01097
O15 -0.02871 -0.02593 -0.01323
O16 0.00702 -0.00407 0.00668
O17 0.00322 0.00532 -0.00351
O18 -0.00552 0.00203 0.00128
O19 0.19457 0.19651 0.22805
O20 -0.00713 -0.00627 0.00485
O21 0.00057 -0.00837 0.00971
O22 0.00051 -0.00027 0.00889
O23 -0.01311 0.00794 0.01786
O24 -0.00564 0.00087 -0.00003
O25 0.00362 0.00305 -0.00101
O26 -0.00571 0.05499 0.03564
Al1 0.01704 0.04762 -0.03184
Al2 0.01409 -0.00288 -0.01829
Al3 -0.00822 -0.01450 0.00555
Al4 0.02824 0.00521 -0.01039
Zn1 -0.00706 -0.04007 0.00135
Zn2 0.00360 0.00647 -0.00625
W1 0.13611 0.01526 -0.02033
W2 -0.00647 -0.01475 0.00058
W3 0.04204 0.11932 0.03415
W4 -0.33881 -0.66978 -0.06059
W5 -0.00562 -0.00516 0.00245
W6 -0.01354 0.00262 -0.00480

W4 moved by -0.00727 -0.01312 -0.00001
O1 0.05416 -0.26345 0.13861
O2 0.00186 0.00227 0.00149
O3 0.00405 -0.00105 -0.00066
O4 0.00615 -0.00416 -0.01000
O5 0.01701 0.02279 0.01333
O6 -0.00961 0.00690 0.01409
O7 -0.00555 -0.00552 0.00422
O8 0.01738 0.02198 -0.00980
O9 -0.00935 -0.02163 0.00413
O10 -0.00283 -0.00394 -0.00590
O11 -0.00200 0.00393 0.00335
O12 -0.07657 -0.01855 0.03500
O13 -0.00451 -0.04310 -0.01892
O14 0.01648 -0.01640 0.01420
O15 0.02676 0.02354 0.01248
O16 -0.00488 0.00536 -0.00398
O17 -0.00098 -0.00305 -0.00171
O18 0.00706 0.00101 -0.00338
O19 -0.18915 -0.19117 -0.21619
O20 0.00319 0.01586 -0.01100
O21 -0.00489 -0.00151 -0.00287
O22 -0.00238 -0.00135 -0.01142
O23 0.02067 -0.00733 -0.02735
O24 0.00366 -0.00098 -0.00046
O25 -0.00472 -0.00250 -0.00052
O26 0.00382 -0.05723 -0.03967
Al1 -0.01528 -0.04948 0.03481
Al2 -0.01354 0.00360 0.01722
Al3 -0.00168 0.01205 -0.00603
Al4 -0.02771 -0.00402 0.00691
Zn1 0.00373 0.03874 0.00677
Zn2 -0.00530 -0.01212 0.00372
W1 -0.13697 -0.00925 0.02512
W2 0.00540 0.00490 0.00413
W3 -0.03307 -0.12325 -0.02745
W4 0.34789 0.66784 0.04954
W5 0.00585 0.00583 0.00417
W6 0.00593 0.00443 0.00411

W4 moved by 0.00228 0.00134 0.01477
O1 0.07520 -0.18466 0.17040
O2 0.00145 0.00640 -0.00791
O3 0.00745 0.00095 -0.00742
O4 0.00069 -0.00458 -0.01852
O5 0.00582 0.01186 0.00839
O6 -0.01631 -0.00643 0.02592
O7 0.00436 -0.00793 -0.02952
O8 0.00486 -0.00799 0.02185
O9 0.02663 0.05365 0.03934
O10 -0.00146 -0.00393 -0.01329
O11 -0.00035 0.00323 -0.01059
O12 0.00374 0.02863 0.07075
O13 -0.03799 0.02646 0.08589
O14 0.01160 -0.00467 0.01430
O15 0.02699 0.01171 0.02486
O16 -0.00706 0.00031 -0.01122
O17 -0.00424 0.00768 -0.02330
O18 0.01300 -0.00176 -0.01481
O19 0.28809 0.21188 0.40092
O20 0.00330 -0.00286 0.00920
O21 -0.00436 -0.00120 -0.00515
O22 -0.00125 -0.00145 -0.01197
O23 -0.01132 0.01215 0.02928
O24 0.00312 -0.00206 -0.01499
O25 -0.00371 -0.00232 -0.01250
O26 -0.04804 -0.01194 0.05043
Al1 -0.01773 -0.03624 0.03623
Al2 -0.01797 0.00088 0.02222
Al3 -0.01599 0.03327 0.02520
Al4 -0.02889 -0.02414 0.02267
Zn1 0.03767 -0.04330 0.05113
Zn2 -0.00277 0.00250 0.00465
W1 0.04550 -0.03250 -0.13437
W2 0.01372 -0.00012 0.06325
W3 -0.03496 -0.01006 -0.10406
W4 -0.31164 -0.02941 -0.82239
W5 -0.00860 0.00236 0.03722
W6 0.00154 0.00564 0.02797

W4 moved by -0.00228 -0.00134 -0.01477
O1 -0.07734 0.18313 -0.16578
O2 -0.00001 -0.00278 0.00596
O3 0.00084 -0.00177 0.00260
O4 0.00312 0.00753 0.02625
O5 -0.00791 -0.01061 -0.01045
O6 0.01379 0.00866 -0.02753
O7 -0.00074 0.00581 0.02588
O8 -0.00421 0.01267 -0.02257
O9 -0.03033 -0.05788 -0.04234
O10 0.00228 0.00124 0.01221
O11 0.00286 -0.00168 0.01341
O12 -0.00393 -0.02735 -0.07108
O13 0.03952 -0.02754 -0.08581
O14 -0.01354 0.00220 -0.01146
O15 -0.02853 -0.01378 -0.02611
O16 0.00929 0.00085 0.01395
O17 0.00653 -0.00531 0.01822
O18 -0.01165 0.00483 0.01274
O19 -0.26862 -0.19478 -0.38015
O20 -0.00711 0.01215 -0.01498
O21 0.00005 -0.00871 0.01213
O22 -0.00055 -0.00013 0.00969
O23 0.01817 -0.01144 -0.03818
O24 -0.00530 0.00193 0.01442
O25 0.00280 0.00290 0.01102
O26 0.04761 0.01269 -0.05260
Al1 0.02018 0.03505 -0.03279
Al2 0.01868 -0.00030 -0.02392
Al3 0.00643 -0.03654 -0.02553
Al4 0.03012 0.02611 -0.02576
Zn1 -0.04031 0.04041 -0.04249
Zn2 0.00114 -0.00799 -0.00751
W1 -0.04327 0.03844 0.13911
W2 -0.01488 -0.00963 -0.05861
W3 0.04317 0.00782 0.11023
W4 0.29266 0.01422 0.79690
W5 0.00852 -0.00195 -0.03044
W6 -0.00945 0.00151 -0.02860

W5 moved by 0.01500 0.00000 0.00000
O1 -0.00010 -0.00520 0.00062
O2 0.05331 -0.08306 0.05508
O3 0.01852 0.01331 -0.00870
O4 -0.01525 -0.00561 -0.01360
O5 0.00898 -0.00559 0.00825
O6 -0.00268 0.00159 -0.00152
O7 0.03801 -0.03538 -0.04897
O8 0.00657 -0.00298 -0.00504
O9 0.00266 0.00106 0.00631
O10 0.03621 0.02110 0.01695
O11 0.00652 -0.03365 0.01347
O12 0.00881 0.00219 -0.00866
O13 -0.01901 0.00232 0.01321
O14 0.00754 -0.00257 0.01553
O15 -0.00339 -0.00043 -0.00581
O16 0.00183 -0.01953 -0.00238
O17 -0.03653 0.01440 -0.02655
O18 0.13941 -0.03483 -0.06811
O19 0.00131 -0.00105 0.01073
O20 -0.00298 0.00620 -0.00261
O21 -0.01384 -0.00118 0.01239
O22 0.09742 0.05300 0.10722
O23 -0.00415 0.00001 -0.00809
O24 -0.03790 -0.00030 0.01929
O25 0.06925 0.04010 0.05387
O26 0.00926 0.00067 -0.00490
Al1 -0.01146 0.00317 0.01228
Al2 0.02324 -0.03437 0.03300
Al3 0.04691 0.03032 -0.02645
Al4 0.02602 -0.05451 -0.03476
Zn1 0.02107 -0.01117 -0.02338
Zn2 0.00869 0.02872 0.00847
W1 -0.01662 0.00745 -0.00082
W2 0.15760 0.08148 0.03855
W3 -0.00257 -0.00306 0.00628
W4 -0.00264 0.00041 -0.00966
W5 -0.57363 -0.01026 -0.09906
W6 -0.04629 0.03722 -0.03236

W5 moved by -0.01500 0.00000 0.00000
O1 0.00037 -0.00602 0.00623
O2 -0.05322 0.08851 -0.05796
O3 -0.01021 -0.01424 0.00390
O4 0.01900 0.00843 0.02124
O5 -0.01105 0.00724 -0.00973
O6 0.00006 0.00054 0.00001
O7 -0.02685 0.03262 0.03997
O8 -0.00591 0.00772 0.00419
O9 -0.00648 -0.00575 -0.00984
O10 -0.03488 -0.02504 -0.01750
O11 -0.00406 0.03503 -0.01052
O12 -0.00750 -0.00102 0.00705
O13 0.01567 -0.00229 -0.01059
O14 -0.00945 -0.00019 -0.01251
O15 0.00179 -0.00165 0.00463
O16 0.00018 0.02082 0.00493
O17 0.03862 -0.01216 0.02122
O18 -0.15195 0.04281 0.07727
O19 -0.00570 0.00194 -0.01500
O20 -0.00080 0.00309 -0.00321
O21 0.00940 -0.00878 -0.00544
O22 -0.10174 -0.05742 -0.11558
O23 0.01135 0.00072 -0.00105
O24 0.03597 0.00024 -0.01973
O25 -0.06860 -0.03590 -0.05264
O26 -0.00778 0.00184 0.00437
Al1 0.01400 -0.00391 -0.00952
Al2 -0.02256 0.03468 -0.03479
Al3 -0.05674 -0.03334 0.02624
Al4 -0.02503 0.05653 0.03160
Zn1 -0.02402 0.00889 0.03110
Zn2 -0.01012 -0.03401 -0.01116
W1 0.01823 -0.00209 0.00516
W2 -0.15706 -0.08984 -0.03358
W3 0.01093 0.00092 0.00004
W4 0.00786 0.00769 0.00544
W5 0.57984 0.00335 0.10366
W6 0.03850 -0.02996 0.03216

W5 moved by 0.00727 0.01312 0.00001
O1 -0.00222 -0.00573 -0.00011
O2 -0.05190 0.29453 -0.15072
O3 0.01942 -0.00561 -0.01700
O4 -0.01190 -0.01717 -0.00853
O5 -0.00392 0.00759 0.01276
O6 -0.00062 0.00102 -0.00301
O7 0.05447 0.01960 -0.02779
O8 0.00450 -0.00148 -0.00679
O9 0.00195 -0.00057 0.00098
O10 0.01661 0.00660 0.01209
O11 -0.01971 -0.02856 0.01724
O12 0.00708 0.00832 -0.00670
O13 -0.00897 0.00111 0.00444
O14 0.00155 0.00480 -0.00083
O15 0.00559 -0.00640 0.00452
O16 -0.03158 -0.02826 -0.01501
O17 -0.01667 0.01213 -0.01632
O18 0.01583 0.04025 0.00308
O19 -0.00065 0.00103 0.00474
O20 0.00306 0.00074 0.00597
O21 -0.01378 -0.02362 0.02408
O22 0.07483 0.10325 0.08718
O23 -0.00567 0.00034 -0.01222
O24 -0.02140 0.00752 0.02210
O25 0.07164 0.11855 0.08018
O26 0.00776 0.00428 -0.00031
Al1 0.02419 0.05014 -0.03566
Al2 -0.00317 -0.06463 -0.00122
Al3 0.02079 0.00825 -0.00772
Al4 -0.00353 -0.01616 0.00089
Zn1 0.00464 -0.00245 -0.00900
Zn2 0.02068 0.04032 0.01621
W1 -0.00945 -0.01030 0.00432
W2 0.12780 0.01286 -0.01981
W3 -0.00865 0.00185 -0.00151
W4 -0.00128 -0.00252 -0.00313
W5 -0.29228 -0.70053 0.04109
W6 0.02500 0.16893 0.00158

W5 moved by -0.00727 -0.01312 -0.00001
O1 0.00243 -0.00541 0.00685
O2 0.06070 -0.30471 0.15956
O3 -0.01091 0.00486 0.01210
O4 0.01555 0.02020 0.01625
O5 0.00194 -0.00619 -0.01438
O6 -0.00193 0.00108 0.00141
O7 -0.05073 -0.02251 0.02386
O8 -0.00380 0.00617 0.00579
O9 -0.00579 -0.00416 -0.00461
O10 -0.01551 -0.00797 -0.01361
O11 0.02192 0.02998 -0.01399
O12 -0.00572 -0.00710 0.00498
O13 0.00560 -0.00104 -0.00180
O14 -0.00337 -0.00744 0.00395
O15 -0.00720 0.00431 -0.00575
O16 0.03401 0.02959 0.01743
O17 0.01859 -0.00967 0.01096
O18 -0.01410 -0.03782 -0.00555
O19 -0.00375 -0.00013 -0.00902
O20 -0.00683 0.00855 -0.01176
O21 0.00944 0.01341 -0.01675
O22 -0.08189 -0.10808 -0.09926
O23 0.01274 0.00038 0.00280
O24 0.01902 -0.00755 -0.02243
O25 -0.06412 -0.10767 -0.07429
O26 -0.00624 -0.00174 -0.00025
Al1 -0.02150 -0.05148 0.03898
Al2 0.00376 0.06429 -0.00022
Al3 -0.03032 -0.01057 0.00712
Al4 0.00465 0.01758 -0.00440
Zn1 -0.00787 0.00024 0.01690
Zn2 -0.02207 -0.04523 -0.01907
W1 0.01097 0.01573 0.00028
W2 -0.12642 -0.02291 0.02430
W3 0.01695 -0.00388 0.00795
W4 0.00656 0.01048 -0.00097
W5 0.27861 0.70533 -0.04021
W6 -0.03330 -0.15891 -0.00309

W5 moved by 0.00228 0.00134 0.01477
O1 -0.00055 -0.00037 -0.00420
O2 0.06510 -0.18165 0.15274
O3 -0.00654 -0.00882 0.02108
O4 0.00938 0.01511 0.01990
O5 -0.00406 -0.00481 -0.02012
O6 0.00249 0.00229 -0.00666
O7 0.02353 0.02841 0.05137
O8 0.00187 0.00276 -0.01962
O9 -0.00345 -0.00515 -0.01258
O10 0.03122 0.04336 0.05311
O11 -0.00400 -0.01731 0.03016
O12 0.00566 -0.00228 -0.02958
O13 0.01121 -0.00257 -0.01092
O14 -0.00788 0.00676 -0.01965
O15 -0.00703 -0.00072 -0.01321
O16 0.02269 0.01190 0.01959
O17 0.01614 -0.01101 0.02024
O18 -0.06592 0.02553 0.09449
O19 -0.00446 0.00003 -0.01243
O20 -0.00557 0.00813 -0.01049
O21 -0.00560 -0.01759 0.02980
O22 0.13606 0.09243 0.24517
O23 0.00290 -0.00224 -0.02831
O24 -0.02188 0.00864 0.02685
O25 0.01683 0.00480 0.09372
O26 -0.00258 -0.00031 -0.01300
Al1 -0.01394 -0.03567 0.02804
Al2 0.04910 -0.04843 0.06484
Al3 -0.03696 -0.02108 0.01808
Al4 -0.01919 0.03498 0.02209
Zn1 -0.01110 0.00212 0.01825
Zn2 0.01841 0.04106 0.02474
W1 0.01074 0.00159 0.06950
W2 0.01740 -0.03672 -0.12570
W3 0.00563 0.00412 0.02983
W4 -0.00315 0.00488 0.03138
W5 -0.18007 0.03636 -0.70145
W6 -0.04235 0.02142 -0.13698

W5 moved by -0.00228 -0.00134 -0.01477
O1 0.00080 -0.01095 0.01123
O2 -0.06207 0.17713 -0.15342
O3 0.01473 0.00789 -0.02584
O4 -0.00542 -0.01203 -0.01193
O5 0.00219 0.00643 0.01865
O6 -0.00517 -0.00019 0.00529
O7 -0.01991 -0.03068 -0.05566
O8 -0.00132 0.00213 0.01890
O9 -0.00051 0.00043 0.00895
O10 -0.03103 -0.04655 -0.05519
O11 0.00639 0.01923 -0.02757
O12 -0.00456 0.00337 0.02841
O13 -0.01441 0.00261 0.01358
O14 0.00605 -0.00958 0.02281
O15 0.00547 -0.00126 0.01220
O16 -0.02070 -0.01059 -0.01685
O17 -0.01403 0.01324 -0.02538
O18 0.06183 -0.02166 -0.09489
O19 -0.00001 0.00087 0.00797
O20 0.00181 0.00114 0.00464
O21 0.00137 0.00780 -0.02321
O22 -0.15277 -0.10462 -0.26753
O23 0.00457 0.00301 0.01931
O24 0.02037 -0.00885 -0.02791
O25 -0.01367 0.00016 -0.09303
O26 0.00388 0.00284 0.01238
Al1 0.01634 0.03419 -0.02560
Al2 -0.04980 0.05021 -0.06741
Al3 0.02708 0.01815 -0.01917
Al4 0.02002 -0.03289 -0.02591
Zn1 0.00783 -0.00432 -0.00996
Zn2 -0.02032 -0.04737 -0.02767
W1 -0.00921 0.00377 -0.06501
W2 -0.01916 0.02674 0.13128
W3 0.00297 -0.00637 -0.02367
W4 0.00883 0.00335 -0.03574
W5 0.19632 -0.02216 0.72534
W6 0.03533 -0.01459 0.13768

W6 moved by 0.01500 0.00000 0.00000
O1 -0.00362 0.00170 -0.00705
O2 -0.00767 -0.01363 0.00591
O3 0.33191 -0.01239 -0.20655
O4 -0.03372 0.00278 -0.01367
O5 -0.00841 -0.00904 -0.01084
O6 0.00795 0.00295 -0.00686
O7 0.01809 0.01641 0.00061
O8 -0.00427 -0.00166 0.01166
O9 -0.00320 0.00238 -0.00323
O10 0.03308 -0.03022 0.00181
O11 0.07235 -0.00063 -0.03383
O12 0.00425 -0.00344 -0.00874
O13 -0.00375 -0.00068 -0.00052
O14 0.00372 -0.01570 0.01547
O15 -0.00767 0.00383 0.01134
O16 0.09110 0.04666 0.05780
O17 0.00567 0.02114 -0.01480
O18 0.00041 -0.02504 0.00058
O19 -0.00208 0.00349 0.00090
O20 -0.00795 0.00761 -0.00979
O21 0.06100 -0.05278 0.04090
O22 -0.00221 -0.02369 0.00330
O23 0.00484 0.00075 -0.00557
O24 -0.02186 0.00437 0.00892
O25 0.05004 -0.00706 0.00824
O26 0.00185 0.00165 -0.00109
Al1 0.04676 0.00394 0.03092
Al2 0.02658 0.02421 0.02143
Al3 -0.01467 0.02533 0.02191
Al4 0.05243 0.04294 -0.05012
Zn1 0.00200 -0.01374 0.00835
Zn2 -0.00066 0.03607 -0.04107
W1 -0.00037 0.02034 0.00055
W2 0.06584 -0.12548 0.04882
W3 0.00896 -0.01088 -0.00443
W4 -0.00174 -0.00468 0.00506
W5 -0.04241 0.05758 -0.03505
W6 -0.72249 0.02461 0.14880

W6 moved by -0.01500 0.00000 0.00000
O1 0.00388 -0.01286 0.01383
O2 0.00908 0.01670 -0.00759
O3 -0.34601 0.01108 0.22302
O4 0.03760 0.00050 0.02146
O5 0.00640 0.01037 0.00893
O6 -0.01060 -0.00082 0.00535
O7 -0.01453 -0.01837 -0.00389
O8 0.00478 0.00640 -0.01228
O9 -0.00080 -0.00709 -0.00051
O10 -0.03317 0.02617 -0.00350
O11 -0.06162 -0.00065 0.03257
O12 -0.00298 0.00454 0.00707
O13 0.00055 0.00072 0.00303
O14 -0.00563 0.01293 -0.01238
O15 0.00598 -0.00583 -0.01258
O16 -0.08678 -0.04184 -0.05091
O17 -0.00340 -0.01890 0.00957
O18 0.00088 0.02809 -0.00245
O19 -0.00236 -0.00254 -0.00530
O20 0.00409 0.00171 0.00387
O21 -0.06511 0.04303 -0.03322
O22 0.00043 0.02190 -0.00565
O23 0.00255 0.00000 -0.00378
O24 0.01976 -0.00437 -0.00933
O25 -0.05136 0.00784 -0.00963
O26 -0.00049 0.00083 0.00054
Al1 -0.04394 -0.00548 -0.02735
Al2 -0.02593 -0.02361 -0.02285
Al3 0.00464 -0.02820 -0.02229
Al4 -0.05148 -0.04111 0.04707
Zn1 -0.00510 0.01114 0.00012
Zn2 -0.00152 -0.04079 0.03771
W1 0.00204 -0.01466 0.00408
W2 -0.06636 0.11394 -0.04412
W3 -0.00021 0.00873 0.01083
W4 0.00707 0.01271 -0.00905
W5 0.04239 -0.05625 0.04113
W6 0.72734 -0.01595 -0.17145

W6 moved by 0.00727 0.01312 0.00001
O1 -0.00272 0.00451 -0.00652
O2 -0.00853 -0.03692 0.02067
O3 0.18285 0.03892 -0.13526
O4 -0.01454 0.00705 0.00110
O5 -0.01233 -0.01388 -0.01425
O6 0.01248 0.00153 -0.01477
O7 0.03496 -0.01001 -0.01522
O8 -0.00324 -0.00126 0.00595
O9 0.00201 -0.00110 0.00110
O10 0.04181 0.03333 0.03629
O11 -0.01753 0.05037 -0.00795
O12 0.00231 -0.00703 -0.01420
O13 -0.00377 -0.00192 0.00244
O14 0.00150 -0.01282 0.01481
O15 -0.00112 0.00166 0.00566
O16 0.06951 0.07203 0.05028
O17 0.01570 -0.01950 -0.00043
O18 -0.01736 -0.02260 0.01261
O19 -0.00167 0.00080 -0.00309
O20 -0.01070 0.01281 -0.01671
O21 -0.03093 0.16686 -0.14363
O22 -0.01733 -0.03026 -0.01479
O23 -0.00452 -0.00705 0.00312
O24 -0.01748 -0.00313 -0.00293
O25 0.01582 0.01044 -0.02585
O26 0.00004 -0.00130 0.00154
Al1 0.05776 -0.00298 0.02592
Al2 0.03903 0.03414 0.03889
Al3 -0.01156 0.05572 0.03398
Al4 0.03325 0.01370 -0.03796
Zn1 -0.01713 0.02151 -0.00900
Zn2 0.03635 0.01064 -0.03357
W1 0.01160 0.02354 -0.00711
W2 -0.03420 -0.03565 0.03539
W3 0.00055 -0.01045 0.00629
W4 -0.00393 0.00143 0.00376
W5 0.00891 0.17423 -0.01697
W6 -0.33577 -0.51741 0.22046

W6 moved by -0.00727 -0.01312 -0.00001
O1 0.00300 -0.01579 0.01345
O2 0.00986 0.04063 -0.02264
O3 -0.17750 -0.03595 0.13385
O4 0.01848 -0.00411 0.00682
O5 0.01048 0.01547 0.01266
O6 -0.01515 0.00062 0.01338
O7 -0.03161 0.00789 0.01195
O8 0.00381 0.00612 -0.00672
O9 -0.00597 -0.00361 -0.00477
O10 -0.04554 -0.04303 -0.04388
O11 0.01946 -0.04787 0.01112
O12 -0.00109 0.00821 0.01274
O13 0.00059 0.00195 0.00008
O14 -0.00342 0.01010 -0.01183
O15 -0.00053 -0.00370 -0.00689
O16 -0.06051 -0.06480 -0.03937
O17 -0.01322 0.02132 -0.00471
O18 0.01874 0.02558 -0.01464
O19 -0.00277 0.00008 -0.00133
O20 0.00697 -0.00361 0.01097
O21 0.02401 -0.17180 0.14262
O22 0.01550 0.02898 0.01253
O23 0.01184 0.00782 -0.01234
O24 0.01564 0.00307 0.00244
O25 -0.01615 -0.01080 0.02522
O26 0.00131 0.00382 -0.00210
Al1 -0.05545 0.00144 -0.02271
Al2 -0.03905 -0.03405 -0.04118
Al3 0.00173 -0.05878 -0.03426
Al4 -0.03229 -0.01157 0.03465
Zn1 0.01386 -0.02390 0.01723
Zn2 -0.03810 -0.01637 0.03051
W1 -0.00997 -0.01816 0.01163
W2 0.03300 0.02660 -0.03128
W3 0.00812 0.00834 -0.00005
W4 0.00936 0.00668 -0.00789
W5 -0.00858 -0.17627 0.02403
W6 0.33118 0.51943 -0.21924

W6 moved by 0.00228 0.00134 0.01477
O1 -0.00663 0.01092 -0.01707
O2 -0.00633 -0.03103 0.02170
O3 -0.17300 -0.01275 0.17534
O4 0.00877 0.01696 0.02451
O5 -0.01321 -0.01411 -0.02062
O6 0.01773 -0.00024 -0.02828
O7 -0.00329 0.00341 0.02526
O8 0.00774 0.00361 -0.01510
O9 -0.00871 -0.00537 -0.01556
O10 0.02047 -0.00995 0.08058
O11 0.01718 -0.03014 0.04924
O12 0.00274 -0.00643 -0.01554
O13 0.00146 -0.00120 -0.00129
O14 -0.00430 0.01245 -0.01489
O15 0.00079 -0.00601 -0.01367
O16 0.06183 0.04777 0.10345
O17 0.01342 -0.02948 0.02471
O18 -0.01124 0.00093 0.01896
O19 -0.00606 -0.00342 -0.01268
O20 -0.01202 0.01360 -0.02168
O21 0.06172 -0.19593 0.23446
O22 0.01134 -0.00728 0.02414
O23 0.01272 0.00430 -0.02261
O24 -0.02062 -0.00349 0.01924
O25 -0.00311 0.04846 0.04759
O26 -0.00015 0.00246 -0.00619
Al1 0.05716 -0.00325 0.03378
Al2 0.03044 0.02845 0.03658
Al3 -0.01772 0.06053 0.03957
Al4 -0.03586 -0.02573 0.02470
Zn1 0.01242 -0.03012 0.02831
Zn2 -0.04670 -0.02162 0.02591
W1 0.00650 -0.00069 0.04048
W2 0.00953 0.03468 -0.10859
W3 -0.00394 0.00508 0.05015
W4 0.00635 -0.00481 0.02750
W5 -0.03510 0.04449 -0.13695
W6 0.04778 0.10492 -0.70539

W6 moved by -0.00228 -0.00134 -0.01477
O1 0.00681 -0.02204 0.02388
O2 0.00770 0.03434 -0.02337
O3 0.17347 0.01184 -0.17875
O4 -0.00496 -0.01387 -0.01647
O5 0.01119 0.01551 0.01890
O6 -0.02023 0.00236 0.02673
O7 0.00696 -0.00562 -0.02877
O8 -0.00714 0.00122 0.01425
O9 0.00485 0.00064 0.01195
O10 -0.02268 0.00228 -0.08581
O11 -0.01518 0.03230 -0.04685
O12 -0.00152 0.00761 0.01397
O13 -0.00473 0.00124 0.00395
O14 0.00240 -0.01511 0.01794
O15 -0.00230 0.00399 0.01250
O16 -0.05204 -0.03935 -0.09299
O17 -0.01096 0.03141 -0.02971
O18 0.01243 0.00213 -0.02072
O19 0.00160 0.00433 0.00822
O20 0.00828 -0.00430 0.01584
O21 -0.06789 0.20042 -0.23756
O22 -0.01321 0.00558 -0.02671
O23 -0.00555 -0.00367 0.01343
O24 0.01870 0.00342 -0.01990
O25 0.00227 -0.04799 -0.04839
O26 0.00151 0.00004 0.00569
Al1 -0.05410 0.00179 -0.03068
Al2 -0.03017 -0.02825 -0.03805
Al3 0.00786 -0.06283 -0.04002
Al4 0.03666 0.02756 -0.02846
Zn1 -0.01589 0.02829 -0.02006
Zn2 0.04547 0.01631 -0.02867
W1 -0.00474 0.00611 -0.03601
W2 -0.01102 -0.04433 0.11316
W3 0.01233 -0.00725 -0.04378
W4 -0.00086 0.01283 -0.03163
W5 0.03526 -0.04365 0.14356
W6 -0.05050 -0.11530 0.70943
```

### The modes' shifts

Each relaxed mode's eigenvector was applied to the two cells' dynamical matrices, which gives its frequency in each to first order and keeps the modes paired. The bulk modulus from the two cells is 3.3909/0.02400 = 141.3 GPa. For the highest mode the slope is (988.31 − 974.90)/3.3909 = 3.95 cm⁻¹ per GPa, and its Grüneisen parameter, the modulus times the slope over the frequency, is 141.3 × 3.95/981.8 = 0.57. An error bar is half the difference between the slopes from squeezing and from stretching, so it holds both the noise and the curvature.

| cm⁻¹ | Symmetry | Squeezed | Stretched | Slope (cm⁻¹ per GPa) | Grüneisen parameter | Kinetic energy and motion |
| --- | --- | --- | --- | --- | --- | --- |
| 64.20 | A | 66.84 | 62.25 | 1.35 ± 0.18 | 2.98 | Zn 84% |
| 72.74 | A | 72.56 | 73.08 | -0.15 ± 0.05 | -0.30 | W 67%, O 19% |
| 88.37 | A | 89.47 | 87.46 | 0.59 ± 0.05 | 0.94 | W 68%, O 19% |
| 99.50 | A | 100.52 | 98.63 | 0.56 ± 0.03 | 0.79 | W 66%, Zn 19% |
| 106.17 | A | 107.47 | 105.04 | 0.72 ± 0.04 | 0.95 | W 76% |
| 111.89 | A | 113.67 | 110.19 | 1.03 ± 0.01 | 1.30 | W 80% |
| 115.24 | A | 116.96 | 113.67 | 0.97 ± 0.03 | 1.19 | W 71% |
| 125.08 | A | 126.22 | 124.09 | 0.63 ± 0.04 | 0.71 | W 57%, O 19%, Zn 19% |
| 127.32 | A | 128.52 | 126.23 | 0.68 ± 0.02 | 0.75 | W 73%, O 16% |
| 131.08 | A | 132.45 | 129.81 | 0.78 ± 0.02 | 0.84 | W 75%, O 18% |
| 140.96 | A | 143.33 | 138.78 | 1.34 ± 0.03 | 1.35 | W 55%, Zn 33% |
| 144.74 | A | 145.95 | 143.64 | 0.68 ± 0.02 | 0.66 | W 53%, Zn 30% |
| 159.22 | A | 160.26 | 158.32 | 0.57 ± 0.04 | 0.51 | W 55%, O 22%, Zn 20% |
| 167.24 | A | 168.09 | 166.53 | 0.46 ± 0.04 | 0.39 | W 51%, O 25%, Zn 22% |
| 176.60 | A | 178.87 | 174.61 | 1.25 ± 0.06 | 1.00 | W 52%, Zn 23%, O 22% |
| 177.23 | A | 178.55 | 176.04 | 0.74 ± 0.03 | 0.59 | W 49%, O 25%, Zn 23% |
| 179.87 | A | 181.64 | 178.26 | 0.99 ± 0.03 | 0.78 | W 40%, O 31%, Zn 23% |
| 193.63 | A | 194.31 | 193.30 | 0.30 ± 0.10 | 0.22 | O 65%, W 25% |
| 194.95 | A | 194.99 | 195.07 | -0.02 ± 0.05 | -0.02 | O 50%, W 44% |
| 195.65 | A | 196.31 | 195.15 | 0.34 ± 0.05 | 0.25 | O 57%, W 26% |
| 209.17 | A | 210.22 | 208.37 | 0.55 ± 0.07 | 0.37 | O 70%, W 19% |
| 210.93 | A | 211.70 | 210.35 | 0.40 ± 0.06 | 0.27 | O 51%, W 34% |
| 221.91 | A | 223.49 | 220.70 | 0.83 ± 0.10 | 0.53 | O 61%, Al 20% |
| 223.28 | A | 225.68 | 221.17 | 1.33 ± 0.06 | 0.84 | O 50%, Zn 25%, W 20% |
| 227.27 | A | 229.40 | 225.35 | 1.19 ± 0.04 | 0.74 | O 61%, W 18%, Al 17% |
| 231.18 | A | 231.54 | 231.09 | 0.13 ± 0.08 | 0.08 | O 59%, W 24% |
| 238.06 | A | 238.42 | 237.91 | 0.15 ± 0.06 | 0.09 | O 74%, Zn 15% |
| 245.44 | A | 247.72 | 243.31 | 1.30 ± 0.02 | 0.75 | O 39%, Zn 26%, W 23% |
| 248.83 | A | 251.02 | 247.02 | 1.18 ± 0.09 | 0.67 | O 75% |
| 252.47 | A | 254.88 | 250.30 | 1.35 ± 0.05 | 0.76 | O 75%, W 18% |
| 261.36 | A | 263.31 | 259.65 | 1.08 ± 0.05 | 0.58 | O 74% |
| 262.97 | A | 264.93 | 261.22 | 1.09 ± 0.04 | 0.59 | O 62%, Al 20% |
| 267.05 | A | 268.61 | 265.68 | 0.87 ± 0.04 | 0.46 | O 74% |
| 269.65 | A | 271.68 | 267.90 | 1.12 ± 0.06 | 0.58 | O 81% |
| 275.75 | A | 277.09 | 274.67 | 0.71 ± 0.07 | 0.37 | O 78% |
| 283.48 | A | 285.08 | 282.09 | 0.88 ± 0.05 | 0.44 | O 86% |
| 285.05 | A | 286.12 | 284.23 | 0.56 ± 0.07 | 0.28 | O 80% |
| 289.96 | A | 291.42 | 288.78 | 0.78 ± 0.07 | 0.38 | O 85% |
| 298.26 | A | 300.22 | 296.49 | 1.10 ± 0.04 | 0.52 | O 66% |
| 303.76 | A | 305.76 | 301.95 | 1.12 ± 0.04 | 0.52 | O 77%, Al 18% |
| 306.59 | A | 308.18 | 305.24 | 0.87 ± 0.06 | 0.40 | O 85% |
| 308.49 | A | 310.05 | 307.06 | 0.88 ± 0.02 | 0.40 | O 66%, Al 26% |
| 320.05 | A | 322.61 | 317.64 | 1.47 ± 0.02 | 0.65 | O 71%, Al 23% |
| 327.02 | A | 328.93 | 325.17 | 1.11 ± 0.01 | 0.48 | O 85% |
| 330.92 | A | 334.90 | 327.07 | 2.31 ± 0.01 | 0.99 | O 75%, Al 19% |
| 338.09 | A | 340.19 | 336.16 | 1.19 ± 0.03 | 0.50 | O 81% |
| 343.15 | A | 346.65 | 339.88 | 2.00 ± 0.03 | 0.82 | O 73%, Al 21% |
| 345.55 | A | 348.46 | 342.79 | 1.67 ± 0.01 | 0.68 | O 68%, Al 25% |
| 350.39 | A | 351.80 | 349.06 | 0.81 ± 0.01 | 0.33 | O 80% |
| 357.23 | A | 359.08 | 355.43 | 1.08 ± 0.01 | 0.43 | O 92% |
| 366.97 | A | 370.40 | 363.67 | 1.99 ± 0.01 | 0.76 | O 79%, Al 16% |
| 374.32 | A | 377.12 | 371.64 | 1.62 ± 0.01 | 0.61 | O 72%, Al 22% |
| 378.85 | A | 384.20 | 373.58 | 3.13 ± 0.05 | 1.17 | O 74%, Al 20% |
| 383.26 | A | 388.41 | 378.27 | 2.99 ± 0.02 | 1.10 | O 65%, Al 30% |
| 386.07 | A | 389.52 | 382.81 | 1.98 ± 0.02 | 0.72 | O 68%, Al 26% |
| 390.23 | A | 392.43 | 388.11 | 1.28 ± 0.01 | 0.46 | O 81%, Al 15% |
| 396.63 | A | 400.98 | 392.43 | 2.52 ± 0.02 | 0.90 | O 80%, Al 18% |
| 398.73 | A | 402.52 | 395.01 | 2.21 ± 0.03 | 0.78 | O 74%, Al 23% |
| 401.90 | A | 406.73 | 397.16 | 2.82 ± 0.04 | 0.99 | O 64%, Al 29% |
| 414.74 | A | 420.84 | 408.90 | 3.52 ± 0.01 | 1.20 | O 76%, Al 20% |
| 418.71 | A | 423.56 | 413.99 | 2.82 ± 0.02 | 0.95 | O 78%, Al 17% |
| 428.92 | A | 435.28 | 422.64 | 3.73 ± 0.06 | 1.23 | O 64%, Al 34% |
| 434.41 | A | 439.97 | 429.01 | 3.23 ± 0.02 | 1.05 | O 73%, Al 21% |
| 439.83 | A | 444.75 | 434.97 | 2.88 ± 0.05 | 0.93 | O 75%, Al 21% |
| 445.89 | A | 451.96 | 439.91 | 3.55 ± 0.06 | 1.13 | O 64%, Al 33%; stretches Al–O |
| 450.07 | A | 454.07 | 446.12 | 2.34 ± 0.04 | 0.74 | O 75%, Al 20% |
| 451.47 | A | 457.42 | 445.59 | 3.49 ± 0.05 | 1.09 | O 85% |
| 459.54 | A | 464.11 | 455.04 | 2.67 ± 0.04 | 0.82 | O 79%, Al 19% |
| 467.82 | A | 472.65 | 463.07 | 2.83 ± 0.04 | 0.85 | O 87% |
| 476.69 | A | 481.46 | 472.02 | 2.78 ± 0.03 | 0.83 | O 89% |
| 481.39 | A | 486.60 | 476.28 | 3.04 ± 0.04 | 0.89 | O 83%, Al 15% |
| 492.33 | A | 498.49 | 486.22 | 3.62 ± 0.07 | 1.04 | O 82% |
| 495.40 | A | 501.17 | 489.77 | 3.36 ± 0.03 | 0.96 | O 92% |
| 501.83 | A | 508.31 | 495.48 | 3.78 ± 0.05 | 1.06 | O 77%, Al 19% |
| 503.20 | A | 510.02 | 496.47 | 4.00 ± 0.06 | 1.12 | O 85% |
| 515.14 | A | 522.36 | 507.92 | 4.26 ± 0.09 | 1.17 | O 72%, Al 25%; stretches Al–O |
| 521.33 | A | 529.46 | 513.21 | 4.79 ± 0.10 | 1.30 | O 59%, Al 38%; stretches Al–O |
| 528.24 | A | 533.35 | 523.23 | 2.99 ± 0.04 | 0.80 | O 83% |
| 532.52 | A | 539.88 | 525.21 | 4.32 ± 0.08 | 1.15 | O 75%, Al 22% |
| 534.45 | A | 541.29 | 527.71 | 4.00 ± 0.06 | 1.06 | O 88% |
| 537.86 | A | 544.47 | 531.36 | 3.86 ± 0.05 | 1.02 | O 88% |
| 547.55 | A | 555.49 | 539.69 | 4.66 ± 0.08 | 1.20 | O 71%, Al 26%; stretches Al–O and W–O |
| 561.60 | A | 569.25 | 553.93 | 4.52 ± 0.11 | 1.14 | O 63%, Al 34%; stretches Al–O |
| 570.35 | A | 578.26 | 562.44 | 4.67 ± 0.10 | 1.16 | O 74%, Al 24%; stretches Al–O |
| 579.69 | A | 586.59 | 572.80 | 4.07 ± 0.09 | 0.99 | O 82%, Al 16%; stretches W–O and Al–O |
| 589.06 | A | 594.15 | 584.08 | 2.97 ± 0.04 | 0.71 | O 87%; stretches W–O |
| 607.23 | A | 616.14 | 598.46 | 5.21 ± 0.07 | 1.21 | O 95%; stretches W–O |
| 619.52 | A | 628.33 | 610.77 | 5.18 ± 0.10 | 1.18 | O 91%; stretches W–O |
| 636.08 | A | 646.02 | 626.24 | 5.84 ± 0.10 | 1.30 | O 93%; stretches W–O |
| 653.48 | A | 660.13 | 646.82 | 3.92 ± 0.09 | 0.85 | O 91%; stretches W–O |
| 677.79 | A | 685.69 | 670.02 | 4.62 ± 0.07 | 0.96 | O 93%; stretches W–O |
| 696.83 | A | 708.48 | 685.14 | 6.88 ± 0.16 | 1.40 | O 94%; stretches W–O |
| 702.17 | A | 711.43 | 692.84 | 5.48 ± 0.14 | 1.10 | O 96%; stretches W–O |
| 713.22 | A | 723.97 | 702.51 | 6.33 ± 0.13 | 1.25 | O 93%; stretches W–O |
| 725.93 | A | 736.12 | 715.70 | 6.02 ± 0.14 | 1.17 | O 94%; stretches W–O |
| 738.92 | A | 748.12 | 729.71 | 5.43 ± 0.12 | 1.04 | O 91%; stretches W–O |
| 750.25 | A | 759.73 | 740.81 | 5.58 ± 0.11 | 1.05 | O 93%; stretches W–O |
| 757.14 | A | 765.54 | 748.80 | 4.94 ± 0.09 | 0.92 | O 95%; stretches W–O |
| 793.76 | A | 802.42 | 785.06 | 5.12 ± 0.12 | 0.91 | O 95%; stretches W–O |
| 804.19 | A | 814.41 | 794.06 | 6.00 ± 0.10 | 1.05 | O 96%; stretches W–O |
| 834.88 | A | 842.58 | 827.18 | 4.54 ± 0.10 | 0.77 | O 96%; stretches W–O |
| 845.99 | A | 852.34 | 839.40 | 3.82 ± 0.16 | 0.64 | O 94%; stretches W–O |
| 873.90 | A | 881.22 | 866.37 | 4.38 ± 0.16 | 0.71 | O 94%; stretches W–O |
| 893.73 | A | 898.25 | 888.77 | 2.80 ± 0.19 | 0.44 | O 93%; stretches W–O |
| 919.46 | A | 924.80 | 913.82 | 3.24 ± 0.16 | 0.50 | O 96%; stretches W–O |
| 931.03 | A | 936.66 | 925.10 | 3.41 ± 0.17 | 0.52 | O 97%; stretches W–O |
| 947.77 | A | 953.94 | 941.29 | 3.73 ± 0.17 | 0.56 | O 95%; stretches W–O |
| 955.70 | A | 960.93 | 950.12 | 3.19 ± 0.17 | 0.47 | O 95%; stretches W–O |
| 967.96 | A | 974.89 | 960.81 | 4.15 ± 0.16 | 0.61 | O 95%; stretches W–O and Al–O |
| 974.35 | A | 981.33 | 967.14 | 4.19 ± 0.16 | 0.61 | O 95%; stretches W–O |
| 981.76 | A | 988.31 | 974.90 | 3.95 ± 0.18 | 0.57 | O 95%; stretches W–O |

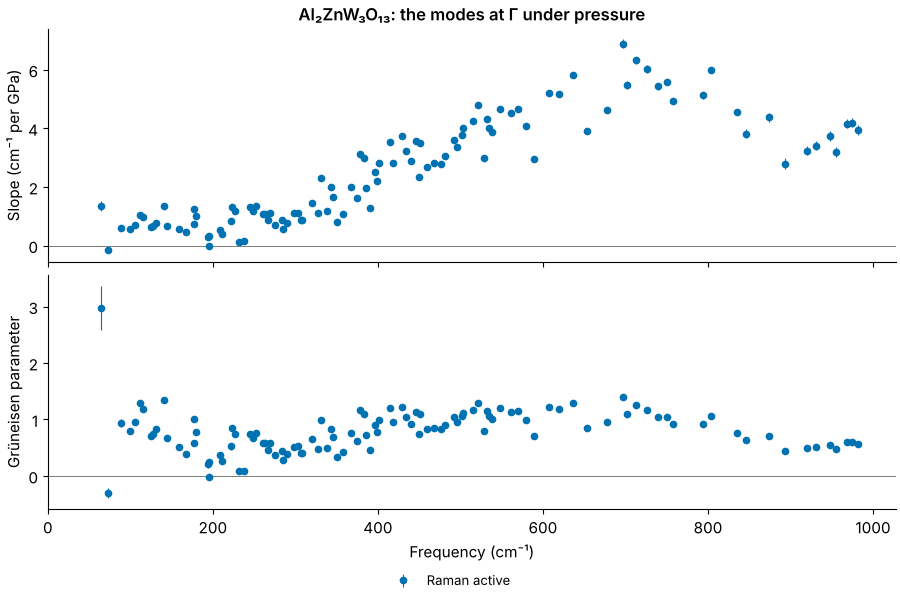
The slope with pressure (top) and the Grüneisen parameter (bottom) of each mode at Γ of polymorph F2 of Al2ZnW3O13. An error bar is half the difference between the slopes from squeezing and from stretching.

The error bars are numerical, and rounded up. They leave out the functional's own error, which is usually the larger, and all effects of temperature.


```
Our DFT code, r²SCAN+rVV10, the forces in the squeezed cell: 38 atoms (P1 at rest), 4×4×3 k-points, 500 eV, 4 s (median of 229 runs) on one NVIDIA H100 GPU
Our DFT code, r²SCAN+rVV10, the forces in the stretched cell: 38 atoms (P1 at rest), 4×4×3 k-points, 500 eV, 4 s (median of 229 runs) on one NVIDIA H100 GPU
```

## Thermal expansion and heat capacity of polymorph F2

The phonons here are calculated in the learned interatomic potential that was used for the structure search.

A harmonic crystal doesn't expand. A real one does because its frequencies change with strain, so that straining it can lower the phonons' free energy at the cost of some elastic energy. Two routes are taken. The first expands to first order about the static structure, which gives every direction. The second finds the least of the free energy over several volumes, which also gives the bulk modulus against temperature, but it keeps the static shape of the cell at each volume. Neither includes the change of frequency that the phonons' own amplitudes bring.

Polymorph F2's values are those of ordering F2-1 (P1, 38 atoms) alone. It stands for 100% of the weight at 300 K, which is its own and that of any other orderings that weren't calculated and are assigned to it. It is periodic, so disorder among the sites isn't included.

### Polymorph F2

The ordering (P1, 38 atoms) was taken from DFT and relaxed again in the learned potential, since phonons need a structure at rest in the forces that are used. Its volume went from 11.398 to 11.403 Å³ per atom, a change of 0.1%, and the furthest that an atom moved within the cell was 0.033 Å. The conventional cell is then a = 7.275, b = 7.396 and c = 9.361 Å, with α = 81.3°, β = 81.2° and γ = 60.9°.

The force constants come from moving each of the 38 atoms of the primitive cell by ±0.02 Å along three axes, in a supercell of 3344 atoms whose shortest repeat is 34.8 Å. On a mesh of 8×8×6 wave vectors, which avoids Γ, the frequencies reach 30.63 THz and average 12.83 THz. The lowest is 0.20 THz, so none on this mesh is imaginary.

The softest interpolated modes were calculated again in supercells that hold their wave vectors, which are given in the conventional cell's reciprocal axes.

| q | Atoms in the supercell | Lowest mode as interpolated (THz) | Calculated directly (THz) |
| --- | --- | --- | --- |
| (−1/18, 1/18, −1/18) | 684 | 0.15i | 0.50 |

The mesh's modes are spread as follows, per atom of the crystal. Each mode is divided among the elements by their shares of its kinetic energy.

| Frequency (THz) | All | O | Al | Zn | W |
| --- | --- | --- | --- | --- | --- |
| 0.00 to 1.02 | 0.0038 | 0.0009 | 0.0002 | 0.0003 | 0.0024 |
| 1.02 to 2.04 | 0.0562 | 0.0072 | 0.0019 | 0.0230 | 0.0241 |
| 2.04 to 3.06 | 0.1236 | 0.0195 | 0.0045 | 0.0165 | 0.0831 |
| 3.06 to 4.08 | 0.1578 | 0.0220 | 0.0052 | 0.0192 | 0.1114 |
| 4.08 to 5.11 | 0.1183 | 0.0218 | 0.0046 | 0.0249 | 0.0670 |
| 5.11 to 6.13 | 0.1434 | 0.0645 | 0.0089 | 0.0220 | 0.0480 |
| 6.13 to 7.15 | 0.1675 | 0.1031 | 0.0123 | 0.0153 | 0.0368 |
| 7.15 to 8.17 | 0.1776 | 0.1252 | 0.0181 | 0.0148 | 0.0196 |
| 8.17 to 9.19 | 0.1820 | 0.1335 | 0.0259 | 0.0087 | 0.0141 |
| 9.19 to 10.21 | 0.1597 | 0.1175 | 0.0294 | 0.0044 | 0.0084 |
| 10.21 to 11.23 | 0.1498 | 0.1140 | 0.0278 | 0.0022 | 0.0059 |
| 11.23 to 12.25 | 0.1657 | 0.1295 | 0.0283 | 0.0014 | 0.0065 |
| 12.25 to 13.27 | 0.1319 | 0.0934 | 0.0326 | 0.0008 | 0.0050 |
| 13.27 to 14.29 | 0.1575 | 0.1239 | 0.0286 | 0.0008 | 0.0041 |
| 14.29 to 15.32 | 0.1399 | 0.1110 | 0.0248 | 0.0005 | 0.0038 |
| 15.32 to 16.34 | 0.1519 | 0.1232 | 0.0243 | 0.0004 | 0.0040 |
| 16.34 to 17.36 | 0.0970 | 0.0758 | 0.0189 | 0.0002 | 0.0022 |
| 17.36 to 18.38 | 0.0615 | 0.0532 | 0.0064 | 0.0002 | 0.0017 |
| 18.38 to 19.40 | 0.0555 | 0.0510 | 0.0023 | 0.0001 | 0.0021 |
| 19.40 to 20.42 | 0.0539 | 0.0495 | 0.0022 | 0.0003 | 0.0019 |
| 20.42 to 21.44 | 0.0711 | 0.0666 | 0.0017 | 0.0009 | 0.0019 |
| 21.44 to 22.46 | 0.0688 | 0.0644 | 0.0017 | 0.0006 | 0.0022 |
| 22.46 to 23.48 | 0.0543 | 0.0506 | 0.0014 | 0.0003 | 0.0021 |
| 23.48 to 24.50 | 0.0424 | 0.0398 | 0.0008 | 0.0001 | 0.0017 |
| 24.50 to 25.53 | 0.0384 | 0.0360 | 0.0005 | 0.0001 | 0.0017 |
| 25.53 to 26.55 | 0.0341 | 0.0319 | 0.0003 | 0.0000 | 0.0019 |
| 26.55 to 27.57 | 0.0492 | 0.0457 | 0.0003 | 0.0000 | 0.0031 |
| 27.57 to 28.59 | 0.0689 | 0.0656 | 0.0005 | 0.0001 | 0.0028 |
| 28.59 to 29.61 | 0.0896 | 0.0856 | 0.0009 | 0.0001 | 0.0030 |
| 29.61 to 30.63 | 0.0286 | 0.0269 | 0.0005 | 0.0000 | 0.0012 |

#### Heat capacity and entropy

With x = hν/kT, a mode adds k·x²eˣ/(eˣ − 1)² to the heat capacity, k[x/(eˣ − 1) − ln(1 − e⁻ˣ)] to the entropy, and hν/2 + kT ln(1 − e⁻ˣ) to the free energy. These are averaged over the mesh, and given per atom. The mean square frequency is 220.34 THz², which corresponds to a Debye temperature of (h/k)·√(5⟨ν²⟩/3) = 920 K.

| T (K) | Free energy (meV) | Energy (meV) | Entropy (k) | Cv (k) | Cv (J/(g K)) |
| --- | --- | --- | --- | --- | --- |
| 0 | 79.59 | 79.59 | 0.0000 | 0.0000 | 0.0000 |
| 30 | 79.56 | 79.65 | 0.0341 | 0.0950 | 0.0171 |
| 40 | 79.52 | 79.77 | 0.0720 | 0.1741 | 0.0313 |
| 50 | 79.44 | 79.96 | 0.1202 | 0.2619 | 0.0471 |
| 75 | 79.02 | 80.77 | 0.2711 | 0.5028 | 0.0904 |
| 100 | 78.25 | 82.13 | 0.4502 | 0.7537 | 0.1355 |
| 125 | 77.07 | 84.02 | 0.6446 | 0.9957 | 0.1790 |
| 150 | 75.47 | 86.40 | 0.8462 | 1.2186 | 0.2190 |
| 200 | 70.95 | 92.50 | 1.2506 | 1.5952 | 0.2867 |
| 250 | 64.71 | 100.03 | 1.6392 | 1.8857 | 0.3390 |
| 300 | 56.86 | 108.65 | 2.0035 | 2.1068 | 0.3787 |
| 350 | 47.49 | 118.11 | 2.3414 | 2.2750 | 0.4089 |
| 400 | 36.72 | 128.20 | 2.6540 | 2.4038 | 0.4321 |
| 450 | 24.65 | 138.78 | 2.9431 | 2.5035 | 0.4500 |
| 500 | 11.38 | 149.74 | 3.2111 | 2.5816 | 0.4640 |
| 600 | −18.41 | 172.50 | 3.6924 | 2.6931 | 0.4841 |
| 700 | −52.08 | 196.05 | 4.1134 | 2.7666 | 0.4973 |
| 800 | −89.16 | 220.12 | 4.4863 | 2.8171 | 0.5064 |
| 900 | −129.29 | 244.56 | 4.8203 | 2.8531 | 0.5129 |
| 1000 | −172.15 | 269.26 | 5.1224 | 2.8796 | 0.5176 |

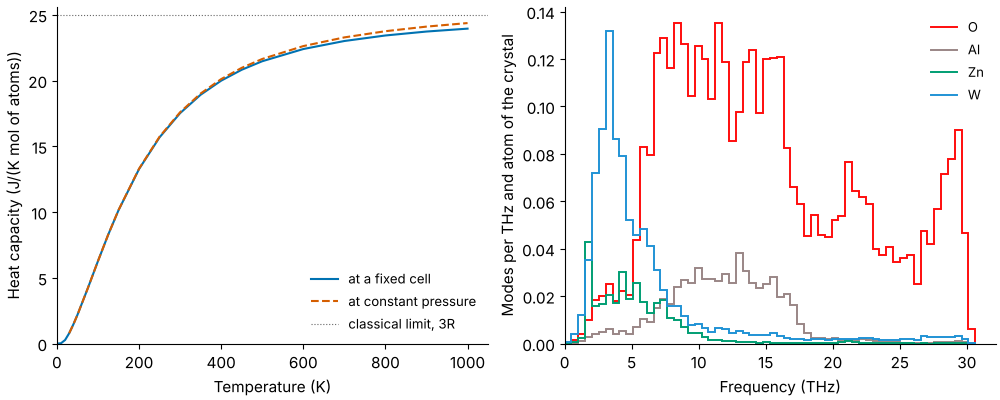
The lattice's heat capacity in F2 (left), and the density of the phonons from which it comes, divided among the elements by their shares of each mode's kinetic energy (right).

#### Stiffness

The cell was strained by ±0.6% in each of the six Voigt directions, with shears as engineering strains, and its atoms were relaxed each time. x, y and z are the Cartesian axes in which the conventional cell's unit vectors are a = (1.000, 0.000, 0.000), b = (0.486, 0.874, 0.000), c = (0.152, 0.088, 0.984). Stresses are in GPa, and positive in tension.

| Strain | xx | yy | zz | yz | xz | xy | Energy (meV/atom) | Largest shift (Å) |
| --- | --- | --- | --- | --- | --- | --- | --- | --- |
| +xx | 1.492 | 0.446 | 0.665 | −0.063 | −0.023 | −0.052 | 0.323 | 0.012 |
| −xx | −1.529 | −0.465 | −0.696 | 0.061 | 0.035 | 0.050 | 0.329 | 0.012 |
| +yy | 0.449 | 1.265 | 0.589 | −0.075 | 0.014 | −0.028 | 0.274 | 0.020 |
| −yy | −0.463 | −1.299 | −0.610 | 0.082 | −0.018 | 0.023 | 0.280 | 0.021 |
| +zz | 0.665 | 0.587 | 1.504 | −0.039 | 0.028 | 0.009 | 0.322 | 0.017 |
| −zz | −0.696 | −0.612 | −1.536 | 0.045 | −0.020 | −0.012 | 0.327 | 0.015 |
| +yz | −0.063 | −0.080 | −0.046 | 0.436 | 0.012 | 0.025 | 0.096 | 0.019 |
| −yz | 0.060 | 0.077 | 0.038 | −0.433 | −0.015 | −0.024 | 0.096 | 0.019 |
| +xz | −0.034 | 0.013 | 0.016 | 0.014 | 0.399 | 0.013 | 0.088 | 0.012 |
| −xz | 0.023 | −0.019 | −0.032 | −0.013 | −0.393 | −0.015 | 0.088 | 0.012 |
| +xy | −0.056 | −0.029 | 0.007 | 0.026 | 0.016 | 0.480 | 0.106 | 0.009 |
| −xy | 0.046 | 0.022 | −0.015 | −0.023 | −0.012 | −0.480 | 0.106 | 0.009 |

Each column of the stiffness is the difference between two such stresses over 0.012. So C₁₁ = (1.492 − (−1.529))/0.012 = 251.8 GPa. Making the matrix symmetric and giving it the relaxed structure's symmetry changes no entry by more than 0.1 GPa.

| C (GPa) | xx | yy | zz | yz | xz | xy |
| --- | --- | --- | --- | --- | --- | --- |
| xx | 251.8 | 75.9 | 113.4 | −10.3 | −4.8 | −8.5 |
| yy | 75.9 | 213.6 | 100.0 | −13.1 | 2.7 | −4.2 |
| zz | 113.4 | 100.0 | 253.3 | −7.0 | 4.0 | 1.8 |
| yz | −10.3 | −13.1 | −7.0 | 72.4 | 2.3 | 4.1 |
| xz | −4.8 | 2.7 | 4.0 | 2.3 | 66.0 | 2.4 |
| xy | −8.5 | −4.2 | 1.8 | 4.1 | 2.4 | 80.1 |

Its least eigenvalue is 64.7 GPa, so it resists every strain. Its inverse is the compliance S, and one over the sum of S's upper left nine entries is the static bulk modulus under even pressure, 139.9 GPa.

#### Grüneisen parameters

The force constants were calculated again in each of the twelve strained cells. A mode with eigenvector e and angular frequency ω then has γᵢ = −⟨e|∂D/∂εᵢ|e⟩/(2ω²) = −∂ln ω/∂εᵢ, where D is the dynamical matrix, and its volume parameter is the mean of γ along x, y and z. The optical modes at Γ are these. Modes within 0.005 THz share their mean. No separate long-range electric term is added to the phonons, so the splitting of longitudinal from transverse optical modes is missing at Γ and rough near it.

| Mode | THz | Mostly | γ xx | γ yy | γ zz | γ volume |
| --- | --- | --- | --- | --- | --- | --- |
| 4 | 1.87 | Zn 85% | 5.34 | 2.48 | 7.68 | 5.17 |
| 5 | 2.20 | W 68% | −0.73 | 0.26 | 0.05 | −0.14 |
| 6 | 2.65 | W 66% | 1.35 | 0.66 | 1.86 | 1.29 |
| 7 | 3.00 | W 67% | 1.15 | 1.13 | 1.81 | 1.37 |
| 8 | 3.16 | W 75% | 1.12 | 1.05 | 1.28 | 1.15 |
| 9 | 3.33 | W 82% | 1.18 | 1.33 | 1.04 | 1.18 |
| 10 | 3.45 | W 72% | 1.82 | 0.89 | 1.36 | 1.36 |
| 11 | 3.84 | W 77% | 0.83 | 0.90 | 1.22 | 0.98 |
| 12 | 3.85 | W 54% | 0.82 | 1.20 | 0.70 | 0.91 |
| 13 | 3.97 | W 71% | 1.21 | 0.60 | 0.91 | 0.91 |
| 14 | 4.23 | W 54% | 2.32 | 0.87 | 0.83 | 1.34 |
| 15 | 4.38 | W 54% | 0.62 | 0.73 | 0.50 | 0.61 |
| 16 | 4.79 | W 56% | 1.12 | 0.54 | 0.92 | 0.86 |
| 17 | 5.06 | W 48% | 0.53 | 0.27 | 0.83 | 0.55 |
| 18 | 5.32 | Zn 37% | 1.79 | 0.97 | 1.86 | 1.54 |
| 19 | 5.36 | W 64% | 0.84 | 0.51 | 0.77 | 0.71 |
| 20 | 5.44 | W 48% | 0.82 | 0.44 | 0.93 | 0.73 |
| 21 | 5.75 | O 63% | 0.76 | 0.51 | 0.15 | 0.47 |
| 22 | 5.91 | O 47% | 0.52 | 0.38 | 0.33 | 0.41 |
| 23 | 5.93 | O 59% | 0.11 | 0.30 | −0.03 | 0.13 |
| 24 | 6.35 | O 57% | 0.43 | −0.09 | −0.03 | 0.10 |
| 25 | 6.38 | O 61% | 0.49 | 0.65 | 0.05 | 0.40 |
| 26 | 6.62 | O 63% | 0.91 | 0.93 | 0.89 | 0.91 |
| 27 | 6.72 | O 51% | 0.56 | 0.93 | 0.90 | 0.80 |
| 28 | 6.87 | O 62% | 1.04 | 0.60 | 0.81 | 0.81 |
| 29 | 6.97 | O 61% | 0.02 | 0.30 | 0.07 | 0.13 |
| 30 | 7.21 | O 76% | −0.22 | 0.44 | −0.15 | 0.02 |
| 31 | 7.39 | O 46% | 0.71 | 0.44 | 1.10 | 0.75 |
| 32 | 7.48 | O 70% | 0.42 | 0.95 | 0.50 | 0.62 |
| 33 | 7.58 | O 71% | 0.59 | 0.88 | 0.92 | 0.80 |
| 34 | 7.86 | O 71% | 0.92 | 0.68 | 0.63 | 0.74 |
| 35 | 7.93 | O 69% | 1.13 | 0.19 | 0.64 | 0.66 |
| 36 | 8.04 | O 67% | 0.45 | 0.93 | 0.42 | 0.60 |
| 37 | 8.14 | O 81% | 0.53 | 0.70 | 0.89 | 0.71 |
| 38 | 8.32 | O 77% | 0.43 | 0.16 | 0.39 | 0.33 |
| 39 | 8.51 | O 82% | 0.45 | 0.43 | 0.49 | 0.46 |
| 40 | 8.63 | O 83% | 0.29 | 0.43 | 0.20 | 0.31 |
| 41 | 8.75 | O 82% | 0.24 | 0.29 | 0.50 | 0.34 |
| 42 | 9.00 | O 67% | 0.69 | 0.60 | 0.54 | 0.61 |
| 43 | 9.13 | O 78% | 0.39 | 0.40 | 0.34 | 0.38 |
| 44 | 9.25 | O 68% | 0.19 | 0.48 | 0.41 | 0.36 |
| 45 | 9.28 | O 79% | 0.64 | 0.24 | 0.59 | 0.49 |
| 46 | 9.63 | O 69% | 0.82 | 0.55 | 0.98 | 0.78 |
| 47 | 9.83 | O 63% | 0.99 | 2.01 | 1.66 | 1.55 |
| 48 | 9.89 | O 83% | 0.36 | 0.36 | 0.53 | 0.42 |
| 49 | 10.11 | O 82% | 0.43 | 0.51 | 0.57 | 0.51 |
| 50 | 10.32 | O 74% | 0.71 | 0.45 | 0.94 | 0.70 |
| 51 | 10.37 | O 69% | 0.82 | 0.58 | 0.74 | 0.72 |
| 52 | 10.61 | O 85% | 0.48 | 0.47 | 0.39 | 0.45 |
| 53 | 10.76 | O 84% | 0.74 | 0.63 | 0.64 | 0.67 |
| 54 | 10.97 | O 79% | 0.94 | 0.90 | 0.81 | 0.88 |
| 55 | 11.24 | O 66% | 0.89 | 0.75 | 0.92 | 0.85 |
| 56 | 11.40 | O 79% | 1.05 | 1.13 | 1.25 | 1.14 |
| 57 | 11.52 | O 69% | 0.78 | 1.20 | 0.77 | 0.91 |
| 58 | 11.61 | O 69% | 1.02 | 0.53 | 0.46 | 0.67 |
| 59 | 11.73 | O 81% | 0.59 | 0.52 | 0.54 | 0.55 |
| 60 | 11.91 | O 70% | 0.55 | 0.98 | 0.72 | 0.75 |
| 61 | 11.98 | O 84% | 0.77 | 1.14 | 1.29 | 1.07 |
| 62 | 12.06 | O 67% | 1.02 | 0.71 | 0.57 | 0.77 |
| 63 | 12.44 | O 72% | 0.80 | 1.14 | 1.39 | 1.11 |
| 64 | 12.70 | O 80% | 1.24 | 0.74 | 0.98 | 0.99 |
| 65 | 12.84 | O 68% | 1.36 | 1.02 | 1.02 | 1.13 |
| 66 | 13.04 | O 74% | 0.93 | 1.09 | 0.83 | 0.95 |
| 67 | 13.24 | O 57% | 1.24 | 0.55 | 1.19 | 0.99 |
| 68 | 13.43 | O 76% | 1.03 | 1.32 | 1.22 | 1.19 |
| 69 | 13.61 | O 83% | 0.84 | 0.41 | 0.41 | 0.55 |
| 70 | 13.75 | O 83% | 1.01 | 1.17 | 0.81 | 1.00 |
| 71 | 13.82 | O 79% | 0.75 | 0.86 | 0.83 | 0.81 |
| 72 | 14.16 | O 86% | 0.99 | 0.76 | 1.09 | 0.94 |
| 73 | 14.30 | O 85% | 0.77 | 0.82 | 0.80 | 0.79 |
| 74 | 14.44 | O 81% | 0.66 | 1.33 | 1.37 | 1.12 |
| 75 | 14.77 | O 80% | 0.57 | 1.44 | 1.20 | 1.07 |
| 76 | 14.88 | O 83% | 1.23 | 0.94 | 1.02 | 1.06 |
| 77 | 15.15 | O 84% | 0.56 | 1.12 | 0.91 | 0.86 |
| 78 | 15.25 | O 88% | 0.98 | 1.19 | 0.88 | 1.02 |
| 79 | 15.35 | O 65% | 1.45 | 1.00 | 1.43 | 1.29 |
| 80 | 15.61 | O 70% | 1.37 | 1.21 | 0.87 | 1.15 |
| 81 | 15.91 | O 73% | 1.15 | 1.14 | 1.03 | 1.11 |
| 82 | 15.98 | O 88% | 0.94 | 0.64 | 0.44 | 0.67 |
| 83 | 16.16 | O 88% | 1.10 | 1.09 | 0.80 | 1.00 |
| 84 | 16.25 | O 88% | 1.16 | 1.00 | 0.58 | 0.91 |
| 85 | 16.55 | O 76% | 1.08 | 1.28 | 0.89 | 1.09 |
| 86 | 16.85 | O 68% | 1.29 | 1.09 | 1.05 | 1.14 |
| 87 | 17.20 | O 77% | 1.40 | 0.94 | 0.95 | 1.10 |
| 88 | 17.53 | O 86% | 1.03 | 1.04 | 0.79 | 0.95 |
| 89 | 17.88 | O 88% | 0.60 | 0.69 | 0.49 | 0.59 |
| 90 | 18.28 | O 95% | 1.25 | 0.96 | 0.89 | 1.04 |
| 91 | 18.58 | O 91% | 1.47 | 0.94 | 1.12 | 1.17 |
| 92 | 19.07 | O 93% | 1.04 | 1.12 | 1.24 | 1.13 |
| 93 | 19.71 | O 91% | 0.81 | 0.85 | 0.68 | 0.78 |
| 94 | 20.38 | O 92% | 1.34 | 0.61 | 0.89 | 0.95 |
| 95 | 21.02 | O 94% | 1.12 | 1.17 | 1.38 | 1.23 |
| 96 | 21.27 | O 95% | 1.14 | 0.86 | 1.16 | 1.06 |
| 97 | 21.50 | O 94% | 1.05 | 1.10 | 1.30 | 1.15 |
| 98 | 21.83 | O 94% | 1.23 | 0.94 | 1.21 | 1.12 |
| 99 | 22.28 | O 90% | 1.16 | 0.82 | 1.21 | 1.07 |
| 100 | 22.55 | O 93% | 1.03 | 0.98 | 1.09 | 1.03 |
| 101 | 22.92 | O 95% | 1.25 | 0.42 | 0.99 | 0.89 |
| 102 | 23.93 | O 95% | 0.99 | 0.72 | 0.96 | 0.89 |
| 103 | 24.28 | O 96% | 1.09 | 0.81 | 1.18 | 1.03 |
| 104 | 25.28 | O 95% | 0.75 | 0.64 | 1.17 | 0.85 |
| 105 | 25.55 | O 94% | 0.97 | 0.38 | 0.96 | 0.77 |
| 106 | 26.57 | O 94% | 0.77 | 0.63 | 0.72 | 0.71 |
| 107 | 27.06 | O 93% | 0.45 | 0.31 | 0.74 | 0.50 |
| 108 | 27.80 | O 96% | 0.54 | 0.50 | 0.71 | 0.58 |
| 109 | 28.18 | O 97% | 0.50 | 0.55 | 0.66 | 0.57 |
| 110 | 28.65 | O 95% | 0.55 | 0.59 | 0.74 | 0.63 |
| 111 | 28.87 | O 95% | 0.52 | 0.29 | 0.70 | 0.50 |
| 112 | 29.17 | O 96% | 0.79 | 0.35 | 0.92 | 0.69 |
| 113 | 29.38 | O 95% | 0.74 | 0.51 | 0.74 | 0.66 |
| 114 | 29.61 | O 95% | 0.62 | 0.54 | 0.61 | 0.59 |

Over the whole mesh, with the branches numbered by frequency at each wave vector:

| Branch | Range (THz) | Mean γ | Its standard deviation | Heat capacity at 300 K (k) | Mostly |
| --- | --- | --- | --- | --- | --- |
| 1 | 0.20 to 1.83 | 2.54 | 1.72 | 0.994 | Zn 48% |
| 2 | 0.48 to 2.30 | 1.07 | 0.80 | 0.993 | W 61% |
| 3 | 0.70 to 2.46 | 1.89 | 1.54 | 0.991 | W 52% |
| 4 | 1.87 to 2.64 | 1.16 | 1.07 | 0.988 | W 63% |
| 5 | 2.15 to 2.79 | 0.86 | 0.43 | 0.986 | W 68% |
| 6 | 2.41 to 3.06 | 0.92 | 0.25 | 0.984 | W 68% |
| 7 | 2.76 to 3.16 | 0.97 | 0.31 | 0.981 | W 69% |
| 8 | 3.01 to 3.31 | 1.03 | 0.28 | 0.979 | W 73% |
| 9 | 3.18 to 3.39 | 0.92 | 0.23 | 0.977 | W 72% |
| 10 | 3.29 to 3.54 | 0.92 | 0.20 | 0.976 | W 71% |
| 11 | 3.45 to 3.82 | 0.94 | 0.15 | 0.973 | W 71% |
| 12 | 3.56 to 3.93 | 1.00 | 0.18 | 0.971 | W 73% |
| 13 | 3.79 to 4.11 | 0.98 | 0.22 | 0.967 | W 64% |
| 14 | 4.00 to 4.38 | 1.03 | 0.22 | 0.963 | W 59% |
| 15 | 4.29 to 4.58 | 1.05 | 0.29 | 0.959 | W 57% |
| 16 | 4.46 to 4.76 | 0.99 | 0.17 | 0.956 | W 57% |
| 17 | 4.67 to 5.07 | 1.01 | 0.27 | 0.951 | W 55% |
| 18 | 4.88 to 5.33 | 1.04 | 0.20 | 0.946 | W 52% |
| 19 | 5.13 to 5.46 | 1.01 | 0.23 | 0.942 | W 36% |
| 20 | 5.44 to 5.70 | 0.70 | 0.24 | 0.937 | O 50% |
| 21 | 5.61 to 5.86 | 0.59 | 0.26 | 0.933 | O 57% |
| 22 | 5.76 to 5.99 | 0.73 | 0.31 | 0.930 | O 48% |
| 23 | 5.91 to 6.18 | 0.75 | 0.29 | 0.925 | O 50% |
| 24 | 6.13 to 6.41 | 0.79 | 0.23 | 0.920 | O 54% |
| 25 | 6.31 to 6.58 | 0.62 | 0.24 | 0.916 | O 53% |
| 26 | 6.45 to 6.71 | 0.48 | 0.18 | 0.912 | O 63% |
| 27 | 6.61 to 6.86 | 0.55 | 0.20 | 0.908 | O 62% |
| 28 | 6.72 to 7.08 | 0.36 | 0.23 | 0.904 | O 67% |
| 29 | 6.84 to 7.20 | 0.43 | 0.19 | 0.901 | O 70% |
| 30 | 7.00 to 7.35 | 0.42 | 0.20 | 0.897 | O 67% |
| 31 | 7.22 to 7.45 | 0.36 | 0.19 | 0.893 | O 68% |
| 32 | 7.34 to 7.59 | 0.40 | 0.17 | 0.889 | O 67% |
| 33 | 7.46 to 7.73 | 0.50 | 0.19 | 0.885 | O 70% |
| 34 | 7.59 to 7.90 | 0.44 | 0.18 | 0.881 | O 72% |
| 35 | 7.78 to 8.10 | 0.48 | 0.19 | 0.876 | O 74% |
| 36 | 7.90 to 8.24 | 0.53 | 0.16 | 0.872 | O 74% |
| 37 | 8.11 to 8.38 | 0.57 | 0.16 | 0.867 | O 70% |
| 38 | 8.27 to 8.53 | 0.50 | 0.18 | 0.863 | O 74% |
| 39 | 8.36 to 8.68 | 0.44 | 0.15 | 0.859 | O 75% |
| 40 | 8.49 to 8.78 | 0.55 | 0.18 | 0.854 | O 74% |
| 41 | 8.69 to 9.00 | 0.47 | 0.19 | 0.850 | O 75% |
| 42 | 8.83 to 9.09 | 0.52 | 0.17 | 0.845 | O 72% |
| 43 | 8.95 to 9.29 | 0.63 | 0.15 | 0.840 | O 73% |
| 44 | 9.10 to 9.43 | 0.66 | 0.15 | 0.834 | O 70% |
| 45 | 9.34 to 9.64 | 0.61 | 0.21 | 0.828 | O 76% |
| 46 | 9.54 to 9.81 | 0.68 | 0.15 | 0.822 | O 75% |
| 47 | 9.66 to 9.92 | 0.71 | 0.18 | 0.817 | O 75% |
| 48 | 9.84 to 10.10 | 0.69 | 0.18 | 0.813 | O 72% |
| 49 | 9.99 to 10.25 | 0.64 | 0.16 | 0.807 | O 74% |
| 50 | 10.15 to 10.44 | 0.58 | 0.14 | 0.802 | O 78% |
| 51 | 10.32 to 10.54 | 0.65 | 0.12 | 0.798 | O 75% |
| 52 | 10.49 to 10.80 | 0.70 | 0.15 | 0.791 | O 77% |
| 53 | 10.63 to 10.94 | 0.81 | 0.16 | 0.784 | O 76% |
| 54 | 10.85 to 11.22 | 0.92 | 0.20 | 0.777 | O 73% |
| 55 | 10.98 to 11.33 | 0.85 | 0.11 | 0.771 | O 77% |
| 56 | 11.29 to 11.53 | 0.91 | 0.11 | 0.763 | O 81% |
| 57 | 11.44 to 11.67 | 0.89 | 0.14 | 0.758 | O 79% |
| 58 | 11.57 to 11.78 | 0.85 | 0.11 | 0.754 | O 81% |
| 59 | 11.67 to 11.92 | 0.78 | 0.11 | 0.749 | O 79% |
| 60 | 11.84 to 12.11 | 0.74 | 0.12 | 0.744 | O 77% |
| 61 | 11.98 to 12.31 | 0.82 | 0.11 | 0.737 | O 72% |
| 62 | 12.12 to 12.48 | 0.87 | 0.14 | 0.730 | O 76% |
| 63 | 12.38 to 12.70 | 0.92 | 0.11 | 0.723 | O 71% |
| 64 | 12.70 to 13.01 | 1.01 | 0.10 | 0.713 | O 72% |
| 65 | 12.81 to 13.20 | 1.02 | 0.12 | 0.706 | O 68% |
| 66 | 12.96 to 13.34 | 0.97 | 0.11 | 0.700 | O 68% |
| 67 | 13.11 to 13.50 | 0.90 | 0.15 | 0.693 | O 74% |
| 68 | 13.41 to 13.61 | 0.92 | 0.15 | 0.687 | O 77% |
| 69 | 13.57 to 13.84 | 0.86 | 0.15 | 0.680 | O 79% |
| 70 | 13.71 to 14.02 | 0.76 | 0.13 | 0.674 | O 84% |
| 71 | 13.85 to 14.15 | 0.83 | 0.12 | 0.669 | O 81% |
| 72 | 13.95 to 14.38 | 0.91 | 0.09 | 0.663 | O 77% |
| 73 | 14.19 to 14.56 | 1.06 | 0.12 | 0.655 | O 77% |
| 74 | 14.38 to 14.79 | 1.10 | 0.15 | 0.648 | O 77% |
| 75 | 14.70 to 14.94 | 1.01 | 0.11 | 0.639 | O 81% |
| 76 | 14.78 to 15.13 | 1.00 | 0.10 | 0.632 | O 81% |
| 77 | 15.03 to 15.29 | 0.99 | 0.11 | 0.626 | O 80% |
| 78 | 15.26 to 15.45 | 0.97 | 0.09 | 0.619 | O 79% |
| 79 | 15.38 to 15.68 | 1.02 | 0.09 | 0.613 | O 79% |
| 80 | 15.50 to 15.80 | 1.07 | 0.10 | 0.607 | O 78% |
| 81 | 15.70 to 16.07 | 1.08 | 0.12 | 0.600 | O 78% |
| 82 | 15.94 to 16.20 | 0.83 | 0.11 | 0.593 | O 87% |
| 83 | 16.08 to 16.34 | 0.93 | 0.10 | 0.587 | O 84% |
| 84 | 16.28 to 16.57 | 1.02 | 0.09 | 0.580 | O 80% |
| 85 | 16.55 to 16.90 | 1.08 | 0.07 | 0.570 | O 76% |
| 86 | 16.72 to 17.07 | 1.10 | 0.08 | 0.562 | O 76% |
| 87 | 17.07 to 17.57 | 1.09 | 0.08 | 0.548 | O 82% |
| 88 | 17.35 to 17.87 | 1.02 | 0.08 | 0.537 | O 85% |
| 89 | 17.69 to 18.25 | 0.81 | 0.11 | 0.522 | O 88% |
| 90 | 18.31 to 18.81 | 1.05 | 0.12 | 0.505 | O 93% |
| 91 | 18.63 to 19.32 | 1.05 | 0.16 | 0.489 | O 91% |
| 92 | 19.07 to 19.96 | 0.80 | 0.17 | 0.469 | O 92% |
| 93 | 19.67 to 20.42 | 0.92 | 0.11 | 0.452 | O 91% |
| 94 | 20.20 to 20.98 | 0.99 | 0.08 | 0.435 | O 93% |
| 95 | 20.66 to 21.14 | 1.13 | 0.08 | 0.423 | O 94% |
| 96 | 21.12 to 21.51 | 1.15 | 0.09 | 0.412 | O 94% |
| 97 | 21.43 to 21.96 | 1.13 | 0.07 | 0.401 | O 94% |
| 98 | 21.79 to 22.28 | 1.08 | 0.05 | 0.389 | O 93% |
| 99 | 22.16 to 22.78 | 1.02 | 0.06 | 0.376 | O 93% |
| 100 | 22.56 to 23.16 | 0.99 | 0.07 | 0.363 | O 93% |
| 101 | 22.92 to 23.93 | 0.92 | 0.07 | 0.349 | O 93% |
| 102 | 23.66 to 24.30 | 0.97 | 0.06 | 0.331 | O 94% |
| 103 | 24.25 to 25.13 | 0.93 | 0.03 | 0.315 | O 94% |
| 104 | 25.12 to 25.65 | 0.86 | 0.04 | 0.293 | O 94% |
| 105 | 25.56 to 26.57 | 0.74 | 0.09 | 0.278 | O 93% |
| 106 | 26.52 to 26.97 | 0.69 | 0.06 | 0.262 | O 93% |
| 107 | 26.99 to 27.80 | 0.57 | 0.06 | 0.247 | O 93% |
| 108 | 27.65 to 28.07 | 0.56 | 0.03 | 0.236 | O 95% |
| 109 | 28.02 to 28.58 | 0.59 | 0.03 | 0.228 | O 96% |
| 110 | 28.36 to 28.92 | 0.63 | 0.05 | 0.220 | O 95% |
| 111 | 28.77 to 29.11 | 0.59 | 0.07 | 0.213 | O 96% |
| 112 | 29.01 to 29.45 | 0.62 | 0.06 | 0.208 | O 96% |
| 113 | 29.29 to 29.71 | 0.61 | 0.04 | 0.203 | O 95% |
| 114 | 29.59 to 30.63 | 0.59 | 0.03 | 0.194 | O 94% |

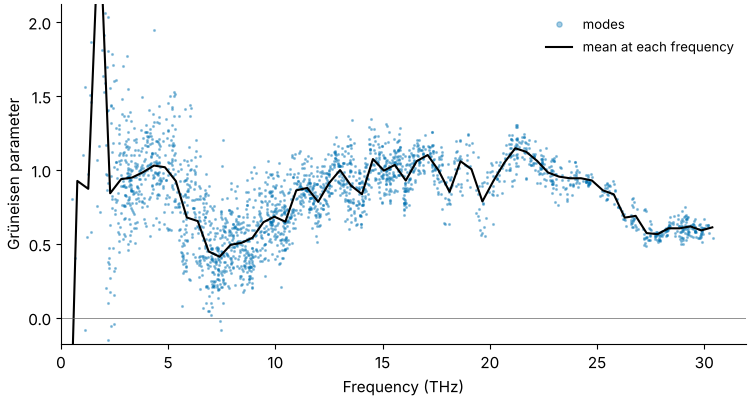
The volume Grüneisen parameters of 2,500 modes of F2 picked at random from the mesh, of which 24 lie outside the plot. A positive one softens as the crystal swells. Modes with a negative one hold 0.2% of the heat capacity at 300 K.

#### Expansion to first order

Warming at a fixed cell builds up a thermal pressure, positive in compression, whose slope with temperature is Σ c·γᵢ/V over the modes, where c is a mode's heat capacity. Letting the cell yield turns that into α = S·Σ c·γ/V. At 300 K, Cv = 2.1068 k per atom and V = 11.403 Å³ per atom, so Cv/V = 2.5508 MPa/K.

| Direction | γ, weighted by heat capacity | Thermal pressure's slope (MPa/K) | α (10⁻⁶/K) |
| --- | --- | --- | --- |
| xx | 0.879 | 2.243 | 5.11 |
| yy | 0.765 | 1.951 | 5.11 |
| zz | 0.884 | 2.255 | 4.64 |
| yz | −0.104 | −0.266 | −1.39 |
| xz | −0.126 | −0.321 | −4.91 |
| xy | −0.044 | −0.113 | −0.49 |

The first three add up to a volume coefficient of 14.9×10⁻⁶/K, and the shears are engineering strains. The tensor's principal values are 2.2, 5.2, 7.4×10⁻⁶/K. Zero-point motion alone swells the static cell by 0.65% in volume. The heat capacity at constant pressure adds T·V·α·C·α, which is 0.0084 k per atom at 300 K.

| T (K) | γ = αBV/Cv | α along a (10⁻⁶/K) | along b | along c | α volume | Volume over the static one (%) | Cp (J/(K mol of atoms)) |
| --- | --- | --- | --- | --- | --- | --- | --- |
| 30 | 1.237 | 0.25 | −0.22 | 0.38 | 1.02 | 0.651 | 0.790 |
| 40 | 1.132 | 0.47 | −0.14 | 0.57 | 1.71 | 0.653 | 1.448 |
| 50 | 1.051 | 0.71 | 0.01 | 0.74 | 2.38 | 0.655 | 2.178 |
| 75 | 0.915 | 1.30 | 0.53 | 1.10 | 3.98 | 0.663 | 4.182 |
| 100 | 0.849 | 1.86 | 1.15 | 1.45 | 5.54 | 0.675 | 6.271 |
| 125 | 0.821 | 2.39 | 1.79 | 1.81 | 7.08 | 0.690 | 8.287 |
| 150 | 0.811 | 2.90 | 2.41 | 2.16 | 8.55 | 0.710 | 10.145 |
| 200 | 0.809 | 3.81 | 3.48 | 2.81 | 11.17 | 0.759 | 13.291 |
| 250 | 0.812 | 4.54 | 4.30 | 3.35 | 13.26 | 0.821 | 15.726 |
| 300 | 0.815 | 5.11 | 4.90 | 3.79 | 14.86 | 0.891 | 17.587 |
| 350 | 0.817 | 5.55 | 5.35 | 4.13 | 16.08 | 0.969 | 19.010 |
| 400 | 0.818 | 5.88 | 5.68 | 4.40 | 17.01 | 1.052 | 20.106 |
| 450 | 0.818 | 6.14 | 5.93 | 4.62 | 17.73 | 1.139 | 20.961 |
| 500 | 0.818 | 6.34 | 6.13 | 4.78 | 18.29 | 1.229 | 21.636 |
| 600 | 0.819 | 6.62 | 6.40 | 5.02 | 19.08 | 1.416 | 22.616 |
| 700 | 0.819 | 6.81 | 6.57 | 5.19 | 19.60 | 1.609 | 23.278 |
| 800 | 0.819 | 6.94 | 6.69 | 5.30 | 19.96 | 1.807 | 23.748 |
| 900 | 0.818 | 7.03 | 6.78 | 5.38 | 20.21 | 2.008 | 24.097 |
| 1000 | 0.818 | 7.09 | 6.84 | 5.43 | 20.40 | 2.211 | 24.367 |

Under 30 K the mesh is too coarse for the few modes that count.

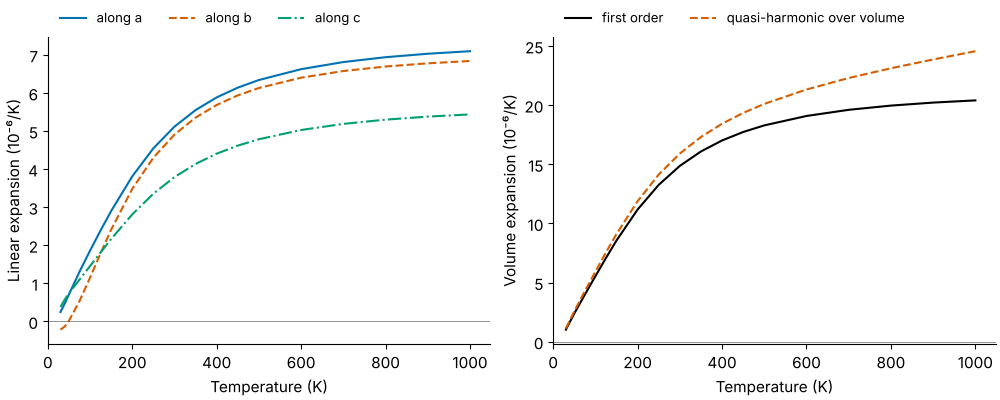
The coefficients of thermal expansion of F2, along the conventional cell's axes to first order (left) and of its volume (right). The quasi-harmonic curve ends where its least free energy leaves the volumes in the fit, or at 1,000 K.

#### The quasi-harmonic approximation over volume

At each of these volumes the cell's shape and the atoms were relaxed in the static potential, and the phonons were calculated again. Energies are in meV per atom, the static one being measured from the static minimum.

| Change (%) | Volume (Å³/atom) | Static energy | Static pressure (GPa) | Lowest mode (THz) | Mean (THz) | Phonons' free energy at 0 K | 300 K | 600 K | 900 K | In the fit |
| --- | --- | --- | --- | --- | --- | --- | --- | --- | --- | --- |
| −3.5 | 11.004 | 6.45 | 5.325 | 0.06 | 13.201 | 81.89 | 59.89 | −13.67 | −122.60 | no |
| −2.0 | 11.175 | 2.06 | 2.937 | 0.11 | 13.040 | 80.90 | 58.60 | −15.67 | −125.41 | yes |
| −1.0 | 11.289 | 0.51 | 1.434 | 0.17 | 12.934 | 80.24 | 57.74 | −17.02 | −127.32 | yes |
| 0.0 | 11.403 | 0.00 | 0.000 | 0.21 | 12.829 | 79.59 | 56.86 | −18.41 | −129.29 | yes |
| 1.0 | 11.517 | 0.49 | −1.364 | 0.19 | 12.726 | 78.94 | 55.96 | −19.84 | −131.32 | yes |
| 2.0 | 11.631 | 1.93 | −2.661 | 0.21 | 12.624 | 78.31 | 55.07 | −21.27 | −133.36 | yes |
| 3.5 | 11.802 | 5.75 | −4.478 | 0.22 | 12.476 | 77.39 | 53.74 | −23.44 | −136.45 | yes |
| 5.0 | 11.974 | 11.43 | −6.136 | 0.23 | 12.333 | 76.51 | 52.40 | −25.64 | −139.62 | yes |
| 7.0 | 12.202 | 17.10 | −5.919 | 0.20 | 12.396 | 76.90 | 52.77 | −25.26 | −139.15 | no |
| 9.5 | 12.487 | 29.26 | −7.343 | 0.19 | 12.257 | 76.04 | 51.24 | −27.90 | −142.99 | no |

Modes that are imaginary or under 0.1 THz are left out of the sums, and take their entropy with them. So the fit uses the longest run of volumes round the static one in which a real lowest mode keeps a third of its frequency, the share that is left out changes by under 0.05%, the cell relaxed, and the results lie on smooth curves.

The static energy is fitted by a third-order Birch–Murnaghan curve, which gives the calculated pressures within 0.02 GPa, and the phonons' free energy by a parabola, which misses it at 300 K by at most 0.008 meV per atom. Their sum F is least at the equilibrium volume. There B = V·∂²F/∂V², α = (∂s/∂V)/B with s the entropy, and Cp = Cv + T·V·B·α².

| T (K) | Volume (Å³/atom) | B (GPa) | α volume (10⁻⁶/K) | The same to first order | Cp (J/(K mol of atoms)) |
| --- | --- | --- | --- | --- | --- |
| 0 | 11.4774 | 137.8 | 0.0 | 0.0 | 0.000 |
| 50 | 11.4780 | 137.7 | 2.6 | 2.4 | 2.200 |
| 75 | 11.4790 | 137.5 | 4.3 | 4.0 | 4.212 |
| 100 | 11.4804 | 137.2 | 5.9 | 5.5 | 6.311 |
| 125 | 11.4824 | 136.9 | 7.5 | 7.1 | 8.337 |
| 150 | 11.4848 | 136.6 | 9.1 | 8.6 | 10.203 |
| 200 | 11.4908 | 135.9 | 11.9 | 11.2 | 13.359 |
| 250 | 11.4984 | 135.0 | 14.1 | 13.3 | 15.798 |
| 300 | 11.5070 | 134.2 | 15.9 | 14.9 | 17.660 |
| 350 | 11.5165 | 133.3 | 17.3 | 16.1 | 19.082 |
| 400 | 11.5269 | 132.4 | 18.4 | 17.0 | 20.178 |
| 450 | 11.5377 | 131.5 | 19.3 | 17.7 | 21.032 |
| 500 | 11.5491 | 130.6 | 20.1 | 18.3 | 21.707 |
| 600 | 11.5730 | 128.8 | 21.3 | 19.1 | 22.690 |
| 700 | 11.5984 | 126.9 | 22.3 | 19.6 | 23.358 |
| 800 | 11.6247 | 125.0 | 23.1 | 20.0 | 23.840 |
| 900 | 11.6520 | 123.1 | 23.9 | 20.2 | 24.203 |
| 1000 | 11.6804 | 121.1 | 24.6 | 20.4 | 24.492 |

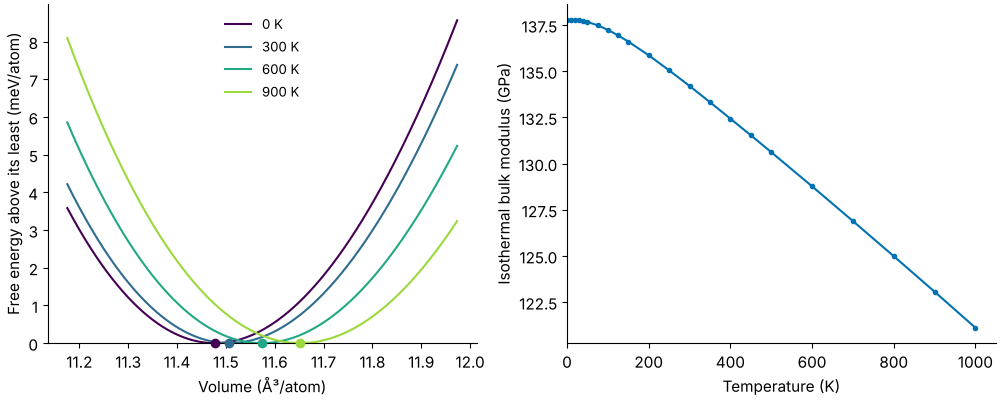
The fitted quasi-harmonic free energy of F2 against volume, each curve measured from its own lowest value, with a dot on each minimum that lies inside the range (left). The bulk modulus is the curvature at the minimum (right).

#### Error bars

The first-order calculation was repeated with a supercell of 1710 atoms, a mesh of 6×6×4 and strains of ±1.0%. Its lowest mode is 0.43 THz. At 300 K the two runs give the following.

| Run | α along a (10⁻⁶/K) | along b | along c | α volume | γ = αBV/Cv | Static B (GPa) | Cp (J/(K mol of atoms)) | Entropy (J/(K mol of atoms)) |
| --- | --- | --- | --- | --- | --- | --- | --- | --- |
| Main | 5.11 | 4.90 | 3.79 | 14.86 | 0.82 | 139.88 | 17.59 | 16.66 |
| Repeated | 5.16 | 5.09 | 3.59 | 14.82 | 0.81 | 139.88 | 17.59 | 16.66 |

The fit over volume was repeated without an outer volume.

| Fit | B (GPa) | α volume (10⁻⁶/K) |
| --- | --- | --- |
| All volumes | 134.20 | 15.90 |
| Without the smallest | 134.73 | 15.93 |
| Without the largest | 134.09 | 15.93 |

The potential was tested against r²SCAN+rVV10 in a cell of 38 atoms of F2, at rest and with every atom moved at random by about 0.06 Å along each axis, one way and then the opposite way. The part of the forces that changes sign is harmonic, and the part that keeps its sign is anharmonic.

| Part | DFT's rms force (eV/Å) | The potential's over DFT's, by least squares | Rms miss |
| --- | --- | --- | --- |
| Harmonic | 1.7640 | 0.98 | 3% |
| Anharmonic | 0.4002 | 0.97 | 4% |

Scaling each set of constants to match DFT gives a further row. The expansion goes as the cubic constants over the square of the harmonic ones, γ as their plain ratio, B as the harmonic ones, and the entropy as −1.5R times their logarithm.

| Value | Source | Arithmetic | Change |
| --- | --- | --- | --- |
| Volume expansion, first order (10⁻⁶/K) | supercell, mesh and strain | 14.82 − 14.86 | −0.04 |
| Volume expansion, first order (10⁻⁶/K) | the two theories | 15.90 − 14.86 | 1.04 |
| Volume expansion, first order (10⁻⁶/K) | the potential against DFT | 14.86 × (0.98²/0.97 − 1) | −0.15 |
| Volume expansion, quasi-harmonic over volume (10⁻⁶/K) | the two theories | 14.86 − 15.90 | −1.04 |
| Volume expansion, quasi-harmonic over volume (10⁻⁶/K) | the fit's range | 15.93 − 15.90 | 0.03 |
| Volume expansion, quasi-harmonic over volume (10⁻⁶/K) | the potential against DFT | 15.90 × (0.98²/0.97 − 1) | −0.16 |
| Grüneisen parameter, αBV/Cv | supercell, mesh and strain | 0.81 − 0.82 | −0.01 |
| Grüneisen parameter, αBV/Cv | the two theories | 1.04 × 0.0548, which is BV/Cv in 10⁶ K | 0.06 |
| Grüneisen parameter, αBV/Cv | the potential against DFT | 0.82 × (0.98/0.97 − 1) | 0.01 |
| Cp (J/(K mol of atoms)) | supercell, mesh and strain | 17.59 − 17.59 | 0.00 |
| Cp (J/(K mol of atoms)) | the expansion's bar | 2 × 1.05/14.86 × 0.07, which is Cp − Cv | 0.01 |
| Vibrational entropy (J/(K mol of atoms)) | supercell, mesh and strain | 16.66 − 16.66 | 0.00 |
| Vibrational entropy (J/(K mol of atoms)) | the potential against DFT | 1.5R × ln 0.98 | −0.25 |
| Static bulk modulus (GPa) | supercell, mesh and strain | 139.88 − 139.88 | 0.00 |
| Static bulk modulus (GPa) | the potential against DFT | 139.88 × (1/0.98 − 1) | 2.85 |
| Bulk modulus, quasi-harmonic over volume (GPa) | the fit's range | 134.73 − 134.20 | 0.53 |
| Bulk modulus, quasi-harmonic over volume (GPa) | the potential against DFT | 134.20 × (1/0.98 − 1) | 2.74 |

A value's bar is the root of the sum of the squares of its changes, and at least one in the last place that is printed.

### The polymorph's values

| At 300 K | Value | Error bar | The bar covers |
| --- | --- | --- | --- |
| Volume expansion, first order (10⁻⁶/K) | 14.9 | ±1.1 | supercell, mesh and strain; the two theories; the potential against DFT |
| Volume expansion, quasi-harmonic over volume (10⁻⁶/K) | 15.9 | ±1.1 | the two theories; the fit's range; the potential against DFT |
| Grüneisen parameter, αBV/Cv | 0.82 | ±0.06 | supercell, mesh and strain; the two theories; the potential against DFT |
| Cp (J/(K mol of atoms)) | 17.59 | ±0.01 | supercell, mesh and strain; the expansion's bar |
| Vibrational entropy (J/(K mol of atoms)) | 16.66 | ±0.25 | supercell, mesh and strain; the potential against DFT |
| Static bulk modulus (GPa) | 139.9 | ±2.9 | supercell, mesh and strain; the potential against DFT |
| Bulk modulus, quasi-harmonic over volume (GPa) | 134.2 | ±2.8 | the fit's range; the potential against DFT |
| Cp (J/(g K)) | 0.380 | ±0.001 | supercell, mesh and strain; the expansion's bar |
| Debye temperature of the hot limit, from the mean square frequency (K) | 920 | not calculated | nothing |

The linear expansion of F2 at 300 K, to first order and in 10⁻⁶/K, is:

| Run | Along a | Along b | Along c | Least principal value | Middle | Greatest |
| --- | --- | --- | --- | --- | --- | --- |
| Main | 5.1 | 4.9 | 3.8 | 2.2 | 5.2 | 7.4 |
| Repeated with other settings | 5.2 | 5.1 | 3.6 | 2.2 | 5.3 | 7.2 |

As a test, six supercells were drawn from the harmonic phonons' own distribution of displacements, with zero-point motion. This is the rms force that the harmonic constants miss in them, as a share of the whole, at the first of 100, 300 and 600 K where it passes 40%. The test's supercell is smaller than the phonons', and has harmonic constants of its own. A large share need not shift an element's mean frequency much.

| T (K) | All atoms of F2 | O | Al | Zn | W |
| --- | --- | --- | --- | --- | --- |
| 600 | 36% | 34% | 35% | 76% | 26% |

No bar covers anharmonicity beyond the quasi-harmonic level or the functional's error. The test against DFT enters only as overall ratios of the forces in a fixed cell, and strains nothing, so the potential's error can be far over these bars, most of all in the bulk modulus. With the force constants interpolated between the supercell's own wave vectors, F2 has imaginary modes down to 0.15i THz, which are left out of any sum that meets them. At q = (−1/18, 1/18, −1/18) in the conventional cell's reciprocal axes, interpolation gives 0.15i THz, and a supercell that holds that wave vector gives 0.50 THz. So that mode is an artefact of the interpolation. For Zn in F2 76% of the rms force isn't harmonic at 600 K, so that element's motion is rough from there. No separate long-range electric term is added to the phonons, so the splitting of longitudinal from transverse optical modes is missing at Γ and rough near it. Values above room temperature assume that the phase survives.

## Optical properties of Al2ZnW3O13 in polymorph F2

Values are for ordering F2-1 (P1) alone. It stands for 100% of this polymorph's weight at 300 K, which includes any orderings that have no DFT of their own.

#### Set-up

The cell has 38 atoms, and these vectors in Å, which fix the axes x, y and z and all fractional coordinates: a₁ = (7.2772, -0.0052, -0.0030); a₂ = (3.5904, 6.4553, -0.0008); a₃ = (1.4222, 0.8243, 9.2155). The ground state is that of r²SCAN+rVV10 in VASP, at 600 eV on a 3×3×2 mesh, with 276 valence electrons.

```
       N       E                     dE             d eps       ncg     rms          rms(c)
DAV:   1    -0.607901854182E+03   -0.60790E+03   -0.98262E+00  5872   0.318E+01    0.104E+02
DAV:   2    -0.607723621630E+03    0.17823E+00   -0.10266E+00  6064   0.261E+01    0.646E+01
DAV:   3    -0.607787308400E+03   -0.63687E-01   -0.22776E-01  6368   0.802E+00    0.228E+00
DAV:   4    -0.607717841539E+03    0.69467E-01   -0.91479E-02  6288   0.468E+00    0.457E-01
DAV:   5    -0.607721831171E+03   -0.39896E-02   -0.28994E-02  5928   0.684E-01    0.161E+00
DAV:   6    -0.607721724272E+03    0.10690E-03   -0.16213E-03  6344   0.281E-01    0.103E+00
DAV:   7    -0.607721860846E+03   -0.13657E-03   -0.15494E-03  6320   0.265E-01    0.346E-01
DAV:   8    -0.607721926299E+03   -0.65454E-04   -0.18438E-04  5080   0.203E-01    0.332E-01
DAV:   9    -0.607721887895E+03    0.38405E-04   -0.10451E-04  5032   0.698E-02    0.252E-02
DAV:  10    -0.607721878201E+03    0.96936E-05   -0.12660E-05  2520   0.319E-02
   1 F= -.60772188E+03 E0= -.60772188E+03  d E =-.395038E-23
```

Its density was then held while many empty bands were found on other meshes. ε₂ is the sum of the squared dipoles of all the vertical transitions at each energy, integrated by tetrahedra, and ε₁ follows from it by the Kramers–Kronig relation. This treats electrons and holes as independent, so it has no excitons, no local fields and no transitions that need a phonon. These are the optical run's main settings.

```
ENCUT = 600
NBANDS = 271
ISMEAR = -5
SIGMA = 0.03
METAGGA = R2SCAN
LUSE_VDW = True
BPARAM = 11.95
CPARAM = 0.0093
ICHARG = 11
LOPTICS = True
OMEGAMAX = 120
NEDOS = 12001
CSHIFT = 1e-06
```

#### Convergence

On the 3×3×2 mesh VASP's real part begins with the static tensor:

```
  frequency dependent      REAL DIELECTRIC FUNCTION (independent particle, no local field effects) density-density
     E(ev)        X           Y           Z          XY          YZ          ZX
    0.000000    4.673255    4.614867    4.958617    0.020391   -0.140345   -0.052954
```

On the 4×4×3 mesh VASP's real part begins with the static tensor:

```
  frequency dependent      REAL DIELECTRIC FUNCTION (independent particle, no local field effects) density-density
     E(ev)        X           Y           Z          XY          YZ          ZX
    0.000000    4.667950    4.611185    4.957397    0.021207   -0.142790   -0.052733
```

| Mesh | Distinct points | Bands | Complete to (eV) | Least direct gap (eV) | ε₁(0) along x | Along y | Along z | Mean |
| --- | --- | --- | --- | --- | --- | --- | --- | --- |
| 3×3×2 | 10 | 272 | 24.95 | 3.475 | 4.673 | 4.615 | 4.959 | 4.749 |
| 4×4×3 | 26 | 272 | 24.59 | 3.471 | 4.668 | 4.611 | 4.957 | 4.746 |

A run is complete up to its top band's lowest level, measured from the valence top. VASP rounds the number of bands up to suit its processors, so two meshes can have unlike numbers. The finer mesh is the one used from here on. As a check, the static limit was also summed directly from the dipoles at the mesh's points, as ε = 1 + (8π e²/V) Σ w r²/ΔE, where r² is the squared dipole as a mean over x, y and z, with e² = 14.400 eV Å, V = 433.11 Å³ and w each point's weight with its spins. That gives 4.742, against 4.746 from VASP. Up to 22 eV, where both runs are complete, this sum is 4.580 on the coarser mesh and 4.580 on the finer. The table shows how this sum and the oscillator strengths build up with the transitions' energy.

| Up to (eV) | ε₁(0) so far | Electrons' worth of strength |
| --- | --- | --- |
| 4 | 1.099 | 0.45 |
| 5 | 1.743 | 4.66 |
| 6 | 2.491 | 11.68 |
| 7 | 2.845 | 16.30 |
| 8 | 3.050 | 19.90 |
| 9 | 3.256 | 24.60 |
| 10 | 3.504 | 31.66 |
| 11 | 3.722 | 39.18 |
| 12 | 3.877 | 45.57 |
| 14 | 4.085 | 56.50 |
| 16 | 4.237 | 67.27 |
| 18 | 4.374 | 79.69 |
| 20 | 4.492 | 92.91 |
| 22 | 4.580 | 105.10 |
| 24 | 4.641 | 115.15 |
| 26 | 4.675 | 121.77 |
| 28 | 4.690 | 125.25 |
| 30 | 4.696 | 126.80 |
| all | 4.742 | 156.12 |

A complete set of bands would give about the cell's 276 electrons, so 120 are missing, all in transitions above 24.59 eV. One electron's strength at the energy ΔE adds (4π e² ħ²/mV)/ΔE² = 3.18 eV²/ΔE² to the static permittivity. So the permittivity here is too low, by at most 120 × 3.18/24.59² = 0.63, and by less as far as those transitions lie higher.

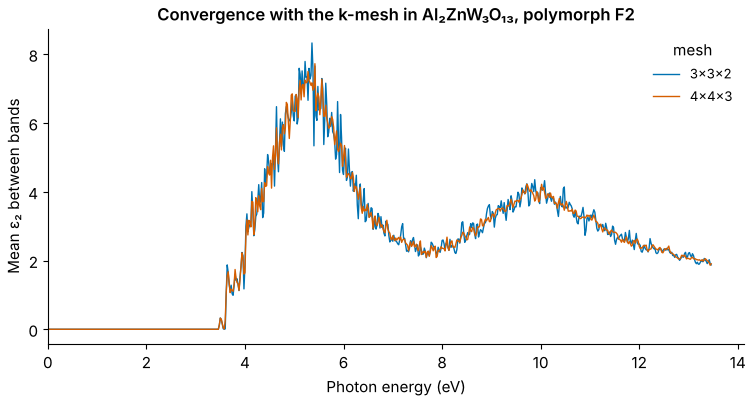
The mean ε₂ of transitions between bands on each k-mesh, as calculated, with no shift and no further smoothing.

#### The gap

The band edges were sought on the finer mesh and in a further run at the held density, at Γ and at the band edges' own points. These are VASP's levels in eV round the gap, where the edges and the least direct gap lie.

```
 k-point     1 :       0.0000    0.5000    0.3333
  band No.  band energies     occupation
    137       3.5808      2.00000
    138       3.7162      2.00000
    139       7.1868      0.00000
    140       7.3223      0.00000
 k-point     2 :       0.2500    0.5000    0.3333
  band No.  band energies     occupation
    137       3.5615      2.00000
    138       3.6938      2.00000
    139       7.1656      0.00000
    140       7.3060      0.00000
```

So r²SCAN+rVV10 has the valence top at (0, 0.5, 0.333) and the conduction bottom at (0.25, 0.5, 0.333), and its gap is 7.1656 − 3.7162 = 3.449 eV. The least direct gap is 3.471 eV, at (0, 0.5, 0.333).

A semilocal functional tends to make gaps too narrow, so the levels were calculated again in the hybrid HSE06. A gap needs fewer k-points than a spectrum does. It was run at 500 eV on a 2×2×2 mesh, with the band edges' own points added at no weight where the mesh lacks them. r²SCAN was run first with the same settings and no rVV10, to give the starting orbitals and a gap to compare with.

```
 k-point     7 :       0.0000    0.5000    0.5000
  band No.  band energies     occupation
    137       3.6058      2.00000
    138       3.7367      2.00000
    139       7.2009      0.00000
    140       7.3370      0.00000
 k-point    10 :       0.2500    0.5000    0.3333
  band No.  band energies     occupation
    137       3.5760      2.00000
    138       3.7083      2.00000
    139       7.1830      0.00000
    140       7.3243      0.00000
```

Its gap is 7.1830 − 3.7367 = 3.446 eV, and its least direct gap among these few points 3.464 eV. The hybrid then took these settings and cycles.

```
ENCUT = 500
NBANDS = 160
GGA = PE
LHFCALC = True
HFSCREEN = 0.20787
PRECFOCK = Fast
```

```
       N       E                     dE             d eps       ncg     rms          rms(c)
DAV:   1    -0.389700492485E+03   -0.38970E+03   -0.64507E+00  5672   0.441E+01    0.154E+02
DAV:   2    -0.389718122232E+03   -0.17630E-01   -0.79759E-01  5648   0.707E+00    0.141E+02
DAV:   3    -0.389669152580E+03    0.48970E-01   -0.10331E-01  5904   0.358E+00    0.116E+02
DAV:   4    -0.389659256164E+03    0.98964E-02   -0.39155E-02  5728   0.123E+00    0.889E+01
DAV:   5    -0.389654716974E+03    0.45392E-02   -0.97573E-03  5280   0.507E-01    0.662E+01
DAV:   6    -0.389653177276E+03    0.15397E-02   -0.28487E-03  2488   0.322E-01    0.496E+01
DAV:   7    -0.389652661847E+03    0.51543E-03   -0.15350E-03  2336   0.270E-01    0.371E+01
DAV:   8    -0.389652431834E+03    0.23001E-03   -0.99888E-04  1840   0.238E-01
   1 F= -.38965243E+03 E0= -.38965243E+03  d E =-.200679E-31
```

These are its levels at every point that was run.

```
 k-point     1 :       0.0000    0.0000    0.0000
  band No.  band energies     occupation
    137       2.7831      2.00000
    138       2.9330      2.00000
    139       7.5707      0.00000
    140       7.6764      0.00000
 k-point     2 :       0.5000    0.0000    0.0000
  band No.  band energies     occupation
    137       2.8085      2.00000
    138       2.9692      2.00000
    139       7.5420      0.00000
    140       7.6407      0.00000
 k-point     3 :       0.0000    0.5000    0.0000
  band No.  band energies     occupation
    137       2.8186      2.00000
    138       2.9376      2.00000
    139       7.5363      0.00000
    140       7.7056      0.00000
 k-point     4 :       0.5000    0.5000    0.0000
  band No.  band energies     occupation
    137       2.7861      2.00000
    138       2.9129      2.00000
    139       7.5198      0.00000
    140       7.7092      0.00000
 k-point     5 :       0.0000    0.0000    0.5000
  band No.  band energies     occupation
    137       2.7301      2.00000
    138       2.9316      2.00000
    139       7.5977      0.00000
    140       7.7316      0.00000
 k-point     6 :       0.5000    0.0000    0.5000
  band No.  band energies     occupation
    137       2.7928      2.00000
    138       2.9299      2.00000
    139       7.5408      0.00000
    140       7.6966      0.00000
 k-point     7 :       0.0000    0.5000    0.5000
  band No.  band energies     occupation
    137       2.8416      2.00000
    138       2.9597      2.00000
    139       7.5200      0.00000
    140       7.6706      0.00000
 k-point     8 :       0.5000    0.5000    0.5000
  band No.  band energies     occupation
    137       2.7492      2.00000
    138       2.9140      2.00000
    139       7.5135      0.00000
    140       7.7293      0.00000
 k-point     9 :       0.0000    0.5000    0.3333
  band No.  band energies     occupation
    137       2.8318      2.00000
    138       2.9546      2.00000
    139       7.5260      0.00000
    140       7.6721      0.00000
 k-point    10 :       0.2500    0.5000    0.3333
  band No.  band energies     occupation
    137       2.8091      2.00000
    138       2.9293      2.00000
    139       7.4997      0.00000
    140       7.6491      0.00000
```

The valence top lies at (0.5, 0, 0) and the conduction bottom at (0.25, 0.5, 0.333), so the gap is 7.4997 − 2.9692 = 4.530 eV. Among these points the least direct gap is 4.560 eV, at (0, 0.5, 0.5). At the same settings the hybrid thus changes the gap by +1.084 eV. Those settings, with no rVV10, a lower cutoff and fewer points, take the gap from r²SCAN+rVV10's 3.449 to 3.446 eV, which no error bar here covers. Against the gap of the spectrum's own bands, HSE06's lies 4.5305 − 3.4494 = 1.0811 eV higher. Moving all their empty levels up by that puts their least direct gap at 3.471 + 1.081 = 4.55 eV.

For an error bar both were run again on a 2×2×1 mesh. First r²SCAN, then HSE06:

```
 k-point     5 :       0.0000    0.5000    0.3333
  band No.  band energies     occupation
    137       3.5966      2.00000
    138       3.7319      2.00000
    139       7.2048      0.00000
    140       7.3403      0.00000
 k-point     6 :       0.2500    0.5000    0.3333
  band No.  band energies     occupation
    137       3.5773      2.00000
    138       3.7097      2.00000
    139       7.1827      0.00000
    140       7.3239      0.00000
```

```
 k-point     2 :       0.5000    0.0000    0.0000
  band No.  band energies     occupation
    137       2.8057      2.00000
    138       2.9664      2.00000
    139       7.5442      0.00000
    140       7.6445      0.00000
 k-point     6 :       0.2500    0.5000    0.3333
  band No.  band energies     occupation
    137       2.8129      2.00000
    138       2.9329      2.00000
    139       7.4989      0.00000
    140       7.6486      0.00000
```

Here the gaps are 7.1827 − 3.7319 = 3.451 eV and 7.4989 − 2.9664 = 4.532 eV, so the hybrid's change is +1.082 eV. HSE06's gaps on the two meshes differ by |4.5305 − 4.5325| = 0.0020 eV.

Heavy atoms' orbitals make up part of the band edges, so r²SCAN was also run with spinors and spin–orbit coupling, self-consistently on a 2×2×2 mesh with the band edges' own points added. Without the coupling it gave edges that are already printed above. These are the edges with it, where each level holds one electron.

```
 k-point     7 :       0.0000    0.5000    0.5000
  band No.  band energies     occupation
    273       3.6043      1.00000
    274       3.6043      1.00000
    275       3.7341      1.00000
    276       3.7341      1.00000
    277       7.1150      0.00000
    278       7.1150      0.00000
    279       7.2595      0.00000
    280       7.2595      0.00000
 k-point    10 :       0.2500    0.5000    0.3333
  band No.  band energies     occupation
    273       3.5724      1.00000
    274       3.5784      1.00000
    275       3.7023      1.00000
    276       3.7090      1.00000
    277       7.0462      0.00000
    278       7.1428      0.00000
    279       7.2198      0.00000
    280       7.3175      0.00000
```

The gap goes from 7.1830 − 3.7367 = 3.446 eV to 7.0462 − 3.7341 = 3.312 eV, a change of -0.134 eV. Added to HSE06's gap, that gives 4.40 eV. The spectrum below leaves the coupling out.

#### Which transitions are allowed

A transition's oscillator strength along an axis is f = ΔE |r|² / (ħ²/2m), with r the dipole between its two states, read from VASP's file WAVEDER. It is added up over degenerate levels, for one spin. ħ²/2m is 3.810 eV Å². Here and below, physical constants are CODATA's. V1 is the highest filled band and C1 the lowest empty one. Here a transition counts as allowed if f reaches 0.05 along some axis, as forbidden if it stays under 0.001, and as weak in between. These are the lowest at the points of the further run, among those from at most the 11 highest filled bands to at most the 7 lowest empty ones, with r²SCAN+rVV10's own energies.

At (0, 0.5, 0.333):

| ΔE (eV) | From | To | r² along x, y, z (Å²) | f along x | f along y | f along z | Kind |
| --- | --- | --- | --- | --- | --- | --- | --- |
| 3.471 | V1 (O p 94%) | C1 (W d 73% and O p 20%) | 0.0060, 0.0230, 0.0114 | 0.0055 | 0.0209 | 0.0104 | weak |
| 3.606 | V1 (O p 94%) | C2 (W d 73% and O p 21%) | 0.0151, 0.0071, 0.0151 | 0.0143 | 0.0067 | 0.0143 | weak |
| 3.606 | V2 (O p 95%) | C1 (W d 73% and O p 20%) | 0.0458, 0.0019, 0.0357 | 0.0433 | 0.0018 | 0.0338 | weak |
| 3.671 | V3 (O p 90%) | C1 (W d 73% and O p 20%) | 0.0138, 0.0248, 0.0002 | 0.0133 | 0.0239 | 0.0002 | weak |
| 3.675 | V1 (O p 94%) | C3 (W d 73% and O p 22%) | 0.0021, 0.0437, 0.0176 | 0.0021 | 0.0422 | 0.0170 | weak |
| 3.742 | V2 (O p 95%) | C2 (W d 73% and O p 21%) | 0.0041, 0.0108, 0.0116 | 0.0040 | 0.0106 | 0.0114 | weak |
| 3.767 | V1 (O p 94%) | C4 (W d 71% and O p 23%) | 0.0007, 0.0043, 0.0039 | 0.0007 | 0.0043 | 0.0039 | weak |
| 3.793 | V4 (O p 90%) | C1 (W d 73% and O p 20%) | 0.0053, 0.0077, 0.0073 | 0.0053 | 0.0076 | 0.0073 | weak |
| 3.807 | V3 (O p 90%) | C2 (W d 73% and O p 21%) | 0.0052, 0.0031, 0.0077 | 0.0052 | 0.0031 | 0.0077 | weak |
| 3.811 | V2 (O p 95%) | C3 (W d 73% and O p 22%) | 0.0170, 0.0059, 0.1317 | 0.0170 | 0.0059 | 0.1317 | allowed |
| 3.833 | V5 (O p 90%) | C1 (W d 73% and O p 20%) | 0.0075, 0.0203, 0.0034 | 0.0076 | 0.0204 | 0.0034 | weak |
| 3.876 | V3 (O p 90%) | C3 (W d 73% and O p 22%) | 0.0161, 0.0247, 0.0065 | 0.0163 | 0.0252 | 0.0066 | weak |

At (0.25, 0.5, 0.333):

| ΔE (eV) | From | To | r² along x, y, z (Å²) | f along x | f along y | f along z | Kind |
| --- | --- | --- | --- | --- | --- | --- | --- |
| 3.472 | V1 (O p 95%) | C1 (W d 74% and O p 20%) | 0.0021, 0.0016, 0.0063 | 0.0019 | 0.0015 | 0.0057 | weak |
| 3.604 | V2 (O p 93%) | C1 (W d 74% and O p 20%) | 0.0467, 0.0352, 0.0234 | 0.0441 | 0.0333 | 0.0221 | weak |
| 3.612 | V1 (O p 95%) | C2 (W d 72% and O p 21%) | 0.0019, 0.0355, 0.0153 | 0.0018 | 0.0336 | 0.0145 | weak |
| 3.643 | V3 (O p 94%) | C1 (W d 74% and O p 20%) | 0.0249, 0.0148, 0.0203 | 0.0238 | 0.0141 | 0.0194 | weak |
| 3.744 | V2 (O p 93%) | C2 (W d 72% and O p 21%) | 0.0074, 0.0130, 0.0655 | 0.0073 | 0.0128 | 0.0644 | allowed |
| 3.768 | V1 (O p 95%) | C3 (W d 72% and O p 23%) | 0.0042, 0.0265, 0.0219 | 0.0042 | 0.0262 | 0.0216 | weak |
| 3.776 | V4 (O p 89%) | C1 (W d 74% and O p 20%) | 0.0108, 0.0216, 0.0089 | 0.0107 | 0.0214 | 0.0088 | weak |
| 3.783 | V3 (O p 94%) | C2 (W d 72% and O p 21%) | 0.0040, 0.0053, 0.0194 | 0.0040 | 0.0053 | 0.0193 | weak |
| 3.820 | V1 (O p 95%) | C4 (W d 71% and O p 24%) | 0.0019, 0.0068, 0.0164 | 0.0019 | 0.0068 | 0.0164 | weak |
| 3.820 | V5 (O p 90%) | C1 (W d 74% and O p 20%) | 0.0016, 0.0019, 0.0025 | 0.0016 | 0.0019 | 0.0025 | weak |
| 3.893 | V6 (O p 89%) | C1 (W d 74% and O p 20%) | 0.0138, 0.0248, 0.0087 | 0.0141 | 0.0254 | 0.0089 | weak |
| 3.900 | V2 (O p 93%) | C3 (W d 72% and O p 23%) | 0.0047, 0.0009, 0.0470 | 0.0048 | 0.0009 | 0.0481 | weak |

At Γ:

| ΔE (eV) | From | To | r² along x, y, z (Å²) | f along x | f along y | f along z | Kind |
| --- | --- | --- | --- | --- | --- | --- | --- |
| 3.542 | V1 (O p 95%) | C1 (W d 72% and O p 22%) | 0.0005, 0.0001, 0.0000 | 0.0005 | 0.0001 | 0.0000 | forbidden |
| 3.641 | V1 (O p 95%) | C2 (W d 73% and O p 20%) | 0.0018, 0.0266, 0.0009 | 0.0017 | 0.0254 | 0.0009 | weak |
| 3.701 | V2 (O p 92%) | C1 (W d 72% and O p 22%) | 0.0064, 0.0000, 0.0125 | 0.0062 | 0.0000 | 0.0122 | weak |
| 3.738 | V1 (O p 95%) | C3 (W d 72% and O p 23%) | 0.0139, 0.0015, 0.0234 | 0.0136 | 0.0014 | 0.0230 | weak |
| 3.744 | V3 (O p 93%) | C1 (W d 72% and O p 22%) | 0.0417, 0.0005, 0.0099 | 0.0410 | 0.0005 | 0.0097 | weak |
| 3.800 | V2 (O p 92%) | C2 (W d 73% and O p 20%) | 0.0125, 0.0196, 0.0186 | 0.0124 | 0.0195 | 0.0186 | weak |
| 3.830 | V1 (O p 95%) | C4 (W d 71% and O p 23%) | 0.0092, 0.0001, 0.0242 | 0.0093 | 0.0001 | 0.0244 | weak |
| 3.835 | V4 (O p 91%) | C1 (W d 72% and O p 22%) | 0.0000, 0.0206, 0.0125 | 0.0000 | 0.0208 | 0.0126 | weak |
| 3.843 | V3 (O p 93%) | C2 (W d 73% and O p 20%) | 0.0168, 0.0051, 0.0060 | 0.0169 | 0.0051 | 0.0060 | weak |
| 3.897 | V2 (O p 92%) | C3 (W d 72% and O p 23%) | 0.0010, 0.0017, 0.0001 | 0.0010 | 0.0017 | 0.0001 | weak |
| 3.900 | V5 (O p 88%) | C1 (W d 72% and O p 22%) | 0.0012, 0.0025, 0.0001 | 0.0012 | 0.0025 | 0.0001 | weak |
| 3.918 | V1 (O p 95%) | C5 (W d 74% and O p 21%) | 0.0235, 0.0001, 0.0172 | 0.0241 | 0.0001 | 0.0177 | weak |

The lowest transition, at (0, 0.5, 0.333), goes from O p 94% to W d 73% and O p 20%. It is weak, with f = 0.021 along y. The lowest allowed one at the points listed lies 0.273 eV higher, at (0.25, 0.5, 0.333).

#### The spectrum

These are rows of VASP's imaginary part, every 0.1 eV and then every 0.5, on the 4×4×3 mesh, from just under the gap, before any shift.

```
  frequency dependent IMAGINARY DIELECTRIC FUNCTION (independent particle, no local field effects) density-density
     E(ev)      X         Y         Z        XY        YZ        ZX
    3.200000    0.000000    0.000000    0.000000    0.000000    0.000000    0.000000
    3.300000    0.000000    0.000000    0.000000    0.000000    0.000000    0.000000
    3.400000    0.000000    0.000000    0.000000    0.000000    0.000000    0.000000
    3.500000    0.311711    0.295187    0.383410   -0.064468   -0.138217    0.293531
    3.600000    0.134533    0.122348    0.175781   -0.069875   -0.100242    0.146695
    3.700000    1.184460    0.879318    0.970446   -0.380049   -0.421061    0.809231
    3.800000    1.749978    1.493390    2.257749   -0.431319   -0.699057    1.049723
    3.900000    1.153176    1.406072    1.752052   -0.134149    0.128326    0.374675
    4.000000    1.288876    1.528018    1.782191   -0.073700    0.074560    0.019481
    4.100000    2.644379    2.929659    3.498672   -0.383641    0.154596   -0.028073
    4.200000    2.648012    2.764165    3.742486   -0.138750    0.207358   -0.140931
    4.300000    2.920399    3.128714    4.164433    0.062402    0.591814   -0.674265
    4.400000    3.794897    4.077929    4.843501    0.122930    0.356707   -0.439932
    4.500000    4.175541    3.940423    5.052508    0.318076    0.023291   -0.565631
    4.600000    4.427524    3.631123    5.472182    0.458654    0.147082   -0.473439
    4.700000    5.489169    4.847988    6.278612    0.734280    0.078452   -1.130377
    4.800000    5.369147    4.772738    6.764587    0.393380   -0.020159   -1.173902
    4.900000    5.331091    4.627999    6.232240    0.468965    0.082531   -1.261421
    5.000000    6.411162    5.782466    6.989412    0.655590   -0.664390   -1.119848
    5.100000    6.484062    6.135265    8.484610    0.316087   -0.892953   -0.126032
    5.200000    5.769278    5.841943    8.227037    0.486048   -0.372214   -0.246614
    5.300000    5.929427    6.165676    8.835338    0.621776   -0.861985   -0.615634
    5.400000    6.503692    6.318490    8.006453    0.642568   -1.260630   -0.624609
    5.500000    6.120388    6.370344    8.208353    0.724729   -1.410498   -0.016822
    5.600000    5.918008    5.108068    7.098525    0.195032   -0.922658   -0.263438
    5.700000    5.492500    5.655692    6.260011   -0.061692   -0.967649   -0.172779
    5.800000    5.672379    5.705917    6.616759   -0.161428   -0.814904   -0.232332
    5.900000    5.137333    4.833025    5.386468    0.378244   -0.817319   -0.156195
    6.000000    5.102878    4.905039    5.036286   -0.290830   -0.716937   -0.104000
    6.100000    4.316658    4.559700    4.418814    0.002924   -0.880781    0.046063
    6.200000    4.928149    4.577374    4.012228    0.340998   -0.704153   -0.289271
    6.300000    4.090697    3.461830    3.751479    0.000739   -0.594539   -0.459806
    6.400000    3.670220    3.350849    3.841145    0.106344   -0.308944    0.020231
    6.500000    3.880512    3.539595    3.283105   -0.268251   -0.373914    0.188219
    6.600000    3.094717    2.613661    2.818795    0.089290   -0.157481   -0.048376
    6.700000    3.162972    3.115087    3.146587   -0.176677   -0.227116    0.025914
    6.800000    2.846725    2.822728    3.109240   -0.239327   -0.184998   -0.154592
    6.900000    2.655120    2.933692    3.041171   -0.150108   -0.395621   -0.025135
    7.000000    2.660357    2.953885    2.632583   -0.216885   -0.184918    0.047315
    7.100000    2.467002    3.021754    2.538713   -0.320887   -0.357640    0.042168
    7.200000    2.436308    2.964645    2.437439   -0.165666   -0.159542    0.107079
    7.300000    2.229624    2.728739    2.424471   -0.266731   -0.105545    0.002395
    7.400000    2.407376    2.584933    2.416157   -0.273259   -0.096694    0.116555
    7.500000    2.330298    2.513542    2.142096   -0.236720   -0.223321    0.045303
    7.600000    2.058853    2.543497    2.096077   -0.274904   -0.233632    0.123717
    7.700000    2.212095    2.422845    2.180019   -0.153833   -0.213493    0.047623
    7.800000    2.453599    2.551057    2.149562    0.004412   -0.144700    0.074737
    7.900000    2.192604    2.290890    1.747794   -0.138036   -0.139392    0.099028
    8.000000    2.503446    2.604320    2.008200   -0.092214   -0.080325    0.135634
    8.100000    2.586174    3.369540    2.319725   -0.078629   -0.140613    0.187064
    8.200000    2.594975    3.022229    2.290653    0.287916   -0.185490    0.194639
    8.300000    2.534921    2.935151    2.303146    0.127016   -0.177090    0.138713
    8.400000    2.603255    3.424552    2.173063   -0.017908   -0.164333    0.004080
    8.500000    2.804088    2.986072    1.976285   -0.125941    0.073615    0.093392
    8.600000    2.887138    3.426266    2.127982   -0.035676    0.082075    0.137881
    8.700000    3.005195    3.226317    2.071495    0.127400    0.077586    0.188406
    8.800000    3.358696    3.722574    2.604414    0.276427    0.010371    0.088750
    8.900000    3.361110    3.723935    2.335819    0.233047   -0.105496    0.156099
    9.000000    3.610059    3.695960    2.576426    0.438690   -0.017882    0.094040
    9.100000    4.041126    3.602388    2.849865    0.278283   -0.155183    0.090681
    9.200000    4.036396    3.571169    2.900627    0.070610   -0.191303   -0.109030
    9.300000    3.947220    3.432331    2.897071    0.189652   -0.006255    0.048498
    9.400000    4.381845    3.731748    3.318222   -0.023441    0.082489    0.196304
    9.500000    4.069480    3.603786    3.502118    0.077307    0.207969    0.141087
    9.600000    4.279382    3.710756    3.427788    0.406379    0.240507    0.250681
    9.700000    4.656554    3.724054    3.604794    0.306420    0.181949    0.095278
    9.800000    4.742590    3.748650    3.800168    0.087241    0.035590    0.606423
    9.900000    3.974781    3.427291    3.866812    0.004054    0.024197    0.356048
   10.000000    3.991865    3.832661    4.156346   -0.134536   -0.026033    0.275349
   10.100000    3.728070    3.709020    3.963733   -0.083977    0.013944    0.191904
   10.200000    3.893822    3.655844    4.546648   -0.085274    0.089248    0.302289
   10.300000    3.608739    3.518319    3.981415   -0.270054    0.306616    0.152780
   10.400000    3.509248    3.513285    3.842361   -0.245881    0.176358   -0.021719
   10.500000    3.390694    3.491321    3.930110   -0.332624    0.146336    0.172629
   10.600000    3.265638    3.550822    3.604167   -0.299218    0.068214    0.084398
   10.700000    3.192589    3.296049    3.948082   -0.222669    0.123144   -0.119875
   10.800000    3.060947    2.973908    3.591431   -0.233149    0.089247   -0.087130
   10.900000    3.019115    3.053880    3.632542   -0.222014   -0.025674   -0.054967
   11.000000    3.079398    3.009956    3.709341   -0.124834    0.213103   -0.144832
   11.100000    3.073798    3.005067    3.606608   -0.060347    0.209500    0.073987
   11.200000    2.794771    2.771243    3.422367   -0.067509    0.079191    0.066895
   11.300000    2.766904    2.867928    3.259899   -0.048702    0.012616    0.078920
   11.400000    2.595518    2.648733    3.073248   -0.040238   -0.055488   -0.042986
   11.500000    2.568809    2.581520    3.291597    0.014970   -0.078032   -0.022624
   11.600000    2.223144    2.593088    3.019624    0.034112   -0.080149    0.013581
   11.700000    2.196061    2.420815    2.938458   -0.046928   -0.144635    0.003573
   11.800000    2.243018    2.337116    3.094569    0.062645   -0.170721   -0.030433
   11.900000    2.273041    2.419835    3.096922    0.121735   -0.046266   -0.042610
   12.000000    2.227799    2.279825    2.727689   -0.019862   -0.066940    0.034514
   12.100000    2.196594    2.290458    2.858759   -0.048518   -0.115787    0.021368
   12.200000    2.143786    2.249070    2.614935    0.032572   -0.112124   -0.014082
   12.300000    2.157731    2.319317    2.769683    0.019146   -0.122791   -0.058406
   12.400000    2.181221    2.138429    2.825175   -0.001656    0.029148   -0.126228
   12.500000    2.026279    2.224865    2.566987   -0.023587   -0.014026   -0.091414
   12.600000    2.183445    2.316393    2.810295   -0.014923   -0.122646   -0.119530
   12.700000    2.108821    2.054301    2.307468   -0.084223   -0.058902   -0.036651
   12.800000    1.973031    1.956617    2.191610   -0.023280   -0.048092   -0.070388
   12.900000    2.040608    2.000084    2.262063   -0.102483   -0.077462    0.004699
   13.000000    1.997186    2.007990    2.211650   -0.027849   -0.068162    0.078205
   13.100000    2.037320    2.021131    2.122651   -0.024248   -0.086690   -0.001077
   13.200000    1.792718    2.157149    2.059638   -0.082981   -0.141428    0.075322
   13.300000    1.805675    2.131959    1.961596   -0.034738   -0.121489    0.058925
   13.400000    1.799649    2.118169    2.033091   -0.015987   -0.128562    0.025681
   13.500000    1.848737    2.088535    1.956242   -0.065346   -0.181332    0.067501
   14.000000    1.870838    2.040577    1.853215    0.002033   -0.092850    0.016007
   14.500000    1.723858    1.810044    1.683300    0.101303   -0.041677   -0.052410
   15.000000    1.676524    1.896982    1.759011   -0.078470    0.023340   -0.042742
   15.500000    1.710983    1.837716    1.651081   -0.165509    0.040505   -0.015602
   16.000000    1.805360    1.951671    1.775322   -0.043570    0.037987    0.109203
   16.500000    1.798533    1.838169    1.776945    0.009000    0.076102    0.074797
   17.000000    1.879297    1.827861    1.768599   -0.061861   -0.026005    0.029410
   17.500000    1.873075    1.872412    1.776153   -0.013236   -0.039406   -0.050701
   18.000000    1.951570    2.012937    1.878694   -0.025353   -0.037333   -0.028011
   18.500000    1.835850    1.834302    1.842550    0.083707   -0.094846    0.004254
   19.000000    1.799685    1.752255    1.707595    0.004428   -0.054761    0.026142
   19.500000    1.668661    1.621510    1.671297    0.016304    0.032822    0.069032
   20.000000    1.539635    1.454058    1.558851   -0.020443    0.019892    0.039277
   20.500000    1.435304    1.332344    1.373876   -0.021690    0.079398   -0.022021
   21.000000    1.502012    1.354508    1.320544    0.018542    0.048486   -0.015693
   21.500000    1.487532    1.425485    1.287763    0.032788    0.155161    0.002552
   22.000000    1.777226    1.410975    1.413818   -0.038946    0.103438   -0.183615
   22.500000    1.239775    1.218786    1.368013   -0.045000   -0.031186    0.020218
   23.000000    1.066284    1.133265    1.043973    0.002974    0.040717    0.011766
   23.500000    0.965062    0.945729    0.938129   -0.025621    0.015433    0.030489
```

Every transition under 30 eV was moved up by the 1.081 eV that brings the gap to HSE06's, with its dipole kept, and ε₁ was found again. That takes the mean static permittivity from 4.75 to 4.27, with principal values from 4.11 to 4.49.

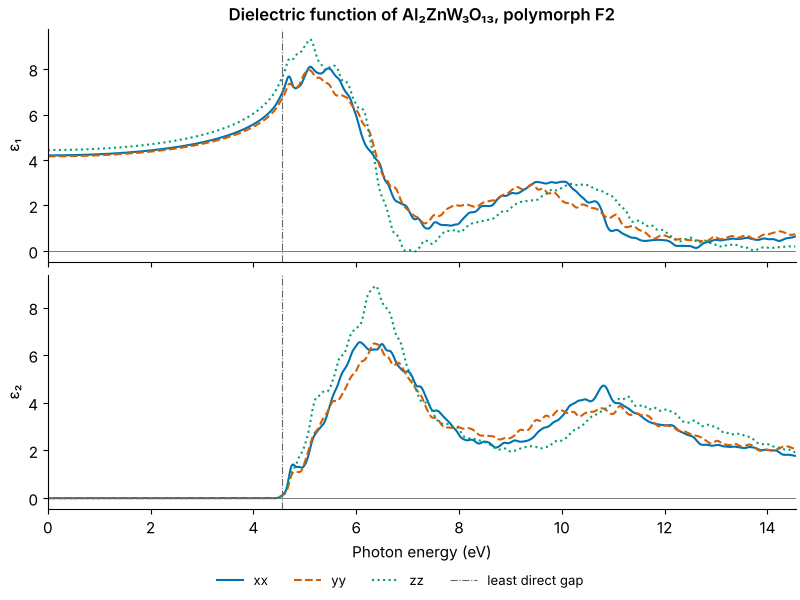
The real (top) and imaginary (bottom) diagonal parts of the dielectric tensor from independent transitions in r²SCAN+rVV10, moved up by 1.08 eV to HSE06's gap, smoothed by 0.05 eV.

The table gives the tensor that results, in the axes above, each value as a mean over 0.02 eV. The complex index is n + ik = √ε, the absorption coefficient is α = 4πk/λ, and the reflectance face on is |(√ε − 1)/(√ε + 1)|². In the table n, k and α are those of the mean of the tensor's diagonal, and R is the mean over its three principal polarisations.

| Energy (eV) | ε₁ xx | ε₁ yy | ε₁ zz | ε₁ xy | ε₁ xz | ε₁ yz | ε₂ xx | ε₂ yy | ε₂ zz | ε₂ xy | ε₂ xz | ε₂ yz | n | k | α (1/µm) | R (%) |
| --- | --- | --- | --- | --- | --- | --- | --- | --- | --- | --- | --- | --- | --- | --- | --- | --- |
| 0.0 | 4.20 | 4.16 | 4.44 | 0.02 | -0.04 | -0.12 | 0.00 | 0.00 | 0.00 | 0.00 | 0.00 | 0.00 | 2.065 | 0.000 | 0.00 | 12.1 |
| 0.5 | 4.21 | 4.17 | 4.45 | 0.02 | -0.04 | -0.12 | 0.00 | 0.00 | 0.00 | 0.00 | 0.00 | 0.00 | 2.069 | 0.000 | 0.00 | 12.1 |
| 1.0 | 4.25 | 4.21 | 4.49 | 0.02 | -0.04 | -0.12 | 0.00 | 0.00 | 0.00 | 0.00 | 0.00 | 0.00 | 2.078 | 0.000 | 0.00 | 12.3 |
| 1.5 | 4.32 | 4.27 | 4.57 | 0.02 | -0.05 | -0.13 | 0.00 | 0.00 | 0.00 | 0.00 | 0.00 | 0.00 | 2.095 | 0.000 | 0.00 | 12.5 |
| 2.0 | 4.42 | 4.37 | 4.69 | 0.02 | -0.05 | -0.13 | 0.00 | 0.00 | 0.00 | 0.00 | 0.00 | 0.00 | 2.120 | 0.000 | 0.00 | 12.9 |
| 2.5 | 4.57 | 4.51 | 4.86 | 0.02 | -0.05 | -0.14 | 0.00 | 0.00 | 0.00 | 0.00 | 0.00 | 0.00 | 2.155 | 0.000 | 0.00 | 13.4 |
| 3.0 | 4.77 | 4.71 | 5.10 | 0.02 | -0.05 | -0.15 | 0.00 | 0.00 | 0.00 | 0.00 | 0.00 | 0.00 | 2.204 | 0.000 | 0.00 | 14.1 |
| 3.5 | 5.08 | 5.00 | 5.46 | 0.02 | -0.06 | -0.17 | 0.00 | 0.00 | 0.00 | 0.00 | 0.00 | 0.00 | 2.275 | 0.000 | 0.00 | 15.1 |
| 3.6 | 5.16 | 5.07 | 5.55 | 0.02 | -0.06 | -0.17 | 0.00 | 0.00 | 0.00 | 0.00 | 0.00 | 0.00 | 2.293 | 0.000 | 0.00 | 15.4 |
| 3.7 | 5.24 | 5.15 | 5.65 | 0.02 | -0.06 | -0.18 | 0.00 | 0.00 | 0.00 | 0.00 | 0.00 | 0.00 | 2.313 | 0.000 | 0.00 | 15.7 |
| 3.8 | 5.34 | 5.24 | 5.77 | 0.02 | -0.05 | -0.18 | 0.00 | 0.00 | 0.00 | 0.00 | 0.00 | 0.00 | 2.334 | 0.000 | 0.00 | 16.0 |
| 3.9 | 5.45 | 5.34 | 5.89 | 0.01 | -0.05 | -0.19 | 0.00 | 0.00 | 0.00 | 0.00 | 0.00 | 0.00 | 2.358 | 0.000 | 0.00 | 16.3 |
| 4.0 | 5.57 | 5.46 | 6.04 | 0.01 | -0.05 | -0.19 | 0.00 | 0.00 | 0.00 | 0.00 | 0.00 | 0.00 | 2.385 | 0.000 | 0.00 | 16.7 |
| 4.1 | 5.70 | 5.59 | 6.20 | 0.01 | -0.04 | -0.20 | 0.00 | 0.00 | 0.00 | 0.00 | 0.00 | 0.00 | 2.415 | 0.000 | 0.00 | 17.1 |
| 4.2 | 5.87 | 5.74 | 6.39 | 0.00 | -0.03 | -0.22 | 0.00 | 0.00 | 0.00 | 0.00 | 0.00 | 0.00 | 2.449 | 0.000 | 0.00 | 17.6 |
| 4.3 | 6.06 | 5.92 | 6.62 | -0.01 | -0.01 | -0.23 | 0.00 | 0.00 | 0.00 | 0.00 | 0.00 | 0.00 | 2.490 | 0.000 | 0.00 | 18.2 |
| 4.4 | 6.30 | 6.14 | 6.91 | -0.03 | 0.03 | -0.26 | 0.00 | 0.00 | 0.00 | 0.00 | 0.00 | 0.00 | 2.540 | 0.000 | 0.00 | 18.9 |
| 4.5 | 6.65 | 6.45 | 7.31 | -0.07 | 0.12 | -0.32 | 0.00 | 0.00 | 0.00 | 0.00 | 0.00 | 0.00 | 2.608 | 0.000 | 0.00 | 19.8 |
| 4.6 | 7.01 | 6.74 | 7.68 | -0.12 | 0.14 | -0.35 | 0.29 | 0.25 | 0.34 | -0.06 | 0.26 | -0.12 | 2.673 | 0.055 | 2.57 | 20.7 |
| 4.7 | 8.42 | 7.80 | 9.00 | -0.47 | 0.87 | -0.80 | 1.21 | 0.81 | 1.07 | -0.30 | 0.95 | -0.55 | 2.905 | 0.177 | 8.45 | 23.9 |
| 4.8 | 7.04 | 7.13 | 8.40 | 0.16 | -0.49 | 0.07 | 1.28 | 1.11 | 1.09 | -0.46 | 0.88 | -0.57 | 2.751 | 0.211 | 10.25 | 22.2 |
| 4.9 | 7.05 | 7.09 | 8.53 | 0.42 | -1.00 | 0.51 | 1.51 | 1.10 | 1.88 | -0.20 | 0.71 | -0.40 | 2.762 | 0.271 | 13.44 | 22.4 |
| 5.0 | 7.89 | 7.97 | 9.48 | 0.12 | -1.01 | 0.18 | 1.51 | 1.73 | 2.25 | -0.27 | 0.30 | 0.00 | 2.924 | 0.313 | 15.88 | 24.4 |
| 5.1 | 8.60 | 8.35 | 10.12 | -0.04 | -0.74 | 0.01 | 2.39 | 2.59 | 3.10 | -0.39 | -0.22 | 0.42 | 3.036 | 0.443 | 22.90 | 26.3 |
| 5.2 | 7.92 | 7.60 | 9.30 | 0.37 | -1.40 | 0.34 | 2.41 | 2.81 | 3.74 | -0.38 | -0.22 | 0.19 | 2.921 | 0.511 | 26.92 | 25.1 |
| 5.3 | 7.90 | 7.87 | 8.66 | 0.72 | -0.86 | 0.24 | 3.36 | 3.58 | 4.42 | -0.08 | -0.15 | 0.66 | 2.926 | 0.647 | 34.74 | 26.0 |
| 5.4 | 8.09 | 7.54 | 7.96 | 0.79 | -0.63 | -0.47 | 2.85 | 3.18 | 4.42 | 0.12 | -0.79 | 0.82 | 2.869 | 0.607 | 33.23 | 25.2 |
| 5.5 | 7.96 | 7.26 | 8.04 | 0.37 | -0.38 | -0.46 | 4.01 | 4.10 | 4.37 | 0.09 | -0.31 | 0.37 | 2.877 | 0.723 | 40.32 | 26.0 |
| 5.6 | 7.50 | 6.60 | 7.98 | 0.58 | -0.68 | -0.52 | 5.04 | 4.51 | 5.13 | 0.43 | -0.81 | 0.40 | 2.846 | 0.860 | 48.80 | 26.6 |
| 5.7 | 7.78 | 7.32 | 7.77 | 0.39 | -0.76 | -0.55 | 5.42 | 4.19 | 5.75 | 0.30 | -0.47 | 0.17 | 2.899 | 0.884 | 51.04 | 27.4 |
| 5.8 | 6.93 | 6.71 | 7.37 | 0.54 | -0.31 | -0.77 | 5.70 | 4.73 | 6.55 | 0.73 | -1.07 | -0.04 | 2.829 | 1.000 | 58.79 | 27.6 |
| 5.9 | 7.14 | 6.72 | 7.12 | 0.37 | -0.07 | -0.86 | 5.74 | 4.92 | 6.90 | 0.37 | -1.06 | 0.12 | 2.838 | 1.031 | 61.66 | 28.1 |
| 6.0 | 6.52 | 6.50 | 6.96 | -0.10 | 0.73 | -1.11 | 6.09 | 5.02 | 7.01 | 0.42 | -0.85 | -0.05 | 2.797 | 1.079 | 65.64 | 28.3 |
| 6.1 | 5.33 | 5.74 | 6.43 | -0.17 | 0.54 | -0.86 | 6.24 | 5.91 | 6.88 | 0.68 | -0.78 | -0.43 | 2.688 | 1.180 | 72.95 | 28.3 |
| 6.2 | 4.46 | 5.32 | 5.82 | -0.11 | 0.28 | -0.72 | 6.41 | 6.29 | 8.98 | 0.24 | -0.27 | -0.83 | 2.655 | 1.361 | 85.51 | 29.9 |
| 6.3 | 4.46 | 5.24 | 4.59 | 0.07 | 0.30 | -0.87 | 6.23 | 6.94 | 8.49 | 0.72 | -0.14 | -0.17 | 2.590 | 1.394 | 89.00 | 30.1 |
| 6.4 | 3.85 | 4.01 | 3.37 | -0.06 | 0.12 | -0.86 | 6.08 | 6.42 | 9.05 | 0.35 | -0.79 | -0.93 | 2.433 | 1.476 | 95.72 | 30.0 |
| 6.5 | 3.50 | 2.99 | 2.16 | -0.28 | 0.51 | -0.53 | 7.68 | 6.78 | 8.60 | 0.81 | -0.39 | -1.57 | 2.356 | 1.632 | 107.52 | 32.0 |
| 6.6 | 3.15 | 3.19 | 1.76 | -0.82 | 0.41 | 0.19 | 5.70 | 5.76 | 7.35 | 0.51 | -0.42 | -0.86 | 2.182 | 1.436 | 96.09 | 28.6 |
| 6.7 | 2.58 | 2.86 | 1.09 | -0.34 | 0.30 | -0.17 | 5.88 | 5.29 | 7.41 | 0.26 | -0.42 | -1.08 | 2.091 | 1.482 | 100.61 | 28.7 |
| 6.8 | 2.19 | 2.70 | 1.04 | -0.47 | 0.26 | 0.14 | 5.42 | 5.85 | 6.37 | -0.08 | -0.13 | -0.85 | 2.022 | 1.454 | 100.22 | 28.2 |
| 6.9 | 1.91 | 2.06 | 0.04 | -0.14 | 0.40 | 0.07 | 5.03 | 5.05 | 6.13 | -0.08 | -0.20 | -0.76 | 1.857 | 1.454 | 101.70 | 27.9 |
| 7.0 | 2.11 | 1.93 | 0.18 | -0.40 | 0.27 | -0.02 | 5.47 | 4.96 | 5.35 | 0.30 | -0.14 | -0.75 | 1.851 | 1.421 | 100.84 | 27.3 |
| 7.1 | 1.53 | 1.65 | 0.06 | -0.14 | 0.41 | 0.21 | 5.48 | 5.30 | 5.20 | -0.19 | -0.12 | -0.95 | 1.804 | 1.476 | 106.19 | 28.2 |
| 7.2 | 1.69 | 1.44 | -0.08 | 0.00 | 0.30 | 0.40 | 4.59 | 4.60 | 4.26 | 0.13 | 0.08 | -0.65 | 1.675 | 1.338 | 97.64 | 25.5 |
| 7.3 | 0.94 | 1.09 | 0.49 | -0.44 | 0.21 | 0.39 | 4.26 | 4.06 | 3.77 | 0.04 | -0.22 | -0.48 | 1.574 | 1.280 | 94.73 | 23.9 |
| 7.4 | 1.08 | 1.48 | 0.57 | -0.21 | 0.42 | 0.41 | 4.08 | 3.69 | 4.03 | 0.03 | -0.44 | -0.69 | 1.600 | 1.231 | 92.32 | 22.7 |
| 7.5 | 1.29 | 1.72 | 0.20 | -0.32 | 0.39 | 0.42 | 3.57 | 3.29 | 3.47 | 0.12 | 0.04 | -0.28 | 1.529 | 1.126 | 85.61 | 21.1 |
| 7.6 | 1.12 | 1.44 | 0.58 | -0.23 | 0.26 | 0.50 | 3.60 | 3.10 | 3.11 | -0.15 | 0.24 | -0.21 | 1.497 | 1.092 | 84.09 | 19.9 |
| 7.7 | 1.32 | 1.83 | 0.96 | -0.51 | 0.26 | 0.12 | 3.43 | 2.94 | 3.21 | -0.06 | -0.04 | -0.31 | 1.557 | 1.026 | 80.08 | 18.3 |
| 7.8 | 1.20 | 1.86 | 0.91 | -0.34 | 0.08 | 0.21 | 3.39 | 3.03 | 3.32 | -0.09 | -0.13 | -0.39 | 1.554 | 1.045 | 82.62 | 18.6 |
| 7.9 | 1.17 | 2.05 | 0.78 | -0.18 | 0.21 | 0.16 | 2.80 | 2.88 | 2.88 | -0.27 | -0.26 | -0.25 | 1.498 | 0.953 | 76.28 | 16.6 |
| 8.0 | 1.06 | 1.99 | 0.77 | -0.18 | 0.45 | 0.28 | 2.48 | 2.97 | 3.06 | -0.11 | -0.02 | -0.41 | 1.481 | 0.958 | 77.68 | 16.8 |
| 8.1 | 1.38 | 2.05 | 0.97 | -0.18 | 0.33 | 0.16 | 2.49 | 2.87 | 2.55 | -0.27 | 0.10 | -0.22 | 1.497 | 0.881 | 72.30 | 15.0 |
| 8.2 | 1.73 | 1.98 | 1.14 | -0.03 | 0.28 | 0.25 | 2.47 | 2.98 | 2.57 | -0.22 | 0.12 | -0.35 | 1.539 | 0.868 | 72.13 | 14.7 |
| 8.3 | 1.72 | 1.89 | 1.38 | 0.00 | 0.27 | 0.34 | 2.45 | 2.86 | 2.55 | -0.11 | 0.13 | -0.23 | 1.543 | 0.849 | 71.39 | 14.3 |
| 8.4 | 1.97 | 1.99 | 1.27 | 0.00 | 0.32 | 0.27 | 2.11 | 2.46 | 2.31 | -0.22 | 0.04 | -0.14 | 1.521 | 0.754 | 64.20 | 12.5 |
| 8.5 | 1.95 | 2.18 | 1.29 | -0.05 | 0.27 | 0.16 | 2.46 | 2.79 | 2.41 | -0.31 | 0.18 | -0.16 | 1.571 | 0.812 | 69.99 | 13.8 |
| 8.6 | 1.99 | 2.29 | 1.47 | 0.05 | 0.26 | 0.17 | 2.24 | 2.45 | 2.16 | -0.25 | 0.10 | -0.23 | 1.565 | 0.730 | 63.66 | 12.2 |
| 8.7 | 2.15 | 2.27 | 1.45 | 0.22 | 0.13 | 0.21 | 2.02 | 2.62 | 2.15 | -0.13 | 0.09 | -0.33 | 1.574 | 0.720 | 63.45 | 12.0 |
| 8.8 | 2.37 | 2.38 | 1.61 | 0.12 | 0.22 | 0.33 | 2.21 | 2.46 | 2.15 | -0.09 | 0.09 | -0.14 | 1.617 | 0.703 | 62.71 | 12.2 |
| 8.9 | 2.32 | 2.53 | 1.78 | 0.01 | 0.25 | 0.33 | 2.28 | 2.48 | 2.09 | -0.09 | 0.08 | -0.16 | 1.642 | 0.696 | 62.82 | 12.2 |
| 9.0 | 2.57 | 2.72 | 1.96 | 0.11 | 0.19 | 0.33 | 2.41 | 2.50 | 1.95 | -0.20 | 0.15 | -0.08 | 1.695 | 0.674 | 61.50 | 12.2 |
| 9.1 | 2.48 | 2.76 | 2.04 | 0.23 | 0.14 | 0.19 | 2.51 | 2.57 | 1.97 | 0.00 | 0.10 | -0.12 | 1.704 | 0.690 | 63.64 | 12.5 |
| 9.2 | 2.51 | 2.48 | 2.04 | 0.24 | 0.15 | 0.27 | 2.30 | 2.90 | 2.01 | -0.08 | 0.21 | -0.11 | 1.688 | 0.712 | 66.39 | 12.7 |
| 9.3 | 2.66 | 2.64 | 2.09 | 0.14 | 0.01 | 0.24 | 2.33 | 2.78 | 2.09 | 0.20 | 0.12 | -0.19 | 1.717 | 0.698 | 65.83 | 12.7 |
| 9.4 | 2.86 | 2.93 | 2.17 | 0.02 | 0.09 | 0.32 | 2.51 | 3.00 | 2.23 | 0.13 | 0.11 | -0.10 | 1.782 | 0.724 | 68.96 | 13.7 |
| 9.5 | 3.11 | 2.74 | 2.25 | -0.07 | 0.05 | 0.40 | 2.74 | 3.45 | 2.27 | -0.09 | -0.06 | -0.13 | 1.817 | 0.776 | 74.69 | 14.9 |
| 9.6 | 3.05 | 2.84 | 2.46 | 0.15 | 0.22 | 0.28 | 2.77 | 3.06 | 2.01 | -0.11 | 0.11 | 0.00 | 1.817 | 0.719 | 69.94 | 14.0 |
| 9.7 | 2.95 | 2.63 | 2.50 | 0.20 | 0.14 | 0.29 | 3.00 | 3.65 | 2.21 | -0.05 | 0.14 | 0.12 | 1.829 | 0.807 | 79.38 | 15.4 |
| 9.8 | 3.07 | 2.63 | 2.81 | 0.18 | 0.06 | 0.08 | 3.23 | 3.35 | 2.34 | 0.14 | 0.21 | 0.06 | 1.864 | 0.797 | 79.19 | 15.6 |
| 9.9 | 2.88 | 2.46 | 2.49 | 0.14 | 0.08 | 0.10 | 3.16 | 3.60 | 2.30 | 0.30 | 0.03 | -0.04 | 1.817 | 0.831 | 83.40 | 15.7 |
| 10.0 | 3.06 | 2.19 | 2.81 | 0.16 | 0.14 | 0.27 | 3.46 | 3.75 | 2.40 | 0.30 | 0.20 | -0.06 | 1.853 | 0.864 | 87.60 | 16.7 |
| 10.1 | 3.12 | 2.05 | 2.90 | -0.15 | 0.03 | 0.18 | 3.83 | 3.64 | 2.58 | 0.44 | 0.09 | 0.02 | 1.869 | 0.895 | 91.66 | 17.4 |
| 10.2 | 2.69 | 2.16 | 2.93 | -0.19 | 0.01 | 0.18 | 3.93 | 3.65 | 2.90 | 0.26 | 0.12 | -0.14 | 1.863 | 0.937 | 96.89 | 18.0 |
| 10.3 | 2.66 | 1.76 | 2.93 | -0.22 | 0.17 | 0.36 | 4.15 | 3.38 | 3.05 | 0.04 | 0.00 | -0.15 | 1.836 | 0.960 | 100.24 | 18.4 |
| 10.4 | 2.41 | 2.09 | 2.99 | -0.19 | 0.25 | 0.31 | 4.12 | 3.60 | 3.05 | 0.22 | 0.11 | -0.01 | 1.853 | 0.969 | 102.10 | 18.5 |
| 10.5 | 1.93 | 1.91 | 2.82 | -0.13 | 0.11 | 0.43 | 4.12 | 3.62 | 3.23 | -0.05 | 0.19 | 0.14 | 1.803 | 1.015 | 108.00 | 19.1 |
| 10.6 | 2.16 | 1.84 | 2.79 | 0.01 | 0.21 | 0.18 | 4.06 | 3.61 | 3.57 | 0.09 | 0.20 | 0.15 | 1.821 | 1.028 | 110.44 | 19.3 |
| 10.7 | 2.24 | 1.86 | 2.77 | -0.11 | 0.12 | 0.20 | 4.43 | 3.74 | 3.56 | 0.46 | 0.27 | 0.34 | 1.847 | 1.058 | 114.76 | 19.9 |
| 10.8 | 1.72 | 1.66 | 2.68 | -0.40 | 0.31 | -0.01 | 4.91 | 3.93 | 3.78 | 0.22 | 0.17 | 0.14 | 1.829 | 1.151 | 125.94 | 21.7 |
| 10.9 | 0.90 | 1.42 | 2.50 | -0.42 | 0.06 | 0.03 | 4.54 | 3.65 | 3.85 | 0.06 | 0.58 | -0.03 | 1.722 | 1.166 | 128.78 | 21.7 |
| 11.0 | 0.92 | 1.55 | 2.50 | -0.43 | -0.21 | 0.11 | 4.19 | 3.61 | 4.19 | -0.06 | 0.30 | 0.01 | 1.730 | 1.155 | 128.77 | 21.7 |
| 11.1 | 0.95 | 1.61 | 2.09 | -0.25 | -0.11 | 0.17 | 4.24 | 4.11 | 4.28 | -0.16 | 0.19 | 0.07 | 1.737 | 1.211 | 136.26 | 22.7 |
| 11.2 | 0.82 | 1.10 | 1.95 | -0.23 | -0.03 | 0.20 | 3.82 | 3.64 | 4.02 | -0.09 | 0.24 | 0.06 | 1.632 | 1.172 | 133.04 | 21.6 |
| 11.3 | 0.63 | 1.01 | 1.49 | -0.30 | -0.22 | 0.35 | 3.75 | 3.41 | 4.38 | -0.10 | 0.33 | 0.23 | 1.586 | 1.213 | 138.96 | 22.4 |
| 11.4 | 0.55 | 1.12 | 1.16 | -0.23 | -0.28 | 0.01 | 3.54 | 3.57 | 3.85 | -0.28 | 0.13 | 0.23 | 1.536 | 1.190 | 137.47 | 21.8 |
| 11.5 | 0.50 | 0.91 | 1.34 | -0.19 | -0.05 | 0.03 | 3.53 | 3.50 | 3.82 | -0.25 | 0.06 | 0.18 | 1.524 | 1.186 | 138.29 | 21.8 |
| 11.6 | 0.43 | 0.89 | 1.21 | -0.18 | -0.21 | -0.02 | 3.48 | 3.57 | 4.09 | -0.39 | 0.18 | 0.14 | 1.525 | 1.217 | 143.10 | 22.5 |
| 11.7 | 0.48 | 0.65 | 1.21 | -0.10 | -0.37 | 0.02 | 3.24 | 3.46 | 3.61 | -0.35 | 0.05 | 0.05 | 1.467 | 1.171 | 138.89 | 21.6 |
| 11.8 | 0.49 | 0.44 | 0.97 | 0.01 | -0.20 | 0.01 | 3.16 | 3.18 | 3.99 | -0.29 | -0.19 | 0.15 | 1.437 | 1.197 | 143.22 | 22.1 |
| 11.9 | 0.51 | 0.69 | 0.97 | 0.04 | -0.03 | -0.10 | 3.06 | 2.97 | 3.64 | -0.23 | -0.01 | 0.02 | 1.419 | 1.136 | 137.00 | 20.5 |
| 12.0 | 0.48 | 0.72 | 0.97 | 0.12 | -0.15 | 0.10 | 3.03 | 3.06 | 3.70 | -0.20 | -0.08 | -0.01 | 1.425 | 1.145 | 139.25 | 20.8 |
| 12.1 | 0.40 | 0.60 | 0.59 | 0.10 | 0.08 | -0.03 | 3.06 | 2.97 | 3.56 | -0.17 | -0.05 | 0.21 | 1.373 | 1.164 | 142.79 | 21.3 |
| 12.2 | 0.19 | 0.42 | 0.54 | 0.10 | -0.05 | -0.20 | 3.00 | 2.86 | 3.55 | -0.09 | 0.05 | 0.15 | 1.332 | 1.178 | 145.67 | 22.0 |
| 12.3 | 0.24 | 0.54 | 0.35 | 0.08 | -0.04 | -0.14 | 2.92 | 2.83 | 3.41 | -0.09 | 0.07 | 0.11 | 1.315 | 1.162 | 144.91 | 21.6 |
| 12.4 | 0.20 | 0.50 | 0.53 | 0.12 | -0.10 | -0.16 | 2.70 | 2.80 | 3.21 | -0.05 | 0.07 | 0.01 | 1.292 | 1.123 | 141.20 | 20.8 |
| 12.5 | 0.27 | 0.52 | 0.67 | 0.11 | -0.14 | -0.18 | 2.63 | 2.72 | 3.20 | -0.02 | -0.09 | -0.09 | 1.300 | 1.096 | 138.81 | 20.1 |
| 12.6 | 0.09 | 0.51 | 0.47 | 0.06 | 0.00 | -0.05 | 2.50 | 2.61 | 3.35 | 0.02 | 0.01 | -0.05 | 1.265 | 1.115 | 142.42 | 20.7 |
| 12.7 | 0.25 | 0.42 | 0.35 | 0.01 | -0.12 | -0.16 | 2.23 | 2.57 | 2.98 | 0.03 | -0.01 | -0.13 | 1.215 | 1.066 | 137.25 | 19.6 |
| 12.8 | 0.43 | 0.44 | 0.60 | 0.09 | -0.06 | -0.06 | 2.26 | 2.44 | 3.12 | -0.04 | -0.01 | -0.16 | 1.254 | 1.039 | 134.85 | 18.6 |
| 12.9 | 0.38 | 0.51 | 0.29 | 0.04 | -0.05 | 0.03 | 2.21 | 2.27 | 3.01 | 0.08 | -0.06 | -0.14 | 1.208 | 1.033 | 135.05 | 18.6 |
| 13.0 | 0.50 | 0.66 | 0.26 | -0.06 | -0.04 | 0.01 | 2.18 | 2.40 | 2.95 | 0.09 | -0.04 | -0.03 | 1.230 | 1.019 | 134.26 | 18.1 |
| 13.1 | 0.42 | 0.49 | 0.20 | -0.06 | 0.01 | -0.05 | 2.14 | 2.23 | 2.68 | -0.02 | 0.06 | -0.08 | 1.172 | 1.002 | 133.08 | 18.0 |
| 13.2 | 0.52 | 0.58 | 0.23 | 0.00 | -0.05 | 0.02 | 2.20 | 2.24 | 2.85 | -0.02 | 0.04 | -0.09 | 1.207 | 1.006 | 134.63 | 17.8 |
| 13.3 | 0.56 | 0.68 | 0.33 | -0.03 | -0.09 | -0.03 | 2.11 | 2.24 | 2.64 | 0.00 | -0.03 | -0.17 | 1.206 | 0.965 | 130.11 | 16.8 |
| 13.4 | 0.50 | 0.56 | 0.20 | -0.02 | -0.07 | 0.09 | 2.12 | 2.28 | 2.71 | -0.01 | -0.07 | -0.10 | 1.188 | 0.997 | 135.45 | 17.8 |
| 13.5 | 0.52 | 0.65 | 0.15 | -0.02 | 0.01 | 0.05 | 2.15 | 2.16 | 2.83 | 0.03 | -0.10 | 0.03 | 1.196 | 0.995 | 136.12 | 17.6 |
| 13.6 | 0.66 | 0.71 | 0.16 | -0.02 | 0.00 | 0.01 | 2.15 | 2.28 | 2.59 | 0.00 | -0.07 | 0.01 | 1.206 | 0.971 | 133.86 | 17.0 |
| 13.7 | 0.50 | 0.50 | -0.09 | -0.07 | 0.08 | 0.02 | 2.09 | 2.22 | 2.58 | -0.02 | -0.08 | -0.09 | 1.144 | 1.003 | 139.25 | 18.3 |
| 13.8 | 0.45 | 0.53 | 0.08 | 0.00 | 0.02 | 0.02 | 2.10 | 2.04 | 2.33 | -0.07 | -0.05 | -0.04 | 1.127 | 0.957 | 133.82 | 17.2 |
| 13.9 | 0.56 | 0.72 | 0.18 | -0.04 | 0.09 | -0.02 | 1.98 | 1.95 | 2.22 | -0.04 | -0.03 | -0.06 | 1.138 | 0.900 | 126.81 | 15.5 |
| 14.0 | 0.50 | 0.71 | 0.15 | 0.00 | 0.04 | -0.02 | 2.08 | 2.06 | 2.33 | -0.12 | -0.02 | -0.10 | 1.154 | 0.935 | 132.65 | 16.4 |
| 14.1 | 0.54 | 0.80 | 0.11 | 0.02 | 0.00 | 0.01 | 1.99 | 1.99 | 2.15 | -0.03 | 0.05 | -0.06 | 1.137 | 0.899 | 128.50 | 15.6 |
| 14.2 | 0.41 | 0.85 | 0.19 | -0.05 | 0.04 | -0.05 | 2.00 | 2.01 | 2.13 | -0.07 | -0.01 | -0.11 | 1.137 | 0.899 | 129.38 | 15.6 |
| 14.3 | 0.50 | 0.84 | 0.16 | 0.04 | 0.02 | 0.01 | 1.79 | 2.21 | 2.06 | -0.07 | 0.07 | -0.16 | 1.136 | 0.890 | 128.94 | 15.3 |
| 14.4 | 0.58 | 0.76 | 0.28 | 0.03 | 0.01 | 0.04 | 1.84 | 2.19 | 2.02 | -0.03 | 0.07 | -0.13 | 1.147 | 0.879 | 128.29 | 14.9 |
| 14.5 | 0.58 | 0.67 | 0.10 | 0.00 | 0.02 | 0.06 | 1.79 | 2.07 | 1.95 | -0.04 | 0.04 | -0.11 | 1.105 | 0.877 | 128.91 | 15.2 |
| 15.0 | 0.72 | 0.67 | 0.50 | -0.02 | 0.00 | 0.17 | 1.77 | 2.09 | 1.81 | 0.06 | 0.02 | -0.10 | 1.146 | 0.826 | 125.51 | 13.3 |
| 15.5 | 0.77 | 0.57 | 0.46 | 0.02 | -0.03 | 0.14 | 1.84 | 1.98 | 1.73 | 0.06 | 0.07 | -0.01 | 1.127 | 0.819 | 128.70 | 13.3 |
| 16.0 | 0.70 | 0.53 | 0.62 | -0.14 | 0.00 | 0.17 | 1.68 | 1.89 | 1.69 | -0.04 | 0.00 | -0.01 | 1.114 | 0.789 | 127.96 | 12.6 |
| 16.5 | 0.80 | 0.68 | 0.59 | -0.08 | 0.00 | 0.09 | 1.71 | 1.93 | 1.77 | -0.14 | -0.08 | 0.14 | 1.145 | 0.788 | 131.77 | 12.3 |
| 17.0 | 0.75 | 0.74 | 0.76 | 0.04 | 0.10 | 0.02 | 1.74 | 1.80 | 1.74 | -0.07 | 0.04 | 0.00 | 1.154 | 0.763 | 131.41 | 11.6 |
| 17.5 | 0.76 | 0.63 | 0.56 | 0.13 | 0.08 | 0.03 | 1.83 | 1.78 | 1.79 | -0.06 | 0.09 | 0.05 | 1.132 | 0.795 | 141.05 | 12.6 |
| 18.0 | 0.69 | 0.56 | 0.50 | 0.04 | -0.03 | -0.06 | 1.85 | 1.78 | 1.77 | -0.02 | 0.05 | 0.03 | 1.112 | 0.810 | 147.69 | 13.1 |
| 18.5 | 0.61 | 0.51 | 0.53 | 0.11 | -0.03 | -0.05 | 1.82 | 1.83 | 1.68 | -0.02 | -0.03 | -0.02 | 1.098 | 0.810 | 151.79 | 13.2 |
| 19.0 | 0.60 | 0.49 | 0.48 | 0.05 | -0.06 | -0.04 | 1.90 | 2.00 | 1.81 | 0.01 | 0.00 | -0.08 | 1.117 | 0.852 | 164.07 | 14.2 |
| 19.5 | 0.36 | 0.25 | 0.31 | 0.11 | 0.02 | 0.02 | 1.79 | 1.94 | 1.84 | 0.10 | 0.00 | -0.15 | 1.046 | 0.887 | 175.37 | 15.9 |
| 20.0 | 0.36 | 0.17 | 0.32 | -0.02 | -0.01 | 0.12 | 1.81 | 1.85 | 1.69 | 0.01 | -0.04 | -0.05 | 1.022 | 0.872 | 176.86 | 15.7 |
| 20.5 | 0.18 | 0.04 | 0.10 | -0.01 | 0.02 | 0.09 | 1.85 | 1.64 | 1.74 | 0.03 | 0.01 | 0.00 | 0.963 | 0.905 | 188.08 | 17.6 |
| 21.0 | 0.11 | 0.00 | 0.06 | -0.01 | -0.02 | 0.10 | 1.62 | 1.50 | 1.59 | -0.02 | 0.06 | 0.02 | 0.902 | 0.870 | 185.24 | 17.6 |
| 21.5 | 0.15 | 0.11 | 0.03 | 0.02 | -0.10 | 0.12 | 1.56 | 1.37 | 1.48 | -0.01 | -0.04 | 0.08 | 0.886 | 0.830 | 180.78 | 16.7 |
| 22.0 | 0.18 | 0.14 | 0.05 | 0.00 | 0.00 | 0.07 | 1.49 | 1.39 | 1.45 | -0.03 | -0.05 | 0.07 | 0.887 | 0.814 | 181.60 | 16.1 |
| 22.5 | 0.09 | 0.10 | -0.01 | -0.09 | 0.00 | 0.05 | 1.45 | 1.47 | 1.33 | 0.06 | -0.06 | 0.15 | 0.858 | 0.823 | 187.80 | 17.0 |
| 23.0 | -0.10 | -0.11 | 0.03 | 0.01 | -0.02 | -0.03 | 1.59 | 1.53 | 1.35 | 0.13 | -0.08 | 0.08 | 0.848 | 0.881 | 205.29 | 19.1 |
| 23.5 | -0.30 | -0.24 | -0.18 | -0.07 | 0.04 | -0.06 | 1.21 | 1.21 | 1.30 | -0.04 | 0.04 | 0.01 | 0.715 | 0.868 | 206.75 | 22.7 |
| 24.0 | -0.32 | -0.24 | -0.29 | 0.01 | 0.03 | 0.01 | 1.06 | 1.08 | 1.04 | 0.00 | 0.00 | 0.01 | 0.638 | 0.831 | 202.14 | 24.4 |
| 24.5 | -0.24 | -0.28 | -0.26 | 0.00 | 0.02 | -0.02 | 0.95 | 0.96 | 0.95 | 0.00 | 0.01 | 0.01 | 0.602 | 0.789 | 196.01 | 24.5 |
| 25.0 | -0.26 | -0.24 | -0.23 | 0.01 | 0.01 | 0.00 | 0.88 | 0.88 | 0.85 | -0.02 | 0.00 | 0.02 | 0.573 | 0.758 | 192.04 | 24.8 |

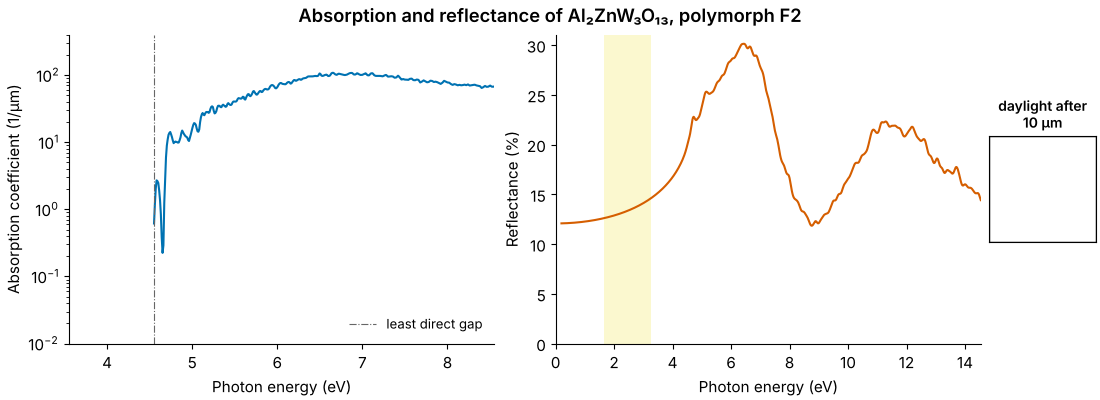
The absorption coefficient of the mean permittivity (left), and the reflectance face on as a mean over polarisations, smoothed by 0.05 eV (middle), moved up by 1.08 eV to HSE06's gap. Yellow marks the visible range. The square is the colour of daylight after 10 µm of the crystal, with no loss to reflection.

Daylight that has passed 10 µm of the crystal has the CIELAB coordinates L* 100, a* 0, b* 0, which is colourless. With no shift it has L* 100, a* 0, b* 0, which is colourless. Daylight and the eye are the CIE's standards, D65 and the observer of 1931.

These are the most prominent peaks of the mean ε₂ between bands below 15 eV, after smoothing by 0.1 eV. The shares are those of the transitions within 0.25 eV of each, by the shells on which they start and end.

| Energy (eV) | ε₂ | Largest shares |
| --- | --- | --- |
| 6.38 | 7.10 | O p → W d 60% and O p → O p 23% |
| 10.84 | 3.99 | O p → W d 44% and O p → O p 19% |

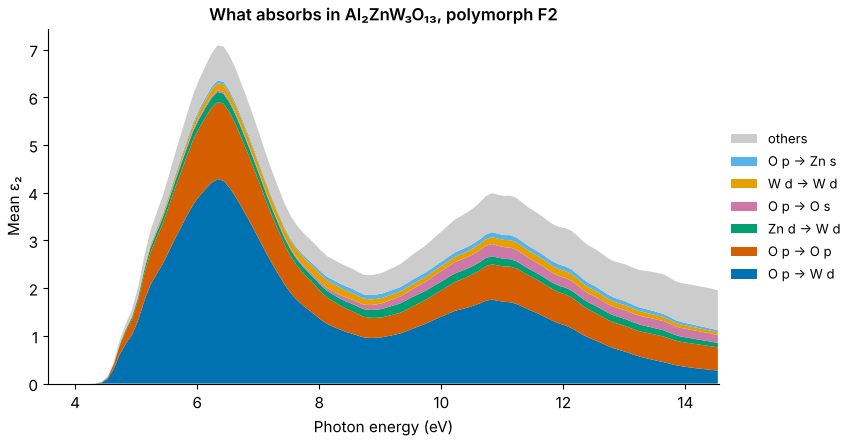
The mean ε₂, moved up by 1.08 eV to HSE06's gap, smoothed by 0.1 eV and split by the shells on which its transitions start and end. The shares are those at the coarser mesh's points, by the states' weights in the atoms' spheres.

#### Energy loss and films

A fast electron loses energy in proportion to −Im(1/ε), which peaks at a plasmon, where ε₁ passes through zero. A peak at which ε₁ stays far from zero comes from transitions between bands, and the main plasmon can lie above the range shown. Local fields, which are left out, move such peaks, and transitions above 30 eV count here only by their static part. The curve is highest near the end of its range, and isn't reliable there, since local fields can damp such a rise strongly and the calculated bands are running out.

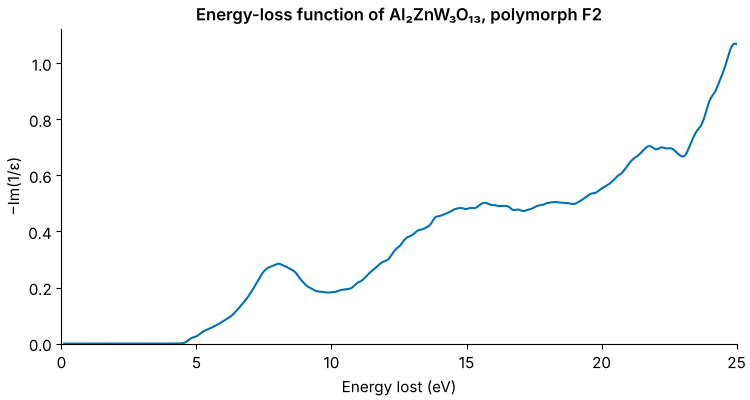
The loss function of the mean permittivity, as fast electrons would see it at small angles, moved up by 1.08 eV to HSE06's gap, smoothed by 0.1 eV.

A free-standing film of thickness d passes the share |(1 − r²) e^(iδ) / (1 − r² e^(2iδ))|² of the light, with r = (√ε − 1)/(√ε + 1) and δ = 2π √ε d/λ. The table gives it in %, for the mean permittivity.

| Wavelength (nm) | 50 nm | 200 nm | 1000 nm |
| --- | --- | --- | --- |
| 193 | 0.5 | 0.0 | 0.0 |
| 248 | 27.6 | 2.5 | 0.0 |
| 355 | 59.3 | 55.3 | 79.2 |
| 405 | 56.9 | 81.2 | 95.6 |
| 486 | 58.9 | 77.0 | 91.8 |
| 589 | 64.0 | 60.1 | 78.3 |
| 656 | 67.4 | 70.6 | 60.6 |
| 1064 | 82.4 | 79.7 | 95.7 |
| 1550 | 90.5 | 61.5 | 68.5 |
| 2500 | 96.0 | 68.2 | 67.1 |

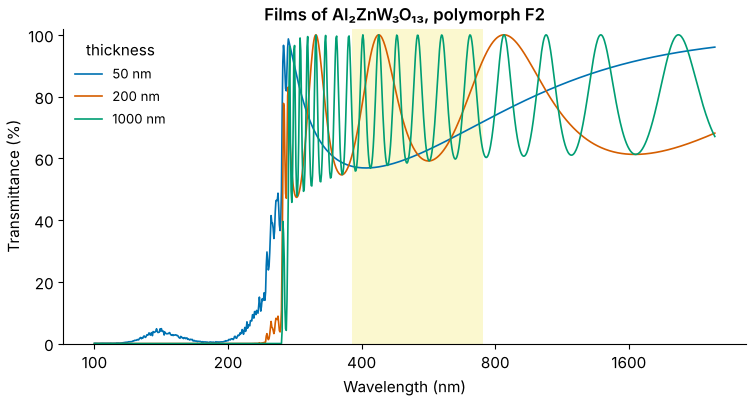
The transmittance of free-standing films of fine grains, with their interference fringes, moved up by 1.08 eV to HSE06's gap. Yellow marks the visible range.

#### Refractive index

Under the gap the principal indices are the roots of the tensor's eigenvalues, and the birefringence is the greatest less the least. The lattice's part, which lowers the index in the infrared, is left out.

| Wavelength (nm) | Least | Middle | Greatest | Mean | Birefringence |
| --- | --- | --- | --- | --- | --- |
| 355 | 2.222 | 2.250 | 2.348 | 2.273 | 0.126 |
| 405 | 2.164 | 2.190 | 2.279 | 2.211 | 0.115 |
| 486 | 2.116 | 2.139 | 2.221 | 2.159 | 0.106 |
| 589 | 2.085 | 2.107 | 2.185 | 2.126 | 0.100 |
| 656 | 2.073 | 2.095 | 2.171 | 2.113 | 0.098 |
| 1064 | 2.044 | 2.065 | 2.138 | 2.082 | 0.093 |
| 1550 | 2.036 | 2.056 | 2.128 | 2.073 | 0.092 |
| 2500 | 2.031 | 2.051 | 2.122 | 2.068 | 0.091 |
| 5000 | 2.029 | 2.049 | 2.120 | 2.066 | 0.091 |

The Abbe number is (n₅₈₉ − 1)/(n₄₈₆ − n₆₅₆) = 1.1256/0.04582 = 25. Infrared phonons and excitons, which are missing, would both lower it.

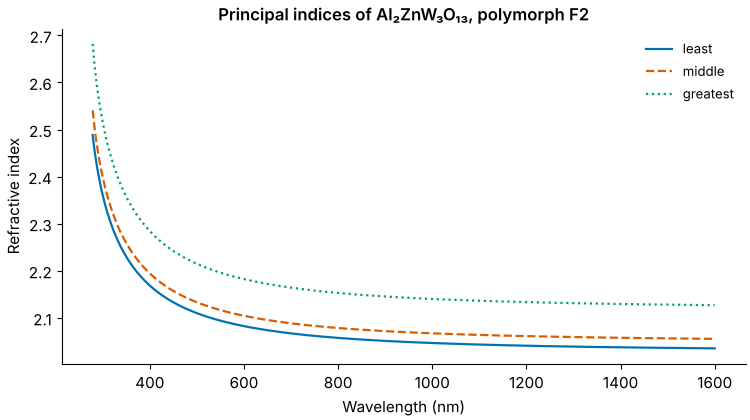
The three principal refractive indices where the crystal doesn't absorb by direct transitions, moved up by 1.08 eV to HSE06's gap. The lattice's part is left out.

Up to 3.41 eV the mean permittivity fits Sellmeier's form n² = 2.3177 + 1.9489 λ²/(λ² − 0.03985), with λ in µm, and misses by 4.7e-04 as a root mean square. From it come the group index, n − λ dn/dλ, and the dispersion of the group velocity, λ³/(2πc²) d²n/dλ². The lattice's part, which turns the dispersion negative in the infrared, is left out.

| Wavelength (nm) | Index | Group index | Dispersion (fs²/mm) |
| --- | --- | --- | --- |
| 405 | 2.212 | 2.585 | 1102 |
| 486 | 2.159 | 2.380 | 704 |
| 589 | 2.126 | 2.260 | 485 |
| 656 | 2.113 | 2.217 | 405 |
| 1064 | 2.083 | 2.118 | 209 |
| 1550 | 2.074 | 2.090 | 135 |
| 2500 | 2.069 | 2.075 | 81 |

#### Excitons

The gap is indirect, so this is the exciton between the two band edges, and not the one that light makes directly. The band structure's run gave the edges' curvatures along x, y and z, as inverse masses in units of the free electron's: 0.226, 0.089, 0.079 for holes and 0.236, 0.215, 0.031 for electrons. Their means are 0.131 and 0.161, so the reduced mass is μ = 1/(0.131 + 0.161) = 3.425. With the electronic permittivity ε = 4.27, the hydrogen model binds an exciton by 13.606 eV × μ/ε² = 2560 meV, at a radius of 0.529 Å × ε/μ = 0.7 Å. That radius is under 8 Å, the least at which the model is trusted here, so the number only says that the exciton is tightly bound.

#### Error bars

Each value was found again from the coarser mesh's spectrum, and with the gap raised by its own error bar. Its error bar is the root of the sum of the two changes' squares. That covers the sampling of the Brillouin zone alone. The last column has each value with r²SCAN+rVV10's own gap, and so shows how much it hangs on the functional. Neither covers excitons, local fields or the lattice's motion.

|  | Finer mesh | Coarser mesh | Gap raised by its error bar | ± | With no shift |
| --- | --- | --- | --- | --- | --- |
| Mean electronic permittivity after the shift | 4.266 | 4.269 | 4.265 | 0.003 | 4.746 |
| Least principal permittivity | 4.114 | 4.119 | 4.113 | 0.005 | 4.560 |
| Greatest principal permittivity | 4.489 | 4.489 | 4.488 | 0.001 | 5.018 |
| Mean index at 589 nm | 2.1256 | 2.1264 | 2.1253 | 0.0008 | 2.2833 |
| Birefringence at 589 nm without local fields | 0.1003 | 0.0991 | 0.1002 | 0.0012 | 0.1230 |
| Abbe number | 24.6 | 24.6 | 24.6 | 0.0 | 14.5 |
| Energy at which absorption first reaches 1 per µm (eV) | 4.559 | 4.561 | 4.561 | 0.002 | 3.483 |
| Absorption 0.5 eV above the least direct gap (1/µm) | 16.32 | 14.43 | 16.24 | 1.89 | 12.75 |
| Absorption 1 eV above the least direct gap (1/µm) | 45.19 | 48.51 | 45.04 | 3.32 | 36.17 |
| Reflectance at 589 nm (%) | 12.97 | 12.98 | 12.96 | 0.01 | 15.27 |

The error bar of HSE06's gaps is the 0.0020 eV between its two meshes, and covers the mesh alone.

#### Limits

The shift rests on HSE06. Another hybrid can give another gap, which the error bars don't cover.

The exciton's radius is too small for the hydrogen model, so its binding is only a rough size.

Local fields differ between the axes, so they can change the birefringence by far more than its error bar here. A self-consistent response to a field includes them, and this spectrum doesn't.



Further known sources of error: the limited number of empty bands; a numerical error that none of the above covers.

## The gap against temperature of Al2ZnW3O13 in polymorph F2

Structure: F2-1 (P1), 38 atoms; these results are for that ordering alone

Atoms move even at 0 K, and that moves the band edges. The shift is found here by freezing the motion. In a supercell every phonon is given its root mean square amplitude at a temperature, with a random sign, and DFT gives the levels of that one arrangement. Each pattern of signs is calculated forward and reversed, which cancels every term that is odd in the displacements, and several patterns show how much is left of the cross terms between modes. The same signs serve at every temperature. Freezing the atoms is sound between levels that lie far more than a phonon's energy apart, and is rough for closer ones.

The levels are from VASP with r²SCAN+rVV10 at a cutoff of 500 eV. The density is summed at the one wave vector (¼, ¼, ¼) of the supercell, which can split degenerate levels a little, and the wave vectors of the band edges are added with no weight. The weighted point alone sets the Fermi level, so the occupations that VASP prints at the others mean nothing, and the edges are found by counting bands. Only differences from the same supercell at rest are used. A single edge's shift is measured from the cell's mean electrostatic potential, and only the gap's is free of that reference.

### The supercells and their phonons

A displaced supercell samples only the phonons whose waves fit it, so it should be wide in every direction. Among the multiples of the cell of its size, the roundest was taken, and a smaller one to show how much the size matters.

| Supercell | Atoms | Rows, in the cell's vectors | Lengths (Å) | Volume (Å³) |
| --- | --- | --- | --- | --- |
| Main | 114 | 0 −1 1; 1 −1 −1; 1 1 0 | 11.02, 11.96, 12.64 | 1299 |
| Small | 38 | 1 0 0; 0 1 0; 0 0 1 | 7.28, 7.39, 9.36 | 433 |

The phonons come from PET-MAD, a potential learned from r²SCAN, which is the one meant here unless another is named, by displacements of 0.02 Å at DFT's lattice. Its atoms were first relaxed, and moved by at most 0.053 Å. The modes are then laid on DFT's own positions. The main supercell has 339 modes besides the translations, all real. Their frequencies in THz are:

```
2.03 2.03 2.13 2.29 2.29 2.30 2.38 2.38 2.54 2.54 2.64 2.64 2.67 2.78 2.78 2.86
2.86 2.89 3.03 3.03 3.10 3.10 3.10 3.25 3.31 3.31 3.36 3.36 3.37 3.57 3.57 3.73
3.76 3.84 3.94 3.94 4.07 4.07 4.15 4.27 4.30 4.30 4.51 4.51 4.72 4.81 4.81 4.98
5.00 5.00 5.22 5.22 5.22 5.25 5.37 5.51 5.51 5.63 5.63 5.66 5.74 5.77 5.77 5.84
5.91 5.91 6.07 6.07 6.20 6.26 6.31 6.31 6.39 6.39 6.46 6.61 6.62 6.62 6.63 6.67
6.67 6.78 6.78 6.89 6.94 6.94 7.04 7.19 7.19 7.20 7.31 7.38 7.38 7.43 7.45 7.45
7.52 7.52 7.59 7.73 7.73 7.75 7.84 7.91 7.91 8.00 8.00 8.00 8.12 8.12 8.14 8.30
8.30 8.31 8.34 8.38 8.38 8.52 8.54 8.54 8.70 8.70 8.70 8.91 8.91 8.91 8.96 9.03
9.10 9.10 9.21 9.21 9.35 9.40 9.40 9.59 9.59 9.60 9.76 9.76 9.80 9.87 9.93 9.93
9.98 10.02 10.02 10.13 10.13 10.14 10.33 10.34 10.34 10.39 10.55 10.55 10.71 10.71 10.76 10.90
10.96 10.96 11.07 11.07 11.11 11.12 11.12 11.20 11.26 11.38 11.41 11.41 11.50 11.50 11.57 11.59
11.59 11.63 11.75 11.75 11.77 12.01 12.01 12.21 12.28 12.28 12.33 12.46 12.54 12.54 12.74 12.76
12.76 12.94 12.94 12.94 12.96 12.96 13.12 13.15 13.15 13.17 13.24 13.26 13.26 13.42 13.42 13.44
13.50 13.50 13.59 13.59 13.67 13.93 14.07 14.08 14.08 14.15 14.15 14.38 14.43 14.45 14.45 14.57
14.57 14.70 14.76 14.78 14.78 14.94 14.94 15.07 15.12 15.12 15.15 15.15 15.25 15.43 15.43 15.48
15.57 15.57 15.59 15.70 15.77 15.87 15.87 15.95 15.98 15.98 16.33 16.33 16.46 16.51 16.51 16.64
16.64 16.80 17.00 17.14 17.24 17.24 17.69 17.71 17.71 17.79 17.79 18.10 18.34 18.34 18.56 18.77
18.77 18.95 19.39 19.39 19.77 19.77 19.79 20.30 20.30 20.39 20.60 20.65 20.65 20.82 21.20 21.20
21.24 21.29 21.29 21.51 21.76 21.76 21.93 22.11 22.27 22.27 22.64 22.64 23.22 23.29 23.29 23.55
24.02 24.02 24.47 24.77 24.81 24.81 25.00 25.00 25.47 25.47 25.55 26.30 26.62 26.62 27.09 27.13
27.13 27.42 27.44 27.44 27.78 27.78 27.89 28.13 28.15 28.15 28.49 28.50 28.50 28.65 28.78 28.80
28.80 29.25 29.25
```

A mode of angular frequency ω has the mean square amplitude σ² = (ħ/2ω) coth(ħω/2kT), in coordinates weighted by the square root of the mass. Summed over the modes, that gives each element's root mean square displacement along one axis, in pm:

| T (K) | O | Al | Zn | W |
| --- | --- | --- | --- | --- |
| 0 | 5.3 | 4.3 | 4.3 | 2.5 |
| 75 | 5.4 | 4.5 | 4.9 | 2.9 |
| 150 | 5.9 | 4.9 | 6.1 | 3.6 |
| 300 | 7.1 | 6.0 | 8.3 | 4.9 |
| 600 | 9.5 | 8.1 | 11.6 | 6.9 |

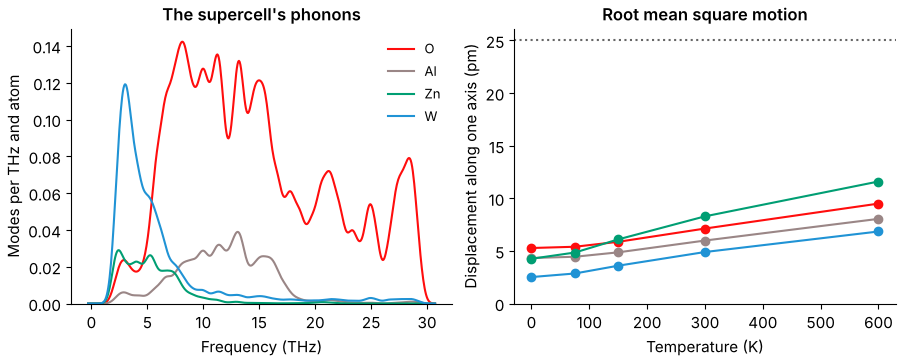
The phonons from which the supercell of 114 atoms is displaced, divided among the elements by their shares of each mode's kinetic energy (left), and each element's harmonic motion (right). Temperatures at which any element passes the dotted line aren't used.

Harmonic motion is taken as a guide only up to 25 pm, and the supercells are displaced as at 0, 300 and 600 K.

### The main supercell, of 114 atoms

At rest its 828 electrons fill 414 bands. VASP's settings, its cycles and its levels round the gap were:

```
ENCUT = 500
EDIFF = 3.42e-05
NBANDS = 517
ISMEAR = 0
SIGMA = 0.02
METAGGA = R2SCAN
LUSE_VDW = True
BPARAM = 11.95
CPARAM = 0.0093
ISYM = -1
```

```
       N       E                     dE             d eps       ncg     rms          rms(c)
DAV:   1    -0.182334249541E+04   -0.18233E+04   -0.29019E+01  4870   0.207E+01    0.147E+02
DAV:   2    -0.182303377633E+04    0.30872E+00   -0.17349E+00  5480   0.156E+01    0.942E+01
DAV:   3    -0.182316896624E+04   -0.13519E+00   -0.57947E-01  5540   0.743E+00    0.249E+00
DAV:   4    -0.182302858928E+04    0.14038E+00   -0.19771E-01  5470   0.438E+00    0.701E-01
DAV:   5    -0.182303646568E+04   -0.78764E-02   -0.67416E-02  5510   0.662E-01    0.125E+00
DAV:   6    -0.182303621655E+04    0.24913E-03   -0.44524E-03  5580   0.394E-01    0.680E-01
DAV:   7    -0.182303690039E+04   -0.68384E-03   -0.22063E-03  5560   0.373E-01    0.349E-01
DAV:   8    -0.182303686837E+04    0.32023E-04   -0.47625E-04  4450   0.319E-01    0.858E-02
DAV:   9    -0.182303682941E+04    0.38957E-04   -0.43304E-05  2100   0.410E-02    0.345E-02
DAV:  10    -0.182303681608E+04    0.13331E-04   -0.39681E-05  2070   0.569E-02    0.915E-03
DAV:  11    -0.182303681689E+04   -0.81222E-06   -0.29982E-05  2010   0.717E-02    0.559E-03
DAV:  12    -0.182303681987E+04   -0.29745E-05   -0.27577E-05  2010   0.180E-02
   1 F= -.18230368E+04 E0= -.18230368E+04  d E =-.483526E-19
```

```
 k-point     2 :      -0.1667    0.1667   -0.5000
  band No.  band energies     occupation
    409       3.5354      2.00000
    410       3.5511      2.00000
    411       3.5824      2.00000
    412       3.6765      2.00000
    413       3.6901      2.00000
    414       3.7178      2.00000
    415       7.1873      0.00000
    416       7.2156      0.00000
    417       7.2255      0.00000
    418       7.3225      0.00000
    419       7.3497      0.00000
    420       7.3615      0.00000
 k-point     3 :      -0.1667    0.4167   -0.2500
  band No.  band energies     occupation
    409       3.5244      2.00000
    410       3.5633      2.00000
    411       3.5637      2.00000
    412       3.6953      2.00000
    413       3.7000      2.00000
    414       3.7089      2.00000
    415       7.1660      0.00000
    416       7.1929      0.00000
    417       7.2446      0.00000
    418       7.3012      0.00000
    419       7.3063      0.00000
    420       7.3520      0.00000
```
The first 8 valence levels, from the gap outwards: 3.7178 3.6901 3.6765 3.5824 3.5511 3.5354 3.5176 3.4899
The first 12 conduction levels, from the gap outwards: 7.1660 7.1929 7.2446 7.3012 7.3063 7.3520 7.4003 7.4286 7.4617 7.4939 7.4972 7.5138

In the supercell's zone the valence edge lies at (−0.167, 0.167, −0.5), and the conduction edge at (−0.167, 0.417, −0.25). The gap at rest is 7.1660 − 3.7178 = 3.4482 eV, the energy is −1823.0368 eV, and the root mean square force 0.013 eV/Å.

Vibrations mix levels that are closer than a phonon's energy, which here reaches 121 meV. So each edge is followed as the mean of a group of levels, cut off at the widest spacing that starts within 100 meV of the edge and ends beyond 35 meV. That is the mean of 3 levels within 0.041 eV for the valence edge, at 3.6948 eV, and the mean of 3 levels within 0.079 eV for the conduction edge, at 7.2012 eV. Their separation at rest is 3.5064 eV, and its change is taken as the gap's shift.

#### Main supercell at 0 K

Pattern 1, forward: 12 cycles, energy −1818.4105 eV, root mean square force 1.006 eV/Å.

```
 k-point     2 :      -0.1667    0.1667   -0.5000
  band No.  band energies     occupation
    409       3.6091      2.00000
    410       3.6519      2.00000
    411       3.7050      2.00000
    412       3.7677      2.00000
    413       3.9426      2.00000
    414       3.9716      2.00000
    415       7.0709      0.00000
    416       7.0951      0.00000
    417       7.1778      0.00000
    418       7.2412      0.00000
    419       7.2912      0.00000
    420       7.3272      0.00000
 k-point     3 :      -0.1667    0.4167   -0.2500
  band No.  band energies     occupation
    409       3.5906      2.00000
    410       3.6594      2.00000
    411       3.6928      2.00000
    412       3.7908      2.00000
    413       3.9416      2.00000
    414       3.9651      2.00000
    415       7.0539      0.00000
    416       7.1015      0.00000
    417       7.1734      0.00000
    418       7.2290      0.00000
    419       7.2963      0.00000
    420       7.3431      0.00000
```
The first 8 valence levels, from the gap outwards: 3.9716 3.9426 3.7677 3.7050 3.6519 3.6091 3.5917 3.5600
The first 12 conduction levels, from the gap outwards: 7.0539 7.1015 7.1734 7.2290 7.2963 7.3431 7.3847 7.4072 7.4523 7.4820 7.5222 7.5721

Pattern 1, reversed: 12 cycles, energy −1818.4433 eV, root mean square force 0.954 eV/Å.

```
 k-point     2 :      -0.1667    0.1667   -0.5000
  band No.  band energies     occupation
    409       3.6364      2.00000
    410       3.6804      2.00000
    411       3.7281      2.00000
    412       3.7478      2.00000
    413       3.7751      2.00000
    414       4.0327      2.00000
    415       7.0547      0.00000
    416       7.0708      0.00000
    417       7.1792      0.00000
    418       7.2369      0.00000
    419       7.2716      0.00000
    420       7.2777      0.00000
 k-point     3 :      -0.1667    0.4167   -0.2500
  band No.  band energies     occupation
    409       3.6359      2.00000
    410       3.6683      2.00000
    411       3.6969      2.00000
    412       3.7568      2.00000
    413       3.7757      2.00000
    414       4.0362      2.00000
    415       7.0428      0.00000
    416       7.0703      0.00000
    417       7.1815      0.00000
    418       7.2228      0.00000
    419       7.2393      0.00000
    420       7.2942      0.00000
```
The first 8 valence levels, from the gap outwards: 4.0327 3.7751 3.7478 3.7281 3.6804 3.6364 3.6096 3.6026
The first 12 conduction levels, from the gap outwards: 7.0428 7.0703 7.1815 7.2228 7.2393 7.2942 7.3157 7.3513 7.3696 7.4180 7.4790 7.5020

Pattern 2, forward: 12 cycles, energy −1818.4440 eV, root mean square force 0.993 eV/Å.

```
 k-point     2 :      -0.1667    0.1667   -0.5000
  band No.  band energies     occupation
    409       3.6561      2.00000
    410       3.7210      2.00000
    411       3.7634      2.00000
    412       3.7828      2.00000
    413       3.8392      2.00000
    414       3.9020      2.00000
    415       6.7962      0.00000
    416       6.9925      0.00000
    417       7.0265      0.00000
    418       7.1420      0.00000
    419       7.1901      0.00000
    420       7.2633      0.00000
 k-point     3 :      -0.1667    0.4167   -0.2500
  band No.  band energies     occupation
    409       3.6710      2.00000
    410       3.7117      2.00000
    411       3.7544      2.00000
    412       3.8101      2.00000
    413       3.8221      2.00000
    414       3.8979      2.00000
    415       6.7868      0.00000
    416       7.0061      0.00000
    417       7.0239      0.00000
    418       7.1274      0.00000
    419       7.1661      0.00000
    420       7.2409      0.00000
```
The first 8 valence levels, from the gap outwards: 3.9020 3.8392 3.7828 3.7634 3.7210 3.6561 3.6271 3.5877
The first 12 conduction levels, from the gap outwards: 6.7868 7.0061 7.0239 7.1274 7.1661 7.2409 7.3038 7.3321 7.3565 7.3992 7.4213 7.4599

Pattern 2, reversed: 12 cycles, energy −1818.3248 eV, root mean square force 1.016 eV/Å.

```
 k-point     2 :      -0.1667    0.1667   -0.5000
  band No.  band energies     occupation
    409       3.7059      2.00000
    410       3.7413      2.00000
    411       3.7594      2.00000
    412       3.8090      2.00000
    413       3.8597      2.00000
    414       3.8885      2.00000
    415       6.9482      0.00000
    416       7.1732      0.00000
    417       7.2521      0.00000
    418       7.3078      0.00000
    419       7.3533      0.00000
    420       7.3694      0.00000
 k-point     3 :      -0.1667    0.4167   -0.2500
  band No.  band energies     occupation
    409       3.6702      2.00000
    410       3.7147      2.00000
    411       3.7674      2.00000
    412       3.8065      2.00000
    413       3.8778      2.00000
    414       3.8902      2.00000
    415       6.9527      0.00000
    416       7.1627      0.00000
    417       7.2454      0.00000
    418       7.3061      0.00000
    419       7.3334      0.00000
    420       7.3499      0.00000
```
The first 8 valence levels, from the gap outwards: 3.8885 3.8597 3.8090 3.7594 3.7413 3.7059 3.6304 3.5699
The first 12 conduction levels, from the gap outwards: 6.9527 7.1627 7.2454 7.3061 7.3334 7.3499 7.3980 7.4370 7.4687 7.5095 7.5703 7.5742

Pattern 3, forward: 12 cycles, energy −1818.4614 eV, root mean square force 0.930 eV/Å.

```
 k-point     2 :      -0.1667    0.1667   -0.5000
  band No.  band energies     occupation
    409       3.6069      2.00000
    410       3.6663      2.00000
    411       3.6866      2.00000
    412       3.7428      2.00000
    413       3.7722      2.00000
    414       3.8502      2.00000
    415       7.1600      0.00000
    416       7.2074      0.00000
    417       7.2724      0.00000
    418       7.3060      0.00000
    419       7.3280      0.00000
    420       7.3386      0.00000
 k-point     3 :      -0.1667    0.4167   -0.2500
  band No.  band energies     occupation
    409       3.6039      2.00000
    410       3.6660      2.00000
    411       3.6833      2.00000
    412       3.7498      2.00000
    413       3.7741      2.00000
    414       3.8510      2.00000
    415       7.1248      0.00000
    416       7.2093      0.00000
    417       7.2564      0.00000
    418       7.3029      0.00000
    419       7.3213      0.00000
    420       7.3458      0.00000
```
The first 8 valence levels, from the gap outwards: 3.8502 3.7722 3.7428 3.6866 3.6663 3.6069 3.5678 3.5229
The first 12 conduction levels, from the gap outwards: 7.1248 7.2093 7.2564 7.3029 7.3213 7.3458 7.4093 7.4400 7.4550 7.5072 7.5391 7.5794

Pattern 3, reversed: 12 cycles, energy −1818.2750 eV, root mean square force 0.970 eV/Å.

```
 k-point     2 :      -0.1667    0.1667   -0.5000
  band No.  band energies     occupation
    409       3.6112      2.00000
    410       3.6868      2.00000
    411       3.7233      2.00000
    412       3.7473      2.00000
    413       3.8235      2.00000
    414       3.8970      2.00000
    415       7.0153      0.00000
    416       7.0346      0.00000
    417       7.1152      0.00000
    418       7.1653      0.00000
    419       7.2236      0.00000
    420       7.2450      0.00000
 k-point     3 :      -0.1667    0.4167   -0.2500
  band No.  band energies     occupation
    409       3.6129      2.00000
    410       3.6913      2.00000
    411       3.7293      2.00000
    412       3.7585      2.00000
    413       3.8245      2.00000
    414       3.8962      2.00000
    415       7.0011      0.00000
    416       7.0375      0.00000
    417       7.1289      0.00000
    418       7.1556      0.00000
    419       7.1773      0.00000
    420       7.2409      0.00000
```
The first 8 valence levels, from the gap outwards: 3.8970 3.8235 3.7473 3.7233 3.6868 3.6112 3.5726 3.5604
The first 12 conduction levels, from the gap outwards: 7.0011 7.0375 7.1289 7.1556 7.1773 7.2409 7.2616 7.3051 7.3407 7.3835 7.4057 7.4424

| Pattern | Separation, forward (eV) | Reversed (eV) | Their mean (eV) | Less that at rest (meV) | Valence edge's shift (meV) | Conduction edge's shift (meV) |
| --- | --- | --- | --- | --- | --- | --- |
| 1 | 3.2156 | 3.2463 | 3.2310 | −275.4 | +178.1 | −97.3 |
| 2 | 3.0976 | 3.2679 | 3.1827 | −323.6 | +152.1 | −171.6 |
| 3 | 3.4084 | 3.2332 | 3.3208 | −185.5 | +110.7 | −74.8 |

The mean shift of the gap is −261.5 meV, with a standard error of 40.5 meV over the 3 patterns.

#### Main supercell at 300 K

Pattern 1, forward: 12 cycles, energy −1816.7261 eV, root mean square force 1.077 eV/Å.

```
 k-point     2 :      -0.1667    0.1667   -0.5000
  band No.  band energies     occupation
    409       3.6717      2.00000
    410       3.6998      2.00000
    411       3.7483      2.00000
    412       3.8076      2.00000
    413       4.0190      2.00000
    414       4.0463      2.00000
    415       7.0537      0.00000
    416       7.1021      0.00000
    417       7.1592      0.00000
    418       7.2149      0.00000
    419       7.2542      0.00000
    420       7.3255      0.00000
 k-point     3 :      -0.1667    0.4167   -0.2500
  band No.  band energies     occupation
    409       3.6493      2.00000
    410       3.7124      2.00000
    411       3.7395      2.00000
    412       3.8360      2.00000
    413       4.0156      2.00000
    414       4.0376      2.00000
    415       7.0490      0.00000
    416       7.1028      0.00000
    417       7.1405      0.00000
    418       7.2066      0.00000
    419       7.2748      0.00000
    420       7.3327      0.00000
```
The first 8 valence levels, from the gap outwards: 4.0463 4.0190 3.8076 3.7483 3.6998 3.6717 3.6350 3.6075
The first 12 conduction levels, from the gap outwards: 7.0490 7.1028 7.1405 7.2066 7.2748 7.3327 7.3657 7.3914 7.4298 7.4707 7.5045 7.5621

Pattern 1, reversed: 12 cycles, energy −1816.6304 eV, root mean square force 1.051 eV/Å.

```
 k-point     2 :      -0.1667    0.1667   -0.5000
  band No.  band energies     occupation
    409       3.6904      2.00000
    410       3.7056      2.00000
    411       3.7529      2.00000
    412       3.7944      2.00000
    413       3.8287      2.00000
    414       4.1460      2.00000
    415       7.0357      0.00000
    416       7.0918      0.00000
    417       7.1602      0.00000
    418       7.2278      0.00000
    419       7.2524      0.00000
    420       7.2859      0.00000
 k-point     3 :      -0.1667    0.4167   -0.2500
  band No.  band energies     occupation
    409       3.6716      2.00000
    410       3.7151      2.00000
    411       3.7250      2.00000
    412       3.7909      2.00000
    413       3.8288      2.00000
    414       4.1494      2.00000
    415       7.0335      0.00000
    416       7.0879      0.00000
    417       7.1620      0.00000
    418       7.2142      0.00000
    419       7.2391      0.00000
    420       7.2779      0.00000
```
The first 8 valence levels, from the gap outwards: 4.1460 3.8287 3.7944 3.7529 3.7056 3.6904 3.6480 3.6270
The first 12 conduction levels, from the gap outwards: 7.0335 7.0879 7.1620 7.2142 7.2391 7.2779 7.3083 7.3488 7.3673 7.4131 7.4564 7.5088

Pattern 2, forward: 12 cycles, energy −1816.6694 eV, root mean square force 1.080 eV/Å.

```
 k-point     2 :      -0.1667    0.1667   -0.5000
  band No.  band energies     occupation
    409       3.6953      2.00000
    410       3.7894      2.00000
    411       3.8082      2.00000
    412       3.8277      2.00000
    413       3.8990      2.00000
    414       3.9573      2.00000
    415       6.7667      0.00000
    416       6.9371      0.00000
    417       6.9801      0.00000
    418       7.0909      0.00000
    419       7.1529      0.00000
    420       7.2212      0.00000
 k-point     3 :      -0.1667    0.4167   -0.2500
  band No.  band energies     occupation
    409       3.7305      2.00000
    410       3.7705      2.00000
    411       3.7917      2.00000
    412       3.8493      2.00000
    413       3.8822      2.00000
    414       3.9553      2.00000
    415       6.7533      0.00000
    416       6.9580      0.00000
    417       6.9839      0.00000
    418       7.0643      0.00000
    419       7.1413      0.00000
    420       7.2197      0.00000
```
The first 8 valence levels, from the gap outwards: 3.9573 3.8990 3.8277 3.8082 3.7894 3.6953 3.6611 3.6097
The first 12 conduction levels, from the gap outwards: 6.7533 6.9580 6.9839 7.0643 7.1413 7.2197 7.2632 7.3055 7.3371 7.3743 7.4038 7.4326

Pattern 2, reversed: 12 cycles, energy −1816.5218 eV, root mean square force 1.102 eV/Å.

```
 k-point     2 :      -0.1667    0.1667   -0.5000
  band No.  band energies     occupation
    409       3.7146      2.00000
    410       3.7783      2.00000
    411       3.7898      2.00000
    412       3.8490      2.00000
    413       3.8934      2.00000
    414       3.9463      2.00000
    415       6.9179      0.00000
    416       7.1554      0.00000
    417       7.2659      0.00000
    418       7.2844      0.00000
    419       7.3462      0.00000
    420       7.3686      0.00000
 k-point     3 :      -0.1667    0.4167   -0.2500
  band No.  band energies     occupation
    409       3.6911      2.00000
    410       3.7377      2.00000
    411       3.8062      2.00000
    412       3.8357      2.00000
    413       3.9152      2.00000
    414       3.9512      2.00000
    415       6.9225      0.00000
    416       7.1454      0.00000
    417       7.2522      0.00000
    418       7.2960      0.00000
    419       7.3173      0.00000
    420       7.3618      0.00000
```
The first 8 valence levels, from the gap outwards: 3.9463 3.8934 3.8490 3.7898 3.7783 3.7146 3.6705 3.6130
The first 12 conduction levels, from the gap outwards: 6.9225 7.1454 7.2522 7.2960 7.3173 7.3618 7.4059 7.4357 7.4674 7.5001 7.5398 7.5689

Pattern 3, forward: 12 cycles, energy −1816.7237 eV, root mean square force 0.984 eV/Å.

```
 k-point     2 :      -0.1667    0.1667   -0.5000
  band No.  band energies     occupation
    409       3.6568      2.00000
    410       3.7030      2.00000
    411       3.7188      2.00000
    412       3.7728      2.00000
    413       3.8335      2.00000
    414       3.9269      2.00000
    415       7.1166      0.00000
    416       7.1892      0.00000
    417       7.2390      0.00000
    418       7.3040      0.00000
    419       7.3206      0.00000
    420       7.3459      0.00000
 k-point     3 :      -0.1667    0.4167   -0.2500
  band No.  band energies     occupation
    409       3.6449      2.00000
    410       3.6892      2.00000
    411       3.7274      2.00000
    412       3.7845      2.00000
    413       3.8281      2.00000
    414       3.9286      2.00000
    415       7.0879      0.00000
    416       7.1797      0.00000
    417       7.2376      0.00000
    418       7.3057      0.00000
    419       7.3197      0.00000
    420       7.3516      0.00000
```
The first 8 valence levels, from the gap outwards: 3.9269 3.8335 3.7728 3.7188 3.7030 3.6568 3.6032 3.5575
The first 12 conduction levels, from the gap outwards: 7.0879 7.1797 7.2376 7.3057 7.3197 7.3516 7.4057 7.4352 7.4524 7.4892 7.5421 7.5627

Pattern 3, reversed: 12 cycles, energy −1816.4729 eV, root mean square force 1.053 eV/Å.

```
 k-point     2 :      -0.1667    0.1667   -0.5000
  band No.  band energies     occupation
    409       3.6525      2.00000
    410       3.7180      2.00000
    411       3.7528      2.00000
    412       3.7766      2.00000
    413       3.8764      2.00000
    414       3.9413      2.00000
    415       6.9818      0.00000
    416       7.0031      0.00000
    417       7.0967      0.00000
    418       7.1328      0.00000
    419       7.2038      0.00000
    420       7.2315      0.00000
 k-point     3 :      -0.1667    0.4167   -0.2500
  band No.  band energies     occupation
    409       3.6483      2.00000
    410       3.7212      2.00000
    411       3.7529      2.00000
    412       3.7875      2.00000
    413       3.8825      2.00000
    414       3.9404      2.00000
    415       6.9677      0.00000
    416       7.0109      0.00000
    417       7.1098      0.00000
    418       7.1335      0.00000
    419       7.1569      0.00000
    420       7.2284      0.00000
```
The first 8 valence levels, from the gap outwards: 3.9413 3.8764 3.7766 3.7528 3.7180 3.6525 3.6075 3.5810
The first 12 conduction levels, from the gap outwards: 6.9677 7.0109 7.1098 7.1335 7.1569 7.2284 7.2622 7.3080 7.3320 7.3724 7.3955 7.4397

| Pattern | Separation, forward (eV) | Reversed (eV) | Their mean (eV) | Less that at rest (meV) | Valence edge's shift (meV) | Conduction edge's shift (meV) |
| --- | --- | --- | --- | --- | --- | --- |
| 1 | 3.1398 | 3.1714 | 3.1556 | −350.8 | +245.5 | −105.2 |
| 2 | 3.0037 | 3.2105 | 3.1071 | −399.3 | +200.7 | −198.6 |
| 3 | 3.3240 | 3.1647 | 3.2444 | −262.0 | +159.8 | −102.2 |

The mean shift of the gap is −337.3 meV, with a standard error of 40.2 meV over the 3 patterns.

#### Main supercell at 600 K

Pattern 1, forward: 12 cycles, energy −1812.9348 eV, root mean square force 1.297 eV/Å.

```
 k-point     2 :      -0.1667    0.1667   -0.5000
  band No.  band energies     occupation
    409       3.7688      2.00000
    410       3.8211      2.00000
    411       3.8572      2.00000
    412       3.8879      2.00000
    413       4.1357      2.00000
    414       4.1637      2.00000
    415       7.0151      0.00000
    416       7.0846      0.00000
    417       7.1308      0.00000
    418       7.1775      0.00000
    419       7.2069      0.00000
    420       7.3091      0.00000
 k-point     3 :      -0.1667    0.4167   -0.2500
  band No.  band energies     occupation
    409       3.7621      2.00000
    410       3.8065      2.00000
    411       3.8702      2.00000
    412       3.9163      2.00000
    413       4.1210      2.00000
    414       4.1609      2.00000
    415       7.0215      0.00000
    416       7.0856      0.00000
    417       7.0936      0.00000
    418       7.1802      0.00000
    419       7.2318      0.00000
    420       7.3102      0.00000
```
The first 8 valence levels, from the gap outwards: 4.1637 4.1357 3.8879 3.8572 3.8211 3.7688 3.7214 3.6939
The first 12 conduction levels, from the gap outwards: 7.0215 7.0856 7.0936 7.1802 7.2318 7.3102 7.3368 7.3758 7.3967 7.4692 7.4829 7.5442

Pattern 1, reversed: 12 cycles, energy −1812.6517 eV, root mean square force 1.291 eV/Å.

```
 k-point     2 :      -0.1667    0.1667   -0.5000
  band No.  band energies     occupation
    409       3.7800      2.00000
    410       3.8026      2.00000
    411       3.8281      2.00000
    412       3.8954      2.00000
    413       3.9305      2.00000
    414       4.3301      2.00000
    415       6.9728      0.00000
    416       7.0853      0.00000
    417       7.1196      0.00000
    418       7.1930      0.00000
    419       7.2142      0.00000
    420       7.2697      0.00000
 k-point     3 :      -0.1667    0.4167   -0.2500
  band No.  band energies     occupation
    409       3.7455      2.00000
    410       3.8036      2.00000
    411       3.8264      2.00000
    412       3.8813      2.00000
    413       3.9309      2.00000
    414       4.3332      2.00000
    415       6.9742      0.00000
    416       7.0811      0.00000
    417       7.1221      0.00000
    418       7.1858      0.00000
    419       7.2137      0.00000
    420       7.2451      0.00000
```
The first 8 valence levels, from the gap outwards: 4.3301 3.9305 3.8954 3.8281 3.8026 3.7800 3.7267 3.6842
The first 12 conduction levels, from the gap outwards: 6.9742 7.0811 7.1221 7.1858 7.2137 7.2451 7.2800 7.3213 7.3677 7.3931 7.4229 7.4981

Pattern 2, forward: 12 cycles, energy −1812.7731 eV, root mean square force 1.310 eV/Å.

```
 k-point     2 :      -0.1667    0.1667   -0.5000
  band No.  band energies     occupation
    409       3.7937      2.00000
    410       3.8853      2.00000
    411       3.9206      2.00000
    412       3.9395      2.00000
    413       4.0291      2.00000
    414       4.0769      2.00000
    415       6.6822      0.00000
    416       6.8471      0.00000
    417       6.9039      0.00000
    418       7.0096      0.00000
    419       7.0870      0.00000
    420       7.1626      0.00000
 k-point     3 :      -0.1667    0.4167   -0.2500
  band No.  band energies     occupation
    409       3.8236      2.00000
    410       3.8735      2.00000
    411       3.9112      2.00000
    412       3.9415      2.00000
    413       4.0148      2.00000
    414       4.0801      2.00000
    415       6.6673      0.00000
    416       6.8727      0.00000
    417       6.9093      0.00000
    418       6.9781      0.00000
    419       7.0882      0.00000
    420       7.1626      0.00000
```
The first 8 valence levels, from the gap outwards: 4.0769 4.0291 3.9395 3.9206 3.8853 3.7937 3.7560 3.7058
The first 12 conduction levels, from the gap outwards: 6.6673 6.8727 6.9093 6.9781 7.0882 7.1626 7.1986 7.2564 7.2877 7.3234 7.3681 7.4014

Pattern 2, reversed: 12 cycles, energy −1812.5073 eV, root mean square force 1.337 eV/Å.

```
 k-point     2 :      -0.1667    0.1667   -0.5000
  band No.  band energies     occupation
    409       3.7856      2.00000
    410       3.8529      2.00000
    411       3.8705      2.00000
    412       3.9458      2.00000
    413       3.9790      2.00000
    414       4.0383      2.00000
    415       6.8625      0.00000
    416       7.1196      0.00000
    417       7.2244      0.00000
    418       7.2376      0.00000
    419       7.3136      0.00000
    420       7.3523      0.00000
 k-point     3 :      -0.1667    0.4167   -0.2500
  band No.  band energies     occupation
    409       3.7590      2.00000
    410       3.8292      2.00000
    411       3.8847      2.00000
    412       3.9211      2.00000
    413       3.9989      2.00000
    414       4.0494      2.00000
    415       6.8689      0.00000
    416       7.1091      0.00000
    417       7.2097      0.00000
    418       7.2608      0.00000
    419       7.2820      0.00000
    420       7.3399      0.00000
```
The first 8 valence levels, from the gap outwards: 4.0383 3.9790 3.9458 3.8705 3.8529 3.7856 3.7352 3.7084
The first 12 conduction levels, from the gap outwards: 6.8689 7.1091 7.2097 7.2608 7.2820 7.3399 7.3934 7.4372 7.4548 7.4867 7.5033 7.5279

Pattern 3, forward: 12 cycles, energy −1812.8847 eV, root mean square force 1.169 eV/Å.

```
 k-point     2 :      -0.1667    0.1667   -0.5000
  band No.  band energies     occupation
    409       3.7406      2.00000
    410       3.7638      2.00000
    411       3.7913      2.00000
    412       3.8377      2.00000
    413       3.9389      2.00000
    414       4.0476      2.00000
    415       7.0714      0.00000
    416       7.1464      0.00000
    417       7.1970      0.00000
    418       7.2836      0.00000
    419       7.3028      0.00000
    420       7.3272      0.00000
 k-point     3 :      -0.1667    0.4167   -0.2500
  band No.  band energies     occupation
    409       3.7208      2.00000
    410       3.7530      2.00000
    411       3.7975      2.00000
    412       3.8450      2.00000
    413       3.9355      2.00000
    414       4.0509      2.00000
    415       7.0449      0.00000
    416       7.1317      0.00000
    417       7.2061      0.00000
    418       7.2846      0.00000
    419       7.3035      0.00000
    420       7.3443      0.00000
```
The first 8 valence levels, from the gap outwards: 4.0476 3.9389 3.8377 3.7913 3.7638 3.7406 3.6774 3.6108
The first 12 conduction levels, from the gap outwards: 7.0449 7.1317 7.2061 7.2846 7.3035 7.3443 7.3853 7.4129 7.4327 7.4632 7.5296 7.5595

Pattern 3, reversed: 12 cycles, energy −1812.4799 eV, root mean square force 1.282 eV/Å.

```
 k-point     2 :      -0.1667    0.1667   -0.5000
  band No.  band energies     occupation
    409       3.7257      2.00000
    410       3.7806      2.00000
    411       3.8112      2.00000
    412       3.8709      2.00000
    413       3.9696      2.00000
    414       4.0645      2.00000
    415       6.9112      0.00000
    416       6.9481      0.00000
    417       7.0385      0.00000
    418       7.0911      0.00000
    419       7.1584      0.00000
    420       7.1978      0.00000
 k-point     3 :      -0.1667    0.4167   -0.2500
  band No.  band energies     occupation
    409       3.7142      2.00000
    410       3.7891      2.00000
    411       3.8150      2.00000
    412       3.8769      2.00000
    413       3.9791      2.00000
    414       4.0625      2.00000
    415       6.9138      0.00000
    416       6.9434      0.00000
    417       7.0480      0.00000
    418       7.0980      0.00000
    419       7.1129      0.00000
    420       7.1956      0.00000
```
The first 8 valence levels, from the gap outwards: 4.0645 3.9696 3.8709 3.8112 3.7806 3.7257 3.6836 3.6584
The first 12 conduction levels, from the gap outwards: 6.9138 6.9434 7.0480 7.0980 7.1129 7.1956 7.2529 7.2748 7.3192 7.3439 7.3740 7.4194

| Pattern | Separation, forward (eV) | Reversed (eV) | Their mean (eV) | Less that at rest (meV) | Valence edge's shift (meV) | Conduction edge's shift (meV) |
| --- | --- | --- | --- | --- | --- | --- |
| 1 | 3.0045 | 3.0071 | 3.0058 | −500.6 | +362.4 | −138.2 |
| 2 | 2.8013 | 3.0749 | 2.9381 | −568.3 | +306.6 | −261.7 |
| 3 | 3.1862 | 3.0001 | 3.0931 | −413.3 | +260.1 | −153.2 |

The mean shift of the gap is −494.0 meV, with a standard error of 44.9 meV over the 3 patterns.

### The small supercell, of 38 atoms

At rest its 276 electrons fill 138 bands. VASP's settings, its cycles and its levels round the gap were:

```
ENCUT = 500
EDIFF = 1.14e-05
NBANDS = 173
ISMEAR = 0
SIGMA = 0.02
METAGGA = R2SCAN
LUSE_VDW = True
BPARAM = 11.95
CPARAM = 0.0093
ISYM = -1
```

```
       N       E                     dE             d eps       ncg     rms          rms(c)
DAV:   1    -0.607737156435E+03   -0.60774E+03   -0.94017E+00  1530   0.201E+01    0.816E+01
DAV:   2    -0.607625649930E+03    0.11151E+00   -0.60161E-01  1695   0.163E+01    0.500E+01
DAV:   3    -0.607663877670E+03   -0.38228E-01   -0.17525E-01  1845   0.784E+00    0.347E+00
DAV:   4    -0.607620063826E+03    0.43814E-01   -0.63755E-02  1860   0.389E+00    0.449E-01
DAV:   5    -0.607622385732E+03   -0.23219E-02   -0.13387E-02  1620   0.631E-01    0.761E-01
DAV:   6    -0.607622442065E+03   -0.56333E-04   -0.87689E-04  1785   0.165E-01    0.423E-01
DAV:   7    -0.607622659492E+03   -0.21743E-03   -0.49044E-04  1905   0.130E-01    0.190E-01
DAV:   8    -0.607622646044E+03    0.13449E-04   -0.54659E-05  1245   0.117E-01    0.241E-02
DAV:   9    -0.607622646123E+03   -0.79381E-07   -0.39104E-05   945   0.332E-02    0.144E-02
DAV:  10    -0.607622643851E+03    0.22722E-05   -0.53357E-06   675   0.291E-02    0.194E-02
DAV:  11    -0.607622646088E+03   -0.22371E-05   -0.25841E-06   675   0.222E-02    0.432E-03
DAV:  12    -0.607622645423E+03    0.66469E-06   -0.11787E-06   675   0.187E-02
   1 F= -.60762265E+03 E0= -.60762265E+03  d E =-.257212E-25
```

```
 k-point     2 :       0.0000   -0.5000    0.3333
  band No.  band energies     occupation
    133       3.2776      2.00000
    134       3.3607      2.00000
    135       3.3982      2.00000
    136       3.5183      2.00000
    137       3.5851      2.00000
    138       3.7207      2.00000
    139       7.1865      0.00000
    140       7.3223      0.00000
    141       7.3929      0.00000
    142       7.4862      0.00000
    143       7.6788      0.00000
    144       7.7278      0.00000
 k-point     3 :       0.2500   -0.5000    0.3333
  band No.  band energies     occupation
    133       3.2782      2.00000
    134       3.3519      2.00000
    135       3.3940      2.00000
    136       3.5262      2.00000
    137       3.5642      2.00000
    138       3.6985      2.00000
    139       7.1658      0.00000
    140       7.3072      0.00000
    141       7.4620      0.00000
    142       7.5160      0.00000
    143       7.6547      0.00000
    144       7.6880      0.00000
```

In the supercell's zone the valence edge lies at (0, −0.5, 0.333), and the conduction edge at (0.25, −0.5, 0.333). The gap at rest is 7.1658 − 3.7207 = 3.4451 eV, the energy is −607.6226 eV, and the root mean square force 0.033 eV/Å.

Vibrations mix levels that are closer than a phonon's energy, which here reaches 119 meV. So each edge is followed as the mean of a group of levels, cut off at the widest spacing that starts within 100 meV of the edge and ends beyond 35 meV. That is one level for the valence edge, at 3.7207 eV, and one level for the conduction edge, at 7.1658 eV. Their separation at rest is 3.4451 eV, and its change is taken as the gap's shift.

#### Small supercell at 300 K

Pattern 1, forward: 13 cycles, energy −605.5497 eV, root mean square force 0.943 eV/Å.

```
 k-point     2 :       0.0000   -0.5000    0.3333
  band No.  band energies     occupation
    133       3.2994      2.00000
    134       3.3479      2.00000
    135       3.4730      2.00000
    136       3.5580      2.00000
    137       3.6344      2.00000
    138       3.6940      2.00000
    139       7.1082      0.00000
    140       7.1495      0.00000
    141       7.3390      0.00000
    142       7.5196      0.00000
    143       7.5723      0.00000
    144       7.7421      0.00000
 k-point     3 :       0.2500   -0.5000    0.3333
  band No.  band energies     occupation
    133       3.3336      2.00000
    134       3.3799      2.00000
    135       3.4520      2.00000
    136       3.5291      2.00000
    137       3.6428      2.00000
    138       3.6988      2.00000
    139       7.0350      0.00000
    140       7.1687      0.00000
    141       7.3707      0.00000
    142       7.5119      0.00000
    143       7.6442      0.00000
    144       7.7208      0.00000
```

Pattern 1, reversed: 12 cycles, energy −605.5059 eV, root mean square force 0.998 eV/Å.

```
 k-point     2 :       0.0000   -0.5000    0.3333
  band No.  band energies     occupation
    133       3.3446      2.00000
    134       3.4499      2.00000
    135       3.5349      2.00000
    136       3.6601      2.00000
    137       3.7958      2.00000
    138       3.9860      2.00000
    139       6.9519      0.00000
    140       7.2405      0.00000
    141       7.4107      0.00000
    142       7.4904      0.00000
    143       7.6159      0.00000
    144       7.6874      0.00000
 k-point     3 :       0.2500   -0.5000    0.3333
  band No.  band energies     occupation
    133       3.3516      2.00000
    134       3.4610      2.00000
    135       3.5561      2.00000
    136       3.6590      2.00000
    137       3.7718      2.00000
    138       3.9779      2.00000
    139       6.9461      0.00000
    140       7.2771      0.00000
    141       7.3678      0.00000
    142       7.4657      0.00000
    143       7.6119      0.00000
    144       7.7048      0.00000
```

Pattern 2, forward: 14 cycles, energy −605.3726 eV, root mean square force 1.150 eV/Å.

```
 k-point     2 :       0.0000   -0.5000    0.3333
  band No.  band energies     occupation
    133       3.3247      2.00000
    134       3.3726      2.00000
    135       3.4693      2.00000
    136       3.5820      2.00000
    137       3.6165      2.00000
    138       3.7956      2.00000
    139       7.1041      0.00000
    140       7.3017      0.00000
    141       7.4464      0.00000
    142       7.5527      0.00000
    143       7.6487      0.00000
    144       7.6740      0.00000
 k-point     3 :       0.2500   -0.5000    0.3333
  band No.  band energies     occupation
    133       3.3489      2.00000
    134       3.4075      2.00000
    135       3.4725      2.00000
    136       3.5456      2.00000
    137       3.6443      2.00000
    138       3.7524      2.00000
    139       7.1333      0.00000
    140       7.2831      0.00000
    141       7.4382      0.00000
    142       7.5680      0.00000
    143       7.6187      0.00000
    144       7.6697      0.00000
```

Pattern 2, reversed: 12 cycles, energy −605.5308 eV, root mean square force 0.987 eV/Å.

```
 k-point     2 :       0.0000   -0.5000    0.3333
  band No.  band energies     occupation
    133       3.3742      2.00000
    134       3.4489      2.00000
    135       3.5149      2.00000
    136       3.5728      2.00000
    137       3.6678      2.00000
    138       3.7894      2.00000
    139       7.1667      0.00000
    140       7.3099      0.00000
    141       7.4126      0.00000
    142       7.4352      0.00000
    143       7.6275      0.00000
    144       7.6957      0.00000
 k-point     3 :       0.2500   -0.5000    0.3333
  band No.  band energies     occupation
    133       3.3479      2.00000
    134       3.4205      2.00000
    135       3.5294      2.00000
    136       3.5728      2.00000
    137       3.6687      2.00000
    138       3.7644      2.00000
    139       7.1498      0.00000
    140       7.3195      0.00000
    141       7.4090      0.00000
    142       7.4881      0.00000
    143       7.6195      0.00000
    144       7.7201      0.00000
```

| Pattern | Separation, forward (eV) | Reversed (eV) | Their mean (eV) | Less that at rest (meV) | Valence edge's shift (meV) | Conduction edge's shift (meV) |
| --- | --- | --- | --- | --- | --- | --- |
| 1 | 3.3410 | 2.9601 | 3.1505 | −294.6 | +119.3 | −175.2 |
| 2 | 3.3377 | 3.3604 | 3.3491 | −96.0 | +71.8 | −24.2 |

The mean shift of the gap is −195.3 meV, with a standard error of 99.3 meV over the 2 patterns.

### Wider groups of levels

Displacements also make the edge's levels repel those a little further out. That narrows the gap in the real crystal too, but a supercell holds only a few of those levels, and one that happens to lie close can push far too hard. In a flat band the outermost level is also just that of the site which the displacements favour most. The mean of a wider group, cut off at the widest spacing between 0.15 and 0.35 eV from the edge, has none of these effects among its own levels, real or not, though it keeps those with deeper ones, and may take in other bands that move differently. Its difference from the edge's own shift is counted as an error. In the main supercell the wide groups have 8 and 12 of the valence and conduction levels, whose means lie 3.7681 eV apart at rest. In the small supercell the wide groups have 3 and 2 of the valence and conduction levels, whose means lie 3.6285 eV apart at rest.

| Supercell | T (K) | Pattern | Separation, forward (eV) | Reversed (eV) | Their mean less that at rest (meV) |
| --- | --- | --- | --- | --- | --- |
| Main | 0 | 1 | 3.6099 | 3.5640 | −181.2 |
| Main | 0 | 2 | 3.4838 | 3.6135 | −219.5 |
| Main | 0 | 3 | 3.6972 | 3.5373 | −150.9 |
| Main | 300 | 1 | 3.5398 | 3.5107 | −242.9 |
| Main | 300 | 2 | 3.4055 | 3.5692 | −280.8 |
| Main | 300 | 3 | 3.6426 | 3.4882 | −202.8 |
| Main | 600 | 1 | 3.4128 | 3.3866 | −368.4 |
| Main | 600 | 2 | 3.2378 | 3.4583 | −420.0 |
| Main | 600 | 3 | 3.5405 | 3.3708 | −312.5 |
| Small | 300 | 1 | 3.4731 | 3.2976 | −243.1 |
| Small | 300 | 2 | 3.5435 | 3.5580 | −77.7 |

### The amplitudes against DFT's forces

The displaced supercells also test the amplitudes. DFT's forces F do the work W = −F·u against the displacements u, which for harmonic motion is twice the energy E above rest. So 2E − W/2 is the quadratic part of DFT's energy, which should equal the potential's harmonic energy, and W/2 − E is the quartic part.

| T (K) | Pattern | Potential's harmonic energy (eV) | E, mean of the pair (eV) | W, mean of the pair (eV) | Quadratic part (eV) | Quartic part (eV) |
| --- | --- | --- | --- | --- | --- | --- |
| 0 | 1 | 4.401 | 4.610 | 9.258 | 4.591 | 0.019 |
| 0 | 2 | 4.401 | 4.652 | 9.337 | 4.636 | 0.016 |
| 0 | 3 | 4.401 | 4.669 | 9.380 | 4.647 | 0.021 |
| 300 | 1 | 6.062 | 6.359 | 12.799 | 6.317 | 0.041 |
| 300 | 2 | 6.062 | 6.441 | 12.983 | 6.391 | 0.050 |
| 300 | 3 | 6.062 | 6.439 | 12.949 | 6.402 | 0.036 |
| 600 | 1 | 9.699 | 10.244 | 20.784 | 10.095 | 0.149 |
| 600 | 2 | 9.699 | 10.397 | 21.141 | 10.223 | 0.174 |
| 600 | 3 | 9.699 | 10.354 | 20.907 | 10.256 | 0.099 |

The mean work over twice the potential's mean harmonic energy is r = 1.059 at 0 K, r = 1.065 at 300 K and r = 1.080 at 600 K. A ratio above 1, from either part, means that DFT's own amplitudes would be smaller. Their squares, and with them the shift, go as 1/√r at 0 K and nearer to 1/r when warm.

### Polar waves longer than the supercell

A periodic supercell holds no wave longer than itself, and so misses the long-range field of those longitudinal optical phonons, which binds a free electron and a free hole. That part is added by Fröhlich's model, to lowest order, over a sphere of wave vectors with the volume of the supercell's zone. Its radius is q = (6π²/1299)^(1/3) = 0.3572 Å⁻¹. A phonon of energy ħω and strength s moves an edge of mass m into the gap by s (e²k/π) [(n + 1) arctan(q/k) + (n/2) ln|(q − k)/(q + k)|], where k = √(2mω/ħ), n is its Bose occupation and e² = 14.400 eV Å. The second term, for absorption, works against the first, so this part need not grow on warming. Its singularity at q = k is rounded off over a tenth of k.

The phonons and strengths are the poles of the inverse of the direction-averaged permittivity, from this structure's Born charges, modes at Γ and electronic permittivity, ε∞ = 4.150. Those three are taken from the calculation of the permittivity and Born charges, by perturbation theory and finite displacements. The strengths add up to 0.1707, which is 1/ε∞ less the inverse of the static permittivity. The bands' curvatures are second differences of VASP's r²SCAN levels in the relaxed structure, at each edge and 0.05 Å⁻¹ to either side of it:

| Inverse mass (1/mₑ) | Along x | Along y | Along z |
| --- | --- | --- | --- |
| Holes | 0.226 | 0.089 | 0.079 |
| Electrons | 0.236 | 0.215 | 0.031 |

The masses are the inverses of these, and are capped at 50 electron masses. An inverse mass under 0.1 means that the level moves by under 1 meV over that step, or the wrong way, so it shows little more than that the band is flat there. The formula is averaged over 400 directions d, along each of which the inverse mass is the sum of d²/m over x, y and z.

| Phonon (meV) | Strength s | Hole at 0 K (meV) | Electron at 0 K (meV) | Hole at 300 K (meV) | Electron at 300 K (meV) | Hole at 600 K (meV) | Electron at 600 K (meV) |
| --- | --- | --- | --- | --- | --- | --- | --- |
| 8.05 | 0.0015 | 1.1 | 1.0 | 3.1 | 2.9 | 5.4 | 5.1 |
| 9.03 | 0.0002 | 0.1 | 0.1 | 0.4 | 0.3 | 0.6 | 0.6 |
| 11.02 | 0.0008 | 0.6 | 0.6 | 1.3 | 1.2 | 2.2 | 2.1 |
| 12.41 | 0.0007 | 0.6 | 0.5 | 1.1 | 1.0 | 1.8 | 1.6 |
| 13.28 | 0.0012 | 1.0 | 1.0 | 1.9 | 1.8 | 2.9 | 2.7 |
| 13.89 | 0.0001 | 0.1 | 0.1 | 0.2 | 0.2 | 0.4 | 0.3 |
| 15.53 | 0.0002 | 0.2 | 0.2 | 0.3 | 0.3 | 0.4 | 0.4 |
| 15.81 | 0.0002 | 0.2 | 0.2 | 0.3 | 0.2 | 0.4 | 0.4 |
| 17.53 | 0.0004 | 0.3 | 0.3 | 0.5 | 0.5 | 0.7 | 0.6 |
| 18.00 | 0.0004 | 0.4 | 0.4 | 0.6 | 0.5 | 0.8 | 0.7 |
| 19.77 | 0.0002 | 0.2 | 0.2 | 0.2 | 0.2 | 0.3 | 0.3 |
| 20.77 | 0.0002 | 0.2 | 0.2 | 0.2 | 0.2 | 0.3 | 0.3 |
| 22.39 | 0.0004 | 0.4 | 0.4 | 0.5 | 0.5 | 0.6 | 0.6 |
| 24.05 | 0.0001 | 0.1 | 0.1 | 0.1 | 0.1 | 0.2 | 0.2 |
| 24.34 | 0.0004 | 0.4 | 0.4 | 0.5 | 0.4 | 0.5 | 0.5 |
| 26.45 | 0.0008 | 0.9 | 0.8 | 0.9 | 0.9 | 1.0 | 1.0 |
| 28.12 | 0.0003 | 0.3 | 0.3 | 0.4 | 0.4 | 0.4 | 0.4 |
| 28.43 | 0.0018 | 1.9 | 1.9 | 2.0 | 2.0 | 2.1 | 2.2 |
| 28.70 | 0.0004 | 0.4 | 0.4 | 0.4 | 0.4 | 0.4 | 0.4 |
| 29.70 | 0.0007 | 0.8 | 0.8 | 0.8 | 0.8 | 0.8 | 0.9 |
| 30.58 | 0.0004 | 0.4 | 0.4 | 0.4 | 0.4 | 0.4 | 0.5 |
| 31.00 | 0.0005 | 0.6 | 0.5 | 0.6 | 0.6 | 0.6 | 0.6 |
| 31.48 | 0.0008 | 0.9 | 0.9 | 0.9 | 0.9 | 0.9 | 1.0 |
| 32.95 | 0.0006 | 0.6 | 0.6 | 0.6 | 0.6 | 0.6 | 0.6 |
| 33.33 | 0.0010 | 1.1 | 1.1 | 1.1 | 1.1 | 1.0 | 1.1 |
| 33.48 | 0.0006 | 0.6 | 0.6 | 0.6 | 0.6 | 0.6 | 0.6 |
| 34.44 | 0.0010 | 1.1 | 1.1 | 1.1 | 1.1 | 0.9 | 1.1 |
| 35.22 | 0.0001 | 0.1 | 0.1 | 0.1 | 0.1 | 0.1 | 0.1 |
| 35.67 | 0.0011 | 1.3 | 1.3 | 1.2 | 1.3 | 1.1 | 1.3 |
| 36.16 | 0.0016 | 1.9 | 1.8 | 1.7 | 1.8 | 1.5 | 1.8 |
| 38.10 | 0.0001 | 0.1 | 0.1 | 0.1 | 0.1 | 0.1 | 0.1 |
| 38.58 | 0.0014 | 1.6 | 1.5 | 1.5 | 1.5 | 1.2 | 1.5 |
| 39.93 | 0.0008 | 0.9 | 0.9 | 0.8 | 0.8 | 0.6 | 0.8 |
| 40.72 | 0.0005 | 0.6 | 0.6 | 0.5 | 0.6 | 0.4 | 0.5 |
| 41.21 | 0.0008 | 1.0 | 1.0 | 0.9 | 0.9 | 0.7 | 0.9 |
| 42.00 | 0.0003 | 0.3 | 0.3 | 0.3 | 0.3 | 0.2 | 0.3 |
| 42.64 | 0.0002 | 0.3 | 0.3 | 0.3 | 0.3 | 0.2 | 0.2 |
| 43.94 | 0.0012 | 1.4 | 1.4 | 1.3 | 1.4 | 1.0 | 1.3 |
| 44.41 | 0.0007 | 0.8 | 0.8 | 0.7 | 0.8 | 0.5 | 0.7 |
| 45.56 | 0.0001 | 0.2 | 0.2 | 0.2 | 0.2 | 0.1 | 0.2 |
| 46.73 | 0.0003 | 0.4 | 0.4 | 0.4 | 0.4 | 0.3 | 0.4 |
| 47.24 | 0.0006 | 0.8 | 0.7 | 0.7 | 0.7 | 0.5 | 0.6 |
| 47.62 | 0.0003 | 0.4 | 0.4 | 0.3 | 0.3 | 0.2 | 0.3 |
| 47.93 | 0.0002 | 0.2 | 0.2 | 0.2 | 0.2 | 0.1 | 0.2 |
| 48.76 | 0.0007 | 0.8 | 0.8 | 0.8 | 0.8 | 0.6 | 0.7 |
| 49.26 | 0.0001 | 0.1 | 0.1 | 0.1 | 0.1 | 0.1 | 0.1 |
| 49.69 | 0.0003 | 0.4 | 0.4 | 0.3 | 0.4 | 0.3 | 0.3 |
| 50.15 | 0.0013 | 1.6 | 1.5 | 1.4 | 1.5 | 1.1 | 1.3 |
| 51.67 | 0.0002 | 0.2 | 0.2 | 0.2 | 0.2 | 0.2 | 0.2 |
| 52.51 | 0.0010 | 1.2 | 1.2 | 1.1 | 1.2 | 0.9 | 1.0 |
| 53.74 | 0.0004 | 0.5 | 0.4 | 0.4 | 0.4 | 0.3 | 0.4 |
| 54.22 | 0.0010 | 1.3 | 1.2 | 1.2 | 1.2 | 0.9 | 1.1 |
| 54.72 | 0.0006 | 0.8 | 0.7 | 0.7 | 0.7 | 0.5 | 0.6 |
| 55.69 | 0.0003 | 0.3 | 0.3 | 0.3 | 0.3 | 0.2 | 0.3 |
| 56.78 | 0.0009 | 1.1 | 1.1 | 1.1 | 1.1 | 0.8 | 0.9 |
| 57.82 | 0.0024 | 3.0 | 2.9 | 2.8 | 2.8 | 2.1 | 2.4 |
| 58.28 | 0.0036 | 4.6 | 4.5 | 4.3 | 4.3 | 3.3 | 3.8 |
| 59.29 | 0.0010 | 1.3 | 1.2 | 1.2 | 1.2 | 0.9 | 1.0 |
| 59.85 | 0.0010 | 1.3 | 1.3 | 1.2 | 1.2 | 0.9 | 1.1 |
| 61.29 | 0.0003 | 0.4 | 0.4 | 0.4 | 0.4 | 0.3 | 0.3 |
| 61.57 | 0.0006 | 0.7 | 0.7 | 0.7 | 0.7 | 0.5 | 0.6 |
| 63.44 | 0.0021 | 2.7 | 2.7 | 2.6 | 2.6 | 2.1 | 2.2 |
| 64.18 | 0.0013 | 1.6 | 1.6 | 1.5 | 1.5 | 1.2 | 1.3 |
| 65.07 | 0.0015 | 1.9 | 1.8 | 1.8 | 1.8 | 1.4 | 1.5 |
| 65.81 | 0.0009 | 1.2 | 1.1 | 1.1 | 1.1 | 0.9 | 0.9 |
| 66.22 | 0.0004 | 0.5 | 0.4 | 0.4 | 0.4 | 0.4 | 0.4 |
| 66.40 | 0.0012 | 1.6 | 1.6 | 1.5 | 1.5 | 1.2 | 1.3 |
| 66.97 | 0.0021 | 2.7 | 2.6 | 2.6 | 2.5 | 2.1 | 2.2 |
| 68.46 | 0.0028 | 3.7 | 3.6 | 3.5 | 3.5 | 2.9 | 3.0 |
| 69.97 | 0.0012 | 1.6 | 1.5 | 1.5 | 1.5 | 1.3 | 1.3 |
| 71.23 | 0.0019 | 2.5 | 2.5 | 2.4 | 2.4 | 2.0 | 2.1 |
| 72.10 | 0.0011 | 1.4 | 1.4 | 1.4 | 1.3 | 1.1 | 1.2 |
| 73.49 | 0.0018 | 2.4 | 2.3 | 2.3 | 2.2 | 1.9 | 1.9 |
| 75.61 | 0.0006 | 0.8 | 0.8 | 0.8 | 0.8 | 0.7 | 0.7 |
| 78.02 | 0.0013 | 1.7 | 1.7 | 1.7 | 1.6 | 1.4 | 1.4 |
| 80.95 | 0.0003 | 0.4 | 0.4 | 0.4 | 0.4 | 0.4 | 0.4 |
| 83.23 | 0.0070 | 9.5 | 9.2 | 9.3 | 9.0 | 8.1 | 7.9 |
| 85.46 | 0.0086 | 11.7 | 11.4 | 11.4 | 11.1 | 10.1 | 9.8 |
| 87.05 | 0.0002 | 0.3 | 0.2 | 0.2 | 0.2 | 0.2 | 0.2 |
| 87.60 | 0.0107 | 14.5 | 14.1 | 14.2 | 13.8 | 12.6 | 12.2 |
| 88.92 | 0.0083 | 11.3 | 11.0 | 11.1 | 10.8 | 9.9 | 9.5 |
| 90.10 | 0.0013 | 1.7 | 1.7 | 1.7 | 1.6 | 1.5 | 1.5 |
| 92.07 | 0.0037 | 5.1 | 5.0 | 5.0 | 4.9 | 4.5 | 4.3 |
| 93.10 | 0.0007 | 1.0 | 0.9 | 0.9 | 0.9 | 0.8 | 0.8 |
| 94.24 | 0.0032 | 4.3 | 4.2 | 4.3 | 4.1 | 3.9 | 3.7 |
| 99.16 | 0.0014 | 2.0 | 1.9 | 2.0 | 1.9 | 1.8 | 1.7 |
| 100.86 | 0.0074 | 10.3 | 10.0 | 10.2 | 9.9 | 9.4 | 9.0 |
| 104.00 | 0.0019 | 2.7 | 2.6 | 2.7 | 2.6 | 2.5 | 2.4 |
| 105.43 | 0.0031 | 4.4 | 4.3 | 4.3 | 4.2 | 4.0 | 3.9 |
| 110.30 | 0.0036 | 5.0 | 4.9 | 5.0 | 4.9 | 4.7 | 4.5 |
| 112.13 | 0.0139 | 19.5 | 19.0 | 19.4 | 18.9 | 18.3 | 17.5 |
| 114.09 | 0.0008 | 1.1 | 1.1 | 1.1 | 1.1 | 1.1 | 1.0 |
| 116.01 | 0.0038 | 5.4 | 5.2 | 5.3 | 5.2 | 5.1 | 4.9 |
| 117.97 | 0.0027 | 3.8 | 3.7 | 3.8 | 3.7 | 3.6 | 3.5 |
| 118.60 | 0.0010 | 1.4 | 1.3 | 1.4 | 1.3 | 1.3 | 1.2 |
| 120.30 | 0.0007 | 1.0 | 1.0 | 1.0 | 1.0 | 0.9 | 0.9 |
| 123.10 | 0.0243 | 34.6 | 33.8 | 34.5 | 33.6 | 33.1 | 31.9 |
| Sum | 0.1707 | 225.3 | 218.7 | 224.9 | 220.2 | 208.4 | 208.4 |

Both edges move into the gap, so its shift is minus their sum. A band isn't parabolic over the whole sphere, so the sum is repeated with every mass halved and doubled, and the larger change is its error bar.

| T (K) | Shift of the gap (meV) | With the masses halved | Doubled | Error bar |
| --- | --- | --- | --- | --- |
| 0 | −444.0 | −387.9 | −487.4 | 56.1 |
| 300 | −445.0 | −401.5 | −476.2 | 43.5 |
| 600 | −416.7 | −411.3 | −435.7 | 19.0 |

Fröhlich's coupling constant, the sum of s e²k/2ħω averaged over directions, is 6.83 for holes and 6.44 for electrons with these masses. The carriers' calculation uses its own bands' thermally averaged masses and one effective phonon, so its constants differ.

### Thermal expansion

The supercells keep the static lattice. In the calculation of compression and biaxial strain, VASP's relaxations under pressure changed this polymorph's gap by dE/d ln V = −1.62 eV. The calculation of thermal expansion and heat capacity works to first order in the phonons' Grüneisen tensors, in the structure search's learned potential, which isn't PET-MAD. It gave the volume's expansion coefficient, in 10⁻⁶/K, as 5.5 at 100 K, 11.2 at 200 K, 14.9 at 300 K, 17.0 at 400 K and 19.1 at 600 K. That is joined by straight lines from zero at 0 K and integrated. This leaves out the expansion by zero-point motion, and takes the cell to swell in the shape in which it shrinks under pressure.

| T (K) | ΔV/V | Shift of the gap (meV) |
| --- | --- | --- |
| 300 | 0.00242 | −1.62 eV × 0.00242 = −3.9 |
| 600 | 0.00762 | −1.62 eV × 0.00762 = −12.4 |

### Error bars and the sum

The sampling error is the standard error over the patterns. The error from the choice of levels is the difference from the wide groups' mean shifts, of −183.8 meV at 0 K, −242.1 meV at 300 K and −367.0 meV at 600 K. The error from the size is the difference between the two supercells' wide groups at 300 K, |−242.1 − (−160.4)| = 81.7 meV, or that difference's standard error of 85.7 meV if it is more. It includes the smaller supercell's sampling noise and its coarser sum over the electrons' wave vectors, and tests no direction in which the two are equally long. At another temperature it is multiplied by the ratio of the wide groups' shifts, capped at 2. The error from the amplitudes is the shift times |1/√r − 1| at 0 K, and times |1/r − 1| above.

| T (K) | Sampling (meV) | Choice of levels (meV) | Supercell's size, by the wider groups (meV) | Amplitudes (meV) | In quadrature (meV) | DFT's restoring work over the harmonic one |
| --- | --- | --- | --- | --- | --- | --- |
| 0 | 40.5 | 77.7 | 65.1 | 7.4 | 109.4 | 1.06 |
| 300 | 40.2 | 95.2 | 85.7 | 20.5 | 135.8 | 1.06 |
| 600 | 44.9 | 127.1 | 129.9 | 36.5 | 190.7 | 1.08 |

The parts add up as follows, and their bars in quadrature.

| T (K) | In the supercell (meV) | By longer polar waves (meV) | By expansion (meV) | In all (meV) |
| --- | --- | --- | --- | --- |
| 0 | −262 ± 109 | −444 ± 56 | 0 | −706 ± 123 |
| 300 | −337 ± 136 | −445 ± 43 | −4 | −786 ± 143 |
| 600 | −494 ± 191 | −417 ± 19 | −12 | −923 ± 192 |

Between 300 and 600 K the slope is (−923 − (−786))/300 = −0.457 meV/K. The patterns' own slopes in the supercell are −0.499, −0.563 and −0.504 meV/K, with a standard error of 0.021. The errors from the levels, the size and the amplitudes change between those temperatures by 0.106, 0.147 and 0.053 meV/K, and all four in quadrature give ±0.190 meV/K.

If one phonon of energy E did it all, the supercell's shift would be A coth(E/2kT). A least-squares fit to the three temperatures gives A = −269.6 meV and E = 62.5 meV, and misses by at most 14.9 meV. Fitted one at a time, the patterns give 65.9, 68.6 and 50.9 meV, a standard error of 5.5. Fitted in the same way, the wider groups of levels give 58.0. The supercell's mean phonon has 51.9 meV.

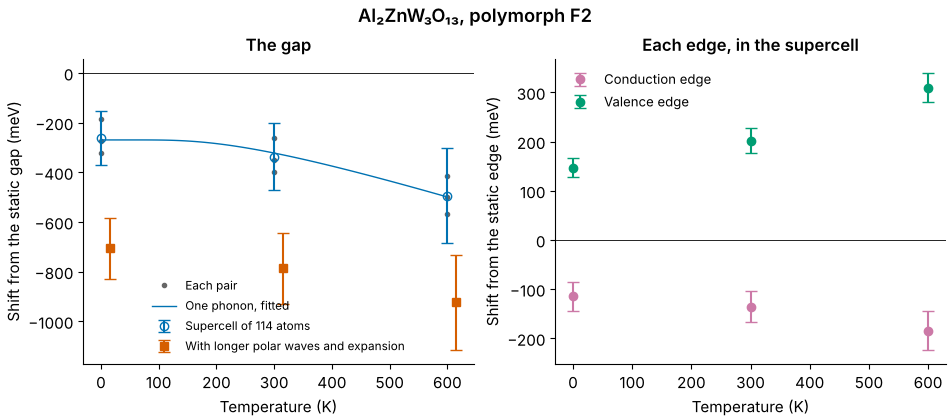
The gap's shift from its value with the atoms at rest, with its error bars (left), and each edge's shift in the main supercell, with its standard error (right). Points of one temperature are set a little apart.

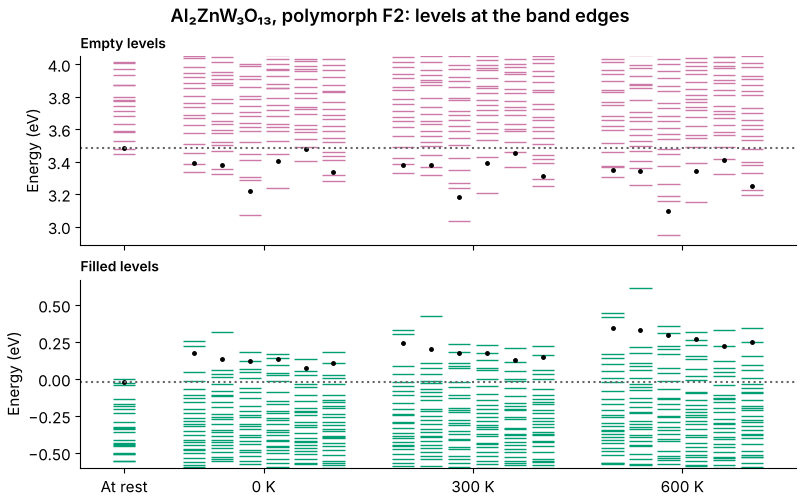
The levels at each band edge's wave vector in the main supercell, at rest and in each displaced arrangement that is used, measured from the highest filled level at rest. Black dots are the means that stand for the edges, and the dotted lines are those at rest.

### Limits

No bar covers the functional's error in the coupling, or the error of the expansion's part. Self-trapping and spin–orbit coupling are left out. Each edge is followed at one wave vector, and another may pass it.

Fröhlich's coupling constant is 6.8 for holes and 6.4 for electrons, from the masses at the very edges and summed over all polar phonons (thermally averaged masses and one effective phonon, as used for mobility, give other values). The longer polar waves are taken only to lowest order, which no bar covers.

The longer polar waves' part is for a free electron and a free hole, and would be smaller for a bound pair. Its bar is from halving and doubling the masses.

The expansion by zero-point motion is left out.

### Wall time and hardware

Phonons by finite displacements in PET-MAD, supercells of 114 and 38 atoms: 119 s of wall time on 16 virtual x86-64 CPUs (AMD EPYC), loading included

## Molecular dynamics of Al2ZnW3O13, polymorph F2

Classical molecular dynamics in a learned interatomic potential, by velocity Verlet with stochastic rescaling of the velocities and of the cell, which sample the constant-temperature, constant-pressure ensemble. It asks whether the structure survives heat, where it melts, and how its atoms move. The nuclei are classical, which overstates the heat capacity and the expansion of light or stiffly bound atoms near room temperature, and understates their motion. The potential has no explicit electrons. The runs last tens of picoseconds in small boxes, so surviving them shows that nothing happens quickly, and says nothing of slow decomposition.

Polymorph F2 has several orderings. Only F2-1 was run, and it stands for orderings that have 100% of the weight at 300 K. No run is long enough for the orderings to come to equilibrium, so each keeps the one that it began with unless atoms are seen to move.

### The box

Relaxed again in the learned potential, the cell has 38 atoms, with a = 7.275, b = 7.396 and c = 9.360 Å, α = 81.3°, β = 81.2° and γ = 60.9°. Its volume is 11.403 Å³ per atom, the same as in r²SCAN+rVV10. This is the smallest cell with its shortest edges, and all directions below refer to it.

| Atom | Element | x | y | z |
| --- | --- | --- | --- | --- |
| 1 | O | 0.2305 | 0.6956 | 0.1454 |
| 2 | O | 0.3097 | 0.0924 | 0.8801 |
| 3 | O | 0.7705 | 0.7977 | 0.8888 |
| 4 | O | 0.4752 | 0.6777 | 0.9049 |
| 5 | O | 0.0588 | 0.1109 | 0.1220 |
| 6 | O | 0.7644 | 0.9840 | 0.1336 |
| 7 | O | 0.4132 | 0.3416 | 0.6671 |
| 8 | O | 0.2877 | 0.0199 | 0.3478 |
| 9 | O | 0.5513 | 0.1674 | 0.3630 |
| 10 | O | 0.9871 | 0.6159 | 0.6507 |
| 11 | O | 0.2625 | 0.7608 | 0.6766 |
| 12 | O | 0.1370 | 0.4557 | 0.3631 |
| 13 | O | 0.6402 | 0.3980 | 0.1247 |
| 14 | O | 0.9149 | 0.5227 | 0.1340 |
| 15 | O | 0.5050 | 0.8300 | 0.1211 |
| 16 | O | 0.0338 | 0.9553 | 0.9072 |
| 17 | O | 0.6328 | 0.2723 | 0.8835 |
| 18 | O | 0.9091 | 0.3893 | 0.9002 |
| 19 | O | 0.4483 | 0.5541 | 0.3936 |
| 20 | O | 0.7287 | 0.7432 | 0.3918 |
| 21 | O | 0.8638 | 0.0268 | 0.6323 |
| 22 | O | 0.1036 | 0.2522 | 0.6239 |
| 23 | O | 0.8924 | 0.3136 | 0.4027 |
| 24 | O | 0.6861 | 0.5080 | 0.6350 |
| 25 | O | 0.1900 | 0.5366 | 0.8712 |
| 26 | O | 0.3418 | 0.2575 | 0.1514 |
| 27 | Al | 0.2698 | 0.8900 | 0.0141 |
| 28 | Al | 0.9191 | 0.5073 | 0.5111 |
| 29 | Al | 0.8252 | 0.1723 | 0.0174 |
| 30 | Al | 0.7028 | 0.6121 | 0.0129 |
| 31 | Zn | 0.6554 | 0.2511 | 0.5054 |
| 32 | Zn | 0.1865 | 0.9947 | 0.5404 |
| 33 | W | 0.0758 | 0.2896 | 0.2348 |
| 34 | W | 0.4884 | 0.5020 | 0.7698 |
| 35 | W | 0.5786 | 0.9458 | 0.2636 |
| 36 | W | 0.3849 | 0.4689 | 0.2547 |
| 37 | W | 0.1598 | 0.3307 | 0.7823 |
| 38 | W | 0.9735 | 0.8215 | 0.7723 |

It was repeated 2×2×2 times, which gives 304 atoms and a box 12.7 Å wide at its narrowest. The time step was 2 fs, set by the lightest atom.

### Heating until it flows

Three independent runs began at 100 K and were heated at 20 K/ps at zero pressure, with the cell free to change size and shape. The first run's table has every element. Each row is a mean over 2 ps. An element's order is the projection of its 20 strongest Bragg amplitudes on those of the crystal at rest, Re Σ F(hkl) F₀(hkl)* / Σ |F₀(hkl)|². Vibration lowers it gently, and melting takes it to 0. Its move is the mean squared shift, in Å², of its atoms' mean positions since two rows before. The order counts as lost from where its mean over the atoms stays under 0.25, which sliding layers or turning groups can bring about too. The box flows from where every element's move stays over 1.5 Å².

| T (K) | Enthalpy (meV/atom) | V (Å³/atom) | O order | Al order | Zn order | W order | Mean order | O move | Al move | Zn move | W move |
| --- | --- | --- | --- | --- | --- | --- | --- | --- | --- | --- | --- |
| 120 | 0.0 | 11.425 | 0.99 | 1.00 | 0.99 | 1.00 | 0.99 | 0.00 | 0.00 | 0.00 | 0.00 |
| 160 | 9.0 | 11.455 | 0.99 | 0.99 | 0.99 | 1.00 | 0.99 | 0.00 | 0.00 | 0.00 | 0.00 |
| 200 | 19.6 | 11.454 | 0.98 | 0.99 | 0.99 | 1.00 | 0.98 | 0.00 | 0.00 | 0.00 | 0.00 |
| 240 | 29.4 | 11.459 | 0.98 | 0.99 | 0.99 | 0.99 | 0.98 | 0.00 | 0.00 | 0.00 | 0.00 |
| 280 | 38.4 | 11.469 | 0.97 | 0.99 | 0.99 | 0.99 | 0.98 | 0.00 | 0.00 | 0.00 | 0.00 |
| 320 | 51.4 | 11.483 | 0.97 | 0.99 | 0.98 | 0.99 | 0.98 | 0.00 | 0.00 | 0.00 | 0.00 |
| 360 | 61.1 | 11.484 | 0.97 | 0.99 | 0.97 | 0.99 | 0.97 | 0.00 | 0.00 | 0.00 | 0.00 |
| 400 | 73.7 | 11.492 | 0.97 | 0.98 | 0.98 | 0.99 | 0.97 | 0.00 | 0.00 | 0.00 | 0.00 |
| 440 | 83.7 | 11.517 | 0.96 | 0.98 | 0.97 | 0.98 | 0.97 | 0.00 | 0.00 | 0.00 | 0.00 |
| 480 | 89.7 | 11.503 | 0.96 | 0.98 | 0.97 | 0.99 | 0.97 | 0.00 | 0.00 | 0.00 | 0.00 |
| 520 | 97.6 | 11.534 | 0.96 | 0.98 | 0.98 | 0.99 | 0.97 | 0.00 | 0.00 | 0.00 | 0.00 |
| 560 | 113.2 | 11.540 | 0.95 | 0.98 | 0.98 | 0.99 | 0.96 | 0.00 | 0.00 | 0.00 | 0.00 |
| 600 | 120.0 | 11.566 | 0.95 | 0.98 | 0.97 | 0.99 | 0.96 | 0.00 | 0.00 | 0.00 | 0.00 |
| 640 | 134.3 | 11.558 | 0.94 | 0.97 | 0.96 | 0.98 | 0.95 | 0.00 | 0.00 | 0.00 | 0.00 |
| 680 | 146.6 | 11.597 | 0.94 | 0.97 | 0.97 | 0.98 | 0.95 | 0.00 | 0.00 | 0.00 | 0.00 |
| 720 | 156.6 | 11.593 | 0.94 | 0.97 | 0.97 | 0.98 | 0.95 | 0.00 | 0.00 | 0.00 | 0.00 |
| 760 | 172.8 | 11.614 | 0.93 | 0.97 | 0.96 | 0.98 | 0.94 | 0.00 | 0.00 | 0.00 | 0.00 |
| 800 | 174.7 | 11.596 | 0.93 | 0.97 | 0.96 | 0.98 | 0.94 | 0.00 | 0.00 | 0.00 | 0.00 |
| 840 | 193.3 | 11.606 | 0.91 | 0.96 | 0.89 | 0.97 | 0.93 | 0.00 | 0.00 | 0.13 | 0.00 |
| 880 | 194.3 | 11.601 | 0.91 | 0.96 | 0.86 | 0.98 | 0.92 | 0.00 | 0.00 | 0.24 | 0.00 |
| 920 | 203.7 | 11.615 | 0.92 | 0.96 | 0.90 | 0.97 | 0.93 | 0.00 | 0.00 | 0.10 | 0.00 |
| 960 | 211.9 | 11.607 | 0.91 | 0.96 | 0.95 | 0.97 | 0.93 | 0.00 | 0.00 | 0.24 | 0.00 |
| 1000 | 235.2 | 11.710 | 0.91 | 0.95 | 0.91 | 0.97 | 0.92 | 0.00 | 0.00 | 0.07 | 0.00 |
| 1040 | 252.0 | 11.705 | 0.89 | 0.95 | 0.92 | 0.96 | 0.91 | 0.00 | 0.00 | 0.01 | 0.00 |
| 1080 | 257.1 | 11.701 | 0.90 | 0.95 | 0.92 | 0.97 | 0.92 | 0.00 | 0.00 | 0.03 | 0.00 |
| 1120 | 264.2 | 11.684 | 0.89 | 0.94 | 0.90 | 0.97 | 0.91 | 0.00 | 0.00 | 0.04 | 0.00 |
| 1160 | 282.9 | 11.678 | 0.88 | 0.94 | 0.84 | 0.97 | 0.90 | 0.00 | 0.00 | 0.17 | 0.00 |
| 1200 | 286.6 | 11.722 | 0.88 | 0.94 | 0.86 | 0.96 | 0.90 | 0.00 | 0.00 | 0.08 | 0.00 |
| 1240 | 299.9 | 11.737 | 0.87 | 0.94 | 0.79 | 0.96 | 0.89 | 0.00 | 0.00 | 0.16 | 0.00 |
| 1280 | 315.3 | 11.788 | 0.87 | 0.94 | 0.88 | 0.95 | 0.89 | 0.00 | 0.00 | 0.10 | 0.00 |
| 1320 | 325.5 | 11.771 | 0.86 | 0.93 | 0.84 | 0.96 | 0.88 | 0.00 | 0.00 | 0.13 | 0.00 |
| 1360 | 330.1 | 11.851 | 0.86 | 0.94 | 0.83 | 0.96 | 0.88 | 0.00 | 0.00 | 0.10 | 0.00 |
| 1400 | 339.0 | 11.759 | 0.85 | 0.93 | 0.79 | 0.95 | 0.87 | 0.00 | 0.00 | 0.22 | 0.00 |
| 1440 | 354.4 | 11.823 | 0.83 | 0.92 | 0.76 | 0.94 | 0.86 | 0.00 | 0.00 | 0.08 | 0.00 |
| 1480 | 373.5 | 11.872 | 0.84 | 0.91 | 0.80 | 0.95 | 0.86 | 0.01 | 0.01 | 0.15 | 0.00 |
| 1520 | 373.7 | 11.826 | 0.84 | 0.92 | 0.80 | 0.95 | 0.86 | 0.00 | 0.00 | 0.04 | 0.00 |
| 1560 | 376.9 | 11.850 | 0.85 | 0.92 | 0.75 | 0.95 | 0.87 | 0.00 | 0.01 | 0.18 | 0.00 |
| 1600 | 404.3 | 11.859 | 0.84 | 0.93 | 0.85 | 0.95 | 0.87 | 0.00 | 0.00 | 0.07 | 0.00 |
| 1640 | 402.1 | 11.914 | 0.84 | 0.92 | 0.78 | 0.95 | 0.86 | 0.01 | 0.01 | 0.17 | 0.01 |
| 1680 | 414.9 | 11.895 | 0.82 | 0.91 | 0.82 | 0.95 | 0.85 | 0.00 | 0.00 | 0.11 | 0.00 |
| 1720 | 440.6 | 11.876 | 0.81 | 0.90 | 0.75 | 0.94 | 0.84 | 0.00 | 0.00 | 0.21 | 0.00 |
| 1760 | 454.9 | 11.920 | 0.81 | 0.89 | 0.73 | 0.94 | 0.83 | 0.00 | 0.00 | 0.10 | 0.00 |
| 1800 | 463.4 | 11.946 | 0.81 | 0.90 | 0.75 | 0.94 | 0.84 | 0.00 | 0.01 | 0.18 | 0.00 |
| 1840 | 475.3 | 11.921 | 0.80 | 0.89 | 0.78 | 0.93 | 0.83 | 0.00 | 0.01 | 0.11 | 0.00 |
| 1880 | 471.4 | 11.961 | 0.79 | 0.88 | 0.83 | 0.92 | 0.82 | 0.01 | 0.01 | 0.27 | 0.01 |
| 1920 | 486.3 | 11.970 | 0.79 | 0.88 | 0.79 | 0.93 | 0.82 | 0.01 | 0.01 | 0.09 | 0.00 |
| 1960 | 498.6 | 12.063 | 0.79 | 0.87 | 0.74 | 0.92 | 0.81 | 0.00 | 0.01 | 0.13 | 0.00 |
| 2000 | 524.2 | 12.065 | 0.79 | 0.89 | 0.68 | 0.93 | 0.82 | 0.01 | 0.01 | 0.17 | 0.00 |
| 2040 | 538.6 | 12.105 | 0.73 | 0.84 | 0.74 | 0.91 | 0.77 | 0.01 | 0.02 | 0.17 | 0.01 |
| 2080 | 526.1 | 12.068 | 0.77 | 0.83 | 0.74 | 0.91 | 0.79 | 0.01 | 0.26 | 0.21 | 0.01 |
| 2120 | 545.5 | 12.018 | 0.78 | 0.85 | 0.79 | 0.92 | 0.81 | 0.01 | 0.17 | 0.13 | 0.01 |
| 2160 | 570.9 | 12.118 | 0.74 | 0.82 | 0.64 | 0.91 | 0.77 | 0.01 | 0.03 | 0.34 | 0.01 |
| 2200 | 584.7 | 12.208 | 0.75 | 0.82 | 0.63 | 0.92 | 0.77 | 0.01 | 0.01 | 0.31 | 0.01 |
| 2240 | 619.2 | 12.260 | 0.70 | 0.77 | 0.62 | 0.90 | 0.74 | 0.03 | 0.17 | 0.15 | 0.02 |
| 2280 | 627.3 | 12.331 | 0.68 | 0.75 | 0.66 | 0.86 | 0.71 | 0.09 | 0.65 | 0.23 | 0.05 |
| 2320 | 659.3 | 12.730 | 0.55 | 0.65 | 0.66 | 0.77 | 0.60 | 0.26 | 0.68 | 0.51 | 0.14 |
| 2360 | 693.7 | 13.580 | 0.32 | 0.38 | 0.47 | 0.59 | 0.38 | 0.73 | 1.31 | 1.25 | 0.45 |
| 2400 | 742.8 | 15.045 | 0.02 | 0.13 | 0.28 | 0.23 | 0.08 | 3.49 | 3.32 | 2.09 | 1.68 |
| 2440 | 770.6 | 16.088 | 0.01 | 0.06 | 0.05 | 0.08 | 0.02 | 5.77 | 6.18 | 7.39 | 3.29 |
| 2480 | 805.6 | 17.474 | -0.01 | -0.02 | -0.05 | 0.01 | -0.01 | 8.17 | 8.01 | 12.04 | 5.53 |
| 2520 | 795.0 | 18.292 | 0.01 | -0.02 | 0.05 | 0.02 | 0.01 | 8.10 | 6.83 | 11.21 | 5.42 |
| 2560 | 837.5 | 18.247 | -0.01 | -0.05 | 0.05 | 0.02 | -0.01 | 5.80 | 5.16 | 8.42 | 3.55 |
| 2600 | 875.0 | 17.898 | 0.00 | 0.00 | 0.00 | 0.03 | 0.00 | 6.64 | 5.16 | 9.58 | 4.13 |

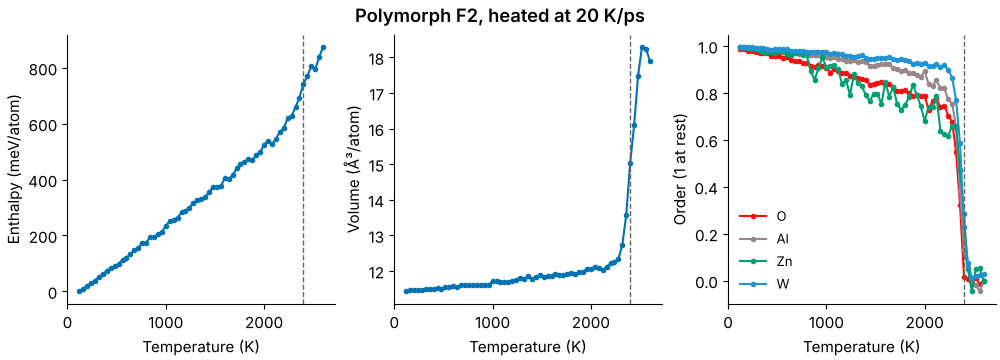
The enthalpy (from the first point), volume and each element's order as polymorph F2 is heated at 20 K/ps in the learned potential. The dashed line, at 2400 K, is where the order's mean over the atoms falls under 0.25 for good.

Heated at 20 K/ps, the crystal lost its order at about 2400 K and flowed from there. A perfect crystal with no surface superheats at this rate, so it would melt below where it flowed.

Another run, with the order's mean over the atoms, and the least move among the elements:

| T (K) | Enthalpy (meV/atom) | V (Å³/atom) | Mean order | Move |
| --- | --- | --- | --- | --- |
| 120 | 0.0 | 11.427 | 0.99 | 0.00 |
| 160 | 10.1 | 11.431 | 0.99 | 0.00 |
| 200 | 19.6 | 11.450 | 0.99 | 0.00 |
| 240 | 30.3 | 11.455 | 0.99 | 0.00 |
| 280 | 39.9 | 11.459 | 0.98 | 0.00 |
| 320 | 52.4 | 11.483 | 0.98 | 0.00 |
| 360 | 61.1 | 11.508 | 0.97 | 0.00 |
| 400 | 72.4 | 11.491 | 0.97 | 0.00 |
| 440 | 82.7 | 11.515 | 0.97 | 0.00 |
| 480 | 96.0 | 11.510 | 0.97 | 0.00 |
| 520 | 103.4 | 11.542 | 0.96 | 0.00 |
| 560 | 120.6 | 11.556 | 0.95 | 0.00 |
| 600 | 127.5 | 11.592 | 0.95 | 0.00 |
| 640 | 141.4 | 11.575 | 0.95 | 0.00 |
| 680 | 146.9 | 11.553 | 0.95 | 0.00 |
| 720 | 157.7 | 11.629 | 0.94 | 0.00 |
| 760 | 169.2 | 11.599 | 0.94 | 0.00 |
| 800 | 184.1 | 11.599 | 0.94 | 0.00 |
| 840 | 197.1 | 11.606 | 0.93 | 0.00 |
| 880 | 203.9 | 11.676 | 0.93 | 0.00 |
| 920 | 208.8 | 11.662 | 0.93 | 0.00 |
| 960 | 218.3 | 11.661 | 0.93 | 0.00 |
| 1000 | 231.1 | 11.669 | 0.92 | 0.00 |
| 1040 | 236.1 | 11.631 | 0.92 | 0.00 |
| 1080 | 256.2 | 11.698 | 0.91 | 0.00 |
| 1120 | 259.5 | 11.690 | 0.91 | 0.00 |
| 1160 | 281.5 | 11.742 | 0.91 | 0.00 |
| 1200 | 285.3 | 11.720 | 0.89 | 0.00 |
| 1240 | 295.4 | 11.690 | 0.90 | 0.00 |
| 1280 | 321.9 | 11.794 | 0.89 | 0.00 |
| 1320 | 322.5 | 11.735 | 0.90 | 0.00 |
| 1360 | 333.2 | 11.776 | 0.89 | 0.00 |
| 1400 | 356.6 | 11.823 | 0.87 | 0.00 |
| 1440 | 359.6 | 11.843 | 0.88 | 0.00 |
| 1480 | 373.9 | 11.840 | 0.86 | 0.00 |
| 1520 | 390.8 | 11.906 | 0.85 | 0.00 |
| 1560 | 407.4 | 11.914 | 0.85 | 0.00 |
| 1600 | 406.9 | 11.888 | 0.85 | 0.00 |
| 1640 | 414.3 | 11.926 | 0.85 | 0.00 |
| 1680 | 420.9 | 11.898 | 0.86 | 0.01 |
| 1720 | 439.1 | 11.986 | 0.82 | 0.01 |
| 1760 | 456.4 | 12.028 | 0.80 | 0.00 |
| 1800 | 455.4 | 11.911 | 0.84 | 0.01 |
| 1840 | 456.4 | 11.982 | 0.83 | 0.00 |
| 1880 | 501.2 | 12.002 | 0.82 | 0.00 |
| 1920 | 516.7 | 12.105 | 0.79 | 0.01 |
| 1960 | 506.5 | 12.068 | 0.77 | 0.02 |
| 2000 | 514.0 | 12.069 | 0.80 | 0.01 |
| 2040 | 529.0 | 12.064 | 0.80 | 0.02 |
| 2080 | 573.0 | 12.143 | 0.76 | 0.01 |
| 2120 | 575.3 | 12.178 | 0.79 | 0.01 |
| 2160 | 574.2 | 12.173 | 0.79 | 0.01 |
| 2200 | 577.1 | 12.163 | 0.78 | 0.01 |
| 2240 | 602.2 | 12.467 | 0.65 | 0.04 |
| 2280 | 632.7 | 12.670 | 0.62 | 0.11 |
| 2320 | 661.5 | 12.684 | 0.60 | 0.13 |
| 2360 | 712.2 | 13.646 | 0.29 | 0.92 |
| 2400 | 739.5 | 14.655 | 0.09 | 2.19 |
| 2440 | 776.0 | 15.418 | 0.03 | 2.59 |
| 2480 | 781.9 | 16.465 | 0.01 | 3.74 |
| 2520 | 829.6 | 16.641 | 0.00 | 5.03 |
| 2560 | 818.6 | 16.853 | 0.01 | 4.03 |

Another run, with the order's mean over the atoms, and the least move among the elements:

| T (K) | Enthalpy (meV/atom) | V (Å³/atom) | Mean order | Move |
| --- | --- | --- | --- | --- |
| 120 | 0.0 | 11.432 | 0.99 | 0.00 |
| 160 | 10.0 | 11.427 | 0.99 | 0.00 |
| 200 | 18.9 | 11.441 | 0.99 | 0.00 |
| 240 | 30.5 | 11.458 | 0.98 | 0.00 |
| 280 | 40.9 | 11.485 | 0.98 | 0.00 |
| 320 | 51.4 | 11.501 | 0.98 | 0.00 |
| 360 | 61.3 | 11.500 | 0.97 | 0.00 |
| 400 | 73.5 | 11.489 | 0.97 | 0.00 |
| 440 | 82.7 | 11.480 | 0.97 | 0.00 |
| 480 | 91.2 | 11.521 | 0.97 | 0.00 |
| 520 | 107.3 | 11.511 | 0.96 | 0.00 |
| 560 | 115.8 | 11.553 | 0.96 | 0.00 |
| 600 | 125.5 | 11.530 | 0.95 | 0.00 |
| 640 | 135.0 | 11.573 | 0.95 | 0.00 |
| 680 | 144.1 | 11.572 | 0.95 | 0.00 |
| 720 | 150.7 | 11.597 | 0.95 | 0.00 |
| 760 | 170.5 | 11.631 | 0.94 | 0.00 |
| 800 | 180.1 | 11.619 | 0.93 | 0.00 |
| 840 | 189.3 | 11.669 | 0.93 | 0.00 |
| 880 | 199.7 | 11.626 | 0.92 | 0.00 |
| 920 | 214.2 | 11.672 | 0.92 | 0.00 |
| 960 | 229.5 | 11.675 | 0.92 | 0.00 |
| 1000 | 245.4 | 11.669 | 0.91 | 0.00 |
| 1040 | 250.9 | 11.730 | 0.91 | 0.00 |
| 1080 | 252.8 | 11.714 | 0.91 | 0.00 |
| 1120 | 274.7 | 11.695 | 0.90 | 0.00 |
| 1160 | 273.5 | 11.658 | 0.90 | 0.00 |
| 1200 | 281.9 | 11.686 | 0.90 | 0.00 |
| 1240 | 304.6 | 11.768 | 0.88 | 0.00 |
| 1280 | 313.8 | 11.750 | 0.89 | 0.00 |
| 1320 | 315.2 | 11.764 | 0.88 | 0.00 |
| 1360 | 334.5 | 11.780 | 0.89 | 0.00 |
| 1400 | 351.8 | 11.770 | 0.87 | 0.00 |
| 1440 | 367.3 | 11.804 | 0.87 | 0.00 |
| 1480 | 365.3 | 11.788 | 0.88 | 0.00 |
| 1520 | 381.9 | 11.847 | 0.86 | 0.00 |
| 1560 | 389.2 | 11.847 | 0.86 | 0.00 |
| 1600 | 396.0 | 11.860 | 0.88 | 0.00 |
| 1640 | 406.2 | 11.893 | 0.85 | 0.00 |
| 1680 | 437.3 | 11.921 | 0.83 | 0.00 |
| 1720 | 446.6 | 11.963 | 0.85 | 0.00 |
| 1760 | 442.9 | 11.943 | 0.84 | 0.00 |
| 1800 | 472.8 | 12.068 | 0.80 | 0.01 |
| 1840 | 473.8 | 11.962 | 0.83 | 0.01 |
| 1880 | 503.7 | 12.183 | 0.78 | 0.02 |
| 1920 | 523.7 | 12.131 | 0.80 | 0.01 |
| 1960 | 529.0 | 12.049 | 0.79 | 0.01 |
| 2000 | 524.0 | 12.123 | 0.79 | 0.01 |
| 2040 | 533.0 | 12.189 | 0.79 | 0.01 |
| 2080 | 565.0 | 12.095 | 0.80 | 0.01 |
| 2120 | 566.8 | 12.189 | 0.78 | 0.02 |
| 2160 | 576.7 | 12.179 | 0.77 | 0.03 |
| 2200 | 571.2 | 12.251 | 0.75 | 0.03 |
| 2240 | 591.0 | 12.306 | 0.74 | 0.01 |
| 2280 | 617.7 | 12.400 | 0.71 | 0.05 |
| 2320 | 642.9 | 12.741 | 0.60 | 0.13 |
| 2360 | 660.0 | 13.028 | 0.48 | 0.25 |
| 2400 | 733.6 | 14.448 | 0.15 | 1.20 |
| 2440 | 760.5 | 15.582 | 0.02 | 3.17 |
| 2480 | 802.0 | 17.192 | 0.01 | 4.73 |
| 2520 | 804.7 | 17.709 | 0.00 | 4.90 |
| 2560 | 792.6 | 18.004 | 0.00 | 5.05 |
| 2600 | 818.8 | 18.121 | 0.00 | 3.23 |

Read in the same way, the runs give:

| Run | Order lost (K) | Flows (K) |
| --- | --- | --- |
| 1 | 2400 | 2400 |
| 2 | 2400 | 2400 |
| 3 | 2400 | 2440 |

Over 3 independent heating runs the order was lost at 2400 ± 20 K. That error is the runs' scatter, and leaves out the potential's own. It is the standard error of the mean, or half the step between rows if that is larger.

### The crystal beside its own melt

A second copy of the box was melted, and cooled to 1720 K. That melt and the crystal were each followed there for 8 ps at zero pressure. The enthalpy is from the crystal at rest. Errors are from five blocks, and are doubled, since blocks so short are correlated.

|  | Enthalpy (meV/atom) | V (Å³/atom) |
| --- | --- | --- |
| Crystal | 474.1 ± 16.6 | 11.987 ± 0.081 |
| Melt | 581.1 ± 8.9 | 17.662 ± 0.394 |

So the heat of melting at that temperature is 581.1 − 474.1 = 107 ± 19 meV per atom, and the volume changes by 17.662/11.987 − 1 = 47%. A melt that is thick at that temperature may not have had time to settle, which those errors leave out.

A surface takes away the barrier to melting, so such a melt was stacked on a slab of the crystal 26.3 Å thick, cut across the b axis where that leaves the least dipole. That gave 912 atoms, 47.1 Å long, with two interfaces of 274 Å². Copies settled for 4 ps at each temperature and then ran for 40 ps at zero pressure. Melting takes up heat and freezing gives it out, so the enthalpy shows which side grows. The table has it in meV per atom, from the mean of each run's first three values.

| Time (ps) | 1370 K | 1540 K | 1710 K | 1880 K | 2050 K | 2220 K |
| --- | --- | --- | --- | --- | --- | --- |
| 1 | 0.5 | 6.6 | -6.7 | -13.8 | -9.4 | 3.9 |
| 3 | -1.8 | -1.0 | -0.7 | 2.6 | 2.9 | -1.0 |
| 5 | 1.3 | -5.7 | 7.4 | 11.1 | 6.5 | -2.9 |
| 7 | -4.5 | -5.6 | 1.0 | 13.5 | 25.4 | -3.0 |
| 9 | -3.0 | -5.4 | 6.3 | 18.4 | 13.4 | 3.6 |
| 11 | -4.2 | -9.1 | 5.7 | 17.3 | 21.9 | 18.4 |
| 13 | -5.8 | -5.9 | -0.4 | 15.0 | 15.3 | 3.8 |
| 15 | -4.9 | -6.7 | 6.4 | 9.0 | 17.0 | 17.1 |
| 17 | -14.2 | 10.4 | 6.9 | 9.3 | 19.8 | 24.0 |
| 19 | -2.3 | 4.6 | 8.8 | 17.0 | 6.5 | 6.9 |
| 21 | -11.5 | -1.8 | 19.0 | 17.2 | 15.8 | 1.3 |
| 23 | -7.5 | -3.8 | 24.7 | 22.6 | 5.5 | -9.1 |
| 25 | -13.8 | -9.2 | 21.1 | 22.6 | -5.1 | 1.9 |
| 27 | -5.6 | -4.0 | 21.5 | 20.5 | 8.3 | 1.3 |
| 29 | -5.3 | 5.8 | 23.0 | 19.5 | 9.7 | -5.0 |
| 31 | -3.2 | 0.6 | 34.8 | 21.9 | 13.8 | 12.5 |
| 33 | -12.3 | -2.2 | 36.8 | 28.1 | 5.2 | -3.5 |
| 35 | -4.5 | -3.3 | 28.5 | 36.0 | 14.9 | -4.8 |
| 37 | -13.3 | 0.3 | 29.1 | 18.6 | 17.0 | 4.3 |
| 39 | -8.7 | -5.7 | 28.2 | 20.9 | 7.8 | -4.6 |

The mean of the last three values, over the heat of melting of 107 meV per atom, is the run's rise, which is about the share of the box that melted between those times. It misses what melted sooner, so it can be small in a hot run whose slab has gone. Its error is from the scatter between successive values, taken 1.6 times since they are correlated. The table also gives the share of each element's atoms in the slab that ended within 1.5 Å of where they began, and the share of the melt's atoms within 0.7 Å of the crystal's lattice, carried on beyond its faces, at the start and at the end. A run melts if its rise is over 6% and over twice its error. If instead no element kept 30% of its places, its slab counts as gone, by melting while it settled, provided that a colder run melted. Otherwise it has only left its places, as sliding would do too. It grows if half the melt ends on the lattice, or if the enthalpy fell by 6% and the share on the lattice rose by 10 points, since a cold melt also gives out heat by relaxing.

| T (K) | Rise (%) | O kept (%) | Al kept (%) | Zn kept (%) | W kept (%) | Melt on the lattice (%) | Verdict |
| --- | --- | --- | --- | --- | --- | --- | --- |
| 1370 | -8 ± 5 | 83 | 78 | 81 | 86 | 5 to 9 | steady |
| 1540 | -3 ± 5 | 81 | 81 | 66 | 86 | 9 to 5 | steady |
| 1710 | 27 ± 5 | 12 | 11 | 9 | 10 | 9 to 6 | melts |
| 1880 | 24 ± 6 | 3 | 6 | 3 | 3 | 5 to 6 | melts |
| 2050 | 12 ± 8 | 2 | 8 | 0 | 4 | 5 to 8 | slab gone |
| 2220 | -2 ± 9 | 1 | 5 | 0 | 4 | 7 to 6 | slab gone |

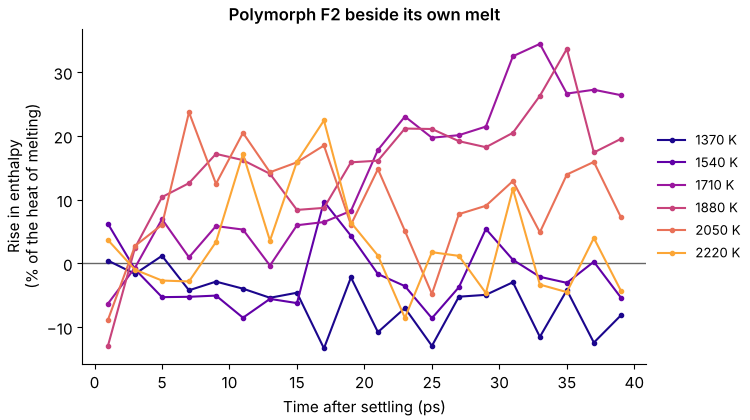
The enthalpy of a box of polymorph F2 and its melt against time, at 6 temperatures, from each run's start and as a share of the heat of melting. A rising line is melting, and a falling one is growth or a relaxing melt. A level line is a slab that neither melts nor grows, or one that has already gone. At 2050 and 2220 K the slab had gone, but any rise from the run's start to its end is too small or too uncertain to show by itself that it melted.

Beside its own melt it melted from 1710 K, and at 1540 K did not clearly melt in 40 ps. It was never seen to grow, so the melting point may be well below 1710 K, and below runs in which the slab stood. A complex crystal grows far more slowly than it melts, and a slab this thin can melt a little below the bulk. This is melting to a liquid of the same composition, and a real sample may first split into other compounds, which takes longer than any of these runs.

### Runs at fixed temperatures

Independent runs began from the crystal at rest. Each settled for 10 ps and was measured for 20 ps at zero pressure, and then ran for 20 ps in its mean cell with a weak thermostat, so that the vibrations are undisturbed. The temperatures were chosen from the runs above. The enthalpy is measured from the crystal at rest, and errors are from five blocks.

| T set (K) | T found (K) | Enthalpy (meV/atom) | V (Å³/atom) | a (Å) | b (Å) | c (Å) | α (°) | β (°) | γ (°) |
| --- | --- | --- | --- | --- | --- | --- | --- | --- | --- |
| 300 | 304 | 79.5 ± 0.8 | 11.479 ± 0.002 | 7.294 ± 0.004 | 7.419 ± 0.003 | 9.376 ± 0.004 | 81.28 ± 0.06 | 81.28 ± 0.05 | 60.85 ± 0.08 |
| 625 | 630 | 167.4 ± 1.2 | 11.579 ± 0.007 | 7.306 ± 0.002 | 7.448 ± 0.005 | 9.399 ± 0.006 | 81.46 ± 0.05 | 81.43 ± 0.03 | 60.86 ± 0.05 |
| 950 | 950 | 253.6 ± 1.6 | 11.645 ± 0.008 | 7.325 ± 0.007 | 7.455 ± 0.003 | 9.417 ± 0.009 | 81.60 ± 0.10 | 81.30 ± 0.08 | 60.90 ± 0.07 |
| 1250 | 1254 | 337.2 ± 2.8 | 11.736 ± 0.007 | 7.354 ± 0.009 | 7.468 ± 0.010 | 9.434 ± 0.010 | 81.45 ± 0.12 | 81.24 ± 0.10 | 60.95 ± 0.12 |
| 1575 | 1574 | 430.1 ± 2.3 | 11.890 ± 0.014 | 7.363 ± 0.011 | 7.516 ± 0.018 | 9.491 ± 0.012 | 81.52 ± 0.10 | 80.86 ± 0.10 | 60.97 ± 0.02 |

A run that is still changing shows a drift. These are successive tenths of each measured stretch, as the enthalpy in meV per atom and V in Å³ per atom.

| Tenth | 300 K | 625 K | 950 K | 1250 K | 1575 K |
| --- | --- | --- | --- | --- | --- |
| 1 | 79.5, 11.483 | 169.8, 11.568 | 241.0, 11.607 | 334.8, 11.767 | 434.8, 11.878 |
| 2 | 79.1, 11.462 | 168.1, 11.576 | 257.1, 11.674 | 333.8, 11.731 | 426.2, 11.952 |
| 3 | 77.7, 11.482 | 161.6, 11.564 | 259.7, 11.662 | 335.4, 11.753 | 424.4, 11.852 |
| 4 | 77.5, 11.477 | 164.8, 11.581 | 253.9, 11.618 | 336.9, 11.702 | 419.6, 11.860 |
| 5 | 78.0, 11.481 | 168.7, 11.542 | 251.8, 11.623 | 346.1, 11.724 | 429.3, 11.833 |
| 6 | 80.4, 11.481 | 163.7, 11.579 | 250.4, 11.640 | 345.1, 11.787 | 433.8, 11.885 |
| 7 | 83.9, 11.472 | 168.4, 11.617 | 260.5, 11.648 | 338.6, 11.718 | 446.6, 11.983 |
| 8 | 80.9, 11.484 | 170.0, 11.572 | 253.5, 11.704 | 343.4, 11.738 | 426.0, 11.857 |
| 9 | 80.7, 11.483 | 171.8, 11.611 | 255.3, 11.649 | 326.9, 11.701 | 424.2, 11.904 |
| 10 | 77.4, 11.487 | 167.6, 11.575 | 252.6, 11.627 | 331.1, 11.738 | 436.2, 11.900 |

Straight lines were put through the runs at 300, 625, 950, 1250 and 1575 K. They take the two coldest runs, and further ones for as long as the framework stands, no element diffuses and the relaxed frame stays within 3 meV per atom of the coldest's (below). A line's slope is Σ (T − T̄) y / Σ (T − T̄)², where T is the temperature found and Σ (T − T̄)² = 1001219 K². With y = ln V, the volume's expansion is 26.540/1001219 = 27 ± 2 × 10⁻⁶/K. The same for a, b and c gives 8 ± 1, 9 ± 2 and 9 ± 1 × 10⁻⁶/K. With y the enthalpy in meV, the heat capacity is 275588/1001219 = 0.2753 meV/K per atom, or 3.19 ± 0.03 k. The errors are from the blocks' errors, or from the points' scatter about the line where that is larger. These are means over that range with classical nuclei, and a classical harmonic crystal has exactly 3 k.

### Whether it survives

The last frame of each run was relaxed at 0 K, cell and all. A crystal that only vibrated returns to its starting energy, one that gathered defects ends above it, and an end below it is a lower structure or distortion that this box can hold. The framework counts as standing if the order's mean over the atoms is over 0.2 and some element's is over 0.3.

| T (K) | O order | Al order | Zn order | W order | Mean order | Relaxed energy (meV/atom) | Relaxed V (Å³/atom) | Atoms off their sites |
| --- | --- | --- | --- | --- | --- | --- | --- | --- |
| 300 | 0.97 | 0.99 | 0.99 | 0.99 | 0.98 | 0.0 | 11.403 | 0 |
| 625 | 0.94 | 0.97 | 0.91 | 0.98 | 0.95 | 1.1 | 11.407 | 2 Zn |
| 950 | 0.92 | 0.96 | 0.92 | 0.97 | 0.93 | 0.6 | 11.405 | 1 Zn |
| 1250 | 0.87 | 0.93 | 0.82 | 0.95 | 0.89 | 1.3 | 11.408 | 2 Zn |
| 1575 | 0.82 | 0.91 | 0.79 | 0.94 | 0.85 | 0.6 | 11.406 | 1 Zn |

The framework stood for 50 ps at 300, 625, 950, 1250 and 1575 K. Relaxed at 0 K, the last frame from 300 K returned to the starting structure. That from 1250 K ended 1.3 meV per atom above the starting structure, with 2 atoms more than 0.7 Å from any starting site of their element, and 625, 950 and 1575 K gave a higher state too. No element's own diffusion was resolved while the framework stood.

### Thermal motion

The atoms' paths were followed over the last 40 ps of each run.

The mean squared displacement of O, in Å²:

| Time (ps) | 300 K | 625 K | 950 K | 1250 K | 1575 K |
| --- | --- | --- | --- | --- | --- |
| 0.05 | 0.031 | 0.066 | 0.099 | 0.136 | 0.178 |
| 0.10 | 0.030 | 0.064 | 0.099 | 0.139 | 0.191 |
| 0.15 | 0.030 | 0.064 | 0.102 | 0.141 | 0.197 |
| 0.25 | 0.031 | 0.069 | 0.110 | 0.155 | 0.220 |
| 0.45 | 0.027 | 0.060 | 0.095 | 0.135 | 0.194 |
| 0.75 | 0.028 | 0.062 | 0.100 | 0.142 | 0.205 |
| 1.35 | 0.028 | 0.063 | 0.101 | 0.141 | 0.201 |
| 2.30 | 0.027 | 0.062 | 0.099 | 0.140 | 0.199 |
| 4.00 | 0.029 | 0.061 | 0.098 | 0.140 | 0.196 |
| 6.00 | 0.028 | 0.064 | 0.101 | 0.138 | 0.199 |
| 8.00 | 0.028 | 0.062 | 0.099 | 0.138 | 0.198 |
| 10.00 | 0.028 | 0.063 | 0.101 | 0.137 | 0.197 |
| 12.00 | 0.029 | 0.064 | 0.101 | 0.137 | 0.196 |
| 14.00 | 0.028 | 0.064 | 0.097 | 0.134 | 0.196 |
| 16.00 | 0.028 | 0.066 | 0.098 | 0.143 | 0.197 |

The mean squared displacement of Al, in Å²:

| Time (ps) | 300 K | 625 K | 950 K | 1250 K | 1575 K |
| --- | --- | --- | --- | --- | --- |
| 0.05 | 0.023 | 0.051 | 0.077 | 0.108 | 0.143 |
| 0.10 | 0.022 | 0.050 | 0.080 | 0.114 | 0.166 |
| 0.15 | 0.025 | 0.056 | 0.089 | 0.126 | 0.182 |
| 0.25 | 0.025 | 0.056 | 0.092 | 0.132 | 0.198 |
| 0.45 | 0.020 | 0.048 | 0.078 | 0.114 | 0.175 |
| 0.75 | 0.022 | 0.050 | 0.083 | 0.122 | 0.185 |
| 1.35 | 0.021 | 0.051 | 0.085 | 0.121 | 0.184 |
| 2.30 | 0.021 | 0.051 | 0.084 | 0.119 | 0.182 |
| 4.00 | 0.022 | 0.051 | 0.083 | 0.121 | 0.186 |
| 6.00 | 0.022 | 0.052 | 0.082 | 0.117 | 0.186 |
| 8.00 | 0.022 | 0.050 | 0.080 | 0.116 | 0.188 |
| 10.00 | 0.022 | 0.052 | 0.082 | 0.124 | 0.183 |
| 12.00 | 0.023 | 0.053 | 0.086 | 0.118 | 0.175 |
| 14.00 | 0.021 | 0.051 | 0.086 | 0.120 | 0.180 |
| 16.00 | 0.022 | 0.055 | 0.076 | 0.117 | 0.170 |

The mean squared displacement of Zn, in Å²:

| Time (ps) | 300 K | 625 K | 950 K | 1250 K | 1575 K |
| --- | --- | --- | --- | --- | --- |
| 0.05 | 0.022 | 0.047 | 0.071 | 0.094 | 0.119 |
| 0.10 | 0.052 | 0.110 | 0.178 | 0.236 | 0.307 |
| 0.15 | 0.069 | 0.146 | 0.250 | 0.336 | 0.448 |
| 0.25 | 0.079 | 0.167 | 0.301 | 0.422 | 0.593 |
| 0.45 | 0.043 | 0.118 | 0.216 | 0.352 | 0.560 |
| 0.75 | 0.067 | 0.155 | 0.314 | 0.453 | 0.663 |
| 1.35 | 0.065 | 0.172 | 0.339 | 0.491 | 0.709 |
| 2.30 | 0.049 | 0.201 | 0.352 | 0.512 | 0.699 |
| 4.00 | 0.055 | 0.243 | 0.365 | 0.520 | 0.723 |
| 6.00 | 0.053 | 0.298 | 0.367 | 0.561 | 0.681 |
| 8.00 | 0.051 | 0.324 | 0.377 | 0.505 | 0.705 |
| 10.00 | 0.048 | 0.377 | 0.436 | 0.510 | 0.730 |
| 12.00 | 0.051 | 0.366 | 0.396 | 0.553 | 0.643 |
| 14.00 | 0.054 | 0.402 | 0.417 | 0.545 | 0.793 |
| 16.00 | 0.050 | 0.393 | 0.412 | 0.524 | 0.665 |

The mean squared displacement of W, in Å²:

| Time (ps) | 300 K | 625 K | 950 K | 1250 K | 1575 K |
| --- | --- | --- | --- | --- | --- |
| 0.05 | 0.008 | 0.016 | 0.025 | 0.033 | 0.042 |
| 0.10 | 0.019 | 0.040 | 0.063 | 0.083 | 0.109 |
| 0.15 | 0.025 | 0.051 | 0.083 | 0.110 | 0.150 |
| 0.25 | 0.020 | 0.043 | 0.073 | 0.102 | 0.149 |
| 0.45 | 0.015 | 0.033 | 0.056 | 0.077 | 0.114 |
| 0.75 | 0.017 | 0.037 | 0.064 | 0.090 | 0.131 |
| 1.35 | 0.016 | 0.036 | 0.062 | 0.086 | 0.126 |
| 2.30 | 0.016 | 0.036 | 0.061 | 0.084 | 0.124 |
| 4.00 | 0.018 | 0.037 | 0.059 | 0.084 | 0.121 |
| 6.00 | 0.017 | 0.038 | 0.063 | 0.083 | 0.120 |
| 8.00 | 0.016 | 0.038 | 0.060 | 0.081 | 0.126 |
| 10.00 | 0.016 | 0.039 | 0.061 | 0.079 | 0.118 |
| 12.00 | 0.017 | 0.039 | 0.063 | 0.080 | 0.116 |
| 14.00 | 0.016 | 0.037 | 0.060 | 0.080 | 0.121 |
| 16.00 | 0.016 | 0.042 | 0.058 | 0.081 | 0.120 |

U is the variance of an atom's position along one direction, for the atoms that kept to one site, with their mean position over each picosecond within 1 Å of it, and B = 8π²U is the thermal factor that diffraction would measure. Their errors are from the scatter among copies of one site, and from how far the run was off its temperature, and are doubled, since the copies don't move independently. The counts and the furthest move compare an atom's mean position in the last picosecond with that in the first, so they leave out vibration and fast turning. D is a sixth of the slope of the mean squared displacement, between a tenth and four tenths of the run. It is resolved if it's over three times its error, from resampling the atoms, and ten atoms went beyond 2 Å, or if it's over twice its error and five went beyond 6 Å. The element then diffuses if two went beyond 6 Å, and otherwise D is an upper limit. Short of that, it changes place if any atom went beyond 2 Å, and strays if over a quarter of its atoms didn't keep to one site. Otherwise it vibrates, off its site if half its atoms ended over 0.5 Å from any.

| T (K) | Element | Atoms | Kept one site | Median from a site (Å) | U (Å²) | B (Å²) | Over 2 Å | Over 6 Å | Furthest (Å) | D (cm²/s) | Verdict |
| --- | --- | --- | --- | --- | --- | --- | --- | --- | --- | --- | --- |
| 300 | O | 208 | 208 | 0.01 | 0.0047 ± 0.0001 | 0.37 ± 0.01 | 0 | 0 | 0.1 | not resolved | vibrates |
| 300 | Al | 32 | 32 | 0.01 | 0.0037 ± 0.0001 | 0.29 ± 0.01 | 0 | 0 | 0.0 | not resolved | vibrates |
| 300 | Zn | 16 | 16 | 0.02 | 0.0092 ± 0.0005 | 0.73 ± 0.04 | 0 | 0 | 0.1 | not resolved | vibrates |
| 300 | W | 48 | 48 | 0.01 | 0.0028 ± 0.0001 | 0.22 ± 0.01 | 0 | 0 | 0.0 | not resolved | vibrates |
| 625 | O | 208 | 208 | 0.03 | 0.0105 ± 0.0002 | 0.83 ± 0.01 | 0 | 0 | 0.1 | not resolved | vibrates |
| 625 | Al | 32 | 32 | 0.03 | 0.0085 ± 0.0002 | 0.67 ± 0.01 | 0 | 0 | 0.1 | not resolved | vibrates |
| 625 | Zn | 16 | 10 | 0.06 | 0.0169 ± 0.0008 | 1.34 ± 0.07 | 0 | 0 | 1.4 | not resolved | strays |
| 625 | W | 48 | 48 | 0.02 | 0.0062 ± 0.0001 | 0.49 ± 0.01 | 0 | 0 | 0.1 | not resolved | vibrates |
| 950 | O | 208 | 208 | 0.03 | 0.0164 ± 0.0001 | 1.30 ± 0.01 | 0 | 0 | 0.1 | not resolved | vibrates |
| 950 | Al | 32 | 32 | 0.03 | 0.0137 ± 0.0002 | 1.08 ± 0.02 | 0 | 0 | 0.1 | not resolved | vibrates |
| 950 | Zn | 16 | 8 | 0.08 | 0.0249 ± 0.0010 | 1.97 ± 0.08 | 0 | 0 | 1.0 | not resolved | strays |
| 950 | W | 48 | 48 | 0.03 | 0.0101 ± 0.0002 | 0.79 ± 0.01 | 0 | 0 | 0.1 | not resolved | vibrates |
| 1250 | O | 208 | 208 | 0.05 | 0.0231 ± 0.0002 | 1.82 ± 0.02 | 0 | 0 | 0.2 | not resolved | vibrates |
| 1250 | Al | 32 | 32 | 0.05 | 0.0198 ± 0.0003 | 1.56 ± 0.02 | 0 | 0 | 0.1 | not resolved | vibrates |
| 1250 | Zn | 16 | 8 | 0.12 | 0.0357 ± 0.0015 | 2.82 ± 0.12 | 0 | 0 | 1.1 | not resolved | strays |
| 1250 | W | 48 | 48 | 0.04 | 0.0139 ± 0.0002 | 1.10 ± 0.02 | 0 | 0 | 0.1 | not resolved | vibrates |
| 1575 | O | 208 | 208 | 0.06 | 0.0329 ± 0.0002 | 2.60 ± 0.01 | 0 | 0 | 0.2 | not resolved | vibrates |
| 1575 | Al | 32 | 32 | 0.05 | 0.0299 ± 0.0003 | 2.36 ± 0.02 | 0 | 0 | 0.2 | not resolved | vibrates |
| 1575 | Zn | 16 | 8 | 0.19 | 0.0520 ± 0.0017 | 4.10 ± 0.14 | 0 | 0 | 0.6 | not resolved | strays |
| 1575 | W | 48 | 48 | 0.06 | 0.0202 ± 0.0002 | 1.60 ± 0.02 | 0 | 0 | 0.1 | not resolved | vibrates |

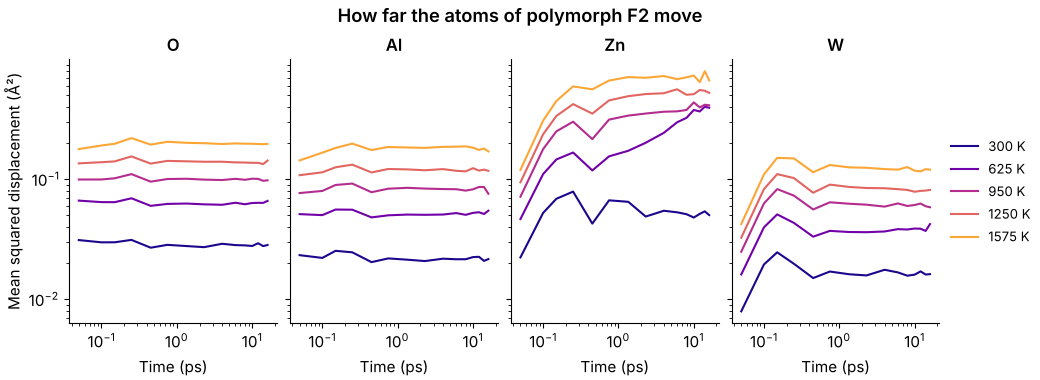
Each element's mean squared displacement against time in polymorph F2, with no defects put in. A level line is bounded motion, such as vibration or a group's turning, and one that keeps rising is hopping, diffusion or the sliding of layers or chains.

### Radial distributions

g(r) is the density of one element's atoms at a distance r from another's, over their mean density. It was gathered in the mean cell in steps of 0.05 Å, and is printed in steps of 0.1 Å from the first that isn't empty.

At 300 K:

| r (Å) | O–O | O–Al | O–Zn | O–W | Al–Al | Al–Zn | Al–W | Zn–Zn | Zn–W | W–W |
| --- | --- | --- | --- | --- | --- | --- | --- | --- | --- | --- |
| 1.65 | 0 | 0 | 0 | 0.09 | 0 | 0 | 0 | 0 | 0 | 0 |
| 1.75 | 0 | 1.60 | 0.18 | 6.00 | 0 | 0 | 0 | 0 | 0 | 0 |
| 1.85 | 0 | 9.85 | 3.41 | 4.51 | 0 | 0 | 0 | 0 | 0 | 0 |
| 1.95 | 0 | 7.85 | 4.89 | 5.30 | 0 | 0 | 0 | 0 | 0 | 0 |
| 2.05 | 0 | 2.05 | 2.90 | 3.12 | 0 | 0 | 0 | 0 | 0 | 0 |
| 2.15 | 0 | 0.46 | 1.48 | 1.80 | 0 | 0 | 0 | 0 | 0 | 0 |
| 2.25 | 0 | 0.14 | 0.96 | 0.56 | 0 | 0 | 0 | 0 | 0 | 0 |
| 2.35 | 0.17 | 0.03 | 0.60 | 0.22 | 0 | 0 | 0 | 0 | 0 | 0 |
| 2.45 | 0.96 | 0.01 | 0.75 | 0.04 | 0 | 0 | 0 | 0 | 0 | 0 |
| 2.55 | 2.09 | 0 | 0.70 | 0 | 0 | 0 | 0 | 0 | 0 | 0 |
| 2.65 | 3.88 | 0 | 0.51 | 0 | 0.21 | 0 | 0 | 0 | 0 | 0 |
| 2.75 | 4.31 | 0 | 0.22 | 0 | 2.55 | 0 | 0 | 0 | 0.02 | 0 |
| 2.85 | 3.10 | 0 | 0.11 | 0 | 7.27 | 0 | 0.02 | 0 | 0.42 | 0 |
| 2.95 | 1.77 | 0 | 0.03 | 0.02 | 4.53 | 0 | 0.62 | 0 | 2.59 | 0 |
| 3.05 | 1.19 | 0.03 | 0.05 | 0.12 | 1.06 | 0.06 | 1.92 | 0.05 | 4.49 | 0.20 |
| 3.15 | 0.72 | 0.21 | 0.15 | 0.43 | 0.10 | 0.63 | 0.54 | 0.57 | 2.04 | 3.28 |
| 3.25 | 0.41 | 0.73 | 0.30 | 0.49 | 0.01 | 2.69 | 1.00 | 1.60 | 1.64 | 3.36 |
| 3.35 | 0.26 | 1.69 | 0.56 | 0.64 | 0 | 3.21 | 6.09 | 3.56 | 1.55 | 2.80 |
| 3.45 | 0.20 | 2.28 | 1.08 | 1.20 | 0 | 1.12 | 7.93 | 3.84 | 2.02 | 1.09 |
| 3.55 | 0.21 | 1.44 | 1.45 | 1.65 | 0 | 0.13 | 4.55 | 2.97 | 1.94 | 0.12 |
| 3.65 | 0.46 | 0.90 | 1.41 | 1.56 | 0 | 0.04 | 3.12 | 0.95 | 3.13 | 0 |
| 3.75 | 0.83 | 0.68 | 1.25 | 1.15 | 0 | 0 | 2.23 | 0.77 | 3.86 | 0 |
| 3.85 | 1.01 | 0.60 | 1.17 | 0.82 | 0 | 0 | 0.89 | 0.21 | 1.76 | 0 |
| 3.95 | 0.75 | 0.67 | 1.19 | 0.79 | 0 | 0 | 0.10 | 0.08 | 0.96 | 0 |
| 4.05 | 0.50 | 0.86 | 1.26 | 1.02 | 0 | 0 | 0 | 0.03 | 0.46 | 0.13 |
| 4.15 | 0.37 | 0.96 | 1.45 | 1.41 | 0 | 0.02 | 0 | 0.10 | 0.12 | 0.57 |
| 4.25 | 0.34 | 1.26 | 1.79 | 1.75 | 0 | 0.10 | 0 | 0.29 | 0.02 | 0.49 |
| 4.35 | 0.40 | 2.29 | 1.87 | 1.73 | 0.01 | 0.59 | 0 | 0.78 | 0.05 | 0.96 |
| 4.45 | 0.59 | 2.89 | 1.36 | 1.77 | 0.11 | 1.17 | 0 | 1.51 | 0.23 | 2.60 |
| 4.55 | 0.87 | 2.19 | 0.93 | 1.60 | 0.49 | 1.67 | 0 | 2.45 | 0.56 | 2.15 |
| 4.65 | 1.36 | 1.32 | 0.81 | 1.21 | 1.17 | 2.22 | 0 | 2.09 | 0.87 | 0.80 |
| 4.75 | 1.93 | 0.75 | 0.71 | 0.93 | 1.71 | 2.55 | 0 | 2.00 | 0.66 | 0.09 |
| 4.85 | 2.25 | 0.47 | 0.88 | 0.64 | 2.44 | 2.92 | 0.05 | 2.27 | 0.41 | 0.09 |
| 4.95 | 1.89 | 0.29 | 0.84 | 0.48 | 2.31 | 3.28 | 0.46 | 2.63 | 0.59 | 0.54 |
| 5.05 | 1.52 | 0.21 | 0.68 | 0.46 | 1.45 | 2.81 | 1.51 | 0.94 | 1.68 | 1.43 |
| 5.15 | 1.32 | 0.37 | 0.68 | 0.53 | 0.89 | 1.19 | 2.08 | 0.36 | 2.12 | 1.60 |
| 5.25 | 1.09 | 0.69 | 0.76 | 0.61 | 0.63 | 0.17 | 1.67 | 0.08 | 1.45 | 2.05 |
| 5.35 | 0.95 | 0.76 | 0.82 | 0.60 | 1.05 | 0.08 | 1.32 | 0.03 | 0.55 | 2.83 |
| 5.45 | 0.93 | 0.57 | 0.87 | 0.68 | 1.12 | 0.28 | 1.28 | 0 | 0.19 | 2.11 |
| 5.55 | 0.91 | 0.54 | 0.87 | 0.92 | 0.61 | 0.67 | 1.63 | 0 | 0.20 | 1.24 |
| 5.65 | 0.76 | 0.82 | 0.82 | 1.18 | 0.65 | 0.85 | 1.00 | 0 | 0.36 | 1.08 |
| 5.75 | 0.62 | 1.11 | 0.95 | 1.21 | 0.94 | 1.11 | 0.63 | 0 | 0.45 | 0.68 |
| 5.85 | 0.61 | 1.21 | 0.93 | 1.09 | 1.09 | 1.80 | 0.97 | 0 | 0.62 | 0.52 |
| 5.95 | 0.62 | 1.35 | 1.02 | 0.96 | 1.88 | 2.18 | 0.90 | 0 | 0.91 | 0.47 |

At 625 K:

| r (Å) | O–O | O–Al | O–Zn | O–W | Al–Al | Al–Zn | Al–W | Zn–Zn | Zn–W | W–W |
| --- | --- | --- | --- | --- | --- | --- | --- | --- | --- | --- |
| 1.65 | 0 | 0.09 | 0.01 | 0.26 | 0 | 0 | 0 | 0 | 0 | 0 |
| 1.75 | 0 | 2.67 | 0.71 | 5.53 | 0 | 0 | 0 | 0 | 0 | 0 |
| 1.85 | 0 | 8.18 | 3.29 | 5.13 | 0 | 0 | 0 | 0 | 0 | 0 |
| 1.95 | 0 | 6.96 | 4.04 | 4.74 | 0 | 0 | 0 | 0 | 0 | 0 |
| 2.05 | 0 | 2.82 | 2.94 | 3.27 | 0 | 0 | 0 | 0 | 0 | 0 |
| 2.15 | 0 | 0.82 | 1.60 | 1.69 | 0 | 0 | 0 | 0 | 0 | 0 |
| 2.25 | 0.02 | 0.26 | 1.00 | 0.74 | 0 | 0 | 0 | 0 | 0 | 0 |
| 2.35 | 0.31 | 0.10 | 0.75 | 0.26 | 0 | 0 | 0 | 0 | 0 | 0 |
| 2.45 | 1.00 | 0.05 | 0.65 | 0.09 | 0 | 0 | 0 | 0 | 0 | 0 |
| 2.55 | 2.21 | 0.02 | 0.54 | 0.03 | 0 | 0 | 0 | 0 | 0 | 0 |
| 2.65 | 3.52 | 0.01 | 0.47 | 0.01 | 0.57 | 0 | 0 | 0 | 0 | 0 |
| 2.75 | 3.90 | 0 | 0.34 | 0 | 3.14 | 0 | 0 | 0 | 0.08 | 0 |
| 2.85 | 3.10 | 0 | 0.19 | 0.01 | 5.25 | 0 | 0.12 | 0 | 0.67 | 0 |
| 2.95 | 1.98 | 0.01 | 0.17 | 0.04 | 4.32 | 0.08 | 0.72 | 0.10 | 2.26 | 0.01 |
| 3.05 | 1.21 | 0.09 | 0.16 | 0.16 | 1.79 | 0.27 | 1.42 | 0.28 | 3.48 | 0.50 |
| 3.15 | 0.79 | 0.30 | 0.20 | 0.34 | 0.46 | 0.92 | 0.80 | 0.66 | 2.64 | 2.53 |
| 3.25 | 0.50 | 0.81 | 0.37 | 0.51 | 0.12 | 2.10 | 1.70 | 1.90 | 1.91 | 3.61 |
| 3.35 | 0.30 | 1.47 | 0.66 | 0.74 | 0.07 | 1.75 | 5.33 | 1.98 | 1.89 | 2.59 |
| 3.45 | 0.24 | 1.88 | 0.98 | 1.08 | 0.01 | 1.26 | 7.16 | 1.92 | 1.81 | 1.26 |
| 3.55 | 0.27 | 1.54 | 1.35 | 1.53 | 0 | 0.72 | 4.87 | 2.63 | 2.14 | 0.34 |
| 3.65 | 0.47 | 1.04 | 1.32 | 1.46 | 0 | 0.32 | 3.28 | 1.81 | 3.15 | 0.03 |
| 3.75 | 0.80 | 0.78 | 1.21 | 1.21 | 0 | 0.12 | 2.17 | 1.25 | 3.13 | 0 |
| 3.85 | 0.91 | 0.67 | 1.13 | 0.94 | 0 | 0.04 | 1.15 | 1.18 | 1.94 | 0 |
| 3.95 | 0.73 | 0.70 | 1.17 | 0.88 | 0 | 0.08 | 0.35 | 0.62 | 1.14 | 0.02 |
| 4.05 | 0.53 | 0.81 | 1.31 | 1.03 | 0 | 0.07 | 0.03 | 0.29 | 0.54 | 0.18 |
| 4.15 | 0.42 | 0.99 | 1.47 | 1.35 | 0.01 | 0.14 | 0 | 0.58 | 0.23 | 0.40 |
| 4.25 | 0.39 | 1.46 | 1.71 | 1.61 | 0.02 | 0.36 | 0 | 0.63 | 0.12 | 0.58 |
| 4.35 | 0.43 | 2.05 | 1.72 | 1.76 | 0.07 | 0.72 | 0 | 1.23 | 0.13 | 1.20 |
| 4.45 | 0.61 | 2.49 | 1.37 | 1.74 | 0.23 | 1.24 | 0 | 1.43 | 0.23 | 2.04 |
| 4.55 | 0.90 | 2.15 | 1.05 | 1.60 | 0.45 | 1.61 | 0 | 1.84 | 0.44 | 2.06 |
| 4.65 | 1.33 | 1.49 | 0.86 | 1.27 | 1.14 | 2.10 | 0.01 | 1.86 | 0.63 | 1.00 |
| 4.75 | 1.77 | 0.93 | 0.82 | 0.98 | 1.68 | 2.43 | 0.03 | 1.88 | 0.71 | 0.32 |
| 4.85 | 2.02 | 0.53 | 0.84 | 0.68 | 2.04 | 2.53 | 0.16 | 1.90 | 0.67 | 0.19 |
| 4.95 | 1.88 | 0.34 | 0.83 | 0.52 | 2.21 | 2.76 | 0.61 | 1.59 | 0.75 | 0.49 |
| 5.05 | 1.60 | 0.29 | 0.74 | 0.48 | 1.57 | 2.43 | 1.32 | 1.03 | 1.24 | 1.19 |
| 5.15 | 1.34 | 0.42 | 0.71 | 0.53 | 1.05 | 1.59 | 1.69 | 0.87 | 1.57 | 1.73 |
| 5.25 | 1.16 | 0.61 | 0.71 | 0.60 | 0.84 | 0.74 | 1.65 | 0.38 | 1.51 | 2.24 |
| 5.35 | 1.02 | 0.66 | 0.73 | 0.59 | 1.00 | 0.39 | 1.44 | 0.14 | 0.89 | 2.30 |
| 5.45 | 0.94 | 0.63 | 0.83 | 0.72 | 0.84 | 0.37 | 1.43 | 0.04 | 0.46 | 1.98 |
| 5.55 | 0.89 | 0.63 | 0.88 | 0.88 | 0.79 | 0.58 | 1.41 | 0.01 | 0.35 | 1.56 |
| 5.65 | 0.77 | 0.83 | 0.91 | 1.11 | 0.78 | 0.85 | 1.04 | 0.01 | 0.43 | 1.12 |
| 5.75 | 0.66 | 1.03 | 0.97 | 1.15 | 0.91 | 1.12 | 0.84 | 0 | 0.46 | 0.80 |
| 5.85 | 0.63 | 1.14 | 0.98 | 1.09 | 1.19 | 1.51 | 0.85 | 0.04 | 0.55 | 0.53 |
| 5.95 | 0.67 | 1.23 | 0.99 | 0.98 | 1.47 | 2.00 | 0.92 | 0.01 | 0.76 | 0.47 |

At 950 K:

| r (Å) | O–O | O–Al | O–Zn | O–W | Al–Al | Al–Zn | Al–W | Zn–Zn | Zn–W | W–W |
| --- | --- | --- | --- | --- | --- | --- | --- | --- | --- | --- |
| 1.65 | 0 | 0.23 | 0.01 | 0.46 | 0 | 0 | 0 | 0 | 0 | 0 |
| 1.75 | 0 | 3.24 | 0.79 | 5.20 | 0 | 0 | 0 | 0 | 0 | 0 |
| 1.85 | 0 | 7.34 | 3.47 | 5.35 | 0 | 0 | 0 | 0 | 0 | 0 |
| 1.95 | 0 | 6.28 | 3.75 | 4.56 | 0 | 0 | 0 | 0 | 0 | 0 |
| 2.05 | 0 | 2.87 | 2.71 | 3.22 | 0 | 0 | 0 | 0 | 0 | 0 |
| 2.15 | 0 | 1.17 | 1.49 | 1.70 | 0 | 0 | 0 | 0 | 0 | 0 |
| 2.25 | 0.05 | 0.46 | 1.12 | 0.81 | 0 | 0 | 0 | 0 | 0 | 0 |
| 2.35 | 0.37 | 0.18 | 0.74 | 0.30 | 0 | 0 | 0 | 0 | 0 | 0 |
| 2.45 | 1.15 | 0.08 | 0.61 | 0.13 | 0 | 0 | 0 | 0 | 0 | 0 |
| 2.55 | 2.26 | 0.04 | 0.53 | 0.05 | 0.05 | 0 | 0 | 0 | 0 | 0 |
| 2.65 | 3.28 | 0.01 | 0.43 | 0.02 | 0.74 | 0 | 0 | 0 | 0.04 | 0 |
| 2.75 | 3.56 | 0.01 | 0.37 | 0.01 | 2.74 | 0 | 0.01 | 0 | 0.16 | 0 |
| 2.85 | 3.04 | 0.01 | 0.29 | 0.02 | 4.82 | 0.03 | 0.17 | 0.05 | 0.72 | 0 |
| 2.95 | 2.07 | 0.04 | 0.26 | 0.07 | 3.97 | 0.14 | 0.78 | 0.50 | 1.89 | 0.04 |
| 3.05 | 1.29 | 0.14 | 0.25 | 0.17 | 2.27 | 0.41 | 1.14 | 0.47 | 2.66 | 0.55 |
| 3.15 | 0.83 | 0.41 | 0.30 | 0.33 | 0.71 | 0.87 | 1.06 | 1.06 | 2.86 | 2.22 |
| 3.25 | 0.54 | 0.79 | 0.46 | 0.50 | 0.26 | 1.44 | 2.18 | 1.67 | 2.03 | 3.43 |
| 3.35 | 0.37 | 1.41 | 0.66 | 0.74 | 0.07 | 1.57 | 4.78 | 1.49 | 2.15 | 2.59 |
| 3.45 | 0.29 | 1.62 | 0.95 | 1.10 | 0.03 | 1.35 | 6.27 | 1.78 | 2.17 | 1.42 |
| 3.55 | 0.33 | 1.48 | 1.17 | 1.41 | 0 | 0.83 | 5.23 | 1.64 | 2.47 | 0.50 |
| 3.65 | 0.52 | 1.14 | 1.24 | 1.39 | 0 | 0.44 | 3.58 | 2.05 | 3.02 | 0.11 |
| 3.75 | 0.75 | 0.81 | 1.16 | 1.24 | 0 | 0.27 | 2.09 | 1.25 | 2.79 | 0.01 |
| 3.85 | 0.85 | 0.72 | 1.17 | 0.99 | 0 | 0.16 | 1.23 | 1.10 | 1.87 | 0 |
| 3.95 | 0.71 | 0.76 | 1.23 | 0.93 | 0 | 0.10 | 0.46 | 0.76 | 1.19 | 0.05 |
| 4.05 | 0.52 | 0.83 | 1.29 | 1.10 | 0 | 0.16 | 0.14 | 0.78 | 0.58 | 0.16 |
| 4.15 | 0.45 | 1.10 | 1.52 | 1.31 | 0.03 | 0.29 | 0.02 | 0.87 | 0.35 | 0.41 |
| 4.25 | 0.41 | 1.46 | 1.66 | 1.56 | 0.05 | 0.47 | 0.01 | 0.97 | 0.24 | 0.64 |
| 4.35 | 0.49 | 1.99 | 1.61 | 1.70 | 0.13 | 0.71 | 0 | 1.12 | 0.19 | 1.19 |
| 4.45 | 0.65 | 2.23 | 1.39 | 1.67 | 0.27 | 1.20 | 0 | 1.31 | 0.28 | 1.81 |
| 4.55 | 0.95 | 2.00 | 1.08 | 1.52 | 0.56 | 1.69 | 0 | 1.53 | 0.43 | 1.87 |
| 4.65 | 1.30 | 1.53 | 0.91 | 1.34 | 1.17 | 1.95 | 0.02 | 1.65 | 0.50 | 1.12 |
| 4.75 | 1.68 | 1.02 | 0.80 | 1.00 | 1.47 | 2.20 | 0.05 | 2.11 | 0.57 | 0.51 |
| 4.85 | 1.86 | 0.62 | 0.82 | 0.75 | 1.94 | 2.69 | 0.28 | 1.80 | 0.70 | 0.35 |
| 4.95 | 1.82 | 0.40 | 0.79 | 0.54 | 1.98 | 2.33 | 0.61 | 1.44 | 0.80 | 0.65 |
| 5.05 | 1.60 | 0.36 | 0.79 | 0.50 | 1.58 | 2.17 | 1.13 | 1.05 | 1.15 | 1.07 |
| 5.15 | 1.36 | 0.47 | 0.76 | 0.55 | 1.27 | 1.57 | 1.49 | 0.56 | 1.42 | 1.58 |
| 5.25 | 1.18 | 0.61 | 0.77 | 0.60 | 0.90 | 1.07 | 1.58 | 0.66 | 1.28 | 2.07 |
| 5.35 | 1.05 | 0.62 | 0.75 | 0.66 | 0.95 | 0.60 | 1.59 | 0.23 | 1.06 | 2.16 |
| 5.45 | 0.98 | 0.64 | 0.84 | 0.73 | 0.83 | 0.56 | 1.44 | 0.18 | 0.69 | 2.03 |
| 5.55 | 0.88 | 0.69 | 0.92 | 0.91 | 0.75 | 0.60 | 1.32 | 0.09 | 0.48 | 1.65 |
| 5.65 | 0.81 | 0.79 | 0.94 | 1.03 | 0.79 | 0.79 | 1.11 | 0.01 | 0.43 | 1.09 |
| 5.75 | 0.71 | 0.98 | 0.92 | 1.11 | 0.90 | 1.10 | 0.91 | 0.03 | 0.51 | 0.81 |
| 5.85 | 0.67 | 1.10 | 0.98 | 1.07 | 1.21 | 1.55 | 0.86 | 0 | 0.58 | 0.64 |
| 5.95 | 0.68 | 1.16 | 1.02 | 0.98 | 1.28 | 1.63 | 0.97 | 0.01 | 0.75 | 0.50 |

At 1250 K:

| r (Å) | O–O | O–Al | O–Zn | O–W | Al–Al | Al–Zn | Al–W | Zn–Zn | Zn–W | W–W |
| --- | --- | --- | --- | --- | --- | --- | --- | --- | --- | --- |
| 1.55 | 0 | 0.01 | 0 | 0 | 0 | 0 | 0 | 0 | 0 | 0 |
| 1.65 | 0 | 0.54 | 0.05 | 0.69 | 0 | 0 | 0 | 0 | 0 | 0 |
| 1.75 | 0 | 3.68 | 1.21 | 5.09 | 0 | 0 | 0 | 0 | 0 | 0 |
| 1.85 | 0 | 6.60 | 3.25 | 5.32 | 0 | 0 | 0 | 0 | 0 | 0 |
| 1.95 | 0 | 5.41 | 3.52 | 4.35 | 0 | 0 | 0 | 0 | 0 | 0 |
| 2.05 | 0 | 3.13 | 2.30 | 3.14 | 0 | 0 | 0 | 0 | 0 | 0 |
| 2.15 | 0.02 | 1.34 | 1.74 | 1.81 | 0 | 0 | 0 | 0 | 0 | 0 |
| 2.25 | 0.10 | 0.62 | 1.09 | 0.85 | 0 | 0 | 0 | 0 | 0 | 0 |
| 2.35 | 0.49 | 0.28 | 0.80 | 0.36 | 0 | 0 | 0 | 0 | 0 | 0 |
| 2.45 | 1.24 | 0.14 | 0.67 | 0.16 | 0 | 0 | 0 | 0 | 0 | 0 |
| 2.55 | 2.16 | 0.08 | 0.51 | 0.07 | 0.17 | 0 | 0 | 0 | 0 | 0 |
| 2.65 | 3.02 | 0.04 | 0.46 | 0.04 | 0.77 | 0 | 0.01 | 0 | 0.03 | 0 |
| 2.75 | 3.41 | 0.03 | 0.41 | 0.02 | 2.66 | 0 | 0.04 | 0 | 0.25 | 0 |
| 2.85 | 2.91 | 0.03 | 0.31 | 0.03 | 4.15 | 0.01 | 0.24 | 0 | 0.84 | 0.01 |
| 2.95 | 2.12 | 0.08 | 0.30 | 0.08 | 3.89 | 0.24 | 0.62 | 0.15 | 1.69 | 0.05 |
| 3.05 | 1.38 | 0.19 | 0.33 | 0.18 | 2.10 | 0.46 | 1.13 | 0.38 | 2.72 | 0.69 |
| 3.15 | 0.92 | 0.45 | 0.35 | 0.33 | 1.12 | 0.88 | 1.26 | 0.98 | 2.51 | 2.13 |
| 3.25 | 0.61 | 0.83 | 0.48 | 0.52 | 0.45 | 1.09 | 2.37 | 1.00 | 2.39 | 2.91 |
| 3.35 | 0.42 | 1.22 | 0.70 | 0.74 | 0.14 | 1.22 | 4.47 | 1.46 | 2.14 | 2.70 |
| 3.45 | 0.34 | 1.48 | 0.86 | 1.03 | 0.11 | 1.16 | 5.76 | 1.82 | 2.28 | 1.59 |
| 3.55 | 0.37 | 1.36 | 1.08 | 1.27 | 0.03 | 0.84 | 5.02 | 1.90 | 2.47 | 0.62 |
| 3.65 | 0.53 | 1.21 | 1.17 | 1.33 | 0.02 | 0.59 | 3.62 | 1.93 | 2.85 | 0.14 |
| 3.75 | 0.70 | 0.92 | 1.22 | 1.26 | 0 | 0.37 | 2.41 | 1.58 | 2.75 | 0.02 |
| 3.85 | 0.77 | 0.80 | 1.18 | 1.08 | 0 | 0.29 | 1.28 | 0.93 | 1.75 | 0.03 |
| 3.95 | 0.68 | 0.80 | 1.26 | 1.03 | 0.01 | 0.21 | 0.64 | 1.11 | 1.25 | 0.05 |
| 4.05 | 0.57 | 0.88 | 1.35 | 1.11 | 0.02 | 0.27 | 0.23 | 1.19 | 0.71 | 0.16 |
| 4.15 | 0.48 | 1.09 | 1.48 | 1.26 | 0.04 | 0.31 | 0.08 | 1.08 | 0.40 | 0.37 |
| 4.25 | 0.47 | 1.47 | 1.57 | 1.49 | 0.09 | 0.64 | 0.03 | 0.86 | 0.23 | 0.71 |
| 4.35 | 0.52 | 1.84 | 1.48 | 1.64 | 0.15 | 0.88 | 0.01 | 1.36 | 0.32 | 1.14 |
| 4.45 | 0.69 | 2.06 | 1.35 | 1.65 | 0.44 | 1.22 | 0.01 | 1.18 | 0.35 | 1.59 |
| 4.55 | 0.94 | 1.91 | 1.13 | 1.57 | 0.64 | 1.57 | 0.01 | 1.45 | 0.35 | 1.72 |
| 4.65 | 1.26 | 1.57 | 1.01 | 1.33 | 0.95 | 1.96 | 0.03 | 1.79 | 0.50 | 1.22 |
| 4.75 | 1.54 | 1.07 | 0.87 | 1.04 | 1.42 | 2.13 | 0.09 | 1.91 | 0.50 | 0.66 |
| 4.85 | 1.75 | 0.73 | 0.83 | 0.78 | 1.67 | 2.36 | 0.26 | 1.64 | 0.70 | 0.42 |
| 4.95 | 1.74 | 0.51 | 0.82 | 0.61 | 1.92 | 2.38 | 0.60 | 1.22 | 0.79 | 0.60 |
| 5.05 | 1.62 | 0.41 | 0.78 | 0.51 | 1.76 | 1.93 | 1.02 | 0.98 | 1.00 | 1.09 |
| 5.15 | 1.42 | 0.46 | 0.74 | 0.59 | 1.36 | 1.61 | 1.40 | 0.85 | 1.28 | 1.56 |
| 5.25 | 1.24 | 0.56 | 0.70 | 0.59 | 1.04 | 1.15 | 1.52 | 0.60 | 1.31 | 1.98 |
| 5.35 | 1.09 | 0.64 | 0.80 | 0.65 | 0.80 | 0.71 | 1.57 | 0.26 | 1.01 | 2.13 |
| 5.45 | 0.98 | 0.68 | 0.85 | 0.73 | 0.79 | 0.64 | 1.51 | 0.22 | 0.79 | 2.05 |
| 5.55 | 0.90 | 0.73 | 0.90 | 0.89 | 0.68 | 0.84 | 1.32 | 0.09 | 0.58 | 1.65 |
| 5.65 | 0.81 | 0.80 | 0.93 | 1.00 | 0.80 | 0.89 | 1.04 | 0.06 | 0.51 | 1.17 |
| 5.75 | 0.73 | 0.90 | 0.96 | 1.08 | 1.03 | 1.15 | 0.92 | 0.04 | 0.48 | 0.86 |
| 5.85 | 0.70 | 1.05 | 0.97 | 1.06 | 1.14 | 1.36 | 0.95 | 0.04 | 0.56 | 0.68 |
| 5.95 | 0.71 | 1.10 | 1.03 | 1.00 | 1.41 | 1.55 | 0.95 | 0.09 | 0.70 | 0.52 |

At 1575 K:

| r (Å) | O–O | O–Al | O–Zn | O–W | Al–Al | Al–Zn | Al–W | Zn–Zn | Zn–W | W–W |
| --- | --- | --- | --- | --- | --- | --- | --- | --- | --- | --- |
| 1.55 | 0 | 0.04 | 0 | 0 | 0 | 0 | 0 | 0 | 0 | 0 |
| 1.65 | 0 | 1.01 | 0.13 | 0.88 | 0 | 0 | 0 | 0 | 0 | 0 |
| 1.75 | 0 | 3.88 | 1.28 | 4.94 | 0 | 0 | 0 | 0 | 0 | 0 |
| 1.85 | 0 | 5.98 | 2.78 | 5.44 | 0 | 0 | 0 | 0 | 0 | 0 |
| 1.95 | 0 | 4.98 | 3.41 | 4.12 | 0 | 0 | 0 | 0 | 0 | 0 |
| 2.05 | 0 | 2.80 | 2.53 | 3.05 | 0 | 0 | 0 | 0 | 0 | 0 |
| 2.15 | 0.03 | 1.47 | 1.69 | 1.73 | 0 | 0 | 0 | 0 | 0 | 0 |
| 2.25 | 0.17 | 0.80 | 1.09 | 1.00 | 0 | 0 | 0 | 0 | 0 | 0 |
| 2.35 | 0.58 | 0.42 | 0.84 | 0.45 | 0 | 0 | 0 | 0 | 0 | 0 |
| 2.45 | 1.31 | 0.22 | 0.59 | 0.23 | 0.02 | 0 | 0 | 0 | 0 | 0 |
| 2.55 | 2.15 | 0.16 | 0.50 | 0.12 | 0.15 | 0 | 0 | 0 | 0 | 0 |
| 2.65 | 2.84 | 0.08 | 0.44 | 0.07 | 1.12 | 0 | 0.02 | 0 | 0.10 | 0 |
| 2.75 | 3.03 | 0.07 | 0.44 | 0.04 | 2.43 | 0.06 | 0.05 | 0 | 0.22 | 0 |
| 2.85 | 2.79 | 0.08 | 0.44 | 0.05 | 3.31 | 0.07 | 0.22 | 0.05 | 0.87 | 0.01 |
| 2.95 | 2.13 | 0.14 | 0.36 | 0.09 | 3.45 | 0.24 | 0.57 | 0.46 | 1.42 | 0.07 |
| 3.05 | 1.48 | 0.25 | 0.40 | 0.21 | 2.35 | 0.35 | 1.03 | 0.53 | 2.20 | 0.63 |
| 3.15 | 0.99 | 0.49 | 0.40 | 0.30 | 1.37 | 0.72 | 1.37 | 0.64 | 2.33 | 1.81 |
| 3.25 | 0.68 | 0.78 | 0.52 | 0.53 | 0.84 | 0.99 | 2.53 | 0.98 | 2.47 | 2.70 |
| 3.35 | 0.51 | 1.14 | 0.68 | 0.76 | 0.29 | 1.00 | 4.42 | 1.60 | 2.45 | 2.67 |
| 3.45 | 0.43 | 1.24 | 0.83 | 0.95 | 0.15 | 0.90 | 5.36 | 1.89 | 2.40 | 1.74 |
| 3.55 | 0.46 | 1.33 | 0.97 | 1.18 | 0.02 | 0.78 | 4.83 | 1.60 | 2.65 | 0.86 |
| 3.65 | 0.57 | 1.18 | 1.06 | 1.23 | 0.07 | 0.63 | 3.66 | 1.55 | 2.82 | 0.31 |
| 3.75 | 0.67 | 1.03 | 1.16 | 1.26 | 0 | 0.50 | 2.48 | 1.28 | 2.58 | 0.07 |
| 3.85 | 0.72 | 0.90 | 1.20 | 1.16 | 0.02 | 0.51 | 1.46 | 1.40 | 1.89 | 0.03 |
| 3.95 | 0.65 | 0.83 | 1.30 | 1.10 | 0.01 | 0.44 | 0.76 | 1.55 | 1.24 | 0.05 |
| 4.05 | 0.55 | 0.93 | 1.44 | 1.13 | 0.04 | 0.48 | 0.35 | 1.29 | 0.75 | 0.18 |
| 4.15 | 0.51 | 1.17 | 1.40 | 1.25 | 0.08 | 0.55 | 0.15 | 1.12 | 0.56 | 0.35 |
| 4.25 | 0.51 | 1.50 | 1.55 | 1.45 | 0.09 | 0.67 | 0.08 | 1.22 | 0.35 | 0.73 |
| 4.35 | 0.59 | 1.71 | 1.47 | 1.56 | 0.14 | 0.89 | 0.03 | 1.19 | 0.31 | 1.16 |
| 4.45 | 0.72 | 1.86 | 1.33 | 1.57 | 0.43 | 1.17 | 0.02 | 1.09 | 0.30 | 1.46 |
| 4.55 | 0.94 | 1.76 | 1.15 | 1.51 | 0.61 | 1.49 | 0.03 | 1.26 | 0.43 | 1.40 |
| 4.65 | 1.20 | 1.54 | 0.99 | 1.35 | 0.94 | 1.81 | 0.08 | 1.44 | 0.47 | 1.23 |
| 4.75 | 1.44 | 1.13 | 0.92 | 1.07 | 1.24 | 2.12 | 0.13 | 1.65 | 0.51 | 0.82 |
| 4.85 | 1.61 | 0.82 | 0.80 | 0.86 | 1.52 | 2.03 | 0.33 | 1.34 | 0.68 | 0.68 |
| 4.95 | 1.64 | 0.60 | 0.85 | 0.67 | 1.90 | 2.00 | 0.55 | 1.38 | 0.79 | 0.69 |
| 5.05 | 1.58 | 0.53 | 0.81 | 0.58 | 1.61 | 1.94 | 0.86 | 1.02 | 0.78 | 1.11 |
| 5.15 | 1.43 | 0.51 | 0.78 | 0.58 | 1.51 | 1.67 | 1.19 | 0.93 | 1.02 | 1.42 |
| 5.25 | 1.29 | 0.59 | 0.78 | 0.64 | 1.13 | 1.19 | 1.47 | 0.75 | 1.17 | 1.83 |
| 5.35 | 1.13 | 0.66 | 0.80 | 0.71 | 0.86 | 0.98 | 1.50 | 0.33 | 1.18 | 1.90 |
| 5.45 | 1.04 | 0.67 | 0.85 | 0.76 | 0.81 | 0.81 | 1.50 | 0.30 | 0.93 | 1.95 |
| 5.55 | 0.94 | 0.75 | 0.87 | 0.85 | 0.77 | 0.78 | 1.32 | 0.26 | 0.71 | 1.68 |
| 5.65 | 0.86 | 0.79 | 0.89 | 0.94 | 0.86 | 1.00 | 1.18 | 0.13 | 0.60 | 1.26 |
| 5.75 | 0.79 | 0.86 | 0.98 | 1.03 | 0.93 | 1.16 | 0.93 | 0.08 | 0.61 | 1.01 |
| 5.85 | 0.75 | 0.95 | 0.96 | 1.04 | 1.17 | 1.26 | 0.92 | 0.08 | 0.61 | 0.75 |
| 5.95 | 0.75 | 1.02 | 1.07 | 0.97 | 1.22 | 1.38 | 1.00 | 0.08 | 0.83 | 0.61 |

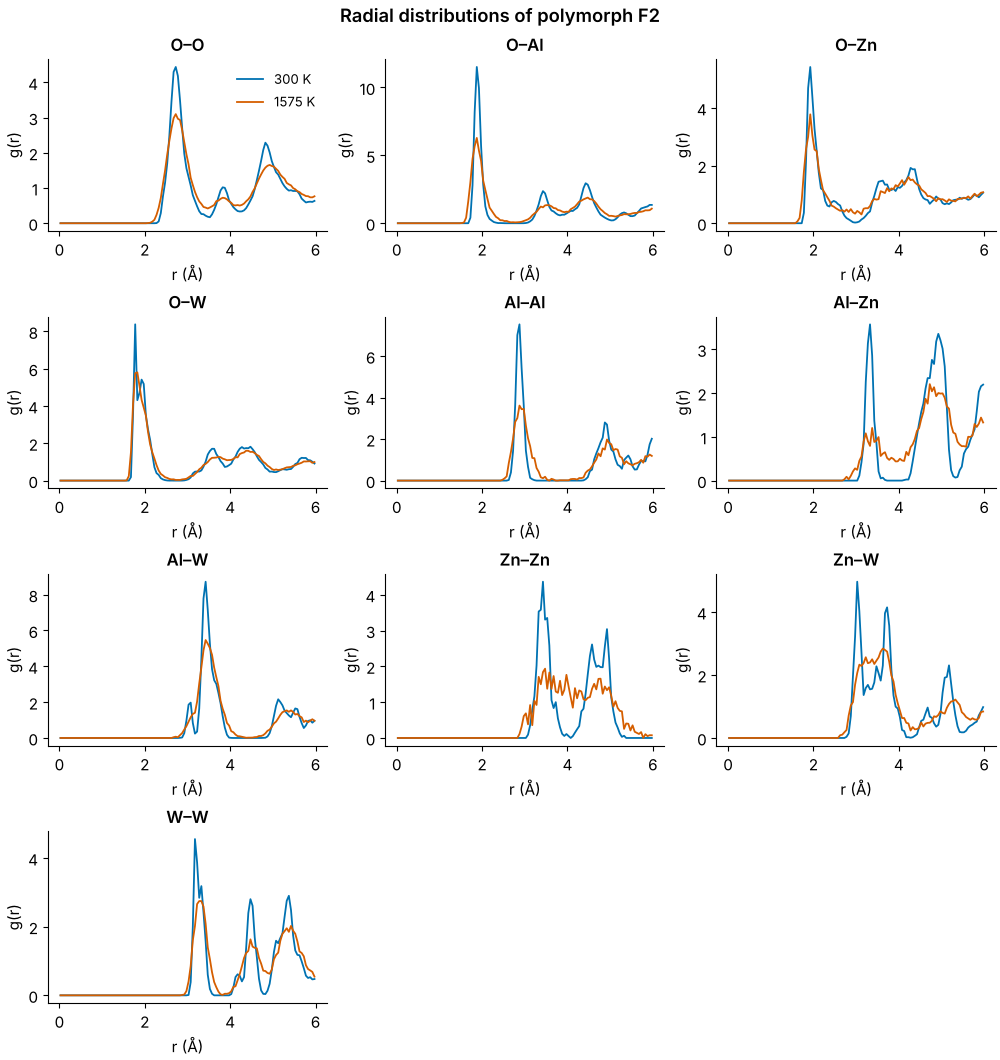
The radial distribution of each pair of elements in polymorph F2, at 300 and 1575 K.

The number of neighbours is the integral of 4πr²ρ g(r) out to the minimum after the first peak, on the finer steps. A peak under 0.8 doesn't count, and a pair is left out unless g(r), smoothed, then falls to under 1 and under 0.6 of the peak within the range gathered.

| T (K) | Pair | Peak (Å) | Height | Minimum (Å) | Of the second round the first | Of the first round the second |
| --- | --- | --- | --- | --- | --- | --- |
| 300 | O–O | 2.73 | 4.4 | 3.50 | 11.13 | 11.13 |
| 625 | O–O | 2.73 | 4.0 | 3.50 | 11.10 | 11.10 |
| 950 | O–O | 2.73 | 3.7 | 3.50 | 11.08 | 11.08 |
| 1250 | O–O | 2.73 | 3.5 | 3.50 | 11.05 | 11.05 |
| 1575 | O–O | 2.73 | 3.1 | 3.50 | 10.96 | 10.96 |
| 300 | O–Al | 1.88 | 11.5 | 2.70 | 0.92 | 6.00 |
| 625 | O–Al | 1.88 | 9.0 | 2.80 | 0.92 | 6.00 |
| 950 | O–Al | 1.88 | 7.7 | 2.80 | 0.92 | 6.00 |
| 1250 | O–Al | 1.88 | 6.9 | 2.80 | 0.92 | 5.99 |
| 1575 | O–Al | 1.88 | 6.3 | 2.80 | 0.92 | 5.97 |
| 300 | O–Zn | 1.93 | 5.4 | 3.00 | 0.42 | 5.50 |
| 625 | O–Zn | 1.93 | 4.2 | 3.00 | 0.42 | 5.50 |
| 950 | O–Zn | 1.88 | 4.0 | 3.05 | 0.43 | 5.56 |
| 1250 | O–Zn | 1.93 | 3.7 | 3.00 | 0.42 | 5.48 |
| 1575 | O–Zn | 1.93 | 3.8 | 3.05 | 0.43 | 5.58 |
| 300 | O–W | 1.78 | 8.4 | 2.80 | 1.38 | 6.00 |
| 625 | O–W | 1.78 | 7.0 | 2.75 | 1.38 | 6.00 |
| 950 | O–W | 1.78 | 6.4 | 2.75 | 1.38 | 6.00 |
| 1250 | O–W | 1.78 | 6.3 | 2.80 | 1.38 | 6.00 |
| 1575 | O–W | 1.83 | 5.8 | 2.80 | 1.39 | 6.00 |
| 300 | Al–Al | 2.88 | 7.5 | 3.40 | 1.50 | 1.50 |
| 625 | Al–Al | 2.88 | 5.6 | 3.60 | 1.50 | 1.50 |
| 950 | Al–Al | 2.88 | 5.0 | 3.65 | 1.50 | 1.50 |
| 1250 | Al–Al | 2.88 | 4.2 | 3.85 | 1.50 | 1.50 |
| 1575 | Al–Al | 2.88 | 3.6 | 3.85 | 1.50 | 1.50 |
| 300 | Al–Zn | 3.33 | 3.6 | 3.85 | 0.50 | 1.00 |
| 625 | Al–Zn | 3.28 | 2.3 | 3.90 | 0.49 | 0.97 |
| 950 | Al–Zn | 3.33 | 1.6 | 3.95 | 0.49 | 0.98 |
| 1250 | Al–Zn | 3.33 | 1.3 | 4.00 | 0.48 | 0.96 |
| 1575 | Al–Zn | 3.38 | 1.2 | 4.00 | 0.48 | 0.95 |
| 300 | Al–W | 3.43 | 8.7 | 4.20 | 6.00 | 4.00 |
| 625 | Al–W | 3.48 | 7.2 | 4.45 | 6.00 | 4.00 |
| 950 | Al–W | 3.48 | 6.3 | 4.55 | 6.00 | 4.00 |
| 1250 | Al–W | 3.48 | 5.9 | 4.50 | 6.00 | 4.00 |
| 1575 | Al–W | 3.43 | 5.5 | 4.45 | 5.99 | 4.00 |
| 300 | Zn–Zn | 3.43 | 4.4 | 4.10 | 1.00 | 1.00 |
| 625 | Zn–Zn | 3.58 | 2.9 | 4.05 | 1.02 | 1.02 |
| 950 | Zn–Zn | 3.62 | 2.3 | 4.10 | 1.03 | 1.03 |
| 1250 | Zn–Zn | 3.53 | 2.1 | 4.25 | 1.20 | 1.20 |
| 1575 | Zn–W | 3.62 | 2.8 | 4.40 | 5.61 | 1.87 |
| 300 | W–W | 3.18 | 4.6 | 3.75 | 2.00 | 2.00 |
| 625 | W–W | 3.28 | 3.7 | 3.85 | 2.00 | 2.00 |
| 950 | W–W | 3.28 | 3.5 | 3.80 | 2.00 | 2.00 |
| 1250 | W–W | 3.28 | 2.9 | 3.85 | 2.00 | 2.00 |
| 1575 | W–W | 3.28 | 2.7 | 3.85 | 2.00 | 2.00 |

### Vibrational spectra

Each element's spectrum is the power of the Fourier transform of its velocities, in overlapping windows of 4 ps, with the frequencies corrected for the time step. For comparison the 912 harmonic modes of the same box were found at 0 K by finite displacements, up to 30.2 THz, and none is imaginary beyond 0.3i THz. The difference between the two is from expansion and anharmonic motion.

The spectrum of O in 1/THz, smoothed by a Gaussian of σ = 0.30 THz, up to 34.2 THz and without the empty rows:

| THz | Harmonic | 300 K | 625 K | 950 K | 1250 K | 1575 K |
| --- | --- | --- | --- | --- | --- | --- |
| 0.25 | 0.001 | 0.000 | 0.000 | 0.000 | 0.000 | 0.000 |
| 0.75 | 0.000 | 0.000 | 0.000 | 0.001 | 0.001 | 0.001 |
| 1.25 | 0.001 | 0.001 | 0.002 | 0.002 | 0.002 | 0.003 |
| 1.75 | 0.003 | 0.004 | 0.005 | 0.006 | 0.006 | 0.008 |
| 2.25 | 0.009 | 0.009 | 0.009 | 0.011 | 0.011 | 0.012 |
| 2.75 | 0.010 | 0.011 | 0.010 | 0.012 | 0.012 | 0.013 |
| 3.25 | 0.011 | 0.011 | 0.011 | 0.013 | 0.013 | 0.014 |
| 3.75 | 0.010 | 0.010 | 0.011 | 0.013 | 0.014 | 0.015 |
| 4.25 | 0.010 | 0.012 | 0.013 | 0.014 | 0.015 | 0.018 |
| 4.75 | 0.012 | 0.014 | 0.016 | 0.017 | 0.020 | 0.023 |
| 5.25 | 0.020 | 0.021 | 0.024 | 0.024 | 0.028 | 0.031 |
| 5.75 | 0.034 | 0.032 | 0.035 | 0.035 | 0.037 | 0.041 |
| 6.25 | 0.040 | 0.042 | 0.047 | 0.046 | 0.045 | 0.048 |
| 6.75 | 0.051 | 0.057 | 0.057 | 0.056 | 0.053 | 0.056 |
| 7.25 | 0.062 | 0.064 | 0.061 | 0.061 | 0.061 | 0.060 |
| 7.75 | 0.063 | 0.062 | 0.062 | 0.061 | 0.061 | 0.060 |
| 8.25 | 0.061 | 0.061 | 0.063 | 0.063 | 0.060 | 0.061 |
| 8.75 | 0.062 | 0.059 | 0.062 | 0.061 | 0.059 | 0.062 |
| 9.25 | 0.056 | 0.055 | 0.061 | 0.058 | 0.060 | 0.063 |
| 9.75 | 0.058 | 0.058 | 0.060 | 0.061 | 0.060 | 0.063 |
| 10.25 | 0.059 | 0.059 | 0.059 | 0.062 | 0.061 | 0.061 |
| 10.75 | 0.052 | 0.053 | 0.058 | 0.059 | 0.061 | 0.061 |
| 11.25 | 0.057 | 0.057 | 0.058 | 0.059 | 0.059 | 0.060 |
| 11.75 | 0.065 | 0.061 | 0.058 | 0.057 | 0.056 | 0.054 |
| 12.25 | 0.051 | 0.056 | 0.055 | 0.053 | 0.053 | 0.052 |
| 12.75 | 0.045 | 0.051 | 0.052 | 0.053 | 0.053 | 0.053 |
| 13.25 | 0.052 | 0.056 | 0.055 | 0.055 | 0.055 | 0.054 |
| 13.75 | 0.060 | 0.057 | 0.059 | 0.054 | 0.056 | 0.054 |
| 14.25 | 0.052 | 0.054 | 0.054 | 0.053 | 0.055 | 0.051 |
| 14.75 | 0.053 | 0.057 | 0.052 | 0.052 | 0.051 | 0.048 |
| 15.25 | 0.056 | 0.057 | 0.051 | 0.049 | 0.047 | 0.045 |
| 15.75 | 0.059 | 0.055 | 0.049 | 0.045 | 0.044 | 0.041 |
| 16.25 | 0.053 | 0.045 | 0.042 | 0.039 | 0.039 | 0.037 |
| 16.75 | 0.037 | 0.036 | 0.035 | 0.034 | 0.034 | 0.034 |
| 17.25 | 0.032 | 0.033 | 0.032 | 0.030 | 0.031 | 0.030 |
| 17.75 | 0.027 | 0.030 | 0.030 | 0.028 | 0.029 | 0.028 |
| 18.25 | 0.025 | 0.026 | 0.026 | 0.027 | 0.026 | 0.027 |
| 18.75 | 0.024 | 0.024 | 0.024 | 0.026 | 0.026 | 0.027 |
| 19.25 | 0.022 | 0.021 | 0.024 | 0.026 | 0.027 | 0.028 |
| 19.75 | 0.021 | 0.023 | 0.025 | 0.027 | 0.027 | 0.028 |
| 20.25 | 0.024 | 0.026 | 0.026 | 0.029 | 0.028 | 0.028 |
| 20.75 | 0.028 | 0.030 | 0.029 | 0.030 | 0.029 | 0.027 |
| 21.25 | 0.038 | 0.030 | 0.030 | 0.028 | 0.028 | 0.026 |
| 21.75 | 0.031 | 0.029 | 0.027 | 0.026 | 0.026 | 0.025 |
| 22.25 | 0.030 | 0.030 | 0.024 | 0.025 | 0.024 | 0.023 |
| 22.75 | 0.030 | 0.024 | 0.021 | 0.022 | 0.023 | 0.022 |
| 23.25 | 0.018 | 0.018 | 0.021 | 0.021 | 0.022 | 0.021 |
| 23.75 | 0.017 | 0.018 | 0.020 | 0.020 | 0.021 | 0.020 |
| 24.25 | 0.023 | 0.017 | 0.019 | 0.020 | 0.021 | 0.020 |
| 24.75 | 0.016 | 0.017 | 0.018 | 0.019 | 0.020 | 0.020 |
| 25.25 | 0.017 | 0.018 | 0.018 | 0.018 | 0.020 | 0.020 |
| 25.75 | 0.017 | 0.016 | 0.018 | 0.019 | 0.021 | 0.021 |
| 26.25 | 0.017 | 0.021 | 0.020 | 0.020 | 0.021 | 0.022 |
| 26.75 | 0.023 | 0.023 | 0.022 | 0.022 | 0.023 | 0.024 |
| 27.25 | 0.017 | 0.023 | 0.025 | 0.026 | 0.026 | 0.025 |
| 27.75 | 0.026 | 0.028 | 0.027 | 0.029 | 0.028 | 0.026 |
| 28.25 | 0.034 | 0.032 | 0.030 | 0.030 | 0.028 | 0.024 |
| 28.75 | 0.038 | 0.037 | 0.031 | 0.029 | 0.024 | 0.020 |
| 29.25 | 0.040 | 0.033 | 0.025 | 0.023 | 0.017 | 0.014 |
| 29.75 | 0.029 | 0.021 | 0.014 | 0.014 | 0.011 | 0.009 |
| 30.25 | 0.008 | 0.008 | 0.007 | 0.007 | 0.007 | 0.006 |
| 30.75 | 0.000 | 0.003 | 0.003 | 0.004 | 0.004 | 0.004 |
| 31.25 | 0.000 | 0.001 | 0.002 | 0.003 | 0.003 | 0.003 |
| 31.75 | 0.000 | 0.001 | 0.002 | 0.002 | 0.002 | 0.003 |
| 32.25 | 0.000 | 0.001 | 0.001 | 0.002 | 0.002 | 0.002 |
| 32.75 | 0.000 | 0.001 | 0.001 | 0.001 | 0.002 | 0.002 |
| 33.25 | 0.000 | 0.000 | 0.001 | 0.001 | 0.001 | 0.002 |
| 33.75 | 0.000 | 0.000 | 0.001 | 0.001 | 0.001 | 0.001 |
| 34.25 | 0.000 | 0.000 | 0.001 | 0.001 | 0.001 | 0.001 |

The spectrum of Al in 1/THz, smoothed by a Gaussian of σ = 0.30 THz, up to 34.2 THz and without the empty rows:

| THz | Harmonic | 300 K | 625 K | 950 K | 1250 K | 1575 K |
| --- | --- | --- | --- | --- | --- | --- |
| 0.25 | 0.002 | 0.000 | 0.000 | 0.000 | 0.000 | 0.000 |
| 0.75 | 0.000 | 0.000 | 0.001 | 0.001 | 0.001 | 0.002 |
| 1.25 | 0.002 | 0.002 | 0.003 | 0.004 | 0.004 | 0.006 |
| 1.75 | 0.005 | 0.006 | 0.007 | 0.011 | 0.011 | 0.014 |
| 2.25 | 0.014 | 0.015 | 0.016 | 0.019 | 0.020 | 0.022 |
| 2.75 | 0.016 | 0.018 | 0.019 | 0.021 | 0.021 | 0.023 |
| 3.25 | 0.017 | 0.016 | 0.018 | 0.023 | 0.021 | 0.025 |
| 3.75 | 0.014 | 0.014 | 0.017 | 0.021 | 0.022 | 0.027 |
| 4.25 | 0.014 | 0.017 | 0.020 | 0.022 | 0.024 | 0.029 |
| 4.75 | 0.015 | 0.018 | 0.023 | 0.024 | 0.028 | 0.035 |
| 5.25 | 0.022 | 0.022 | 0.029 | 0.030 | 0.038 | 0.044 |
| 5.75 | 0.029 | 0.030 | 0.036 | 0.040 | 0.046 | 0.052 |
| 6.25 | 0.031 | 0.035 | 0.047 | 0.049 | 0.051 | 0.061 |
| 6.75 | 0.040 | 0.048 | 0.056 | 0.060 | 0.062 | 0.074 |
| 7.25 | 0.053 | 0.062 | 0.065 | 0.070 | 0.076 | 0.081 |
| 7.75 | 0.062 | 0.063 | 0.073 | 0.077 | 0.081 | 0.083 |
| 8.25 | 0.063 | 0.068 | 0.080 | 0.090 | 0.083 | 0.085 |
| 8.75 | 0.080 | 0.087 | 0.088 | 0.093 | 0.087 | 0.083 |
| 9.25 | 0.089 | 0.093 | 0.090 | 0.085 | 0.084 | 0.084 |
| 9.75 | 0.095 | 0.088 | 0.084 | 0.081 | 0.083 | 0.081 |
| 10.25 | 0.088 | 0.087 | 0.078 | 0.080 | 0.084 | 0.076 |
| 10.75 | 0.082 | 0.081 | 0.079 | 0.080 | 0.084 | 0.077 |
| 11.25 | 0.084 | 0.079 | 0.084 | 0.083 | 0.085 | 0.077 |
| 11.75 | 0.092 | 0.091 | 0.091 | 0.086 | 0.082 | 0.079 |
| 12.25 | 0.091 | 0.105 | 0.098 | 0.085 | 0.084 | 0.077 |
| 12.75 | 0.100 | 0.106 | 0.092 | 0.086 | 0.084 | 0.074 |
| 13.25 | 0.110 | 0.101 | 0.082 | 0.078 | 0.075 | 0.069 |
| 13.75 | 0.092 | 0.078 | 0.078 | 0.070 | 0.068 | 0.064 |
| 14.25 | 0.076 | 0.073 | 0.075 | 0.069 | 0.068 | 0.061 |
| 14.75 | 0.077 | 0.076 | 0.069 | 0.067 | 0.063 | 0.054 |
| 15.25 | 0.081 | 0.075 | 0.065 | 0.062 | 0.053 | 0.047 |
| 15.75 | 0.080 | 0.069 | 0.058 | 0.051 | 0.045 | 0.042 |
| 16.25 | 0.062 | 0.056 | 0.052 | 0.044 | 0.038 | 0.036 |
| 16.75 | 0.060 | 0.048 | 0.042 | 0.037 | 0.032 | 0.030 |
| 17.25 | 0.044 | 0.036 | 0.031 | 0.030 | 0.027 | 0.026 |
| 17.75 | 0.022 | 0.024 | 0.023 | 0.022 | 0.023 | 0.022 |
| 18.25 | 0.012 | 0.015 | 0.017 | 0.018 | 0.019 | 0.020 |
| 18.75 | 0.007 | 0.010 | 0.013 | 0.015 | 0.016 | 0.017 |
| 19.25 | 0.007 | 0.008 | 0.011 | 0.012 | 0.013 | 0.016 |
| 19.75 | 0.006 | 0.008 | 0.010 | 0.011 | 0.012 | 0.014 |
| 20.25 | 0.006 | 0.007 | 0.009 | 0.010 | 0.010 | 0.012 |
| 20.75 | 0.005 | 0.007 | 0.008 | 0.010 | 0.010 | 0.010 |
| 21.25 | 0.007 | 0.006 | 0.008 | 0.009 | 0.009 | 0.009 |
| 21.75 | 0.005 | 0.006 | 0.007 | 0.007 | 0.007 | 0.008 |
| 22.25 | 0.006 | 0.006 | 0.006 | 0.006 | 0.006 | 0.007 |
| 22.75 | 0.005 | 0.005 | 0.005 | 0.005 | 0.006 | 0.006 |
| 23.25 | 0.003 | 0.003 | 0.004 | 0.005 | 0.005 | 0.005 |
| 23.75 | 0.002 | 0.003 | 0.004 | 0.004 | 0.004 | 0.005 |
| 24.25 | 0.003 | 0.003 | 0.003 | 0.003 | 0.004 | 0.004 |
| 24.75 | 0.002 | 0.002 | 0.002 | 0.003 | 0.003 | 0.003 |
| 25.25 | 0.001 | 0.002 | 0.002 | 0.002 | 0.003 | 0.003 |
| 25.75 | 0.001 | 0.001 | 0.002 | 0.002 | 0.002 | 0.003 |
| 26.25 | 0.001 | 0.001 | 0.002 | 0.002 | 0.002 | 0.003 |
| 26.75 | 0.001 | 0.001 | 0.002 | 0.002 | 0.002 | 0.003 |
| 27.25 | 0.001 | 0.001 | 0.002 | 0.002 | 0.002 | 0.003 |
| 27.75 | 0.001 | 0.002 | 0.002 | 0.002 | 0.003 | 0.003 |
| 28.25 | 0.002 | 0.002 | 0.002 | 0.003 | 0.003 | 0.003 |
| 28.75 | 0.002 | 0.003 | 0.003 | 0.003 | 0.003 | 0.003 |
| 29.25 | 0.003 | 0.003 | 0.003 | 0.003 | 0.002 | 0.003 |
| 29.75 | 0.003 | 0.003 | 0.002 | 0.002 | 0.002 | 0.002 |
| 30.25 | 0.001 | 0.001 | 0.001 | 0.001 | 0.001 | 0.002 |
| 30.75 | 0.000 | 0.001 | 0.001 | 0.001 | 0.001 | 0.001 |
| 31.25 | 0.000 | 0.000 | 0.001 | 0.001 | 0.001 | 0.001 |
| 31.75 | 0.000 | 0.000 | 0.000 | 0.001 | 0.001 | 0.001 |
| 32.25 | 0.000 | 0.000 | 0.000 | 0.001 | 0.001 | 0.001 |
| 32.75 | 0.000 | 0.000 | 0.000 | 0.000 | 0.001 | 0.001 |
| 33.25 | 0.000 | 0.000 | 0.000 | 0.000 | 0.001 | 0.001 |
| 33.75 | 0.000 | 0.000 | 0.000 | 0.000 | 0.000 | 0.001 |
| 34.25 | 0.000 | 0.000 | 0.000 | 0.000 | 0.000 | 0.001 |

The spectrum of Zn in 1/THz, smoothed by a Gaussian of σ = 0.30 THz, up to 34.2 THz and without the empty rows:

| THz | Harmonic | 300 K | 625 K | 950 K | 1250 K | 1575 K |
| --- | --- | --- | --- | --- | --- | --- |
| 0.25 | 0.004 | 0.000 | 0.002 | 0.006 | 0.011 | 0.013 |
| 0.75 | 0.001 | 0.004 | 0.008 | 0.015 | 0.028 | 0.037 |
| 1.25 | 0.040 | 0.044 | 0.047 | 0.057 | 0.077 | 0.093 |
| 1.75 | 0.190 | 0.158 | 0.145 | 0.174 | 0.163 | 0.185 |
| 2.25 | 0.146 | 0.154 | 0.163 | 0.207 | 0.183 | 0.199 |
| 2.75 | 0.105 | 0.123 | 0.134 | 0.155 | 0.158 | 0.160 |
| 3.25 | 0.127 | 0.130 | 0.140 | 0.146 | 0.150 | 0.143 |
| 3.75 | 0.120 | 0.140 | 0.162 | 0.147 | 0.149 | 0.138 |
| 4.25 | 0.152 | 0.180 | 0.170 | 0.150 | 0.136 | 0.123 |
| 4.75 | 0.154 | 0.169 | 0.152 | 0.128 | 0.118 | 0.111 |
| 5.25 | 0.157 | 0.140 | 0.122 | 0.106 | 0.103 | 0.101 |
| 5.75 | 0.112 | 0.097 | 0.097 | 0.095 | 0.100 | 0.099 |
| 6.25 | 0.092 | 0.087 | 0.101 | 0.090 | 0.097 | 0.096 |
| 6.75 | 0.100 | 0.102 | 0.103 | 0.089 | 0.096 | 0.086 |
| 7.25 | 0.111 | 0.096 | 0.088 | 0.085 | 0.083 | 0.072 |
| 7.75 | 0.084 | 0.078 | 0.072 | 0.066 | 0.059 | 0.059 |
| 8.25 | 0.063 | 0.062 | 0.057 | 0.053 | 0.046 | 0.045 |
| 8.75 | 0.051 | 0.046 | 0.043 | 0.042 | 0.039 | 0.035 |
| 9.25 | 0.034 | 0.031 | 0.032 | 0.030 | 0.029 | 0.028 |
| 9.75 | 0.029 | 0.026 | 0.025 | 0.022 | 0.023 | 0.022 |
| 10.25 | 0.021 | 0.020 | 0.019 | 0.017 | 0.018 | 0.018 |
| 10.75 | 0.013 | 0.014 | 0.015 | 0.013 | 0.015 | 0.014 |
| 11.25 | 0.010 | 0.011 | 0.012 | 0.012 | 0.012 | 0.012 |
| 11.75 | 0.009 | 0.009 | 0.010 | 0.010 | 0.010 | 0.009 |
| 12.25 | 0.007 | 0.008 | 0.008 | 0.008 | 0.009 | 0.008 |
| 12.75 | 0.005 | 0.006 | 0.007 | 0.006 | 0.007 | 0.007 |
| 13.25 | 0.005 | 0.006 | 0.006 | 0.005 | 0.006 | 0.006 |
| 13.75 | 0.005 | 0.004 | 0.005 | 0.004 | 0.005 | 0.006 |
| 14.25 | 0.003 | 0.004 | 0.004 | 0.004 | 0.004 | 0.005 |
| 14.75 | 0.003 | 0.004 | 0.004 | 0.004 | 0.004 | 0.004 |
| 15.25 | 0.003 | 0.003 | 0.003 | 0.003 | 0.004 | 0.004 |
| 15.75 | 0.003 | 0.003 | 0.003 | 0.003 | 0.003 | 0.004 |
| 16.25 | 0.002 | 0.002 | 0.002 | 0.003 | 0.003 | 0.003 |
| 16.75 | 0.001 | 0.002 | 0.002 | 0.002 | 0.003 | 0.003 |
| 17.25 | 0.001 | 0.002 | 0.002 | 0.002 | 0.002 | 0.003 |
| 17.75 | 0.001 | 0.001 | 0.002 | 0.002 | 0.002 | 0.003 |
| 18.25 | 0.001 | 0.001 | 0.002 | 0.002 | 0.002 | 0.003 |
| 18.75 | 0.001 | 0.001 | 0.002 | 0.002 | 0.002 | 0.003 |
| 19.25 | 0.001 | 0.001 | 0.002 | 0.002 | 0.003 | 0.003 |
| 19.75 | 0.001 | 0.002 | 0.003 | 0.003 | 0.003 | 0.003 |
| 20.25 | 0.002 | 0.003 | 0.003 | 0.004 | 0.003 | 0.004 |
| 20.75 | 0.005 | 0.005 | 0.004 | 0.004 | 0.004 | 0.003 |
| 21.25 | 0.006 | 0.005 | 0.004 | 0.004 | 0.004 | 0.003 |
| 21.75 | 0.004 | 0.003 | 0.003 | 0.003 | 0.003 | 0.002 |
| 22.25 | 0.003 | 0.003 | 0.002 | 0.002 | 0.002 | 0.002 |
| 22.75 | 0.002 | 0.002 | 0.002 | 0.002 | 0.002 | 0.002 |
| 23.25 | 0.001 | 0.001 | 0.001 | 0.001 | 0.001 | 0.001 |
| 23.75 | 0.000 | 0.001 | 0.001 | 0.001 | 0.001 | 0.001 |
| 24.25 | 0.000 | 0.001 | 0.001 | 0.001 | 0.001 | 0.001 |
| 24.75 | 0.000 | 0.000 | 0.001 | 0.001 | 0.001 | 0.001 |
| 25.25 | 0.000 | 0.000 | 0.001 | 0.001 | 0.001 | 0.001 |
| 25.75 | 0.000 | 0.000 | 0.001 | 0.001 | 0.001 | 0.001 |
| 26.25 | 0.000 | 0.000 | 0.001 | 0.000 | 0.001 | 0.001 |
| 26.75 | 0.000 | 0.000 | 0.000 | 0.000 | 0.001 | 0.001 |
| 27.25 | 0.000 | 0.000 | 0.000 | 0.001 | 0.001 | 0.001 |
| 27.75 | 0.000 | 0.000 | 0.000 | 0.001 | 0.001 | 0.001 |
| 28.25 | 0.000 | 0.000 | 0.001 | 0.001 | 0.001 | 0.001 |
| 28.75 | 0.000 | 0.000 | 0.001 | 0.001 | 0.001 | 0.001 |
| 29.25 | 0.001 | 0.000 | 0.001 | 0.001 | 0.000 | 0.000 |

The spectrum of W in 1/THz, smoothed by a Gaussian of σ = 0.30 THz, up to 34.2 THz and without the empty rows:

| THz | Harmonic | 300 K | 625 K | 950 K | 1250 K | 1575 K |
| --- | --- | --- | --- | --- | --- | --- |
| 0.25 | 0.013 | 0.000 | 0.000 | 0.001 | 0.002 | 0.002 |
| 0.75 | 0.003 | 0.003 | 0.005 | 0.006 | 0.011 | 0.015 |
| 1.25 | 0.016 | 0.018 | 0.022 | 0.027 | 0.030 | 0.042 |
| 1.75 | 0.056 | 0.063 | 0.071 | 0.090 | 0.099 | 0.119 |
| 2.25 | 0.153 | 0.156 | 0.158 | 0.173 | 0.182 | 0.198 |
| 2.75 | 0.194 | 0.210 | 0.206 | 0.221 | 0.216 | 0.223 |
| 3.25 | 0.244 | 0.235 | 0.236 | 0.257 | 0.230 | 0.218 |
| 3.75 | 0.207 | 0.208 | 0.205 | 0.201 | 0.196 | 0.182 |
| 4.25 | 0.163 | 0.180 | 0.168 | 0.158 | 0.155 | 0.150 |
| 4.75 | 0.130 | 0.139 | 0.138 | 0.126 | 0.125 | 0.119 |
| 5.25 | 0.108 | 0.103 | 0.109 | 0.102 | 0.106 | 0.099 |
| 5.75 | 0.091 | 0.087 | 0.091 | 0.088 | 0.094 | 0.086 |
| 6.25 | 0.091 | 0.084 | 0.086 | 0.076 | 0.075 | 0.068 |
| 6.75 | 0.071 | 0.071 | 0.068 | 0.058 | 0.056 | 0.053 |
| 7.25 | 0.053 | 0.053 | 0.047 | 0.043 | 0.042 | 0.042 |
| 7.75 | 0.041 | 0.038 | 0.037 | 0.034 | 0.034 | 0.033 |
| 8.25 | 0.034 | 0.030 | 0.031 | 0.029 | 0.028 | 0.029 |
| 8.75 | 0.027 | 0.025 | 0.025 | 0.024 | 0.024 | 0.025 |
| 9.25 | 0.020 | 0.019 | 0.020 | 0.020 | 0.020 | 0.022 |
| 9.75 | 0.018 | 0.017 | 0.017 | 0.017 | 0.017 | 0.019 |
| 10.25 | 0.015 | 0.015 | 0.015 | 0.015 | 0.016 | 0.016 |
| 10.75 | 0.012 | 0.013 | 0.013 | 0.013 | 0.014 | 0.015 |
| 11.25 | 0.012 | 0.013 | 0.013 | 0.013 | 0.014 | 0.014 |
| 11.75 | 0.014 | 0.014 | 0.014 | 0.013 | 0.013 | 0.013 |
| 12.25 | 0.012 | 0.013 | 0.013 | 0.011 | 0.012 | 0.012 |
| 12.75 | 0.011 | 0.012 | 0.011 | 0.010 | 0.010 | 0.011 |
| 13.25 | 0.010 | 0.011 | 0.010 | 0.009 | 0.010 | 0.009 |
| 13.75 | 0.009 | 0.009 | 0.009 | 0.008 | 0.009 | 0.009 |
| 14.25 | 0.008 | 0.008 | 0.008 | 0.008 | 0.009 | 0.008 |
| 14.75 | 0.008 | 0.008 | 0.008 | 0.008 | 0.008 | 0.008 |
| 15.25 | 0.008 | 0.008 | 0.008 | 0.007 | 0.007 | 0.007 |
| 15.75 | 0.009 | 0.008 | 0.007 | 0.006 | 0.006 | 0.006 |
| 16.25 | 0.007 | 0.006 | 0.006 | 0.005 | 0.006 | 0.005 |
| 16.75 | 0.005 | 0.005 | 0.005 | 0.005 | 0.005 | 0.005 |
| 17.25 | 0.004 | 0.004 | 0.005 | 0.004 | 0.005 | 0.005 |
| 17.75 | 0.004 | 0.004 | 0.005 | 0.004 | 0.005 | 0.004 |
| 18.25 | 0.004 | 0.004 | 0.004 | 0.004 | 0.004 | 0.004 |
| 18.75 | 0.004 | 0.004 | 0.004 | 0.004 | 0.004 | 0.005 |
| 19.25 | 0.004 | 0.004 | 0.004 | 0.004 | 0.004 | 0.005 |
| 19.75 | 0.003 | 0.004 | 0.004 | 0.004 | 0.004 | 0.005 |
| 20.25 | 0.004 | 0.004 | 0.004 | 0.004 | 0.005 | 0.005 |
| 20.75 | 0.004 | 0.004 | 0.004 | 0.005 | 0.005 | 0.005 |
| 21.25 | 0.005 | 0.004 | 0.005 | 0.005 | 0.005 | 0.005 |
| 21.75 | 0.004 | 0.004 | 0.004 | 0.004 | 0.005 | 0.005 |
| 22.25 | 0.005 | 0.005 | 0.004 | 0.004 | 0.005 | 0.004 |
| 22.75 | 0.005 | 0.004 | 0.004 | 0.004 | 0.005 | 0.004 |
| 23.25 | 0.003 | 0.003 | 0.004 | 0.004 | 0.004 | 0.004 |
| 23.75 | 0.003 | 0.003 | 0.004 | 0.004 | 0.004 | 0.004 |
| 24.25 | 0.004 | 0.003 | 0.004 | 0.004 | 0.005 | 0.004 |
| 24.75 | 0.003 | 0.004 | 0.004 | 0.004 | 0.005 | 0.005 |
| 25.25 | 0.004 | 0.004 | 0.004 | 0.004 | 0.005 | 0.005 |
| 25.75 | 0.004 | 0.004 | 0.005 | 0.004 | 0.005 | 0.005 |
| 26.25 | 0.005 | 0.006 | 0.005 | 0.005 | 0.005 | 0.005 |
| 26.75 | 0.007 | 0.006 | 0.006 | 0.005 | 0.005 | 0.005 |
| 27.25 | 0.005 | 0.006 | 0.006 | 0.005 | 0.005 | 0.005 |
| 27.75 | 0.005 | 0.006 | 0.005 | 0.005 | 0.005 | 0.005 |
| 28.25 | 0.006 | 0.006 | 0.005 | 0.005 | 0.005 | 0.004 |
| 28.75 | 0.006 | 0.006 | 0.005 | 0.005 | 0.004 | 0.003 |
| 29.25 | 0.006 | 0.005 | 0.004 | 0.004 | 0.003 | 0.002 |
| 29.75 | 0.005 | 0.003 | 0.002 | 0.002 | 0.002 | 0.001 |
| 30.25 | 0.001 | 0.001 | 0.001 | 0.001 | 0.001 | 0.001 |
| 30.75 | 0.000 | 0.000 | 0.001 | 0.001 | 0.001 | 0.001 |
| 31.25 | 0.000 | 0.000 | 0.000 | 0.000 | 0.000 | 0.001 |

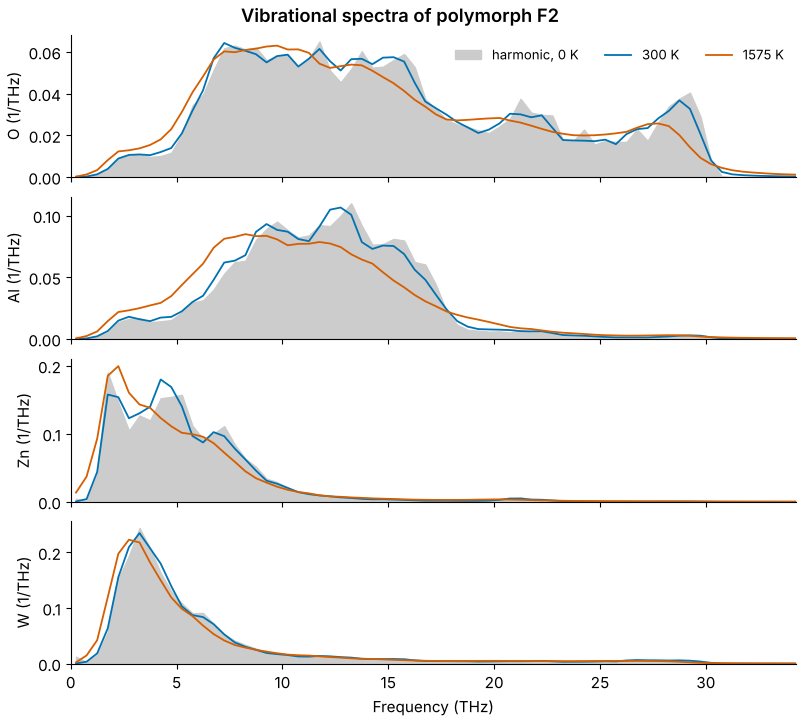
Each element's vibrational spectrum in polymorph F2, from its velocities at 300 and 1575 K, over the harmonic spectrum of the same box at 0 K (grey). Each curve has an area of 1.

Each element's mean frequency is the first moment of its spectrum before smoothing, from 0.2 THz to a quarter above the highest harmonic mode. Broad tails count in it, so it can rise while the peaks fall. The table has it in THz, with the error from the scatter between parts of the run, and its change from the harmonic one.

| Element | Harmonic | 300 K | 625 K | 950 K | 1250 K | 1575 K |
| --- | --- | --- | --- | --- | --- | --- |
| O | 15.08 | 14.98 ± 0.09 (−0.7%) | 14.76 ± 0.09 (−2.1%) | 14.75 ± 0.04 (−2.2%) | 14.68 ± 0.05 (−2.6%) | 14.42 ± 0.05 (−4.4%) |
| Al | 11.87 | 11.78 ± 0.09 (−0.8%) | 11.58 ± 0.04 (−2.5%) | 11.43 ± 0.04 (−3.8%) | 11.33 ± 0.04 (−4.6%) | 11.11 ± 0.03 (−6.5%) |
| Zn | 5.40 | 5.39 ± 0.07 (−0.2%) | 5.36 ± 0.05 (−0.6%) | 5.15 ± 0.06 (−4.5%) | 5.18 ± 0.10 (−4.0%) | 5.06 ± 0.06 (−6.2%) |
| W | 6.10 | 6.12 ± 0.15 (+0.3%) | 6.08 ± 0.05 (−0.3%) | 5.89 ± 0.06 (−3.5%) | 5.92 ± 0.08 (−2.9%) | 5.83 ± 0.01 (−4.5%) |

